# Simulated properties of Cs2KZn6H12Au3N6O30, polymorph F1 (part 2 of 4)

The nominal charges in Cs2KZn6H12Au3N6O30 are Cs +1, K +1, Zn +2, H +1, Au +1, N +5 and O -2. A structure search gave the polymorphs and their orderings their names. “The learned potential” is the interatomic potential of that search. Our DFT code, like VASP, is a plane-wave DFT code. These logs supplement a report on the compound, whose other calculations supply the inputs that aren't derived here.

F1-1, one ordering of polymorph F1, as relaxed in r²SCAN+rVV10 with no U, in fractional coordinates:
P1; a 8.502, b 8.554, c 11.578, α 97.3, β 97.1, γ 112.2
Cs 0.183 0.139 0.532
Cs 0.496 0.880 0.580
K 0.781 0.437 0.383
Zn 0.529 0.666 0.199
Zn 0.615 0.845 0.967
Zn 0.240 0.742 0.064
Zn 0.772 0.553 0.047
Zn 0.334 0.499 0.904
Zn 0.746 0.209 0.867
H 0.584 0.301 0.699
H 0.199 0.175 0.821
H 0.925 0.137 0.207
H 0.334 0.018 0.204
H 0.801 0.948 0.820
H 0.977 0.690 0.907
H 0.823 0.719 0.246
H 0.464 0.242 0.799
H 0.626 0.583 0.849
H 0.304 0.775 0.839
H 0.794 0.277 0.078
H 0.553 0.952 0.151
Au 0.970 0.927 0.057
Au 0.332 0.134 0.007
Au 0.133 0.344 0.104
N 0.629 0.542 0.610
N 0.381 0.507 0.375
N 0.011 0.347 0.735
N 0.053 0.855 0.746
N 0.785 0.060 0.375
N 0.156 0.788 0.322
O 0.930 0.136 0.122
O 0.310 0.257 0.868
O 0.706 0.971 0.847
O 0.365 0.992 0.128
O 0.731 0.611 0.204
O 0.993 0.701 0.994
O 0.958 0.711 0.764
O 0.896 0.251 0.653
O 0.275 0.935 0.340
O 0.800 0.924 0.390
O 0.632 0.394 0.589
O 0.425 0.397 0.325
O 0.912 0.181 0.349
O 0.083 0.734 0.404
O 0.694 0.647 0.547
O 0.303 0.485 0.459
O 0.164 0.425 0.723
O 0.000 0.975 0.752
O 0.979 0.369 0.841
O 0.418 0.652 0.340
O 0.652 0.083 0.387
O 0.199 0.882 0.723
O 0.559 0.578 0.692
O 0.109 0.694 0.220
O 0.351 0.744 0.909
O 0.731 0.314 0.019
O 0.605 0.598 0.930
O 0.556 0.225 0.759
O 0.615 0.878 0.135
O 0.319 0.554 0.074
Cs has 10 or 12 O at 3.02–3.57 Å (uncounted ones from 3.63); K has 7 O at 2.78–2.90 Å; Zn has 4 or 5 O at 1.91–2.26 Å; H has 1 O at 0.97–1.00 Å; Au has 2 O at 1.99–2.07 Å; N has 3 O at 1.23–1.29 Å.
By those neighbours, the Cs polyhedra share corners, edges and faces with one another and form sheets; no two K share an anion; the Zn polyhedra share corners and edges with one another and form sheets; the H polyhedra share corners with one another and form isolated groups; the Au polyhedra share corners with one another and form isolated groups; no two N share an anion. All the bonds between cations and anions together form a three-dimensional network.

F1-2, an ordering of polymorph F1, as partly relaxed in r²SCAN+rVV10 with no U, in fractional coordinates:
P1; a 8.293, b 8.619, c 11.566, α 99.2, β 95.5, γ 111.8
Cs 0.859 0.443 0.388
Cs 0.508 0.876 0.581
K 0.199 0.155 0.539
Zn 0.513 0.645 0.196
Zn 0.612 0.842 0.964
Zn 0.258 0.767 0.074
Zn 0.774 0.558 0.041
Zn 0.322 0.499 0.903
Zn 0.739 0.204 0.861
H 0.570 0.284 0.691
H 0.186 0.177 0.816
H 0.919 0.141 0.216
H 0.342 0.053 0.204
H 0.802 0.948 0.816
H 0.992 0.706 0.915
H 0.823 0.718 0.245
H 0.453 0.237 0.796
H 0.620 0.577 0.846
H 0.296 0.771 0.838
H 0.769 0.276 0.073
H 0.580 0.958 0.168
Au 0.964 0.940 0.062
Au 0.325 0.145 0.004
Au 0.109 0.350 0.106
N 0.607 0.518 0.606
N 0.370 0.488 0.369
N 0.006 0.340 0.723
N 0.047 0.862 0.742
N 0.811 0.019 0.384
N 0.193 0.854 0.340
O 0.907 0.144 0.130
O 0.298 0.259 0.864
O 0.706 0.970 0.847
O 0.372 0.019 0.127
O 0.732 0.611 0.201
O 0.001 0.717 0.002
O 0.946 0.730 0.771
O 0.890 0.244 0.641
O 0.301 0.003 0.348
O 0.815 0.897 0.427
O 0.601 0.367 0.578
O 0.420 0.386 0.313
O 0.952 0.118 0.353
O 0.140 0.807 0.431
O 0.681 0.624 0.548
O 0.286 0.458 0.452
O 0.162 0.417 0.710
O 0.998 0.983 0.735
O 0.972 0.364 0.830
O 0.405 0.636 0.342
O 0.675 0.049 0.371
O 0.196 0.876 0.721
O 0.536 0.555 0.691
O 0.134 0.750 0.240
O 0.344 0.741 0.907
O 0.719 0.317 0.011
O 0.601 0.597 0.928
O 0.546 0.216 0.754
O 0.591 0.855 0.130
O 0.299 0.554 0.074
Cs has 10 or 12 O at 3.01–3.65 Å; K has 9 O at 2.71–3.21 Å; Zn has 4 or 5 O at 1.90–2.34 Å; H has 1 O at 0.97–1.00 Å; Au has 2 O at 1.99–2.08 Å; N has 3 O at 1.23–1.30 Å.
By those neighbours, the Cs polyhedra share corners and edges with one another and form sheets; no two K share an anion; the Zn polyhedra share corners and edges with one another and form sheets; the H polyhedra share corners with one another and form isolated groups; the Au polyhedra share corners with one another and form isolated groups; no two N share an anion. All the bonds between cations and anions together form a three-dimensional network.

A calculation below may use another cell or other axes, or relax the structure again.

## The vibrations under pressure: polymorph F1 of Cs2KZn6H12Au3N6O30

### Ordering F1-1 (P1)

It stands for 94% of the polymorph at 300 K. Its modes are its own, so what follows isn't averaged with other orderings.

The modes are from r²SCAN+rVV10, in our DFT code.

Pressure shortens bonds and usually raises their frequencies, and a mode that falls instead may point to a coming distortion. The elastic constants and the atoms' shifts under strain, from strained cells, gave the cell and the atoms for a small pressure of each sign. Each of those cells then had its force constants calculated as the relaxed one had, by displacements of 0.015 Å in r²SCAN+rVV10, in our DFT code.

### The squeezed cell

Its vectors, as rows in Å, are:

```
 8.4731  -0.0048  -0.0143
-3.2289   7.8802  -0.0155
-1.4421  -2.1939  11.2293
```

It returned this stress in GPa, positive in tension:

```
-0.2806   0.0008  -0.0029
 0.0008  -0.2829  -0.0006
-0.0029  -0.0006  -0.2772
```

So its pressure is +0.2830 GPa from the relaxed cell's -0.0028, at a volume -1.20% from it. The largest force left on an atom is 8.0 meV/Å. Its displaced cells returned these forces in eV/Å, with the shifts in Å:

```
at rest
H1 0.00096 0.00098 0.00054
H2 0.00022 -0.00039 0.00061
H3 -0.00126 -0.00051 0.00064
H4 0.00047 -0.00039 0.00013
H5 0.00051 -0.00014 0.00060
H6 -0.00046 0.00058 -0.00071
H7 -0.00109 -0.00067 0.00022
H8 0.00111 0.00053 0.00063
H9 0.00033 -0.00045 -0.00111
H10 0.00009 -0.00032 -0.00051
H11 -0.00070 0.00101 -0.00040
H12 0.00154 -0.00070 -0.00045
N1 -0.00033 0.00163 -0.00120
N2 -0.00284 -0.00218 0.00145
N3 0.00245 0.00365 -0.00365
N4 -0.00054 -0.00029 0.00180
N5 -0.00010 0.00093 -0.00227
N6 0.00052 0.00057 -0.00407
O1 0.00248 0.00054 0.00099
O2 0.00107 -0.00174 -0.00072
O3 0.00101 -0.00190 0.00120
O4 -0.00092 0.00215 -0.00114
O5 0.00064 0.00013 -0.00020
O6 -0.00063 0.00061 0.00134
O7 0.00016 0.00038 0.00147
O8 0.00291 0.00140 0.00294
O9 -0.00056 -0.00144 -0.00082
O10 -0.00093 0.00011 0.00048
O11 -0.00033 -0.00070 0.00030
O12 -0.00166 0.00148 0.00118
O13 -0.00150 -0.00083 -0.00118
O14 -0.00018 0.00024 -0.00149
O15 -0.00081 -0.00271 0.00066
O16 0.00431 0.00144 -0.00364
O17 -0.00653 -0.00424 0.00177
O18 0.00127 0.00071 0.00149
O19 0.00232 0.00079 -0.00140
O20 0.00066 -0.00031 -0.00098
O21 0.00273 -0.00046 0.00042
O22 -0.00080 -0.00014 0.00023
O23 0.00039 0.00010 0.00030
O24 -0.00105 0.00025 0.00326
O25 0.00063 -0.00042 0.00211
O26 -0.00066 -0.00044 -0.00239
O27 -0.00089 -0.00109 0.00056
O28 -0.00060 0.00009 0.00187
O29 -0.00046 0.00128 -0.00112
O30 -0.00030 -0.00064 -0.00113
K1 0.00030 -0.00080 0.00069
Zn1 -0.00128 -0.00003 0.00118
Zn2 -0.00066 0.00000 -0.00053
Zn3 -0.00026 0.00033 0.00114
Zn4 0.00117 -0.00026 -0.00013
Zn5 -0.00131 -0.00031 0.00093
Zn6 -0.00090 0.00205 0.00167
Cs1 -0.00184 0.00095 -0.00016
Cs2 0.00012 -0.00058 -0.00007
Au1 -0.00014 0.00114 -0.00066
Au2 0.00181 -0.00116 -0.00084
Au3 0.00035 0.00021 -0.00180

H1 moved by 0.01500 -0.00001 -0.00003
H1 -0.09248 -0.01832 0.03347
H2 0.00066 -0.00039 0.00044
H3 -0.00121 -0.00049 0.00047
H4 0.00044 -0.00042 0.00009
H5 0.00018 -0.00067 0.00117
H6 -0.00046 0.00079 -0.00030
H7 -0.00109 -0.00065 0.00017
H8 -0.00320 0.03695 -0.02696
H9 -0.00018 -0.00132 -0.00124
H10 0.00022 -0.00016 -0.00040
H11 -0.00093 0.00140 -0.00009
H12 0.00154 -0.00068 -0.00049
N1 -0.00974 0.00664 0.01280
N2 -0.00317 -0.00215 0.00144
N3 0.00706 0.00712 0.00016
N4 0.00025 0.00130 0.00131
N5 0.00100 0.00090 -0.00246
N6 0.00066 0.00086 -0.00416
O1 0.00256 0.00050 0.00113
O2 0.00438 -0.00306 -0.00146
O3 0.00328 -0.00376 0.00135
O4 -0.00088 0.00211 -0.00111
O5 0.00054 0.00018 0.00009
O6 -0.00044 0.00052 0.00101
O7 -0.00023 -0.00073 0.00137
O8 -0.00046 0.00059 0.00066
O9 -0.00051 -0.00168 -0.00087
O10 -0.00129 0.00020 0.00040
O11 0.02043 -0.00651 -0.00369
O12 -0.00149 0.00146 0.00123
O13 -0.00197 -0.00100 -0.00113
O14 -0.00022 0.00004 -0.00140
O15 -0.00136 -0.00747 -0.00101
O16 0.00438 0.00162 -0.00367
O17 -0.00875 -0.00594 0.00121
O18 0.00140 0.00014 0.00147
O19 0.00185 0.00104 -0.00273
O20 0.00071 -0.00028 -0.00095
O21 0.00211 -0.00030 0.00084
O22 -0.00136 -0.00061 0.00058
O23 0.00506 0.00120 -0.00433
O24 -0.00108 0.00021 0.00328
O25 0.00034 -0.00079 0.00191
O26 0.00001 -0.00006 -0.00003
O27 -0.00089 -0.00073 0.00072
O28 0.08021 -0.00367 -0.01480
O29 -0.00054 0.00120 -0.00096
O30 -0.00032 -0.00064 -0.00124
K1 0.00054 -0.00065 0.00000
Zn1 -0.00118 0.00006 0.00098
Zn2 -0.00036 0.00043 -0.00091
Zn3 -0.00025 0.00045 0.00127
Zn4 0.00110 -0.00093 -0.00027
Zn5 -0.00007 -0.00013 0.00115
Zn6 -0.00673 -0.00447 0.00579
Cs1 0.00059 0.00172 0.00169
Cs2 -0.00057 -0.00107 0.00016
Au1 -0.00019 0.00123 -0.00062
Au2 0.00180 -0.00124 -0.00067
Au3 0.00026 0.00014 -0.00180

H1 moved by -0.01500 0.00001 0.00003
H1 0.09292 0.01627 -0.02849
H2 -0.00023 -0.00040 0.00078
H3 -0.00132 -0.00054 0.00082
H4 0.00050 -0.00037 0.00017
H5 0.00083 0.00038 0.00003
H6 -0.00047 0.00039 -0.00112
H7 -0.00109 -0.00069 0.00027
H8 0.00529 -0.03622 0.02936
H9 0.00087 0.00039 -0.00098
H10 -0.00003 -0.00048 -0.00062
H11 -0.00048 0.00062 -0.00071
H12 0.00153 -0.00071 -0.00041
N1 0.00931 -0.00356 -0.01514
N2 -0.00251 -0.00221 0.00146
N3 -0.00207 0.00026 -0.00736
N4 -0.00130 -0.00189 0.00228
N5 -0.00120 0.00095 -0.00208
N6 0.00037 0.00027 -0.00398
O1 0.00241 0.00059 0.00085
O2 -0.00220 -0.00040 -0.00007
O3 -0.00124 -0.00001 0.00104
O4 -0.00097 0.00218 -0.00116
O5 0.00074 0.00009 -0.00049
O6 -0.00081 0.00069 0.00166
O7 0.00054 0.00148 0.00157
O8 0.00620 0.00220 0.00516
O9 -0.00061 -0.00120 -0.00077
O10 -0.00056 0.00003 0.00057
O11 -0.02100 0.00510 0.00411
O12 -0.00184 0.00149 0.00112
O13 -0.00103 -0.00065 -0.00122
O14 -0.00013 0.00045 -0.00157
O15 -0.00029 0.00215 0.00234
O16 0.00424 0.00126 -0.00360
O17 -0.00435 -0.00258 0.00230
O18 0.00113 0.00130 0.00151
O19 0.00278 0.00055 -0.00012
O20 0.00060 -0.00033 -0.00100
O21 0.00335 -0.00061 -0.00001
O22 -0.00027 0.00033 -0.00013
O23 -0.00437 -0.00100 0.00495
O24 -0.00101 0.00030 0.00325
O25 0.00092 -0.00005 0.00231
O26 -0.00132 -0.00081 -0.00472
O27 -0.00091 -0.00142 0.00041
O28 -0.07996 0.00832 0.01350
O29 -0.00040 0.00137 -0.00128
O30 -0.00028 -0.00064 -0.00103
K1 0.00004 -0.00095 0.00138
Zn1 -0.00137 -0.00012 0.00138
Zn2 -0.00096 -0.00044 -0.00014
Zn3 -0.00027 0.00022 0.00102
Zn4 0.00123 0.00039 -0.00001
Zn5 -0.00252 -0.00047 0.00074
Zn6 0.00487 0.00845 -0.00222
Cs1 -0.00428 0.00016 -0.00206
Cs2 0.00078 -0.00006 -0.00028
Au1 -0.00010 0.00104 -0.00071
Au2 0.00183 -0.00109 -0.00101
Au3 0.00044 0.00027 -0.00180

H1 moved by -0.00569 0.01388 -0.00003
H1 0.02274 -0.24291 0.17252
H2 0.00055 0.00066 0.00135
H3 -0.00112 -0.00046 -0.00008
H4 0.00058 -0.00049 -0.00036
H5 0.00018 0.00040 0.00117
H6 -0.00024 0.00043 -0.00018
H7 -0.00107 -0.00050 -0.00006
H8 0.01443 -0.01900 0.01633
H9 0.00022 -0.00056 0.00381
H10 0.00012 -0.00009 -0.00034
H11 -0.00106 0.00156 -0.00017
H12 0.00132 -0.00063 -0.00063
N1 -0.01373 0.04551 -0.00425
N2 -0.00349 -0.00012 -0.00009
N3 0.00014 0.00195 -0.00246
N4 0.00191 0.00359 0.00090
N5 0.00002 0.00154 -0.00223
N6 0.00098 0.00113 -0.00540
O1 0.00253 0.00030 0.00149
O2 -0.00761 -0.00117 0.00308
O3 0.00195 -0.00422 0.00117
O4 -0.00083 0.00167 -0.00033
O5 0.00039 0.00000 0.00095
O6 -0.00066 0.00073 0.00116
O7 -0.00128 -0.00247 0.00122
O8 0.00462 0.00220 0.00261
O9 -0.00075 -0.00180 -0.00055
O10 -0.00093 -0.00015 0.00058
O11 -0.00378 -0.01957 0.02463
O12 -0.00067 0.00102 0.00201
O13 -0.00195 -0.00106 -0.00076
O14 -0.00078 -0.00031 -0.00080
O15 -0.00021 -0.01567 0.00393
O16 0.00443 0.00086 -0.00255
O17 -0.00487 -0.00282 0.00121
O18 0.00107 -0.00071 0.00092
O19 0.00452 0.00168 -0.00228
O20 0.00075 -0.00165 -0.00043
O21 0.00268 -0.00029 0.00041
O22 -0.00273 -0.00134 0.00058
O23 0.00697 -0.00559 -0.00517
O24 -0.00118 0.00029 0.00412
O25 0.00089 -0.00069 0.00192
O26 0.00001 -0.00010 0.00136
O27 -0.00068 -0.00008 -0.00193
O28 -0.01176 0.24994 -0.20751
O29 -0.00034 0.00098 -0.00066
O30 -0.00008 -0.00012 -0.00042
K1 0.00217 -0.00082 -0.00189
Zn1 -0.00140 0.00035 -0.00027
Zn2 -0.00082 0.00127 -0.00050
Zn3 -0.00019 0.00052 0.00082
Zn4 0.00201 -0.00223 -0.00111
Zn5 -0.00211 -0.00278 0.00112
Zn6 -0.00989 0.00641 -0.00629
Cs1 -0.00171 -0.00058 0.00086
Cs2 -0.00223 0.00465 0.00245
Au1 -0.00006 0.00126 -0.00069
Au2 0.00176 0.00001 -0.00242
Au3 0.00022 0.00008 -0.00184

H1 moved by 0.00569 -0.01388 0.00003
H1 -0.01551 0.25423 -0.18986
H2 -0.00009 -0.00142 -0.00013
H3 -0.00140 -0.00057 0.00135
H4 0.00036 -0.00030 0.00061
H5 0.00082 -0.00069 0.00006
H6 -0.00068 0.00073 -0.00124
H7 -0.00111 -0.00084 0.00050
H8 -0.01213 0.02015 -0.01578
H9 0.00046 -0.00038 -0.00594
H10 0.00006 -0.00055 -0.00068
H11 -0.00035 0.00047 -0.00064
H12 0.00175 -0.00077 -0.00027
N1 0.01299 -0.04130 0.00140
N2 -0.00219 -0.00421 0.00296
N3 0.00472 0.00536 -0.00471
N4 -0.00296 -0.00413 0.00269
N5 -0.00018 0.00032 -0.00232
N6 0.00007 0.00000 -0.00278
O1 0.00243 0.00077 0.00050
O2 0.00976 -0.00229 -0.00450
O3 0.00015 0.00035 0.00121
O4 -0.00101 0.00261 -0.00193
O5 0.00088 0.00026 -0.00131
O6 -0.00059 0.00049 0.00152
O7 0.00158 0.00320 0.00171
O8 0.00119 0.00057 0.00321
O9 -0.00036 -0.00108 -0.00108
O10 -0.00094 0.00038 0.00039
O11 0.00249 0.01797 -0.02277
O12 -0.00264 0.00193 0.00036
O13 -0.00107 -0.00061 -0.00158
O14 0.00042 0.00078 -0.00215
O15 -0.00142 0.01017 -0.00257
O16 0.00419 0.00202 -0.00469
O17 -0.00819 -0.00565 0.00229
O18 0.00146 0.00212 0.00205
O19 0.00018 -0.00009 -0.00057
O20 0.00056 0.00102 -0.00151
O21 0.00275 -0.00061 0.00044
O22 0.00110 0.00105 -0.00014
O23 -0.00613 0.00576 0.00569
O24 -0.00092 0.00023 0.00243
O25 0.00038 -0.00015 0.00230
O26 -0.00132 -0.00076 -0.00604
O27 -0.00112 -0.00206 0.00302
O28 0.00598 -0.25982 0.22955
O29 -0.00059 0.00158 -0.00157
O30 -0.00051 -0.00116 -0.00183
K1 -0.00154 -0.00077 0.00322
Zn1 -0.00115 -0.00039 0.00259
Zn2 -0.00050 -0.00126 -0.00056
Zn3 -0.00033 0.00015 0.00145
Zn4 0.00034 0.00166 0.00081
Zn5 -0.00051 0.00212 0.00074
Zn6 0.00776 -0.00226 0.00957
Cs1 -0.00196 0.00249 -0.00115
Cs2 0.00245 -0.00583 -0.00258
Au1 -0.00022 0.00101 -0.00064
Au2 0.00186 -0.00232 0.00072
Au3 0.00047 0.00033 -0.00176

H1 moved by -0.00188 -0.00285 0.01461
H1 0.04762 0.27563 -0.29407
H2 -0.00071 -0.00133 -0.00045
H3 -0.00163 -0.00067 0.00236
H4 0.00029 -0.00036 0.00119
H5 0.00110 -0.00022 -0.00075
H6 -0.00033 0.00111 -0.00129
H7 -0.00111 -0.00082 0.00079
H8 -0.01109 -0.01271 0.01838
H9 -0.00082 0.00376 -0.00536
H10 -0.00003 -0.00083 -0.00094
H11 -0.00006 0.00049 -0.00029
H12 0.00177 -0.00073 -0.00008
N1 0.03539 -0.04818 -0.02959
N2 -0.00243 -0.00491 0.00395
N3 0.00365 0.00256 -0.01214
N4 -0.00368 -0.00371 0.00287
N5 -0.00211 -0.00001 -0.00215
N6 0.00007 0.00081 -0.00095
O1 0.00257 0.00081 -0.00025
O2 0.00830 -0.00131 -0.00517
O3 -0.00219 0.00247 0.00147
O4 -0.00108 0.00278 -0.00267
O5 0.00105 0.00029 -0.00248
O6 -0.00101 0.00015 0.00117
O7 0.00180 0.00302 0.00194
O8 0.00340 0.00201 0.00690
O9 -0.00061 -0.00152 -0.00179
O10 -0.00055 0.00011 0.00010
O11 -0.01592 0.03902 0.00043
O12 -0.00271 0.00203 -0.00017
O13 -0.00036 0.00001 -0.00231
O14 0.00064 0.00088 -0.00291
O15 -0.00568 0.02026 -0.00163
O16 0.00440 0.00223 -0.00541
O17 -0.00711 -0.00456 0.00390
O18 0.00166 0.00187 0.00256
O19 -0.00212 -0.00022 0.00241
O20 0.00060 0.00149 -0.00214
O21 0.00396 -0.00080 -0.00033
O22 0.00148 0.00104 0.00041
O23 -0.01304 0.00527 0.01817
O24 -0.00085 -0.00023 0.00100
O25 0.00084 0.00014 0.00233
O26 -0.00142 -0.00091 -0.00676
O27 0.00007 -0.00419 0.00180
O28 -0.05487 -0.27938 0.28894
O29 -0.00042 0.00160 -0.00251
O30 -0.00037 -0.00120 -0.00255
K1 -0.00220 -0.00121 0.00456
Zn1 -0.00132 -0.00061 0.00407
Zn2 -0.00104 -0.00084 0.00051
Zn3 -0.00037 0.00001 0.00230
Zn4 0.00085 0.00205 0.00323
Zn5 -0.00269 0.00219 0.00097
Zn6 0.01618 -0.00371 0.01381
Cs1 -0.00010 0.00272 -0.00136
Cs2 0.00220 -0.00240 -0.00310
Au1 -0.00044 0.00121 -0.00047
Au2 0.00199 -0.00269 0.00131
Au3 0.00054 0.00026 -0.00173

H1 moved by 0.00188 0.00285 -0.01461
H1 -0.04194 -0.23892 0.27127
H2 0.00117 0.00060 0.00168
H3 -0.00088 -0.00035 -0.00112
H4 0.00065 -0.00043 -0.00095
H5 -0.00010 -0.00006 0.00199
H6 -0.00058 0.00005 -0.00012
H7 -0.00107 -0.00052 -0.00036
H8 0.01371 0.01269 -0.01677
H9 0.00150 -0.00470 0.00326
H10 0.00021 0.00020 -0.00007
H11 -0.00136 0.00156 -0.00051
H12 0.00130 -0.00066 -0.00083
N1 -0.03726 0.05272 0.02835
N2 -0.00328 0.00063 -0.00111
N3 0.00119 0.00473 0.00496
N4 0.00270 0.00326 0.00070
N5 0.00196 0.00189 -0.00240
N6 0.00098 0.00033 -0.00726
O1 0.00239 0.00027 0.00226
O2 -0.00642 -0.00214 0.00386
O3 0.00431 -0.00640 0.00093
O4 -0.00076 0.00149 0.00044
O5 0.00022 -0.00003 0.00214
O6 -0.00024 0.00107 0.00150
O7 -0.00154 -0.00236 0.00099
O8 0.00245 0.00079 -0.00109
O9 -0.00051 -0.00136 0.00017
O10 -0.00132 0.00011 0.00087
O11 0.01593 -0.04244 0.00009
O12 -0.00057 0.00091 0.00256
O13 -0.00268 -0.00169 -0.00003
O14 -0.00102 -0.00042 -0.00003
O15 0.00426 -0.02643 0.00302
O16 0.00423 0.00063 -0.00182
O17 -0.00593 -0.00390 -0.00040
O18 0.00086 -0.00049 0.00039
O19 0.00683 0.00183 -0.00527
O20 0.00071 -0.00215 0.00021
O21 0.00147 -0.00010 0.00118
O22 -0.00316 -0.00136 0.00005
O23 0.01423 -0.00530 -0.01800
O24 -0.00125 0.00074 0.00557
O25 0.00043 -0.00099 0.00189
O26 0.00012 0.00007 0.00215
O27 -0.00184 0.00205 -0.00074
O28 0.05000 0.24762 -0.26247
O29 -0.00051 0.00096 0.00030
O30 -0.00022 -0.00006 0.00033
K1 0.00287 -0.00039 -0.00330
Zn1 -0.00124 0.00058 -0.00179
Zn2 -0.00028 0.00089 -0.00159
Zn3 -0.00014 0.00066 -0.00004
Zn4 0.00152 -0.00266 -0.00354
Zn5 0.00007 -0.00290 0.00088
Zn6 -0.01847 0.00779 -0.01074
Cs1 -0.00359 -0.00085 0.00110
Cs2 -0.00206 0.00137 0.00308
Au1 0.00016 0.00106 -0.00086
Au2 0.00163 0.00041 -0.00305
Au3 0.00015 0.00014 -0.00187

H2 moved by 0.01500 -0.00001 -0.00003
H1 0.00140 0.00151 -0.00027
H2 -0.28217 -0.21113 -0.22316
H3 -0.00121 -0.00050 0.00080
H4 0.00000 -0.00056 0.00047
H5 0.00262 0.00061 -0.00019
H6 -0.00026 0.00097 -0.00263
H7 -0.00109 -0.00063 0.00026
H8 0.00680 0.00553 0.00533
H9 0.00060 -0.00022 -0.00151
H10 -0.00035 -0.00033 -0.00114
H11 -0.00073 0.00099 -0.00048
H12 0.00192 -0.00078 -0.00041
N1 0.00027 0.00251 -0.00163
N2 -0.00315 -0.00230 0.00187
N3 0.00265 -0.00023 -0.00034
N4 -0.02513 0.00686 0.00237
N5 -0.00013 0.00069 -0.00213
N6 0.00027 0.00025 -0.00344
O1 0.00275 0.00087 0.00082
O2 0.27576 0.21769 0.22019
O3 -0.00077 -0.00250 0.00230
O4 -0.00139 0.00310 -0.00228
O5 0.00047 0.00004 -0.00039
O6 -0.00081 0.00072 0.00267
O7 0.00333 -0.00587 0.00276
O8 0.00342 0.00250 0.00340
O9 -0.00046 -0.00119 -0.00108
O10 -0.00095 0.00024 0.00032
O11 -0.00053 -0.00116 0.00052
O12 -0.00151 0.00138 0.00097
O13 -0.00138 -0.00075 -0.00127
O14 -0.00001 0.00052 -0.00193
O15 -0.00123 -0.00337 0.00083
O16 0.00454 0.00153 -0.00398
O17 -0.00496 -0.00433 0.00258
O18 0.01486 -0.01011 -0.00211
O19 0.00218 0.00175 -0.00280
O20 0.00070 -0.00022 -0.00130
O21 0.00275 -0.00043 0.00023
O22 0.00866 0.00195 0.00002
O23 0.00002 -0.00020 0.00067
O24 -0.00076 0.00020 0.00285
O25 0.00075 -0.00021 0.00299
O26 -0.00119 -0.00039 -0.00195
O27 -0.00326 -0.00307 0.00036
O28 -0.00163 -0.00110 0.00026
O29 -0.00083 0.00117 -0.00105
O30 0.00116 -0.00204 -0.00341
K1 0.00037 -0.00079 0.00110
Zn1 -0.00098 0.00022 0.00192
Zn2 -0.00042 0.00102 -0.00139
Zn3 -0.00097 0.00000 0.00054
Zn4 0.00196 -0.00006 -0.00006
Zn5 -0.00623 0.00007 -0.00260
Zn6 0.00176 0.00189 0.00111
Cs1 -0.00293 0.00080 -0.00106
Cs2 0.00041 -0.00068 0.00021
Au1 -0.00012 0.00096 -0.00092
Au2 0.00512 -0.00299 0.00770
Au3 0.00002 -0.00040 -0.00147

H2 moved by -0.01500 0.00001 0.00003
H1 0.00051 0.00046 0.00134
H2 0.27637 0.19339 0.20818
H3 -0.00131 -0.00053 0.00048
H4 0.00095 -0.00022 -0.00021
H5 -0.00164 -0.00091 0.00140
H6 -0.00067 0.00019 0.00125
H7 -0.00109 -0.00071 0.00018
H8 -0.00438 -0.00428 -0.00398
H9 0.00006 -0.00069 -0.00069
H10 0.00054 -0.00032 0.00014
H11 -0.00067 0.00103 -0.00033
H12 0.00115 -0.00061 -0.00049
N1 -0.00095 0.00075 -0.00075
N2 -0.00252 -0.00207 0.00102
N3 0.00235 0.00768 -0.00703
N4 0.02431 -0.00741 0.00134
N5 -0.00007 0.00117 -0.00242
N6 0.00078 0.00089 -0.00471
O1 0.00221 0.00021 0.00116
O2 -0.26720 -0.20498 -0.20547
O3 0.00281 -0.00128 0.00007
O4 -0.00044 0.00115 0.00002
O5 0.00081 0.00022 0.00000
O6 -0.00044 0.00049 -0.00003
O7 -0.00305 0.00676 0.00013
O8 0.00238 0.00025 0.00246
O9 -0.00066 -0.00170 -0.00056
O10 -0.00090 -0.00001 0.00066
O11 -0.00013 -0.00026 0.00009
O12 -0.00182 0.00158 0.00139
O13 -0.00163 -0.00091 -0.00108
O14 -0.00035 -0.00004 -0.00102
O15 -0.00039 -0.00204 0.00049
O16 0.00408 0.00135 -0.00328
O17 -0.00821 -0.00412 0.00093
O18 -0.01275 0.01180 0.00517
O19 0.00241 -0.00018 0.00003
O20 0.00061 -0.00039 -0.00065
O21 0.00271 -0.00048 0.00060
O22 -0.01033 -0.00215 0.00047
O23 0.00078 0.00041 -0.00009
O24 -0.00134 0.00031 0.00369
O25 0.00051 -0.00060 0.00121
O26 -0.00011 -0.00049 -0.00283
O27 0.00151 0.00097 0.00077
O28 0.00039 0.00120 0.00345
O29 -0.00010 0.00140 -0.00119
O30 -0.00176 0.00075 0.00113
K1 0.00023 -0.00082 0.00027
Zn1 -0.00157 -0.00027 0.00042
Zn2 -0.00090 -0.00105 0.00036
Zn3 0.00046 0.00068 0.00176
Zn4 0.00035 -0.00048 -0.00021
Zn5 0.00368 -0.00091 0.00435
Zn6 -0.00357 0.00221 0.00230
Cs1 -0.00077 0.00112 0.00075
Cs2 -0.00018 -0.00048 -0.00036
Au1 -0.00016 0.00132 -0.00040
Au2 -0.00161 0.00087 -0.00948
Au3 0.00068 0.00081 -0.00212

H2 moved by -0.00569 0.01388 -0.00003
H1 0.00079 0.00181 0.00015
H2 -0.08136 -0.13481 -0.07540
H3 -0.00125 -0.00052 0.00076
H4 0.00047 -0.00008 0.00039
H5 0.00321 -0.00048 -0.00076
H6 -0.00051 0.00170 -0.00315
H7 -0.00106 -0.00067 0.00022
H8 0.00453 -0.00141 -0.00489
H9 0.00049 -0.00015 -0.00101
H10 -0.00097 0.00055 -0.00154
H11 -0.00078 0.00077 -0.00036
H12 0.00174 -0.00080 -0.00038
N1 -0.00004 0.00342 -0.00147
N2 -0.00299 -0.00209 0.00172
N3 -0.00570 0.00197 -0.00775
N4 -0.00674 0.02232 0.00437
N5 -0.00003 0.00039 -0.00228
N6 0.00019 0.00016 -0.00341
O1 0.00242 0.00091 0.00100
O2 0.09197 0.12533 0.08680
O3 -0.00056 -0.00082 0.00213
O4 -0.00012 0.00485 -0.00198
O5 0.00057 0.00002 -0.00021
O6 -0.00054 0.00021 0.00303
O7 -0.00003 -0.00699 0.00439
O8 0.00371 0.00322 0.00438
O9 -0.00050 -0.00117 -0.00108
O10 -0.00102 0.00037 0.00034
O11 -0.00009 -0.00168 0.00056
O12 -0.00164 0.00138 0.00102
O13 -0.00140 -0.00058 -0.00124
O14 0.00002 0.00051 -0.00194
O15 -0.00128 -0.00374 0.00083
O16 0.00436 0.00148 -0.00378
O17 -0.00226 -0.00478 0.00217
O18 -0.00233 -0.00899 -0.00408
O19 0.00386 0.00048 -0.00080
O20 0.00065 -0.00036 -0.00111
O21 0.00267 -0.00033 0.00040
O22 0.00206 -0.00262 -0.00136
O23 0.00008 -0.00037 0.00023
O24 -0.00078 0.00023 0.00291
O25 0.00115 -0.00178 0.00279
O26 -0.00096 -0.00059 -0.00285
O27 0.00081 0.00031 0.00155
O28 -0.00377 0.00038 0.00512
O29 -0.00070 0.00131 -0.00098
O30 -0.00098 -0.00087 -0.00052
K1 0.00021 -0.00060 0.00088
Zn1 -0.00106 0.00009 0.00136
Zn2 -0.00028 -0.00014 -0.00113
Zn3 -0.00083 0.00028 0.00058
Zn4 0.00113 0.00091 -0.00033
Zn5 0.00514 0.00990 0.00814
Zn6 -0.00154 0.00018 0.00192
Cs1 -0.00125 -0.00071 -0.00046
Cs2 -0.00025 -0.00079 0.00043
Au1 0.00013 0.00079 -0.00104
Au2 -0.00741 -0.00759 -0.01131
Au3 0.00065 0.00031 -0.00195

H2 moved by 0.00569 -0.01388 0.00003
H1 0.00112 0.00013 0.00096
H2 0.08037 0.13902 0.07721
H3 -0.00127 -0.00051 0.00052
H4 0.00047 -0.00070 -0.00013
H5 -0.00222 0.00020 0.00199
H6 -0.00041 -0.00054 0.00175
H7 -0.00112 -0.00068 0.00022
H8 -0.00245 0.00253 0.00617
H9 0.00017 -0.00078 -0.00119
H10 0.00116 -0.00120 0.00053
H11 -0.00062 0.00125 -0.00045
H12 0.00132 -0.00060 -0.00052
N1 -0.00063 -0.00018 -0.00092
N2 -0.00269 -0.00228 0.00118
N3 0.01039 0.00526 0.00039
N4 0.00556 -0.02332 -0.00092
N5 -0.00016 0.00147 -0.00227
N6 0.00085 0.00098 -0.00473
O1 0.00254 0.00017 0.00097
O2 -0.08846 -0.13385 -0.08917
O3 0.00260 -0.00297 0.00025
O4 -0.00167 -0.00059 -0.00029
O5 0.00071 0.00025 -0.00019
O6 -0.00070 0.00100 -0.00038
O7 0.00037 0.00777 -0.00147
O8 0.00215 -0.00038 0.00152
O9 -0.00062 -0.00172 -0.00056
O10 -0.00084 -0.00014 0.00062
O11 -0.00058 0.00029 0.00004
O12 -0.00168 0.00158 0.00134
O13 -0.00161 -0.00108 -0.00112
O14 -0.00038 -0.00003 -0.00102
O15 -0.00034 -0.00167 0.00050
O16 0.00426 0.00140 -0.00349
O17 -0.01070 -0.00369 0.00139
O18 0.00517 0.01047 0.00719
O19 0.00081 0.00111 -0.00201
O20 0.00066 -0.00025 -0.00085
O21 0.00278 -0.00058 0.00044
O22 -0.00365 0.00234 0.00182
O23 0.00071 0.00059 0.00036
O24 -0.00132 0.00028 0.00362
O25 0.00010 0.00095 0.00140
O26 -0.00035 -0.00029 -0.00193
O27 -0.00256 -0.00239 -0.00041
O28 0.00266 -0.00023 -0.00141
O29 -0.00023 0.00126 -0.00126
O30 0.00037 -0.00040 -0.00174
K1 0.00039 -0.00100 0.00049
Zn1 -0.00149 -0.00014 0.00099
Zn2 -0.00102 0.00012 0.00009
Zn3 0.00031 0.00039 0.00173
Zn4 0.00118 -0.00145 0.00005
Zn5 -0.00756 -0.01022 -0.00602
Zn6 -0.00031 0.00392 0.00143
Cs1 -0.00242 0.00262 0.00018
Cs2 0.00048 -0.00036 -0.00057
Au1 -0.00043 0.00149 -0.00028
Au2 0.01073 0.00530 0.00963
Au3 0.00004 0.00010 -0.00165

H2 moved by -0.00188 -0.00285 0.01461
H1 0.00074 0.00141 -0.00016
H2 -0.13784 -0.09922 -0.16011
H3 -0.00137 -0.00061 0.00143
H4 0.00008 -0.00058 0.00058
H5 0.00191 -0.00048 -0.00066
H6 -0.00042 0.00084 -0.00214
H7 -0.00108 -0.00068 0.00046
H8 0.00463 -0.00341 -0.00712
H9 0.00075 0.00019 -0.00171
H10 -0.00032 -0.00022 -0.00132
H11 -0.00077 0.00104 -0.00041
H12 0.00190 -0.00080 -0.00039
N1 0.00010 0.00179 -0.00147
N2 -0.00363 -0.00262 0.00253
N3 0.00692 0.00362 -0.00809
N4 -0.00464 0.00553 0.00196
N5 0.00029 0.00048 -0.00217
N6 0.00040 0.00100 -0.00238
O1 0.00264 0.00063 0.00058
O2 0.12911 0.10375 0.13682
O3 0.00018 -0.00181 0.00235
O4 -0.00225 0.00030 -0.00281
O5 0.00065 0.00022 -0.00069
O6 -0.00091 0.00087 0.00222
O7 0.00089 -0.00370 0.00195
O8 0.00257 0.00233 0.00424
O9 -0.00039 -0.00184 -0.00153
O10 -0.00125 0.00029 0.00005
O11 -0.00032 -0.00081 0.00065
O12 -0.00137 0.00137 0.00065
O13 -0.00166 -0.00065 -0.00183
O14 0.00016 0.00033 -0.00227
O15 -0.00112 -0.00308 0.00069
O16 0.00477 0.00194 -0.00434
O17 -0.00841 -0.00453 0.00339
O18 0.00029 -0.00525 0.00533
O19 0.00201 -0.00043 0.00119
O20 0.00076 0.00009 -0.00151
O21 0.00255 -0.00036 0.00034
O22 0.00065 -0.00183 0.00057
O23 0.00028 0.00010 0.00084
O24 -0.00098 -0.00014 0.00211
O25 0.00093 -0.00039 0.00292
O26 -0.00084 -0.00056 -0.00211
O27 -0.00201 -0.00291 -0.00027
O28 -0.00506 0.00122 0.00632
O29 -0.00052 0.00136 -0.00135
O30 -0.00065 -0.00092 -0.00114
K1 0.00031 -0.00082 0.00115
Zn1 -0.00124 -0.00002 0.00193
Zn2 -0.00097 0.00046 -0.00105
Zn3 -0.00037 -0.00001 0.00128
Zn4 0.00150 -0.00025 0.00024
Zn5 -0.00278 0.00314 0.00071
Zn6 -0.00042 0.00207 0.00088
Cs1 -0.00253 0.00013 0.00476
Cs2 -0.00008 -0.00049 0.00010
Au1 -0.00016 0.00081 -0.00073
Au2 0.01820 0.00181 0.02028
Au3 0.00017 0.00033 -0.00171

H2 moved by 0.00188 0.00285 -0.01461
H1 0.00119 0.00055 0.00125
H2 0.13569 0.09596 0.16632
H3 -0.00115 -0.00042 -0.00014
H4 0.00085 -0.00021 -0.00031
H5 -0.00089 0.00020 0.00186
H6 -0.00050 0.00033 0.00069
H7 -0.00110 -0.00066 -0.00001
H8 -0.00232 0.00438 0.00839
H9 -0.00008 -0.00110 -0.00050
H10 0.00049 -0.00043 0.00029
H11 -0.00063 0.00098 -0.00041
H12 0.00119 -0.00060 -0.00051
N1 -0.00075 0.00147 -0.00092
N2 -0.00206 -0.00174 0.00037
N3 -0.00201 0.00369 0.00086
N4 0.00357 -0.00595 0.00163
N5 -0.00049 0.00137 -0.00237
N6 0.00063 0.00012 -0.00575
O1 0.00233 0.00045 0.00140
O2 -0.12498 -0.10447 -0.14347
O3 0.00184 -0.00199 0.00006
O4 0.00040 0.00396 0.00058
O5 0.00062 0.00004 0.00030
O6 -0.00035 0.00036 0.00048
O7 -0.00060 0.00440 0.00105
O8 0.00326 0.00045 0.00162
O9 -0.00073 -0.00103 -0.00012
O10 -0.00061 -0.00006 0.00092
O11 -0.00035 -0.00059 -0.00005
O12 -0.00195 0.00158 0.00170
O13 -0.00134 -0.00101 -0.00053
O14 -0.00051 0.00016 -0.00071
O15 -0.00051 -0.00234 0.00064
O16 0.00385 0.00094 -0.00294
O17 -0.00470 -0.00393 0.00011
O18 0.00228 0.00669 -0.00251
O19 0.00262 0.00202 -0.00401
O20 0.00056 -0.00071 -0.00045
O21 0.00292 -0.00055 0.00049
O22 -0.00224 0.00152 -0.00017
O23 0.00051 0.00010 -0.00025
O24 -0.00111 0.00065 0.00441
O25 0.00034 -0.00043 0.00132
O26 -0.00048 -0.00033 -0.00265
O27 0.00027 0.00080 0.00141
O28 0.00379 -0.00102 -0.00258
O29 -0.00041 0.00121 -0.00088
O30 0.00002 -0.00036 -0.00107
K1 0.00028 -0.00078 0.00024
Zn1 -0.00131 -0.00003 0.00042
Zn2 -0.00035 -0.00048 -0.00002
Zn3 -0.00015 0.00067 0.00099
Zn4 0.00081 -0.00029 -0.00053
Zn5 0.00022 -0.00390 0.00112
Zn6 -0.00137 0.00204 0.00245
Cs1 -0.00114 0.00179 -0.00518
Cs2 0.00031 -0.00066 -0.00023
Au1 -0.00013 0.00145 -0.00060
Au2 -0.01411 -0.00436 -0.02156
Au3 0.00056 0.00010 -0.00191

H3 moved by 0.01500 -0.00001 -0.00003
H1 0.00102 0.00116 0.00020
H2 0.00027 -0.00036 0.00051
H3 -0.05819 -0.01458 0.08483
H4 0.00124 -0.00042 0.00027
H5 0.00067 -0.00011 0.00016
H6 -0.00054 0.00103 -0.00102
H7 -0.00166 -0.00067 0.00073
H8 0.00122 0.00053 0.00052
H9 0.00029 -0.00056 -0.00139
H10 0.00007 -0.00045 -0.00061
H11 -0.00307 0.00101 0.00245
H12 0.00392 0.00037 0.00048
N1 0.00023 0.00162 -0.00179
N2 -0.00363 -0.00050 0.00209
N3 0.00244 0.00319 -0.00524
N4 -0.00010 -0.00016 0.00169
N5 0.01097 0.01560 -0.01078
N6 0.00001 0.00006 -0.00260
O1 0.03868 0.01149 -0.06187
O2 0.00095 -0.00162 -0.00065
O3 0.00148 -0.00185 0.00254
O4 -0.00211 0.00205 -0.00159
O5 0.00119 0.00003 -0.00119
O6 -0.00116 -0.00073 0.00315
O7 0.00004 0.00023 0.00175
O8 0.00315 0.00176 0.00386
O9 -0.00093 -0.00099 -0.00120
O10 0.00010 -0.00574 0.00038
O11 -0.00053 -0.00069 0.00062
O12 -0.00163 0.00053 0.00038
O13 -0.00302 -0.00565 0.00926
O14 0.00040 0.00057 -0.00209
O15 -0.00105 -0.00286 0.00096
O16 0.00443 0.00118 -0.00379
O17 -0.00649 -0.00416 0.00209
O18 0.00109 0.00073 0.00176
O19 0.00205 0.00069 -0.00040
O20 0.00065 -0.00113 -0.00096
O21 0.00063 -0.00059 0.00181
O22 -0.00111 -0.00021 0.00032
O23 0.00006 0.00015 0.00088
O24 -0.00104 0.00018 0.00241
O25 0.00045 -0.00057 0.00196
O26 0.00184 -0.00183 -0.00260
O27 -0.00051 -0.00092 0.00064
O28 -0.00056 -0.00007 0.00229
O29 -0.00092 -0.00192 -0.00442
O30 -0.00155 -0.00104 0.00060
K1 0.00130 -0.00231 -0.00010
Zn1 -0.00052 0.00235 0.00177
Zn2 -0.00247 -0.00098 0.00117
Zn3 0.00075 0.00101 0.00150
Zn4 0.00067 -0.00085 0.00050
Zn5 -0.00118 -0.00015 0.00047
Zn6 -0.00170 0.00297 0.00045
Cs1 -0.00251 0.00072 0.00019
Cs2 0.00045 -0.00022 -0.00065
Au1 0.00679 -0.00208 -0.01650
Au2 0.00236 -0.00129 -0.00073
Au3 0.00631 0.00710 -0.01542

H3 moved by -0.01500 0.00001 0.00003
H1 0.00091 0.00080 0.00089
H2 0.00017 -0.00042 0.00071
H3 0.05924 0.01466 -0.08885
H4 -0.00029 -0.00037 0.00000
H5 0.00035 -0.00017 0.00106
H6 -0.00038 0.00015 -0.00040
H7 -0.00052 -0.00066 -0.00029
H8 0.00100 0.00052 0.00073
H9 0.00038 -0.00034 -0.00082
H10 0.00012 -0.00020 -0.00041
H11 0.00166 0.00110 -0.00329
H12 -0.00089 -0.00179 -0.00138
N1 -0.00089 0.00164 -0.00060
N2 -0.00206 -0.00384 0.00082
N3 0.00245 0.00411 -0.00205
N4 -0.00100 -0.00043 0.00191
N5 -0.01111 -0.01381 0.00646
N6 0.00101 0.00105 -0.00555
O1 -0.03689 -0.01154 0.06986
O2 0.00118 -0.00186 -0.00079
O3 0.00051 -0.00195 -0.00017
O4 0.00028 0.00224 -0.00068
O5 0.00009 0.00023 0.00079
O6 -0.00004 0.00189 -0.00045
O7 0.00028 0.00053 0.00118
O8 0.00267 0.00104 0.00201
O9 -0.00018 -0.00187 -0.00045
O10 -0.00194 0.00596 0.00060
O11 -0.00014 -0.00071 -0.00001
O12 -0.00169 0.00241 0.00196
O13 -0.00008 0.00397 -0.01199
O14 -0.00075 -0.00008 -0.00088
O15 -0.00058 -0.00256 0.00036
O16 0.00420 0.00170 -0.00349
O17 -0.00657 -0.00432 0.00144
O18 0.00145 0.00070 0.00121
O19 0.00258 0.00090 -0.00240
O20 0.00067 0.00051 -0.00099
O21 0.00473 -0.00033 -0.00105
O22 -0.00049 -0.00007 0.00013
O23 0.00073 0.00006 -0.00028
O24 -0.00105 0.00033 0.00412
O25 0.00082 -0.00025 0.00227
O26 -0.00316 0.00092 -0.00215
O27 -0.00128 -0.00125 0.00049
O28 -0.00064 0.00024 0.00146
O29 -0.00004 0.00455 0.00221
O30 0.00103 -0.00019 -0.00283
K1 -0.00071 0.00073 0.00149
Zn1 -0.00203 -0.00242 0.00059
Zn2 0.00118 0.00096 -0.00225
Zn3 -0.00129 -0.00036 0.00078
Zn4 0.00167 0.00035 -0.00077
Zn5 -0.00143 -0.00049 0.00140
Zn6 -0.00008 0.00112 0.00288
Cs1 -0.00117 0.00118 -0.00050
Cs2 -0.00022 -0.00093 0.00051
Au1 -0.00725 0.00423 0.01486
Au2 0.00125 -0.00103 -0.00096
Au3 -0.00578 -0.00650 0.01158

H3 moved by -0.00569 0.01388 -0.00003
H1 0.00096 0.00097 0.00053
H2 0.00021 -0.00039 0.00056
H3 0.00756 -0.07414 0.05129
H4 0.00017 -0.00039 0.00023
H5 0.00057 -0.00015 0.00044
H6 -0.00010 0.00018 -0.00117
H7 -0.00118 0.00000 0.00003
H8 0.00111 0.00052 0.00059
H9 0.00033 -0.00048 -0.00112
H10 0.00010 -0.00038 -0.00052
H11 0.00012 0.00139 -0.00358
H12 0.00189 -0.00138 -0.00074
N1 -0.00039 0.00162 -0.00114
N2 -0.00229 -0.00193 0.00113
N3 0.00244 0.00368 -0.00368
N4 -0.00045 -0.00017 0.00176
N5 0.00197 -0.00183 -0.00861
N6 0.00073 0.00169 -0.00396
O1 0.00181 0.05739 -0.05788
O2 0.00106 -0.00188 -0.00055
O3 0.00146 -0.00222 0.00178
O4 -0.00129 0.00260 -0.00139
O5 0.00097 -0.00038 -0.00010
O6 -0.00249 0.00399 -0.00084
O7 0.00013 0.00028 0.00155
O8 0.00290 0.00139 0.00294
O9 -0.00055 -0.00214 -0.00088
O10 -0.00166 0.00401 0.00220
O11 -0.00028 -0.00069 0.00027
O12 -0.00164 0.00156 0.00137
O13 -0.00271 0.00769 0.00497
O14 -0.00024 -0.00013 -0.00140
O15 -0.00076 -0.00273 0.00061
O16 0.00398 0.00129 -0.00351
O17 -0.00656 -0.00425 0.00178
O18 0.00123 0.00070 0.00155
O19 0.00227 0.00076 -0.00141
O20 0.00060 -0.00046 -0.00082
O21 0.00229 -0.00047 -0.00034
O22 -0.00089 -0.00016 0.00025
O23 0.00044 0.00011 0.00027
O24 -0.00103 -0.00007 0.00315
O25 0.00045 -0.00037 0.00187
O26 -0.00248 0.00031 -0.00208
O27 -0.00058 -0.00094 0.00048
O28 -0.00058 0.00007 0.00196
O29 -0.00187 0.00089 -0.00254
O30 0.00134 0.00054 0.00035
K1 -0.00076 -0.00020 0.00176
Zn1 -0.00114 0.00088 0.00059
Zn2 -0.00133 -0.00013 0.00057
Zn3 0.00054 0.00025 0.00152
Zn4 0.00067 -0.00003 0.00021
Zn5 -0.00151 -0.00016 0.00128
Zn6 -0.00056 0.00208 0.00196
Cs1 -0.00195 0.00090 -0.00079
Cs2 0.00010 -0.00056 -0.00014
Au1 -0.00528 -0.00034 0.02251
Au2 0.00162 -0.00150 -0.00075
Au3 0.00056 0.00333 -0.01432

H3 moved by 0.00569 -0.01388 0.00003
H1 0.00096 0.00098 0.00055
H2 0.00022 -0.00038 0.00066
H3 -0.00970 0.07585 -0.05656
H4 0.00077 -0.00039 0.00004
H5 0.00044 -0.00013 0.00076
H6 -0.00082 0.00100 -0.00027
H7 -0.00100 -0.00135 0.00043
H8 0.00111 0.00053 0.00066
H9 0.00034 -0.00043 -0.00110
H10 0.00009 -0.00026 -0.00050
H11 -0.00157 0.00064 0.00270
H12 0.00121 0.00000 -0.00014
N1 -0.00026 0.00164 -0.00126
N2 -0.00338 -0.00245 0.00177
N3 0.00245 0.00361 -0.00363
N4 -0.00063 -0.00040 0.00184
N5 -0.00213 0.00405 0.00402
N6 0.00031 -0.00054 -0.00415
O1 0.00215 -0.05876 0.06684
O2 0.00107 -0.00160 -0.00088
O3 0.00056 -0.00159 0.00061
O4 -0.00056 0.00169 -0.00089
O5 0.00033 0.00065 -0.00031
O6 0.00123 -0.00281 0.00351
O7 0.00018 0.00047 0.00140
O8 0.00293 0.00141 0.00294
O9 -0.00058 -0.00075 -0.00077
O10 -0.00013 -0.00388 -0.00123
O11 -0.00039 -0.00071 0.00034
O12 -0.00167 0.00140 0.00099
O13 -0.00022 -0.00958 -0.00725
O14 -0.00011 0.00061 -0.00157
O15 -0.00086 -0.00269 0.00072
O16 0.00464 0.00159 -0.00377
O17 -0.00650 -0.00423 0.00176
O18 0.00131 0.00073 0.00144
O19 0.00236 0.00082 -0.00138
O20 0.00071 -0.00015 -0.00114
O21 0.00304 -0.00047 0.00115
O22 -0.00072 -0.00012 0.00020
O23 0.00035 0.00010 0.00033
O24 -0.00106 0.00056 0.00336
O25 0.00081 -0.00045 0.00235
O26 0.00115 -0.00118 -0.00266
O27 -0.00118 -0.00123 0.00066
O28 -0.00063 0.00010 0.00178
O29 0.00096 0.00162 0.00028
O30 -0.00194 -0.00173 -0.00260
K1 0.00133 -0.00141 -0.00035
Zn1 -0.00143 -0.00093 0.00177
Zn2 -0.00001 0.00015 -0.00162
Zn3 -0.00103 0.00041 0.00077
Zn4 0.00166 -0.00051 -0.00048
Zn5 -0.00112 -0.00047 0.00058
Zn6 -0.00121 0.00201 0.00138
Cs1 -0.00174 0.00101 0.00046
Cs2 0.00014 -0.00059 0.00000
Au1 0.00533 0.00242 -0.02409
Au2 0.00200 -0.00083 -0.00094
Au3 0.00042 -0.00303 0.01057

H3 moved by -0.00188 -0.00285 0.01461
H1 0.00078 0.00011 0.00220
H2 0.00037 -0.00019 0.00150
H3 0.08634 0.10222 -0.50000
H4 -0.00015 -0.00021 -0.00194
H5 0.00015 -0.00008 0.00195
H6 -0.00038 0.00006 0.00135
H7 -0.00003 -0.00153 -0.00194
H8 0.00014 0.00050 0.00165
H9 0.00045 -0.00042 0.00039
H10 0.00023 -0.00021 0.00014
H11 0.00291 -0.00189 0.00081
H12 0.00099 -0.00090 -0.00227
N1 -0.00241 0.00167 0.00131
N2 0.00001 -0.00159 -0.00096
N3 0.00280 0.00560 0.00273
N4 -0.00181 -0.00123 0.00227
N5 -0.03469 -0.05152 0.00933
N6 0.00130 -0.00189 -0.01106
O1 -0.08220 -0.09632 0.50914
O2 0.00136 -0.00102 -0.00309
O3 0.00014 -0.00142 -0.00210
O4 0.00069 0.00144 0.00156
O5 -0.00020 0.00021 0.00383
O6 0.00178 -0.00301 -0.00111
O7 0.00052 0.00122 0.00026
O8 0.00196 -0.00016 -0.00069
O9 0.00014 -0.00005 0.00126
O10 -0.00222 0.01747 -0.00265
O11 0.00020 -0.00082 -0.00105
O12 -0.00233 0.00222 0.00289
O13 0.02006 0.02474 -0.02897
O14 -0.00175 -0.00020 0.00103
O15 -0.00009 -0.00196 -0.00059
O16 0.00244 0.00041 -0.00279
O17 -0.00684 -0.00477 0.00004
O18 0.00161 0.00076 0.00026
O19 0.00339 0.00108 -0.00538
O20 0.00089 -0.00063 0.00059
O21 0.02075 0.00632 -0.00066
O22 0.00004 0.00030 -0.00066
O23 0.00159 -0.00002 -0.00224
O24 -0.00135 0.00154 0.00822
O25 0.00075 -0.00041 0.00100
O26 -0.00278 0.00152 -0.00358
O27 -0.00152 -0.00178 -0.00071
O28 -0.00043 0.00065 -0.00061
O29 -0.00206 -0.00021 0.00416
O30 0.00243 0.00490 -0.00136
K1 -0.00151 0.00256 -0.00001
Zn1 -0.00334 -0.00167 -0.00474
Zn2 0.00217 0.00179 0.00082
Zn3 -0.00090 -0.00043 -0.00046
Zn4 0.00292 0.00049 -0.00240
Zn5 -0.00118 -0.00062 0.00366
Zn6 -0.00029 0.00077 0.00535
Cs1 0.00118 0.00067 0.00322
Cs2 -0.00095 -0.00171 0.00249
Au1 -0.00795 0.01234 0.00731
Au2 0.00157 -0.00070 -0.00082
Au3 -0.00571 -0.01397 0.00215

H3 moved by 0.00188 0.00285 -0.01461
H1 0.00114 0.00182 -0.00106
H2 0.00007 -0.00057 -0.00025
H3 -0.10194 -0.11516 0.56938
H4 0.00106 -0.00056 0.00213
H5 0.00084 -0.00021 -0.00069
H6 -0.00054 0.00110 -0.00271
H7 -0.00211 0.00017 0.00230
H8 0.00205 0.00055 -0.00036
H9 0.00022 -0.00048 -0.00256
H10 -0.00004 -0.00043 -0.00114
H11 -0.00420 0.00382 -0.00162
H12 0.00208 -0.00049 0.00131
N1 0.00168 0.00159 -0.00361
N2 -0.00559 -0.00278 0.00378
N3 0.00211 0.00178 -0.00979
N4 0.00068 0.00062 0.00135
N5 0.03309 0.05102 -0.01347
N6 -0.00023 0.00294 0.00269
O1 0.10007 0.10945 -0.57292
O2 0.00078 -0.00244 0.00157
O3 0.00184 -0.00236 0.00437
O4 -0.00248 0.00283 -0.00375
O5 0.00145 0.00005 -0.00409
O6 -0.00295 0.00411 0.00376
O7 -0.00019 -0.00043 0.00264
O8 0.00383 0.00289 0.00643
O9 -0.00123 -0.00278 -0.00282
O10 0.00033 -0.01657 0.00348
O11 -0.00085 -0.00059 0.00161
O12 -0.00102 0.00077 -0.00047
O13 -0.02160 -0.02517 0.02388
O14 0.00134 0.00067 -0.00391
O15 -0.00151 -0.00343 0.00187
O16 0.00612 0.00244 -0.00445
O17 -0.00624 -0.00373 0.00342
O18 0.00094 0.00067 0.00267
O19 0.00128 0.00052 0.00244
O20 0.00043 0.00001 -0.00249
O21 -0.01462 -0.00691 0.00145
O22 -0.00162 -0.00056 0.00107
O23 -0.00076 0.00022 0.00274
O24 -0.00075 -0.00098 -0.00153
O25 0.00052 -0.00042 0.00319
O26 0.00137 -0.00232 -0.00124
O27 -0.00028 -0.00042 0.00179
O28 -0.00078 -0.00046 0.00426
O29 0.00108 0.00273 -0.00624
O30 -0.00293 -0.00602 -0.00085
K1 0.00205 -0.00404 0.00135
Zn1 0.00072 0.00158 0.00689
Zn2 -0.00339 -0.00172 -0.00182
Zn3 0.00036 0.00107 0.00270
Zn4 -0.00053 -0.00101 0.00206
Zn5 -0.00143 -0.00002 -0.00170
Zn6 -0.00148 0.00327 -0.00185
Cs1 -0.00474 0.00123 -0.00343
Cs2 0.00114 0.00052 -0.00253
Au1 0.00724 -0.00949 -0.00847
Au2 0.00204 -0.00161 -0.00087
Au3 0.00604 0.01376 -0.00582

H4 moved by 0.01500 -0.00001 -0.00003
H1 0.00093 0.00108 0.00038
H2 -0.00026 -0.00058 0.00011
H3 -0.00050 -0.00052 0.00012
H4 -0.17493 0.02782 0.27104
H5 0.00043 -0.00023 0.00089
H6 -0.00065 0.00041 -0.00052
H7 -0.00059 -0.00075 0.00023
H8 0.00166 0.00064 0.00021
H9 0.00039 -0.00035 -0.00112
H10 0.00012 -0.00048 -0.00084
H11 -0.00032 0.00096 -0.00044
H12 0.00335 -0.00124 -0.00674
N1 -0.00037 0.00188 -0.00135
N2 -0.00238 -0.00271 0.00131
N3 0.00205 0.00340 -0.00370
N4 -0.00088 -0.00064 0.00185
N5 0.00492 0.00042 -0.00304
N6 0.00679 0.01184 -0.00222
O1 0.00209 0.00103 0.00108
O2 0.00242 -0.00589 0.00067
O3 0.00047 -0.00153 0.00081
O4 0.16769 -0.02677 -0.28041
O5 0.00017 -0.00013 -0.00035
O6 0.00076 0.00147 0.00095
O7 0.00025 0.00057 0.00127
O8 0.00299 0.00157 0.00304
O9 0.00218 -0.01030 0.00042
O10 -0.00238 0.00148 0.00065
O11 -0.00026 -0.00084 0.00038
O12 -0.00161 0.00199 0.00147
O13 -0.00305 -0.00168 -0.00058
O14 -0.00352 -0.00208 -0.00047
O15 -0.00081 -0.00288 0.00076
O16 0.00446 0.00154 -0.00366
O17 -0.00611 -0.00416 0.00208
O18 0.00137 0.00091 0.00156
O19 0.00240 0.00085 -0.00145
O20 0.00072 0.00005 -0.00114
O21 -0.00057 -0.00024 -0.00049
O22 -0.00048 -0.00005 0.00060
O23 0.00040 0.00002 0.00040
O24 -0.00049 -0.00203 0.00049
O25 -0.00091 0.00071 0.00312
O26 -0.00121 -0.00067 -0.00233
O27 -0.00148 -0.00164 0.00029
O28 -0.00094 0.00003 0.00222
O29 0.00172 -0.00012 0.00122
O30 0.00016 -0.00046 -0.00165
K1 0.00083 0.00044 0.00119
Zn1 -0.00092 -0.00058 0.00139
Zn2 0.00058 0.00042 -0.00019
Zn3 -0.00278 -0.00046 0.00380
Zn4 0.00153 0.00044 0.00037
Zn5 -0.00145 0.00013 0.00140
Zn6 -0.00055 0.00178 0.00162
Cs1 -0.00126 0.00058 -0.00124
Cs2 -0.00032 -0.00073 -0.00039
Au1 0.00063 0.00107 0.00030
Au2 -0.00266 0.00550 0.00640
Au3 0.00016 -0.00030 -0.00175

H4 moved by -0.01500 0.00001 0.00003
H1 0.00100 0.00087 0.00071
H2 0.00070 -0.00018 0.00110
H3 -0.00202 -0.00050 0.00116
H4 0.17927 -0.02793 -0.25932
H5 0.00058 -0.00006 0.00031
H6 -0.00027 0.00076 -0.00091
H7 -0.00159 -0.00060 0.00021
H8 0.00055 0.00041 0.00105
H9 0.00028 -0.00056 -0.00109
H10 0.00007 -0.00017 -0.00018
H11 -0.00109 0.00107 -0.00037
H12 -0.00007 -0.00022 0.00569
N1 -0.00029 0.00138 -0.00104
N2 -0.00328 -0.00168 0.00158
N3 0.00285 0.00391 -0.00360
N4 -0.00019 0.00006 0.00175
N5 -0.00504 0.00142 -0.00151
N6 -0.00575 -0.01075 -0.00596
O1 0.00286 0.00003 0.00090
O2 -0.00033 0.00240 -0.00213
O3 0.00156 -0.00227 0.00160
O4 -0.17317 0.03020 0.26670
O5 0.00110 0.00041 -0.00005
O6 -0.00202 -0.00024 0.00174
O7 0.00006 0.00019 0.00167
O8 0.00283 0.00123 0.00283
O9 -0.00337 0.00754 -0.00216
O10 0.00051 -0.00123 0.00032
O11 -0.00041 -0.00056 0.00023
O12 -0.00173 0.00098 0.00090
O13 0.00002 0.00001 -0.00178
O14 0.00314 0.00253 -0.00247
O15 -0.00081 -0.00254 0.00056
O16 0.00416 0.00135 -0.00361
O17 -0.00697 -0.00433 0.00145
O18 0.00115 0.00051 0.00142
O19 0.00223 0.00073 -0.00135
O20 0.00059 -0.00064 -0.00082
O21 0.00597 -0.00066 0.00130
O22 -0.00113 -0.00023 -0.00016
O23 0.00039 0.00019 0.00020
O24 -0.00163 0.00250 0.00606
O25 0.00221 -0.00157 0.00106
O26 -0.00010 -0.00020 -0.00244
O27 -0.00029 -0.00052 0.00084
O28 -0.00026 0.00014 0.00152
O29 -0.00267 0.00272 -0.00339
O30 -0.00074 -0.00083 -0.00061
K1 -0.00024 -0.00203 0.00019
Zn1 -0.00164 0.00047 0.00097
Zn2 -0.00194 -0.00043 -0.00091
Zn3 0.00226 0.00128 -0.00141
Zn4 0.00081 -0.00098 -0.00064
Zn5 -0.00117 -0.00076 0.00046
Zn6 -0.00125 0.00232 0.00173
Cs1 -0.00241 0.00134 0.00092
Cs2 0.00054 -0.00043 0.00026
Au1 -0.00092 0.00119 -0.00162
Au2 0.00653 -0.00774 -0.00796
Au3 0.00054 0.00073 -0.00185

H4 moved by -0.00569 0.01388 -0.00003
H1 0.00095 0.00084 0.00062
H2 0.00024 -0.00007 0.00065
H3 -0.00157 -0.00052 0.00101
H4 0.09447 -0.05761 -0.13913
H5 0.00059 -0.00015 0.00048
H6 -0.00050 0.00065 -0.00083
H7 -0.00064 -0.00078 0.00045
H8 0.00088 0.00043 0.00084
H9 0.00034 -0.00049 -0.00119
H10 -0.00034 0.00011 -0.00045
H11 -0.00081 0.00114 -0.00045
H12 0.00228 -0.00090 0.00289
N1 -0.00029 0.00176 -0.00114
N2 -0.00647 0.00136 0.00345
N3 0.00269 0.00375 -0.00399
N4 -0.00033 0.00000 0.00167
N5 -0.00129 0.00060 -0.00193
N6 0.00588 0.01357 -0.00548
O1 0.00253 0.00048 0.00093
O2 -0.00163 0.00183 -0.00178
O3 0.00102 -0.00214 0.00154
O4 -0.09306 0.05511 0.13608
O5 -0.00016 0.00007 -0.00041
O6 -0.00039 0.00100 0.00122
O7 0.00010 0.00018 0.00159
O8 0.00292 0.00143 0.00309
O9 -0.00563 -0.00556 0.00460
O10 -0.00088 0.00013 0.00037
O11 -0.00036 -0.00073 0.00017
O12 0.00047 -0.00102 -0.00065
O13 -0.00092 -0.00028 -0.00172
O14 -0.00236 -0.00397 0.00069
O15 -0.00088 -0.00281 0.00058
O16 0.00557 0.00111 -0.00484
O17 -0.00684 -0.00408 0.00179
O18 0.00120 0.00057 0.00148
O19 0.00225 0.00075 -0.00115
O20 0.00165 -0.00283 -0.00062
O21 0.00340 -0.00028 0.00056
O22 -0.00092 -0.00027 0.00039
O23 0.00041 0.00007 0.00035
O24 -0.00170 -0.00260 0.00103
O25 -0.00005 -0.00019 0.00451
O26 -0.00013 -0.00020 -0.00223
O27 -0.00090 -0.00067 0.00070
O28 -0.00042 0.00021 0.00182
O29 -0.00374 0.00233 -0.00279
O30 0.00000 -0.00028 -0.00116
K1 0.00120 -0.00002 0.00113
Zn1 -0.00143 0.00030 0.00143
Zn2 -0.00008 0.00019 -0.00109
Zn3 -0.00609 0.00141 0.01183
Zn4 0.00156 -0.00039 0.00024
Zn5 -0.00102 -0.00134 0.00042
Zn6 -0.00119 0.00214 0.00153
Cs1 -0.00168 0.00006 -0.00006
Cs2 -0.00031 -0.00030 -0.00059
Au1 -0.00029 0.00070 -0.00087
Au2 0.01237 -0.00418 -0.01578
Au3 0.00030 0.00044 -0.00176

H4 moved by 0.00569 -0.01388 0.00003
H1 0.00097 0.00112 0.00047
H2 0.00020 -0.00071 0.00057
H3 -0.00095 -0.00051 0.00028
H4 -0.08994 0.05298 0.13577
H5 0.00042 -0.00014 0.00073
H6 -0.00042 0.00052 -0.00060
H7 -0.00155 -0.00056 -0.00001
H8 0.00135 0.00062 0.00041
H9 0.00033 -0.00041 -0.00103
H10 0.00052 -0.00076 -0.00056
H11 -0.00060 0.00088 -0.00036
H12 0.00076 -0.00037 -0.00383
N1 -0.00036 0.00150 -0.00125
N2 0.00073 -0.00570 -0.00052
N3 0.00220 0.00355 -0.00332
N4 -0.00076 -0.00058 0.00193
N5 0.00106 0.00125 -0.00260
N6 -0.00487 -0.01241 -0.00245
O1 0.00242 0.00062 0.00104
O2 0.00377 -0.00526 0.00034
O3 0.00100 -0.00165 0.00085
O4 0.08768 -0.04660 -0.13398
O5 0.00143 0.00019 0.00001
O6 -0.00088 0.00020 0.00145
O7 0.00022 0.00058 0.00134
O8 0.00291 0.00137 0.00279
O9 0.00464 0.00245 -0.00638
O10 -0.00096 0.00009 0.00060
O11 -0.00030 -0.00067 0.00043
O12 -0.00376 0.00395 0.00298
O13 -0.00208 -0.00137 -0.00064
O14 0.00194 0.00442 -0.00367
O15 -0.00075 -0.00260 0.00074
O16 0.00307 0.00178 -0.00246
O17 -0.00623 -0.00441 0.00174
O18 0.00133 0.00086 0.00150
O19 0.00238 0.00084 -0.00165
O20 -0.00033 0.00220 -0.00133
O21 0.00208 -0.00064 0.00028
O22 -0.00069 0.00000 0.00006
O23 0.00038 0.00013 0.00024
O24 -0.00035 0.00308 0.00544
O25 0.00135 -0.00068 -0.00032
O26 -0.00120 -0.00068 -0.00254
O27 -0.00087 -0.00151 0.00042
O28 -0.00079 -0.00004 0.00192
O29 0.00283 0.00017 0.00058
O30 -0.00061 -0.00100 -0.00108
K1 -0.00060 -0.00159 0.00025
Zn1 -0.00109 -0.00034 0.00091
Zn2 -0.00125 -0.00019 0.00004
Zn3 0.00552 -0.00091 -0.00991
Zn4 0.00078 -0.00012 -0.00051
Zn5 -0.00159 0.00073 0.00143
Zn6 -0.00061 0.00196 0.00182
Cs1 -0.00200 0.00184 -0.00027
Cs2 0.00054 -0.00085 0.00046
Au1 0.00002 0.00157 -0.00044
Au2 -0.00886 0.00189 0.01376
Au3 0.00039 -0.00003 -0.00184

H4 moved by -0.00188 -0.00285 0.01461
H1 0.00093 0.00046 0.00154
H2 0.00065 0.00001 0.00128
H3 -0.00122 -0.00036 -0.00133
H4 0.25858 -0.03267 -0.51144
H5 0.00038 -0.00009 0.00100
H6 -0.00043 0.00043 0.00007
H7 -0.00212 -0.00040 -0.00065
H8 0.00003 0.00040 0.00157
H9 0.00032 -0.00055 -0.00028
H10 0.00025 -0.00034 0.00012
H11 -0.00084 0.00069 -0.00055
H12 -0.00512 0.00241 -0.00263
N1 -0.00133 0.00151 0.00017
N2 -0.00241 -0.00258 0.00138
N3 0.00259 0.00420 -0.00149
N4 -0.00123 -0.00032 0.00208
N5 0.00209 0.00154 -0.00314
N6 -0.01362 -0.03326 -0.02409
O1 0.00181 0.00085 0.00241
O2 0.00120 -0.00074 -0.00364
O3 0.00115 -0.00146 -0.00009
O4 -0.25575 0.02206 0.49768
O5 0.00186 -0.00018 0.00171
O6 -0.00141 -0.00093 0.00131
O7 0.00030 0.00061 0.00109
O8 0.00263 0.00083 0.00179
O9 0.00623 0.02241 0.00967
O10 -0.00132 0.00040 0.00083
O11 -0.00018 -0.00077 -0.00053
O12 -0.00182 0.00170 0.00168
O13 -0.00254 -0.00179 0.00026
O14 0.00754 0.01209 -0.00392
O15 -0.00052 -0.00219 0.00004
O16 0.00361 0.00128 -0.00340
O17 -0.00673 -0.00450 0.00082
O18 0.00148 0.00043 0.00085
O19 0.00267 0.00090 -0.00265
O20 0.00027 -0.00047 -0.00058
O21 0.00126 -0.00057 0.00063
O22 -0.00054 0.00001 -0.00076
O23 0.00091 0.00014 -0.00105
O24 -0.00117 0.00686 0.01696
O25 0.00166 -0.00161 0.00002
O26 -0.00004 0.00043 -0.00255
O27 -0.00073 -0.00144 0.00001
O28 -0.00009 0.00039 0.00032
O29 0.00442 -0.00225 0.00049
O30 -0.00049 -0.00095 -0.00004
K1 -0.00023 -0.00151 0.00013
Zn1 -0.00126 0.00130 -0.00189
Zn2 -0.00135 0.00021 0.00088
Zn3 0.00152 0.01017 0.00050
Zn4 0.00080 -0.00038 -0.00217
Zn5 -0.00091 -0.00047 0.00159
Zn6 -0.00125 0.00169 0.00288
Cs1 -0.00338 0.00220 0.00240
Cs2 0.00114 -0.00087 0.00217
Au1 0.00144 0.00125 -0.00061
Au2 0.00010 -0.00646 0.01305
Au3 0.00016 0.00027 -0.00187

H4 moved by 0.00188 0.00285 -0.01461
H1 0.00099 0.00148 -0.00042
H2 -0.00020 -0.00076 -0.00004
H3 -0.00130 -0.00067 0.00258
H4 -0.29089 0.03678 0.56185
H5 0.00063 -0.00019 0.00021
H6 -0.00049 0.00073 -0.00148
H7 -0.00010 -0.00093 0.00107
H8 0.00216 0.00064 -0.00028
H9 0.00034 -0.00036 -0.00191
H10 -0.00006 -0.00031 -0.00111
H11 -0.00058 0.00132 -0.00027
H12 0.00801 -0.00374 0.00173
N1 0.00064 0.00173 -0.00253
N2 -0.00321 -0.00183 0.00148
N3 0.00232 0.00312 -0.00575
N4 0.00012 -0.00026 0.00153
N5 -0.00230 0.00034 -0.00142
N6 0.01410 0.03299 0.01485
O1 0.00315 0.00024 -0.00041
O2 0.00085 -0.00260 0.00210
O3 0.00088 -0.00232 0.00246
O4 0.28654 -0.02389 -0.54944
O5 -0.00052 0.00044 -0.00205
O6 0.00012 0.00210 0.00138
O7 0.00002 0.00015 0.00184
O8 0.00318 0.00194 0.00405
O9 -0.00679 -0.02367 -0.01131
O10 -0.00052 -0.00019 0.00015
O11 -0.00048 -0.00063 0.00111
O12 -0.00153 0.00130 0.00071
O13 -0.00047 0.00012 -0.00258
O14 -0.00755 -0.01106 0.00087
O15 -0.00109 -0.00320 0.00127
O16 0.00497 0.00160 -0.00385
O17 -0.00635 -0.00400 0.00268
O18 0.00106 0.00099 0.00211
O19 0.00197 0.00069 -0.00019
O20 0.00101 -0.00012 -0.00136
O21 0.00421 -0.00035 0.00023
O22 -0.00106 -0.00028 0.00118
O23 -0.00011 0.00007 0.00161
O24 -0.00092 -0.00608 -0.00992
O25 -0.00034 0.00070 0.00412
O26 -0.00126 -0.00127 -0.00223
O27 -0.00103 -0.00074 0.00110
O28 -0.00110 -0.00021 0.00337
O29 -0.00527 0.00474 -0.00270
O30 -0.00013 -0.00034 -0.00218
K1 0.00079 -0.00015 0.00122
Zn1 -0.00131 -0.00128 0.00416
Zn2 -0.00003 -0.00022 -0.00188
Zn3 -0.00191 -0.00903 0.00183
Zn4 0.00151 -0.00016 0.00183
Zn5 -0.00169 -0.00016 0.00027
Zn6 -0.00057 0.00240 0.00050
Cs1 -0.00036 -0.00023 -0.00264
Cs2 -0.00087 -0.00030 -0.00223
Au1 -0.00168 0.00103 -0.00071
Au2 0.00391 0.00376 -0.01479
Au3 0.00055 0.00013 -0.00174

H5 moved by 0.01500 -0.00001 -0.00003
H1 0.00063 0.00049 0.00105
H2 0.00239 0.00351 0.00313
H3 -0.00110 -0.00037 0.00032
H4 0.00039 -0.00033 -0.00001
H5 -0.54761 0.08382 0.18119
H6 -0.00035 -0.00103 0.00302
H7 -0.00125 -0.00071 0.00021
H8 0.00258 0.00107 0.00020
H9 -0.00032 0.00017 -0.00069
H10 0.00201 -0.00125 0.00113
H11 -0.00087 0.00066 -0.00112
H12 0.00216 -0.00085 -0.00067
N1 -0.00286 0.00044 0.00095
N2 -0.00272 -0.00158 0.00106
N3 0.00076 0.00353 -0.00164
N4 0.02035 -0.02693 0.00106
N5 -0.00070 0.00131 -0.00231
N6 0.00091 0.00093 -0.00479
O1 0.00303 0.00073 0.00206
O2 -0.00086 -0.00399 -0.00277
O3 0.54864 -0.08360 -0.18488
O4 -0.00113 0.00231 -0.00129
O5 0.00081 0.00029 0.00019
O6 -0.00002 0.00101 -0.00106
O7 -0.00086 0.00959 0.00010
O8 0.00324 0.00133 0.00213
O9 -0.00088 -0.00150 -0.00068
O10 -0.00061 -0.00008 0.00079
O11 0.00046 -0.00082 -0.00038
O12 -0.00163 0.00132 0.00133
O13 -0.00136 -0.00091 -0.00078
O14 -0.00050 0.00003 -0.00098
O15 0.00031 -0.00146 0.00009
O16 0.00412 0.00101 -0.00338
O17 -0.00502 -0.00376 0.00115
O18 -0.01303 0.01123 0.00626
O19 0.00368 0.00271 -0.00276
O20 0.00061 -0.00083 -0.00088
O21 0.00308 -0.00048 0.00033
O22 -0.01445 0.00357 0.00076
O23 0.00149 -0.00059 -0.00150
O24 -0.00113 0.00028 0.00369
O25 -0.00255 -0.00114 0.00093
O26 -0.00226 0.00255 0.00003
O27 -0.00048 -0.00346 0.00079
O28 -0.00274 0.00091 0.00092
O29 -0.00100 -0.00016 0.00090
O30 -0.00043 -0.00080 -0.00138
K1 0.00023 -0.00096 0.00025
Zn1 -0.00116 0.00084 0.00081
Zn2 0.00285 0.00764 -0.00617
Zn3 0.00069 0.00041 0.00134
Zn4 0.00045 -0.00176 -0.00048
Zn5 -0.00075 0.00122 0.00148
Zn6 0.00222 -0.00723 0.00149
Cs1 -0.00147 0.00220 -0.00146
Cs2 0.00210 -0.00045 0.00274
Au1 -0.00043 0.00164 0.00009
Au2 0.00218 -0.00164 -0.00006
Au3 0.00013 -0.00005 -0.00176

H5 moved by -0.01500 0.00001 0.00003
H1 0.00128 0.00144 0.00008
H2 -0.00188 -0.00412 -0.00180
H3 -0.00142 -0.00065 0.00094
H4 0.00054 -0.00045 0.00026
H5 0.60568 -0.09477 -0.20692
H6 -0.00058 0.00214 -0.00430
H7 -0.00093 -0.00063 0.00022
H8 -0.00031 0.00000 0.00105
H9 0.00098 -0.00106 -0.00150
H10 -0.00174 0.00057 -0.00207
H11 -0.00054 0.00135 0.00029
H12 0.00093 -0.00055 -0.00024
N1 0.00215 0.00278 -0.00329
N2 -0.00294 -0.00277 0.00182
N3 0.00406 0.00375 -0.00556
N4 -0.02067 0.02500 0.00260
N5 0.00050 0.00056 -0.00224
N6 0.00014 0.00021 -0.00340
O1 0.00194 0.00036 -0.00005
O2 0.00292 0.00043 0.00124
O3 -0.60295 0.09076 0.21392
O4 -0.00071 0.00199 -0.00098
O5 0.00047 -0.00003 -0.00057
O6 -0.00121 0.00021 0.00365
O7 0.00119 -0.00842 0.00276
O8 0.00259 0.00146 0.00371
O9 -0.00025 -0.00138 -0.00095
O10 -0.00124 0.00030 0.00020
O11 -0.00111 -0.00057 0.00097
O12 -0.00170 0.00164 0.00104
O13 -0.00165 -0.00076 -0.00156
O14 0.00013 0.00044 -0.00195
O15 -0.00191 -0.00392 0.00122
O16 0.00449 0.00187 -0.00387
O17 -0.00799 -0.00470 0.00236
O18 0.01433 -0.00935 -0.00276
O19 0.00099 -0.00106 -0.00010
O20 0.00069 0.00020 -0.00107
O21 0.00238 -0.00043 0.00050
O22 0.01230 -0.00364 -0.00031
O23 -0.00068 0.00080 0.00205
O24 -0.00096 0.00023 0.00287
O25 0.00367 0.00025 0.00326
O26 0.00090 -0.00336 -0.00475
O27 -0.00130 0.00122 0.00033
O28 0.00146 -0.00069 0.00276
O29 0.00006 0.00270 -0.00310
O30 -0.00016 -0.00049 -0.00088
K1 0.00036 -0.00064 0.00111
Zn1 -0.00138 -0.00086 0.00152
Zn2 -0.00402 -0.00724 0.00479
Zn3 -0.00118 0.00026 0.00094
Zn4 0.00188 0.00120 0.00020
Zn5 -0.00185 -0.00179 0.00041
Zn6 -0.00387 0.01077 0.00186
Cs1 -0.00220 -0.00024 0.00109
Cs2 -0.00183 -0.00069 -0.00285
Au1 0.00010 0.00066 -0.00146
Au2 0.00146 -0.00070 -0.00160
Au3 0.00056 0.00045 -0.00183

H5 moved by -0.00569 0.01388 -0.00003
H1 0.00060 0.00150 0.00029
H2 0.00012 -0.00188 -0.00056
H3 -0.00130 -0.00057 0.00082
H4 0.00042 -0.00045 0.00021
H5 0.30546 -0.09242 -0.09294
H6 -0.00126 0.00150 -0.00220
H7 -0.00104 -0.00068 0.00024
H8 0.00111 0.00053 0.00050
H9 0.00090 0.00102 -0.00151
H10 -0.00102 -0.00001 -0.00127
H11 -0.00087 0.00128 -0.00030
H12 0.00118 -0.00055 -0.00023
N1 -0.00190 0.00323 0.00096
N2 -0.00286 -0.00258 0.00182
N3 0.00499 0.00555 -0.00548
N4 -0.01200 0.00155 0.00498
N5 0.00013 0.00071 -0.00230
N6 0.00039 0.00041 -0.00378
O1 0.00218 0.00054 0.00064
O2 0.00112 -0.00090 0.00007
O3 -0.29668 0.07470 0.09624
O4 -0.00062 0.00202 -0.00120
O5 0.00037 0.00024 -0.00014
O6 -0.00026 0.00050 0.00221
O7 0.00268 -0.00012 0.00099
O8 0.00256 0.00027 0.00327
O9 -0.00044 -0.00139 -0.00089
O10 -0.00106 0.00023 0.00039
O11 0.00047 -0.00170 0.00008
O12 -0.00177 0.00154 0.00100
O13 -0.00151 -0.00073 -0.00134
O14 -0.00003 0.00036 -0.00169
O15 -0.00095 -0.00298 0.00002
O16 0.00437 0.00165 -0.00390
O17 -0.00829 -0.00463 0.00215
O18 0.00818 0.00676 -0.00150
O19 0.00140 -0.00150 -0.00002
O20 0.00063 0.00002 -0.00114
O21 0.00259 -0.00044 0.00044
O22 0.00291 -0.00001 -0.00016
O23 0.00044 -0.00088 -0.00139
O24 -0.00093 0.00021 0.00311
O25 0.00429 0.00229 0.00189
O26 -0.00054 0.00027 -0.00163
O27 -0.00218 -0.00101 0.00121
O28 -0.00081 0.00091 0.00136
O29 -0.00037 0.00247 -0.00234
O30 -0.00047 -0.00047 -0.00131
K1 0.00013 -0.00065 0.00097
Zn1 -0.00101 -0.00060 0.00151
Zn2 0.00685 -0.00479 -0.00258
Zn3 -0.00133 0.00028 0.00167
Zn4 0.00116 0.00020 -0.00049
Zn5 0.00010 -0.00098 0.00112
Zn6 -0.01640 0.01107 0.00685
Cs1 -0.00163 0.00059 0.00015
Cs2 -0.00034 -0.00137 -0.00098
Au1 -0.00001 0.00073 -0.00094
Au2 0.00172 -0.00101 -0.00102
Au3 0.00039 0.00024 -0.00187

H5 moved by 0.00569 -0.01388 0.00003
H1 0.00132 0.00046 0.00080
H2 0.00033 0.00111 0.00178
H3 -0.00123 -0.00046 0.00046
H4 0.00052 -0.00033 0.00005
H5 -0.29486 0.09837 0.08965
H6 0.00035 -0.00034 0.00079
H7 -0.00114 -0.00066 0.00019
H8 0.00110 0.00051 0.00077
H9 -0.00025 -0.00195 -0.00071
H10 0.00121 -0.00062 0.00025
H11 -0.00054 0.00074 -0.00051
H12 0.00189 -0.00085 -0.00067
N1 0.00125 0.00005 -0.00338
N2 -0.00282 -0.00178 0.00107
N3 -0.00003 0.00179 -0.00188
N4 0.01099 -0.00193 -0.00144
N5 -0.00033 0.00114 -0.00224
N6 0.00065 0.00073 -0.00436
O1 0.00278 0.00055 0.00134
O2 0.00101 -0.00257 -0.00152
O3 0.28946 -0.08503 -0.08962
O4 -0.00122 0.00227 -0.00107
O5 0.00091 0.00002 -0.00026
O6 -0.00099 0.00070 0.00045
O7 -0.00242 0.00081 0.00197
O8 0.00326 0.00251 0.00262
O9 -0.00067 -0.00149 -0.00076
O10 -0.00080 0.00000 0.00057
O11 -0.00114 0.00029 0.00053
O12 -0.00155 0.00141 0.00135
O13 -0.00150 -0.00092 -0.00101
O14 -0.00032 0.00013 -0.00128
O15 -0.00068 -0.00245 0.00132
O16 0.00425 0.00123 -0.00337
O17 -0.00482 -0.00386 0.00139
O18 -0.00568 -0.00560 0.00452
O19 0.00320 0.00302 -0.00274
O20 0.00068 -0.00064 -0.00082
O21 0.00287 -0.00046 0.00039
O22 -0.00448 -0.00030 0.00061
O23 0.00035 0.00108 0.00201
O24 -0.00116 0.00029 0.00341
O25 -0.00300 -0.00314 0.00232
O26 -0.00079 -0.00111 -0.00313
O27 0.00041 -0.00116 -0.00010
O28 -0.00038 -0.00071 0.00236
O29 -0.00056 0.00009 0.00013
O30 -0.00012 -0.00082 -0.00095
K1 0.00047 -0.00095 0.00041
Zn1 -0.00154 0.00056 0.00085
Zn2 -0.00812 0.00495 0.00152
Zn3 0.00081 0.00040 0.00063
Zn4 0.00118 -0.00073 0.00024
Zn5 -0.00270 0.00036 0.00076
Zn6 0.01410 -0.00661 -0.00325
Cs1 -0.00204 0.00131 -0.00048
Cs2 0.00059 0.00020 0.00088
Au1 -0.00029 0.00155 -0.00042
Au2 0.00190 -0.00132 -0.00066
Au3 0.00031 0.00016 -0.00173

H5 moved by -0.00188 -0.00285 0.01461
H1 0.00165 0.00177 -0.00064
H2 -0.00097 -0.00261 -0.00134
H3 -0.00173 -0.00088 0.00187
H4 0.00078 -0.00041 0.00057
H5 0.24706 -0.01874 -0.11226
H6 0.00001 0.00110 -0.00354
H7 -0.00119 -0.00086 0.00064
H8 0.00052 0.00026 0.00071
H9 0.00043 -0.00104 -0.00241
H10 -0.00099 -0.00018 -0.00146
H11 -0.00097 0.00110 -0.00031
H12 0.00168 -0.00068 -0.00046
N1 0.00005 0.00462 -0.00170
N2 -0.00351 -0.00237 0.00247
N3 0.00215 0.00201 -0.00762
N4 -0.00938 0.01678 0.00228
N5 -0.00059 -0.00018 -0.00195
N6 0.00006 0.00061 -0.00177
O1 0.00306 -0.00001 -0.00013
O2 0.00228 -0.00066 0.00105
O3 -0.24363 0.01925 0.10262
O4 -0.00153 0.00211 -0.00126
O5 0.00098 0.00045 -0.00091
O6 -0.00174 0.00133 0.00306
O7 0.00040 -0.00543 0.00363
O8 0.00335 0.00319 0.00462
O9 -0.00063 -0.00143 -0.00147
O10 -0.00100 0.00052 -0.00012
O11 -0.00010 -0.00209 0.00081
O12 -0.00140 0.00131 0.00069
O13 -0.00105 -0.00026 -0.00203
O14 0.00028 0.00057 -0.00256
O15 -0.00145 -0.00451 0.00060
O16 0.00464 0.00165 -0.00434
O17 -0.00656 -0.00420 0.00266
O18 0.00976 -0.00736 0.00523
O19 0.00138 -0.00021 0.00067
O20 0.00076 -0.00009 -0.00148
O21 0.00303 -0.00029 0.00017
O22 0.00700 -0.00309 -0.00131
O23 0.00000 -0.00081 0.00101
O24 -0.00117 0.00012 0.00179
O25 0.00112 -0.00087 0.00295
O26 -0.00045 -0.00064 -0.00263
O27 -0.00033 0.00086 0.00109
O28 0.00120 -0.00201 0.00436
O29 -0.00014 0.00071 -0.00087
O30 -0.00055 -0.00097 -0.00098
K1 0.00017 -0.00077 0.00136
Zn1 -0.00158 -0.00010 0.00198
Zn2 -0.01366 -0.00262 0.00734
Zn3 0.00040 0.00018 0.00089
Zn4 0.00120 -0.00083 0.00022
Zn5 -0.00216 -0.00079 -0.00023
Zn6 -0.00054 0.00728 -0.00091
Cs1 -0.00214 0.00029 0.00086
Cs2 0.00219 -0.00078 0.00155
Au1 0.00091 0.00049 0.00040
Au2 0.00177 -0.00075 -0.00150
Au3 0.00081 0.00098 -0.00188

H5 moved by 0.00188 0.00285 -0.01461
H1 0.00027 0.00018 0.00174
H2 0.00141 0.00187 0.00259
H3 -0.00080 -0.00016 -0.00058
H4 0.00017 -0.00038 -0.00031
H5 -0.23945 0.01631 0.11872
H6 -0.00093 0.00006 0.00211
H7 -0.00100 -0.00049 -0.00019
H8 0.00172 0.00079 0.00055
H9 0.00024 0.00015 0.00019
H10 0.00120 -0.00046 0.00046
H11 -0.00045 0.00092 -0.00051
H12 0.00140 -0.00071 -0.00044
N1 -0.00076 -0.00140 -0.00062
N2 -0.00217 -0.00200 0.00043
N3 0.00273 0.00530 0.00041
N4 0.00831 -0.01774 0.00130
N5 0.00038 0.00204 -0.00259
N6 0.00097 0.00052 -0.00636
O1 0.00191 0.00108 0.00209
O2 -0.00016 -0.00284 -0.00250
O3 0.23979 -0.02066 -0.10545
O4 -0.00033 0.00218 -0.00101
O5 0.00030 -0.00017 0.00051
O6 0.00047 -0.00009 -0.00039
O7 -0.00006 0.00627 -0.00073
O8 0.00247 -0.00042 0.00123
O9 -0.00049 -0.00145 -0.00018
O10 -0.00085 -0.00030 0.00110
O11 -0.00055 0.00069 -0.00022
O12 -0.00192 0.00164 0.00167
O13 -0.00195 -0.00140 -0.00033
O14 -0.00063 -0.00009 -0.00040
O15 -0.00016 -0.00087 0.00071
O16 0.00398 0.00123 -0.00293
O17 -0.00649 -0.00428 0.00085
O18 -0.00748 0.00904 -0.00240
O19 0.00328 0.00183 -0.00351
O20 0.00055 -0.00052 -0.00048
O21 0.00244 -0.00062 0.00066
O22 -0.00871 0.00288 0.00181
O23 0.00081 0.00100 -0.00046
O24 -0.00093 0.00039 0.00473
O25 0.00008 -0.00003 0.00129
O26 -0.00089 -0.00016 -0.00208
O27 -0.00144 -0.00303 0.00005
O28 -0.00241 0.00219 -0.00065
O29 -0.00078 0.00185 -0.00134
O30 -0.00005 -0.00032 -0.00127
K1 0.00042 -0.00083 0.00002
Zn1 -0.00097 0.00005 0.00037
Zn2 0.01192 0.00251 -0.00833
Zn3 -0.00089 0.00048 0.00137
Zn4 0.00113 0.00026 -0.00050
Zn5 -0.00046 0.00018 0.00208
Zn6 -0.00122 -0.00340 0.00426
Cs1 -0.00154 0.00163 -0.00118
Cs2 -0.00199 -0.00038 -0.00168
Au1 -0.00120 0.00179 -0.00173
Au2 0.00186 -0.00157 -0.00019
Au3 -0.00011 -0.00055 -0.00173

H6 moved by 0.01500 -0.00001 -0.00003
H1 0.00097 0.00121 0.00072
H2 0.00042 -0.00036 0.00068
H3 -0.00134 -0.00016 0.00078
H4 0.00027 -0.00052 0.00012
H5 0.00062 -0.00096 0.00094
H6 -0.05287 -0.00205 0.01789
H7 -0.00101 -0.00057 0.00049
H8 0.00145 0.00069 0.00057
H9 0.00310 0.00044 0.00047
H10 0.00172 0.00098 -0.00170
H11 -0.00088 0.00093 -0.00047
H12 0.00144 -0.00059 -0.00032
N1 -0.00126 0.00162 0.00024
N2 -0.00288 -0.00218 0.00154
N3 0.00279 0.00305 -0.00629
N4 0.00004 0.00164 -0.00141
N5 -0.00014 0.00094 -0.00230
N6 0.00029 -0.00058 -0.00461
O1 0.00272 -0.00146 0.00231
O2 0.00062 -0.00202 -0.00086
O3 0.00051 -0.00133 0.00115
O4 0.00004 0.00312 -0.00108
O5 0.00164 0.00055 -0.00117
O6 0.04164 0.00191 -0.01179
O7 0.00161 0.00108 0.00461
O8 0.00333 0.00162 0.00405
O9 -0.00039 -0.00121 -0.00062
O10 -0.00092 0.00006 0.00046
O11 -0.00011 -0.00093 0.00012
O12 -0.00165 0.00147 0.00111
O13 -0.00149 -0.00081 -0.00113
O14 -0.00057 0.00033 -0.00062
O15 -0.00050 -0.00239 0.00037
O16 0.00433 0.00145 -0.00371
O17 -0.00674 -0.00389 0.00201
O18 0.00167 -0.00087 -0.00002
O19 0.00196 0.00200 -0.00039
O20 0.00073 -0.00029 -0.00105
O21 0.00276 -0.00045 0.00044
O22 0.00135 0.00150 0.00173
O23 0.00044 -0.00004 -0.00089
O24 -0.00103 0.00076 0.00579
O25 -0.00380 -0.00077 0.00106
O26 -0.00019 -0.00048 -0.00207
O27 -0.00500 -0.00140 0.00125
O28 -0.00066 -0.00030 0.00178
O29 -0.00059 0.00123 -0.00130
O30 -0.00007 -0.00062 -0.00147
K1 0.00027 -0.00076 0.00073
Zn1 -0.00148 0.00008 0.00112
Zn2 0.00192 -0.00069 -0.00059
Zn3 -0.00029 -0.00074 0.01275
Zn4 0.00191 0.00203 -0.00867
Zn5 0.00164 -0.00114 0.00165
Zn6 -0.00181 0.00186 0.00185
Cs1 -0.00164 0.00089 -0.00031
Cs2 0.00017 -0.00061 -0.00013
Au1 0.00257 -0.00086 -0.01314
Au2 0.00182 -0.00144 -0.00075
Au3 0.00048 0.00004 -0.00185

H6 moved by -0.01500 0.00001 0.00003
H1 0.00096 0.00074 0.00037
H2 0.00001 -0.00043 0.00053
H3 -0.00118 -0.00087 0.00050
H4 0.00066 -0.00027 0.00015
H5 0.00041 0.00068 0.00026
H6 0.05139 0.00249 -0.01124
H7 -0.00117 -0.00077 -0.00005
H8 0.00077 0.00035 0.00068
H9 -0.00247 -0.00138 -0.00273
H10 -0.00153 -0.00158 0.00064
H11 -0.00052 0.00109 -0.00034
H12 0.00163 -0.00080 -0.00057
N1 0.00063 0.00164 -0.00267
N2 -0.00281 -0.00219 0.00136
N3 0.00208 0.00422 -0.00100
N4 -0.00131 -0.00244 0.00498
N5 -0.00005 0.00091 -0.00225
N6 0.00077 0.00170 -0.00352
O1 0.00219 0.00255 -0.00033
O2 0.00152 -0.00144 -0.00056
O3 0.00149 -0.00249 0.00126
O4 -0.00187 0.00116 -0.00121
O5 -0.00039 -0.00028 0.00077
O6 -0.04273 0.00005 0.00570
O7 -0.00119 -0.00026 -0.00155
O8 0.00250 0.00118 0.00183
O9 -0.00073 -0.00165 -0.00102
O10 -0.00094 0.00017 0.00050
O11 -0.00056 -0.00046 0.00049
O12 -0.00167 0.00148 0.00124
O13 -0.00151 -0.00084 -0.00122
O14 0.00020 0.00016 -0.00234
O15 -0.00114 -0.00304 0.00096
O16 0.00430 0.00144 -0.00357
O17 -0.00631 -0.00457 0.00153
O18 0.00080 0.00239 0.00302
O19 0.00270 -0.00042 -0.00242
O20 0.00058 -0.00032 -0.00091
O21 0.00269 -0.00046 0.00039
O22 -0.00282 -0.00175 -0.00125
O23 0.00034 0.00025 0.00152
O24 -0.00102 -0.00027 0.00078
O25 0.00498 -0.00009 0.00317
O26 -0.00114 -0.00040 -0.00272
O27 0.00329 -0.00074 -0.00013
O28 -0.00055 0.00048 0.00196
O29 -0.00035 0.00133 -0.00096
O30 -0.00054 -0.00063 -0.00082
K1 0.00032 -0.00084 0.00065
Zn1 -0.00106 -0.00013 0.00126
Zn2 -0.00322 0.00073 -0.00043
Zn3 -0.00003 0.00145 -0.01012
Zn4 0.00047 -0.00272 0.00857
Zn5 -0.00426 0.00045 0.00019
Zn6 0.00001 0.00227 0.00150
Cs1 -0.00204 0.00101 -0.00001
Cs2 0.00005 -0.00055 -0.00001
Au1 -0.00266 0.00327 0.01190
Au2 0.00180 -0.00088 -0.00095
Au3 0.00020 0.00035 -0.00175

H6 moved by -0.00569 0.01388 -0.00003
H1 0.00115 0.00081 0.00099
H2 0.00051 0.00087 0.00112
H3 -0.00083 -0.00090 0.00010
H4 0.00038 -0.00035 -0.00003
H5 -0.00101 0.00049 0.00084
H6 0.01736 -0.05095 0.03176
H7 -0.00114 -0.00067 0.00008
H8 0.00149 0.00074 0.00052
H9 0.00016 -0.00137 -0.00092
H10 0.00065 -0.00150 0.00029
H11 -0.00070 0.00076 -0.00039
H12 0.00156 -0.00070 -0.00047
N1 -0.00035 0.00015 -0.00120
N2 -0.00268 -0.00210 0.00117
N3 -0.00039 0.00295 0.00384
N4 0.00434 0.01938 -0.00608
N5 -0.00011 0.00132 -0.00230
N6 0.00064 0.00056 -0.00509
O1 0.00040 0.00444 -0.00109
O2 0.00101 -0.00277 -0.00107
O3 0.00196 -0.00266 0.00066
O4 -0.00043 0.00272 -0.00100
O5 0.00061 -0.00003 0.00028
O6 -0.01603 0.04142 -0.04875
O7 -0.00101 -0.00637 0.01293
O8 0.00246 0.00077 0.00032
O9 -0.00058 -0.00154 -0.00080
O10 -0.00085 -0.00003 0.00063
O11 -0.00067 -0.00007 0.00013
O12 -0.00170 0.00150 0.00132
O13 -0.00158 -0.00102 -0.00100
O14 -0.00034 0.00014 -0.00126
O15 -0.00040 -0.00200 0.00062
O16 0.00423 0.00135 -0.00345
O17 -0.00481 -0.00337 0.00090
O18 0.00324 -0.00232 0.00235
O19 0.00509 -0.00122 -0.00508
O20 0.00061 -0.00039 -0.00080
O21 0.00273 -0.00054 0.00042
O22 -0.00597 -0.00314 -0.00002
O23 0.00052 0.00045 0.00042
O24 -0.00072 -0.00050 0.00332
O25 0.00152 0.00098 0.00193
O26 -0.00090 -0.00030 -0.00171
O27 -0.00100 -0.00047 0.00004
O28 -0.00136 -0.00032 0.00147
O29 -0.00048 0.00130 -0.00104
O30 -0.00020 -0.00046 -0.00091
K1 0.00035 -0.00095 0.00049
Zn1 -0.00127 -0.00002 0.00089
Zn2 -0.00136 -0.00027 -0.00003
Zn3 -0.00076 -0.00040 -0.00261
Zn4 0.00198 -0.00003 -0.00429
Zn5 -0.00301 0.00009 0.00045
Zn6 0.00013 0.00500 0.00178
Cs1 -0.00202 0.00154 -0.00042
Cs2 0.00036 -0.00043 -0.00034
Au1 -0.00268 0.00160 0.02267
Au2 0.00192 -0.00138 -0.00082
Au3 -0.00005 0.00019 -0.00174

H6 moved by 0.00569 -0.01388 0.00003
H1 0.00078 0.00115 0.00010
H2 -0.00007 -0.00166 0.00009
H3 -0.00170 -0.00013 0.00120
H4 0.00056 -0.00044 0.00029
H5 0.00202 -0.00077 0.00035
H6 -0.01795 0.05000 -0.02577
H7 -0.00104 -0.00068 0.00036
H8 0.00074 0.00031 0.00073
H9 0.00054 0.00047 -0.00127
H10 -0.00049 0.00085 -0.00130
H11 -0.00071 0.00126 -0.00042
H12 0.00151 -0.00069 -0.00042
N1 -0.00032 0.00312 -0.00119
N2 -0.00301 -0.00226 0.00173
N3 0.00537 0.00438 -0.01131
N4 -0.00535 -0.02006 0.00941
N5 -0.00010 0.00051 -0.00224
N6 0.00040 0.00051 -0.00308
O1 0.00455 -0.00334 0.00308
O2 0.00112 -0.00070 -0.00036
O3 0.00006 -0.00112 0.00175
O4 -0.00141 0.00161 -0.00127
O5 0.00063 0.00029 -0.00065
O6 0.01481 -0.03885 0.04356
O7 0.00125 0.00736 -0.00971
O8 0.00337 0.00203 0.00561
O9 -0.00053 -0.00131 -0.00083
O10 -0.00101 0.00026 0.00033
O11 0.00001 -0.00134 0.00048
O12 -0.00163 0.00145 0.00103
O13 -0.00142 -0.00063 -0.00136
O14 -0.00003 0.00035 -0.00168
O15 -0.00122 -0.00342 0.00070
O16 0.00439 0.00154 -0.00383
O17 -0.00831 -0.00514 0.00265
O18 -0.00076 0.00384 0.00070
O19 -0.00052 0.00283 0.00237
O20 0.00070 -0.00023 -0.00116
O21 0.00274 -0.00036 0.00041
O22 0.00443 0.00290 0.00047
O23 0.00027 -0.00025 0.00016
O24 -0.00134 0.00101 0.00331
O25 -0.00021 -0.00182 0.00229
O26 -0.00041 -0.00058 -0.00308
O27 -0.00083 -0.00170 0.00108
O28 0.00016 0.00049 0.00227
O29 -0.00044 0.00127 -0.00120
O30 -0.00039 -0.00085 -0.00135
K1 0.00024 -0.00064 0.00088
Zn1 -0.00127 -0.00004 0.00147
Zn2 0.00001 0.00023 -0.00103
Zn3 0.00013 0.00112 0.00488
Zn4 0.00039 -0.00038 0.00403
Zn5 0.00044 -0.00069 0.00143
Zn6 -0.00197 -0.00094 0.00157
Cs1 -0.00165 0.00036 0.00009
Cs2 -0.00014 -0.00073 0.00020
Au1 0.00214 0.00098 -0.02378
Au2 0.00170 -0.00095 -0.00087
Au3 0.00075 0.00024 -0.00186

H6 moved by -0.00188 -0.00285 0.01461
H1 0.00132 0.00167 0.00004
H2 -0.00173 -0.00393 -0.00178
H3 -0.00163 -0.00110 0.00257
H4 0.00072 -0.00042 0.00095
H5 0.00428 -0.00023 -0.00185
H6 0.01968 0.04900 -0.61036
H7 -0.00127 -0.00071 0.00112
H8 0.00118 -0.00012 -0.00016
H9 0.00072 0.00001 -0.00368
H10 -0.00273 0.00072 -0.00326
H11 -0.00085 0.00131 -0.00031
H12 0.00192 -0.00070 -0.00036
N1 0.00121 0.00326 -0.00102
N2 -0.00410 -0.00314 0.00357
N3 0.00256 0.00463 -0.00596
N4 -0.01604 -0.05563 0.00638
N5 -0.00069 -0.00029 -0.00195
N6 -0.00049 0.00175 0.00182
O1 0.00420 -0.00213 -0.00146
O2 0.00242 -0.00007 0.00308
O3 -0.00064 -0.00261 0.00479
O4 -0.00247 0.00046 -0.00185
O5 0.00216 0.00089 -0.00245
O6 -0.01556 -0.05843 0.60769
O7 0.00801 0.03662 -0.01092
O8 0.00318 0.00233 0.00453
O9 -0.00058 -0.00225 -0.00240
O10 -0.00107 0.00047 -0.00038
O11 -0.00067 -0.00123 0.00023
O12 -0.00116 0.00138 0.00027
O13 -0.00104 -0.00017 -0.00256
O14 0.00116 0.00102 -0.00466
O15 -0.00202 -0.00398 0.00037
O16 0.00502 0.00210 -0.00518
O17 -0.00692 -0.00503 0.00276
O18 -0.00550 0.01857 0.00320
O19 0.00158 0.00017 0.00078
O20 0.00092 0.00048 -0.00213
O21 0.00313 -0.00027 -0.00001
O22 0.01359 0.00969 -0.00226
O23 -0.00025 -0.00026 0.00080
O24 -0.00146 0.00005 -0.00215
O25 0.00058 -0.00165 0.00635
O26 -0.00072 0.00206 -0.00107
O27 0.00345 -0.00066 0.00372
O28 -0.00025 0.00023 0.00336
O29 0.00005 0.00123 -0.00138
O30 -0.00179 -0.00031 -0.00061
K1 0.00011 -0.00083 0.00239
Zn1 -0.00213 -0.00025 0.00274
Zn2 -0.00276 0.00110 -0.00325
Zn3 0.01041 0.00142 0.00499
Zn4 -0.00779 -0.00793 0.00544
Zn5 -0.00257 -0.00139 -0.00220
Zn6 -0.00011 0.00138 -0.00221
Cs1 -0.00196 -0.00016 0.00195
Cs2 -0.00047 -0.00075 0.00140
Au1 -0.00646 0.01200 0.00708
Au2 0.00133 -0.00014 -0.00260
Au3 0.00097 0.00076 -0.00189

H6 moved by 0.00188 0.00285 -0.01461
H1 0.00060 0.00026 0.00108
H2 0.00225 0.00331 0.00309
H3 -0.00088 0.00008 -0.00135
H4 0.00021 -0.00037 -0.00071
H5 -0.00342 -0.00006 0.00316
H6 -0.02063 -0.04199 0.53887
H7 -0.00090 -0.00064 -0.00072
H8 0.00105 0.00120 0.00144
H9 -0.00005 -0.00093 0.00155
H10 0.00300 -0.00144 0.00237
H11 -0.00055 0.00070 -0.00050
H12 0.00113 -0.00069 -0.00054
N1 -0.00193 -0.00008 -0.00136
N2 -0.00153 -0.00118 -0.00075
N3 0.00230 0.00265 -0.00118
N4 0.01574 0.05769 -0.00279
N5 0.00051 0.00218 -0.00260
N6 0.00159 -0.00072 -0.01023
O1 0.00071 0.00332 0.00347
O2 -0.00034 -0.00349 -0.00467
O3 0.00274 -0.00116 -0.00252
O4 0.00068 0.00389 -0.00041
O5 -0.00096 -0.00065 0.00214
O6 0.01406 0.05512 -0.53701
O7 -0.00815 -0.03835 0.01599
O8 0.00263 0.00042 0.00126
O9 -0.00053 -0.00057 0.00083
O10 -0.00078 -0.00025 0.00138
O11 0.00001 -0.00015 0.00037
O12 -0.00219 0.00157 0.00212
O13 -0.00198 -0.00151 0.00025
O14 -0.00158 -0.00056 0.00184
O15 0.00045 -0.00138 0.00096
O16 0.00357 0.00076 -0.00204
O17 -0.00612 -0.00342 0.00073
O18 0.00830 -0.01791 -0.00029
O19 0.00310 0.00141 -0.00367
O20 0.00038 -0.00112 0.00022
O21 0.00232 -0.00064 0.00086
O22 -0.01579 -0.01041 0.00282
O23 0.00106 0.00049 -0.00023
O24 -0.00060 0.00050 0.00896
O25 0.00073 0.00087 -0.00227
O26 -0.00061 -0.00302 -0.00376
O27 -0.00534 -0.00153 -0.00270
O28 -0.00098 -0.00007 0.00033
O29 -0.00100 0.00134 -0.00085
O30 0.00125 -0.00099 -0.00167
K1 0.00049 -0.00077 -0.00108
Zn1 -0.00038 0.00020 -0.00044
Zn2 0.00150 -0.00116 0.00230
Zn3 -0.01149 -0.00083 -0.00290
Zn4 0.01052 0.00770 -0.00573
Zn5 -0.00002 0.00081 0.00417
Zn6 -0.00171 0.00276 0.00569
Cs1 -0.00172 0.00211 -0.00236
Cs2 0.00073 -0.00040 -0.00160
Au1 0.00652 -0.01029 -0.00859
Au2 0.00231 -0.00223 0.00098
Au3 -0.00029 -0.00036 -0.00171

H7 moved by 0.01500 -0.00001 -0.00003
H1 0.00097 0.00101 0.00053
H2 0.00022 -0.00036 0.00063
H3 -0.00183 -0.00085 0.00158
H4 0.00097 0.00031 -0.00071
H5 0.00035 -0.00016 0.00048
H6 -0.00038 0.00056 -0.00089
H7 -0.15318 -0.21407 -0.13557
H8 0.00127 0.00057 0.00062
H9 0.00016 -0.00052 -0.00112
H10 0.00008 -0.00043 -0.00048
H11 -0.00113 0.00103 -0.00041
H12 0.00253 -0.00077 -0.00103
N1 -0.00024 0.00198 -0.00133
N2 -0.00320 -0.00069 0.00129
N3 0.00220 0.00344 -0.00378
N4 -0.00082 -0.00023 0.00188
N5 0.00360 -0.00606 -0.00017
N6 0.00875 0.00837 0.00090
O1 0.00322 0.00066 0.00042
O2 0.00099 -0.00183 -0.00063
O3 0.00141 -0.00212 0.00108
O4 -0.00210 0.00151 -0.00053
O5 0.13616 0.20325 0.13000
O6 -0.00014 0.00049 0.00180
O7 0.00020 0.00037 0.00158
O8 0.00304 0.00150 0.00309
O9 -0.00153 -0.00515 -0.00145
O10 -0.00268 0.00538 0.00205
O11 -0.00031 -0.00088 0.00029
O12 -0.00110 0.00157 0.00058
O13 -0.00048 0.00179 -0.00230
O14 -0.00280 -0.00085 -0.00168
O15 -0.00079 -0.00290 0.00087
O16 0.00420 0.00103 -0.00338
O17 -0.00632 -0.00415 0.00172
O18 0.00140 0.00064 0.00152
O19 0.00242 0.00087 -0.00137
O20 -0.00008 -0.00157 -0.00087
O21 0.00000 0.00067 0.00003
O22 -0.00070 -0.00012 0.00004
O23 0.00022 0.00004 0.00037
O24 -0.00411 -0.00095 0.00149
O25 0.00012 -0.00060 0.00202
O26 0.00078 -0.00256 -0.00467
O27 -0.00104 -0.00089 -0.00022
O28 -0.00075 0.00003 0.00173
O29 -0.00251 0.00292 -0.00298
O30 0.00055 -0.00087 -0.00012
K1 -0.00087 -0.00208 0.00102
Zn1 0.01747 0.01137 0.01050
Zn2 -0.00101 -0.00001 0.00088
Zn3 0.00142 0.00129 -0.00078
Zn4 -0.00234 -0.00449 -0.00448
Zn5 -0.00094 -0.00008 0.00052
Zn6 -0.00116 0.00210 0.00231
Cs1 -0.00252 0.00152 0.00017
Cs2 0.00084 -0.00042 0.00006
Au1 -0.00046 0.00163 -0.00035
Au2 0.00183 -0.00098 -0.00096
Au3 0.00012 -0.00026 -0.00177

H7 moved by -0.01500 0.00001 0.00003
H1 0.00096 0.00095 0.00056
H2 0.00022 -0.00042 0.00059
H3 -0.00069 -0.00019 -0.00029
H4 -0.00003 -0.00108 0.00096
H5 0.00067 -0.00013 0.00073
H6 -0.00053 0.00060 -0.00053
H7 0.14572 0.21720 0.13887
H8 0.00095 0.00048 0.00064
H9 0.00051 -0.00039 -0.00109
H10 0.00010 -0.00022 -0.00053
H11 -0.00027 0.00098 -0.00040
H12 0.00053 -0.00063 0.00014
N1 -0.00042 0.00128 -0.00106
N2 -0.00246 -0.00377 0.00163
N3 0.00270 0.00386 -0.00353
N4 -0.00028 -0.00035 0.00172
N5 -0.00379 0.00790 -0.00436
N6 -0.00755 -0.00711 -0.00880
O1 0.00174 0.00044 0.00155
O2 0.00114 -0.00165 -0.00080
O3 0.00060 -0.00167 0.00132
O4 0.00026 0.00276 -0.00173
O5 -0.12888 -0.20752 -0.13313
O6 -0.00109 0.00072 0.00088
O7 0.00011 0.00039 0.00136
O8 0.00279 0.00130 0.00279
O9 0.00040 0.00222 -0.00022
O10 0.00081 -0.00514 -0.00109
O11 -0.00036 -0.00053 0.00032
O12 -0.00225 0.00141 0.00178
O13 -0.00253 -0.00344 -0.00004
O14 0.00247 0.00135 -0.00133
O15 -0.00084 -0.00252 0.00046
O16 0.00443 0.00188 -0.00391
O17 -0.00674 -0.00433 0.00181
O18 0.00114 0.00078 0.00145
O19 0.00222 0.00071 -0.00143
O20 0.00142 0.00101 -0.00111
O21 0.00542 -0.00157 0.00079
O22 -0.00091 -0.00015 0.00041
O23 0.00056 0.00017 0.00022
O24 0.00201 0.00144 0.00497
O25 0.00114 -0.00023 0.00221
O26 -0.00210 0.00171 -0.00008
O27 -0.00075 -0.00126 0.00131
O28 -0.00045 0.00014 0.00200
O29 0.00160 -0.00041 0.00077
O30 -0.00116 -0.00040 -0.00213
K1 0.00144 0.00053 0.00033
Zn1 -0.02075 -0.01157 -0.00844
Zn2 -0.00029 -0.00001 -0.00196
Zn3 -0.00193 -0.00062 0.00302
Zn4 0.00452 0.00404 0.00430
Zn5 -0.00166 -0.00055 0.00133
Zn6 -0.00064 0.00201 0.00104
Cs1 -0.00117 0.00038 -0.00050
Cs2 -0.00060 -0.00073 -0.00018
Au1 0.00017 0.00064 -0.00096
Au2 0.00179 -0.00134 -0.00074
Au3 0.00057 0.00066 -0.00183

H7 moved by -0.00569 0.01388 -0.00003
H1 0.00098 0.00115 0.00045
H2 0.00026 -0.00038 0.00060
H3 -0.00105 0.00028 -0.00040
H4 0.00021 -0.00080 0.00066
H5 0.00053 -0.00016 0.00046
H6 -0.00039 0.00064 -0.00065
H7 -0.13762 -0.31598 -0.19572
H8 0.00110 0.00056 0.00066
H9 0.00009 -0.00030 -0.00119
H10 0.00012 -0.00026 -0.00049
H11 -0.00064 0.00128 -0.00051
H12 0.00108 -0.00032 -0.00021
N1 -0.00029 0.00214 -0.00154
N2 -0.00223 -0.00193 0.00091
N3 0.00269 0.00390 -0.00339
N4 -0.00016 -0.00071 0.00168
N5 -0.00524 0.01139 -0.00446
N6 -0.00307 -0.00707 -0.00578
O1 0.00215 -0.00014 0.00170
O2 0.00105 -0.00198 -0.00072
O3 0.00111 -0.00184 0.00150
O4 -0.00031 0.00262 -0.00150
O5 0.14130 0.31665 0.20099
O6 -0.00078 0.00133 0.00083
O7 0.00015 0.00058 0.00145
O8 0.00281 0.00121 0.00271
O9 0.00016 0.00270 -0.00046
O10 0.00204 -0.00602 -0.00073
O11 -0.00038 -0.00097 0.00047
O12 -0.00201 0.00111 0.00135
O13 -0.00207 -0.00394 -0.00067
O14 0.00264 0.00198 -0.00109
O15 -0.00094 -0.00292 0.00096
O16 0.00421 0.00131 -0.00342
O17 -0.00671 -0.00437 0.00172
O18 0.00103 0.00092 0.00156
O19 0.00226 0.00073 -0.00155
O20 0.00042 -0.00007 -0.00057
O21 0.00652 -0.00258 0.00105
O22 -0.00095 -0.00007 0.00029
O23 0.00027 0.00001 0.00035
O24 0.00218 0.00164 0.00410
O25 0.00083 -0.00007 0.00217
O26 -0.00099 -0.00047 -0.00148
O27 -0.00126 -0.00023 -0.00108
O28 -0.00056 -0.00006 0.00195
O29 0.00066 0.00183 0.00024
O30 -0.00239 -0.00085 -0.00236
K1 0.00044 0.00437 -0.00144
Zn1 -0.00909 -0.00831 -0.00340
Zn2 -0.00075 -0.00092 -0.00164
Zn3 -0.00098 -0.00071 0.00223
Zn4 0.00178 0.00099 0.00336
Zn5 -0.00097 -0.00024 0.00159
Zn6 -0.00098 0.00228 0.00150
Cs1 -0.00104 0.00096 0.00023
Cs2 -0.00040 -0.00096 -0.00005
Au1 0.00046 0.00109 -0.00046
Au2 0.00184 -0.00117 -0.00082
Au3 0.00084 0.00121 -0.00194

H7 moved by 0.00569 -0.01388 0.00003
H1 0.00094 0.00080 0.00065
H2 0.00018 -0.00040 0.00062
H3 -0.00146 -0.00130 0.00166
H4 0.00072 0.00001 -0.00040
H5 0.00048 -0.00012 0.00075
H6 -0.00052 0.00053 -0.00076
H7 0.14898 0.32194 0.20834
H8 0.00112 0.00049 0.00060
H9 0.00058 -0.00060 -0.00102
H10 0.00006 -0.00038 -0.00053
H11 -0.00077 0.00073 -0.00031
H12 0.00198 -0.00106 -0.00070
N1 -0.00038 0.00113 -0.00085
N2 -0.00344 -0.00242 0.00197
N3 0.00221 0.00340 -0.00390
N4 -0.00093 0.00012 0.00192
N5 0.00497 -0.00934 -0.00012
N6 0.00405 0.00819 -0.00237
O1 0.00280 0.00123 0.00030
O2 0.00108 -0.00150 -0.00072
O3 0.00091 -0.00195 0.00090
O4 -0.00152 0.00167 -0.00077
O5 -0.15366 -0.32360 -0.21379
O6 -0.00047 -0.00011 0.00183
O7 0.00017 0.00019 0.00148
O8 0.00301 0.00159 0.00315
O9 -0.00128 -0.00559 -0.00119
O10 -0.00382 0.00614 0.00166
O11 -0.00028 -0.00043 0.00012
O12 -0.00132 0.00184 0.00102
O13 -0.00095 0.00225 -0.00169
O14 -0.00299 -0.00150 -0.00191
O15 -0.00069 -0.00250 0.00036
O16 0.00440 0.00157 -0.00385
O17 -0.00636 -0.00411 0.00181
O18 0.00150 0.00051 0.00141
O19 0.00237 0.00086 -0.00126
O20 0.00089 -0.00055 -0.00138
O21 -0.00102 0.00164 -0.00021
O22 -0.00066 -0.00020 0.00016
O23 0.00052 0.00019 0.00023
O24 -0.00428 -0.00115 0.00245
O25 0.00044 -0.00076 0.00205
O26 -0.00030 -0.00044 -0.00332
O27 -0.00052 -0.00193 0.00219
O28 -0.00065 0.00024 0.00178
O29 -0.00160 0.00077 -0.00248
O30 0.00181 -0.00043 0.00010
K1 0.00013 -0.00602 0.00288
Zn1 0.00680 0.00821 0.00591
Zn2 -0.00056 0.00090 0.00058
Zn3 0.00044 0.00137 0.00006
Zn4 0.00044 -0.00148 -0.00354
Zn5 -0.00163 -0.00039 0.00027
Zn6 -0.00082 0.00182 0.00186
Cs1 -0.00263 0.00095 -0.00055
Cs2 0.00062 -0.00020 -0.00009
Au1 -0.00075 0.00117 -0.00083
Au2 0.00178 -0.00115 -0.00087
Au3 -0.00014 -0.00079 -0.00166

H7 moved by -0.00188 -0.00285 0.01461
H1 0.00091 0.00062 0.00108
H2 0.00025 -0.00037 0.00085
H3 -0.00070 -0.00063 -0.00139
H4 0.00043 -0.00021 -0.00062
H5 0.00053 -0.00011 0.00107
H6 -0.00023 0.00054 0.00025
H7 -0.07523 -0.15852 -0.13634
H8 0.00078 0.00049 0.00092
H9 0.00069 -0.00071 -0.00051
H10 0.00009 -0.00036 -0.00032
H11 -0.00054 0.00092 -0.00017
H12 0.00164 -0.00088 -0.00123
N1 -0.00105 0.00045 0.00004
N2 -0.00193 -0.00294 0.00050
N3 0.00255 0.00399 -0.00236
N4 -0.00113 -0.00056 0.00206
N5 -0.00195 0.00844 -0.00562
N6 0.00552 0.00267 -0.01630
O1 0.00160 0.00164 0.00216
O2 0.00113 -0.00141 -0.00134
O3 0.00066 -0.00154 0.00039
O4 -0.00099 0.00207 -0.00042
O5 0.06992 0.15068 0.12512
O6 -0.00001 0.00046 0.00047
O7 0.00026 0.00067 0.00091
O8 0.00269 0.00110 0.00224
O9 -0.00118 -0.00240 0.00085
O10 0.00045 -0.00495 0.00246
O11 -0.00026 -0.00018 -0.00014
O12 -0.00258 0.00145 0.00232
O13 -0.00273 -0.00381 0.00062
O14 -0.00573 -0.00164 0.00209
O15 -0.00040 -0.00176 -0.00018
O16 0.00369 0.00136 -0.00304
O17 -0.00663 -0.00437 0.00139
O18 0.00141 0.00070 0.00103
O19 0.00252 0.00081 -0.00214
O20 0.00033 0.00007 -0.00015
O21 0.00552 -0.00224 0.00102
O22 -0.00045 -0.00001 -0.00006
O23 0.00103 0.00031 -0.00075
O24 0.00073 0.00114 0.00908
O25 0.00074 -0.00056 0.00166
O26 -0.00171 0.00109 -0.00162
O27 -0.00095 -0.00182 0.00169
O28 -0.00049 0.00033 0.00122
O29 -0.00191 0.00244 -0.00065
O30 -0.00024 -0.00052 -0.00132
K1 0.00052 -0.00444 0.00098
Zn1 0.00103 -0.00019 -0.00245
Zn2 -0.00004 0.00020 0.00079
Zn3 -0.00076 0.00055 0.00072
Zn4 0.00426 0.01018 0.01178
Zn5 -0.00141 -0.00027 0.00148
Zn6 -0.00075 0.00173 0.00205
Cs1 -0.00142 0.00154 0.00050
Cs2 -0.00013 -0.00071 0.00057
Au1 -0.00030 0.00059 -0.00085
Au2 0.00175 -0.00115 -0.00066
Au3 0.00018 0.00003 -0.00168

H7 moved by 0.00188 0.00285 -0.01461
H1 0.00101 0.00133 0.00001
H2 0.00019 -0.00039 0.00037
H3 -0.00182 -0.00041 0.00268
H4 0.00051 -0.00058 0.00088
H5 0.00048 -0.00018 0.00013
H6 -0.00070 0.00063 -0.00169
H7 0.07316 0.15784 0.13047
H8 0.00144 0.00056 0.00034
H9 -0.00001 -0.00019 -0.00171
H10 0.00009 -0.00029 -0.00070
H11 -0.00087 0.00110 -0.00063
H12 0.00144 -0.00051 0.00033
N1 0.00039 0.00279 -0.00243
N2 -0.00376 -0.00140 0.00239
N3 0.00235 0.00331 -0.00495
N4 0.00006 -0.00002 0.00153
N5 0.00179 -0.00659 0.00104
N6 -0.00453 -0.00157 0.00803
O1 0.00337 -0.00057 -0.00019
O2 0.00100 -0.00207 -0.00010
O3 0.00137 -0.00226 0.00202
O4 -0.00087 0.00222 -0.00186
O5 -0.06896 -0.15066 -0.11882
O6 -0.00125 0.00075 0.00221
O7 0.00005 0.00008 0.00204
O8 0.00314 0.00170 0.00364
O9 0.00005 -0.00049 -0.00249
O10 -0.00234 0.00518 -0.00136
O11 -0.00041 -0.00121 0.00075
O12 -0.00073 0.00150 0.00004
O13 -0.00027 0.00215 -0.00298
O14 0.00534 0.00212 -0.00503
O15 -0.00122 -0.00365 0.00150
O16 0.00493 0.00152 -0.00423
O17 -0.00644 -0.00411 0.00215
O18 0.00113 0.00072 0.00195
O19 0.00211 0.00077 -0.00065
O20 0.00099 -0.00070 -0.00179
O21 -0.00006 0.00131 -0.00019
O22 -0.00117 -0.00027 0.00051
O23 -0.00024 -0.00010 0.00135
O24 -0.00280 -0.00061 -0.00252
O25 0.00053 -0.00027 0.00256
O26 0.00040 -0.00199 -0.00318
O27 -0.00081 -0.00035 -0.00055
O28 -0.00072 -0.00015 0.00251
O29 0.00097 0.00016 -0.00163
O30 -0.00040 -0.00076 -0.00097
K1 0.00009 0.00280 0.00037
Zn1 -0.00339 0.00015 0.00485
Zn2 -0.00130 -0.00020 -0.00182
Zn3 0.00026 0.00010 0.00159
Zn4 -0.00184 -0.01108 -0.01245
Zn5 -0.00121 -0.00037 0.00040
Zn6 -0.00105 0.00237 0.00131
Cs1 -0.00226 0.00037 -0.00083
Cs2 0.00036 -0.00044 -0.00071
Au1 0.00000 0.00168 -0.00046
Au2 0.00187 -0.00118 -0.00103
Au3 0.00053 0.00040 -0.00193

H8 moved by 0.01500 -0.00001 -0.00003
H1 -0.00328 0.01330 -0.01001
H2 0.00567 0.00558 0.00601
H3 -0.00115 -0.00047 -0.00029
H4 0.00101 -0.00042 -0.00088
H5 0.00194 0.00045 0.00029
H6 -0.00012 0.00113 -0.00051
H7 -0.00093 -0.00061 -0.00008
H8 -0.42249 0.02810 0.18032
H9 -0.00098 0.00142 0.00055
H10 -0.00026 -0.00038 -0.00008
H11 0.00051 0.00014 -0.00080
H12 0.00055 -0.00061 -0.00067
N1 -0.00365 0.01056 -0.00012
N2 -0.00202 -0.00190 -0.00010
N3 0.01013 0.00850 -0.00237
N4 -0.00225 0.00540 0.00154
N5 0.00117 0.00154 -0.00252
N6 0.00075 0.00043 -0.00621
O1 0.00150 0.00021 0.00151
O2 -0.02412 -0.00190 0.02223
O3 -0.00139 0.00100 -0.00062
O4 -0.00023 0.00021 0.00130
O5 0.00100 -0.00029 0.00006
O6 -0.00115 -0.00060 0.00103
O7 0.00002 -0.00233 0.00193
O8 -0.00029 -0.00105 0.00119
O9 -0.00038 -0.00160 0.00012
O10 -0.00117 0.00002 0.00079
O11 0.00129 -0.01046 0.00679
O12 -0.00190 0.00180 0.00198
O13 -0.00216 -0.00139 -0.00062
O14 -0.00052 -0.00019 -0.00041
O15 -0.00125 -0.00692 0.00170
O16 0.00393 0.00139 -0.00247
O17 -0.01254 -0.00602 0.00045
O18 0.00109 -0.00415 -0.00058
O19 -0.00216 -0.00011 -0.00153
O20 0.00064 -0.00051 0.00021
O21 0.00198 -0.00050 0.00108
O22 -0.00005 -0.00161 -0.00067
O23 0.00260 -0.00203 -0.00074
O24 -0.00159 0.00067 0.00472
O25 0.00173 -0.00007 0.00137
O26 -0.00150 -0.00001 -0.00800
O27 0.00325 -0.00098 -0.00067
O28 0.43326 -0.02729 -0.19624
O29 0.00041 0.00143 -0.00105
O30 -0.00088 0.00143 0.00161
K1 0.00084 -0.00065 -0.00030
Zn1 -0.00229 -0.00032 -0.00076
Zn2 -0.00164 -0.00136 0.00156
Zn3 0.00078 0.00088 0.00143
Zn4 0.00076 0.00242 0.00180
Zn5 0.00184 -0.01500 -0.00141
Zn6 0.02043 -0.00287 0.01283
Cs1 -0.00307 0.00072 0.00115
Cs2 0.00041 -0.00275 -0.00241
Au1 -0.00004 0.00140 -0.00068
Au2 -0.00239 0.00650 -0.01207
Au3 0.00034 0.00074 -0.00163

H8 moved by -0.01500 0.00001 0.00003
H1 0.00519 -0.01185 0.01167
H2 -0.00551 -0.00659 -0.00497
H3 -0.00138 -0.00056 0.00162
H4 -0.00009 -0.00036 0.00118
H5 -0.00096 -0.00075 0.00092
H6 -0.00081 0.00003 -0.00094
H7 -0.00125 -0.00073 0.00054
H8 0.38112 -0.02415 -0.15092
H9 0.00167 -0.00238 -0.00284
H10 0.00045 -0.00026 -0.00096
H11 -0.00194 0.00188 -0.00001
H12 0.00255 -0.00079 -0.00022
N1 0.00307 -0.00755 -0.00229
N2 -0.00370 -0.00248 0.00307
N3 -0.00551 -0.00138 -0.00502
N4 0.00132 -0.00615 0.00205
N5 -0.00140 0.00028 -0.00201
N6 0.00027 0.00072 -0.00182
O1 0.00349 0.00089 0.00044
O2 0.02795 -0.00157 -0.02535
O3 0.00350 -0.00492 0.00312
O4 -0.00164 0.00414 -0.00365
O5 0.00027 0.00056 -0.00048
O6 -0.00010 0.00184 0.00166
O7 0.00027 0.00314 0.00101
O8 0.00625 0.00395 0.00475
O9 -0.00074 -0.00129 -0.00181
O10 -0.00068 0.00022 0.00016
O11 -0.00200 0.00926 -0.00629
O12 -0.00141 0.00114 0.00034
O13 -0.00083 -0.00024 -0.00177
O14 0.00018 0.00070 -0.00261
O15 -0.00036 0.00161 -0.00041
O16 0.00472 0.00150 -0.00485
O17 -0.00032 -0.00240 0.00314
O18 0.00143 0.00576 0.00364
O19 0.00697 0.00173 -0.00123
O20 0.00068 -0.00009 -0.00222
O21 0.00350 -0.00040 -0.00027
O22 -0.00164 0.00135 0.00116
O23 -0.00186 0.00231 0.00137
O24 -0.00048 -0.00018 0.00174
O25 -0.00050 -0.00077 0.00289
O26 0.00016 -0.00086 0.00333
O27 -0.00513 -0.00123 0.00184
O28 -0.39245 0.02483 0.17326
O29 -0.00137 0.00114 -0.00120
O30 0.00031 -0.00278 -0.00396
K1 -0.00026 -0.00096 0.00172
Zn1 -0.00023 0.00028 0.00319
Zn2 0.00035 0.00140 -0.00269
Zn3 -0.00133 -0.00023 0.00084
Zn4 0.00158 -0.00299 -0.00209
Zn5 -0.00455 0.01490 0.00331
Zn6 -0.02243 0.00703 -0.01002
Cs1 -0.00054 0.00119 -0.00146
Cs2 -0.00020 0.00168 0.00237
Au1 -0.00025 0.00087 -0.00065
Au2 0.00622 -0.00906 0.01069
Au3 0.00037 -0.00035 -0.00199

H8 moved by -0.00569 0.01388 -0.00003
H1 0.03628 -0.00967 -0.00440
H2 0.00265 -0.00278 -0.00467
H3 -0.00130 -0.00053 0.00098
H4 0.00036 -0.00043 0.00041
H5 0.00045 -0.00015 0.00057
H6 -0.00043 0.00066 -0.00134
H7 -0.00111 -0.00064 0.00032
H8 0.17557 -0.07156 -0.04938
H9 0.00142 0.00204 -0.00163
H10 0.00006 0.00029 -0.00096
H11 -0.00106 0.00140 -0.00019
H12 0.00170 -0.00067 -0.00045
N1 0.00470 -0.00316 -0.00600
N2 -0.00300 -0.00238 0.00186
N3 -0.00071 0.00177 -0.00373
N4 0.00482 -0.00117 0.00084
N5 -0.00040 0.00078 -0.00221
N6 0.00042 0.00071 -0.00318
O1 0.00272 0.00061 0.00078
O2 0.00789 0.01397 -0.00505
O3 0.00146 -0.00219 0.00142
O4 -0.00152 0.00269 -0.00178
O5 0.00051 0.00025 -0.00056
O6 -0.00085 0.00071 0.00168
O7 -0.00110 -0.00031 0.00215
O8 0.00415 0.00213 0.00356
O9 -0.00061 -0.00148 -0.00115
O10 -0.00088 0.00011 0.00033
O11 -0.00319 0.00686 -0.00423
O12 -0.00163 0.00146 0.00097
O13 -0.00138 -0.00068 -0.00142
O14 -0.00005 0.00037 -0.00193
O15 -0.00142 -0.00098 0.00141
O16 0.00444 0.00155 -0.00391
O17 -0.00429 -0.00335 0.00186
O18 0.00002 0.00321 0.00264
O19 0.00438 0.00124 -0.00159
O20 0.00067 -0.00018 -0.00134
O21 0.00292 -0.00044 0.00022
O22 -0.00414 -0.00105 0.00048
O23 -0.00206 -0.00033 0.00343
O24 -0.00089 0.00006 0.00265
O25 0.00097 -0.00125 0.00262
O26 -0.00061 -0.00010 -0.00074
O27 -0.00174 -0.00411 -0.00100
O28 -0.21066 0.05972 0.06805
O29 -0.00050 0.00107 -0.00134
O30 0.00011 -0.00108 -0.00191
K1 0.00016 -0.00087 0.00104
Zn1 -0.00116 0.00000 0.00197
Zn2 -0.00126 0.00185 -0.00091
Zn3 -0.00059 0.00031 0.00110
Zn4 0.00266 -0.00109 0.00084
Zn5 -0.00700 0.00512 0.00362
Zn6 -0.00937 0.00293 -0.00035
Cs1 -0.00118 0.00021 -0.00017
Cs2 -0.00088 0.00080 0.00140
Au1 -0.00011 0.00114 -0.00074
Au2 0.00513 -0.00331 0.00102
Au3 0.00043 -0.00004 -0.00192

H8 moved by 0.00569 -0.01388 0.00003
H1 -0.03471 0.01136 0.00512
H2 -0.00215 0.00205 0.00574
H3 -0.00122 -0.00049 0.00031
H4 0.00057 -0.00035 -0.00014
H5 0.00056 -0.00013 0.00063
H6 -0.00048 0.00051 -0.00008
H7 -0.00108 -0.00071 0.00012
H8 -0.17595 0.06740 0.05228
H9 -0.00072 -0.00291 -0.00058
H10 0.00012 -0.00095 -0.00005
H11 -0.00036 0.00063 -0.00062
H12 0.00138 -0.00072 -0.00045
N1 -0.00534 0.00642 0.00359
N2 -0.00269 -0.00199 0.00104
N3 0.00553 0.00548 -0.00356
N4 -0.00597 0.00058 0.00278
N5 0.00021 0.00107 -0.00233
N6 0.00062 0.00043 -0.00494
O1 0.00225 0.00047 0.00119
O2 -0.00575 -0.01698 0.00365
O3 0.00055 -0.00165 0.00101
O4 -0.00034 0.00160 -0.00050
O5 0.00076 0.00002 0.00016
O6 -0.00040 0.00052 0.00100
O7 0.00142 0.00109 0.00078
O8 0.00174 0.00069 0.00232
O9 -0.00051 -0.00141 -0.00050
O10 -0.00098 0.00012 0.00064
O11 0.00251 -0.00832 0.00495
O12 -0.00169 0.00149 0.00138
O13 -0.00163 -0.00098 -0.00094
O14 -0.00030 0.00011 -0.00104
O15 -0.00022 -0.00445 -0.00007
O16 0.00419 0.00134 -0.00337
O17 -0.00872 -0.00510 0.00167
O18 0.00253 -0.00179 0.00035
O19 0.00031 0.00037 -0.00121
O20 0.00065 -0.00043 -0.00062
O21 0.00254 -0.00047 0.00061
O22 0.00258 0.00077 -0.00003
O23 0.00283 0.00056 -0.00282
O24 -0.00120 0.00044 0.00387
O25 0.00029 0.00043 0.00160
O26 -0.00070 -0.00079 -0.00398
O27 -0.00006 0.00194 0.00210
O28 0.21225 -0.05479 -0.06553
O29 -0.00043 0.00149 -0.00091
O30 -0.00070 -0.00019 -0.00035
K1 0.00043 -0.00073 0.00034
Zn1 -0.00139 -0.00005 0.00039
Zn2 -0.00006 -0.00184 -0.00014
Zn3 0.00007 0.00035 0.00120
Zn4 -0.00031 0.00052 -0.00112
Zn5 0.00427 -0.00571 -0.00171
Zn6 0.00756 0.00134 0.00355
Cs1 -0.00249 0.00170 -0.00013
Cs2 0.00112 -0.00193 -0.00155
Au1 -0.00018 0.00113 -0.00059
Au2 -0.00143 0.00104 -0.00278
Au3 0.00028 0.00045 -0.00169

H8 moved by -0.00188 -0.00285 0.01461
H1 -0.03204 0.00640 0.01881
H2 0.00321 -0.00521 -0.00750
H3 -0.00138 -0.00060 0.00175
H4 -0.00003 -0.00032 0.00117
H5 -0.00020 -0.00057 0.00064
H6 -0.00059 0.00032 -0.00147
H7 -0.00113 -0.00066 0.00056
H8 0.19927 0.02208 -0.17484
H9 0.00084 -0.00092 -0.00341
H10 0.00018 -0.00040 -0.00118
H11 -0.00132 0.00077 -0.00010
H12 0.00227 -0.00086 -0.00022
N1 -0.00044 -0.00333 0.00100
N2 -0.00403 -0.00272 0.00327
N3 -0.00241 0.00044 -0.00485
N4 0.00212 -0.00310 0.00163
N5 -0.00041 0.00034 -0.00209
N6 0.00029 0.00108 -0.00147
O1 0.00300 0.00090 0.00033
O2 0.02204 -0.00219 0.00474
O3 0.00284 -0.00557 0.00391
O4 -0.00078 0.00364 -0.00338
O5 0.00059 0.00024 -0.00099
O6 -0.00063 0.00129 0.00192
O7 -0.00029 0.00130 0.00161
O8 0.00538 0.00330 0.00394
O9 -0.00053 -0.00167 -0.00199
O10 -0.00108 0.00022 -0.00006
O11 0.00063 0.00110 -0.00122
O12 -0.00122 0.00121 0.00030
O13 -0.00137 -0.00042 -0.00206
O14 0.00025 0.00052 -0.00273
O15 -0.00033 -0.00088 -0.00065
O16 0.00494 0.00189 -0.00498
O17 -0.00292 -0.00296 0.00306
O18 0.00097 0.00399 0.00337
O19 0.00699 0.00173 -0.00017
O20 0.00081 0.00017 -0.00211
O21 0.00296 -0.00035 0.00000
O22 -0.00209 -0.00012 0.00135
O23 0.00043 0.00227 0.00032
O24 -0.00069 -0.00023 0.00144
O25 0.00008 -0.00033 0.00310
O26 -0.00177 -0.00020 -0.00038
O27 -0.00244 -0.00328 0.00152
O28 -0.19259 -0.02754 0.15962
O29 -0.00093 0.00123 -0.00146
O30 0.00018 -0.00199 -0.00285
K1 0.00000 -0.00095 0.00168
Zn1 -0.00095 0.00013 0.00300
Zn2 -0.00018 0.00151 -0.00221
Zn3 -0.00084 -0.00039 0.00101
Zn4 0.00212 0.00004 0.00025
Zn5 -0.00427 0.00873 0.00046
Zn6 -0.00277 0.00498 -0.01273
Cs1 0.00054 0.00140 0.00247
Cs2 -0.00045 0.00129 0.00190
Au1 -0.00045 0.00082 -0.00057
Au2 0.00046 -0.00742 0.00928
Au3 0.00017 -0.00010 -0.00171

H8 moved by 0.00188 0.00285 -0.01461
H1 0.03560 -0.00420 -0.01788
H2 -0.00257 0.00423 0.00848
H3 -0.00115 -0.00043 -0.00045
H4 0.00096 -0.00046 -0.00090
H5 0.00120 0.00029 0.00057
H6 -0.00033 0.00084 0.00003
H7 -0.00105 -0.00068 -0.00011
H8 -0.21229 -0.01980 0.17671
H9 -0.00016 -0.00004 0.00117
H10 0.00001 -0.00024 0.00016
H11 -0.00010 0.00125 -0.00070
H12 0.00082 -0.00053 -0.00068
N1 -0.00019 0.00653 -0.00341
N2 -0.00166 -0.00164 -0.00035
N3 0.00719 0.00679 -0.00251
N4 -0.00314 0.00246 0.00196
N5 0.00019 0.00150 -0.00245
N6 0.00075 0.00005 -0.00663
O1 0.00197 0.00019 0.00164
O2 -0.01914 -0.00121 -0.00569
O3 -0.00080 0.00175 -0.00148
O4 -0.00105 0.00067 0.00107
O5 0.00068 0.00003 0.00058
O6 -0.00062 -0.00005 0.00077
O7 0.00060 -0.00051 0.00134
O8 0.00051 -0.00046 0.00197
O9 -0.00059 -0.00120 0.00033
O10 -0.00077 0.00001 0.00102
O11 -0.00137 -0.00242 0.00174
O12 -0.00209 0.00174 0.00205
O13 -0.00162 -0.00123 -0.00030
O14 -0.00060 -0.00002 -0.00026
O15 -0.00128 -0.00449 0.00197
O16 0.00369 0.00099 -0.00231
O17 -0.01007 -0.00550 0.00050
O18 0.00155 -0.00248 -0.00036
O19 -0.00231 -0.00013 -0.00261
O20 0.00050 -0.00078 0.00014
O21 0.00251 -0.00056 0.00082
O22 0.00045 -0.00015 -0.00090
O23 0.00034 -0.00206 0.00028
O24 -0.00139 0.00073 0.00506
O25 0.00117 -0.00050 0.00114
O26 0.00044 -0.00068 -0.00434
O27 0.00062 0.00113 -0.00035
O28 0.20430 0.02625 -0.15660
O29 -0.00001 0.00134 -0.00078
O30 -0.00077 0.00069 0.00056
K1 0.00059 -0.00066 -0.00028
Zn1 -0.00160 -0.00018 -0.00062
Zn2 -0.00113 -0.00151 0.00113
Zn3 0.00032 0.00104 0.00126
Zn4 0.00021 -0.00057 -0.00054
Zn5 0.00166 -0.00921 0.00138
Zn6 0.00079 -0.00084 0.01588
Cs1 -0.00424 0.00050 -0.00282
Cs2 0.00068 -0.00241 -0.00200
Au1 0.00015 0.00145 -0.00075
Au2 0.00307 0.00495 -0.01073
Au3 0.00053 0.00050 -0.00189

H9 moved by 0.01500 -0.00001 -0.00003
H1 0.00043 0.00064 -0.00078
H2 0.00049 -0.00010 0.00112
H3 -0.00130 -0.00054 0.00075
H4 0.00052 -0.00037 0.00013
H5 -0.00015 0.00020 0.00069
H6 0.00234 0.00153 0.00023
H7 -0.00126 -0.00101 0.00049
H8 -0.00020 0.00116 0.00109
H9 -0.13631 -0.00946 0.21029
H10 0.00090 -0.00073 -0.00025
H11 -0.00051 0.00096 -0.00048
H12 0.00149 -0.00073 -0.00056
N1 -0.00227 0.00392 -0.00529
N2 -0.00277 -0.00222 0.00138
N3 0.00416 0.00447 -0.00482
N4 0.00013 0.00470 0.00105
N5 -0.00007 0.00073 -0.00221
N6 0.00049 0.00063 -0.00386
O1 0.00255 0.00069 0.00098
O2 0.00089 -0.00312 -0.00065
O3 0.00144 -0.00076 0.00102
O4 -0.00105 0.00201 -0.00099
O5 0.00078 0.00017 0.00294
O6 -0.00128 -0.00020 -0.00051
O7 -0.00083 -0.00305 0.00225
O8 0.00245 0.00104 0.00290
O9 -0.00060 -0.00145 -0.00085
O10 -0.00097 0.00027 0.00055
O11 0.00108 -0.00186 0.00028
O12 -0.00176 0.00145 0.00120
O13 -0.00143 -0.00075 -0.00124
O14 -0.00005 0.00027 -0.00157
O15 0.00055 -0.00214 -0.00070
O16 0.00429 0.00143 -0.00356
O17 -0.00765 -0.00484 0.00200
O18 0.00179 -0.00097 0.00141
O19 0.00136 0.00096 -0.00072
O20 0.00056 -0.00030 -0.00098
O21 0.00269 -0.00043 0.00040
O22 -0.00253 -0.00156 0.00058
O23 0.00636 -0.00232 0.00439
O24 -0.00097 0.00020 0.00299
O25 -0.00044 -0.00033 0.00397
O26 -0.00023 -0.00069 -0.00272
O27 0.11821 0.00933 -0.20763
O28 0.00027 0.00097 0.00242
O29 -0.00052 0.00121 -0.00134
O30 0.00126 -0.00001 -0.00223
K1 0.00021 -0.00069 0.00053
Zn1 0.00006 -0.00016 0.00139
Zn2 0.00050 -0.00277 -0.00524
Zn3 0.00067 0.00083 0.00096
Zn4 -0.00305 -0.00167 0.00853
Zn5 0.00938 0.00354 -0.00825
Zn6 -0.00019 0.00063 0.00212
Cs1 -0.00184 0.00121 -0.00017
Cs2 0.00027 -0.00083 0.00002
Au1 -0.00045 0.00211 -0.00022
Au2 0.00171 -0.00102 -0.00127
Au3 0.00039 -0.00014 -0.00194

H9 moved by -0.01500 0.00001 0.00003
H1 0.00148 0.00135 0.00187
H2 -0.00006 -0.00067 0.00009
H3 -0.00122 -0.00049 0.00054
H4 0.00041 -0.00042 0.00013
H5 0.00115 -0.00051 0.00052
H6 -0.00323 -0.00034 -0.00165
H7 -0.00092 -0.00033 -0.00005
H8 0.00246 -0.00006 0.00016
H9 0.13160 0.00878 -0.21542
H10 -0.00072 0.00009 -0.00079
H11 -0.00090 0.00106 -0.00032
H12 0.00160 -0.00066 -0.00033
N1 0.00135 -0.00066 0.00306
N2 -0.00291 -0.00215 0.00153
N3 0.00070 0.00280 -0.00251
N4 -0.00124 -0.00521 0.00254
N5 -0.00013 0.00111 -0.00233
N6 0.00055 0.00051 -0.00426
O1 0.00242 0.00039 0.00099
O2 0.00123 -0.00033 -0.00078
O3 0.00057 -0.00300 0.00139
O4 -0.00079 0.00228 -0.00130
O5 0.00051 0.00010 -0.00336
O6 0.00001 0.00139 0.00317
O7 0.00116 0.00375 0.00070
O8 0.00340 0.00177 0.00300
O9 -0.00052 -0.00143 -0.00080
O10 -0.00088 -0.00003 0.00041
O11 -0.00169 0.00039 0.00031
O12 -0.00157 0.00150 0.00115
O13 -0.00157 -0.00091 -0.00112
O14 -0.00030 0.00022 -0.00141
O15 -0.00211 -0.00320 0.00197
O16 0.00433 0.00146 -0.00373
O17 -0.00539 -0.00362 0.00154
O18 0.00076 0.00238 0.00157
O19 0.00328 0.00064 -0.00207
O20 0.00075 -0.00031 -0.00098
O21 0.00277 -0.00048 0.00043
O22 0.00091 0.00126 -0.00012
O23 -0.00548 0.00253 -0.00401
O24 -0.00112 0.00031 0.00352
O25 0.00177 -0.00057 0.00023
O26 -0.00110 -0.00017 -0.00206
O27 -0.11429 -0.01142 0.21149
O28 -0.00147 -0.00085 0.00132
O29 -0.00044 0.00139 -0.00088
O30 -0.00189 -0.00127 -0.00006
K1 0.00037 -0.00091 0.00086
Zn1 -0.00260 0.00011 0.00094
Zn2 -0.00169 0.00279 0.00426
Zn3 -0.00118 -0.00017 0.00137
Zn4 0.00542 0.00106 -0.00871
Zn5 -0.01244 -0.00444 0.01030
Zn6 -0.00164 0.00345 0.00121
Cs1 -0.00183 0.00071 -0.00016
Cs2 -0.00003 -0.00033 -0.00016
Au1 0.00015 0.00017 -0.00110
Au2 0.00191 -0.00130 -0.00041
Au3 0.00030 0.00055 -0.00167

H9 moved by -0.00569 0.01388 -0.00003
H1 0.00038 0.00072 0.00485
H2 0.00034 -0.00009 0.00113
H3 -0.00135 -0.00057 0.00061
H4 0.00054 -0.00040 0.00005
H5 0.00134 0.00146 0.00041
H6 -0.00069 -0.00035 -0.00062
H7 -0.00108 -0.00042 -0.00011
H8 0.00334 0.00346 0.00088
H9 0.04039 -0.03272 -0.04385
H10 -0.00047 -0.00020 -0.00048
H11 -0.00107 0.00113 -0.00027
H12 0.00199 -0.00075 0.00024
N1 0.00485 0.00019 -0.00147
N2 -0.00291 -0.00208 0.00133
N3 0.00201 0.00360 -0.00280
N4 0.00044 0.00012 0.00154
N5 -0.00020 0.00110 -0.00233
N6 0.00062 0.00071 -0.00419
O1 0.00255 0.00052 0.00090
O2 -0.00008 -0.00245 -0.00009
O3 0.00174 -0.00566 0.00084
O4 -0.00112 0.00208 -0.00109
O5 0.00047 -0.00046 -0.00175
O6 -0.00026 0.00127 0.00168
O7 -0.00073 0.00040 0.00169
O8 0.00304 0.00129 0.00270
O9 -0.00058 -0.00155 -0.00078
O10 -0.00089 -0.00001 0.00050
O11 -0.00300 0.00244 -0.00007
O12 -0.00157 0.00149 0.00124
O13 -0.00156 -0.00090 -0.00116
O14 -0.00026 0.00015 -0.00140
O15 -0.00117 -0.00300 0.00145
O16 0.00432 0.00142 -0.00354
O17 -0.00643 -0.00395 0.00155
O18 0.00074 0.00051 0.00146
O19 0.00291 0.00049 -0.00174
O20 0.00070 -0.00040 -0.00091
O21 0.00282 -0.00048 0.00051
O22 -0.00127 -0.00030 0.00026
O23 -0.00468 0.00330 -0.00077
O24 -0.00112 0.00025 0.00334
O25 0.00104 0.00015 0.00053
O26 -0.00061 -0.00048 -0.00166
O27 -0.03277 0.02227 0.03772
O28 -0.00011 -0.00324 -0.00053
O29 -0.00203 0.00265 0.00071
O30 -0.00005 -0.00104 -0.00114
K1 0.00044 -0.00093 0.00057
Zn1 -0.00177 0.00095 0.00082
Zn2 -0.00658 0.00355 0.01202
Zn3 -0.00030 0.00038 0.00142
Zn4 0.00368 0.00029 -0.00746
Zn5 -0.00029 -0.00285 0.00081
Zn6 -0.00385 0.00541 0.00060
Cs1 -0.00173 0.00099 0.00013
Cs2 -0.00027 0.00001 -0.00037
Au1 0.00014 0.00106 -0.00066
Au2 0.00171 -0.00076 -0.00142
Au3 0.00027 0.00026 -0.00178

H9 moved by 0.00569 -0.01388 0.00003
H1 0.00155 0.00128 -0.00385
H2 0.00010 -0.00069 0.00008
H3 -0.00118 -0.00046 0.00069
H4 0.00039 -0.00038 0.00022
H5 -0.00029 -0.00172 0.00078
H6 -0.00026 0.00151 -0.00081
H7 -0.00110 -0.00092 0.00056
H8 -0.00118 -0.00246 0.00036
H9 -0.04339 0.03244 0.04992
H10 0.00065 -0.00044 -0.00055
H11 -0.00033 0.00089 -0.00052
H12 0.00108 -0.00064 -0.00114
N1 -0.00569 0.00321 -0.00077
N2 -0.00277 -0.00229 0.00158
N3 0.00290 0.00372 -0.00453
N4 -0.00154 -0.00078 0.00207
N5 0.00000 0.00074 -0.00221
N6 0.00041 0.00041 -0.00394
O1 0.00241 0.00056 0.00106
O2 0.00223 -0.00105 -0.00134
O3 0.00027 0.00179 0.00157
O4 -0.00072 0.00222 -0.00119
O5 0.00082 0.00072 0.00139
O6 -0.00096 -0.00004 0.00102
O7 0.00106 0.00042 0.00124
O8 0.00278 0.00150 0.00319
O9 -0.00054 -0.00133 -0.00087
O10 -0.00097 0.00025 0.00047
O11 0.00235 -0.00393 0.00068
O12 -0.00175 0.00146 0.00111
O13 -0.00144 -0.00075 -0.00120
O14 -0.00008 0.00034 -0.00157
O15 -0.00038 -0.00236 -0.00019
O16 0.00430 0.00147 -0.00374
O17 -0.00666 -0.00454 0.00199
O18 0.00178 0.00094 0.00152
O19 0.00170 0.00108 -0.00103
O20 0.00061 -0.00021 -0.00105
O21 0.00264 -0.00043 0.00032
O22 -0.00032 0.00004 0.00018
O23 0.00550 -0.00325 0.00120
O24 -0.00098 0.00026 0.00318
O25 0.00029 -0.00095 0.00369
O26 -0.00074 -0.00039 -0.00316
O27 0.03473 -0.02550 -0.04515
O28 -0.00109 0.00345 0.00433
O29 0.00111 -0.00006 -0.00297
O30 -0.00060 -0.00026 -0.00110
K1 0.00015 -0.00066 0.00082
Zn1 -0.00075 -0.00103 0.00151
Zn2 0.00505 -0.00324 -0.01274
Zn3 -0.00023 0.00027 0.00088
Zn4 -0.00129 -0.00068 0.00731
Zn5 -0.00220 0.00223 0.00103
Zn6 0.00208 -0.00129 0.00276
Cs1 -0.00195 0.00093 -0.00046
Cs2 0.00051 -0.00118 0.00021
Au1 -0.00044 0.00120 -0.00068
Au2 0.00191 -0.00156 -0.00027
Au3 0.00043 0.00017 -0.00182

H9 moved by -0.00188 -0.00285 0.01461
H1 0.00105 0.00608 -0.00331
H2 -0.00025 -0.00057 -0.00026
H3 -0.00151 -0.00062 0.00202
H4 0.00043 -0.00048 0.00093
H5 0.00085 -0.00080 -0.00065
H6 0.00056 0.00139 -0.00315
H7 -0.00107 -0.00076 0.00081
H8 0.00253 -0.00007 -0.00155
H9 0.23927 0.04322 -0.61957
H10 0.00025 -0.00019 -0.00162
H11 -0.00057 0.00138 0.00004
H12 0.00129 -0.00053 -0.00048
N1 -0.02877 0.00651 0.02395
N2 -0.00373 -0.00386 0.00438
N3 0.00176 0.00266 -0.00691
N4 -0.00146 -0.00293 0.00247
N5 -0.00088 0.00004 -0.00204
N6 0.00013 0.00103 -0.00075
O1 0.00272 0.00028 -0.00001
O2 0.00163 0.00033 0.00146
O3 0.00064 -0.00338 0.00417
O4 -0.00092 0.00207 -0.00202
O5 0.00085 0.00066 -0.00300
O6 -0.00375 -0.00081 0.00108
O7 0.00116 0.00192 0.00297
O8 0.00378 0.00202 0.00468
O9 -0.00062 -0.00164 -0.00185
O10 -0.00089 0.00029 -0.00015
O11 0.00524 -0.00944 -0.00311
O12 -0.00163 0.00149 -0.00012
O13 -0.00091 -0.00021 -0.00214
O14 0.00044 0.00077 -0.00307
O15 0.00621 0.00327 -0.00763
O16 0.00482 0.00210 -0.00591
O17 -0.00605 -0.00390 0.00291
O18 0.00125 0.00187 0.00226
O19 0.00185 0.00061 0.00054
O20 0.00081 0.00103 -0.00251
O21 0.00323 -0.00044 -0.00014
O22 0.00008 0.00039 0.00029
O23 0.01210 -0.00494 -0.01586
O24 -0.00092 -0.00028 0.00087
O25 0.00316 -0.00175 0.00369
O26 -0.00201 0.00137 -0.00256
O27 -0.23185 -0.04665 0.61397
O28 -0.00115 -0.00167 0.00683
O29 0.00064 0.00029 -0.00373
O30 0.00128 0.00002 -0.00300
K1 -0.00088 -0.00075 0.00289
Zn1 -0.00226 -0.00095 0.00500
Zn2 -0.00439 0.00853 0.00001
Zn3 -0.00017 0.00025 0.00250
Zn4 0.00567 -0.00324 0.01157
Zn5 -0.01052 -0.00317 -0.00191
Zn6 -0.00060 0.00190 -0.00111
Cs1 -0.00110 0.00174 0.00028
Cs2 0.00143 -0.00206 0.00018
Au1 -0.00031 0.00219 -0.00020
Au2 0.00175 -0.00140 -0.00065
Au3 0.00029 -0.00018 -0.00174

H9 moved by 0.00188 0.00285 -0.01461
H1 0.00086 -0.00432 0.00461
H2 0.00071 -0.00019 0.00151
H3 -0.00101 -0.00041 -0.00079
H4 0.00051 -0.00030 -0.00070
H5 0.00014 0.00052 0.00191
H6 -0.00151 -0.00024 0.00178
H7 -0.00111 -0.00060 -0.00038
H8 -0.00036 0.00116 0.00286
H9 -0.21154 -0.04204 0.55469
H10 -0.00007 -0.00047 0.00065
H11 -0.00083 0.00063 -0.00086
H12 0.00180 -0.00087 -0.00042
N1 0.02966 -0.00360 -0.02747
N2 -0.00191 -0.00043 -0.00161
N3 0.00317 0.00469 -0.00025
N4 0.00040 0.00241 0.00112
N5 0.00072 0.00184 -0.00251
N6 0.00092 0.00008 -0.00752
O1 0.00223 0.00081 0.00202
O2 0.00048 -0.00387 -0.00296
O3 0.00139 -0.00034 -0.00186
O4 -0.00093 0.00222 -0.00022
O5 0.00044 -0.00040 0.00277
O6 0.00254 0.00204 0.00159
O7 -0.00086 -0.00118 -0.00010
O8 0.00201 0.00075 0.00112
O9 -0.00049 -0.00123 0.00025
O10 -0.00097 -0.00007 0.00115
O11 -0.00617 0.00844 0.00387
O12 -0.00170 0.00146 0.00253
O13 -0.00212 -0.00148 -0.00018
O14 -0.00082 -0.00030 0.00017
O15 -0.00820 -0.00893 0.00933
O16 0.00378 0.00075 -0.00127
O17 -0.00704 -0.00460 0.00058
O18 0.00128 -0.00047 0.00069
O19 0.00280 0.00098 -0.00341
O20 0.00049 -0.00170 0.00062
O21 0.00221 -0.00047 0.00099
O22 -0.00171 -0.00068 0.00016
O23 -0.01194 0.00535 0.01835
O24 -0.00118 0.00080 0.00574
O25 -0.00198 0.00095 0.00049
O26 0.00072 -0.00229 -0.00222
O27 0.20253 0.04260 -0.55142
O28 -0.00004 0.00191 -0.00329
O29 -0.00162 0.00232 0.00157
O30 -0.00196 -0.00133 0.00080
K1 0.00153 -0.00085 -0.00160
Zn1 -0.00022 0.00093 -0.00283
Zn2 0.00326 -0.00901 -0.00119
Zn3 -0.00033 0.00041 -0.00026
Zn4 -0.00368 0.00281 -0.01196
Zn5 0.00840 0.00273 0.00386
Zn6 -0.00120 0.00219 0.00455
Cs1 -0.00261 0.00014 -0.00061
Cs2 -0.00126 0.00097 -0.00032
Au1 0.00003 0.00006 -0.00114
Au2 0.00187 -0.00092 -0.00105
Au3 0.00041 0.00062 -0.00187

H10 moved by 0.01500 -0.00001 -0.00003
H1 0.00109 0.00106 0.00046
H2 -0.00022 -0.00171 -0.00012
H3 -0.00129 -0.00052 0.00078
H4 0.00050 -0.00084 0.00020
H5 0.00238 -0.00059 -0.00037
H6 0.00116 0.00185 -0.00318
H7 -0.00110 -0.00064 0.00023
H8 0.00075 0.00034 0.00064
H9 0.00115 -0.00074 -0.00089
H10 -0.14113 0.10957 -0.21744
H11 -0.00075 0.00103 -0.00037
H12 0.00185 -0.00062 -0.00009
N1 0.00099 0.00219 -0.00260
N2 -0.00291 -0.00260 0.00169
N3 0.00122 0.00374 -0.00315
N4 0.01861 -0.00469 0.00243
N5 0.00032 0.00077 -0.00228
N6 0.00023 0.00029 -0.00344
O1 0.00271 0.00100 0.00091
O2 0.00133 -0.00070 0.00012
O3 -0.00243 -0.00297 0.00147
O4 -0.00042 0.00065 -0.00246
O5 0.00035 0.00005 -0.00019
O6 -0.00021 0.00034 0.00331
O7 -0.00315 -0.00050 0.00117
O8 0.00342 0.00192 0.00335
O9 -0.00037 -0.00131 -0.00098
O10 -0.00112 0.00023 0.00039
O11 -0.00084 -0.00035 0.00074
O12 -0.00176 0.00160 0.00106
O13 -0.00164 -0.00085 -0.00131
O14 0.00007 0.00045 -0.00192
O15 -0.00149 -0.00334 0.00105
O16 0.00446 0.00170 -0.00373
O17 -0.00558 -0.00358 0.00223
O18 -0.00390 0.00480 0.00345
O19 0.00285 0.00046 -0.00155
O20 0.00064 -0.00007 -0.00120
O21 0.00248 -0.00048 0.00054
O22 -0.00820 0.00308 -0.00466
O23 -0.00070 0.00003 0.00109
O24 -0.00091 0.00017 0.00299
O25 0.13502 -0.11009 0.21776
O26 -0.00037 -0.00088 -0.00249
O27 0.00058 -0.00198 0.00020
O28 -0.00024 -0.00018 0.00205
O29 -0.00101 0.00140 0.00005
O30 -0.00238 0.00451 -0.00477
K1 0.00037 -0.00070 0.00092
Zn1 -0.00046 0.00040 0.00183
Zn2 0.00415 -0.00348 0.00620
Zn3 -0.00594 0.00121 0.00225
Zn4 0.00155 0.00019 -0.00055
Zn5 0.00140 -0.00437 0.00215
Zn6 -0.00074 0.00372 0.00169
Cs1 -0.00193 0.00021 0.00044
Cs2 0.00017 0.00028 -0.00185
Au1 0.00027 0.00064 -0.00100
Au2 0.00168 -0.00056 -0.00139
Au3 -0.00059 -0.00048 -0.00179

H10 moved by -0.01500 0.00001 0.00003
H1 0.00084 0.00089 0.00064
H2 0.00067 0.00096 0.00135
H3 -0.00124 -0.00051 0.00051
H4 0.00044 0.00006 0.00005
H5 -0.00137 0.00029 0.00157
H6 -0.00209 -0.00070 0.00178
H7 -0.00108 -0.00070 0.00021
H8 0.00146 0.00070 0.00062
H9 -0.00047 -0.00018 -0.00132
H10 0.14665 -0.10720 0.21046
H11 -0.00066 0.00099 -0.00044
H12 0.00123 -0.00078 -0.00082
N1 -0.00164 0.00106 0.00019
N2 -0.00277 -0.00176 0.00120
N3 0.00377 0.00362 -0.00416
N4 -0.01999 0.00425 0.00104
N5 -0.00051 0.00109 -0.00226
N6 0.00081 0.00085 -0.00471
O1 0.00225 0.00007 0.00106
O2 0.00080 -0.00278 -0.00157
O3 0.00441 -0.00087 0.00093
O4 -0.00144 0.00363 0.00018
O5 0.00094 0.00022 -0.00021
O6 -0.00102 0.00088 -0.00065
O7 0.00348 0.00125 0.00178
O8 0.00238 0.00086 0.00251
O9 -0.00075 -0.00157 -0.00066
O10 -0.00074 -0.00001 0.00058
O11 0.00016 -0.00105 -0.00013
O12 -0.00157 0.00135 0.00130
O13 -0.00137 -0.00081 -0.00104
O14 -0.00043 0.00004 -0.00104
O15 -0.00014 -0.00207 0.00028
O16 0.00416 0.00118 -0.00353
O17 -0.00753 -0.00496 0.00129
O18 0.00644 -0.00340 -0.00047
O19 0.00176 0.00111 -0.00123
O20 0.00067 -0.00055 -0.00074
O21 0.00298 -0.00043 0.00030
O22 0.00661 -0.00351 0.00528
O23 0.00148 0.00018 -0.00048
O24 -0.00119 0.00034 0.00354
O25 -0.13890 0.10633 -0.20813
O26 -0.00095 0.00000 -0.00229
O27 -0.00231 -0.00017 0.00090
O28 -0.00096 0.00035 0.00169
O29 0.00012 0.00119 -0.00223
O30 0.00173 -0.00584 0.00257
K1 0.00022 -0.00090 0.00046
Zn1 -0.00211 -0.00044 0.00050
Zn2 -0.00536 0.00343 -0.00694
Zn3 0.00548 -0.00055 0.00011
Zn4 0.00078 -0.00073 0.00030
Zn5 -0.00408 0.00382 -0.00024
Zn6 -0.00107 0.00041 0.00166
Cs1 -0.00176 0.00171 -0.00077
Cs2 0.00006 -0.00143 0.00170
Au1 -0.00056 0.00165 -0.00031
Au2 0.00194 -0.00178 -0.00031
Au3 0.00130 0.00091 -0.00180

H10 moved by -0.00569 0.01388 -0.00003
H1 0.00106 0.00123 0.00016
H2 0.00039 0.00101 0.00117
H3 -0.00137 -0.00062 0.00066
H4 0.00032 0.00016 0.00014
H5 -0.00107 -0.00001 0.00100
H6 0.00013 -0.00059 0.00130
H7 -0.00119 -0.00066 0.00017
H8 0.00120 0.00120 0.00066
H9 -0.00035 -0.00039 -0.00110
H10 0.15355 -0.17525 0.28078
H11 -0.00075 0.00088 -0.00043
H12 0.00184 -0.00126 -0.00116
N1 -0.00144 0.00098 0.00017
N2 -0.00298 -0.00212 0.00150
N3 0.00804 0.00687 -0.00355
N4 -0.02280 -0.00738 0.00618
N5 -0.00038 0.00104 -0.00230
N6 0.00075 0.00069 -0.00463
O1 0.00269 0.00083 0.00106
O2 0.00142 -0.00382 -0.00115
O3 0.00250 -0.00094 0.00041
O4 -0.00184 0.00409 0.00010
O5 0.00090 -0.00007 -0.00018
O6 -0.00203 0.00101 0.00043
O7 0.00331 0.00686 -0.00073
O8 0.00084 0.00019 0.00140
O9 -0.00066 -0.00154 -0.00067
O10 -0.00081 0.00008 0.00070
O11 -0.00008 -0.00103 0.00007
O12 -0.00157 0.00137 0.00112
O13 -0.00142 -0.00087 -0.00114
O14 -0.00034 0.00010 -0.00108
O15 -0.00029 -0.00200 0.00022
O16 0.00437 0.00138 -0.00367
O17 -0.00865 -0.00824 0.00179
O18 0.00750 -0.00217 -0.00078
O19 0.00108 -0.00023 -0.00033
O20 0.00064 -0.00040 -0.00098
O21 0.00293 -0.00050 0.00045
O22 0.01235 0.00332 0.00343
O23 0.00133 0.00027 -0.00046
O24 -0.00110 0.00030 0.00357
O25 -0.14973 0.16976 -0.27337
O26 -0.00089 -0.00046 -0.00233
O27 -0.00136 -0.00176 0.00063
O28 -0.00131 -0.00067 0.00202
O29 0.00137 0.00119 0.00279
O30 0.00100 -0.00175 -0.00303
K1 0.00032 -0.00093 0.00063
Zn1 -0.00137 0.00129 0.00064
Zn2 -0.00562 -0.00174 -0.00078
Zn3 0.00385 0.00147 -0.00253
Zn4 0.00102 -0.00009 -0.00018
Zn5 -0.00653 0.00720 -0.00638
Zn6 0.00040 0.00267 0.00176
Cs1 -0.00210 0.00193 -0.00063
Cs2 0.00071 -0.00122 -0.00029
Au1 -0.00040 0.00092 -0.00059
Au2 0.00208 -0.00169 -0.00038
Au3 0.00051 0.00015 -0.00225

H10 moved by 0.00569 -0.01388 0.00003
H1 0.00086 0.00072 0.00093
H2 0.00006 -0.00176 0.00006
H3 -0.00115 -0.00041 0.00062
H4 0.00062 -0.00095 0.00012
H5 0.00205 -0.00026 0.00023
H6 -0.00102 0.00175 -0.00269
H7 -0.00100 -0.00068 0.00026
H8 0.00103 -0.00013 0.00060
H9 0.00103 -0.00052 -0.00110
H10 -0.15777 0.17328 -0.29866
H11 -0.00066 0.00113 -0.00038
H12 0.00125 -0.00014 0.00026
N1 0.00077 0.00228 -0.00256
N2 -0.00269 -0.00223 0.00139
N3 -0.00326 0.00038 -0.00370
N4 0.02124 0.00655 -0.00245
N5 0.00018 0.00081 -0.00225
N6 0.00029 0.00044 -0.00353
O1 0.00227 0.00025 0.00091
O2 0.00070 0.00034 -0.00031
O3 -0.00042 -0.00281 0.00196
O4 0.00000 0.00021 -0.00239
O5 0.00038 0.00033 -0.00021
O6 0.00073 0.00020 0.00224
O7 -0.00293 -0.00594 0.00360
O8 0.00503 0.00263 0.00448
O9 -0.00046 -0.00134 -0.00097
O10 -0.00104 0.00015 0.00027
O11 -0.00058 -0.00038 0.00053
O12 -0.00176 0.00158 0.00124
O13 -0.00158 -0.00079 -0.00121
O14 -0.00002 0.00038 -0.00187
O15 -0.00133 -0.00341 0.00111
O16 0.00424 0.00150 -0.00360
O17 -0.00435 -0.00015 0.00176
O18 -0.00486 0.00357 0.00372
O19 0.00358 0.00183 -0.00251
O20 0.00067 -0.00023 -0.00097
O21 0.00253 -0.00041 0.00038
O22 -0.01357 -0.00351 -0.00281
O23 -0.00055 -0.00006 0.00105
O24 -0.00100 0.00021 0.00297
O25 0.15513 -0.16889 0.29404
O26 -0.00044 -0.00042 -0.00245
O27 -0.00036 -0.00046 0.00046
O28 0.00009 0.00083 0.00171
O29 -0.00229 0.00139 -0.00499
O30 -0.00160 0.00032 0.00086
K1 0.00027 -0.00067 0.00074
Zn1 -0.00119 -0.00132 0.00169
Zn2 0.00412 0.00166 -0.00035
Zn3 -0.00429 -0.00080 0.00465
Zn4 0.00132 -0.00042 -0.00009
Zn5 0.00409 -0.00801 0.00856
Zn6 -0.00221 0.00140 0.00161
Cs1 -0.00158 -0.00001 0.00029
Cs2 -0.00048 0.00005 0.00017
Au1 0.00011 0.00135 -0.00073
Au2 0.00154 -0.00064 -0.00131
Au3 0.00021 0.00027 -0.00135

H10 moved by -0.00188 -0.00285 0.01461
H1 0.00103 0.00113 0.00027
H2 -0.00034 -0.00173 -0.00049
H3 -0.00133 -0.00054 0.00122
H4 0.00017 -0.00048 0.00067
H5 0.00197 -0.00024 -0.00006
H6 -0.00205 0.00092 -0.00349
H7 -0.00105 -0.00065 0.00043
H8 0.00159 0.00012 -0.00005
H9 0.00057 -0.00027 -0.00222
H10 -0.22556 0.24305 -0.49316
H11 -0.00072 0.00110 -0.00031
H12 0.00168 -0.00070 -0.00014
N1 0.00017 0.00223 -0.00134
N2 -0.00374 -0.00248 0.00259
N3 0.00274 0.00305 -0.00576
N4 0.01912 0.00855 -0.00456
N5 -0.00035 0.00050 -0.00212
N6 0.00006 0.00061 -0.00191
O1 0.00257 0.00057 0.00057
O2 0.00150 -0.00142 0.00082
O3 -0.00063 -0.00281 0.00333
O4 -0.00062 0.00234 -0.00184
O5 0.00062 0.00023 -0.00086
O6 0.00113 0.00072 0.00184
O7 -0.00368 -0.00588 0.00464
O8 0.00326 0.00213 0.00397
O9 -0.00051 -0.00137 -0.00155
O10 -0.00096 0.00022 0.00009
O11 -0.00037 -0.00100 0.00029
O12 -0.00123 0.00127 0.00065
O13 -0.00133 -0.00056 -0.00161
O14 0.00020 0.00069 -0.00271
O15 -0.00112 -0.00331 0.00075
O16 0.00482 0.00172 -0.00452
O17 -0.00608 -0.00390 0.00385
O18 -0.00627 0.00339 0.00379
O19 0.00213 0.00111 -0.00016
O20 0.00080 -0.00003 -0.00168
O21 0.00290 -0.00030 0.00006
O22 -0.01479 -0.00145 0.00149
O23 0.00049 -0.00005 0.00086
O24 -0.00072 -0.00007 0.00175
O25 0.22989 -0.24220 0.48960
O26 -0.00091 -0.00025 -0.00213
O27 -0.00551 0.00063 0.00044
O28 -0.00054 0.00055 0.00280
O29 -0.00060 0.00150 -0.00302
O30 0.00036 -0.00190 -0.00279
K1 0.00031 -0.00075 0.00129
Zn1 -0.00128 -0.00056 0.00249
Zn2 0.00396 0.00271 0.00022
Zn3 0.00019 -0.00213 0.00756
Zn4 0.00150 -0.00072 0.00078
Zn5 -0.00121 -0.00488 -0.00023
Zn6 -0.00091 0.00199 0.00038
Cs1 -0.00172 0.00025 0.00058
Cs2 -0.00141 -0.00143 0.00195
Au1 -0.00044 0.00151 -0.00044
Au2 0.00151 -0.00069 -0.00123
Au3 0.00068 -0.00003 -0.00163

H10 moved by 0.00188 0.00285 -0.01461
H1 0.00090 0.00082 0.00082
H2 0.00079 0.00099 0.00173
H3 -0.00119 -0.00049 0.00005
H4 0.00076 -0.00030 -0.00041
H5 -0.00101 -0.00004 0.00129
H6 0.00113 0.00023 0.00210
H7 -0.00114 -0.00070 0.00001
H8 0.00063 0.00093 0.00131
H9 0.00009 -0.00064 0.00001
H10 0.19869 -0.22147 0.45887
H11 -0.00069 0.00092 -0.00051
H12 0.00141 -0.00071 -0.00077
N1 -0.00085 0.00101 -0.00103
N2 -0.00193 -0.00187 0.00030
N3 0.00223 0.00430 -0.00153
N4 -0.02070 -0.00953 0.00840
N5 0.00016 0.00136 -0.00242
N6 0.00098 0.00053 -0.00625
O1 0.00239 0.00051 0.00140
O2 0.00063 -0.00209 -0.00228
O3 0.00273 -0.00096 -0.00096
O4 -0.00123 0.00197 -0.00042
O5 0.00066 0.00003 0.00047
O6 -0.00236 0.00051 0.00080
O7 0.00409 0.00680 -0.00176
O8 0.00253 0.00064 0.00187
O9 -0.00061 -0.00151 -0.00008
O10 -0.00089 0.00001 0.00089
O11 -0.00029 -0.00041 0.00031
O12 -0.00210 0.00169 0.00171
O13 -0.00168 -0.00110 -0.00074
O14 -0.00056 -0.00021 -0.00024
O15 -0.00050 -0.00209 0.00057
O16 0.00379 0.00116 -0.00274
O17 -0.00702 -0.00465 -0.00034
O18 0.00905 -0.00200 -0.00088
O19 0.00249 0.00046 -0.00263
O20 0.00051 -0.00059 -0.00026
O21 0.00256 -0.00061 0.00077
O22 0.01383 0.00116 -0.00101
O23 0.00031 0.00027 -0.00029
O24 -0.00137 0.00058 0.00479
O25 -0.20191 0.21939 -0.45228
O26 -0.00042 -0.00062 -0.00265
O27 0.00374 -0.00280 0.00067
O28 -0.00068 -0.00038 0.00093
O29 -0.00030 0.00108 0.00085
O30 -0.00096 0.00050 0.00062
K1 0.00028 -0.00086 0.00008
Zn1 -0.00128 0.00053 -0.00017
Zn2 -0.00554 -0.00277 -0.00138
Zn3 -0.00056 0.00271 -0.00519
Zn4 0.00082 0.00018 -0.00105
Zn5 -0.00153 0.00453 0.00205
Zn6 -0.00089 0.00209 0.00297
Cs1 -0.00197 0.00169 -0.00092
Cs2 0.00167 0.00029 -0.00211
Au1 0.00013 0.00077 -0.00088
Au2 0.00212 -0.00166 -0.00045
Au3 0.00004 0.00046 -0.00197

H11 moved by 0.01500 -0.00001 -0.00003
H1 0.00073 0.00049 0.00110
H2 0.00019 -0.00048 0.00051
H3 -0.00368 -0.00053 0.00403
H4 0.00085 -0.00035 0.00006
H5 0.00033 -0.00039 0.00027
H6 -0.00064 0.00052 -0.00091
H7 -0.00152 -0.00078 0.00032
H8 0.00236 0.00065 0.00019
H9 0.00053 -0.00078 -0.00100
H10 0.00005 -0.00039 -0.00055
H11 -0.23656 0.16703 -0.25787
H12 0.00184 0.00080 -0.00085
N1 -0.00014 0.00114 -0.00118
N2 -0.00322 -0.00216 0.00189
N3 0.00261 0.00344 -0.00283
N4 -0.00041 -0.00052 0.00178
N5 -0.00191 -0.00028 -0.00210
N6 0.00041 0.00044 -0.00324
O1 -0.00057 0.00348 0.00308
O2 0.00035 -0.00203 0.00037
O3 0.00228 -0.00268 0.00161
O4 -0.00217 0.00172 -0.00161
O5 -0.00039 0.00189 0.00047
O6 -0.00001 0.00362 0.00262
O7 0.00015 0.00050 0.00157
O8 0.00300 0.00155 0.00289
O9 -0.00071 -0.00140 -0.00096
O10 -0.00082 0.00050 0.00038
O11 -0.00045 -0.00030 0.00009
O12 -0.00195 0.00125 0.00062
O13 -0.00013 -0.00008 -0.00278
O14 0.00012 0.00044 -0.00184
O15 -0.00086 -0.00245 0.00059
O16 0.00444 0.00153 -0.00374
O17 -0.00593 -0.00387 0.00136
O18 0.00123 0.00087 0.00156
O19 0.00400 0.00104 -0.00267
O20 0.00048 -0.00028 -0.00119
O21 0.00384 -0.00046 0.00059
O22 -0.00084 -0.00011 0.00024
O23 0.00028 0.00021 0.00029
O24 -0.00079 0.00011 0.00284
O25 0.00047 -0.00069 0.00249
O26 0.23329 -0.17208 0.26048
O27 -0.00231 -0.00025 0.00065
O28 -0.00263 -0.00019 -0.00087
O29 0.00002 0.00048 -0.00113
O30 -0.00187 -0.00286 -0.00077
K1 0.00020 -0.00105 -0.00099
Zn1 0.00059 0.00045 0.00186
Zn2 -0.00181 0.00025 -0.00096
Zn3 -0.00057 0.00161 0.00095
Zn4 0.00349 -0.00618 0.00035
Zn5 -0.00065 0.00021 -0.00048
Zn6 -0.00622 0.00511 -0.00143
Cs1 -0.00174 0.00093 0.00017
Cs2 0.00013 -0.00043 0.00020
Au1 0.00258 -0.00237 -0.00458
Au2 0.00348 -0.00086 -0.00077
Au3 0.00713 0.00505 -0.00114

H11 moved by -0.01500 0.00001 0.00003
H1 0.00118 0.00144 0.00001
H2 0.00024 -0.00029 0.00070
H3 0.00104 -0.00045 -0.00266
H4 0.00009 -0.00043 0.00021
H5 0.00066 0.00010 0.00093
H6 -0.00028 0.00066 -0.00052
H7 -0.00066 -0.00057 0.00013
H8 -0.00009 0.00041 0.00107
H9 0.00014 -0.00014 -0.00120
H10 0.00013 -0.00026 -0.00047
H11 0.23803 -0.17648 0.27442
H12 0.00125 -0.00220 -0.00005
N1 -0.00052 0.00211 -0.00120
N2 -0.00248 -0.00220 0.00103
N3 0.00227 0.00385 -0.00446
N4 -0.00068 -0.00007 0.00182
N5 0.00170 0.00211 -0.00244
N6 0.00063 0.00067 -0.00489
O1 0.00548 -0.00237 -0.00108
O2 0.00175 -0.00147 -0.00177
O3 -0.00022 -0.00117 0.00079
O4 0.00033 0.00259 -0.00067
O5 0.00163 -0.00160 -0.00084
O6 -0.00123 -0.00235 0.00009
O7 0.00017 0.00027 0.00137
O8 0.00283 0.00125 0.00299
O9 -0.00041 -0.00147 -0.00069
O10 -0.00104 -0.00026 0.00058
O11 -0.00022 -0.00109 0.00050
O12 -0.00137 0.00169 0.00171
O13 -0.00285 -0.00157 0.00039
O14 -0.00047 0.00005 -0.00114
O15 -0.00076 -0.00295 0.00072
O16 0.00419 0.00136 -0.00355
O17 -0.00713 -0.00460 0.00217
O18 0.00130 0.00056 0.00142
O19 0.00063 0.00054 -0.00012
O20 0.00083 -0.00034 -0.00077
O21 0.00163 -0.00044 0.00024
O22 -0.00076 -0.00017 0.00021
O23 0.00051 0.00000 0.00029
O24 -0.00129 0.00041 0.00368
O25 0.00078 -0.00014 0.00175
O26 -0.23745 0.18269 -0.28285
O27 0.00044 -0.00183 0.00044
O28 0.00139 0.00037 0.00453
O29 -0.00095 0.00209 -0.00111
O30 0.00125 0.00154 -0.00147
K1 0.00040 -0.00054 0.00236
Zn1 -0.00311 -0.00050 0.00051
Zn2 0.00050 -0.00025 -0.00013
Zn3 0.00003 -0.00094 0.00132
Zn4 -0.00105 0.00536 -0.00072
Zn5 -0.00192 -0.00082 0.00231
Zn6 0.00429 -0.00100 0.00517
Cs1 -0.00194 0.00097 -0.00048
Cs2 0.00010 -0.00072 -0.00032
Au1 -0.00281 0.00457 0.00315
Au2 0.00016 -0.00144 -0.00093
Au3 -0.00634 -0.00451 -0.00245

H11 moved by -0.00569 0.01388 -0.00003
H1 0.00141 0.00184 0.00002
H2 0.00021 -0.00060 0.00062
H3 -0.00047 -0.00013 -0.00321
H4 0.00028 -0.00030 -0.00013
H5 0.00025 0.00009 0.00080
H6 -0.00047 0.00033 -0.00043
H7 -0.00090 -0.00035 0.00016
H8 -0.00015 0.00054 0.00048
H9 0.00022 -0.00023 -0.00077
H10 0.00012 -0.00041 -0.00043
H11 0.25613 -0.20720 0.29293
H12 0.00268 -0.00029 -0.00069
N1 -0.00074 0.00223 -0.00096
N2 -0.00301 -0.00195 0.00143
N3 0.00260 0.00363 -0.00480
N4 -0.00083 -0.00027 0.00188
N5 0.00116 0.00297 -0.00291
N6 0.00065 0.00149 -0.00335
O1 0.01173 -0.00271 -0.00126
O2 0.00177 -0.00172 -0.00091
O3 0.00026 -0.00067 0.00017
O4 -0.00097 0.00258 -0.00128
O5 0.00279 -0.00199 -0.00098
O6 -0.00024 -0.00115 0.00064
O7 0.00022 0.00043 0.00128
O8 0.00285 0.00147 0.00328
O9 -0.00071 -0.00229 -0.00105
O10 -0.00080 -0.00067 0.00062
O11 -0.00018 -0.00133 0.00058
O12 -0.00141 0.00145 0.00121
O13 -0.00261 -0.00178 0.00095
O14 -0.00038 -0.00002 -0.00152
O15 -0.00074 -0.00295 0.00065
O16 0.00437 0.00139 -0.00364
O17 -0.00713 -0.00459 0.00215
O18 0.00144 0.00069 0.00141
O19 0.00123 0.00054 -0.00022
O20 0.00079 -0.00055 -0.00089
O21 0.00197 -0.00062 0.00059
O22 -0.00062 -0.00008 0.00018
O23 0.00057 -0.00007 0.00002
O24 -0.00127 -0.00021 0.00286
O25 0.00020 -0.00048 0.00165
O26 -0.25496 0.20583 -0.29390
O27 -0.00167 -0.00087 -0.00019
O28 0.00098 -0.00063 0.00568
O29 -0.00112 -0.00109 -0.00048
O30 -0.00005 -0.00022 -0.00144
K1 0.00016 -0.00127 0.00205
Zn1 -0.00257 0.00156 0.00055
Zn2 0.00015 0.00213 0.00161
Zn3 0.00025 0.00075 0.00101
Zn4 -0.00774 0.01243 -0.00839
Zn5 -0.00114 0.00038 0.00161
Zn6 0.00363 -0.00290 0.00387
Cs1 -0.00206 0.00094 -0.00054
Cs2 0.00022 -0.00068 -0.00025
Au1 -0.00245 0.00517 0.00345
Au2 0.00076 -0.00191 -0.00069
Au3 -0.00470 -0.00562 -0.00107

H11 moved by 0.00569 -0.01388 0.00003
H1 0.00052 0.00010 0.00109
H2 0.00023 -0.00017 0.00060
H3 -0.00216 -0.00087 0.00463
H4 0.00067 -0.00048 0.00039
H5 0.00076 -0.00038 0.00040
H6 -0.00045 0.00084 -0.00102
H7 -0.00127 -0.00100 0.00029
H8 0.00240 0.00052 0.00078
H9 0.00045 -0.00068 -0.00143
H10 0.00006 -0.00023 -0.00059
H11 -0.24342 0.20646 -0.27248
H12 0.00037 -0.00109 -0.00020
N1 0.00009 0.00102 -0.00142
N2 -0.00267 -0.00243 0.00148
N3 0.00228 0.00367 -0.00246
N4 -0.00025 -0.00031 0.00171
N5 -0.00140 -0.00116 -0.00163
N6 0.00038 -0.00035 -0.00475
O1 -0.00728 0.00407 0.00320
O2 0.00033 -0.00177 -0.00052
O3 0.00178 -0.00318 0.00225
O4 -0.00089 0.00168 -0.00099
O5 -0.00148 0.00225 0.00056
O6 -0.00101 0.00242 0.00209
O7 0.00009 0.00032 0.00167
O8 0.00298 0.00133 0.00258
O9 -0.00041 -0.00059 -0.00060
O10 -0.00105 0.00090 0.00034
O11 -0.00049 -0.00006 0.00002
O12 -0.00191 0.00151 0.00114
O13 -0.00036 0.00014 -0.00336
O14 0.00003 0.00051 -0.00146
O15 -0.00089 -0.00245 0.00066
O16 0.00425 0.00150 -0.00365
O17 -0.00592 -0.00388 0.00137
O18 0.00110 0.00073 0.00157
O19 0.00343 0.00104 -0.00261
O20 0.00052 -0.00006 -0.00108
O21 0.00352 -0.00029 0.00025
O22 -0.00099 -0.00020 0.00026
O23 0.00022 0.00028 0.00056
O24 -0.00083 0.00072 0.00364
O25 0.00106 -0.00035 0.00259
O26 0.24031 -0.20467 0.26800
O27 -0.00017 -0.00120 0.00130
O28 -0.00221 0.00078 -0.00199
O29 0.00022 0.00369 -0.00176
O30 -0.00056 -0.00108 -0.00080
K1 0.00044 -0.00035 -0.00068
Zn1 0.00000 -0.00163 0.00181
Zn2 -0.00149 -0.00218 -0.00274
Zn3 -0.00075 -0.00008 0.00127
Zn4 0.00979 -0.01274 0.00779
Zn5 -0.00144 -0.00102 0.00022
Zn6 -0.00549 0.00716 -0.00011
Cs1 -0.00162 0.00097 0.00023
Cs2 0.00001 -0.00047 0.00012
Au1 0.00223 -0.00302 -0.00493
Au2 0.00290 -0.00039 -0.00100
Au3 0.00544 0.00621 -0.00257

H11 moved by -0.00188 -0.00285 0.01461
H1 0.00122 0.00126 0.00076
H2 0.00016 -0.00030 0.00062
H3 0.00186 -0.00276 0.00193
H4 0.00040 -0.00049 0.00004
H5 -0.00009 -0.00031 0.00061
H6 -0.00048 0.00065 -0.00065
H7 -0.00104 -0.00083 0.00042
H8 0.00074 0.00057 0.00102
H9 0.00024 -0.00034 -0.00073
H10 0.00012 -0.00030 -0.00042
H11 -0.25133 0.19203 -0.36243
H12 0.00097 -0.00152 -0.00071
N1 -0.00099 0.00173 -0.00047
N2 -0.00255 -0.00208 0.00134
N3 0.00201 0.00384 -0.00217
N4 -0.00083 -0.00022 0.00183
N5 -0.00085 -0.00156 -0.00151
N6 0.00069 0.00063 -0.00440
O1 -0.00217 0.00191 0.00756
O2 0.00087 -0.00191 -0.00099
O3 0.00181 -0.00378 0.00032
O4 -0.00055 0.00220 -0.00037
O5 0.00062 0.00034 0.00140
O6 -0.00022 0.00215 0.00174
O7 0.00021 0.00040 0.00138
O8 0.00283 0.00127 0.00227
O9 -0.00060 -0.00144 -0.00077
O10 -0.00116 0.00140 0.00040
O11 -0.00014 -0.00092 0.00004
O12 -0.00150 0.00150 0.00145
O13 -0.00132 0.00063 -0.00246
O14 -0.00032 0.00004 -0.00135
O15 -0.00057 -0.00262 0.00030
O16 0.00412 0.00134 -0.00371
O17 -0.00617 -0.00419 0.00140
O18 0.00152 0.00064 0.00136
O19 0.00254 0.00098 -0.00212
O20 0.00066 -0.00036 -0.00090
O21 0.00295 0.00000 -0.00004
O22 -0.00059 -0.00010 0.00010
O23 0.00073 0.00001 -0.00038
O24 -0.00119 0.00011 0.00365
O25 0.00039 -0.00046 0.00237
O26 0.24651 -0.18907 0.33648
O27 -0.00221 0.00065 -0.00041
O28 0.00015 -0.00001 0.00347
O29 -0.00025 0.00230 -0.00027
O30 -0.00011 -0.00037 -0.00060
K1 -0.00059 -0.00003 0.00272
Zn1 -0.00140 -0.00071 0.00063
Zn2 -0.00050 0.00087 -0.00215
Zn3 -0.00041 -0.00012 0.00038
Zn4 0.00082 -0.00304 -0.00272
Zn5 -0.00085 -0.00025 0.00090
Zn6 0.00366 -0.00086 0.01948
Cs1 -0.00174 0.00097 0.00023
Cs2 0.00013 -0.00065 0.00044
Au1 0.00060 -0.00052 -0.00257
Au2 0.00251 -0.00029 -0.00110
Au3 0.00066 0.00198 -0.00262

H11 moved by 0.00188 0.00285 -0.01461
H1 0.00071 0.00069 0.00033
H2 0.00028 -0.00047 0.00060
H3 -0.00434 0.00170 -0.00063
H4 0.00054 -0.00030 0.00022
H5 0.00111 0.00003 0.00059
H6 -0.00044 0.00052 -0.00077
H7 -0.00114 -0.00052 0.00002
H8 0.00149 0.00049 0.00026
H9 0.00043 -0.00058 -0.00148
H10 0.00006 -0.00034 -0.00060
H11 0.27431 -0.20384 0.37520
H12 0.00210 0.00014 -0.00020
N1 0.00033 0.00153 -0.00193
N2 -0.00313 -0.00228 0.00156
N3 0.00291 0.00346 -0.00517
N4 -0.00025 -0.00037 0.00177
N5 0.00064 0.00337 -0.00303
N6 0.00035 0.00050 -0.00375
O1 0.00703 -0.00074 -0.00552
O2 0.00125 -0.00157 -0.00046
O3 0.00020 0.00006 0.00210
O4 -0.00130 0.00209 -0.00190
O5 0.00064 -0.00007 -0.00180
O6 -0.00102 -0.00093 0.00093
O7 0.00010 0.00036 0.00156
O8 0.00299 0.00153 0.00361
O9 -0.00052 -0.00144 -0.00087
O10 -0.00070 -0.00115 0.00057
O11 -0.00053 -0.00048 0.00056
O12 -0.00183 0.00145 0.00090
O13 -0.00168 -0.00226 0.00008
O14 -0.00003 0.00045 -0.00162
O15 -0.00105 -0.00280 0.00102
O16 0.00450 0.00154 -0.00356
O17 -0.00692 -0.00430 0.00214
O18 0.00101 0.00079 0.00162
O19 0.00208 0.00060 -0.00064
O20 0.00065 -0.00025 -0.00105
O21 0.00251 -0.00091 0.00087
O22 -0.00102 -0.00017 0.00035
O23 0.00006 0.00020 0.00097
O24 -0.00090 0.00040 0.00289
O25 0.00087 -0.00037 0.00185
O26 -0.27198 0.20211 -0.35426
O27 0.00040 -0.00280 0.00153
O28 -0.00135 0.00017 0.00022
O29 -0.00068 0.00025 -0.00196
O30 -0.00049 -0.00092 -0.00166
K1 0.00117 -0.00156 -0.00134
Zn1 -0.00114 0.00066 0.00172
Zn2 -0.00083 -0.00088 0.00113
Zn3 -0.00011 0.00079 0.00192
Zn4 0.00164 0.00230 0.00245
Zn5 -0.00174 -0.00038 0.00097
Zn6 -0.00561 0.00495 -0.01680
Cs1 -0.00194 0.00093 -0.00055
Cs2 0.00010 -0.00051 -0.00058
Au1 -0.00088 0.00277 0.00123
Au2 0.00113 -0.00204 -0.00058
Au3 -0.00008 -0.00158 -0.00100

H12 moved by 0.01500 -0.00001 -0.00003
H1 0.00097 0.00076 0.00074
H2 0.00060 -0.00001 0.00109
H3 0.00115 0.00084 0.00068
H4 0.00218 0.00107 -0.00594
H5 0.00111 -0.00027 0.00080
H6 -0.00055 0.00057 -0.00033
H7 -0.00012 -0.00074 0.00042
H8 0.00013 0.00029 0.00118
H9 0.00028 0.00001 -0.00128
H10 0.00040 0.00011 -0.00025
H11 -0.00041 0.00238 -0.00068
H12 -0.41129 0.28349 0.10796
N1 -0.00010 0.00141 -0.00125
N2 -0.00187 -0.00392 0.00130
N3 0.00302 0.00405 -0.00332
N4 -0.00037 -0.00007 0.00178
N5 0.00010 0.00102 0.00085
N6 0.00252 0.00378 -0.00548
O1 -0.00119 -0.00015 0.00234
O2 0.00092 0.00058 -0.00257
O3 0.00004 -0.00213 0.00215
O4 -0.01122 0.00393 -0.01137
O5 -0.00348 0.00260 -0.00073
O6 -0.00232 -0.00077 0.00055
O7 0.00011 0.00030 0.00137
O8 0.00271 0.00117 0.00264
O9 -0.00170 -0.00408 0.00085
O10 -0.00066 -0.00078 -0.00017
O11 -0.00040 -0.00045 0.00023
O12 -0.00214 0.00231 0.00148
O13 -0.00131 -0.00043 -0.00218
O14 -0.00158 -0.00121 0.00005
O15 -0.00088 -0.00268 0.00059
O16 0.00426 0.00199 -0.00391
O17 -0.00708 -0.00428 0.00158
O18 0.00103 0.00049 0.00127
O19 0.00229 0.00065 -0.00149
O20 0.00079 0.00150 -0.00146
O21 0.00288 -0.00068 -0.00093
O22 -0.00096 -0.00026 0.00016
O23 0.00041 0.00016 0.00053
O24 -0.00205 -0.00097 0.00409
O25 0.00434 -0.00099 0.00259
O26 -0.00011 -0.00081 -0.00211
O27 -0.00241 0.00093 0.00292
O28 0.00011 0.00030 0.00156
O29 0.41338 -0.28906 -0.10361
O30 0.00384 0.00215 0.00052
K1 0.00005 -0.00052 0.00081
Zn1 -0.00473 -0.00736 0.00411
Zn2 0.00265 -0.00235 -0.01164
Zn3 0.00230 0.01398 0.00826
Zn4 0.00347 -0.00033 -0.00108
Zn5 -0.00184 -0.00223 -0.00025
Zn6 -0.00124 0.00282 0.00131
Cs1 -0.00131 0.00073 -0.00002
Cs2 -0.00034 -0.00062 -0.00001
Au1 0.00282 0.00004 -0.00196
Au2 0.00244 -0.00902 0.00676
Au3 0.00030 0.00079 -0.00144

H12 moved by -0.01500 0.00001 0.00003
H1 0.00096 0.00121 0.00034
H2 -0.00017 -0.00078 0.00011
H3 -0.00366 -0.00187 0.00064
H4 -0.00123 -0.00194 0.00653
H5 -0.00012 -0.00001 0.00040
H6 -0.00036 0.00060 -0.00111
H7 -0.00212 -0.00059 -0.00001
H8 0.00213 0.00077 0.00005
H9 0.00039 -0.00094 -0.00092
H10 -0.00022 -0.00078 -0.00078
H11 -0.00101 -0.00037 -0.00013
H12 0.38302 -0.25266 -0.09873
N1 -0.00057 0.00186 -0.00114
N2 -0.00385 -0.00035 0.00159
N3 0.00186 0.00324 -0.00399
N4 -0.00072 -0.00053 0.00182
N5 -0.00037 0.00074 -0.00541
N6 -0.00155 -0.00276 -0.00261
O1 0.00615 0.00125 -0.00036
O2 0.00121 -0.00414 0.00119
O3 0.00201 -0.00165 0.00023
O4 0.01089 -0.00007 0.00970
O5 0.00491 -0.00247 0.00035
O6 0.00111 0.00203 0.00215
O7 0.00020 0.00047 0.00157
O8 0.00312 0.00163 0.00324
O9 0.00061 0.00131 -0.00256
O10 -0.00119 0.00104 0.00118
O11 -0.00027 -0.00097 0.00037
O12 -0.00116 0.00061 0.00086
O13 -0.00166 -0.00119 -0.00020
O14 0.00128 0.00175 -0.00307
O15 -0.00074 -0.00274 0.00074
O16 0.00436 0.00087 -0.00334
O17 -0.00597 -0.00421 0.00195
O18 0.00151 0.00095 0.00172
O19 0.00234 0.00094 -0.00130
O20 0.00051 -0.00220 -0.00046
O21 0.00260 -0.00021 0.00179
O22 -0.00064 -0.00001 0.00029
O23 0.00038 0.00004 0.00005
O24 -0.00001 0.00152 0.00241
O25 -0.00321 0.00018 0.00161
O26 -0.00122 -0.00008 -0.00267
O27 0.00068 -0.00317 -0.00187
O28 -0.00134 -0.00014 0.00219
O29 -0.38439 0.25969 0.09053
O30 -0.00453 -0.00353 -0.00282
K1 0.00055 -0.00108 0.00057
Zn1 0.00221 0.00795 -0.00193
Zn2 -0.00413 0.00229 0.01114
Zn3 -0.00271 -0.01379 -0.00619
Zn4 -0.00123 -0.00018 0.00087
Zn5 -0.00076 0.00169 0.00216
Zn6 -0.00055 0.00126 0.00204
Cs1 -0.00239 0.00119 -0.00030
Cs2 0.00059 -0.00054 -0.00014
Au1 -0.00314 0.00222 0.00065
Au2 0.00119 0.00704 -0.00877
Au3 0.00042 -0.00035 -0.00217

H12 moved by -0.00569 0.01388 -0.00003
H1 0.00097 0.00114 0.00045
H2 -0.00001 -0.00067 0.00029
H3 -0.00120 -0.00132 0.00052
H4 -0.00060 -0.00143 0.00539
H5 0.00013 0.00000 0.00054
H6 -0.00032 0.00063 -0.00085
H7 -0.00155 -0.00030 0.00002
H8 0.00159 0.00068 0.00027
H9 0.00033 -0.00071 -0.00089
H10 0.00005 -0.00103 -0.00070
H11 0.00058 0.00145 -0.00072
H12 0.37837 -0.31743 -0.09210
N1 -0.00072 0.00190 -0.00092
N2 -0.00379 0.00050 0.00148
N3 0.00236 0.00361 -0.00372
N4 -0.00050 -0.00055 0.00181
N5 0.00110 -0.00193 -0.00280
N6 -0.00019 -0.00103 -0.00393
O1 0.00296 0.00251 0.00119
O2 0.00147 -0.00334 0.00023
O3 0.00158 -0.00126 0.00015
O4 0.01149 0.00953 0.00504
O5 0.00098 -0.00027 -0.00030
O6 0.00032 0.00120 0.00190
O7 0.00015 0.00047 0.00144
O8 0.00290 0.00145 0.00294
O9 -0.00033 0.00028 -0.00186
O10 -0.00162 0.00185 0.00128
O11 -0.00019 -0.00098 0.00023
O12 -0.00094 0.00041 0.00088
O13 -0.00184 -0.00040 -0.00144
O14 0.00048 0.00087 -0.00206
O15 -0.00067 -0.00274 0.00061
O16 0.00421 0.00062 -0.00326
O17 -0.00642 -0.00444 0.00179
O18 0.00135 0.00095 0.00162
O19 0.00217 0.00078 -0.00133
O20 0.00062 -0.00262 0.00006
O21 0.00197 0.00060 0.00082
O22 -0.00082 0.00002 0.00018
O23 0.00055 0.00003 -0.00005
O24 -0.00079 0.00120 0.00295
O25 -0.00226 -0.00012 0.00066
O26 -0.00157 -0.00153 -0.00134
O27 0.00044 -0.00304 -0.00084
O28 -0.00095 -0.00004 0.00218
O29 -0.38269 0.30053 0.08095
O30 -0.00161 -0.00358 -0.00221
K1 0.00038 -0.00022 0.00145
Zn1 -0.00727 0.01346 -0.00079
Zn2 -0.00266 -0.00081 0.00795
Zn3 0.00678 -0.00484 0.00046
Zn4 -0.00020 0.00100 -0.00026
Zn5 -0.00133 0.00157 0.00218
Zn6 -0.00021 0.00125 0.00093
Cs1 -0.00205 0.00108 -0.00014
Cs2 0.00032 -0.00068 -0.00010
Au1 -0.00161 0.00048 -0.00013
Au2 -0.00047 0.00456 -0.00602
Au3 0.00077 0.00070 -0.00204

H12 moved by 0.00569 -0.01388 0.00003
H1 0.00095 0.00082 0.00064
H2 0.00044 -0.00011 0.00092
H3 -0.00137 0.00026 0.00077
H4 0.00159 0.00062 -0.00490
H5 0.00087 -0.00028 0.00066
H6 -0.00059 0.00054 -0.00059
H7 -0.00067 -0.00104 0.00040
H8 0.00066 0.00037 0.00097
H9 0.00034 -0.00021 -0.00131
H10 0.00013 0.00037 -0.00032
H11 -0.00197 0.00055 -0.00009
H12 -0.41796 0.33529 0.10146
N1 0.00006 0.00137 -0.00146
N2 -0.00191 -0.00485 0.00143
N3 0.00252 0.00368 -0.00359
N4 -0.00059 -0.00004 0.00179
N5 -0.00133 0.00378 -0.00180
N6 0.00119 0.00212 -0.00416
O1 0.00208 -0.00139 0.00076
O2 0.00067 -0.00018 -0.00163
O3 0.00046 -0.00252 0.00223
O4 -0.01197 -0.00510 -0.00708
O5 0.00040 0.00042 -0.00007
O6 -0.00153 0.00004 0.00079
O7 0.00016 0.00029 0.00149
O8 0.00293 0.00136 0.00294
O9 -0.00078 -0.00311 0.00017
O10 -0.00023 -0.00161 -0.00029
O11 -0.00047 -0.00043 0.00037
O12 -0.00238 0.00253 0.00146
O13 -0.00116 -0.00126 -0.00090
O14 -0.00081 -0.00036 -0.00094
O15 -0.00096 -0.00267 0.00072
O16 0.00442 0.00226 -0.00402
O17 -0.00664 -0.00404 0.00175
O18 0.00119 0.00048 0.00136
O19 0.00246 0.00081 -0.00146
O20 0.00069 0.00199 -0.00202
O21 0.00351 -0.00150 0.00004
O22 -0.00079 -0.00029 0.00028
O23 0.00024 0.00017 0.00063
O24 -0.00128 -0.00067 0.00355
O25 0.00345 -0.00072 0.00355
O26 0.00022 0.00064 -0.00342
O27 -0.00218 0.00082 0.00190
O28 -0.00027 0.00021 0.00157
O29 0.42287 -0.31726 -0.09403
O30 0.00097 0.00230 -0.00004
K1 0.00022 -0.00138 -0.00007
Zn1 0.00502 -0.01359 0.00310
Zn2 0.00119 0.00088 -0.00853
Zn3 -0.00723 0.00537 0.00174
Zn4 0.00248 -0.00151 0.00002
Zn5 -0.00126 -0.00215 -0.00031
Zn6 -0.00158 0.00283 0.00241
Cs1 -0.00164 0.00083 -0.00019
Cs2 -0.00008 -0.00047 -0.00004
Au1 0.00127 0.00181 -0.00117
Au2 0.00402 -0.00671 0.00415
Au3 -0.00008 -0.00032 -0.00155

H12 moved by -0.00188 -0.00285 0.01461
H1 0.00092 0.00078 0.00085
H2 0.00023 -0.00031 0.00066
H3 -0.00088 -0.00058 -0.00102
H4 -0.00572 0.00058 -0.00242
H5 0.00026 0.00000 0.00057
H6 -0.00035 0.00060 -0.00065
H7 -0.00177 -0.00071 -0.00064
H8 0.00100 0.00045 0.00077
H9 0.00024 0.00018 -0.00102
H10 0.00039 -0.00086 -0.00029
H11 -0.00142 0.00022 -0.00067
H12 0.10316 -0.04998 -0.07828
N1 -0.00059 0.00164 -0.00083
N2 -0.00252 -0.00262 0.00136
N3 0.00278 0.00409 -0.00270
N4 -0.00036 -0.00028 0.00178
N5 0.01042 -0.00015 -0.00102
N6 -0.00016 -0.00133 -0.00518
O1 0.00312 0.00009 0.00151
O2 0.00088 -0.00177 -0.00099
O3 0.00194 -0.00158 0.00069
O4 -0.00112 0.00018 0.01152
O5 0.00403 -0.00291 0.00067
O6 -0.00098 0.00095 0.00137
O7 0.00010 0.00038 0.00139
O8 0.00265 0.00111 0.00235
O9 0.00052 -0.00083 -0.00016
O10 -0.00274 0.00236 0.00129
O11 -0.00026 -0.00072 0.00005
O12 -0.00184 0.00171 0.00142
O13 -0.00347 -0.00200 -0.00008
O14 -0.00013 0.00070 -0.00141
O15 -0.00075 -0.00261 0.00048
O16 0.00414 0.00144 -0.00360
O17 -0.00674 -0.00454 0.00135
O18 0.00128 0.00075 0.00136
O19 0.00244 0.00080 -0.00198
O20 0.00063 -0.00013 -0.00095
O21 -0.00272 -0.00050 -0.00180
O22 -0.00095 -0.00006 -0.00002
O23 0.00060 0.00007 0.00000
O24 -0.00088 0.00071 0.00440
O25 0.00010 -0.00171 0.00069
O26 -0.00050 0.00071 -0.00286
O27 -0.00156 0.00023 0.00222
O28 -0.00065 0.00029 0.00139
O29 -0.09410 0.04756 0.05826
O30 -0.00092 -0.00171 -0.00104
K1 0.00015 0.00006 0.00058
Zn1 0.00396 -0.00344 -0.00129
Zn2 -0.01499 0.00817 0.01004
Zn3 0.00350 0.00287 -0.00082
Zn4 0.00123 -0.00098 0.00071
Zn5 -0.00201 0.00043 0.00117
Zn6 -0.00111 0.00157 0.00264
Cs1 -0.00167 0.00101 0.00027
Cs2 -0.00006 -0.00086 0.00073
Au1 -0.00117 0.00130 -0.00055
Au2 0.00367 -0.00113 -0.00027
Au3 0.00069 0.00031 -0.00196

H12 moved by 0.00188 0.00285 -0.01461
H1 0.00101 0.00117 0.00024
H2 0.00021 -0.00046 0.00056
H3 -0.00167 -0.00046 0.00226
H4 0.00663 -0.00133 0.00266
H5 0.00077 -0.00029 0.00064
H6 -0.00057 0.00057 -0.00076
H7 -0.00040 -0.00063 0.00107
H8 0.00121 0.00060 0.00049
H9 0.00043 -0.00109 -0.00119
H10 -0.00021 0.00023 -0.00073
H11 0.00001 0.00180 -0.00013
H12 -0.09481 0.04568 0.07354
N1 -0.00007 0.00162 -0.00157
N2 -0.00314 -0.00177 0.00154
N3 0.00211 0.00321 -0.00459
N4 -0.00074 -0.00031 0.00182
N5 -0.01041 0.00207 -0.00352
N6 0.00119 0.00244 -0.00299
O1 0.00183 0.00101 0.00048
O2 0.00126 -0.00169 -0.00048
O3 0.00005 -0.00221 0.00172
O4 -0.00095 0.00414 -0.01392
O5 -0.00274 0.00316 -0.00103
O6 -0.00028 0.00025 0.00129
O7 0.00021 0.00039 0.00155
O8 0.00317 0.00168 0.00352
O9 -0.00161 -0.00205 -0.00147
O10 0.00084 -0.00213 -0.00035
O11 -0.00041 -0.00068 0.00056
O12 -0.00149 0.00125 0.00094
O13 0.00041 0.00028 -0.00223
O14 -0.00023 -0.00021 -0.00155
O15 -0.00088 -0.00280 0.00085
O16 0.00447 0.00145 -0.00367
O17 -0.00633 -0.00394 0.00218
O18 0.00125 0.00068 0.00161
O19 0.00220 0.00078 -0.00083
O20 0.00068 -0.00046 -0.00100
O21 0.00807 -0.00042 0.00262
O22 -0.00066 -0.00022 0.00047
O23 0.00019 0.00014 0.00059
O24 -0.00121 -0.00020 0.00216
O25 0.00122 0.00091 0.00356
O26 -0.00081 -0.00160 -0.00193
O27 -0.00022 -0.00240 -0.00113
O28 -0.00055 -0.00011 0.00234
O29 0.08778 -0.04185 -0.05604
O30 0.00030 0.00040 -0.00124
K1 0.00044 -0.00166 0.00078
Zn1 -0.00652 0.00324 0.00348
Zn2 0.01403 -0.00840 -0.01156
Zn3 -0.00396 -0.00212 0.00321
Zn4 0.00109 0.00046 -0.00096
Zn5 -0.00059 -0.00109 0.00071
Zn6 -0.00070 0.00255 0.00071
Cs1 -0.00201 0.00090 -0.00059
Cs2 0.00029 -0.00030 -0.00086
Au1 0.00086 0.00097 -0.00077
Au2 -0.00007 -0.00123 -0.00135
Au3 0.00001 0.00011 -0.00165

N1 moved by 0.01500 -0.00001 -0.00003
H1 -0.00853 -0.01721 0.03302
H2 0.00083 0.00019 0.00124
H3 -0.00071 -0.00036 -0.00136
H4 0.00043 -0.00037 -0.00088
H5 -0.00201 -0.00289 0.00016
H6 -0.00141 0.00018 0.00072
H7 -0.00101 -0.00059 -0.00049
H8 -0.00224 0.00459 0.00086
H9 -0.00153 0.00450 -0.03062
H10 0.00141 -0.00098 0.00007
H11 -0.00051 0.00064 -0.00113
H12 0.00177 -0.00102 -0.00075
N1 -0.69805 0.08352 0.32119
N2 -0.01325 -0.00192 0.01325
N3 0.01044 0.00888 0.00205
N4 0.00237 0.00490 0.00149
N5 0.00185 0.00172 -0.00251
N6 0.00141 0.00051 -0.00753
O1 0.00201 0.00064 0.00251
O2 0.00178 -0.00440 -0.00120
O3 0.00060 0.00426 0.00312
O4 -0.00087 0.00232 0.00022
O5 0.00103 -0.00062 0.00370
O6 0.00067 0.00115 0.00127
O7 0.00407 -0.00059 0.00155
O8 -0.00085 -0.00063 -0.00128
O9 -0.00079 -0.00160 -0.00008
O10 -0.00154 0.00021 0.00116
O11 0.20674 -0.11355 -0.06072
O12 0.00614 -0.00219 -0.00051
O13 -0.00300 -0.00156 0.00015
O14 -0.00146 -0.00074 0.00011
O15 0.18251 0.06564 -0.08328
O16 0.00782 0.00227 -0.00945
O17 -0.01081 -0.00717 0.00079
O18 0.00205 -0.00141 0.00081
O19 0.00077 0.00028 -0.00236
O20 0.00239 0.00171 -0.00238
O21 0.00149 0.00039 0.00096
O22 -0.00189 -0.00029 -0.00021
O23 0.30113 -0.03146 -0.17614
O24 -0.00137 0.00075 0.00581
O25 -0.00227 0.00031 0.00322
O26 -0.00041 -0.00086 -0.00202
O27 -0.00412 -0.00284 0.02378
O28 0.00408 0.01165 -0.01913
O29 -0.00101 0.00167 0.00126
O30 -0.00134 -0.00125 0.00070
K1 0.00708 -0.00080 -0.01070
Zn1 -0.00173 0.00059 -0.00229
Zn2 0.00188 -0.00508 -0.00621
Zn3 0.00058 0.00044 -0.00098
Zn4 -0.00323 0.00158 -0.00566
Zn5 0.00665 0.00350 -0.00253
Zn6 0.00155 -0.00114 0.00444
Cs1 -0.00256 0.00418 0.00195
Cs2 0.00285 -0.01038 0.00521
Au1 0.00012 0.00073 -0.00097
Au2 0.00153 -0.00080 -0.00157
Au3 0.00049 0.00080 -0.00179

N1 moved by -0.01500 0.00001 0.00003
H1 0.01049 0.01938 -0.03215
H2 -0.00039 -0.00095 -0.00001
H3 -0.00182 -0.00067 0.00265
H4 0.00051 -0.00041 0.00115
H5 0.00301 0.00258 0.00104
H6 0.00048 0.00098 -0.00210
H7 -0.00118 -0.00076 0.00093
H8 0.00448 -0.00353 0.00040
H9 0.00218 -0.00526 0.02803
H10 -0.00123 0.00034 -0.00106
H11 -0.00090 0.00138 0.00032
H12 0.00131 -0.00037 -0.00014
N1 0.71366 -0.07514 -0.34454
N2 0.00781 -0.00242 -0.01065
N3 -0.00560 -0.00159 -0.00923
N4 -0.00350 -0.00524 0.00208
N5 -0.00205 0.00006 -0.00203
N6 -0.00035 0.00066 -0.00064
O1 0.00296 0.00044 -0.00054
O2 0.00032 0.00091 -0.00025
O3 0.00142 -0.00801 -0.00072
O4 -0.00097 0.00197 -0.00250
O5 0.00025 0.00088 -0.00409
O6 -0.00189 0.00007 0.00138
O7 -0.00370 0.00123 0.00143
O8 0.00663 0.00346 0.00710
O9 -0.00034 -0.00130 -0.00156
O10 -0.00032 0.00006 -0.00021
O11 -0.20488 0.10141 0.05744
O12 -0.00960 0.00521 0.00294
O13 0.00002 -0.00005 -0.00251
O14 0.00110 0.00121 -0.00305
O15 -0.18532 -0.06897 0.08191
O16 0.00068 0.00058 0.00232
O17 -0.00221 -0.00127 0.00271
O18 0.00054 0.00276 0.00218
O19 0.00392 0.00132 -0.00051
O20 -0.00112 -0.00240 0.00049
O21 0.00398 -0.00129 -0.00013
O22 0.00029 -0.00003 0.00064
O23 -0.31789 0.03504 0.20432
O24 -0.00072 -0.00025 0.00073
O25 0.00351 -0.00115 0.00096
O26 -0.00090 -0.00003 -0.00274
O27 0.00227 0.00059 -0.02216
O28 -0.00530 -0.01171 0.02309
O29 0.00007 0.00091 -0.00350
O30 0.00073 -0.00003 -0.00297
K1 -0.00655 -0.00081 0.01197
Zn1 -0.00079 -0.00064 0.00465
Zn2 -0.00314 0.00501 0.00513
Zn3 -0.00111 0.00023 0.00328
Zn4 0.00551 -0.00210 0.00536
Zn5 -0.00916 -0.00411 0.00447
Zn6 -0.00342 0.00522 -0.00108
Cs1 -0.00109 -0.00232 -0.00231
Cs2 -0.00258 0.00935 -0.00540
Au1 -0.00041 0.00154 -0.00036
Au2 0.00209 -0.00153 -0.00012
Au3 0.00021 -0.00039 -0.00181

N1 moved by -0.00569 0.01388 -0.00003
H1 0.00921 0.05273 -0.04991
H2 0.00080 0.00153 0.00104
H3 -0.00148 -0.00059 0.00142
H4 0.00072 -0.00018 0.00048
H5 0.00039 0.00204 0.00372
H6 -0.00012 -0.00075 0.00004
H7 -0.00080 -0.00007 -0.00046
H8 0.01064 -0.00234 -0.00331
H9 0.00317 -0.00289 0.01475
H10 0.00011 -0.00052 -0.00016
H11 -0.00122 0.00157 -0.00001
H12 0.00124 -0.00039 -0.00032
N1 0.32387 -1.00424 0.02914
N2 0.00183 -0.01303 -0.00652
N3 -0.00803 -0.00506 -0.01252
N4 0.00798 0.00203 0.00286
N5 -0.00751 0.00757 -0.00285
N6 0.00195 0.00441 -0.00550
O1 0.00286 0.00033 0.00039
O2 -0.00303 -0.00178 0.00203
O3 0.00332 -0.00681 -0.00107
O4 -0.00097 0.00156 -0.00127
O5 -0.00039 0.00059 0.00056
O6 -0.00118 0.00112 0.00083
O7 -0.00430 -0.00001 -0.00156
O8 0.01010 0.00238 0.00953
O9 -0.00082 -0.00425 -0.00081
O10 0.00169 -0.00511 0.00156
O11 -0.17592 0.38328 0.05807
O12 -0.00606 0.00644 0.00111
O13 -0.00122 -0.00273 -0.00214
O14 -0.00111 -0.00124 0.00009
O15 0.00115 0.39799 -0.15465
O16 0.00251 0.00387 0.00114
O17 -0.00100 0.00094 0.00273
O18 -0.00216 0.00109 -0.00066
O19 0.00405 0.00128 0.00149
O20 0.00127 0.00527 0.00069
O21 0.00774 -0.00316 -0.00119
O22 -0.00324 -0.00092 0.00156
O23 -0.14699 0.18747 0.08337
O24 -0.00152 -0.00049 0.00331
O25 0.00160 -0.00018 0.00190
O26 -0.00053 0.00001 0.00037
O27 0.00003 -0.00006 -0.01246
O28 -0.00658 -0.02746 0.03421
O29 -0.00010 0.00054 -0.00157
O30 0.00051 0.00011 -0.00055
K1 -0.00191 -0.01125 0.00821
Zn1 -0.00152 0.00080 -0.00116
Zn2 -0.00189 0.00215 0.00110
Zn3 -0.00042 0.00053 0.00132
Zn4 0.00378 -0.00279 -0.00004
Zn5 -0.00634 -0.00371 0.00116
Zn6 -0.00825 0.00883 -0.00644
Cs1 0.00514 0.00608 0.00131
Cs2 -0.01283 0.01689 -0.00053
Au1 -0.00023 0.00141 -0.00046
Au2 0.00185 -0.00053 -0.00161
Au3 0.00013 -0.00024 -0.00176

N1 moved by 0.00569 -0.01388 0.00003
H1 -0.00730 -0.05162 0.05170
H2 -0.00036 -0.00231 0.00017
H3 -0.00104 -0.00044 -0.00015
H4 0.00022 -0.00061 -0.00022
H5 0.00065 -0.00233 -0.00250
H6 -0.00081 0.00192 -0.00148
H7 -0.00138 -0.00128 0.00090
H8 -0.00864 0.00345 0.00463
H9 -0.00252 0.00206 -0.01727
H10 0.00007 -0.00014 -0.00085
H11 -0.00018 0.00044 -0.00080
H12 0.00183 -0.00100 -0.00058
N1 -0.35632 1.04168 -0.00547
N2 -0.00758 0.00856 0.00950
N3 0.01308 0.01244 0.00532
N4 -0.00905 -0.00283 0.00082
N5 0.00737 -0.00570 -0.00171
N6 -0.00092 -0.00331 -0.00266
O1 0.00209 0.00076 0.00159
O2 0.00523 -0.00173 -0.00349
O3 -0.00132 0.00306 0.00341
O4 -0.00087 0.00274 -0.00100
O5 0.00168 -0.00033 -0.00094
O6 -0.00006 0.00010 0.00186
O7 0.00465 0.00089 0.00450
O8 -0.00442 0.00040 -0.00375
O9 -0.00028 0.00139 -0.00081
O10 -0.00356 0.00533 -0.00057
O11 0.20220 -0.44299 -0.07047
O12 0.00275 -0.00352 0.00125
O13 -0.00181 0.00106 -0.00021
O14 0.00076 0.00173 -0.00305
O15 0.00661 -0.37875 0.13711
O16 0.00612 -0.00095 -0.00851
O17 -0.01214 -0.00945 0.00079
O18 0.00462 0.00039 0.00360
O19 0.00053 0.00028 -0.00429
O20 0.00006 -0.00582 -0.00263
O21 -0.00232 0.00226 0.00205
O22 0.00170 0.00070 -0.00117
O23 0.14335 -0.18731 -0.07729
O24 -0.00058 0.00101 0.00323
O25 -0.00036 -0.00062 0.00234
O26 -0.00079 -0.00090 -0.00517
O27 -0.00183 -0.00214 0.01393
O28 0.00549 0.02773 -0.03074
O29 -0.00084 0.00204 -0.00065
O30 -0.00112 -0.00140 -0.00170
K1 0.00257 0.00971 -0.00698
Zn1 -0.00102 -0.00086 0.00350
Zn2 0.00058 -0.00225 -0.00217
Zn3 -0.00010 0.00013 0.00094
Zn4 -0.00150 0.00230 -0.00027
Zn5 0.00383 0.00314 0.00063
Zn6 0.00657 -0.00475 0.00991
Cs1 -0.00885 -0.00415 -0.00164
Cs2 0.01294 -0.01795 0.00036
Au1 -0.00006 0.00085 -0.00088
Au2 0.00177 -0.00179 -0.00008
Au3 0.00057 0.00066 -0.00185

N1 moved by -0.00188 -0.00285 0.01461
H1 0.01477 -0.00357 -0.02252
H2 -0.00046 -0.00136 -0.00004
H3 -0.00191 -0.00070 0.00325
H4 0.00028 -0.00044 0.00160
H5 0.00313 0.00311 0.00038
H6 0.00109 0.00152 -0.00071
H7 -0.00129 -0.00122 0.00164
H8 0.00086 -0.00433 0.00283
H9 -0.00386 -0.00290 0.02648
H10 -0.00154 0.00072 -0.00086
H11 -0.00062 0.00122 0.00044
H12 0.00150 -0.00043 0.00000
N1 0.40665 0.32540 -0.91778
N2 0.01113 -0.00348 0.00230
N3 -0.00371 -0.00157 -0.00922
N4 -0.00465 0.00220 0.00024
N5 0.00194 -0.00383 -0.00173
N6 -0.00155 -0.00206 0.00225
O1 0.00299 0.00033 -0.00106
O2 0.00173 0.00165 -0.00238
O3 0.00081 -0.00750 -0.00084
O4 -0.00100 0.00219 -0.00347
O5 0.00111 0.00118 -0.00615
O6 -0.00188 -0.00029 0.00010
O7 0.00055 -0.00081 0.00731
O8 0.00666 0.00384 0.00728
O9 0.00006 0.00056 -0.00199
O10 -0.00176 0.00282 -0.00110
O11 -0.05677 -0.02975 0.18076
O12 -0.00959 0.00423 0.00065
O13 0.00015 0.00082 -0.00251
O14 0.00240 0.00276 -0.00497
O15 -0.11440 -0.26650 0.32879
O16 0.00284 0.00085 0.00115
O17 -0.00201 -0.00131 0.00277
O18 0.00289 -0.00124 0.00373
O19 0.00311 0.00186 -0.00098
O20 -0.00135 -0.00185 -0.00218
O21 0.00084 -0.00012 0.00095
O22 -0.00144 -0.00196 0.00094
O23 -0.24086 -0.01641 0.38263
O24 -0.00044 0.00011 -0.00079
O25 0.00381 -0.00136 -0.00071
O26 -0.00095 -0.00031 -0.00477
O27 0.00327 -0.00112 -0.01636
O28 -0.00663 -0.00311 0.01702
O29 0.00002 0.00155 -0.00470
O30 0.00033 -0.00012 -0.00510
K1 -0.00989 0.00519 0.01225
Zn1 -0.00116 -0.00227 0.00868
Zn2 -0.00283 0.00479 0.00701
Zn3 -0.00109 -0.00025 0.00519
Zn4 0.00450 -0.00154 0.00802
Zn5 -0.00906 -0.00401 0.00807
Zn6 -0.00050 0.00271 0.00265
Cs1 -0.00350 -0.00341 -0.00466
Cs2 0.00538 0.00001 -0.00902
Au1 -0.00073 0.00198 0.00000
Au2 0.00227 -0.00223 0.00104
Au3 0.00038 -0.00023 -0.00174

N1 moved by 0.00188 0.00285 -0.01461
H1 -0.01280 0.00539 0.02325
H2 0.00089 0.00059 0.00123
H3 -0.00062 -0.00034 -0.00195
H4 0.00066 -0.00035 -0.00133
H5 -0.00208 -0.00337 0.00080
H6 -0.00199 -0.00035 -0.00074
H7 -0.00088 -0.00011 -0.00120
H8 0.00134 0.00534 -0.00159
H9 0.00460 0.00199 -0.02841
H10 0.00173 -0.00138 -0.00018
H11 -0.00078 0.00080 -0.00125
H12 0.00157 -0.00096 -0.00090
N1 -0.38611 -0.36096 0.90384
N2 -0.01705 -0.00095 0.00069
N3 0.00856 0.00880 0.00175
N4 0.00354 -0.00276 0.00343
N5 -0.00219 0.00569 -0.00282
N6 0.00259 0.00324 -0.01034
O1 0.00197 0.00075 0.00302
O2 0.00042 -0.00512 0.00099
O3 0.00120 0.00365 0.00326
O4 -0.00084 0.00210 0.00119
O5 0.00015 -0.00093 0.00577
O6 0.00059 0.00149 0.00259
O7 -0.00022 0.00156 -0.00433
O8 -0.00079 -0.00104 -0.00132
O9 -0.00118 -0.00347 0.00032
O10 -0.00008 -0.00262 0.00205
O11 0.05643 0.02816 -0.18012
O12 0.00640 -0.00130 0.00168
O13 -0.00315 -0.00246 0.00014
O14 -0.00276 -0.00229 0.00199
O15 0.12579 0.29710 -0.34873
O16 0.00579 0.00206 -0.00850
O17 -0.01103 -0.00713 0.00080
O18 -0.00037 0.00267 -0.00074
O19 0.00148 -0.00029 -0.00172
O20 0.00271 0.00132 0.00022
O21 0.00464 -0.00079 -0.00014
O22 -0.00015 0.00167 -0.00051
O23 0.20698 0.01986 -0.34932
O24 -0.00165 0.00037 0.00727
O25 -0.00252 0.00053 0.00499
O26 -0.00039 -0.00055 0.00001
O27 -0.00505 -0.00107 0.01741
O28 0.00540 0.00324 -0.01304
O29 -0.00093 0.00101 0.00245
O30 -0.00090 -0.00116 0.00285
K1 0.01065 -0.00690 -0.01091
Zn1 -0.00142 0.00224 -0.00636
Zn2 0.00146 -0.00472 -0.00806
Zn3 0.00058 0.00092 -0.00291
Zn4 -0.00207 0.00098 -0.00824
Zn5 0.00634 0.00337 -0.00633
Zn6 -0.00127 0.00143 0.00065
Cs1 -0.00014 0.00535 0.00437
Cs2 -0.00519 -0.00111 0.00891
Au1 0.00043 0.00029 -0.00133
Au2 0.00136 -0.00009 -0.00274
Au3 0.00031 0.00063 -0.00186

N2 moved by 0.01500 -0.00001 -0.00003
H1 0.00063 0.00012 0.00079
H2 -0.00010 -0.00068 -0.00030
H3 -0.00204 -0.00024 0.00346
H4 0.00091 -0.00408 -0.00013
H5 0.00061 -0.00012 -0.00007
H6 -0.00050 0.00074 -0.00201
H7 -0.00147 -0.00015 0.00122
H8 0.00195 0.00070 -0.00045
H9 0.00040 -0.00050 -0.00204
H10 0.00002 -0.00051 -0.00148
H11 -0.00107 0.00067 -0.00023
H12 0.00253 -0.00132 -0.00012
N1 -0.01091 0.00240 0.01223
N2 -0.80559 0.13390 0.40357
N3 0.00599 0.00439 -0.00802
N4 0.00178 0.00077 0.00139
N5 0.00380 0.00107 -0.00383
N6 -0.00376 -0.00849 0.00461
O1 0.00394 0.00216 -0.00010
O2 0.00119 -0.00235 0.00139
O3 0.00114 -0.00201 0.00333
O4 -0.00109 0.00449 -0.00043
O5 -0.00199 -0.00393 0.00112
O6 -0.00080 0.00065 0.00232
O7 -0.00046 -0.00066 0.00222
O8 0.00245 0.00204 0.00478
O9 0.00227 0.00244 -0.00208
O10 -0.00074 0.00073 0.00082
O11 -0.00023 -0.00171 -0.00444
O12 0.33516 -0.18356 -0.15297
O13 -0.00378 -0.00257 -0.00272
O14 -0.00031 0.00518 -0.00742
O15 0.00307 -0.00193 -0.00217
O16 0.31091 0.06165 -0.21482
O17 -0.00812 -0.00539 0.00364
O18 0.00057 0.00097 0.00231
O19 0.00052 -0.00005 0.00223
O20 0.15538 -0.02816 -0.03615
O21 -0.00002 0.00030 0.00066
O22 -0.00210 -0.00061 0.00177
O23 0.00973 0.00051 -0.00370
O24 -0.00016 0.00083 -0.00064
O25 0.00029 -0.00051 0.00415
O26 -0.00017 -0.00006 -0.00074
O27 -0.00070 -0.00132 0.00218
O28 -0.00087 0.00102 0.00347
O29 -0.00010 0.00193 -0.00364
O30 -0.00024 -0.00407 -0.00136
K1 0.01361 -0.00139 0.00331
Zn1 -0.00527 0.02387 -0.00136
Zn2 -0.00092 0.00061 -0.00164
Zn3 -0.00118 0.00022 0.00134
Zn4 0.00207 0.00033 -0.00257
Zn5 -0.00155 0.00004 -0.00265
Zn6 -0.00092 0.00176 -0.00157
Cs1 -0.00426 0.00624 0.00069
Cs2 -0.00185 -0.00760 -0.00412
Au1 -0.00008 0.00027 -0.00104
Au2 0.00178 -0.00066 -0.00252
Au3 0.00061 0.00168 0.00051

N2 moved by -0.01500 0.00001 0.00003
H1 0.00129 0.00180 0.00033
H2 0.00054 -0.00009 0.00151
H3 -0.00047 -0.00079 -0.00220
H4 0.00002 0.00334 0.00038
H5 0.00040 -0.00016 0.00127
H6 -0.00042 0.00042 0.00059
H7 -0.00072 -0.00117 -0.00077
H8 0.00027 0.00035 0.00171
H9 0.00027 -0.00041 -0.00016
H10 0.00017 -0.00013 0.00047
H11 -0.00033 0.00134 -0.00059
H12 0.00054 -0.00009 -0.00078
N1 0.01014 0.00077 -0.01432
N2 0.79471 -0.10942 -0.40704
N3 -0.00108 0.00293 0.00076
N4 -0.00286 -0.00132 0.00221
N5 -0.00408 0.00066 -0.00067
N6 0.00495 0.00983 -0.01290
O1 0.00099 -0.00111 0.00208
O2 0.00094 -0.00114 -0.00283
O3 0.00089 -0.00178 -0.00093
O4 -0.00076 -0.00022 -0.00186
O5 0.00327 0.00411 -0.00143
O6 -0.00047 0.00056 0.00036
O7 0.00076 0.00141 0.00071
O8 0.00336 0.00075 0.00107
O9 -0.00347 -0.00539 0.00045
O10 -0.00111 -0.00044 0.00014
O11 -0.00044 0.00034 0.00495
O12 -0.32094 0.16404 0.13663
O13 0.00082 0.00102 0.00037
O14 -0.00007 -0.00485 0.00458
O15 -0.00461 -0.00343 0.00340
O16 -0.31486 -0.06609 0.23222
O17 -0.00496 -0.00310 -0.00012
O18 0.00196 0.00045 0.00066
O19 0.00411 0.00163 -0.00503
O20 -0.15381 0.02842 0.03434
O21 0.00551 -0.00115 0.00017
O22 0.00049 0.00033 -0.00132
O23 -0.00882 -0.00028 0.00417
O24 -0.00197 -0.00034 0.00721
O25 0.00098 -0.00031 0.00005
O26 -0.00116 -0.00080 -0.00402
O27 -0.00106 -0.00086 -0.00106
O28 -0.00033 -0.00082 0.00026
O29 -0.00078 0.00070 0.00133
O30 -0.00041 0.00280 -0.00112
K1 -0.01289 -0.00024 -0.00191
Zn1 0.00227 -0.02385 0.00375
Zn2 -0.00042 -0.00061 0.00061
Zn3 0.00072 0.00043 0.00095
Zn4 0.00027 -0.00086 0.00225
Zn5 -0.00108 -0.00066 0.00454
Zn6 -0.00088 0.00232 0.00491
Cs1 0.00059 -0.00435 -0.00098
Cs2 0.00212 0.00642 0.00394
Au1 -0.00021 0.00201 -0.00029
Au2 0.00184 -0.00166 0.00084
Au3 0.00023 -0.00123 -0.00382

N2 moved by -0.00569 0.01388 -0.00003
H1 0.00111 0.00335 -0.00177
H2 0.00023 -0.00022 0.00053
H3 0.00058 0.00029 0.00051
H4 -0.00016 0.00433 0.00044
H5 0.00101 -0.00032 0.00071
H6 -0.00044 0.00061 -0.00114
H7 0.00047 -0.00002 -0.00053
H8 0.00106 0.00037 0.00054
H9 0.00027 -0.00034 -0.00238
H10 -0.00027 -0.00036 -0.00050
H11 -0.00054 0.00138 -0.00033
H12 -0.00049 0.00153 -0.00080
N1 0.00380 -0.00925 -0.00946
N2 0.39588 -0.92298 -0.04400
N3 0.00264 0.00391 -0.00424
N4 -0.00175 -0.00089 0.00204
N5 0.00002 0.01600 -0.00526
N6 -0.00393 0.00988 0.00167
O1 0.00140 -0.00051 0.00052
O2 0.00067 -0.00096 -0.00009
O3 0.00009 -0.00232 0.00040
O4 0.00006 -0.00215 -0.00102
O5 -0.00465 0.00734 0.00276
O6 -0.00006 0.00031 0.00213
O7 0.00066 0.00098 0.00185
O8 0.00287 0.00090 0.00299
O9 0.00121 -0.00572 -0.00129
O10 -0.00198 -0.01020 -0.00076
O11 -0.00054 0.00568 0.00652
O12 -0.26673 0.37199 0.12931
O13 -0.00466 -0.00840 0.00115
O14 0.00072 -0.00119 -0.00138
O15 -0.00209 0.00162 0.00197
O16 -0.05313 0.17833 -0.01708
O17 -0.00675 -0.00424 0.00227
O18 0.00149 0.00040 0.00167
O19 0.00230 0.00097 -0.00123
O20 -0.09233 0.36163 -0.05021
O21 0.00278 -0.00478 0.00044
O22 0.00025 -0.00007 -0.00006
O23 -0.00275 0.00167 0.00256
O24 0.00275 -0.00453 0.00037
O25 0.00134 -0.00142 0.00332
O26 -0.00130 -0.00005 -0.00273
O27 -0.00184 -0.00077 0.00197
O28 -0.00026 -0.00214 0.00257
O29 -0.00268 -0.00376 0.00592
O30 0.00329 0.00685 0.01435
K1 -0.01146 -0.00289 -0.00025
Zn1 0.03164 -0.00699 -0.04343
Zn2 0.00065 -0.00016 -0.00348
Zn3 -0.00277 0.00425 -0.00382
Zn4 0.00124 -0.00184 -0.00142
Zn5 -0.00044 -0.00142 -0.00266
Zn6 -0.00066 0.00355 0.00257
Cs1 0.00178 0.01041 -0.00583
Cs2 -0.00186 0.00596 0.01362
Au1 -0.00026 0.00248 -0.00029
Au2 0.00168 -0.00080 -0.00031
Au3 0.00082 -0.00521 0.00010

N2 moved by 0.00569 -0.01388 0.00003
H1 0.00082 -0.00139 0.00287
H2 0.00021 -0.00055 0.00069
H3 -0.00311 -0.00130 0.00077
H4 0.00112 -0.00514 -0.00022
H5 0.00000 0.00004 0.00049
H6 -0.00048 0.00056 -0.00029
H7 -0.00266 -0.00130 0.00099
H8 0.00115 0.00068 0.00072
H9 0.00040 -0.00056 0.00015
H10 0.00045 -0.00029 -0.00052
H11 -0.00086 0.00064 -0.00048
H12 0.00357 -0.00293 -0.00009
N1 -0.00456 0.01278 0.00715
N2 -0.43400 0.90189 0.08849
N3 0.00229 0.00342 -0.00306
N4 0.00065 0.00028 0.00156
N5 -0.00015 -0.01411 0.00068
N6 0.00487 -0.00881 -0.00988
O1 0.00354 0.00156 0.00144
O2 0.00147 -0.00253 -0.00135
O3 0.00192 -0.00148 0.00198
O4 -0.00191 0.00644 -0.00121
O5 0.00599 -0.00709 -0.00317
O6 -0.00119 0.00091 0.00055
O7 -0.00034 -0.00020 0.00110
O8 0.00295 0.00187 0.00287
O9 -0.00229 0.00296 -0.00032
O10 0.00011 0.01040 0.00176
O11 -0.00014 -0.00720 -0.00603
O12 0.29761 -0.39966 -0.15212
O13 0.00163 0.00670 -0.00351
O14 -0.00106 0.00169 -0.00156
O15 0.00048 -0.00711 -0.00063
O16 0.06310 -0.17466 0.00803
O17 -0.00632 -0.00427 0.00127
O18 0.00104 0.00104 0.00130
O19 0.00231 0.00061 -0.00157
O20 0.09024 -0.31616 0.03368
O21 0.00262 0.00387 0.00041
O22 -0.00184 -0.00019 0.00050
O23 0.00360 -0.00148 -0.00198
O24 -0.00483 0.00505 0.00619
O25 -0.00007 0.00061 0.00091
O26 -0.00004 -0.00082 -0.00204
O27 0.00006 -0.00140 -0.00083
O28 -0.00094 0.00230 0.00115
O29 0.00178 0.00637 -0.00820
O30 -0.00389 -0.00806 -0.01665
K1 0.01222 0.00132 0.00166
Zn1 -0.03402 0.00719 0.04545
Zn2 -0.00198 0.00015 0.00243
Zn3 0.00229 -0.00360 0.00609
Zn4 0.00109 0.00130 0.00112
Zn5 -0.00217 0.00078 0.00450
Zn6 -0.00112 0.00056 0.00078
Cs1 -0.00555 -0.00846 0.00558
Cs2 0.00212 -0.00710 -0.01364
Au1 -0.00004 -0.00019 -0.00103
Au2 0.00194 -0.00149 -0.00137
Au3 -0.00005 0.00561 -0.00353

N2 moved by -0.00188 -0.00285 0.01461
H1 0.00099 -0.00095 0.00320
H2 0.00070 0.00010 0.00204
H3 -0.00087 -0.00082 -0.00219
H4 0.00038 0.00144 0.00047
H5 0.00001 0.00014 0.00174
H6 -0.00036 0.00030 0.00177
H7 -0.00151 -0.00153 -0.00090
H8 -0.00059 0.00032 0.00245
H9 0.00027 -0.00062 0.00232
H10 0.00042 -0.00012 0.00090
H11 -0.00024 0.00114 -0.00048
H12 0.00161 -0.00106 -0.00055
N1 0.01276 0.00006 -0.00067
N2 0.48334 0.25667 -0.92949
N3 -0.00211 0.00282 0.00352
N4 -0.00249 -0.00050 0.00207
N5 -0.00593 -0.00932 0.00213
N6 0.00903 0.00480 -0.01884
O1 0.00159 -0.00081 0.00182
O2 0.00150 -0.00113 -0.00468
O3 0.00144 -0.00165 -0.00176
O4 -0.00135 0.00161 -0.00223
O5 0.00829 0.00136 -0.00422
O6 -0.00066 0.00063 -0.00099
O7 0.00038 0.00094 -0.00013
O8 0.00327 0.00072 -0.00005
O9 -0.00483 -0.00350 0.00151
O10 0.00112 0.00655 0.00199
O11 -0.00151 0.00043 0.00072
O12 -0.14660 0.04932 0.23387
O13 0.00363 0.00634 -0.00061
O14 -0.00093 -0.00503 0.00660
O15 -0.00213 -0.00197 0.00361
O16 -0.29073 -0.15986 0.47075
O17 -0.00454 -0.00287 -0.00131
O18 0.00204 0.00022 0.00009
O19 0.00462 0.00186 -0.00671
O20 -0.04129 -0.12258 0.18192
O21 0.00644 0.00161 0.00070
O22 0.00004 0.00028 -0.00158
O23 -0.00773 -0.00006 -0.00003
O24 -0.00365 0.00292 0.01025
O25 0.00077 0.00014 -0.00170
O26 -0.00081 -0.00114 -0.00498
O27 -0.00051 -0.00099 -0.00378
O28 -0.00017 0.00126 -0.00202
O29 0.00002 0.00362 -0.00296
O30 -0.00328 -0.00013 -0.00959
K1 -0.00833 -0.00016 -0.00425
Zn1 -0.01682 -0.03138 0.03614
Zn2 -0.00115 -0.00042 0.00372
Zn3 0.00216 -0.00194 0.00408
Zn4 0.00003 -0.00016 0.00494
Zn5 -0.00189 -0.00047 0.00852
Zn6 -0.00069 0.00138 0.00632
Cs1 -0.00118 -0.01200 0.00090
Cs2 0.00136 0.01072 0.00010
Au1 -0.00056 0.00189 -0.00010
Au2 0.00193 -0.00218 0.00142
Au3 0.00528 0.00381 0.00428

N2 moved by 0.00188 0.00285 -0.01461
H1 0.00094 0.00289 -0.00209
H2 -0.00026 -0.00087 -0.00081
H3 -0.00166 -0.00020 0.00352
H4 0.00055 -0.00220 -0.00016
H5 0.00100 -0.00042 -0.00053
H6 -0.00055 0.00087 -0.00317
H7 -0.00069 0.00019 0.00137
H8 0.00281 0.00072 -0.00118
H9 0.00040 -0.00029 -0.00450
H10 -0.00024 -0.00053 -0.00191
H11 -0.00117 0.00087 -0.00032
H12 0.00146 -0.00034 -0.00033
N1 -0.01305 0.00318 -0.00185
N2 -0.45774 -0.24909 0.89548
N3 0.00693 0.00444 -0.01082
N4 0.00139 -0.00008 0.00154
N5 0.00566 0.01109 -0.00666
N6 -0.00793 -0.00362 0.01066
O1 0.00338 0.00189 0.00012
O2 0.00064 -0.00233 0.00321
O3 0.00058 -0.00214 0.00413
O4 -0.00050 0.00267 -0.00010
O5 -0.00698 -0.00111 0.00373
O6 -0.00059 0.00058 0.00364
O7 -0.00007 -0.00018 0.00305
O8 0.00257 0.00209 0.00593
O9 0.00367 0.00061 -0.00314
O10 -0.00291 -0.00628 -0.00097
O11 0.00080 -0.00180 -0.00008
O12 0.15274 -0.05427 -0.23483
O13 -0.00658 -0.00795 -0.00178
O14 0.00057 0.00549 -0.00953
O15 0.00045 -0.00345 -0.00219
O16 0.25787 0.14402 -0.43411
O17 -0.00847 -0.00557 0.00483
O18 0.00050 0.00121 0.00288
O19 0.00004 -0.00026 0.00390
O20 0.04287 0.13588 -0.18748
O21 -0.00096 -0.00249 0.00016
O22 -0.00163 -0.00056 0.00202
O23 0.00827 0.00026 0.00067
O24 0.00155 -0.00241 -0.00374
O25 0.00049 -0.00099 0.00589
O26 -0.00051 0.00026 0.00017
O27 -0.00128 -0.00119 0.00486
O28 -0.00104 -0.00108 0.00573
O29 -0.00092 -0.00100 0.00061
O30 0.00273 -0.00115 0.00741
K1 0.00887 -0.00145 0.00559
Zn1 0.01463 0.03206 -0.03392
Zn2 -0.00017 0.00042 -0.00471
Zn3 -0.00270 0.00264 -0.00172
Zn4 0.00231 -0.00036 -0.00515
Zn5 -0.00071 -0.00016 -0.00664
Zn6 -0.00111 0.00271 -0.00293
Cs1 -0.00253 0.01377 -0.00127
Cs2 -0.00109 -0.01175 -0.00036
Au1 0.00026 0.00039 -0.00121
Au2 0.00171 -0.00016 -0.00305
Au3 -0.00462 -0.00343 -0.00783

N3 moved by 0.01500 -0.00001 -0.00003
H1 0.00549 0.00039 0.00228
H2 0.00032 -0.00906 0.00354
H3 -0.00127 -0.00052 0.00098
H4 0.00007 -0.00029 0.00023
H5 -0.00115 0.00192 0.00049
H6 -0.00009 -0.00240 -0.00112
H7 -0.00134 -0.00051 0.00032
H8 0.00891 0.00035 -0.00331
H9 0.00206 -0.00022 -0.00155
H10 -0.00119 0.00525 0.00066
H11 -0.00053 0.00125 -0.00081
H12 0.00212 -0.00055 0.00000
N1 0.00767 -0.00642 -0.00807
N2 0.00071 -0.00054 -0.00246
N3 -0.93274 -0.35537 -0.02791
N4 -0.00950 -0.00175 0.00472
N5 -0.00213 0.00174 -0.00008
N6 0.00055 -0.00027 -0.00576
O1 0.00286 0.00043 0.00092
O2 -0.00854 0.01221 -0.01063
O3 -0.00124 -0.01108 0.00455
O4 -0.00032 0.00240 -0.00323
O5 0.00019 0.00025 -0.00032
O6 -0.00075 0.00304 0.00247
O7 0.00415 0.00223 -0.00028
O8 0.26569 0.11942 0.14850
O9 -0.00115 -0.00043 -0.00020
O10 -0.00032 0.00007 -0.00010
O11 -0.00592 0.00475 0.00000
O12 -0.00347 0.00224 0.00317
O13 -0.00066 -0.00104 -0.00159
O14 -0.00035 0.00046 -0.00073
O15 -0.00176 -0.00143 0.00202
O16 0.00235 -0.00002 -0.00103
O17 0.42490 0.19577 -0.05429
O18 0.00580 0.00076 0.00160
O19 0.20351 0.03471 -0.07453
O20 -0.00010 -0.00234 0.00007
O21 0.00421 -0.00108 -0.00096
O22 0.00564 -0.00028 -0.00101
O23 -0.00547 0.00083 0.00468
O24 -0.00075 0.00067 0.00442
O25 0.00008 -0.01257 -0.00903
O26 -0.00229 0.00056 -0.00105
O27 -0.00571 -0.00257 -0.00130
O28 -0.01117 -0.00058 0.00326
O29 -0.00153 0.00102 -0.00264
O30 0.00201 0.00203 -0.00302
K1 0.00057 -0.00241 0.00214
Zn1 -0.00061 0.00010 0.00158
Zn2 0.00501 0.00510 -0.00070
Zn3 -0.00378 -0.00255 0.00332
Zn4 0.00392 -0.00173 -0.00038
Zn5 0.01707 0.00344 0.04819
Zn6 0.02512 0.01897 -0.02124
Cs1 0.00044 -0.00546 -0.00777
Cs2 0.00399 0.00461 0.00082
Au1 -0.00044 0.00119 -0.00059
Au2 0.00164 -0.00276 0.00387
Au3 -0.00086 -0.00193 -0.00108

N3 moved by -0.01500 0.00001 0.00003
H1 -0.00363 0.00159 -0.00122
H2 0.00003 0.00817 -0.00232
H3 -0.00126 -0.00051 0.00030
H4 0.00086 -0.00050 0.00003
H5 0.00216 -0.00215 0.00070
H6 -0.00080 0.00356 -0.00032
H7 -0.00084 -0.00083 0.00012
H8 -0.00670 0.00070 0.00461
H9 -0.00139 -0.00067 -0.00065
H10 0.00136 -0.00591 -0.00173
H11 -0.00086 0.00077 -0.00002
H12 0.00096 -0.00085 -0.00090
N1 -0.00831 0.00981 0.00563
N2 -0.00636 -0.00380 0.00531
N3 0.90173 0.34285 0.02962
N4 0.00836 0.00117 -0.00111
N5 0.00193 0.00010 -0.00444
N6 0.00047 0.00137 -0.00239
O1 0.00210 0.00065 0.00106
O2 0.01068 -0.01550 0.00901
O3 0.00319 0.00715 -0.00212
O4 -0.00151 0.00189 0.00095
O5 0.00108 0.00001 -0.00007
O6 -0.00053 -0.00181 0.00022
O7 -0.00386 -0.00148 0.00321
O8 -0.26409 -0.12630 -0.15490
O9 0.00003 -0.00243 -0.00143
O10 -0.00154 0.00017 0.00106
O11 0.00530 -0.00625 0.00062
O12 0.00014 0.00072 -0.00079
O13 -0.00234 -0.00062 -0.00076
O14 -0.00001 0.00004 -0.00223
O15 0.00011 -0.00405 -0.00066
O16 0.00625 0.00288 -0.00621
O17 -0.39521 -0.17256 0.05127
O18 -0.00321 0.00064 0.00139
O19 -0.20187 -0.03500 0.08054
O20 0.00140 0.00170 -0.00201
O21 0.00125 0.00017 0.00178
O22 -0.00719 0.00001 0.00146
O23 0.00622 -0.00066 -0.00407
O24 -0.00133 -0.00016 0.00211
O25 0.00121 0.01170 0.01326
O26 0.00085 -0.00143 -0.00368
O27 0.00391 0.00036 0.00240
O28 0.01004 0.00078 0.00042
O29 0.00059 0.00154 0.00040
O30 -0.00253 -0.00328 0.00077
K1 0.00005 0.00081 -0.00075
Zn1 -0.00194 -0.00015 0.00077
Zn2 -0.00631 -0.00505 -0.00036
Zn3 0.00323 0.00317 -0.00105
Zn4 -0.00154 0.00118 0.00013
Zn5 -0.01946 -0.00385 -0.04556
Zn6 -0.02673 -0.01519 0.02504
Cs1 -0.00410 0.00726 0.00733
Cs2 -0.00374 -0.00577 -0.00095
Au1 0.00014 0.00109 -0.00074
Au2 0.00199 0.00041 -0.00549
Au3 0.00154 0.00233 -0.00256

N3 moved by -0.00569 0.01388 -0.00003
H1 0.00241 0.00079 -0.00080
H2 -0.00348 -0.00023 -0.00159
H3 -0.00168 -0.00065 0.00224
H4 0.00039 -0.00043 0.00057
H5 0.00101 0.00091 -0.00055
H6 -0.00114 0.00076 0.00016
H7 -0.00119 -0.00056 0.00051
H8 0.00273 0.00061 -0.00031
H9 0.00044 -0.00029 -0.00175
H10 0.00064 0.00084 -0.00089
H11 -0.00096 0.00082 -0.00012
H12 0.00169 -0.00064 -0.00013
N1 0.00144 -0.00207 -0.00419
N2 -0.00350 -0.00228 0.00233
N3 0.02816 -0.46080 -0.13962
N4 -0.00429 0.00915 0.00158
N5 -0.00177 0.00201 -0.00124
N6 0.00051 0.00123 -0.00236
O1 0.00288 0.00113 0.00012
O2 -0.00201 0.00278 -0.00345
O3 0.00068 -0.00119 0.00329
O4 -0.00077 0.00215 -0.00203
O5 0.00058 0.00007 -0.00100
O6 -0.00093 0.00169 0.00182
O7 0.00047 -0.00515 0.00187
O8 0.01572 0.18646 0.10672
O9 -0.00076 -0.00185 -0.00150
O10 -0.00057 -0.00038 0.00011
O11 -0.00282 0.00232 0.00085
O12 -0.00167 0.00127 0.00053
O13 -0.00110 -0.00088 -0.00268
O14 0.00008 0.00032 -0.00215
O15 -0.00098 -0.00184 0.00099
O16 0.00466 0.00170 -0.00408
O17 0.00168 0.14915 0.00231
O18 0.00483 -0.00387 0.00244
O19 -0.03790 0.12328 0.03398
O20 0.00062 -0.00021 -0.00157
O21 0.00381 -0.00096 -0.00078
O22 0.00069 -0.00208 0.00049
O23 -0.00158 0.00071 0.00284
O24 -0.00081 -0.00022 0.00208
O25 -0.00039 -0.00231 0.00179
O26 0.00075 -0.00074 -0.00335
O27 -0.00180 -0.00142 0.00058
O28 -0.00234 -0.00005 0.00424
O29 -0.00070 0.00104 -0.00200
O30 -0.00063 -0.00132 -0.00211
K1 0.00061 -0.00212 0.00208
Zn1 -0.00064 0.00043 0.00256
Zn2 0.00034 0.00081 -0.00043
Zn3 -0.00120 0.00052 0.00227
Zn4 0.00152 0.00001 0.00023
Zn5 0.00305 -0.00088 0.00702
Zn6 -0.00162 -0.00006 -0.00762
Cs1 -0.00637 0.00144 0.00295
Cs2 0.00140 0.00139 0.00030
Au1 0.00004 0.00092 -0.00085
Au2 0.00164 -0.00128 0.00041
Au3 0.00010 0.00007 -0.00310

N3 moved by 0.00569 -0.01388 0.00003
H1 -0.00046 0.00115 0.00190
H2 0.00397 -0.00049 0.00285
H3 -0.00085 -0.00039 -0.00094
H4 0.00055 -0.00036 -0.00031
H5 -0.00003 -0.00121 0.00178
H6 0.00020 0.00041 -0.00153
H7 -0.00099 -0.00078 -0.00007
H8 -0.00048 0.00045 0.00154
H9 0.00021 -0.00063 -0.00047
H10 -0.00043 -0.00146 -0.00010
H11 -0.00045 0.00121 -0.00069
H12 0.00139 -0.00075 -0.00076
N1 -0.00213 0.00529 0.00184
N2 -0.00219 -0.00209 0.00058
N3 -0.02135 0.46894 0.13477
N4 0.00339 -0.00965 0.00194
N5 0.00151 -0.00009 -0.00331
N6 0.00052 -0.00009 -0.00576
O1 0.00208 -0.00006 0.00184
O2 0.00420 -0.00641 0.00206
O3 0.00136 -0.00262 -0.00091
O4 -0.00107 0.00212 -0.00024
O5 0.00070 0.00020 0.00060
O6 -0.00031 -0.00047 0.00081
O7 -0.00021 0.00588 0.00107
O8 -0.01325 -0.18262 -0.10413
O9 -0.00036 -0.00103 -0.00015
O10 -0.00127 0.00058 0.00088
O11 0.00215 -0.00371 -0.00026
O12 -0.00165 0.00168 0.00181
O13 -0.00190 -0.00079 0.00031
O14 -0.00043 0.00016 -0.00083
O15 -0.00063 -0.00352 0.00031
O16 0.00397 0.00118 -0.00320
O17 -0.01348 -0.15883 0.00173
O18 -0.00236 0.00522 0.00053
O19 0.04274 -0.12251 -0.03605
O20 0.00070 -0.00040 -0.00039
O21 0.00169 0.00003 0.00158
O22 -0.00238 0.00177 -0.00003
O23 0.00241 -0.00048 -0.00225
O24 -0.00128 0.00072 0.00444
O25 0.00160 0.00156 0.00242
O26 -0.00217 -0.00016 -0.00132
O27 0.00004 -0.00073 0.00056
O28 0.00103 0.00019 -0.00050
O29 -0.00023 0.00154 -0.00026
O30 0.00004 0.00004 -0.00012
K1 -0.00001 0.00050 -0.00069
Zn1 -0.00191 -0.00048 -0.00021
Zn2 -0.00166 -0.00084 -0.00061
Zn3 0.00070 0.00013 0.00002
Zn4 0.00082 -0.00059 -0.00050
Zn5 -0.00587 0.00012 -0.00551
Zn6 0.00003 0.00451 0.01089
Cs1 0.00272 0.00052 -0.00331
Cs2 -0.00117 -0.00253 -0.00045
Au1 -0.00033 0.00137 -0.00048
Au2 0.00197 -0.00101 -0.00212
Au3 0.00060 0.00035 -0.00058

N3 moved by -0.00188 -0.00285 0.01461
H1 0.00340 0.00381 -0.00709
H2 0.00418 -0.00159 -0.00420
H3 -0.00271 -0.00113 0.00617
H4 0.00053 -0.00077 0.00207
H5 0.00266 -0.00189 -0.00314
H6 -0.00297 0.00806 -0.00220
H7 -0.00114 -0.00050 0.00146
H8 0.00045 0.00099 0.00071
H9 -0.00118 -0.00010 -0.00428
H10 0.00072 -0.00144 -0.00268
H11 0.00011 0.00010 0.00104
H12 0.00171 -0.00067 0.00039
N1 0.00314 -0.00310 -0.00532
N2 -0.00768 -0.00483 0.00821
N3 0.16921 0.01916 -0.98458
N4 0.00439 0.00479 0.00284
N5 -0.00058 0.00163 0.00013
N6 -0.00048 0.00334 0.00555
O1 0.00320 0.00147 -0.00257
O2 0.00044 -0.00845 0.00758
O3 0.00310 0.01078 0.00417
O4 -0.00161 0.00254 -0.00267
O5 0.00136 -0.00014 -0.00410
O6 0.00176 -0.00611 -0.00209
O7 -0.00197 -0.00556 0.00583
O8 0.08758 0.09978 0.39799
O9 -0.00030 -0.00336 -0.00418
O10 -0.00113 -0.00045 -0.00162
O11 -0.00448 0.00147 0.00277
O12 -0.00005 0.00054 -0.00234
O13 -0.00110 -0.00113 -0.00618
O14 0.00148 0.00110 -0.00586
O15 -0.00153 -0.00175 0.00045
O16 0.00742 0.00359 -0.00769
O17 -0.12128 -0.08578 0.20622
O18 0.00142 -0.00263 0.00414
O19 -0.11569 -0.01840 0.37506
O20 0.00130 0.00227 -0.00439
O21 0.00364 -0.00084 -0.00105
O22 -0.00378 -0.00122 0.00213
O23 -0.00067 0.00141 0.00546
O24 -0.00060 -0.00170 -0.00357
O25 -0.00238 0.00460 0.00870
O26 0.00571 0.00045 -0.01098
O27 0.00153 -0.00108 0.00349
O28 0.00635 0.00020 0.01240
O29 -0.00027 0.00108 -0.00346
O30 -0.00302 -0.00328 -0.00505
K1 0.00205 -0.00295 0.00623
Zn1 -0.00038 0.00081 0.00662
Zn2 -0.00290 -0.00294 0.00119
Zn3 0.00200 0.00475 0.00567
Zn4 -0.00447 0.00356 0.00503
Zn5 0.01646 0.01033 -0.01712
Zn6 -0.04604 -0.03677 0.00476
Cs1 -0.01158 0.00605 0.00666
Cs2 0.00188 0.00173 -0.00083
Au1 -0.00101 0.00253 0.00016
Au2 0.00230 -0.00210 -0.00210
Au3 0.00151 -0.00022 0.00009

N3 moved by 0.00188 0.00285 -0.01461
H1 -0.00145 -0.00183 0.00818
H2 -0.00379 0.00088 0.00534
H3 0.00019 0.00010 -0.00491
H4 0.00042 -0.00001 -0.00181
H5 -0.00161 0.00161 0.00431
H6 0.00205 -0.00690 0.00073
H7 -0.00104 -0.00084 -0.00103
H8 0.00171 0.00008 0.00056
H9 0.00184 -0.00082 0.00205
H10 -0.00055 0.00075 0.00163
H11 -0.00151 0.00192 -0.00185
H12 0.00136 -0.00072 -0.00129
N1 -0.00383 0.00638 0.00299
N2 0.00201 0.00049 -0.00533
N3 -0.13374 0.00386 0.94629
N4 -0.00550 -0.00538 0.00078
N5 0.00037 0.00006 -0.00466
N6 0.00152 -0.00220 -0.01370
O1 0.00175 -0.00037 0.00456
O2 0.00178 0.00486 -0.00886
O3 -0.00110 -0.01457 -0.00173
O4 -0.00023 0.00174 0.00043
O5 -0.00009 0.00040 0.00372
O6 -0.00303 0.00735 0.00483
O7 0.00226 0.00628 -0.00288
O8 -0.09520 -0.11336 -0.41189
O9 -0.00082 0.00048 0.00254
O10 -0.00074 0.00072 0.00256
O11 0.00383 -0.00291 -0.00219
O12 -0.00328 0.00241 0.00470
O13 -0.00187 -0.00045 0.00387
O14 -0.00184 -0.00063 0.00290
O15 -0.00008 -0.00365 0.00084
O16 0.00117 -0.00072 0.00043
O17 0.11334 0.07934 -0.20264
O18 0.00114 0.00404 -0.00116
O19 0.09839 0.01890 -0.32736
O20 0.00000 -0.00290 0.00243
O21 0.00182 -0.00004 0.00190
O22 0.00221 0.00096 -0.00170
O23 0.00151 -0.00121 -0.00490
O24 -0.00149 0.00220 0.01009
O25 0.00364 -0.00535 -0.00437
O26 -0.00708 -0.00138 0.00624
O27 -0.00330 -0.00108 -0.00232
O28 -0.00758 -0.00005 -0.00865
O29 -0.00065 0.00148 0.00125
O30 0.00244 0.00199 0.00283
K1 -0.00150 0.00139 -0.00488
Zn1 -0.00216 -0.00086 -0.00428
Zn2 0.00157 0.00289 -0.00226
Zn3 -0.00253 -0.00407 -0.00342
Zn4 0.00683 -0.00408 -0.00536
Zn5 -0.01882 -0.01085 0.01883
Zn6 0.04366 0.04058 -0.00115
Cs1 0.00799 -0.00421 -0.00695
Cs2 -0.00164 -0.00289 0.00072
Au1 0.00074 -0.00028 -0.00150
Au2 0.00133 -0.00020 0.00035
Au3 -0.00084 0.00066 -0.00382

N4 moved by 0.01500 -0.00001 -0.00003
H1 0.00174 0.00393 -0.00207
H2 -0.02466 -0.01727 -0.01011
H3 -0.00081 -0.00023 -0.00053
H4 0.00013 -0.00031 -0.00059
H5 0.02097 -0.00412 -0.00657
H6 0.00021 0.00613 -0.01606
H7 -0.00136 -0.00037 -0.00037
H8 -0.00068 0.00566 0.00412
H9 0.00103 0.00089 -0.00170
H10 0.01951 -0.01623 0.01944
H11 -0.00057 0.00075 -0.00073
H12 0.00171 -0.00057 -0.00021
N1 0.00267 0.01199 -0.00305
N2 -0.00051 -0.00254 -0.00032
N3 -0.00655 -0.00420 -0.00121
N4 -1.08099 -0.03867 0.14308
N5 0.00166 -0.00047 -0.00188
N6 0.00399 0.00252 -0.01163
O1 0.00227 0.00177 0.00214
O2 0.01688 0.00445 0.00668
O3 -0.01204 -0.00046 0.00530
O4 0.00006 0.00148 -0.00125
O5 -0.00002 -0.00038 0.00090
O6 -0.00042 -0.00134 0.01211
O7 0.20862 0.09201 -0.02091
O8 0.00499 0.00549 0.00506
O9 -0.00105 -0.00263 0.00071
O10 -0.00163 0.00106 0.00002
O11 0.00045 -0.00505 0.00130
O12 -0.00304 0.00218 0.00199
O13 -0.00144 -0.00059 -0.00020
O14 -0.00178 -0.00203 0.00393
O15 -0.00480 -0.00803 0.00019
O16 0.00296 0.00092 -0.00244
O17 -0.00274 0.00004 0.00150
O18 0.30872 -0.12387 -0.01415
O19 0.00497 0.00104 -0.00432
O20 0.00008 -0.00040 -0.00008
O21 0.00167 -0.00059 0.00067
O22 0.54448 0.08088 -0.09505
O23 -0.00164 -0.00146 0.00083
O24 -0.00165 0.00090 0.00891
O25 -0.00989 0.01015 -0.01255
O26 -0.00126 -0.00012 -0.00189
O27 -0.00405 -0.00103 0.00084
O28 -0.00372 -0.00564 0.00004
O29 -0.00208 0.00087 -0.00193
O30 -0.00015 0.00202 -0.00274
K1 -0.00073 -0.00128 0.00085
Zn1 -0.00002 0.00023 0.00087
Zn2 0.00839 0.00391 -0.00100
Zn3 -0.00582 -0.00138 0.00383
Zn4 0.00313 0.00167 -0.00153
Zn5 0.00118 -0.00773 0.00001
Zn6 0.00543 -0.00014 0.00257
Cs1 -0.00730 0.00574 -0.00155
Cs2 0.01463 0.00027 -0.00443
Au1 0.00040 -0.00016 -0.00244
Au2 0.00110 0.00170 -0.00069
Au3 -0.00063 -0.00133 -0.00165

N4 moved by -0.01500 0.00001 0.00003
H1 0.00020 -0.00195 0.00313
H2 0.02484 0.01638 0.01126
H3 -0.00171 -0.00079 0.00181
H4 0.00082 -0.00048 0.00085
H5 -0.02005 0.00395 0.00794
H6 -0.00110 -0.00482 0.01423
H7 -0.00082 -0.00097 0.00081
H8 0.00288 -0.00456 -0.00283
H9 -0.00034 -0.00181 -0.00050
H10 -0.01914 0.01545 -0.02025
H11 -0.00084 0.00127 -0.00007
H12 0.00136 -0.00081 -0.00069
N1 -0.00321 -0.00880 0.00053
N2 -0.00515 -0.00183 0.00320
N3 0.01133 0.01143 -0.00601
N4 1.03484 0.00393 -0.12709
N5 -0.00184 0.00233 -0.00266
N6 -0.00294 -0.00141 0.00345
O1 0.00268 -0.00066 -0.00016
O2 -0.01453 -0.00777 -0.00803
O3 0.01399 -0.00339 -0.00298
O4 -0.00188 0.00280 -0.00101
O5 0.00128 0.00064 -0.00128
O6 -0.00086 0.00248 -0.00905
O7 -0.20908 -0.09638 0.02519
O8 0.00086 -0.00267 0.00082
O9 -0.00006 -0.00024 -0.00234
O10 -0.00023 -0.00083 0.00095
O11 -0.00117 0.00368 -0.00069
O12 -0.00029 0.00079 0.00038
O13 -0.00157 -0.00108 -0.00215
O14 0.00141 0.00251 -0.00686
O15 0.00311 0.00262 0.00115
O16 0.00565 0.00197 -0.00481
O17 -0.01029 -0.00846 0.00203
O18 -0.32658 0.14859 0.01983
O19 -0.00030 0.00053 0.00147
O20 0.00123 -0.00021 -0.00187
O21 0.00378 -0.00033 0.00017
O22 -0.47991 -0.06523 0.07894
O23 0.00240 0.00172 -0.00015
O24 -0.00044 -0.00038 -0.00234
O25 0.01120 -0.01094 0.01674
O26 -0.00006 -0.00078 -0.00290
O27 0.00222 -0.00112 0.00026
O28 0.00250 0.00574 0.00369
O29 0.00114 0.00170 -0.00034
O30 -0.00043 -0.00327 0.00045
K1 0.00133 -0.00031 0.00054
Zn1 -0.00251 -0.00029 0.00148
Zn2 -0.00964 -0.00396 0.00004
Zn3 0.00516 0.00202 -0.00152
Zn4 -0.00071 -0.00214 0.00124
Zn5 -0.00377 0.00701 0.00185
Zn6 -0.00718 0.00435 0.00081
Cs1 0.00358 -0.00381 0.00117
Cs2 -0.01433 -0.00140 0.00420
Au1 -0.00065 0.00237 0.00105
Au2 0.00251 -0.00407 -0.00106
Au3 0.00132 0.00172 -0.00195

N4 moved by -0.00569 0.01388 -0.00003
H1 0.00214 0.00432 -0.00071
H2 0.01627 0.03172 0.01607
H3 -0.00131 -0.00045 0.00025
H4 0.00028 -0.00027 0.00036
H5 -0.03128 -0.00670 0.01513
H6 0.00104 0.01890 -0.04464
H7 -0.00093 -0.00118 0.00011
H8 0.00716 -0.00011 -0.00240
H9 0.00468 0.00136 -0.00237
H10 -0.01136 -0.00288 -0.00166
H11 -0.00096 0.00105 -0.00024
H12 0.00168 -0.00091 -0.00053
N1 0.00323 0.00206 0.00328
N2 -0.00275 -0.00223 0.00200
N3 0.00446 0.01544 0.00184
N4 0.40717 -0.98344 0.02960
N5 -0.00250 0.00398 -0.00286
N6 -0.00098 -0.00320 -0.00479
O1 0.00177 0.00152 0.00115
O2 -0.01164 -0.01655 -0.01255
O3 0.02314 0.00005 -0.01039
O4 -0.00077 0.00456 -0.00164
O5 -0.00016 0.00034 0.00035
O6 -0.00391 -0.00368 0.03314
O7 0.00294 0.40227 -0.02610
O8 0.00226 -0.00385 -0.00035
O9 -0.00010 0.00120 -0.00022
O10 0.00045 -0.00130 0.00230
O11 -0.00332 0.00007 -0.00026
O12 -0.00193 0.00110 0.00078
O13 -0.00107 -0.00182 -0.00087
O14 0.00001 0.00182 -0.00176
O15 -0.00327 -0.00222 -0.00004
O16 0.00436 0.00087 -0.00408
O17 -0.00724 -0.00955 0.00197
O18 -0.26895 0.38643 0.00639
O19 0.00373 -0.00346 -0.00290
O20 0.00064 -0.00026 -0.00087
O21 0.00410 -0.00117 0.00017
O22 -0.12890 0.15996 0.00642
O23 -0.00073 -0.00038 -0.00291
O24 -0.00026 0.00115 0.00499
O25 0.00912 0.00125 0.00456
O26 -0.00052 -0.00381 -0.00320
O27 -0.00553 -0.00284 0.00152
O28 -0.00266 -0.00121 0.00485
O29 -0.00022 0.00220 -0.00040
O30 0.00062 -0.00314 -0.00086
K1 0.00042 0.00030 0.00348
Zn1 -0.00095 -0.00038 0.00086
Zn2 -0.00390 -0.00756 0.00150
Zn3 -0.00594 -0.00040 -0.00583
Zn4 0.00590 0.00493 -0.00361
Zn5 -0.00369 0.01003 0.00162
Zn6 -0.00523 0.01048 0.00271
Cs1 0.00259 0.00692 -0.00730
Cs2 -0.00508 -0.00235 -0.00061
Au1 0.00339 -0.00570 -0.00298
Au2 0.00379 -0.00423 0.00445
Au3 0.00069 0.00094 -0.00187

N4 moved by 0.00569 -0.01388 0.00003
H1 -0.00023 -0.00238 0.00182
H2 -0.01577 -0.03213 -0.01463
H3 -0.00122 -0.00057 0.00103
H4 0.00066 -0.00052 -0.00010
H5 0.03226 0.00640 -0.01385
H6 -0.00210 -0.01772 0.04313
H7 -0.00124 -0.00016 0.00033
H8 -0.00488 0.00114 0.00363
H9 -0.00397 -0.00226 0.00016
H10 0.01156 0.00242 0.00063
H11 -0.00045 0.00097 -0.00056
H12 0.00139 -0.00048 -0.00037
N1 -0.00394 0.00122 -0.00572
N2 -0.00293 -0.00212 0.00089
N3 0.00036 -0.00822 -0.00913
N4 -0.35412 0.97924 -0.03672
N5 0.00229 -0.00213 -0.00169
N6 0.00199 0.00430 -0.00331
O1 0.00318 -0.00042 0.00084
O2 0.01376 0.01312 0.01103
O3 -0.02129 -0.00381 0.01281
O4 -0.00106 -0.00028 -0.00062
O5 0.00143 -0.00008 -0.00075
O6 0.00271 0.00481 -0.03015
O7 -0.01612 -0.44321 0.03656
O8 0.00358 0.00663 0.00621
O9 -0.00102 -0.00406 -0.00142
O10 -0.00230 0.00153 -0.00133
O11 0.00269 -0.00150 0.00087
O12 -0.00139 0.00185 0.00158
O13 -0.00193 0.00017 -0.00148
O14 -0.00036 -0.00131 -0.00124
O15 0.00165 -0.00319 0.00138
O16 0.00425 0.00201 -0.00319
O17 -0.00579 0.00114 0.00153
O18 0.23058 -0.34064 -0.00047
O19 0.00090 0.00509 0.00008
O20 0.00067 -0.00036 -0.00109
O21 0.00137 0.00027 0.00067
O22 0.12782 -0.15975 -0.00616
O23 0.00151 0.00058 0.00350
O24 -0.00182 -0.00065 0.00151
O25 -0.00784 -0.00221 -0.00031
O26 -0.00079 0.00293 -0.00160
O27 0.00371 0.00064 -0.00039
O28 0.00147 0.00143 -0.00110
O29 -0.00071 0.00037 -0.00185
O30 -0.00121 0.00185 -0.00142
K1 0.00017 -0.00189 -0.00212
Zn1 -0.00160 0.00032 0.00150
Zn2 0.00258 0.00753 -0.00252
Zn3 0.00540 0.00108 0.00813
Zn4 -0.00355 -0.00544 0.00335
Zn5 0.00111 -0.01059 0.00031
Zn6 0.00337 -0.00639 0.00066
Cs1 -0.00621 -0.00502 0.00689
Cs2 0.00524 0.00121 0.00049
Au1 -0.00366 0.00799 0.00158
Au2 -0.00018 0.00183 -0.00608
Au3 0.00001 -0.00054 -0.00174

N4 moved by -0.00188 -0.00285 0.01461
H1 0.00010 -0.00143 0.00214
H2 0.00238 -0.00066 0.00035
H3 -0.00145 -0.00067 0.00140
H4 0.00063 -0.00055 0.00049
H5 0.00217 0.00512 0.00000
H6 -0.00400 -0.01386 0.01390
H7 -0.00099 -0.00072 0.00062
H8 -0.00001 -0.00152 0.00012
H9 -0.00141 -0.00167 -0.00028
H10 -0.00082 0.00829 -0.00983
H11 -0.00070 0.00114 -0.00033
H12 0.00146 -0.00068 -0.00051
N1 -0.00195 0.00036 -0.00317
N2 -0.00373 -0.00202 0.00193
N3 0.00667 0.00377 -0.00369
N4 0.26295 0.29683 -0.46362
N5 0.00024 0.00017 -0.00236
N6 -0.00095 0.00000 0.00000
O1 0.00273 -0.00019 0.00026
O2 -0.00010 0.00094 0.00024
O3 -0.00144 -0.00368 0.00281
O4 -0.00131 0.00171 -0.00101
O5 0.00105 0.00036 -0.00095
O6 0.00061 0.00339 -0.00628
O7 -0.07121 -0.16900 0.15365
O8 0.00205 -0.00016 0.00208
O9 -0.00020 -0.00121 -0.00169
O10 -0.00129 0.00047 0.00000
O11 0.00109 -0.00046 0.00041
O12 -0.00107 0.00130 0.00095
O13 -0.00164 -0.00051 -0.00175
O14 0.00103 0.00113 -0.00420
O15 0.00133 -0.00137 0.00204
O16 0.00487 0.00188 -0.00390
O17 -0.00833 -0.00441 0.00158
O18 -0.03221 -0.04387 0.13133
O19 0.00090 0.00225 -0.00065
O20 0.00090 -0.00028 -0.00131
O21 0.00248 -0.00012 0.00052
O22 -0.15535 -0.07324 0.16565
O23 0.00093 0.00064 0.00225
O24 -0.00091 -0.00016 0.00006
O25 0.00171 -0.00615 0.00837
O26 -0.00051 0.00032 -0.00238
O27 0.00175 -0.00044 0.00011
O28 0.00173 0.00332 0.00144
O29 0.00017 0.00122 -0.00110
O30 -0.00060 -0.00105 -0.00056
K1 0.00080 -0.00046 0.00006
Zn1 -0.00185 -0.00008 0.00145
Zn2 -0.00352 0.00078 -0.00107
Zn3 0.00350 0.00059 0.00296
Zn4 -0.00061 -0.00245 0.00145
Zn5 -0.00144 -0.00062 0.00132
Zn6 -0.00219 0.00007 0.00119
Cs1 -0.00145 -0.00547 0.00380
Cs2 -0.00479 -0.00070 0.00207
Au1 -0.00156 0.00310 0.00225
Au2 0.00269 0.00009 0.00127
Au3 0.00067 0.00066 -0.00188

N4 moved by 0.00188 0.00285 -0.01461
H1 0.00184 0.00340 -0.00104
H2 -0.00209 -0.00035 0.00070
H3 -0.00108 -0.00036 -0.00009
H4 0.00031 -0.00023 -0.00022
H5 -0.00108 -0.00536 0.00103
H6 0.00313 0.01472 -0.01499
H7 -0.00120 -0.00062 -0.00017
H8 0.00224 0.00254 0.00112
H9 0.00209 0.00077 -0.00198
H10 0.00096 -0.00883 0.00865
H11 -0.00071 0.00088 -0.00048
H12 0.00163 -0.00072 -0.00039
N1 0.00130 0.00285 0.00084
N2 -0.00196 -0.00236 0.00098
N3 -0.00180 0.00351 -0.00364
N4 -0.27042 -0.28975 0.46743
N5 -0.00046 0.00168 -0.00218
N6 0.00201 0.00118 -0.00813
O1 0.00225 0.00125 0.00170
O2 0.00234 -0.00427 -0.00149
O3 0.00337 -0.00014 -0.00028
O4 -0.00054 0.00257 -0.00125
O5 0.00024 -0.00008 0.00054
O6 -0.00190 -0.00214 0.00877
O7 0.06834 0.16067 -0.15288
O8 0.00379 0.00299 0.00383
O9 -0.00093 -0.00169 0.00004
O10 -0.00056 -0.00024 0.00097
O11 -0.00179 -0.00093 0.00016
O12 -0.00225 0.00165 0.00139
O13 -0.00135 -0.00114 -0.00061
O14 -0.00140 -0.00066 0.00125
O15 -0.00297 -0.00404 -0.00074
O16 0.00375 0.00100 -0.00339
O17 -0.00473 -0.00408 0.00196
O18 0.03520 0.04491 -0.12820
O19 0.00374 -0.00066 -0.00214
O20 0.00042 -0.00033 -0.00065
O21 0.00299 -0.00080 0.00029
O22 0.16289 0.07508 -0.16329
O23 -0.00015 -0.00044 -0.00169
O24 -0.00120 0.00065 0.00645
O25 -0.00040 0.00523 -0.00397
O26 -0.00083 -0.00118 -0.00236
O27 -0.00349 -0.00172 0.00107
O28 -0.00293 -0.00313 0.00231
O29 -0.00109 0.00135 -0.00113
O30 -0.00001 -0.00024 -0.00167
K1 -0.00021 -0.00115 0.00135
Zn1 -0.00071 0.00002 0.00091
Zn2 0.00216 -0.00077 -0.00005
Zn3 -0.00390 0.00007 -0.00070
Zn4 0.00288 0.00186 -0.00173
Zn5 -0.00119 -0.00003 0.00047
Zn6 0.00041 0.00403 0.00206
Cs1 -0.00224 0.00748 -0.00412
Cs2 0.00506 -0.00046 -0.00214
Au1 0.00124 -0.00078 -0.00356
Au2 0.00089 -0.00244 -0.00316
Au3 0.00004 -0.00024 -0.00172

N5 moved by 0.01500 -0.00001 -0.00003
H1 0.00206 0.00153 -0.00129
H2 0.00019 -0.00033 0.00102
H3 0.00965 0.00621 -0.03134
H4 0.00544 0.00039 0.00316
H5 -0.00010 -0.00014 0.00003
H6 -0.00051 0.00056 -0.00134
H7 0.00256 -0.00466 -0.00198
H8 0.00239 0.00072 0.00053
H9 0.00036 -0.00055 -0.00195
H10 0.00051 -0.00046 -0.00074
H11 -0.00250 0.00165 -0.00127
H12 0.00180 0.00075 0.01054
N1 0.00161 -0.00556 -0.00024
N2 0.00107 -0.00049 -0.00365
N3 0.00038 0.00102 -0.00491
N4 0.00119 -0.00217 0.00202
N5 -1.08912 0.07653 0.07248
N6 0.00633 0.01159 -0.00269
O1 -0.00488 -0.00159 0.01989
O2 0.00033 -0.00161 -0.00072
O3 0.00227 -0.00199 0.00361
O4 -0.00469 0.00151 -0.00813
O5 -0.00085 0.00371 0.00270
O6 -0.00217 0.00145 0.00186
O7 0.00011 0.00110 0.00199
O8 0.00564 0.00237 0.00388
O9 -0.00776 -0.00545 -0.00241
O10 0.26141 -0.15342 0.01472
O11 -0.00273 0.00459 0.00138
O12 -0.00359 0.00121 0.00209
O13 0.26594 0.11649 -0.04170
O14 -0.00310 -0.00324 0.00114
O15 0.00005 0.00051 -0.00112
O16 0.00110 -0.00121 -0.00219
O17 -0.00413 -0.00312 0.00180
O18 0.00027 0.00204 0.00084
O19 0.00223 0.00142 0.00023
O20 0.00237 -0.00100 0.00047
O21 0.54064 -0.04233 -0.04017
O22 -0.00208 0.00034 -0.00005
O23 -0.00085 0.00152 0.00179
O24 -0.00148 -0.00307 0.00010
O25 0.00040 -0.00094 0.00219
O26 0.00025 -0.00025 -0.00121
O27 -0.00017 -0.00130 0.00154
O28 -0.00202 -0.00016 0.00365
O29 0.00683 -0.00161 -0.00638
O30 -0.00124 -0.00344 -0.00109
K1 -0.00418 -0.01528 0.00288
Zn1 -0.00891 0.00225 -0.00091
Zn2 -0.00246 -0.00034 -0.00029
Zn3 0.00084 0.00324 0.00331
Zn4 0.00122 -0.00074 -0.00202
Zn5 -0.00124 0.00045 -0.00014
Zn6 -0.00150 0.00195 -0.00097
Cs1 0.01422 0.00225 0.01037
Cs2 0.00185 0.00853 -0.00803
Au1 0.00333 -0.00250 -0.00222
Au2 0.00258 -0.00339 0.00100
Au3 0.00285 0.00450 -0.00201

N5 moved by -0.01500 0.00001 0.00003
H1 -0.00013 0.00042 0.00239
H2 0.00025 -0.00044 0.00020
H3 -0.01234 -0.00713 0.03281
H4 -0.00454 -0.00116 -0.00295
H5 0.00111 -0.00014 0.00118
H6 -0.00041 0.00061 -0.00008
H7 -0.00483 0.00335 0.00248
H8 -0.00018 0.00033 0.00074
H9 0.00031 -0.00035 -0.00026
H10 -0.00033 -0.00019 -0.00027
H11 0.00111 0.00036 0.00047
H12 0.00131 -0.00213 -0.01148
N1 -0.00229 0.00891 -0.00215
N2 -0.00680 -0.00387 0.00658
N3 0.00447 0.00626 -0.00238
N4 -0.00231 0.00158 0.00158
N5 1.14898 -0.08820 -0.08249
N6 -0.00538 -0.01072 -0.00556
O1 0.00995 0.00265 -0.01818
O2 0.00181 -0.00188 -0.00073
O3 -0.00025 -0.00180 -0.00124
O4 0.00286 0.00279 0.00594
O5 0.00218 -0.00355 -0.00319
O6 0.00094 -0.00025 0.00082
O7 0.00021 -0.00033 0.00094
O8 0.00020 0.00042 0.00200
O9 0.00679 0.00274 0.00084
O10 -0.25786 0.14029 -0.01198
O11 0.00209 -0.00607 -0.00080
O12 0.00030 0.00172 0.00025
O13 -0.25696 -0.10159 0.03389
O14 0.00276 0.00379 -0.00410
O15 -0.00168 -0.00595 0.00246
O16 0.00753 0.00408 -0.00506
O17 -0.00891 -0.00535 0.00173
O18 0.00228 -0.00062 0.00214
O19 0.00240 0.00017 -0.00301
O20 -0.00110 0.00038 -0.00243
O21 -0.61275 0.05144 0.04994
O22 0.00050 -0.00060 0.00048
O23 0.00163 -0.00132 -0.00120
O24 -0.00060 0.00364 0.00651
O25 0.00086 0.00011 0.00202
O26 -0.00158 -0.00063 -0.00358
O27 -0.00161 -0.00088 -0.00043
O28 0.00082 0.00033 0.00006
O29 -0.00780 0.00417 0.00404
O30 0.00065 0.00218 -0.00117
K1 0.00480 0.01394 -0.00149
Zn1 0.00649 -0.00222 0.00333
Zn2 0.00115 0.00034 -0.00074
Zn3 -0.00135 -0.00261 -0.00107
Zn4 0.00111 0.00020 0.00179
Zn5 -0.00137 -0.00108 0.00201
Zn6 -0.00028 0.00215 0.00435
Cs1 -0.01780 -0.00031 -0.01054
Cs2 -0.00161 -0.00978 0.00803
Au1 -0.00366 0.00482 0.00091
Au2 0.00103 0.00109 -0.00271
Au3 -0.00217 -0.00412 -0.00159

N5 moved by -0.00569 0.01388 -0.00003
H1 0.00052 0.00135 0.00047
H2 0.00001 -0.00104 -0.00012
H3 0.00808 -0.00052 -0.03354
H4 -0.00187 -0.00120 -0.00061
H5 0.00108 -0.00022 -0.00020
H6 -0.00042 0.00100 -0.00156
H7 -0.00888 0.00861 0.00888
H8 0.00120 0.00054 0.00021
H9 0.00015 -0.00031 -0.00164
H10 -0.00021 -0.00022 -0.00083
H11 -0.00111 0.00236 -0.00225
H12 0.00157 -0.00404 -0.00616
N1 -0.00033 0.01127 -0.00457
N2 -0.00416 0.01222 -0.00330
N3 0.00396 0.00600 -0.00207
N4 -0.00250 0.00295 0.00133
N5 0.48723 -0.95082 0.08271
N6 -0.00492 -0.00773 0.00113
O1 -0.00479 -0.00119 0.02435
O2 0.00105 -0.00192 0.00044
O3 0.00082 -0.00148 0.00218
O4 -0.00003 0.00370 0.00166
O5 0.00512 -0.00917 -0.00956
O6 -0.00082 0.00184 0.00170
O7 0.00013 -0.00110 0.00179
O8 0.00138 0.00243 0.00091
O9 0.00317 0.00230 -0.00075
O10 -0.21281 0.46185 -0.05244
O11 0.00241 -0.00690 0.00003
O12 0.00047 -0.00236 0.00069
O13 0.00142 0.27651 -0.03273
O14 0.00554 0.00195 -0.00577
O15 -0.00176 -0.00822 0.00348
O16 0.00176 -0.00201 -0.00072
O17 -0.00809 -0.00475 0.00145
O18 0.00269 -0.00060 0.00320
O19 0.00257 -0.00027 -0.00240
O20 -0.00242 -0.01105 0.00050
O21 -0.27127 0.19600 0.00874
O22 -0.00019 -0.00052 0.00050
O23 -0.00009 -0.00185 0.00159
O24 -0.00037 0.00161 0.00257
O25 0.00014 -0.00061 0.00222
O26 0.00041 -0.00278 -0.00178
O27 -0.00100 -0.00084 0.00019
O28 -0.00010 0.00003 0.00257
O29 -0.00440 0.00961 -0.00591
O30 -0.00299 -0.00310 -0.00241
K1 -0.00983 0.02181 0.00152
Zn1 0.01194 0.01003 0.01778
Zn2 -0.00145 -0.00082 -0.00001
Zn3 -0.00007 -0.00078 0.00079
Zn4 -0.00176 0.00111 0.00490
Zn5 -0.00035 0.00030 0.00096
Zn6 -0.00145 0.00152 0.00060
Cs1 -0.00783 -0.00900 -0.00208
Cs2 0.00685 -0.00277 -0.00224
Au1 0.00235 -0.00334 -0.00229
Au2 0.00150 -0.00020 -0.00196
Au3 0.00272 0.00486 -0.00207

N5 moved by 0.00569 -0.01388 0.00003
H1 0.00140 0.00057 0.00065
H2 0.00043 0.00027 0.00134
H3 -0.01067 -0.00053 0.03514
H4 0.00283 0.00041 0.00088
H5 -0.00007 -0.00006 0.00142
H6 -0.00049 0.00016 0.00014
H7 0.00682 -0.00992 -0.00848
H8 0.00101 0.00051 0.00104
H9 0.00052 -0.00060 -0.00056
H10 0.00040 -0.00043 -0.00018
H11 -0.00027 -0.00036 0.00144
H12 0.00153 0.00266 0.00538
N1 -0.00039 -0.00810 0.00229
N2 -0.00156 -0.01675 0.00627
N3 0.00090 0.00129 -0.00523
N4 0.00142 -0.00352 0.00228
N5 -0.51261 1.00438 -0.09631
N6 0.00607 0.00901 -0.00937
O1 0.00982 0.00230 -0.02269
O2 0.00109 -0.00156 -0.00188
O3 0.00120 -0.00231 0.00021
O4 -0.00182 0.00060 -0.00396
O5 -0.00389 0.00933 0.00923
O6 -0.00042 -0.00066 0.00097
O7 0.00018 0.00185 0.00114
O8 0.00445 0.00039 0.00497
O9 -0.00435 -0.00525 -0.00089
O10 0.24448 -0.52831 0.06578
O11 -0.00306 0.00554 0.00053
O12 -0.00375 0.00534 0.00167
O13 0.00550 -0.26412 0.02571
O14 -0.00602 -0.00153 0.00290
O15 0.00018 0.00289 -0.00225
O16 0.00689 0.00493 -0.00658
O17 -0.00495 -0.00372 0.00208
O18 -0.00016 0.00203 -0.00024
O19 0.00206 0.00185 -0.00037
O20 0.00378 0.01058 -0.00245
O21 0.25854 -0.19620 -0.00654
O22 -0.00142 0.00024 -0.00005
O23 0.00092 0.00207 -0.00105
O24 -0.00174 -0.00113 0.00396
O25 0.00112 -0.00022 0.00200
O26 -0.00176 0.00194 -0.00298
O27 -0.00077 -0.00134 0.00093
O28 -0.00110 0.00016 0.00115
O29 0.00353 -0.00713 0.00359
O30 0.00243 0.00185 0.00017
K1 0.01035 -0.02324 -0.00014
Zn1 -0.01465 -0.01008 -0.01561
Zn2 0.00013 0.00083 -0.00103
Zn3 -0.00044 0.00146 0.00150
Zn4 0.00414 -0.00163 -0.00525
Zn5 -0.00227 -0.00093 0.00090
Zn6 -0.00033 0.00257 0.00275
Cs1 0.00416 0.01099 0.00180
Cs2 -0.00670 0.00166 0.00217
Au1 -0.00268 0.00565 0.00100
Au2 0.00212 -0.00214 0.00028
Au3 -0.00205 -0.00450 -0.00152

N5 moved by -0.00188 -0.00285 0.01461
H1 0.00064 0.00077 0.00102
H2 0.00041 -0.00021 0.00080
H3 -0.01366 -0.01190 0.02239
H4 -0.00080 -0.00034 -0.00125
H5 0.00048 -0.00017 0.00119
H6 -0.00048 0.00047 -0.00010
H7 0.00179 -0.00320 -0.00440
H8 0.00058 0.00044 0.00087
H9 0.00042 -0.00051 -0.00060
H10 0.00006 -0.00034 -0.00025
H11 -0.00009 0.00001 0.00081
H12 0.00448 0.00043 0.00030
N1 -0.00095 0.00041 -0.00032
N2 -0.00494 -0.00926 0.00696
N3 0.00471 0.00568 -0.00067
N4 -0.00010 -0.00105 0.00172
N5 0.19472 0.30488 -0.47343
N6 0.00064 -0.00113 -0.00700
O1 0.00741 0.00402 -0.00909
O2 0.00120 -0.00157 -0.00143
O3 0.00081 -0.00166 -0.00036
O4 -0.00057 0.00199 0.00064
O5 -0.00060 0.00351 0.00501
O6 -0.00016 -0.00012 0.00088
O7 0.00017 0.00078 0.00115
O8 0.00172 -0.00044 0.00231
O9 0.00146 -0.00079 0.00022
O10 0.00802 -0.12752 0.15003
O11 -0.00042 -0.00012 0.00024
O12 -0.00138 0.00287 0.00060
O13 -0.08951 -0.12772 0.15940
O14 -0.00139 0.00144 -0.00105
O15 -0.00093 -0.00184 0.00046
O16 0.00779 0.00450 -0.00569
O17 -0.00810 -0.00532 0.00128
O18 0.00088 0.00092 0.00097
O19 0.00236 0.00085 -0.00340
O20 0.00162 0.00479 -0.00236
O21 -0.10938 -0.03959 0.14436
O22 -0.00076 -0.00018 0.00026
O23 0.00083 0.00038 -0.00054
O24 -0.00126 0.00116 0.00494
O25 0.00055 -0.00039 0.00149
O26 -0.00134 0.00072 -0.00315
O27 -0.00090 -0.00137 0.00027
O28 -0.00006 0.00011 0.00102
O29 -0.00188 -0.00238 0.00298
O30 0.00057 0.00053 -0.00107
K1 0.00594 -0.00386 -0.00129
Zn1 -0.00432 -0.00046 -0.00435
Zn2 -0.00019 0.00036 0.00113
Zn3 0.00005 -0.00004 0.00066
Zn4 0.00228 -0.00055 -0.00191
Zn5 -0.00133 -0.00051 0.00201
Zn6 -0.00098 0.00191 0.00349
Cs1 0.00059 0.00538 -0.00149
Cs2 -0.00496 -0.00475 0.00478
Au1 -0.00228 0.00369 0.00113
Au2 0.00171 -0.00081 -0.00087
Au3 -0.00121 -0.00285 -0.00166

N5 moved by 0.00188 0.00285 -0.01461
H1 0.00128 0.00120 0.00005
H2 0.00003 -0.00056 0.00041
H3 0.01143 0.01093 -0.02146
H4 0.00175 -0.00045 0.00158
H5 0.00054 -0.00012 0.00001
H6 -0.00044 0.00070 -0.00134
H7 -0.00400 0.00189 0.00497
H8 0.00164 0.00061 0.00038
H9 0.00024 -0.00040 -0.00163
H10 0.00012 -0.00029 -0.00077
H11 -0.00133 0.00204 -0.00162
H12 -0.00151 -0.00181 -0.00117
N1 0.00032 0.00283 -0.00210
N2 -0.00081 0.00487 -0.00401
N3 0.00025 0.00165 -0.00664
N4 -0.00095 0.00045 0.00187
N5 -0.20264 -0.31030 0.47253
N6 0.00037 0.00230 -0.00100
O1 -0.00258 -0.00291 0.01124
O2 0.00092 -0.00191 0.00001
O3 0.00120 -0.00214 0.00278
O4 -0.00124 0.00230 -0.00297
O5 0.00188 -0.00330 -0.00558
O6 -0.00111 0.00135 0.00179
O7 0.00014 -0.00002 0.00180
O8 0.00408 0.00322 0.00362
O9 -0.00261 -0.00212 -0.00191
O10 -0.00845 0.12419 -0.15114
O11 -0.00026 -0.00126 0.00040
O12 -0.00192 0.00007 0.00172
O13 0.09398 0.13675 -0.16130
O14 0.00108 -0.00095 -0.00196
O15 -0.00070 -0.00357 0.00087
O16 0.00090 -0.00157 -0.00157
O17 -0.00500 -0.00317 0.00227
O18 0.00163 0.00052 0.00201
O19 0.00226 0.00073 0.00061
O20 -0.00033 -0.00539 0.00038
O21 0.11352 0.03865 -0.14558
O22 -0.00086 -0.00010 0.00021
O23 -0.00006 -0.00016 0.00117
O24 -0.00082 -0.00068 0.00148
O25 0.00075 -0.00043 0.00277
O26 0.00003 -0.00163 -0.00163
O27 -0.00089 -0.00078 0.00087
O28 -0.00113 0.00005 0.00275
O29 0.00100 0.00509 -0.00522
O30 -0.00116 -0.00179 -0.00121
K1 -0.00532 0.00224 0.00269
Zn1 0.00182 0.00036 0.00696
Zn2 -0.00110 -0.00038 -0.00230
Zn3 -0.00062 0.00069 0.00167
Zn4 0.00004 0.00001 0.00172
Zn5 -0.00128 -0.00015 -0.00017
Zn6 -0.00084 0.00221 -0.00015
Cs1 -0.00428 -0.00342 0.00108
Cs2 0.00513 0.00355 -0.00496
Au1 0.00205 -0.00148 -0.00246
Au2 0.00191 -0.00151 -0.00082
Au3 0.00194 0.00333 -0.00194

N6 moved by 0.01500 -0.00001 -0.00003
H1 0.00111 0.00152 0.00021
H2 -0.00004 -0.00085 0.00036
H3 -0.00175 -0.00048 0.00137
H4 0.00661 0.00796 -0.01153
H5 0.00090 -0.00013 0.00019
H6 -0.00071 0.00061 -0.00182
H7 0.00700 -0.00114 0.00629
H8 0.00135 0.00052 0.00042
H9 0.00030 -0.00035 -0.00150
H10 -0.00020 -0.00020 -0.00100
H11 -0.00081 0.00112 -0.00022
H12 0.00356 -0.00060 -0.00087
N1 0.00055 0.00352 -0.00283
N2 -0.00724 -0.00890 0.00843
N3 0.00249 0.00366 -0.00468
N4 0.00295 -0.00048 0.00068
N5 0.00582 -0.00258 -0.00209
N6 -0.57895 -0.28147 0.14565
O1 0.00294 -0.00023 0.00062
O2 0.00157 -0.00242 0.00006
O3 0.00090 -0.00221 0.00177
O4 -0.00426 0.00037 0.00892
O5 -0.00178 0.00025 -0.00568
O6 -0.00143 0.00069 0.00296
O7 -0.00034 -0.00004 0.00234
O8 0.00319 0.00136 0.00344
O9 0.20137 0.15031 0.01131
O10 -0.00394 0.00327 0.00042
O11 -0.00076 -0.00183 0.00068
O12 -0.00179 0.00245 -0.00042
O13 -0.00240 -0.00115 -0.00135
O14 0.22073 0.10794 -0.13906
O15 -0.00196 -0.00385 0.00154
O16 0.00853 0.00342 -0.00696
O17 -0.00628 -0.00471 0.00216
O18 0.00022 0.00169 0.00170
O19 0.00199 0.00081 -0.00088
O20 0.00441 0.00231 -0.00262
O21 -0.00120 -0.00018 -0.00013
O22 -0.00238 -0.00010 0.00208
O23 -0.00027 -0.00007 0.00135
O24 0.14142 0.02651 -0.02004
O25 0.00042 0.00012 0.00306
O26 -0.00050 -0.00066 -0.00243
O27 -0.00078 -0.00069 0.00049
O28 -0.00076 -0.00026 0.00222
O29 -0.00225 0.00230 -0.00069
O30 0.00234 -0.00194 -0.00199
K1 0.00560 0.00635 0.00081
Zn1 0.00351 -0.00156 -0.00078
Zn2 -0.00084 -0.00052 -0.00139
Zn3 -0.00123 -0.00620 -0.00176
Zn4 -0.00214 -0.00075 0.00107
Zn5 -0.00147 -0.00026 0.00113
Zn6 -0.00065 0.00241 0.00125
Cs1 -0.00395 -0.00365 -0.00059
Cs2 -0.00005 -0.00268 0.00392
Au1 -0.00024 0.00077 -0.00003
Au2 0.00073 0.00124 -0.00300
Au3 0.00084 -0.00031 -0.00254

N6 moved by -0.01500 0.00001 0.00003
H1 0.00082 0.00042 0.00089
H2 0.00048 0.00008 0.00085
H3 -0.00075 -0.00054 -0.00012
H4 -0.00588 -0.00871 0.01197
H5 0.00012 -0.00015 0.00102
H6 -0.00023 0.00055 0.00039
H7 -0.00929 -0.00017 -0.00596
H8 0.00086 0.00053 0.00084
H9 0.00037 -0.00056 -0.00071
H10 0.00038 -0.00045 -0.00002
H11 -0.00059 0.00091 -0.00059
H12 -0.00051 -0.00077 -0.00005
N1 -0.00121 -0.00031 0.00047
N2 0.00147 0.00419 -0.00535
N3 0.00241 0.00365 -0.00261
N4 -0.00400 -0.00012 0.00292
N5 -0.00586 0.00451 -0.00250
N6 0.58141 0.27945 -0.16723
O1 0.00200 0.00132 0.00138
O2 0.00056 -0.00105 -0.00151
O3 0.00111 -0.00158 0.00062
O4 0.00257 0.00393 -0.01129
O5 0.00307 0.00001 0.00539
O6 0.00011 0.00056 -0.00045
O7 0.00065 0.00081 0.00058
O8 0.00263 0.00143 0.00242
O9 -0.20108 -0.14131 -0.01187
O10 0.00208 -0.00310 0.00055
O11 0.00009 0.00045 -0.00008
O12 -0.00157 0.00065 0.00277
O13 -0.00070 -0.00059 -0.00096
O14 -0.22355 -0.11640 0.14813
O15 0.00034 -0.00153 -0.00025
O16 0.00015 -0.00045 -0.00039
O17 -0.00679 -0.00377 0.00137
O18 0.00229 -0.00024 0.00128
O19 0.00264 0.00077 -0.00192
O20 -0.00299 -0.00275 0.00060
O21 0.00654 -0.00075 0.00094
O22 0.00076 -0.00017 -0.00161
O23 0.00107 0.00028 -0.00078
O24 -0.14362 -0.02578 0.02686
O25 0.00085 -0.00096 0.00117
O26 -0.00083 -0.00023 -0.00234
O27 -0.00101 -0.00149 0.00065
O28 -0.00044 0.00043 0.00151
O29 0.00133 0.00023 -0.00150
O30 -0.00286 0.00066 -0.00024
K1 -0.00497 -0.00803 0.00059
Zn1 -0.00605 0.00152 0.00303
Zn2 -0.00046 0.00052 0.00032
Zn3 0.00047 0.00681 0.00410
Zn4 0.00459 0.00024 -0.00138
Zn5 -0.00115 -0.00037 0.00071
Zn6 -0.00115 0.00169 0.00210
Cs1 0.00031 0.00557 0.00026
Cs2 0.00026 0.00150 -0.00396
Au1 0.00000 0.00145 -0.00126
Au2 0.00290 -0.00357 0.00133
Au3 -0.00017 0.00076 -0.00102

N6 moved by -0.00569 0.01388 -0.00003
H1 0.00118 0.00145 0.00106
H2 0.00002 -0.00075 0.00097
H3 -0.00154 0.00040 -0.00178
H4 0.00857 0.01369 -0.02212
H5 0.00070 -0.00017 0.00083
H6 -0.00143 0.00018 0.00065
H7 0.00304 -0.00518 -0.00003
H8 0.00090 0.00061 0.00119
H9 0.00040 -0.00032 -0.00048
H10 -0.00006 -0.00035 -0.00032
H11 -0.00078 0.00184 -0.00026
H12 0.00380 -0.00107 -0.00175
N1 -0.00072 0.00476 -0.00237
N2 -0.00965 0.00611 0.00295
N3 0.00167 0.00400 -0.00067
N4 -0.00002 -0.00324 0.00129
N5 0.00794 -0.00192 -0.00344
N6 -0.04625 -0.79379 -0.08297
O1 0.00189 0.00010 0.00243
O2 0.00186 -0.00281 -0.00140
O3 0.00081 -0.00190 0.00005
O4 -0.00407 0.00320 0.01663
O5 -0.00745 0.00072 -0.00219
O6 -0.00357 0.00299 -0.00767
O7 0.00048 0.00235 0.00013
O8 0.00299 0.00057 0.00155
O9 0.07797 0.37583 0.05060
O10 -0.00270 0.00390 0.00076
O11 -0.00042 -0.00261 0.00009
O12 -0.00032 -0.00190 -0.00059
O13 -0.00411 -0.00357 0.00110
O14 0.01337 0.21330 -0.07724
O15 -0.00157 -0.00403 0.00181
O16 0.00640 -0.00042 -0.00304
O17 -0.00574 -0.00493 0.00078
O18 0.00070 0.00214 0.00097
O19 0.00285 0.00097 -0.00333
O20 0.00177 -0.00031 0.00023
O21 -0.00463 -0.00008 -0.00067
O22 -0.00055 0.00074 0.00053
O23 0.00007 -0.00022 0.00025
O24 -0.03082 0.19175 0.10027
O25 0.00093 0.00059 0.00197
O26 -0.00074 -0.00247 -0.00388
O27 -0.00174 -0.00054 -0.00080
O28 -0.00095 -0.00030 0.00052
O29 -0.00226 0.00363 0.00011
O30 0.00315 -0.00371 -0.00365
K1 0.00490 0.00678 -0.00143
Zn1 0.00030 -0.00399 0.00007
Zn2 -0.00046 -0.00103 -0.00072
Zn3 -0.01290 -0.01168 0.01268
Zn4 0.00575 0.00196 0.00624
Zn5 -0.00144 0.00023 0.00348
Zn6 -0.00078 0.00249 0.00361
Cs1 -0.00831 0.00537 0.00930
Cs2 0.00075 -0.00505 0.00314
Au1 0.00022 -0.00041 -0.00195
Au2 0.00030 0.00203 -0.00227
Au3 0.00032 0.00412 -0.00116

N6 moved by 0.00569 -0.01388 0.00003
H1 0.00075 0.00051 0.00002
H2 0.00042 -0.00004 0.00024
H3 -0.00100 -0.00143 0.00309
H4 -0.00752 -0.01439 0.02240
H5 0.00032 -0.00012 0.00036
H6 0.00050 0.00101 -0.00208
H7 -0.00508 0.00383 0.00052
H8 0.00134 0.00044 0.00007
H9 0.00027 -0.00058 -0.00174
H10 0.00024 -0.00030 -0.00070
H11 -0.00064 0.00018 -0.00055
H12 -0.00071 -0.00033 0.00087
N1 0.00007 -0.00146 -0.00004
N2 0.00401 -0.01057 -0.00001
N3 0.00320 0.00329 -0.00662
N4 -0.00105 0.00261 0.00229
N5 -0.00824 0.00371 -0.00106
N6 0.03497 0.77086 0.07420
O1 0.00308 0.00102 -0.00045
O2 0.00026 -0.00067 -0.00004
O3 0.00122 -0.00189 0.00237
O4 0.00224 0.00116 -0.01895
O5 0.00856 -0.00049 0.00176
O6 0.00225 -0.00172 0.01016
O7 -0.00017 -0.00156 0.00279
O8 0.00285 0.00223 0.00433
O9 -0.06078 -0.35101 -0.04567
O10 0.00085 -0.00364 0.00021
O11 -0.00025 0.00119 0.00051
O12 -0.00303 0.00486 0.00294
O13 0.00120 0.00200 -0.00349
O14 -0.01792 -0.21373 0.07767
O15 -0.00007 -0.00141 -0.00048
O16 0.00217 0.00331 -0.00425
O17 -0.00731 -0.00355 0.00275
O18 0.00182 -0.00068 0.00201
O19 0.00180 0.00061 0.00053
O20 -0.00045 -0.00033 -0.00218
O21 0.01016 -0.00083 0.00151
O22 -0.00106 -0.00101 -0.00007
O23 0.00070 0.00042 0.00036
O24 0.02692 -0.19407 -0.10324
O25 0.00033 -0.00142 0.00228
O26 -0.00058 0.00155 -0.00091
O27 -0.00006 -0.00163 0.00191
O28 -0.00027 0.00047 0.00323
O29 0.00133 -0.00104 -0.00237
O30 -0.00369 0.00232 0.00139
K1 -0.00436 -0.00835 0.00282
Zn1 -0.00276 0.00398 0.00225
Zn2 -0.00086 0.00102 -0.00034
Zn3 0.01223 0.01223 -0.01029
Zn4 -0.00329 -0.00244 -0.00637
Zn5 -0.00116 -0.00084 -0.00163
Zn6 -0.00104 0.00161 -0.00026
Cs1 0.00460 -0.00346 -0.00952
Cs2 -0.00053 0.00392 -0.00330
Au1 -0.00045 0.00261 0.00066
Au2 0.00332 -0.00434 0.00057
Au3 0.00035 -0.00361 -0.00239

N6 moved by -0.00188 -0.00285 0.01461
H1 0.00080 -0.00064 0.00337
H2 0.00093 0.00074 0.00254
H3 0.00032 -0.00005 -0.00555
H4 -0.00068 -0.00581 -0.01216
H5 -0.00028 -0.00010 0.00285
H6 -0.00072 -0.00059 0.00492
H7 0.00118 0.00052 -0.01245
H8 -0.00103 0.00057 0.00287
H9 0.00053 -0.00054 0.00224
H10 0.00081 -0.00067 0.00174
H11 0.00014 0.00188 -0.00048
H12 -0.00073 -0.00110 -0.00145
N1 -0.00377 -0.00227 0.00468
N2 0.00802 0.00700 -0.01211
N3 0.00097 0.00472 0.00559
N4 -0.00876 -0.00343 0.00453
N5 -0.00159 0.00832 -0.00369
N6 0.29097 0.22073 -1.03369
O1 -0.00017 0.00025 0.00411
O2 0.00136 -0.00133 -0.00611
O3 0.00067 -0.00076 -0.00414
O4 0.00133 0.01204 0.00387
O5 -0.00674 -0.00188 0.01096
O6 -0.00322 0.00168 -0.00698
O7 0.00185 0.00375 -0.00248
O8 0.00202 -0.00050 -0.00162
O9 -0.04479 -0.05948 0.18359
O10 0.00210 -0.00433 0.00302
O11 0.00031 0.00107 -0.00193
O12 -0.00387 0.00145 0.00586
O13 -0.00266 -0.00292 0.00310
O14 -0.19643 -0.21990 0.45443
O15 0.00145 0.00095 -0.00208
O16 -0.00493 -0.00121 0.00330
O17 -0.00597 -0.00419 -0.00157
O18 0.00329 -0.00017 -0.00072
O19 0.00415 0.00128 -0.00692
O20 0.00044 -0.00818 0.00870
O21 0.00539 -0.00202 0.00139
O22 0.00366 0.00117 -0.00465
O23 0.00227 0.00070 -0.00506
O24 -0.04462 0.05735 0.36111
O25 0.00194 0.00021 -0.00223
O26 -0.00121 -0.00219 -0.00511
O27 -0.00163 -0.00135 -0.00295
O28 -0.00009 0.00068 -0.00299
O29 0.00101 0.00175 0.00082
O30 0.00775 -0.00401 -0.00564
K1 -0.00522 -0.00958 -0.00431
Zn1 -0.00615 0.00014 -0.00659
Zn2 0.00031 -0.00061 0.00256
Zn3 -0.01863 -0.00783 0.03572
Zn4 0.01229 0.00353 0.00619
Zn5 -0.00138 -0.00010 0.00812
Zn6 -0.00093 0.00168 0.00741
Cs1 -0.00490 0.01294 0.00589
Cs2 0.00854 0.00191 0.00714
Au1 0.00211 -0.00254 0.00102
Au2 0.00242 -0.00278 0.00321
Au3 -0.00028 0.00404 -0.00118

N6 moved by 0.00188 0.00285 -0.01461
H1 0.00112 0.00259 -0.00229
H2 -0.00049 -0.00150 -0.00131
H3 -0.00284 -0.00099 0.00686
H4 0.00159 0.00515 0.01270
H5 0.00129 -0.00018 -0.00164
H6 -0.00017 0.00177 -0.00638
H7 -0.00324 -0.00175 0.01299
H8 0.00324 0.00048 -0.00161
H9 0.00014 -0.00036 -0.00446
H10 -0.00062 0.00002 -0.00275
H11 -0.00154 0.00014 -0.00032
H12 0.00382 -0.00030 0.00057
N1 0.00312 0.00549 -0.00707
N2 -0.01357 -0.01128 0.01487
N3 0.00391 0.00258 -0.01288
N4 0.00754 0.00285 -0.00090
N5 0.00132 -0.00645 -0.00083
N6 -0.26335 -0.16960 1.02376
O1 0.00513 0.00082 -0.00217
O2 0.00078 -0.00214 0.00464
O3 0.00135 -0.00303 0.00652
O4 -0.00315 -0.00790 -0.00627
O5 0.00796 0.00204 -0.01139
O6 0.00197 -0.00045 0.00965
O7 -0.00152 -0.00298 0.00541
O8 0.00381 0.00329 0.00748
O9 0.04331 0.05599 -0.18515
O10 -0.00394 0.00453 -0.00202
O11 -0.00098 -0.00246 0.00254
O12 0.00053 0.00148 -0.00350
O13 -0.00031 0.00130 -0.00547
O14 0.16695 0.19046 -0.41347
O15 -0.00306 -0.00634 0.00340
O16 0.01345 0.00409 -0.01048
O17 -0.00709 -0.00428 0.00509
O18 -0.00072 0.00157 0.00370
O19 0.00049 0.00030 0.00412
O20 0.00084 0.00751 -0.01060
O21 0.00013 0.00111 -0.00054
O22 -0.00519 -0.00144 0.00502
O23 -0.00149 -0.00048 0.00566
O24 0.04511 -0.07631 -0.39646
O25 -0.00071 -0.00104 0.00645
O26 -0.00013 0.00130 0.00030
O27 -0.00014 -0.00083 0.00406
O28 -0.00111 -0.00051 0.00672
O29 -0.00194 0.00083 -0.00309
O30 -0.00831 0.00277 0.00333
K1 0.00567 0.00781 0.00568
Zn1 0.00357 -0.00018 0.00898
Zn2 -0.00162 0.00061 -0.00358
Zn3 0.01841 0.00842 -0.03393
Zn4 -0.00994 -0.00408 -0.00642
Zn5 -0.00123 -0.00055 -0.00624
Zn6 -0.00088 0.00242 -0.00403
Cs1 0.00120 -0.01092 -0.00627
Cs2 -0.00818 -0.00303 -0.00728
Au1 -0.00242 0.00484 -0.00231
Au2 0.00117 0.00047 -0.00492
Au3 0.00094 -0.00363 -0.00238

O1 moved by 0.01500 -0.00001 -0.00003
H1 0.00104 0.00106 0.00067
H2 0.00049 -0.00035 0.00081
H3 0.03793 0.01522 -0.08847
H4 0.00008 -0.00049 -0.00063
H5 0.00105 -0.00024 0.00125
H6 -0.00021 -0.00155 0.00071
H7 -0.00035 -0.00073 -0.00060
H8 0.00012 0.00037 0.00099
H9 0.00040 -0.00035 -0.00083
H10 0.00032 0.00000 -0.00033
H11 -0.00373 0.01001 -0.00366
H12 -0.00212 -0.00172 -0.00046
N1 -0.00081 0.00185 -0.00069
N2 -0.00136 -0.00273 0.00061
N3 0.00283 0.00424 -0.00271
N4 -0.00076 -0.00115 0.00186
N5 -0.00762 -0.01019 -0.00023
N6 0.00099 0.00010 -0.00683
O1 -0.18793 -0.03662 0.14851
O2 0.00130 -0.00132 -0.00187
O3 -0.00073 -0.00047 0.00087
O4 0.00206 0.00199 0.00038
O5 0.00001 -0.00064 0.00046
O6 -0.01059 0.00126 -0.00285
O7 0.00029 0.00103 0.00067
O8 0.00258 0.00096 0.00214
O9 -0.00027 -0.00134 -0.00017
O10 -0.00175 0.00460 0.00042
O11 -0.00018 -0.00087 0.00010
O12 -0.00169 0.00219 0.00233
O13 0.00252 0.00577 -0.02020
O14 -0.00099 -0.00011 -0.00040
O15 -0.00064 -0.00268 0.00043
O16 0.00373 0.00134 -0.00349
O17 -0.00709 -0.00456 0.00152
O18 0.00101 0.00098 0.00125
O19 0.00213 0.00056 -0.00199
O20 0.00073 0.00005 -0.00058
O21 0.00586 0.00026 -0.00008
O22 -0.00061 0.00004 0.00002
O23 0.00070 0.00006 -0.00020
O24 -0.00103 0.00051 0.00537
O25 0.00154 0.00031 0.00120
O26 0.00672 -0.01221 0.00520
O27 -0.00079 -0.00211 0.00054
O28 0.00012 0.00015 0.00219
O29 0.00768 0.01661 -0.00064
O30 -0.00998 0.00577 -0.00148
K1 -0.00050 0.00040 0.00158
Zn1 -0.00295 -0.00391 -0.00034
Zn2 0.00082 -0.00278 -0.00345
Zn3 -0.00136 -0.00024 0.00062
Zn4 0.00183 0.00527 -0.00003
Zn5 -0.00192 -0.00051 0.00272
Zn6 0.00063 0.00171 -0.00212
Cs1 -0.00117 0.00091 0.00020
Cs2 -0.00027 -0.00094 0.00031
Au1 0.07731 -0.08517 -0.02996
Au2 0.00500 -0.00015 -0.00273
Au3 0.07956 0.09057 -0.00788

O1 moved by -0.01500 0.00001 0.00003
H1 0.00089 0.00089 0.00043
H2 -0.00005 -0.00043 0.00040
H3 -0.03758 -0.01517 0.08422
H4 0.00086 -0.00029 0.00089
H5 -0.00004 -0.00004 -0.00003
H6 -0.00074 0.00271 -0.00212
H7 -0.00183 -0.00063 0.00105
H8 0.00211 0.00068 0.00026
H9 0.00027 -0.00056 -0.00139
H10 -0.00014 -0.00064 -0.00069
H11 0.00233 -0.00802 0.00306
H12 0.00522 0.00034 -0.00044
N1 0.00015 0.00141 -0.00170
N2 -0.00431 -0.00163 0.00228
N3 0.00206 0.00306 -0.00455
N4 -0.00034 0.00055 0.00174
N5 0.00727 0.01177 -0.00431
N6 0.00005 0.00102 -0.00132
O1 0.18684 0.03623 -0.13720
O2 0.00083 -0.00218 0.00045
O3 0.00273 -0.00333 0.00148
O4 -0.00392 0.00235 -0.00267
O5 0.00127 0.00094 -0.00086
O6 0.00921 -0.00046 0.00546
O7 0.00003 -0.00026 0.00225
O8 0.00324 0.00183 0.00371
O9 -0.00085 -0.00154 -0.00147
O10 -0.00011 -0.00431 0.00053
O11 -0.00048 -0.00053 0.00050
O12 -0.00163 0.00077 0.00002
O13 -0.00526 -0.00725 0.01747
O14 0.00063 0.00060 -0.00257
O15 -0.00098 -0.00274 0.00089
O16 0.00488 0.00154 -0.00378
O17 -0.00597 -0.00392 0.00200
O18 0.00153 0.00046 0.00172
O19 0.00251 0.00103 -0.00084
O20 0.00059 -0.00067 -0.00137
O21 -0.00031 -0.00112 0.00091
O22 -0.00098 -0.00032 0.00043
O23 0.00009 0.00015 0.00078
O24 -0.00106 0.00000 0.00115
O25 -0.00027 -0.00113 0.00301
O26 -0.00834 0.01163 -0.01031
O27 -0.00100 -0.00004 0.00059
O28 -0.00134 0.00002 0.00153
O29 -0.00877 -0.01436 -0.00152
O30 0.00930 -0.00654 -0.00075
K1 0.00110 -0.00200 -0.00022
Zn1 0.00037 0.00385 0.00266
Zn2 -0.00212 0.00280 0.00241
Zn3 0.00084 0.00090 0.00165
Zn4 0.00056 -0.00590 -0.00027
Zn5 -0.00071 -0.00012 -0.00084
Zn6 -0.00245 0.00242 0.00552
Cs1 -0.00250 0.00100 -0.00051
Cs2 0.00050 -0.00021 -0.00043
Au1 -0.07556 0.08427 0.02640
Au2 -0.00133 -0.00217 0.00104
Au3 -0.07733 -0.08667 0.00324

O1 moved by -0.00569 0.01388 -0.00003
H1 0.00089 0.00069 0.00071
H2 0.00043 0.00010 0.00076
H3 -0.00447 0.05715 -0.05507
H4 0.00108 -0.00023 0.00078
H5 0.00047 -0.00004 -0.00012
H6 -0.00239 0.00445 -0.00344
H7 -0.00126 -0.00130 0.00146
H8 0.00117 0.00053 0.00078
H9 0.00045 -0.00046 -0.00143
H10 0.00043 0.00002 -0.00040
H11 0.00321 -0.00473 0.00213
H12 0.00225 0.00138 -0.00064
N1 -0.00006 0.00137 -0.00160
N2 -0.00188 -0.00239 0.00059
N3 0.00220 0.00398 -0.00300
N4 0.00065 0.00143 0.00152
N5 0.00062 0.00228 -0.00048
N6 -0.00037 -0.00004 -0.00357
O1 0.03324 -0.30820 0.02255
O2 0.00140 -0.00220 -0.00170
O3 0.00270 -0.00419 0.00241
O4 -0.00236 0.00071 -0.00132
O5 0.00174 0.00278 -0.00082
O6 -0.00144 -0.00646 0.01135
O7 -0.00019 -0.00100 0.00298
O8 0.00294 0.00103 0.00255
O9 -0.00032 -0.00055 -0.00081
O10 -0.00062 -0.00190 -0.00027
O11 -0.00044 -0.00044 0.00033
O12 -0.00161 0.00204 0.00211
O13 -0.00050 -0.00672 -0.00104
O14 0.00043 0.00051 -0.00185
O15 -0.00081 -0.00262 0.00086
O16 0.00390 0.00132 -0.00339
O17 -0.00631 -0.00412 0.00154
O18 0.00121 0.00011 0.00170
O19 0.00230 0.00114 -0.00218
O20 0.00076 -0.00016 -0.00042
O21 0.00258 -0.00037 0.00049
O22 -0.00180 -0.00052 0.00019
O23 0.00029 0.00021 0.00066
O24 -0.00259 0.00163 0.00276
O25 0.00035 0.00099 0.00164
O26 -0.01069 0.00973 -0.01029
O27 0.00078 0.00160 0.00090
O28 -0.00070 0.00011 0.00103
O29 0.00841 0.00739 -0.00226
O30 0.01445 0.00233 -0.00534
K1 0.00082 -0.00123 -0.00019
Zn1 -0.00415 -0.00367 -0.00100
Zn2 -0.00225 0.00069 -0.00128
Zn3 0.00512 -0.00401 0.00226
Zn4 -0.00010 -0.00906 -0.00051
Zn5 -0.00272 -0.00120 0.00462
Zn6 -0.00256 0.00392 0.00570
Cs1 -0.00187 0.00129 0.00006
Cs2 0.00018 -0.00063 -0.00025
Au1 -0.08949 0.14697 0.03078
Au2 0.00023 -0.00253 0.00006
Au3 0.04622 0.11113 -0.00351

O1 moved by 0.00569 -0.01388 0.00003
H1 0.00103 0.00126 0.00040
H2 0.00001 -0.00087 0.00046
H3 0.00275 -0.05620 0.05001
H4 -0.00015 -0.00056 -0.00053
H5 0.00055 -0.00024 0.00133
H6 0.00153 -0.00342 0.00205
H7 -0.00091 -0.00006 -0.00103
H8 0.00105 0.00052 0.00048
H9 0.00023 -0.00045 -0.00077
H10 -0.00025 -0.00066 -0.00061
H11 -0.00449 0.00665 -0.00272
H12 0.00077 -0.00276 -0.00026
N1 -0.00060 0.00189 -0.00078
N2 -0.00379 -0.00197 0.00231
N3 0.00270 0.00332 -0.00426
N4 -0.00175 -0.00207 0.00208
N5 -0.00102 -0.00080 -0.00402
N6 0.00142 0.00114 -0.00462
O1 -0.04078 0.31414 -0.00734
O2 0.00072 -0.00126 0.00023
O3 -0.00070 0.00037 -0.00004
O4 0.00060 0.00355 -0.00090
O5 -0.00050 -0.00251 0.00046
O6 0.00060 0.00734 -0.00926
O7 0.00051 0.00180 -0.00008
O8 0.00287 0.00176 0.00330
O9 -0.00080 -0.00232 -0.00083
O10 -0.00124 0.00223 0.00121
O11 -0.00023 -0.00096 0.00027
O12 -0.00172 0.00091 0.00024
O13 -0.00225 0.00531 -0.00190
O14 -0.00080 -0.00002 -0.00110
O15 -0.00082 -0.00279 0.00046
O16 0.00472 0.00157 -0.00389
O17 -0.00676 -0.00436 0.00199
O18 0.00132 0.00133 0.00128
O19 0.00234 0.00043 -0.00065
O20 0.00056 -0.00045 -0.00152
O21 0.00297 -0.00049 0.00033
O22 0.00021 0.00026 0.00026
O23 0.00050 0.00000 -0.00008
O24 0.00051 -0.00113 0.00381
O25 0.00095 -0.00180 0.00259
O26 0.00895 -0.01030 0.00512
O27 -0.00259 -0.00375 0.00021
O28 -0.00051 0.00007 0.00267
O29 -0.00939 -0.00480 0.00004
O30 -0.01456 -0.00326 0.00299
K1 -0.00023 -0.00035 0.00155
Zn1 0.00160 0.00358 0.00332
Zn2 0.00091 -0.00073 0.00015
Zn3 -0.00574 0.00467 -0.00002
Zn4 0.00252 0.00853 0.00020
Zn5 0.00013 0.00058 -0.00275
Zn6 0.00072 0.00020 -0.00230
Cs1 -0.00179 0.00061 -0.00036
Cs2 0.00004 -0.00053 0.00013
Au1 0.09689 -0.15485 -0.03684
Au2 0.00336 0.00020 -0.00173
Au3 -0.04221 -0.10750 -0.00071

O1 moved by -0.00188 -0.00285 0.01461
H1 0.00109 0.00160 -0.00064
H2 -0.00004 -0.00054 0.00009
H3 -0.07751 -0.11191 0.57584
H4 0.00051 -0.00042 0.00157
H5 0.00142 -0.00009 -0.00035
H6 0.00116 -0.00145 -0.00305
H7 -0.00175 -0.00001 0.00134
H8 0.00182 0.00055 -0.00007
H9 0.00029 -0.00056 -0.00213
H10 -0.00010 -0.00041 -0.00098
H11 0.00112 -0.00114 0.00633
H12 0.00346 -0.00014 0.00043
N1 0.00119 0.00161 -0.00308
N2 -0.00440 -0.00296 0.00234
N3 0.00235 0.00252 -0.00772
N4 0.00037 0.00014 0.00139
N5 0.01977 0.03507 -0.00452
N6 0.00024 0.00216 -0.00024
O1 0.17670 0.14898 -0.70891
O2 0.00099 -0.00243 0.00116
O3 0.00239 -0.00229 0.00563
O4 -0.00280 0.00317 -0.00376
O5 0.00101 -0.00032 -0.00291
O6 -0.00290 0.00786 -0.01022
O7 -0.00008 -0.00004 0.00225
O8 0.00349 0.00233 0.00527
O9 -0.00094 -0.00234 -0.00205
O10 0.00062 -0.01106 0.00169
O11 -0.00075 -0.00060 0.00131
O12 -0.00139 0.00126 0.00033
O13 -0.02710 -0.02191 0.05525
O14 0.00067 0.00050 -0.00291
O15 -0.00133 -0.00323 0.00161
O16 0.00544 0.00211 -0.00391
O17 -0.00629 -0.00392 0.00285
O18 0.00083 0.00073 0.00237
O19 0.00156 0.00062 0.00119
O20 0.00049 -0.00006 -0.00200
O21 -0.00870 -0.00468 0.00072
O22 -0.00142 -0.00036 0.00083
O23 -0.00048 0.00023 0.00212
O24 -0.00059 -0.00060 0.00021
O25 0.00039 -0.00011 0.00245
O26 0.00313 -0.00357 -0.00412
O27 -0.00005 -0.00039 0.00124
O28 -0.00074 -0.00040 0.00345
O29 -0.00528 -0.00689 -0.00569
O30 -0.00484 -0.00899 -0.01682
K1 0.00169 -0.00307 0.00045
Zn1 0.00054 0.00245 0.00573
Zn2 -0.00190 -0.00038 0.00232
Zn3 0.00009 0.00182 0.00282
Zn4 0.00001 -0.00029 0.00228
Zn5 -0.00126 0.00029 -0.00130
Zn6 -0.00124 0.00424 -0.00039
Cs1 -0.00363 0.00113 -0.00246
Cs2 0.00073 0.00011 -0.00205
Au1 -0.03751 0.03920 0.05410
Au2 -0.00031 -0.00229 0.00011
Au3 -0.04029 -0.06081 0.04324

O1 moved by 0.00188 0.00285 -0.01461
H1 0.00083 0.00036 0.00172
H2 0.00048 -0.00023 0.00112
H3 0.06346 0.09912 -0.51046
H4 0.00042 -0.00036 -0.00130
H5 -0.00042 -0.00019 0.00155
H6 -0.00210 0.00266 0.00164
H7 -0.00043 -0.00132 -0.00089
H8 0.00041 0.00050 0.00132
H9 0.00038 -0.00034 -0.00009
H10 0.00028 -0.00024 -0.00004
H11 -0.00260 0.00318 -0.00705
H12 -0.00035 -0.00123 -0.00132
N1 -0.00185 0.00165 0.00068
N2 -0.00129 -0.00144 0.00057
N3 0.00255 0.00478 0.00042
N4 -0.00146 -0.00073 0.00221
N5 -0.01999 -0.03340 -0.00004
N6 0.00079 -0.00101 -0.00786
O1 -0.16063 -0.13642 0.64515
O2 0.00114 -0.00106 -0.00257
O3 -0.00040 -0.00157 -0.00331
O4 0.00092 0.00114 0.00146
O5 0.00028 0.00060 0.00249
O6 0.00177 -0.00704 0.01297
O7 0.00040 0.00080 0.00068
O8 0.00234 0.00048 0.00061
O9 -0.00017 -0.00056 0.00040
O10 -0.00246 0.01128 -0.00074
O11 0.00008 -0.00080 -0.00070
O12 -0.00193 0.00170 0.00201
O13 0.02408 0.02041 -0.05726
O14 -0.00102 -0.00001 -0.00007
O15 -0.00030 -0.00219 -0.00028
O16 0.00319 0.00078 -0.00337
O17 -0.00677 -0.00456 0.00068
O18 0.00170 0.00070 0.00061
O19 0.00307 0.00095 -0.00398
O20 0.00082 -0.00054 0.00004
O21 0.01413 0.00381 0.00009
O22 -0.00018 0.00008 -0.00037
O23 0.00126 -0.00002 -0.00152
O24 -0.00150 0.00110 0.00628
O25 0.00087 -0.00072 0.00178
O26 -0.00445 0.00269 -0.00062
O27 -0.00172 -0.00178 -0.00011
O28 -0.00048 0.00057 0.00029
O29 0.00429 0.00935 0.00335
O30 0.00435 0.00803 0.01469
K1 -0.00108 0.00146 0.00090
Zn1 -0.00308 -0.00246 -0.00337
Zn2 0.00056 0.00040 -0.00335
Zn3 -0.00061 -0.00114 -0.00053
Zn4 0.00233 -0.00026 -0.00254
Zn5 -0.00136 -0.00092 0.00315
Zn6 -0.00055 -0.00016 0.00375
Cs1 -0.00005 0.00078 0.00212
Cs2 -0.00050 -0.00127 0.00191
Au1 0.03725 -0.03672 -0.05482
Au2 0.00391 -0.00005 -0.00178
Au3 0.04139 0.06140 -0.04627

O2 moved by 0.01500 -0.00001 -0.00003
H1 0.00433 -0.00711 0.00699
H2 0.26857 0.20050 0.19849
H3 -0.00138 -0.00057 0.00093
H4 0.00184 -0.00276 0.00004
H5 -0.00139 -0.00085 0.00148
H6 -0.00090 0.00034 0.00059
H7 -0.00117 -0.00072 0.00027
H8 -0.02488 -0.00282 0.01790
H9 0.00017 -0.00178 -0.00081
H10 0.00035 0.00018 0.00007
H11 -0.00141 0.00150 -0.00060
H12 0.00140 -0.00032 -0.00059
N1 0.00042 -0.00258 -0.00126
N2 -0.00272 -0.00258 0.00185
N3 -0.00720 -0.00364 -0.00695
N4 0.01523 -0.00761 0.00112
N5 -0.00084 0.00060 -0.00228
N6 0.00103 0.00165 -0.00347
O1 0.00273 0.00101 0.00102
O2 -0.35077 -0.17287 -0.22502
O3 0.00337 -0.00256 0.00116
O4 -0.01247 -0.00046 0.00416
O5 0.00033 0.00041 0.00016
O6 0.00009 0.00066 0.00052
O7 -0.00185 0.00486 0.00046
O8 0.00592 0.00557 0.00556
O9 -0.00118 -0.00230 -0.00035
O10 -0.00079 0.00016 0.00049
O11 -0.00085 0.00372 -0.00259
O12 -0.00194 0.00154 0.00096
O13 -0.00116 -0.00047 -0.00130
O14 -0.00037 -0.00005 -0.00147
O15 -0.00029 -0.00039 -0.00001
O16 0.00423 0.00146 -0.00384
O17 0.00568 -0.00654 0.00961
O18 -0.00111 0.01769 0.00924
O19 0.00848 0.00047 -0.00039
O20 0.00054 -0.00009 -0.00165
O21 0.00318 -0.00041 0.00033
O22 -0.00676 -0.00158 0.00026
O23 -0.00010 0.00103 0.00002
O24 -0.00094 -0.00044 0.00295
O25 -0.00043 -0.00148 0.00115
O26 0.00175 -0.00015 -0.00051
O27 0.00147 0.00681 0.00327
O28 0.05204 0.00471 -0.02769
O29 -0.00093 0.00071 -0.00075
O30 -0.00098 -0.00294 -0.00565
K1 -0.00013 -0.00081 0.00063
Zn1 0.00029 0.00046 0.00196
Zn2 0.00043 -0.00068 -0.00127
Zn3 -0.00127 0.00292 0.00183
Zn4 -0.00024 -0.00172 -0.00194
Zn5 0.01635 -0.01590 0.00084
Zn6 -0.01164 0.00305 -0.00343
Cs1 -0.00018 0.00088 -0.00031
Cs2 -0.00024 0.00046 0.00089
Au1 0.00055 0.00127 -0.00069
Au2 0.03550 -0.01917 0.02281
Au3 0.00222 -0.00026 -0.00520

O2 moved by -0.01500 0.00001 0.00003
H1 -0.00227 0.00895 -0.00586
H2 -0.27434 -0.21776 -0.21365
H3 -0.00115 -0.00046 0.00037
H4 -0.00090 0.00196 0.00025
H5 0.00238 0.00058 -0.00026
H6 -0.00001 0.00082 -0.00202
H7 -0.00101 -0.00063 0.00017
H8 0.02723 0.00373 -0.01640
H9 0.00050 0.00086 -0.00142
H10 -0.00017 -0.00082 -0.00108
H11 0.00000 0.00052 -0.00021
H12 0.00169 -0.00107 -0.00031
N1 -0.00104 0.00576 -0.00116
N2 -0.00297 -0.00181 0.00107
N3 0.01202 0.01096 -0.00022
N4 -0.01614 0.00692 0.00245
N5 0.00064 0.00125 -0.00226
N6 0.00001 -0.00051 -0.00464
O1 0.00225 0.00007 0.00094
O2 0.35722 0.18502 0.24150
O3 -0.00133 -0.00128 0.00126
O4 0.01061 0.00451 -0.00626
O5 0.00094 -0.00014 -0.00057
O6 -0.00135 0.00057 0.00216
O7 0.00213 -0.00405 0.00248
O8 -0.00005 -0.00279 0.00029
O9 0.00006 -0.00059 -0.00130
O10 -0.00106 0.00007 0.00047
O11 0.00016 -0.00504 0.00315
O12 -0.00138 0.00142 0.00139
O13 -0.00184 -0.00118 -0.00106
O14 0.00002 0.00054 -0.00152
O15 -0.00134 -0.00499 0.00133
O16 0.00440 0.00143 -0.00346
O17 -0.01878 -0.00181 -0.00616
O18 0.00368 -0.01609 -0.00620
O19 -0.00393 0.00119 -0.00250
O20 0.00077 -0.00051 -0.00032
O21 0.00229 -0.00050 0.00049
O22 0.00512 0.00131 0.00021
O23 0.00086 -0.00081 0.00060
O24 -0.00115 0.00094 0.00355
O25 0.00168 0.00070 0.00309
O26 -0.00308 -0.00073 -0.00422
O27 -0.00332 -0.00888 -0.00213
O28 -0.05151 -0.00443 0.03024
O29 -0.00001 0.00185 -0.00150
O30 0.00048 0.00160 0.00325
K1 0.00072 -0.00079 0.00076
Zn1 -0.00282 -0.00051 0.00043
Zn2 -0.00175 0.00070 0.00019
Zn3 0.00073 -0.00225 0.00045
Zn4 0.00258 0.00115 0.00167
Zn5 -0.01867 0.01555 0.00088
Zn6 0.00978 0.00111 0.00664
Cs1 -0.00350 0.00104 -0.00001
Cs2 0.00047 -0.00159 -0.00101
Au1 -0.00084 0.00102 -0.00063
Au2 -0.03219 0.01734 -0.02500
Au3 -0.00152 0.00062 0.00162

O2 moved by -0.00569 0.01388 -0.00003
H1 -0.00151 0.00411 -0.00165
H2 0.09178 0.13268 0.08777
H3 -0.00111 -0.00058 0.00122
H4 -0.00386 0.00245 0.00097
H5 -0.00083 0.00012 0.00105
H6 -0.00056 -0.00047 0.00016
H7 -0.00115 -0.00093 0.00045
H8 0.01103 0.01715 -0.00346
H9 -0.00090 -0.00119 0.00036
H10 0.00096 -0.00221 -0.00062
H11 -0.00069 0.00074 -0.00054
H12 0.00377 -0.00152 -0.00028
N1 -0.00307 0.00219 0.00154
N2 -0.00345 -0.00149 0.00192
N3 0.01900 0.01637 -0.00516
N4 -0.00073 -0.01007 0.00279
N5 0.00030 0.00092 -0.00211
N6 -0.00031 -0.00117 -0.00423
O1 0.00278 0.00005 0.00031
O2 -0.02812 -0.33134 -0.05372
O3 0.00120 -0.00188 0.00116
O4 0.00584 -0.00616 -0.01390
O5 0.00124 0.00042 0.00001
O6 0.00003 0.00259 0.00139
O7 0.00092 0.00549 -0.00093
O8 -0.00147 -0.00552 -0.00053
O9 0.00033 -0.00002 -0.00202
O10 -0.00107 0.00025 0.00040
O11 0.00019 -0.00242 0.00094
O12 -0.00113 0.00105 0.00094
O13 -0.00163 -0.00098 -0.00158
O14 0.00038 0.00086 -0.00178
O15 0.00003 -0.00212 -0.00039
O16 0.00448 0.00134 -0.00399
O17 -0.02988 -0.00128 -0.01186
O18 0.00690 0.01017 0.00814
O19 -0.00416 -0.00005 0.00078
O20 0.00074 -0.00062 -0.00028
O21 0.00249 -0.00049 0.00014
O22 0.00072 0.00408 0.00309
O23 0.00227 0.00023 -0.00164
O24 -0.00130 0.00079 0.00347
O25 -0.00018 0.00117 0.00401
O26 -0.00236 -0.00197 -0.00180
O27 0.01067 0.00975 0.00667
O28 -0.01755 -0.00966 0.01179
O29 -0.00122 0.00331 -0.00091
O30 -0.00466 0.00342 0.01101
K1 0.00039 -0.00088 0.00124
Zn1 -0.00313 -0.00123 -0.00064
Zn2 -0.00007 -0.00396 -0.00200
Zn3 0.00213 -0.00566 0.00022
Zn4 -0.00174 0.00088 -0.00266
Zn5 -0.03485 0.07839 0.01375
Zn6 0.00453 0.00407 0.00133
Cs1 -0.00294 0.00269 0.00054
Cs2 0.00079 -0.00098 -0.00044
Au1 0.00013 0.00208 -0.00076
Au2 -0.02288 0.08538 -0.04813
Au3 0.00248 0.00165 -0.00149

O2 moved by 0.00569 -0.01388 0.00003
H1 0.00345 -0.00208 0.00270
H2 -0.09270 -0.12814 -0.08525
H3 -0.00142 -0.00045 0.00007
H4 0.00486 -0.00328 -0.00067
H5 0.00182 -0.00041 0.00017
H6 -0.00036 0.00163 -0.00157
H7 -0.00104 -0.00042 -0.00001
H8 -0.00832 -0.01614 0.00454
H9 0.00155 0.00027 -0.00257
H10 -0.00077 0.00154 -0.00041
H11 -0.00071 0.00127 -0.00027
H12 -0.00072 0.00013 -0.00061
N1 0.00238 0.00109 -0.00390
N2 -0.00223 -0.00288 0.00098
N3 -0.01397 -0.00888 -0.00217
N4 -0.00010 0.00940 0.00077
N5 -0.00051 0.00093 -0.00243
N6 0.00135 0.00231 -0.00390
O1 0.00216 0.00102 0.00166
O2 0.03381 0.31684 0.04456
O3 0.00082 -0.00190 0.00123
O4 -0.00758 0.01032 0.01216
O5 0.00005 -0.00016 -0.00041
O6 -0.00128 -0.00137 0.00129
O7 -0.00065 -0.00469 0.00388
O8 0.00724 0.00820 0.00634
O9 -0.00146 -0.00287 0.00038
O10 -0.00079 -0.00003 0.00057
O11 -0.00085 0.00098 -0.00032
O12 -0.00219 0.00190 0.00142
O13 -0.00137 -0.00068 -0.00078
O14 -0.00074 -0.00038 -0.00119
O15 -0.00165 -0.00330 0.00171
O16 0.00414 0.00154 -0.00329
O17 0.01640 -0.00710 0.01502
O18 -0.00444 -0.00854 -0.00513
O19 0.00868 0.00162 -0.00356
O20 0.00057 0.00000 -0.00167
O21 0.00298 -0.00042 0.00070
O22 -0.00242 -0.00446 -0.00271
O23 -0.00146 -0.00002 0.00221
O24 -0.00080 -0.00029 0.00305
O25 0.00148 -0.00208 0.00024
O26 0.00101 0.00107 -0.00299
O27 -0.01225 -0.01168 -0.00543
O28 0.01605 0.00993 -0.00797
O29 0.00031 -0.00073 -0.00134
O30 0.00400 -0.00459 -0.01305
K1 0.00020 -0.00072 0.00015
Zn1 0.00057 0.00117 0.00298
Zn2 -0.00123 0.00392 0.00095
Zn3 -0.00264 0.00635 0.00208
Zn4 0.00404 -0.00139 0.00237
Zn5 0.02955 -0.07075 -0.00979
Zn6 -0.00624 0.00005 0.00203
Cs1 -0.00075 -0.00077 -0.00087
Cs2 -0.00055 -0.00018 0.00030
Au1 -0.00041 0.00019 -0.00057
Au2 0.02681 -0.09065 0.05052
Au3 -0.00171 -0.00125 -0.00216

O2 moved by -0.00188 -0.00285 0.01461
H1 0.00011 0.00568 -0.00420
H2 0.13238 0.10674 0.14497
H3 -0.00121 -0.00029 -0.00180
H4 0.00245 -0.00107 -0.00284
H5 -0.00080 -0.00002 0.00187
H6 -0.00049 0.00042 0.00262
H7 -0.00098 -0.00058 -0.00044
H8 0.02778 0.00262 0.00680
H9 0.00069 0.00066 0.00087
H10 0.00069 -0.00014 0.00104
H11 0.00048 0.00119 -0.00042
H12 -0.00076 -0.00037 -0.00090
N1 -0.00038 0.00506 -0.00296
N2 -0.00070 -0.00076 -0.00210
N3 -0.00855 -0.00423 0.00296
N4 0.00359 -0.00633 0.00165
N5 -0.00002 0.00221 -0.00278
N6 0.00135 0.00031 -0.00949
O1 0.00124 -0.00093 0.00255
O2 -0.14876 -0.03925 -0.29336
O3 0.00126 0.00030 -0.00222
O4 -0.00173 0.00259 -0.00249
O5 0.00078 -0.00028 0.00067
O6 -0.00083 -0.00097 -0.00158
O7 0.00003 0.00474 -0.00078
O8 0.00430 0.00404 0.00308
O9 -0.00104 -0.00128 0.00174
O10 -0.00044 -0.00036 0.00153
O11 0.00004 -0.00383 0.00254
O12 -0.00249 0.00188 0.00277
O13 -0.00166 -0.00152 0.00063
O14 -0.00135 -0.00064 0.00124
O15 -0.00108 -0.00459 0.00242
O16 0.00306 0.00039 -0.00116
O17 0.00954 -0.00817 0.00619
O18 0.00382 0.01058 0.00262
O19 0.00308 0.00213 -0.00692
O20 0.00048 -0.00150 0.00107
O21 0.00260 -0.00065 0.00119
O22 -0.00205 0.00242 0.00037
O23 -0.00042 -0.00121 0.00057
O24 -0.00209 0.00127 0.00698
O25 0.00177 -0.00272 -0.00233
O26 0.00085 0.00065 -0.00582
O27 -0.00086 -0.00102 -0.00373
O28 -0.03815 -0.00098 0.01003
O29 0.00123 0.00103 -0.00123
O30 -0.00095 0.00394 0.00219
K1 0.00064 -0.00061 -0.00129
Zn1 -0.00263 -0.00008 -0.00173
Zn2 -0.00076 -0.00002 0.00361
Zn3 0.00116 0.00223 0.00427
Zn4 0.00192 -0.00024 0.00164
Zn5 -0.00471 0.01325 0.01346
Zn6 0.00255 -0.00089 0.01182
Cs1 -0.00229 0.00057 -0.00551
Cs2 0.00034 -0.00161 -0.00205
Au1 -0.00161 0.00053 0.00027
Au2 0.02551 -0.09220 0.10884
Au3 -0.00595 0.00193 0.00311

O2 moved by 0.00188 0.00285 -0.01461
H1 0.00178 -0.00370 0.00527
H2 -0.13404 -0.11053 -0.13866
H3 -0.00132 -0.00074 0.00311
H4 -0.00150 0.00028 0.00306
H5 0.00179 -0.00027 -0.00066
H6 -0.00043 0.00074 -0.00403
H7 -0.00120 -0.00076 0.00088
H8 -0.02514 -0.00174 -0.00616
H9 -0.00001 -0.00155 -0.00310
H10 -0.00050 -0.00051 -0.00205
H11 -0.00189 0.00083 -0.00038
H12 0.00377 -0.00101 0.00001
N1 -0.00028 -0.00182 0.00057
N2 -0.00499 -0.00362 0.00502
N3 0.01343 0.01160 -0.01033
N4 -0.00447 0.00566 0.00193
N5 -0.00017 -0.00037 -0.00176
N6 -0.00030 0.00086 0.00138
O1 0.00372 0.00202 -0.00058
O2 0.14963 0.04586 0.27995
O3 0.00077 -0.00410 0.00462
O4 0.00016 0.00121 0.00038
O5 0.00050 0.00054 -0.00108
O6 -0.00044 0.00217 0.00424
O7 0.00025 -0.00393 0.00370
O8 0.00154 -0.00126 0.00279
O9 -0.00008 -0.00163 -0.00338
O10 -0.00142 0.00058 -0.00057
O11 -0.00071 0.00243 -0.00193
O12 -0.00083 0.00107 -0.00042
O13 -0.00134 -0.00013 -0.00300
O14 0.00099 0.00111 -0.00421
O15 -0.00054 -0.00082 -0.00110
O16 0.00557 0.00251 -0.00612
O17 -0.02273 -0.00021 -0.00260
O18 -0.00131 -0.00897 0.00049
O19 0.00158 -0.00056 0.00419
O20 0.00083 0.00089 -0.00303
O21 0.00286 -0.00026 -0.00035
O22 0.00039 -0.00273 0.00010
O23 0.00121 0.00143 0.00003
O24 -0.00001 -0.00078 -0.00047
O25 -0.00052 0.00192 0.00653
O26 -0.00217 -0.00152 0.00104
O27 -0.00097 -0.00116 0.00479
O28 0.03739 0.00113 -0.00613
O29 -0.00212 0.00152 -0.00103
O30 0.00032 -0.00520 -0.00443
K1 -0.00005 -0.00099 0.00266
Zn1 0.00008 0.00005 0.00411
Zn2 -0.00056 0.00003 -0.00463
Zn3 -0.00168 -0.00149 -0.00192
Zn4 0.00042 -0.00029 -0.00189
Zn5 0.00242 -0.01442 -0.01173
Zn6 -0.00436 0.00499 -0.00849
Cs1 -0.00138 0.00135 0.00520
Cs2 -0.00011 0.00046 0.00190
Au1 0.00134 0.00174 -0.00160
Au2 -0.01982 0.08363 -0.10337
Au3 0.00663 -0.00151 -0.00669

O3 moved by 0.01500 -0.00001 -0.00003
H1 0.00322 0.00288 -0.00214
H2 -0.00158 -0.00283 -0.00095
H3 -0.00078 0.00017 -0.00003
H4 -0.00007 -0.00060 0.00016
H5 0.60412 -0.08745 -0.20362
H6 -0.00096 0.00141 -0.00236
H7 -0.00068 -0.00040 -0.00004
H8 -0.00134 0.00001 0.00209
H9 0.00077 0.00053 -0.00125
H10 -0.00332 -0.00014 -0.00264
H11 0.00055 0.00071 0.00054
H12 0.00055 -0.00049 0.00043
N1 -0.00075 0.00399 -0.00098
N2 -0.00272 -0.00312 0.00173
N3 0.00023 0.00236 -0.00206
N4 -0.01356 0.01828 0.00133
N5 0.00116 0.00123 -0.00225
N6 0.00041 0.00030 -0.00447
O1 0.00074 0.00168 0.00242
O2 0.00342 -0.00057 0.00006
O3 -0.68342 0.10604 0.25625
O4 0.00055 0.00199 -0.00157
O5 0.00017 -0.00057 -0.00067
O6 0.00095 -0.00134 0.00235
O7 0.00110 -0.00466 0.00221
O8 0.00318 0.00257 0.00325
O9 -0.00013 -0.00146 -0.00079
O10 -0.00130 0.00004 0.00025
O11 -0.00019 -0.00251 0.00150
O12 -0.00179 0.00180 0.00116
O13 -0.00208 -0.00116 -0.00085
O14 -0.00020 0.00033 -0.00157
O15 -0.00143 -0.00389 0.00072
O16 0.00449 0.00189 -0.00388
O17 -0.00498 -0.00368 0.00213
O18 0.02644 -0.00793 -0.00764
O19 0.00429 0.00447 -0.00330
O20 0.00069 0.00050 -0.00101
O21 0.00197 -0.00058 0.00048
O22 0.01036 -0.00297 0.00010
O23 0.00008 -0.00097 -0.00015
O24 -0.00061 0.00007 0.00349
O25 0.01253 0.01021 0.00018
O26 0.00106 -0.00824 -0.00878
O27 -0.00248 -0.00207 0.00041
O28 0.00491 -0.00740 0.00757
O29 -0.00103 0.00475 -0.00429
O30 0.00009 0.00099 -0.00208
K1 0.00041 -0.00070 0.00111
Zn1 -0.00119 -0.00140 0.00172
Zn2 0.02063 0.01767 -0.03223
Zn3 -0.00350 -0.00021 0.00373
Zn4 0.00143 0.00354 0.00004
Zn5 -0.00066 -0.00398 0.00049
Zn6 0.01743 -0.03617 -0.00665
Cs1 -0.00245 0.00023 0.00035
Cs2 0.00157 -0.00098 0.00103
Au1 0.00256 -0.00015 0.00189
Au2 0.00140 -0.00110 -0.00133
Au3 -0.00028 -0.00088 -0.00155

O3 moved by -0.01500 0.00001 0.00003
H1 -0.00130 -0.00091 0.00322
H2 0.00201 0.00207 0.00218
H3 -0.00175 -0.00119 0.00131
H4 0.00101 -0.00018 0.00010
H5 -0.54751 0.07649 0.17865
H6 0.00003 -0.00024 0.00093
H7 -0.00149 -0.00094 0.00048
H8 0.00355 0.00102 -0.00082
H9 -0.00009 -0.00141 -0.00097
H10 0.00352 -0.00048 0.00162
H11 -0.00195 0.00131 -0.00132
H12 0.00252 -0.00090 -0.00133
N1 0.00008 -0.00070 -0.00140
N2 -0.00296 -0.00125 0.00117
N3 0.00466 0.00491 -0.00528
N4 0.01246 -0.01911 0.00231
N5 -0.00135 0.00062 -0.00229
N6 0.00063 0.00083 -0.00367
O1 0.00419 -0.00057 -0.00043
O2 -0.00129 -0.00291 -0.00151
O3 0.62849 -0.09865 -0.22747
O4 -0.00238 0.00230 -0.00071
O5 0.00110 0.00083 0.00026
O6 -0.00219 0.00252 0.00033
O7 -0.00076 0.00545 0.00071
O8 0.00265 0.00024 0.00264
O9 -0.00098 -0.00142 -0.00085
O10 -0.00056 0.00019 0.00071
O11 -0.00047 0.00110 -0.00089
O12 -0.00153 0.00115 0.00119
O13 -0.00092 -0.00050 -0.00150
O14 -0.00015 0.00016 -0.00140
O15 -0.00019 -0.00154 0.00060
O16 0.00413 0.00100 -0.00340
O17 -0.00810 -0.00481 0.00142
O18 -0.02394 0.00947 0.01055
O19 0.00028 -0.00292 0.00053
O20 0.00062 -0.00111 -0.00094
O21 0.00349 -0.00033 0.00035
O22 -0.01198 0.00275 0.00035
O23 0.00070 0.00117 0.00075
O24 -0.00147 0.00043 0.00304
O25 -0.01134 -0.01116 0.00408
O26 -0.00231 0.00730 0.00399
O27 0.00068 -0.00006 0.00073
O28 -0.00611 0.00764 -0.00388
O29 0.00014 -0.00216 0.00206
O30 -0.00068 -0.00226 -0.00018
K1 0.00018 -0.00090 0.00027
Zn1 -0.00136 0.00133 0.00065
Zn2 -0.02131 -0.01791 0.03123
Zn3 0.00296 0.00088 -0.00144
Zn4 0.00091 -0.00402 -0.00029
Zn5 -0.00196 0.00334 0.00137
Zn6 -0.01838 0.04008 0.00984
Cs1 -0.00123 0.00168 -0.00068
Cs2 -0.00131 -0.00018 -0.00118
Au1 -0.00289 0.00243 -0.00329
Au2 0.00222 -0.00123 -0.00036
Au3 0.00097 0.00129 -0.00205

O3 moved by -0.00569 0.01388 -0.00003
H1 -0.00164 -0.00273 0.00497
H2 0.00034 0.00139 0.00138
H3 -0.00140 -0.00107 0.00131
H4 0.00101 -0.00042 0.00056
H5 -0.29264 0.08110 0.08837
H6 0.00026 -0.00028 -0.00082
H7 -0.00145 -0.00080 0.00063
H8 0.00478 0.00157 -0.00291
H9 0.00120 -0.00410 -0.00302
H10 0.00041 0.00015 -0.00060
H11 -0.00188 0.00209 -0.00249
H12 0.00168 -0.00023 -0.00040
N1 0.00546 -0.00189 -0.00631
N2 -0.00299 -0.00230 0.00148
N3 -0.00517 0.00142 0.00618
N4 0.00576 -0.00503 0.00098
N5 -0.00067 0.00119 -0.00198
N6 0.00027 0.00054 -0.00289
O1 0.00445 -0.00162 -0.00008
O2 -0.00044 -0.00243 0.00096
O3 0.34061 -0.30715 -0.06715
O4 -0.00206 0.00142 -0.00118
O5 0.00022 0.00155 0.00002
O6 -0.00186 0.00322 0.00118
O7 -0.00109 0.00110 0.00203
O8 0.00404 0.00279 0.00056
O9 -0.00062 -0.00129 -0.00114
O10 -0.00075 -0.00006 0.00030
O11 -0.00278 0.00414 -0.00047
O12 -0.00147 0.00151 0.00125
O13 -0.00133 -0.00089 -0.00158
O14 0.00012 0.00038 -0.00198
O15 -0.00131 -0.00212 0.00176
O16 0.00443 0.00145 -0.00376
O17 -0.00031 -0.00231 0.00012
O18 -0.00853 -0.00088 0.00536
O19 0.00818 0.01220 -0.00733
O20 0.00069 -0.00026 -0.00131
O21 0.00306 -0.00055 0.00017
O22 -0.00466 0.00023 0.00074
O23 -0.00180 0.00334 0.00622
O24 -0.00134 0.00045 0.00247
O25 0.00549 0.00075 0.00114
O26 -0.00805 0.01280 0.00781
O27 -0.00299 0.01464 -0.00281
O28 -0.01246 0.01035 -0.00464
O29 0.00003 0.00171 0.00123
O30 0.00011 0.00056 -0.00134
K1 0.00049 -0.00108 0.00052
Zn1 -0.00138 -0.00075 0.00200
Zn2 0.00320 0.03979 -0.03892
Zn3 0.00040 -0.00068 0.00209
Zn4 0.00473 -0.00797 0.00184
Zn5 -0.00605 -0.00393 -0.00127
Zn6 -0.02683 0.14295 0.01812
Cs1 -0.00193 0.00151 0.00047
Cs2 -0.00067 0.00172 -0.00011
Au1 -0.00549 0.00278 -0.00455
Au2 0.00208 -0.00030 -0.00139
Au3 0.00054 0.00035 -0.00179

O3 moved by 0.00569 -0.01388 0.00003
H1 0.00354 0.00469 -0.00387
H2 0.00011 -0.00214 -0.00015
H3 -0.00112 0.00004 -0.00001
H4 -0.00008 -0.00037 -0.00030
H5 0.30310 -0.07466 -0.09140
H6 -0.00119 0.00144 -0.00059
H7 -0.00073 -0.00054 -0.00019
H8 -0.00255 -0.00050 0.00414
H9 -0.00054 0.00325 0.00081
H10 -0.00024 -0.00079 -0.00042
H11 0.00048 -0.00007 0.00166
H12 0.00138 -0.00116 -0.00049
N1 -0.00619 0.00512 0.00399
N2 -0.00268 -0.00209 0.00142
N3 0.01000 0.00588 -0.01344
N4 -0.00680 0.00413 0.00266
N5 0.00047 0.00067 -0.00256
N6 0.00077 0.00059 -0.00525
O1 0.00050 0.00272 0.00205
O2 0.00253 -0.00108 -0.00240
O3 -0.34371 0.28379 0.06986
O4 0.00023 0.00286 -0.00110
O5 0.00105 -0.00127 -0.00041
O6 0.00063 -0.00200 0.00149
O7 0.00144 -0.00025 0.00088
O8 0.00180 0.00002 0.00530
O9 -0.00049 -0.00160 -0.00051
O10 -0.00110 0.00029 0.00066
O11 0.00215 -0.00555 0.00105
O12 -0.00186 0.00145 0.00110
O13 -0.00167 -0.00077 -0.00079
O14 -0.00047 0.00011 -0.00099
O15 -0.00030 -0.00326 -0.00046
O16 0.00420 0.00144 -0.00353
O17 -0.01270 -0.00616 0.00341
O18 0.01079 0.00247 -0.00232
O19 -0.00348 -0.01039 0.00451
O20 0.00062 -0.00034 -0.00065
O21 0.00240 -0.00037 0.00066
O22 0.00297 -0.00045 -0.00028
O23 0.00261 -0.00320 -0.00574
O24 -0.00075 0.00006 0.00405
O25 -0.00409 -0.00146 0.00305
O26 0.00660 -0.01344 -0.01240
O27 0.00121 -0.01710 0.00399
O28 0.01100 -0.00997 0.00823
O29 -0.00097 0.00091 -0.00353
O30 -0.00072 -0.00182 -0.00092
K1 0.00010 -0.00052 0.00086
Zn1 -0.00116 0.00066 0.00036
Zn2 -0.00549 -0.04060 0.03988
Zn3 -0.00094 0.00133 0.00023
Zn4 -0.00242 0.00742 -0.00213
Zn5 0.00350 0.00326 0.00312
Zn6 0.02219 -0.12579 -0.01286
Cs1 -0.00175 0.00041 -0.00079
Cs2 0.00094 -0.00288 0.00002
Au1 0.00518 -0.00048 0.00318
Au2 0.00155 -0.00202 -0.00031
Au3 0.00016 0.00007 -0.00182

O3 moved by -0.00188 -0.00285 0.01461
H1 0.00120 0.00141 0.00046
H2 0.00165 0.00119 0.00234
H3 -0.00001 0.00061 -0.00219
H4 0.00008 -0.00015 -0.00125
H5 -0.24526 0.01782 0.10632
H6 -0.00055 0.00001 0.00318
H7 -0.00122 -0.00043 -0.00059
H8 -0.00097 -0.00011 0.00343
H9 -0.00011 -0.00034 0.00221
H10 0.00099 -0.00115 0.00199
H11 -0.00031 -0.00009 -0.00119
H12 0.00264 -0.00155 -0.00117
N1 0.00042 0.00031 -0.00231
N2 -0.00077 -0.00195 -0.00128
N3 0.00770 0.00790 -0.00201
N4 0.00487 -0.01381 0.00208
N5 0.00212 0.00281 -0.00320
N6 0.00115 -0.00037 -0.00966
O1 0.00215 0.00195 0.00562
O2 0.00084 -0.00191 -0.00467
O3 0.29662 0.06707 -0.22122
O4 -0.00042 0.00257 -0.00056
O5 0.00062 -0.00061 0.00158
O6 0.00091 -0.00095 -0.00097
O7 0.00016 0.00514 -0.00083
O8 0.00092 -0.00259 0.00133
O9 0.00003 -0.00125 0.00118
O10 -0.00115 -0.00028 0.00183
O11 -0.00102 0.00009 0.00099
O12 -0.00274 0.00210 0.00247
O13 -0.00281 -0.00220 0.00092
O14 -0.00076 -0.00044 0.00110
O15 -0.00085 -0.00182 0.00119
O16 0.00328 0.00114 -0.00140
O17 -0.01045 -0.00568 0.00066
O18 -0.01491 0.00697 0.00329
O19 -0.00052 -0.00497 -0.00238
O20 0.00013 -0.00079 0.00130
O21 0.00137 -0.00091 0.00168
O22 -0.00664 0.00249 0.00015
O23 -0.00008 0.00192 0.00048
O24 -0.00108 0.00094 0.00690
O25 -0.00807 -0.00724 0.00017
O26 -0.00302 0.00419 0.00013
O27 -0.00006 -0.00874 -0.00055
O28 0.00510 -0.00227 -0.00046
O29 -0.00257 -0.00441 0.00288
O30 -0.00025 -0.00135 -0.00122
K1 0.00061 -0.00069 -0.00099
Zn1 -0.00054 0.00309 -0.00175
Zn2 -0.02893 -0.06669 0.08651
Zn3 0.00031 0.00156 -0.00003
Zn4 0.00060 0.00011 -0.00059
Zn5 0.00064 0.00311 0.00490
Zn6 -0.00740 0.00269 0.01046
Cs1 -0.00204 0.00141 -0.00183
Cs2 0.00091 -0.00129 0.00098
Au1 0.00600 -0.00016 0.00425
Au2 0.00195 -0.00223 0.00081
Au3 -0.00048 -0.00113 -0.00144

O3 moved by 0.00188 0.00285 -0.01461
H1 0.00075 0.00056 0.00059
H2 -0.00120 -0.00195 -0.00111
H3 -0.00250 -0.00163 0.00349
H4 0.00086 -0.00064 0.00151
H5 0.25228 -0.02061 -0.09965
H6 -0.00036 0.00116 -0.00460
H7 -0.00097 -0.00091 0.00103
H8 0.00317 0.00115 -0.00215
H9 0.00077 -0.00056 -0.00444
H10 -0.00080 0.00051 -0.00300
H11 -0.00109 0.00210 0.00038
H12 0.00044 0.00015 0.00027
N1 -0.00108 0.00300 -0.00010
N2 -0.00493 -0.00240 0.00419
N3 -0.00282 -0.00064 -0.00543
N4 -0.00586 0.01301 0.00155
N5 -0.00233 -0.00097 -0.00133
N6 -0.00011 0.00152 0.00156
O1 0.00284 -0.00084 -0.00356
O2 0.00129 -0.00158 0.00321
O3 -0.29764 -0.06060 0.21239
O4 -0.00143 0.00173 -0.00172
O5 0.00067 0.00087 -0.00199
O6 -0.00216 0.00216 0.00363
O7 0.00016 -0.00434 0.00376
O8 0.00493 0.00545 0.00457
O9 -0.00116 -0.00164 -0.00284
O10 -0.00070 0.00051 -0.00087
O11 0.00035 -0.00151 -0.00037
O12 -0.00057 0.00085 -0.00012
O13 -0.00019 0.00055 -0.00328
O14 0.00040 0.00093 -0.00408
O15 -0.00078 -0.00362 0.00015
O16 0.00534 0.00174 -0.00588
O17 -0.00260 -0.00280 0.00289
O18 0.01731 -0.00545 -0.00021
O19 0.00514 0.00652 -0.00035
O20 0.00118 0.00017 -0.00326
O21 0.00410 0.00000 -0.00085
O22 0.00496 -0.00273 0.00029
O23 0.00086 -0.00174 0.00014
O24 -0.00101 -0.00044 -0.00040
O25 0.00921 0.00628 0.00405
O26 0.00171 -0.00502 -0.00491
O27 -0.00172 0.00649 0.00169
O28 -0.00624 0.00236 0.00426
O29 0.00159 0.00685 -0.00500
O30 -0.00034 0.00006 -0.00106
K1 -0.00002 -0.00092 0.00237
Zn1 -0.00202 -0.00312 0.00412
Zn2 0.02480 0.06045 -0.08198
Zn3 -0.00082 -0.00089 0.00232
Zn4 0.00174 -0.00064 0.00034
Zn5 -0.00327 -0.00373 -0.00304
Zn6 0.00567 0.00032 -0.00703
Cs1 -0.00164 0.00051 0.00149
Cs2 -0.00080 0.00012 -0.00143
Au1 -0.00624 0.00244 -0.00556
Au2 0.00168 -0.00011 -0.00248
Au3 0.00117 0.00153 -0.00216

O4 moved by 0.01500 -0.00001 -0.00003
H1 0.00101 0.00110 0.00041
H2 -0.00026 0.00026 -0.00069
H3 -0.00246 -0.00140 0.00194
H4 0.17296 -0.02853 -0.25640
H5 0.00029 0.00009 0.00001
H6 0.00050 0.00149 -0.00202
H7 -0.00228 -0.00050 0.00003
H8 0.00182 0.00018 0.00079
H9 0.00020 -0.00072 -0.00117
H10 0.00060 -0.00111 -0.00029
H11 -0.00195 0.00045 -0.00029
H12 -0.00942 0.00758 -0.00026
N1 -0.00028 0.00160 -0.00127
N2 -0.00300 -0.00118 0.00118
N3 0.00304 0.00405 -0.00420
N4 0.00042 0.00026 0.00164
N5 -0.00385 0.00034 -0.00253
N6 -0.00294 -0.00435 -0.00322
O1 0.00546 0.00020 -0.00061
O2 -0.01046 0.00084 -0.00281
O3 0.00247 -0.00252 0.00176
O4 -0.24768 0.06624 0.24390
O5 0.00380 -0.00132 -0.00040
O6 0.00093 0.00273 0.00473
O7 -0.00013 -0.00016 0.00211
O8 0.00280 0.00123 0.00303
O9 -0.00147 0.00663 -0.00769
O10 -0.00005 -0.00015 0.00090
O11 -0.00036 -0.00076 0.00039
O12 -0.00158 0.00106 0.00111
O13 -0.00030 0.00005 -0.00165
O14 0.00273 0.00225 -0.00362
O15 -0.00081 -0.00267 0.00075
O16 0.00399 0.00104 -0.00316
O17 -0.00705 -0.00456 0.00145
O18 0.00112 0.00070 0.00171
O19 0.00197 0.00071 -0.00101
O20 0.00038 -0.00131 -0.00063
O21 0.00525 -0.00053 0.00182
O22 -0.00155 -0.00018 -0.00004
O23 0.00036 0.00013 0.00033
O24 -0.00013 0.00367 0.00072
O25 0.00145 -0.00284 -0.00287
O26 -0.00002 0.00056 -0.00292
O27 0.00129 -0.00094 0.00016
O28 -0.00114 0.00010 0.00195
O29 0.04381 -0.02317 -0.00511
O30 -0.00157 -0.00591 -0.00157
K1 -0.00013 -0.00191 0.00004
Zn1 -0.00050 0.00829 -0.00134
Zn2 -0.00692 -0.00048 0.00705
Zn3 0.00494 0.00699 -0.00111
Zn4 -0.00120 -0.00204 0.00093
Zn5 -0.00192 0.00160 0.00126
Zn6 -0.00114 0.00204 0.00192
Cs1 -0.00238 0.00139 0.00010
Cs2 0.00060 -0.00055 0.00002
Au1 0.00711 0.00419 0.00139
Au2 0.04062 -0.04001 0.02615
Au3 0.00300 -0.00017 -0.00277

O4 moved by -0.01500 0.00001 0.00003
H1 0.00092 0.00086 0.00068
H2 0.00069 -0.00103 0.00189
H3 -0.00006 0.00036 -0.00066
H4 -0.16792 0.02869 0.26852
H5 0.00071 -0.00038 0.00121
H6 -0.00142 -0.00034 0.00060
H7 0.00008 -0.00084 0.00040
H8 0.00041 0.00088 0.00046
H9 0.00047 -0.00019 -0.00104
H10 -0.00042 0.00046 -0.00073
H11 0.00054 0.00155 -0.00052
H12 0.01262 -0.00869 -0.00040
N1 -0.00038 0.00166 -0.00112
N2 -0.00267 -0.00318 0.00171
N3 0.00184 0.00325 -0.00310
N4 -0.00152 -0.00085 0.00197
N5 0.00367 0.00150 -0.00203
N6 0.00393 0.00535 -0.00502
O1 -0.00052 0.00095 0.00258
O2 0.01263 -0.00424 0.00111
O3 -0.00046 -0.00124 0.00060
O4 0.23881 -0.06358 -0.25794
O5 -0.00247 0.00155 0.00001
O6 -0.00207 -0.00154 -0.00208
O7 0.00045 0.00093 0.00082
O8 0.00303 0.00157 0.00284
O9 0.00045 -0.00933 0.00596
O10 -0.00181 0.00039 0.00008
O11 -0.00030 -0.00065 0.00022
O12 -0.00175 0.00190 0.00125
O13 -0.00271 -0.00171 -0.00069
O14 -0.00304 -0.00170 0.00063
O15 -0.00082 -0.00274 0.00058
O16 0.00463 0.00185 -0.00410
O17 -0.00601 -0.00393 0.00208
O18 0.00142 0.00073 0.00127
O19 0.00266 0.00088 -0.00179
O20 0.00092 0.00069 -0.00132
O21 0.00020 -0.00038 -0.00099
O22 -0.00004 -0.00009 0.00049
O23 0.00043 0.00008 0.00026
O24 -0.00191 -0.00315 0.00582
O25 -0.00023 0.00195 0.00705
O26 -0.00131 -0.00141 -0.00187
O27 -0.00307 -0.00128 0.00093
O28 -0.00008 0.00007 0.00179
O29 -0.04301 0.02470 0.00279
O30 0.00096 0.00460 -0.00069
K1 0.00072 0.00031 0.00134
Zn1 -0.00201 -0.00823 0.00366
Zn2 0.00567 0.00048 -0.00798
Zn3 -0.00526 -0.00571 0.00358
Zn4 0.00350 0.00153 -0.00119
Zn5 -0.00067 -0.00221 0.00060
Zn6 -0.00066 0.00203 0.00143
Cs1 -0.00130 0.00053 -0.00042
Cs2 -0.00036 -0.00060 -0.00015
Au1 -0.00752 -0.00193 -0.00268
Au2 -0.03630 0.03833 -0.02779
Au3 -0.00229 0.00055 -0.00084

O4 moved by -0.00569 0.01388 -0.00003
H1 0.00091 0.00044 0.00112
H2 0.00131 0.00249 0.00007
H3 -0.00090 0.00024 -0.00044
H4 -0.08821 0.04838 0.12232
H5 0.00074 -0.00030 0.00080
H6 0.00009 0.00116 -0.00156
H7 -0.00122 -0.00050 0.00019
H8 -0.00101 0.00047 0.00171
H9 0.00026 -0.00048 -0.00119
H10 -0.00148 0.00135 -0.00032
H11 -0.00062 0.00150 -0.00039
H12 0.00760 0.00425 -0.00057
N1 -0.00019 0.00112 -0.00120
N2 -0.00060 -0.00597 0.00066
N3 0.00247 0.00362 -0.00301
N4 -0.00153 0.00168 0.00180
N5 0.00077 0.00245 -0.00215
N6 0.00012 0.00260 0.00480
O1 0.00117 -0.00081 0.00225
O2 0.00318 -0.01186 -0.00168
O3 0.00032 -0.00244 0.00121
O4 0.15053 -0.24100 -0.06059
O5 -0.00039 0.00160 0.00043
O6 0.00559 0.00102 0.00376
O7 0.00026 -0.00065 0.00221
O8 0.00304 0.00133 0.00276
O9 0.00473 -0.00281 -0.01051
O10 -0.00078 -0.00075 0.00012
O11 -0.00042 -0.00020 0.00012
O12 -0.00330 0.00360 0.00227
O13 -0.00207 -0.00159 -0.00054
O14 0.00061 0.00123 -0.00564
O15 -0.00080 -0.00243 0.00057
O16 0.00364 0.00215 -0.00329
O17 -0.00663 -0.00360 0.00162
O18 0.00172 -0.00076 0.00081
O19 0.00265 0.00114 -0.00191
O20 0.00013 0.00220 -0.00158
O21 0.00219 -0.00088 0.00013
O22 -0.00048 -0.00070 0.00003
O23 0.00033 0.00025 0.00029
O24 0.00538 0.00527 -0.00586
O25 -0.00222 0.00033 0.01042
O26 0.00138 0.00134 -0.00317
O27 -0.00199 -0.00011 0.00096
O28 0.00083 0.00036 0.00068
O29 -0.03320 0.01041 0.00160
O30 -0.00039 0.00907 0.00142
K1 -0.00049 -0.00174 -0.00001
Zn1 0.00004 -0.00670 0.00350
Zn2 0.00394 0.00102 -0.00548
Zn3 0.00200 0.06445 0.01746
Zn4 0.00056 -0.00274 -0.00086
Zn5 0.00066 -0.00574 -0.00042
Zn6 -0.00189 0.00260 0.00283
Cs1 -0.00191 0.00149 0.00049
Cs2 0.00034 -0.00050 0.00052
Au1 -0.00430 0.00048 -0.00094
Au2 -0.04791 0.11161 -0.07814
Au3 -0.00458 0.00057 -0.00040

O4 moved by 0.00569 -0.01388 0.00003
H1 0.00101 0.00151 -0.00003
H2 -0.00085 -0.00321 0.00112
H3 -0.00163 -0.00127 0.00173
H4 0.09229 -0.05338 -0.12630
H5 0.00028 0.00001 0.00040
H6 -0.00100 0.00002 0.00011
H7 -0.00097 -0.00084 0.00025
H8 0.00317 0.00059 -0.00045
H9 0.00041 -0.00043 -0.00102
H10 0.00166 -0.00200 -0.00070
H11 -0.00077 0.00051 -0.00042
H12 -0.00451 -0.00570 -0.00032
N1 -0.00047 0.00214 -0.00119
N2 -0.00507 0.00160 0.00223
N3 0.00244 0.00369 -0.00430
N4 0.00043 -0.00225 0.00180
N5 -0.00093 -0.00061 -0.00240
N6 0.00084 -0.00170 -0.01314
O1 0.00378 0.00189 -0.00028
O2 -0.00093 0.00838 -0.00031
O3 0.00171 -0.00136 0.00120
O4 -0.15265 0.25019 0.07199
O5 0.00169 -0.00134 -0.00083
O6 -0.00688 0.00014 -0.00108
O7 0.00006 0.00140 0.00073
O8 0.00278 0.00146 0.00311
O9 -0.00580 0.00024 0.00882
O10 -0.00108 0.00099 0.00086
O11 -0.00025 -0.00120 0.00048
O12 -0.00003 -0.00063 0.00009
O13 -0.00094 -0.00007 -0.00182
O14 -0.00091 -0.00068 0.00269
O15 -0.00082 -0.00299 0.00076
O16 0.00497 0.00073 -0.00398
O17 -0.00645 -0.00489 0.00192
O18 0.00081 0.00217 0.00216
O19 0.00198 0.00044 -0.00088
O20 0.00118 -0.00281 -0.00037
O21 0.00325 -0.00003 0.00069
O22 -0.00112 0.00042 0.00042
O23 0.00046 -0.00004 0.00031
O24 -0.00763 -0.00481 0.01257
O25 0.00357 -0.00123 -0.00634
O26 -0.00273 -0.00225 -0.00160
O27 0.00024 -0.00206 0.00017
O28 -0.00200 -0.00020 0.00306
O29 0.03315 -0.00799 -0.00389
O30 -0.00018 -0.01050 -0.00372
K1 0.00108 0.00014 0.00138
Zn1 -0.00262 0.00667 -0.00116
Zn2 -0.00531 -0.00104 0.00445
Zn3 -0.00350 -0.06955 -0.01790
Zn4 0.00176 0.00222 0.00059
Zn5 -0.00325 0.00507 0.00229
Zn6 0.00010 0.00151 0.00050
Cs1 -0.00177 0.00043 -0.00079
Cs2 -0.00011 -0.00066 -0.00065
Au1 0.00408 0.00182 -0.00036
Au2 0.04867 -0.10851 0.07058
Au3 0.00533 -0.00015 -0.00322

O4 moved by -0.00188 -0.00285 0.01461
H1 0.00099 0.00191 -0.00093
H2 -0.00102 -0.00244 -0.00111
H3 -0.00153 -0.00092 0.00313
H4 -0.29798 0.03245 0.54795
H5 0.00035 -0.00029 0.00051
H6 -0.00070 0.00045 -0.00097
H7 -0.00024 -0.00089 0.00103
H8 0.00378 0.00092 -0.00147
H9 0.00052 -0.00028 -0.00194
H10 -0.00098 0.00027 -0.00132
H11 -0.00092 0.00068 0.00021
H12 -0.00753 -0.00121 0.01152
N1 0.00096 0.00213 -0.00326
N2 -0.00256 -0.00125 0.00076
N3 0.00030 0.00181 -0.00584
N4 -0.00066 -0.00138 0.00182
N5 -0.00641 0.00089 -0.00128
N6 0.01115 0.02382 0.00458
O1 0.00361 0.00126 -0.00130
O2 0.00792 -0.01150 -0.00340
O3 0.00044 -0.00187 0.00158
O4 0.27914 0.06132 -0.72506
O5 0.00012 0.00020 -0.00258
O6 0.00110 0.00294 0.00048
O7 0.00024 0.00088 0.00136
O8 0.00376 0.00257 0.00456
O9 -0.01546 -0.02887 0.01989
O10 0.00051 -0.00126 0.00018
O11 -0.00054 -0.00091 0.00153
O12 -0.00191 0.00118 0.00094
O13 0.00049 0.00068 -0.00277
O14 -0.00620 -0.00876 0.00239
O15 -0.00122 -0.00351 0.00177
O16 0.00445 0.00129 -0.00298
O17 -0.00437 -0.00366 0.00358
O18 0.00135 0.00163 0.00233
O19 0.00234 0.00092 -0.00035
O20 0.00083 -0.00047 -0.00117
O21 0.00693 -0.00053 0.00210
O22 -0.00032 0.00000 0.00166
O23 -0.00045 -0.00004 0.00206
O24 -0.00466 -0.00816 -0.00096
O25 -0.00467 0.00436 0.00945
O26 -0.00281 -0.00202 -0.00309
O27 -0.00197 -0.00199 -0.00024
O28 -0.00208 -0.00048 0.00417
O29 0.00313 0.00219 -0.01301
O30 0.00135 -0.00359 -0.00495
K1 0.00052 -0.00101 0.00014
Zn1 -0.00232 0.00188 0.00386
Zn2 0.00197 0.00070 0.00220
Zn3 -0.00260 0.02342 0.02387
Zn4 0.00143 0.00058 0.00313
Zn5 -0.00210 0.00109 0.00330
Zn6 -0.00002 0.00185 0.00071
Cs1 -0.00080 -0.00010 -0.00302
Cs2 -0.00056 -0.00032 -0.00288
Au1 0.00253 0.00255 0.00010
Au2 0.03139 -0.09010 0.11933
Au3 0.00198 -0.00100 -0.00227

O4 moved by 0.00188 0.00285 -0.01461
H1 0.00094 0.00004 0.00202
H2 0.00148 0.00171 0.00235
H3 -0.00099 -0.00010 -0.00182
H4 0.26597 -0.02725 -0.49907
H5 0.00067 0.00001 0.00069
H6 -0.00021 0.00073 -0.00048
H7 -0.00194 -0.00046 -0.00058
H8 -0.00160 0.00013 0.00275
H9 0.00014 -0.00063 -0.00028
H10 0.00115 -0.00092 0.00029
H11 -0.00048 0.00134 -0.00102
H12 0.01092 -0.00027 -0.01216
N1 -0.00161 0.00112 0.00086
N2 -0.00309 -0.00316 0.00213
N3 0.00462 0.00552 -0.00148
N4 -0.00043 0.00083 0.00178
N5 0.00610 0.00098 -0.00324
N6 -0.01013 -0.02280 -0.01293
O1 0.00134 -0.00020 0.00326
O2 -0.00603 0.00863 0.00164
O3 0.00158 -0.00193 0.00084
O4 -0.24451 -0.07001 0.67884
O5 0.00115 0.00009 0.00217
O6 -0.00235 -0.00174 0.00224
O7 0.00007 -0.00014 0.00160
O8 0.00206 0.00021 0.00132
O9 0.01422 0.02608 -0.02121
O10 -0.00233 0.00144 0.00078
O11 -0.00013 -0.00049 -0.00092
O12 -0.00143 0.00180 0.00143
O13 -0.00346 -0.00231 0.00039
O14 0.00588 0.00929 -0.00533
O15 -0.00041 -0.00190 -0.00045
O16 0.00416 0.00161 -0.00429
O17 -0.00874 -0.00482 -0.00006
O18 0.00119 -0.00022 0.00064
O19 0.00228 0.00067 -0.00243
O20 0.00048 -0.00011 -0.00079
O21 -0.00139 -0.00038 -0.00123
O22 -0.00129 -0.00028 -0.00121
O23 0.00123 0.00025 -0.00146
O24 0.00255 0.00860 0.00747
O25 0.00603 -0.00530 -0.00533
O26 0.00149 0.00114 -0.00168
O27 0.00021 -0.00015 0.00140
O28 0.00090 0.00065 -0.00044
O29 -0.00464 0.00062 0.01073
O30 -0.00195 0.00240 0.00274
K1 0.00006 -0.00062 0.00123
Zn1 -0.00025 -0.00201 -0.00143
Zn2 -0.00329 -0.00071 -0.00335
Zn3 0.00192 -0.02239 -0.02111
Zn4 0.00090 -0.00113 -0.00340
Zn5 -0.00049 -0.00180 -0.00152
Zn6 -0.00179 0.00227 0.00261
Cs1 -0.00288 0.00202 0.00271
Cs2 0.00080 -0.00083 0.00274
Au1 -0.00271 -0.00024 -0.00139
Au2 -0.03064 0.09374 -0.12622
Au3 -0.00129 0.00142 -0.00132

O5 moved by 0.01500 -0.00001 -0.00003
H1 0.00086 0.00068 0.00090
H2 0.00005 -0.00053 0.00057
H3 -0.00071 0.00006 -0.00003
H4 0.00000 -0.00144 0.00110
H5 0.00068 -0.00036 0.00093
H6 0.00057 0.00100 0.00110
H7 0.12830 0.21475 0.13127
H8 0.00147 0.00054 0.00063
H9 0.00047 -0.00058 -0.00091
H10 -0.00020 -0.00017 -0.00054
H11 -0.00170 0.00290 -0.00017
H12 -0.00266 -0.00207 0.00222
N1 0.00006 0.00067 -0.00083
N2 -0.00546 -0.00898 0.00760
N3 0.00201 0.00341 -0.00301
N4 -0.00119 -0.00142 0.00191
N5 -0.00162 0.00522 -0.00293
N6 -0.00190 -0.00916 -0.01391
O1 0.00185 0.00150 0.00148
O2 0.00076 -0.00122 -0.00051
O3 0.00055 -0.00253 0.00100
O4 0.00222 0.00231 -0.00124
O5 -0.30499 -0.17929 -0.09274
O6 0.00238 0.00356 -0.00366
O7 0.00033 0.00120 0.00052
O8 0.00300 0.00149 0.00284
O9 0.00056 0.00543 0.00117
O10 -0.00020 -0.00436 -0.00199
O11 -0.00076 -0.00024 0.00030
O12 0.00116 0.00530 -0.00156
O13 -0.00207 -0.00279 -0.00017
O14 0.00246 0.00129 0.00092
O15 -0.00128 -0.00224 0.00017
O16 0.00640 0.00390 -0.00809
O17 -0.00613 -0.00395 0.00171
O18 0.00127 0.00107 0.00131
O19 0.00295 0.00088 -0.00185
O20 0.01074 0.00340 -0.00674
O21 0.00356 -0.00135 0.00009
O22 -0.00020 0.00005 0.00041
O23 0.00024 0.00026 0.00020
O24 0.01205 0.00497 0.01016
O25 0.00157 -0.00088 0.00347
O26 0.00010 -0.00697 -0.00894
O27 -0.00281 -0.00101 0.00121
O28 -0.00092 0.00023 0.00112
O29 0.00942 -0.01446 0.00446
O30 0.00952 0.00001 0.00315
K1 0.00349 -0.00069 0.00160
Zn1 0.10428 -0.02362 0.00258
Zn2 0.00181 0.00064 -0.00536
Zn3 -0.00687 0.00107 0.00202
Zn4 0.02691 0.00245 -0.03287
Zn5 -0.00061 -0.00083 -0.00173
Zn6 -0.00205 0.00266 0.00404
Cs1 -0.00149 -0.00026 -0.00019
Cs2 -0.00057 0.00004 0.00064
Au1 0.00112 0.00168 -0.00249
Au2 0.00212 -0.00086 -0.00108
Au3 -0.00091 -0.00230 -0.00124

O5 moved by -0.01500 0.00001 0.00003
H1 0.00107 0.00128 0.00018
H2 0.00039 -0.00024 0.00064
H3 -0.00181 -0.00108 0.00131
H4 0.00093 0.00065 -0.00082
H5 0.00034 0.00008 0.00027
H6 -0.00148 0.00018 -0.00253
H7 -0.13672 -0.21164 -0.12815
H8 0.00074 0.00051 0.00062
H9 0.00021 -0.00032 -0.00132
H10 0.00038 -0.00048 -0.00048
H11 0.00032 -0.00089 -0.00063
H12 0.00571 0.00073 -0.00311
N1 -0.00071 0.00259 -0.00157
N2 -0.00021 0.00466 -0.00475
N3 0.00289 0.00389 -0.00430
N4 0.00011 0.00084 0.00169
N5 0.00142 -0.00331 -0.00164
N6 0.00298 0.01017 0.00563
O1 0.00310 -0.00041 0.00050
O2 0.00137 -0.00226 -0.00092
O3 0.00147 -0.00126 0.00142
O4 -0.00405 0.00199 -0.00105
O5 0.32417 0.17174 0.09134
O6 -0.00357 -0.00228 0.00626
O7 -0.00002 -0.00044 0.00241
O8 0.00283 0.00131 0.00303
O9 -0.00168 -0.00821 -0.00278
O10 -0.00163 0.00454 0.00296
O11 0.00010 -0.00116 0.00031
O12 -0.00452 -0.00241 0.00396
O13 -0.00094 0.00112 -0.00219
O14 -0.00281 -0.00080 -0.00384
O15 -0.00035 -0.00317 0.00116
O16 0.00222 -0.00103 0.00085
O17 -0.00694 -0.00453 0.00183
O18 0.00126 0.00036 0.00167
O19 0.00167 0.00070 -0.00093
O20 -0.00967 -0.00403 0.00493
O21 0.00192 0.00043 0.00075
O22 -0.00142 -0.00033 0.00004
O23 0.00054 -0.00005 0.00041
O24 -0.01377 -0.00435 -0.00351
O25 -0.00030 0.00005 0.00075
O26 -0.00150 0.00618 0.00427
O27 0.00107 -0.00117 -0.00004
O28 -0.00028 -0.00006 0.00264
O29 -0.01040 0.01724 -0.00679
O30 -0.01026 -0.00128 -0.00545
K1 -0.00292 -0.00091 -0.00023
Zn1 -0.11801 0.02653 -0.00079
Zn2 -0.00314 -0.00064 0.00430
Zn3 0.00632 -0.00041 0.00029
Zn4 -0.02499 -0.00300 0.03129
Zn5 -0.00201 0.00020 0.00361
Zn6 0.00026 0.00144 -0.00073
Cs1 -0.00218 0.00216 -0.00014
Cs2 0.00079 -0.00120 -0.00079
Au1 -0.00142 0.00053 0.00121
Au2 0.00149 -0.00147 -0.00060
Au3 0.00161 0.00272 -0.00236

O5 moved by -0.00569 0.01388 -0.00003
H1 0.00104 0.00097 0.00055
H2 0.00020 -0.00048 0.00067
H3 -0.00157 -0.00129 0.00085
H4 0.00040 -0.00016 -0.00060
H5 0.00059 0.00011 0.00083
H6 -0.00046 0.00043 -0.00062
H7 0.14580 0.31991 0.20243
H8 0.00058 0.00047 0.00066
H9 0.00032 -0.00098 -0.00079
H10 0.00012 -0.00061 -0.00046
H11 0.00129 -0.00117 -0.00037
H12 0.00546 0.00046 -0.00395
N1 -0.00116 0.00216 -0.00038
N2 -0.00557 0.00607 0.00094
N3 0.00273 0.00372 -0.00414
N4 -0.00077 0.00016 0.00191
N5 0.00385 -0.00857 0.00009
N6 0.00157 0.00490 -0.00210
O1 0.00199 0.00254 0.00073
O2 0.00143 -0.00154 -0.00108
O3 0.00054 -0.00052 0.00071
O4 -0.00345 0.00301 -0.00104
O5 -0.04796 -0.38076 -0.23213
O6 -0.00036 -0.00088 0.00198
O7 0.00013 0.00015 0.00137
O8 0.00277 0.00147 0.00301
O9 -0.00122 -0.00452 -0.00134
O10 -0.00409 0.00926 0.00440
O11 0.00024 -0.00094 -0.00022
O12 0.00210 -0.00040 -0.00027
O13 -0.00096 0.00263 -0.00200
O14 -0.00170 -0.00112 -0.00188
O15 -0.00034 -0.00297 0.00031
O16 0.00464 -0.00045 -0.00311
O17 -0.00692 -0.00447 0.00185
O18 0.00142 0.00055 0.00137
O19 0.00183 0.00065 -0.00083
O20 -0.00347 -0.00481 0.00143
O21 -0.00016 0.00177 0.00031
O22 -0.00080 -0.00015 0.00012
O23 0.00088 -0.00004 -0.00020
O24 -0.00525 -0.00214 0.00182
O25 -0.00008 -0.00077 0.00100
O26 -0.00581 0.01037 0.00808
O27 0.00008 -0.00296 0.00117
O28 -0.00014 0.00016 0.00251
O29 -0.01351 0.01824 -0.00694
O30 -0.00066 -0.00180 -0.00035
K1 -0.00240 0.00268 -0.00333
Zn1 -0.06243 0.02213 0.00289
Zn2 -0.00153 0.00005 0.00541
Zn3 0.00218 0.00128 0.00079
Zn4 -0.01014 0.00408 0.02342
Zn5 -0.00175 0.00044 0.00152
Zn6 0.00066 0.00084 -0.00169
Cs1 -0.00237 0.00100 -0.00041
Cs2 0.00049 -0.00053 -0.00050
Au1 0.00011 0.00374 -0.00209
Au2 0.00147 -0.00171 -0.00052
Au3 0.00008 0.00035 -0.00177

O5 moved by 0.00569 -0.01388 0.00003
H1 0.00088 0.00098 0.00054
H2 0.00024 -0.00029 0.00055
H3 -0.00096 0.00025 0.00045
H4 0.00054 -0.00062 0.00085
H5 0.00042 -0.00040 0.00038
H6 -0.00046 0.00074 -0.00082
H7 -0.13467 -0.31434 -0.18961
H8 0.00165 0.00058 0.00059
H9 0.00037 0.00007 -0.00143
H10 0.00006 -0.00004 -0.00056
H11 -0.00270 0.00319 -0.00042
H12 -0.00240 -0.00182 0.00300
N1 0.00052 0.00108 -0.00202
N2 -0.00014 -0.01048 0.00199
N3 0.00217 0.00357 -0.00318
N4 -0.00032 -0.00073 0.00169
N5 -0.00400 0.01037 -0.00464
N6 -0.00052 -0.00374 -0.00601
O1 0.00298 -0.00143 0.00123
O2 0.00070 -0.00193 -0.00036
O3 0.00148 -0.00328 0.00169
O4 0.00158 0.00128 -0.00124
O5 0.03962 0.37371 0.21861
O6 -0.00091 0.00206 0.00071
O7 0.00018 0.00060 0.00157
O8 0.00306 0.00133 0.00287
O9 0.00009 0.00162 -0.00031
O10 0.00220 -0.00895 -0.00331
O11 -0.00092 -0.00045 0.00083
O12 -0.00543 0.00338 0.00263
O13 -0.00204 -0.00426 -0.00037
O14 0.00133 0.00160 -0.00110
O15 -0.00130 -0.00244 0.00101
O16 0.00399 0.00336 -0.00418
O17 -0.00615 -0.00401 0.00168
O18 0.00111 0.00088 0.00160
O19 0.00280 0.00094 -0.00196
O20 0.00478 0.00418 -0.00341
O21 0.00558 -0.00268 0.00052
O22 -0.00081 -0.00012 0.00033
O23 -0.00010 0.00025 0.00081
O24 0.00315 0.00264 0.00468
O25 0.00134 -0.00009 0.00322
O26 0.00454 -0.01135 -0.01299
O27 -0.00183 0.00078 0.00004
O28 -0.00107 0.00002 0.00123
O29 0.01230 -0.01531 0.00451
O30 0.00020 0.00054 -0.00180
K1 0.00312 -0.00455 0.00511
Zn1 0.05661 -0.02220 -0.00043
Zn2 0.00020 -0.00001 -0.00641
Zn3 -0.00270 -0.00057 0.00150
Zn4 0.01214 -0.00425 -0.02346
Zn5 -0.00087 -0.00108 0.00031
Zn6 -0.00247 0.00325 0.00505
Cs1 -0.00132 0.00091 0.00008
Cs2 -0.00026 -0.00061 0.00036
Au1 -0.00041 -0.00147 0.00080
Au2 0.00216 -0.00062 -0.00116
Au3 0.00060 0.00002 -0.00183

O5 moved by -0.00188 -0.00285 0.01461
H1 0.00125 0.00235 -0.00156
H2 0.00007 -0.00043 0.00006
H3 -0.00227 -0.00075 0.00453
H4 0.00044 -0.00050 0.00190
H5 0.00082 0.00006 -0.00013
H6 -0.00160 0.00064 -0.00351
H7 0.07188 0.16183 0.12151
H8 0.00140 0.00026 -0.00019
H9 0.00335 -0.00072 -0.00380
H10 0.00015 -0.00028 -0.00117
H11 -0.00026 0.00053 0.00112
H12 0.00104 -0.00099 0.00046
N1 0.00356 0.00406 -0.00646
N2 -0.00051 0.00111 -0.00279
N3 0.00235 0.00279 -0.00779
N4 0.00070 0.00085 0.00134
N5 0.00227 -0.00666 0.00134
N6 -0.00458 -0.00261 0.00721
O1 0.00334 -0.00048 -0.00177
O2 0.00140 -0.00152 0.00031
O3 0.00075 -0.00201 0.00309
O4 -0.00123 0.00250 -0.00343
O5 -0.01992 -0.16024 -0.27124
O6 -0.00358 -0.00133 0.00574
O7 -0.00012 -0.00062 0.00305
O8 0.00354 0.00210 0.00500
O9 -0.00003 0.00010 -0.00308
O10 -0.00376 0.00870 0.00290
O11 -0.00125 -0.00156 0.00253
O12 -0.00585 -0.00102 0.00151
O13 0.00068 0.00216 -0.00434
O14 0.00601 0.00325 -0.00492
O15 -0.00224 -0.00512 0.00398
O16 0.00364 0.00029 -0.00022
O17 -0.00649 -0.00409 0.00302
O18 0.00103 0.00057 0.00228
O19 0.00124 0.00069 0.00109
O20 -0.00629 -0.00321 0.00300
O21 0.00024 0.00041 -0.00023
O22 -0.00169 -0.00054 0.00098
O23 -0.00201 -0.00012 0.00536
O24 -0.00165 -0.00061 -0.00419
O25 0.00108 -0.00067 0.00249
O26 -0.00510 0.00851 0.00521
O27 0.00197 -0.00327 0.01371
O28 -0.00053 -0.00048 0.00464
O29 0.00284 -0.00039 -0.00541
O30 0.00147 -0.00027 -0.00202
K1 0.00167 -0.00340 0.00669
Zn1 0.00465 -0.00046 0.01100
Zn2 -0.00300 0.00288 -0.00022
Zn3 0.00142 0.00016 0.00420
Zn4 -0.04691 0.00029 0.10421
Zn5 -0.00458 -0.00149 -0.00004
Zn6 0.00033 0.00191 -0.00250
Cs1 -0.00217 0.00106 -0.00178
Cs2 0.00057 -0.00099 -0.00244
Au1 -0.00211 -0.00175 0.00174
Au2 0.00167 -0.00168 -0.00029
Au3 0.00088 0.00021 -0.00167

O5 moved by 0.00188 0.00285 -0.01461
H1 0.00068 -0.00038 0.00263
H2 0.00037 -0.00034 0.00115
H3 -0.00026 -0.00028 -0.00322
H4 0.00050 -0.00028 -0.00163
H5 0.00019 -0.00034 0.00133
H6 0.00071 0.00055 0.00207
H7 -0.07361 -0.16296 -0.12786
H8 0.00082 0.00079 0.00144
H9 -0.00272 -0.00018 0.00155
H10 0.00003 -0.00037 0.00015
H11 -0.00113 0.00150 -0.00192
H12 0.00200 -0.00041 -0.00132
N1 -0.00420 -0.00077 0.00405
N2 -0.00517 -0.00548 0.00571
N3 0.00254 0.00451 0.00047
N4 -0.00178 -0.00145 0.00225
N5 -0.00246 0.00855 -0.00587
N6 0.00560 0.00375 -0.01523
O1 0.00162 0.00156 0.00373
O2 0.00072 -0.00197 -0.00174
O3 0.00127 -0.00178 -0.00067
O4 -0.00059 0.00178 0.00116
O5 0.01480 0.16225 0.28742
O6 0.00240 0.00256 -0.00318
O7 0.00043 0.00139 -0.00012
O8 0.00229 0.00070 0.00088
O9 -0.00108 -0.00299 0.00141
O10 0.00190 -0.00845 -0.00191
O11 0.00058 0.00014 -0.00192
O12 0.00253 0.00397 0.00081
O13 -0.00367 -0.00381 0.00196
O14 -0.00633 -0.00275 0.00193
O15 0.00061 -0.00032 -0.00264
O16 0.00500 0.00260 -0.00707
O17 -0.00658 -0.00439 0.00052
O18 0.00150 0.00086 0.00070
O19 0.00338 0.00089 -0.00388
O20 0.00761 0.00259 -0.00498
O21 0.00520 -0.00133 0.00105
O22 0.00008 0.00027 -0.00053
O23 0.00279 0.00032 -0.00476
O24 -0.00049 0.00110 0.01066
O25 0.00019 -0.00015 0.00175
O26 0.00384 -0.00950 -0.01012
O27 -0.00384 0.00114 -0.01286
O28 -0.00067 0.00064 -0.00089
O29 -0.00371 0.00286 0.00322
O30 -0.00208 -0.00101 -0.00023
K1 -0.00088 0.00141 -0.00489
Zn1 -0.00638 0.00021 -0.00877
Zn2 0.00170 -0.00292 -0.00088
Zn3 -0.00195 0.00050 -0.00194
Zn4 0.05406 -0.00208 -0.11405
Zn5 0.00200 0.00086 0.00188
Zn6 -0.00213 0.00219 0.00584
Cs1 -0.00151 0.00084 0.00145
Cs2 -0.00033 -0.00016 0.00231
Au1 0.00183 0.00404 -0.00305
Au2 0.00195 -0.00064 -0.00140
Au3 -0.00018 0.00019 -0.00193

O6 moved by 0.01500 -0.00001 -0.00003
H1 0.00115 0.00102 0.00018
H2 0.00004 -0.00037 0.00030
H3 -0.00182 -0.00274 0.00257
H4 0.00186 0.00044 -0.00030
H5 0.00110 0.00049 -0.00033
H6 0.04184 0.00082 -0.00726
H7 -0.00061 -0.00064 0.00093
H8 0.00059 0.00007 0.00046
H9 -0.00030 -0.00035 -0.00438
H10 0.00050 -0.00165 0.00109
H11 -0.00008 0.00168 0.00022
H12 -0.00018 -0.00040 -0.00097
N1 0.00094 0.00155 -0.00230
N2 -0.00301 -0.00164 0.00150
N3 0.00234 0.00328 -0.00127
N4 -0.00029 -0.00367 0.00243
N5 -0.00166 0.00007 -0.00215
N6 -0.00024 -0.00290 -0.00751
O1 -0.00747 -0.00444 -0.00359
O2 0.00178 -0.00075 -0.00063
O3 0.00259 -0.00259 0.00284
O4 0.00062 0.00955 0.00230
O5 0.00360 0.00163 -0.00259
O6 -0.21146 0.02400 0.01358
O7 -0.00312 0.00184 -0.00161
O8 0.00230 0.00114 0.00149
O9 -0.00050 -0.00075 -0.00006
O10 -0.00074 0.00019 0.00025
O11 -0.00065 -0.00046 0.00055
O12 -0.00133 0.00136 0.00111
O13 -0.00074 -0.00012 -0.00252
O14 -0.00100 0.00005 0.00111
O15 -0.00128 -0.00318 0.00104
O16 0.00431 0.00135 -0.00368
O17 -0.00657 -0.00464 0.00132
O18 0.00021 0.00250 0.00283
O19 0.00330 -0.00124 -0.00334
O20 0.00105 -0.00043 -0.00071
O21 0.00374 -0.00035 0.00053
O22 -0.00212 -0.00036 -0.00041
O23 0.00008 0.00023 0.00194
O24 -0.00224 0.00188 0.01145
O25 0.01893 0.00105 -0.00365
O26 -0.00136 0.00554 -0.00252
O27 0.02062 -0.00074 0.00690
O28 -0.00041 0.00036 0.00259
O29 0.00298 0.00118 -0.00122
O30 0.00664 -0.00535 0.00236
K1 0.00046 -0.00089 0.00114
Zn1 -0.00532 -0.00049 -0.00021
Zn2 -0.00792 0.00095 -0.00154
Zn3 0.05333 0.00285 0.01175
Zn4 0.02898 0.02703 -0.00646
Zn5 -0.00934 0.00178 0.00177
Zn6 0.00077 0.00285 -0.00061
Cs1 -0.00179 0.00077 -0.00003
Cs2 -0.00026 -0.00069 -0.00013
Au1 0.06120 -0.05671 -0.01500
Au2 0.00203 -0.00290 0.00154
Au3 0.00390 0.00195 -0.00309

O6 moved by -0.01500 0.00001 0.00003
H1 0.00078 0.00094 0.00090
H2 0.00041 -0.00038 0.00093
H3 -0.00070 0.00173 -0.00128
H4 -0.00092 -0.00123 0.00057
H5 -0.00010 -0.00078 0.00154
H6 -0.04252 -0.00050 0.01406
H7 -0.00156 -0.00070 -0.00048
H8 0.00163 0.00099 0.00080
H9 0.00098 -0.00056 0.00220
H10 -0.00031 0.00099 -0.00208
H11 -0.00130 0.00034 -0.00101
H12 0.00325 -0.00098 0.00007
N1 -0.00162 0.00170 -0.00008
N2 -0.00267 -0.00272 0.00140
N3 0.00256 0.00403 -0.00603
N4 -0.00068 0.00343 0.00117
N5 0.00146 0.00179 -0.00239
N6 0.00132 0.00402 -0.00066
O1 0.01234 0.00594 0.00574
O2 0.00034 -0.00275 -0.00082
O3 -0.00055 -0.00119 -0.00045
O4 -0.00239 -0.00516 -0.00450
O5 -0.00236 -0.00140 0.00221
O6 0.20691 -0.02276 -0.02456
O7 0.00336 -0.00143 0.00495
O8 0.00351 0.00165 0.00437
O9 -0.00062 -0.00211 -0.00157
O10 -0.00112 0.00003 0.00072
O11 -0.00001 -0.00094 0.00006
O12 -0.00199 0.00159 0.00124
O13 -0.00227 -0.00154 0.00017
O14 0.00062 0.00043 -0.00406
O15 -0.00034 -0.00222 0.00028
O16 0.00432 0.00154 -0.00360
O17 -0.00651 -0.00385 0.00221
O18 0.00235 -0.00116 0.00014
O19 0.00133 0.00279 0.00053
O20 0.00026 -0.00018 -0.00124
O21 0.00172 -0.00057 0.00030
O22 0.00043 0.00003 0.00087
O23 0.00072 -0.00002 -0.00137
O24 0.00017 -0.00141 -0.00485
O25 -0.01735 -0.00182 0.00772
O26 0.00000 -0.00634 -0.00224
O27 -0.02293 -0.00151 -0.00592
O28 -0.00080 -0.00019 0.00115
O29 -0.00391 0.00139 -0.00102
O30 -0.00713 0.00402 -0.00456
K1 0.00014 -0.00071 0.00024
Zn1 0.00276 0.00043 0.00256
Zn2 0.00658 -0.00100 0.00045
Zn3 -0.04821 -0.00149 -0.00679
Zn4 -0.02847 -0.02988 0.00733
Zn5 0.00676 -0.00235 0.00009
Zn6 -0.00256 0.00124 0.00393
Cs1 -0.00188 0.00115 -0.00030
Cs2 0.00049 -0.00047 -0.00001
Au1 -0.06205 0.06116 0.01473
Au2 0.00156 0.00053 -0.00322
Au3 -0.00323 -0.00154 -0.00050

O6 moved by -0.00569 0.01388 -0.00003
H1 0.00082 0.00105 0.00025
H2 0.00039 -0.00074 0.00091
H3 -0.00230 0.00329 -0.00307
H4 0.00073 0.00001 -0.00088
H5 0.00065 -0.00032 0.00169
H6 -0.01569 0.04028 -0.04012
H7 -0.00138 -0.00001 -0.00006
H8 0.00019 0.00034 0.00111
H9 -0.00015 -0.00015 -0.00125
H10 -0.00032 0.00048 -0.00098
H11 0.00184 0.00010 0.00106
H12 0.00090 -0.00075 -0.00007
N1 -0.00031 0.00236 -0.00142
N2 -0.00274 -0.00267 0.00140
N3 0.00470 0.00575 -0.01023
N4 -0.00238 -0.00387 0.00298
N5 0.00129 0.00285 -0.00261
N6 0.00088 0.00426 -0.00128
O1 0.00695 -0.00395 0.00895
O2 0.00084 -0.00013 -0.00184
O3 -0.00138 0.00024 -0.00077
O4 0.00049 0.00060 0.00029
O5 0.00220 -0.00081 -0.00086
O6 0.10371 -0.18779 0.02227
O7 0.00151 0.00041 -0.00703
O8 0.00348 0.00179 0.00583
O9 -0.00099 -0.00340 -0.00124
O10 -0.00083 -0.00069 0.00061
O11 -0.00012 -0.00102 0.00047
O12 -0.00178 0.00176 0.00128
O13 -0.00260 -0.00196 0.00104
O14 0.00009 -0.00001 -0.00311
O15 -0.00097 -0.00307 0.00080
O16 0.00430 0.00154 -0.00356
O17 -0.00830 -0.00512 0.00257
O18 0.00123 0.00056 0.00056
O19 -0.00158 0.00374 0.00412
O20 0.00066 -0.00019 -0.00124
O21 0.00193 -0.00065 0.00053
O22 0.00103 0.00031 0.00065
O23 0.00034 -0.00006 0.00036
O24 -0.00131 -0.00217 -0.00400
O25 -0.00355 -0.00320 0.00298
O26 0.00095 0.01252 -0.00292
O27 0.00031 -0.00456 0.00084
O28 0.00036 0.00051 0.00221
O29 -0.00180 0.00015 -0.00078
O30 -0.00472 0.00368 -0.00364
K1 0.00030 -0.00117 0.00065
Zn1 -0.00101 0.00175 0.00201
Zn2 0.00295 0.00188 0.00137
Zn3 -0.01006 0.00440 0.00038
Zn4 0.00437 0.00690 -0.00253
Zn5 0.00132 -0.00194 0.00072
Zn6 -0.00080 -0.00288 -0.00068
Cs1 -0.00186 0.00076 -0.00046
Cs2 0.00017 -0.00056 -0.00006
Au1 -0.08452 0.12887 0.02824
Au2 0.00411 0.00292 -0.00138
Au3 -0.00254 -0.00219 -0.00105

O6 moved by 0.00569 -0.01388 0.00003
H1 0.00111 0.00091 0.00084
H2 0.00005 -0.00002 0.00031
H3 -0.00028 -0.00420 0.00432
H4 0.00020 -0.00080 0.00117
H5 0.00034 0.00004 -0.00048
H6 0.01464 -0.04021 0.04638
H7 -0.00080 -0.00134 0.00050
H8 0.00204 0.00072 0.00014
H9 0.00083 -0.00077 -0.00099
H10 0.00050 -0.00113 -0.00004
H11 -0.00322 0.00191 -0.00185
H12 0.00219 -0.00064 -0.00082
N1 -0.00034 0.00088 -0.00099
N2 -0.00294 -0.00169 0.00149
N3 0.00016 0.00150 0.00300
N4 0.00136 0.00356 0.00060
N5 -0.00146 -0.00095 -0.00194
N6 0.00017 -0.00317 -0.00690
O1 -0.00219 0.00527 -0.00645
O2 0.00130 -0.00336 0.00040
O3 0.00339 -0.00404 0.00314
O4 -0.00232 0.00368 -0.00258
O5 -0.00096 0.00107 0.00048
O6 -0.09815 0.18030 -0.03215
O7 -0.00123 0.00001 0.01023
O8 0.00234 0.00101 0.00000
O9 -0.00012 0.00055 -0.00040
O10 -0.00102 0.00090 0.00036
O11 -0.00055 -0.00038 0.00014
O12 -0.00154 0.00119 0.00108
O13 -0.00043 0.00027 -0.00335
O14 -0.00047 0.00050 0.00017
O15 -0.00065 -0.00234 0.00053
O16 0.00432 0.00134 -0.00371
O17 -0.00473 -0.00334 0.00095
O18 0.00133 0.00080 0.00241
O19 0.00630 -0.00223 -0.00703
O20 0.00065 -0.00043 -0.00071
O21 0.00351 -0.00027 0.00030
O22 -0.00268 -0.00063 -0.00017
O23 0.00045 0.00027 0.00025
O24 -0.00074 0.00268 0.01064
O25 0.00477 0.00238 0.00125
O26 -0.00236 -0.01351 -0.00186
O27 -0.00200 0.00238 0.00031
O28 -0.00158 -0.00034 0.00152
O29 0.00085 0.00242 -0.00147
O30 0.00421 -0.00498 0.00137
K1 0.00030 -0.00043 0.00072
Zn1 -0.00155 -0.00181 0.00035
Zn2 -0.00425 -0.00183 -0.00240
Zn3 0.00947 -0.00340 0.00209
Zn4 -0.00235 -0.00724 0.00249
Zn5 -0.00399 0.00128 0.00115
Zn6 -0.00098 0.00702 0.00405
Cs1 -0.00182 0.00116 0.00013
Cs2 0.00007 -0.00059 -0.00009
Au1 0.07814 -0.11720 -0.02602
Au2 -0.00049 -0.00526 -0.00031
Au3 0.00316 0.00256 -0.00253

O6 moved by -0.00188 -0.00285 0.01461
H1 0.00064 0.00063 0.00041
H2 0.00154 0.00202 0.00210
H3 0.00081 -0.00242 -0.00149
H4 -0.00026 -0.00093 0.00030
H5 -0.00194 -0.00025 0.00199
H6 -0.01366 -0.05590 0.53840
H7 -0.00068 -0.00116 -0.00074
H8 0.00111 0.00089 0.00113
H9 -0.00120 -0.00092 -0.00097
H10 0.00200 -0.00039 0.00001
H11 -0.00011 0.00081 -0.00031
H12 0.00125 -0.00048 -0.00043
N1 -0.00065 0.00091 -0.00228
N2 -0.00188 -0.00098 -0.00051
N3 0.00307 0.00425 -0.00585
N4 0.01014 0.03877 0.00258
N5 0.00044 0.00129 -0.00250
N6 0.00227 -0.00826 -0.01374
O1 -0.00060 0.01184 -0.00997
O2 0.00016 -0.00256 -0.00356
O3 0.00217 -0.00196 -0.00084
O4 0.00178 0.00485 -0.00183
O5 -0.00517 -0.00129 0.00406
O6 0.03902 0.06620 -0.68330
O7 -0.00546 -0.03637 0.04874
O8 0.00324 0.00109 0.00373
O9 0.00013 0.00213 0.00136
O10 -0.00099 0.00025 0.00124
O11 -0.00022 -0.00040 0.00078
O12 -0.00219 0.00129 0.00182
O13 -0.00167 -0.00103 -0.00043
O14 -0.00284 0.00019 0.00443
O15 -0.00023 -0.00227 0.00143
O16 0.00384 0.00087 -0.00217
O17 -0.00688 -0.00399 0.00185
O18 0.00605 -0.01083 -0.00016
O19 0.00091 0.00283 0.00021
O20 0.00038 -0.00115 0.00007
O21 0.00233 -0.00052 0.00082
O22 -0.01077 -0.00685 0.00113
O23 0.00039 0.00027 0.00080
O24 0.00393 0.00276 0.02912
O25 -0.00616 -0.00036 0.00063
O26 -0.00206 -0.00583 -0.00603
O27 -0.00088 -0.00015 -0.00299
O28 -0.00066 0.00013 0.00116
O29 -0.00118 0.00154 -0.00218
O30 0.00186 0.00008 -0.00358
K1 0.00061 -0.00018 -0.00103
Zn1 0.00114 -0.00064 0.00118
Zn2 0.00147 0.00056 0.00318
Zn3 0.01950 -0.00050 0.01952
Zn4 -0.01829 -0.02413 0.01878
Zn5 0.00009 -0.00161 0.00398
Zn6 -0.00254 0.00135 0.00560
Cs1 -0.00149 0.00138 -0.00239
Cs2 0.00031 -0.00049 -0.00198
Au1 -0.02316 0.02872 0.04938
Au2 0.00236 -0.00278 0.00057
Au3 -0.00114 -0.00030 -0.00118

O6 moved by 0.00188 0.00285 -0.01461
H1 0.00129 0.00132 0.00069
H2 -0.00110 -0.00279 -0.00089
H3 -0.00332 0.00137 0.00280
H4 0.00119 0.00013 -0.00001
H5 0.00295 -0.00004 -0.00079
H6 0.01234 0.06220 -0.60587
H7 -0.00150 -0.00019 0.00119
H8 0.00113 0.00016 0.00011
H9 0.00192 0.00002 -0.00123
H10 -0.00186 -0.00028 -0.00100
H11 -0.00129 0.00122 -0.00049
H12 0.00184 -0.00091 -0.00047
N1 -0.00001 0.00233 -0.00010
N2 -0.00381 -0.00339 0.00341
N3 0.00179 0.00303 -0.00135
N4 -0.01118 -0.03920 0.00107
N5 -0.00064 0.00054 -0.00204
N6 -0.00118 0.00930 0.00561
O1 0.00537 -0.01047 0.01194
O2 0.00197 -0.00093 0.00214
O3 -0.00014 -0.00184 0.00327
O4 -0.00366 -0.00060 -0.00049
O5 0.00633 0.00154 -0.00435
O6 -0.03914 -0.06899 0.75261
O7 0.00570 0.03693 -0.04611
O8 0.00258 0.00170 0.00211
O9 -0.00124 -0.00495 -0.00300
O10 -0.00087 -0.00002 -0.00028
O11 -0.00045 -0.00099 -0.00018
O12 -0.00113 0.00166 0.00053
O13 -0.00133 -0.00062 -0.00194
O14 0.00244 0.00030 -0.00734
O15 -0.00140 -0.00314 -0.00011
O16 0.00479 0.00202 -0.00511
O17 -0.00615 -0.00448 0.00167
O18 -0.00353 0.01224 0.00318
O19 0.00378 -0.00131 -0.00308
O20 0.00093 0.00054 -0.00203
O21 0.00313 -0.00039 0.00000
O22 0.00918 0.00655 -0.00067
O23 0.00040 -0.00006 -0.00021
O24 -0.00577 -0.00237 -0.02190
O25 0.00752 -0.00047 0.00366
O26 0.00071 0.00497 0.00125
O27 -0.00090 -0.00203 0.00418
O28 -0.00056 0.00003 0.00258
O29 0.00025 0.00104 -0.00007
O30 -0.00250 -0.00137 0.00131
K1 -0.00001 -0.00141 0.00241
Zn1 -0.00366 0.00057 0.00120
Zn2 -0.00281 -0.00058 -0.00426
Zn3 -0.02003 0.00126 -0.01777
Zn4 0.01962 0.02276 -0.01917
Zn5 -0.00273 0.00100 -0.00215
Zn6 0.00075 0.00281 -0.00227
Cs1 -0.00219 0.00053 0.00207
Cs2 -0.00008 -0.00067 0.00184
Au1 0.02321 -0.02675 -0.05136
Au2 0.00124 0.00046 -0.00227
Au3 0.00183 0.00071 -0.00242

O7 moved by 0.01500 -0.00001 -0.00003
H1 0.00059 -0.00071 0.00187
H2 0.00346 0.00076 0.00202
H3 -0.00138 -0.00059 0.00098
H4 0.00056 -0.00042 0.00028
H5 -0.00057 0.00216 0.00119
H6 0.00083 -0.00010 0.00730
H7 -0.00105 -0.00067 0.00034
H8 0.00100 -0.00089 -0.00013
H9 -0.00066 -0.00182 -0.00047
H10 -0.00321 0.00167 -0.00452
H11 -0.00071 0.00108 -0.00034
H12 0.00149 -0.00072 -0.00051
N1 0.00352 -0.00164 -0.00100
N2 -0.00345 -0.00190 0.00166
N3 0.00643 0.00565 -0.00489
N4 0.20817 0.09643 -0.02501
N5 -0.00015 0.00089 -0.00227
N6 0.00002 0.00071 -0.00238
O1 0.00261 0.00022 0.00069
O2 -0.00096 -0.00173 -0.00109
O3 0.00197 -0.00286 0.00111
O4 -0.00121 0.00214 -0.00109
O5 0.00081 0.00018 -0.00045
O6 -0.00385 0.00078 -0.00472
O7 -0.23245 -0.16138 0.04792
O8 0.00201 0.00104 0.00250
O9 -0.00053 -0.00154 -0.00127
O10 -0.00095 0.00007 0.00031
O11 -0.00065 0.00074 -0.00003
O12 -0.00121 0.00130 0.00106
O13 -0.00162 -0.00078 -0.00148
O14 0.00006 0.00043 -0.00254
O15 0.00176 -0.00072 0.00200
O16 0.00470 0.00163 -0.00371
O17 -0.00751 -0.00619 0.00209
O18 -0.03885 -0.06021 0.00894
O19 0.00105 0.00113 -0.00040
O20 0.00079 -0.00041 -0.00120
O21 0.00278 -0.00031 0.00037
O22 0.06061 0.12294 -0.03484
O23 0.00179 0.00211 0.00377
O24 -0.00103 0.00000 0.00191
O25 0.00321 -0.00180 0.00537
O26 -0.00059 -0.00023 -0.00238
O27 0.00074 -0.00058 0.00000
O28 0.00070 0.00240 0.00190
O29 -0.00007 0.00127 -0.00096
O30 -0.00028 -0.00104 -0.00073
K1 0.00071 -0.00088 0.00024
Zn1 -0.00163 0.00001 0.00123
Zn2 -0.00317 0.00002 -0.00032
Zn3 0.00147 0.00079 0.00044
Zn4 0.00073 -0.00122 0.00079
Zn5 -0.00261 0.00051 0.00064
Zn6 -0.00188 0.00194 0.00120
Cs1 -0.00113 -0.00054 0.00077
Cs2 -0.00309 -0.00012 0.00120
Au1 -0.00054 0.00196 -0.00018
Au2 0.00186 -0.00145 -0.00131
Au3 0.00054 0.00050 -0.00183

O7 moved by -0.01500 0.00001 0.00003
H1 0.00135 0.00269 -0.00079
H2 -0.00293 -0.00144 -0.00076
H3 -0.00114 -0.00044 0.00030
H4 0.00037 -0.00037 -0.00002
H5 0.00148 -0.00252 0.00006
H6 -0.00199 0.00120 -0.00940
H7 -0.00113 -0.00068 0.00010
H8 0.00125 0.00194 0.00137
H9 0.00133 0.00092 -0.00174
H10 0.00343 -0.00233 0.00353
H11 -0.00069 0.00094 -0.00047
H12 0.00158 -0.00067 -0.00038
N1 -0.00424 0.00484 -0.00151
N2 -0.00223 -0.00247 0.00124
N3 -0.00158 0.00163 -0.00236
N4 -0.20953 -0.09407 0.02777
N5 -0.00005 0.00097 -0.00228
N6 0.00102 0.00041 -0.00578
O1 0.00235 0.00087 0.00129
O2 0.00303 -0.00179 -0.00038
O3 0.00011 -0.00090 0.00126
O4 -0.00063 0.00216 -0.00119
O5 0.00046 0.00009 0.00006
O6 0.00265 0.00047 0.00763
O7 0.23136 0.15607 -0.04227
O8 0.00383 0.00173 0.00336
O9 -0.00059 -0.00133 -0.00037
O10 -0.00090 0.00016 0.00066
O11 -0.00006 -0.00215 0.00061
O12 -0.00212 0.00165 0.00129
O13 -0.00138 -0.00087 -0.00087
O14 -0.00041 0.00005 -0.00042
O15 -0.00345 -0.00472 -0.00073
O16 0.00392 0.00125 -0.00357
O17 -0.00553 -0.00228 0.00142
O18 0.04191 0.06087 -0.00585
O19 0.00363 0.00044 -0.00242
O20 0.00052 -0.00020 -0.00076
O21 0.00268 -0.00060 0.00046
O22 -0.06073 -0.11917 0.03399
O23 -0.00107 -0.00195 -0.00323
O24 -0.00106 0.00051 0.00463
O25 -0.00194 0.00099 -0.00117
O26 -0.00073 -0.00067 -0.00240
O27 -0.00256 -0.00160 0.00113
O28 -0.00192 -0.00224 0.00186
O29 -0.00086 0.00130 -0.00129
O30 -0.00031 -0.00025 -0.00154
K1 -0.00012 -0.00072 0.00115
Zn1 -0.00091 -0.00006 0.00113
Zn2 0.00187 -0.00005 -0.00073
Zn3 -0.00203 -0.00014 0.00185
Zn4 0.00165 0.00072 -0.00108
Zn5 0.00002 -0.00112 0.00124
Zn6 0.00005 0.00220 0.00215
Cs1 -0.00253 0.00247 -0.00112
Cs2 0.00332 -0.00104 -0.00134
Au1 0.00027 0.00028 -0.00115
Au2 0.00177 -0.00088 -0.00037
Au3 0.00016 -0.00009 -0.00177

O7 moved by -0.00569 0.01388 -0.00003
H1 0.00009 -0.00163 0.00184
H2 -0.00698 -0.01071 -0.00653
H3 -0.00136 -0.00063 0.00125
H4 0.00061 -0.00051 0.00029
H5 0.00926 0.00197 -0.00355
H6 -0.00029 -0.00593 0.03029
H7 -0.00112 -0.00048 0.00049
H8 -0.00139 -0.00067 0.00112
H9 -0.00243 -0.00126 -0.00053
H10 0.00054 0.00496 -0.00393
H11 -0.00059 0.00108 -0.00038
H12 0.00148 -0.00063 -0.00043
N1 -0.00261 0.00197 -0.00269
N2 -0.00357 -0.00209 0.00182
N3 0.00268 -0.00198 -0.00957
N4 0.01502 0.44243 -0.04853
N5 0.00059 -0.00027 -0.00204
N6 0.00032 0.00232 -0.00121
O1 0.00303 -0.00049 0.00055
O2 0.00605 0.00512 0.00548
O3 -0.00404 -0.00279 0.00491
O4 -0.00132 0.00091 -0.00098
O5 0.00133 0.00020 -0.00095
O6 0.00204 0.00141 -0.03079
O7 -0.06645 -0.61155 0.08026
O8 0.00317 0.00385 0.00507
O9 -0.00070 -0.00264 -0.00170
O10 -0.00141 0.00056 -0.00036
O11 0.00210 -0.00089 0.00056
O12 -0.00114 0.00147 0.00108
O13 -0.00171 -0.00036 -0.00167
O14 0.00022 0.00008 -0.00305
O15 0.00054 -0.00240 0.00060
O16 0.00468 0.00187 -0.00387
O17 -0.00693 -0.00188 0.00183
O18 -0.01646 0.17670 -0.01217
O19 0.00004 0.00456 0.00071
O20 0.00082 -0.00029 -0.00140
O21 0.00238 -0.00007 0.00042
O22 0.06809 0.00061 -0.01255
O23 0.00153 0.00007 0.00175
O24 -0.00136 -0.00047 0.00030
O25 -0.00172 -0.00375 0.00355
O26 -0.00062 0.00130 -0.00194
O27 0.00260 -0.00022 0.00032
O28 0.00181 0.00287 0.00109
O29 -0.00023 0.00096 -0.00141
O30 -0.00092 0.00009 -0.00091
K1 0.00040 -0.00119 -0.00060
Zn1 -0.00182 0.00005 0.00161
Zn2 -0.00081 0.00276 -0.00166
Zn3 0.00482 0.00119 0.00452
Zn4 -0.00255 -0.00393 0.00231
Zn5 -0.00036 -0.00436 0.00063
Zn6 -0.00050 -0.00183 0.00045
Cs1 -0.00243 -0.00195 0.00304
Cs2 -0.00119 0.00024 0.00166
Au1 -0.00261 0.00597 0.00088
Au2 0.00097 0.00012 -0.00344
Au3 0.00040 0.00019 -0.00178

O7 moved by 0.00569 -0.01388 0.00003
H1 0.00184 0.00357 -0.00072
H2 0.00716 0.00973 0.00756
H3 -0.00117 -0.00040 0.00004
H4 0.00033 -0.00028 -0.00003
H5 -0.00817 -0.00213 0.00472
H6 -0.00055 0.00667 -0.03224
H7 -0.00106 -0.00086 -0.00005
H8 0.00358 0.00173 0.00016
H9 0.00310 0.00030 -0.00167
H10 -0.00035 -0.00564 0.00292
H11 -0.00081 0.00094 -0.00043
H12 0.00160 -0.00076 -0.00047
N1 0.00202 0.00109 0.00031
N2 -0.00212 -0.00227 0.00108
N3 0.00231 0.00920 0.00219
N4 -0.00202 -0.40218 0.04434
N5 -0.00077 0.00211 -0.00250
N6 0.00072 -0.00117 -0.00693
O1 0.00193 0.00158 0.00142
O2 -0.00373 -0.00846 -0.00676
O3 0.00601 -0.00106 -0.00248
O4 -0.00052 0.00337 -0.00129
O5 -0.00006 0.00006 0.00055
O6 -0.00336 0.00002 0.03372
O7 0.05263 0.56501 -0.06862
O8 0.00265 -0.00101 0.00083
O9 -0.00042 -0.00025 0.00006
O10 -0.00045 -0.00033 0.00132
O11 -0.00283 -0.00046 0.00002
O12 -0.00218 0.00149 0.00128
O13 -0.00130 -0.00130 -0.00069
O14 -0.00058 0.00040 0.00008
O15 -0.00210 -0.00293 0.00074
O16 0.00394 0.00102 -0.00340
O17 -0.00613 -0.00665 0.00172
O18 0.01879 -0.16692 0.01429
O19 0.00458 -0.00301 -0.00348
O20 0.00049 -0.00032 -0.00055
O21 0.00308 -0.00084 0.00042
O22 -0.06959 -0.00236 0.01315
O23 -0.00073 0.00020 -0.00111
O24 -0.00073 0.00097 0.00622
O25 0.00302 0.00293 0.00070
O26 -0.00070 -0.00218 -0.00283
O27 -0.00435 -0.00192 0.00080
O28 -0.00301 -0.00271 0.00263
O29 -0.00069 0.00161 -0.00083
O30 0.00033 -0.00136 -0.00135
K1 0.00020 -0.00042 0.00197
Zn1 -0.00074 -0.00010 0.00074
Zn2 -0.00053 -0.00275 0.00062
Zn3 -0.00531 -0.00053 -0.00222
Zn4 0.00488 0.00337 -0.00257
Zn5 -0.00227 0.00368 0.00119
Zn6 -0.00126 0.00595 0.00288
Cs1 -0.00128 0.00385 -0.00332
Cs2 0.00143 -0.00138 -0.00180
Au1 0.00231 -0.00368 -0.00216
Au2 0.00263 -0.00242 0.00171
Au3 0.00029 0.00023 -0.00182

O7 moved by -0.00188 -0.00285 0.01461
H1 0.00112 0.00157 0.00041
H2 0.00232 0.00513 0.00313
H3 -0.00094 -0.00028 -0.00068
H4 0.00023 -0.00031 -0.00033
H5 -0.00241 -0.00209 0.00318
H6 0.00236 0.01532 -0.01936
H7 -0.00099 -0.00068 -0.00041
H8 0.00210 0.00197 0.00105
H9 0.00187 0.00053 0.00039
H10 0.00039 -0.00421 0.00374
H11 -0.00062 0.00081 -0.00053
H12 0.00146 -0.00077 -0.00054
N1 -0.00060 -0.00097 0.00425
N2 -0.00182 -0.00156 -0.00005
N3 -0.00012 0.00413 0.00194
N4 -0.06583 -0.14501 0.15953
N5 0.00028 0.00174 -0.00248
N6 0.00152 -0.00090 -0.00908
O1 0.00157 0.00213 0.00209
O2 -0.00054 -0.00609 -0.00488
O3 0.00260 -0.00061 -0.00160
O4 -0.00014 0.00345 -0.00101
O5 -0.00047 -0.00037 0.00139
O6 -0.00370 -0.01011 0.05544
O7 0.10174 0.24648 -0.13466
O8 0.00261 0.00069 0.00105
O9 -0.00049 -0.00071 0.00046
O10 -0.00084 -0.00009 0.00114
O11 -0.00061 -0.00084 -0.00035
O12 -0.00211 0.00156 0.00179
O13 -0.00177 -0.00128 -0.00024
O14 -0.00118 -0.00030 0.00120
O15 0.00256 0.00009 0.00156
O16 0.00375 0.00099 -0.00255
O17 -0.00549 -0.00364 0.00091
O18 0.01954 -0.03998 -0.03645
O19 0.00457 -0.00144 -0.00384
O20 0.00043 -0.00080 -0.00009
O21 0.00248 -0.00063 0.00071
O22 -0.06263 -0.06247 -0.01982
O23 0.00018 0.00000 -0.00222
O24 -0.00073 0.00121 0.00802
O25 0.00274 0.00194 -0.00034
O26 -0.00087 -0.00226 -0.00317
O27 -0.00436 -0.00235 -0.00083
O28 -0.00244 -0.00163 0.00108
O29 -0.00089 0.00138 -0.00061
O30 0.00069 -0.00117 -0.00138
K1 0.00028 -0.00088 -0.00050
Zn1 -0.00057 0.00021 -0.00004
Zn2 0.00077 -0.00145 0.00048
Zn3 -0.00790 -0.00072 -0.00245
Zn4 0.00708 0.00497 -0.00228
Zn5 -0.00136 0.00251 0.00269
Zn6 -0.00040 0.00336 0.00408
Cs1 -0.00198 0.00282 -0.00270
Cs2 0.00181 -0.00055 -0.00180
Au1 0.00343 -0.00536 -0.00340
Au2 0.00217 -0.00225 0.00075
Au3 0.00009 -0.00017 -0.00176

O7 moved by 0.00188 0.00285 -0.01461
H1 0.00081 0.00041 0.00068
H2 -0.00185 -0.00584 -0.00184
H3 -0.00158 -0.00074 0.00194
H4 0.00071 -0.00048 0.00058
H5 0.00334 0.00179 -0.00191
H6 -0.00299 -0.01375 0.01786
H7 -0.00119 -0.00066 0.00084
H8 0.00014 -0.00091 0.00021
H9 -0.00118 -0.00144 -0.00259
H10 -0.00019 0.00356 -0.00469
H11 -0.00078 0.00120 -0.00028
H12 0.00161 -0.00062 -0.00035
N1 -0.00010 0.00420 -0.00669
N2 -0.00384 -0.00279 0.00292
N3 0.00497 0.00317 -0.00916
N4 0.06677 0.15047 -0.15462
N5 -0.00048 0.00013 -0.00207
N6 -0.00047 0.00200 0.00086
O1 0.00338 -0.00102 -0.00009
O2 0.00264 0.00259 0.00337
O3 -0.00054 -0.00317 0.00394
O4 -0.00168 0.00086 -0.00125
O5 0.00172 0.00063 -0.00176
O6 0.00233 0.01078 -0.05035
O7 -0.10427 -0.25146 0.13170
O8 0.00322 0.00208 0.00480
O9 -0.00063 -0.00215 -0.00208
O10 -0.00101 0.00031 -0.00016
O11 -0.00006 -0.00054 0.00095
O12 -0.00122 0.00140 0.00057
O13 -0.00123 -0.00039 -0.00210
O14 0.00080 0.00078 -0.00412
O15 -0.00428 -0.00554 -0.00029
O16 0.00486 0.00189 -0.00471
O17 -0.00756 -0.00482 0.00261
O18 -0.01710 0.04062 0.04027
O19 0.00010 0.00300 0.00100
O20 0.00087 0.00018 -0.00185
O21 0.00298 -0.00028 0.00012
O22 0.06179 0.06286 0.02166
O23 0.00062 0.00022 0.00282
O24 -0.00136 -0.00069 -0.00141
O25 -0.00145 -0.00277 0.00452
O26 -0.00046 0.00135 -0.00163
O27 0.00253 0.00017 0.00194
O28 0.00121 0.00178 0.00265
O29 -0.00005 0.00119 -0.00163
O30 -0.00127 -0.00012 -0.00089
K1 0.00032 -0.00072 0.00187
Zn1 -0.00196 -0.00026 0.00238
Zn2 -0.00207 0.00142 -0.00150
Zn3 0.00725 0.00137 0.00469
Zn4 -0.00463 -0.00542 0.00200
Zn5 -0.00125 -0.00310 -0.00079
Zn6 -0.00142 0.00076 -0.00069
Cs1 -0.00170 -0.00088 0.00233
Cs2 -0.00157 -0.00061 0.00164
Au1 -0.00366 0.00751 0.00206
Au2 0.00146 -0.00009 -0.00242
Au3 0.00060 0.00058 -0.00184

O8 moved by 0.01500 -0.00001 -0.00003
H1 -0.00234 0.00146 0.00070
H2 0.00074 0.00066 0.00052
H3 -0.00103 -0.00044 -0.00026
H4 0.00055 -0.00036 -0.00013
H5 0.00083 -0.00038 0.00103
H6 -0.00005 0.00029 -0.00045
H7 -0.00097 -0.00073 0.00000
H8 -0.00213 0.00049 0.00268
H9 -0.00014 -0.00051 -0.00028
H10 0.00061 -0.00238 -0.00048
H11 -0.00062 0.00097 -0.00048
H12 0.00133 -0.00080 -0.00076
N1 -0.00404 0.00792 0.00336
N2 -0.00331 -0.00242 0.00172
N3 0.26907 0.13181 0.15313
N4 0.00153 -0.00016 0.00120
N5 0.00256 0.00035 -0.00322
N6 0.00080 0.00076 -0.00488
O1 0.00215 0.00045 0.00151
O2 0.00402 -0.00522 0.00041
O3 0.00127 -0.00057 -0.00055
O4 -0.00103 0.00224 -0.00026
O5 0.00072 0.00002 0.00042
O6 -0.00122 0.00096 0.00167
O7 -0.00076 0.00028 0.00103
O8 -0.29616 -0.20782 -0.22620
O9 -0.00034 -0.00182 -0.00074
O10 -0.00144 0.00036 0.00068
O11 0.00619 -0.00623 0.00093
O12 -0.00127 0.00146 0.00113
O13 -0.00217 -0.00091 -0.00067
O14 -0.00038 -0.00012 -0.00106
O15 -0.00054 -0.00436 0.00031
O16 0.00451 0.00174 -0.00382
O17 0.07107 0.08415 0.08289
O18 0.00068 0.00050 0.00164
O19 -0.04954 -0.00738 -0.00777
O20 0.00082 0.00004 -0.00078
O21 0.00131 0.00018 0.00187
O22 -0.00224 0.00007 0.00028
O23 0.00351 -0.00092 -0.00327
O24 -0.00127 0.00033 0.00377
O25 0.00105 0.00430 0.00631
O26 -0.00058 -0.00089 -0.00286
O27 0.00069 -0.00086 0.00077
O28 0.00559 0.00060 -0.00172
O29 -0.00010 0.00143 -0.00012
O30 -0.00046 -0.00119 0.00002
K1 -0.00004 0.00036 -0.00116
Zn1 -0.00173 -0.00017 0.00015
Zn2 -0.00266 -0.00146 -0.00079
Zn3 0.00066 0.00057 -0.00067
Zn4 0.00109 0.00022 -0.00071
Zn5 -0.00633 0.00133 -0.01176
Zn6 -0.00092 0.00117 0.00983
Cs1 0.00078 0.00205 0.00089
Cs2 -0.00089 -0.00217 -0.00037
Au1 0.00008 0.00082 -0.00082
Au2 0.00183 -0.00099 -0.00176
Au3 0.00063 0.00092 -0.00201

O8 moved by -0.01500 0.00001 0.00003
H1 0.00431 0.00049 0.00041
H2 -0.00029 -0.00145 0.00069
H3 -0.00150 -0.00059 0.00156
H4 0.00039 -0.00043 0.00039
H5 0.00018 0.00010 0.00015
H6 -0.00088 0.00091 -0.00100
H7 -0.00121 -0.00061 0.00045
H8 0.00438 0.00056 -0.00147
H9 0.00080 -0.00040 -0.00195
H10 -0.00043 0.00172 -0.00055
H11 -0.00079 0.00104 -0.00032
H12 0.00174 -0.00059 -0.00013
N1 0.00340 -0.00471 -0.00578
N2 -0.00238 -0.00195 0.00120
N3 -0.26075 -0.11672 -0.14940
N4 -0.00259 -0.00043 0.00241
N5 -0.00287 0.00144 -0.00130
N6 0.00024 0.00038 -0.00322
O1 0.00281 0.00064 0.00046
O2 -0.00193 0.00173 -0.00183
O3 0.00075 -0.00321 0.00298
O4 -0.00081 0.00205 -0.00201
O5 0.00055 0.00025 -0.00083
O6 -0.00002 0.00023 0.00100
O7 0.00106 0.00048 0.00192
O8 0.29726 0.19976 0.21980
O9 -0.00078 -0.00107 -0.00091
O10 -0.00041 -0.00012 0.00028
O11 -0.00702 0.00492 -0.00038
O12 -0.00205 0.00149 0.00121
O13 -0.00081 -0.00071 -0.00167
O14 0.00003 0.00061 -0.00192
O15 -0.00107 -0.00103 0.00101
O16 0.00411 0.00115 -0.00346
O17 -0.08229 -0.08908 -0.07658
O18 0.00185 0.00092 0.00135
O19 0.05385 0.00850 0.00367
O20 0.00049 -0.00066 -0.00118
O21 0.00419 -0.00110 -0.00108
O22 0.00062 -0.00034 0.00017
O23 -0.00273 0.00113 0.00390
O24 -0.00081 0.00017 0.00273
O25 0.00020 -0.00509 -0.00203
O26 -0.00072 0.00002 -0.00193
O27 -0.00245 -0.00131 0.00038
O28 -0.00697 -0.00044 0.00556
O29 -0.00083 0.00114 -0.00212
O30 -0.00015 -0.00011 -0.00229
K1 0.00062 -0.00198 0.00256
Zn1 -0.00081 0.00012 0.00222
Zn2 0.00134 0.00145 -0.00028
Zn3 -0.00117 0.00012 0.00296
Zn4 0.00122 -0.00074 0.00045
Zn5 0.00376 -0.00189 0.01351
Zn6 -0.00103 0.00284 -0.00662
Cs1 -0.00425 -0.00018 -0.00127
Cs2 0.00113 0.00100 0.00023
Au1 -0.00036 0.00146 -0.00051
Au2 0.00180 -0.00134 0.00007
Au3 0.00007 -0.00050 -0.00161

O8 moved by -0.00569 0.01388 -0.00003
H1 0.00150 0.00132 0.00105
H2 0.00105 0.00143 0.00207
H3 -0.00103 -0.00042 -0.00037
H4 0.00059 -0.00032 -0.00025
H5 0.00033 -0.00118 0.00190
H6 -0.00042 0.00018 -0.00001
H7 -0.00104 -0.00080 0.00001
H8 0.00005 0.00031 0.00128
H9 0.00018 -0.00067 -0.00093
H10 0.00038 -0.00054 0.00004
H11 -0.00060 0.00115 -0.00045
H12 0.00140 -0.00070 -0.00063
N1 -0.00077 -0.00060 -0.00085
N2 -0.00209 -0.00235 0.00075
N3 0.01634 0.18674 0.09896
N4 0.00241 -0.00400 0.00031
N5 -0.00025 0.00252 -0.00325
N6 0.00037 -0.00034 -0.00568
O1 0.00221 0.00006 0.00150
O2 0.00378 -0.00566 0.00085
O3 0.00197 -0.00059 -0.00142
O4 -0.00103 0.00198 -0.00040
O5 0.00069 0.00028 0.00024
O6 -0.00063 0.00075 0.00094
O7 0.00019 0.00267 0.00140
O8 -0.07397 -0.14855 -0.16007
O9 -0.00045 -0.00076 -0.00003
O10 -0.00046 -0.00065 0.00150
O11 -0.00372 0.00132 -0.00082
O12 -0.00187 0.00170 0.00166
O13 -0.00168 -0.00145 -0.00059
O14 -0.00033 0.00034 -0.00084
O15 -0.00039 -0.00143 0.00006
O16 0.00397 0.00127 -0.00322
O17 0.04446 -0.01287 0.02476
O18 -0.00242 0.00396 0.00019
O19 0.01981 -0.02841 0.03729
O20 0.00061 -0.00026 -0.00046
O21 0.00246 -0.00060 0.00080
O22 -0.00256 0.00044 0.00019
O23 0.00077 0.00058 0.00016
O24 -0.00122 0.00077 0.00444
O25 0.00032 0.00130 0.00194
O26 -0.00089 -0.00067 -0.00222
O27 -0.00026 -0.00046 0.00073
O28 -0.00058 -0.00039 0.00087
O29 -0.00029 0.00160 -0.00071
O30 -0.00006 0.00012 -0.00025
K1 0.00048 -0.00065 0.00097
Zn1 -0.00175 -0.00051 0.00011
Zn2 -0.00128 -0.00121 0.00006
Zn3 0.00036 -0.00014 0.00063
Zn4 0.00110 -0.00055 -0.00059
Zn5 -0.00458 -0.00260 -0.00419
Zn6 -0.00091 0.00632 0.00527
Cs1 -0.00180 0.00222 -0.00068
Cs2 -0.00054 -0.00158 -0.00056
Au1 -0.00023 0.00130 -0.00052
Au2 0.00179 -0.00077 -0.00209
Au3 0.00048 0.00011 -0.00081

O8 moved by 0.00569 -0.01388 0.00003
H1 0.00045 0.00066 0.00002
H2 -0.00064 -0.00222 -0.00090
H3 -0.00150 -0.00061 0.00169
H4 0.00034 -0.00047 0.00052
H5 0.00069 0.00092 -0.00073
H6 -0.00051 0.00102 -0.00145
H7 -0.00114 -0.00054 0.00044
H8 0.00219 0.00074 -0.00004
H9 0.00049 -0.00023 -0.00131
H10 -0.00021 -0.00007 -0.00108
H11 -0.00081 0.00087 -0.00036
H12 0.00167 -0.00069 -0.00026
N1 0.00016 0.00379 -0.00160
N2 -0.00361 -0.00203 0.00218
N3 -0.00997 -0.18128 -0.10586
N4 -0.00356 0.00348 0.00333
N5 0.00002 -0.00068 -0.00128
N6 0.00066 0.00149 -0.00240
O1 0.00276 0.00104 0.00046
O2 -0.00168 0.00223 -0.00227
O3 0.00002 -0.00324 0.00389
O4 -0.00080 0.00231 -0.00189
O5 0.00059 -0.00002 -0.00066
O6 -0.00061 0.00044 0.00173
O7 0.00014 -0.00199 0.00156
O8 0.07791 0.15521 0.16596
O9 -0.00067 -0.00213 -0.00164
O10 -0.00139 0.00087 -0.00054
O11 0.00291 -0.00264 0.00141
O12 -0.00145 0.00125 0.00067
O13 -0.00131 -0.00020 -0.00179
O14 -0.00001 0.00015 -0.00216
O15 -0.00125 -0.00397 0.00126
O16 0.00467 0.00163 -0.00408
O17 -0.05737 0.00345 -0.02130
O18 0.00507 -0.00266 0.00284
O19 -0.01498 0.02915 -0.04040
O20 0.00070 -0.00034 -0.00152
O21 0.00302 -0.00032 0.00001
O22 0.00101 -0.00073 0.00026
O23 -0.00001 -0.00036 0.00049
O24 -0.00087 -0.00028 0.00205
O25 0.00093 -0.00221 0.00224
O26 -0.00042 -0.00020 -0.00256
O27 -0.00153 -0.00172 0.00041
O28 -0.00063 0.00056 0.00291
O29 -0.00065 0.00096 -0.00155
O30 -0.00054 -0.00141 -0.00204
K1 0.00012 -0.00096 0.00044
Zn1 -0.00079 0.00047 0.00228
Zn2 0.00000 0.00123 -0.00112
Zn3 -0.00090 0.00082 0.00170
Zn4 0.00122 0.00002 0.00034
Zn5 0.00209 0.00196 0.00614
Zn6 -0.00093 -0.00232 -0.00199
Cs1 -0.00183 -0.00033 0.00035
Cs2 0.00077 0.00045 0.00042
Au1 -0.00006 0.00098 -0.00080
Au2 0.00183 -0.00155 0.00041
Au3 0.00021 0.00031 -0.00281

O8 moved by -0.00188 -0.00285 0.01461
H1 -0.00067 -0.00038 0.00387
H2 0.00040 0.00071 0.00202
H3 -0.00047 -0.00019 -0.00233
H4 0.00053 -0.00022 -0.00081
H5 -0.00029 0.00014 0.00185
H6 0.00053 -0.00162 0.00040
H7 -0.00098 -0.00080 -0.00040
H8 0.00026 0.00052 0.00083
H9 0.00042 -0.00067 0.00041
H10 0.00033 -0.00130 0.00019
H11 -0.00079 0.00133 -0.00099
H12 0.00132 -0.00079 -0.00099
N1 -0.00353 0.00613 0.00259
N2 -0.00110 -0.00130 -0.00105
N3 0.10141 0.12127 0.41161
N4 0.00049 -0.00218 0.00111
N5 0.00032 -0.00106 -0.00278
N6 0.00098 -0.00056 -0.00829
O1 0.00184 -0.00005 0.00286
O2 0.00246 -0.00275 -0.00132
O3 0.00105 -0.00480 0.00004
O4 -0.00078 0.00202 0.00013
O5 0.00052 0.00016 0.00163
O6 -0.00191 0.00302 0.00248
O7 -0.00008 0.00199 0.00004
O8 -0.14651 -0.19732 -0.51017
O9 -0.00051 -0.00077 0.00064
O10 -0.00108 0.00069 0.00104
O11 0.00379 -0.00379 -0.00081
O12 -0.00202 0.00185 0.00259
O13 -0.00153 0.00019 0.00190
O14 -0.00094 -0.00021 0.00041
O15 -0.00028 -0.00358 0.00037
O16 0.00320 0.00072 -0.00226
O17 0.01384 0.01310 -0.04215
O18 0.00029 0.00174 0.00058
O19 0.02819 0.06174 0.14013
O20 0.00051 -0.00114 0.00043
O21 0.00182 0.00013 0.00169
O22 -0.00133 0.00043 -0.00040
O23 0.00251 -0.00083 -0.00349
O24 -0.00138 0.00112 0.00622
O25 0.00176 0.00091 0.00242
O26 -0.00237 -0.00064 -0.00028
O27 -0.00056 -0.00089 -0.00019
O28 -0.00248 0.00060 -0.00153
O29 -0.00024 0.00156 0.00046
O30 0.00083 0.00031 0.00111
K1 -0.00086 0.00096 -0.00252
Zn1 -0.00209 -0.00056 -0.00165
Zn2 -0.00114 0.00009 -0.00129
Zn3 -0.00022 -0.00135 -0.00164
Zn4 0.00285 -0.00124 -0.00214
Zn5 -0.00804 -0.00189 -0.00030
Zn6 0.01027 0.01156 0.00215
Cs1 0.00033 0.00025 -0.00095
Cs2 -0.00119 -0.00253 0.00051
Au1 0.00021 0.00056 -0.00101
Au2 0.00166 -0.00068 -0.00129
Au3 0.00043 0.00032 -0.00163

O8 moved by 0.00188 0.00285 -0.01461
H1 0.00256 0.00236 -0.00281
H2 0.00004 -0.00150 -0.00080
H3 -0.00206 -0.00084 0.00362
H4 0.00041 -0.00057 0.00108
H5 0.00130 -0.00044 -0.00063
H6 -0.00144 0.00276 -0.00182
H7 -0.00120 -0.00054 0.00085
H8 0.00195 0.00053 0.00044
H9 0.00026 -0.00023 -0.00262
H10 -0.00016 0.00067 -0.00121
H11 -0.00061 0.00069 0.00018
H12 0.00176 -0.00060 0.00009
N1 0.00289 -0.00285 -0.00502
N2 -0.00458 -0.00307 0.00395
N3 -0.08277 -0.09818 -0.39972
N4 -0.00157 0.00155 0.00248
N5 -0.00046 0.00289 -0.00181
N6 0.00006 0.00169 0.00016
O1 0.00312 0.00113 -0.00089
O2 -0.00033 -0.00067 -0.00018
O3 0.00097 0.00102 0.00233
O4 -0.00106 0.00227 -0.00242
O5 0.00075 0.00010 -0.00204
O6 0.00063 -0.00176 0.00022
O7 0.00040 -0.00119 0.00288
O8 0.13816 0.18177 0.49191
O9 -0.00061 -0.00211 -0.00228
O10 -0.00078 -0.00046 -0.00009
O11 -0.00446 0.00238 0.00145
O12 -0.00130 0.00110 -0.00023
O13 -0.00148 -0.00187 -0.00430
O14 0.00059 0.00070 -0.00338
O15 -0.00135 -0.00185 0.00098
O16 0.00542 0.00217 -0.00501
O17 -0.02787 -0.02232 0.04428
O18 0.00223 -0.00028 0.00240
O19 -0.02223 -0.05689 -0.13678
O20 0.00080 0.00052 -0.00239
O21 0.00362 -0.00104 -0.00086
O22 -0.00028 -0.00070 0.00085
O23 -0.00175 0.00104 0.00412
O24 -0.00071 -0.00061 0.00030
O25 -0.00047 -0.00178 0.00174
O26 0.00102 -0.00025 -0.00449
O27 -0.00124 -0.00128 0.00130
O28 0.00133 -0.00043 0.00525
O29 -0.00069 0.00102 -0.00272
O30 -0.00140 -0.00157 -0.00336
K1 0.00147 -0.00257 0.00391
Zn1 -0.00047 0.00051 0.00401
Zn2 -0.00017 -0.00010 0.00027
Zn3 -0.00032 0.00197 0.00392
Zn4 -0.00048 0.00071 0.00188
Zn5 0.00540 0.00124 0.00238
Zn6 -0.01203 -0.00738 0.00146
Cs1 -0.00398 0.00164 0.00058
Cs2 0.00143 0.00139 -0.00068
Au1 -0.00050 0.00171 -0.00032
Au2 0.00197 -0.00165 -0.00037
Au3 0.00026 0.00009 -0.00200

O9 moved by 0.01500 -0.00001 -0.00003
H1 0.00101 0.00078 0.00046
H2 0.00032 -0.00028 0.00081
H3 -0.00164 -0.00065 0.00127
H4 0.00323 -0.00476 0.00638
H5 0.00019 -0.00015 0.00049
H6 -0.00029 0.00063 -0.00071
H7 -0.00207 -0.00028 -0.00046
H8 0.00129 0.00055 0.00068
H9 0.00030 -0.00049 -0.00119
H10 0.00028 -0.00035 -0.00044
H11 -0.00085 0.00078 -0.00051
H12 0.00038 -0.00093 0.00046
N1 -0.00055 0.00124 -0.00066
N2 0.00004 0.00090 -0.00196
N3 0.00186 0.00320 -0.00355
N4 -0.00104 0.00001 0.00217
N5 -0.00737 0.00202 -0.00091
N6 0.20113 0.15296 0.00637
O1 0.00277 0.00092 0.00070
O2 0.00044 -0.00103 -0.00115
O3 0.00144 -0.00179 0.00189
O4 -0.00191 0.00742 -0.01556
O5 0.00179 -0.00012 0.00044
O6 -0.00056 0.00016 0.00198
O7 0.00018 0.00024 0.00152
O8 0.00314 0.00161 0.00306
O9 -0.19547 -0.26516 0.00388
O10 0.00099 -0.00119 0.00060
O11 -0.00020 -0.00047 0.00016
O12 -0.00142 0.00019 0.00174
O13 0.00158 0.00123 -0.00246
O14 0.01136 0.08746 -0.02850
O15 -0.00016 -0.00250 0.00040
O16 0.00237 0.00023 -0.00231
O17 -0.00606 -0.00421 0.00138
O18 0.00147 0.00058 0.00138
O19 0.00250 0.00094 -0.00149
O20 0.00048 -0.00471 0.00011
O21 0.01157 0.00081 0.00183
O22 -0.00080 -0.00019 -0.00030
O23 0.00064 -0.00010 0.00014
O24 -0.03345 0.02533 0.02875
O25 0.00056 -0.00093 0.00185
O26 -0.00042 -0.00004 -0.00215
O27 -0.00069 -0.00121 0.00074
O28 -0.00073 0.00034 0.00214
O29 0.00055 0.00089 -0.00219
O30 -0.00141 -0.00099 -0.00089
K1 -0.00206 -0.00360 0.00049
Zn1 -0.00285 0.00158 0.00285
Zn2 -0.00106 0.00031 -0.00007
Zn3 0.00263 0.00409 0.00067
Zn4 0.00042 -0.00052 -0.00096
Zn5 -0.00108 -0.00016 0.00064
Zn6 -0.00122 0.00160 0.00129
Cs1 0.00422 -0.00167 -0.00782
Cs2 0.00108 0.00044 -0.00138
Au1 -0.00017 0.00161 -0.00095
Au2 0.00314 -0.00339 0.00030
Au3 0.00016 0.00084 -0.00138

O9 moved by -0.01500 0.00001 0.00003
H1 0.00091 0.00117 0.00062
H2 0.00012 -0.00049 0.00040
H3 -0.00089 -0.00038 0.00003
H4 -0.00234 0.00404 -0.00591
H5 0.00082 -0.00014 0.00071
H6 -0.00063 0.00054 -0.00073
H7 -0.00015 -0.00104 0.00091
H8 0.00093 0.00050 0.00057
H9 0.00037 -0.00041 -0.00104
H10 -0.00010 -0.00030 -0.00058
H11 -0.00055 0.00123 -0.00030
H12 0.00269 -0.00047 -0.00134
N1 -0.00010 0.00201 -0.00173
N2 -0.00569 -0.00523 0.00484
N3 0.00304 0.00410 -0.00377
N4 -0.00005 -0.00058 0.00143
N5 0.00716 -0.00016 -0.00364
N6 -0.20138 -0.16079 -0.01560
O1 0.00220 0.00017 0.00127
O2 0.00169 -0.00245 -0.00028
O3 0.00058 -0.00200 0.00052
O4 0.00004 -0.00314 0.01314
O5 -0.00043 0.00038 -0.00084
O6 -0.00068 0.00104 0.00073
O7 0.00013 0.00051 0.00143
O8 0.00269 0.00119 0.00283
O9 0.19378 0.27260 -0.00576
O10 -0.00284 0.00140 0.00037
O11 -0.00046 -0.00093 0.00045
O12 -0.00189 0.00273 0.00060
O13 -0.00458 -0.00288 0.00009
O14 -0.01093 -0.08895 0.02610
O15 -0.00146 -0.00291 0.00092
O16 0.00625 0.00264 -0.00495
O17 -0.00701 -0.00427 0.00217
O18 0.00107 0.00085 0.00160
O19 0.00213 0.00064 -0.00130
O20 0.00089 0.00399 -0.00204
O21 -0.00594 -0.00162 -0.00094
O22 -0.00081 -0.00009 0.00075
O23 0.00015 0.00030 0.00046
O24 0.03227 -0.02441 -0.02186
O25 0.00070 0.00010 0.00238
O26 -0.00090 -0.00082 -0.00261
O27 -0.00108 -0.00096 0.00039
O28 -0.00048 -0.00017 0.00161
O29 -0.00147 0.00168 -0.00007
O30 0.00080 -0.00029 -0.00138
K1 0.00264 0.00196 0.00091
Zn1 0.00024 -0.00161 -0.00044
Zn2 -0.00026 -0.00031 -0.00098
Zn3 -0.00307 -0.00339 0.00157
Zn4 0.00188 -0.00001 0.00064
Zn5 -0.00154 -0.00047 0.00121
Zn6 -0.00058 0.00250 0.00204
Cs1 -0.00798 0.00373 0.00774
Cs2 -0.00082 -0.00162 0.00126
Au1 -0.00013 0.00067 -0.00038
Au2 0.00047 0.00106 -0.00199
Au3 0.00053 -0.00042 -0.00220

O9 moved by -0.00569 0.01388 -0.00003
H1 0.00072 0.00060 0.00038
H2 0.00042 -0.00005 0.00025
H3 -0.00071 -0.00099 0.00165
H4 -0.00890 -0.00599 0.01733
H5 0.00057 -0.00011 0.00066
H6 -0.00032 0.00053 -0.00149
H7 -0.00412 0.00193 -0.00032
H8 0.00090 0.00042 0.00035
H9 0.00034 -0.00055 -0.00130
H10 0.00013 -0.00037 -0.00047
H11 -0.00061 0.00026 -0.00053
H12 -0.00052 0.00007 -0.00040
N1 -0.00038 -0.00110 -0.00006
N2 -0.00030 -0.00624 0.00070
N3 0.00359 0.00378 -0.00540
N4 -0.00147 0.00177 0.00218
N5 -0.00110 0.00274 -0.00221
N6 0.05162 0.34638 0.03282
O1 0.00246 0.00133 0.00044
O2 0.00051 -0.00091 -0.00028
O3 0.00082 -0.00179 0.00114
O4 0.00689 0.00151 -0.02070
O5 0.00650 -0.00026 0.00175
O6 -0.00001 -0.00093 0.00419
O7 0.00005 -0.00079 0.00187
O8 0.00249 0.00187 0.00359
O9 -0.16617 -0.46487 -0.07918
O10 -0.00048 -0.00195 0.00013
O11 -0.00012 0.00088 0.00034
O12 -0.00269 0.00427 0.00226
O13 -0.00168 -0.00023 -0.00186
O14 0.07501 0.05775 -0.03569
O15 -0.00022 -0.00141 -0.00033
O16 0.00318 0.00285 -0.00363
O17 -0.00769 -0.00365 0.00252
O18 0.00178 -0.00052 0.00189
O19 0.00191 0.00046 -0.00016
O20 0.00014 0.00276 -0.00214
O21 0.00457 -0.00093 0.00094
O22 -0.00052 -0.00074 -0.00006
O23 0.00073 0.00061 -0.00007
O24 0.04081 0.05565 0.08136
O25 0.00075 -0.00119 0.00194
O26 -0.00056 0.00106 -0.00124
O27 -0.00042 -0.00155 0.00139
O28 -0.00011 0.00026 0.00242
O29 0.00116 -0.00066 -0.00111
O30 -0.00185 0.00037 0.00042
K1 -0.00247 -0.00570 0.00129
Zn1 -0.00268 0.00171 0.00156
Zn2 -0.00072 0.00057 -0.00027
Zn3 0.00541 0.00823 -0.00528
Zn4 -0.00166 -0.00098 -0.00506
Zn5 -0.00131 -0.00073 -0.00077
Zn6 -0.00082 0.00195 0.00061
Cs1 -0.00553 0.00425 0.00477
Cs2 -0.00037 0.00175 -0.00177
Au1 -0.00028 0.00198 -0.00028
Au2 0.00320 -0.00414 0.00075
Au3 0.00009 -0.00119 -0.00177

O9 moved by 0.00569 -0.01388 0.00003
H1 0.00120 0.00136 0.00071
H2 0.00002 -0.00072 0.00096
H3 -0.00181 -0.00004 -0.00036
H4 0.00965 0.00538 -0.01672
H5 0.00044 -0.00017 0.00055
H6 -0.00060 0.00064 0.00006
H7 0.00197 -0.00327 0.00078
H8 0.00132 0.00063 0.00090
H9 0.00033 -0.00035 -0.00092
H10 0.00004 -0.00028 -0.00055
H11 -0.00079 0.00176 -0.00028
H12 0.00360 -0.00146 -0.00050
N1 -0.00028 0.00436 -0.00234
N2 -0.00537 0.00179 0.00222
N3 0.00131 0.00352 -0.00191
N4 0.00037 -0.00235 0.00142
N5 0.00095 -0.00089 -0.00233
N6 -0.06658 -0.37205 -0.04657
O1 0.00250 -0.00022 0.00153
O2 0.00162 -0.00258 -0.00115
O3 0.00119 -0.00200 0.00125
O4 -0.00856 0.00258 0.01827
O5 -0.00527 0.00051 -0.00215
O6 -0.00124 0.00215 -0.00155
O7 0.00026 0.00156 0.00106
O8 0.00334 0.00093 0.00229
O9 0.18518 0.49000 0.08402
O10 -0.00140 0.00219 0.00084
O11 -0.00055 -0.00228 0.00026
O12 -0.00065 -0.00128 0.00011
O13 -0.00133 -0.00142 -0.00049
O14 -0.07755 -0.05762 0.03316
O15 -0.00141 -0.00401 0.00165
O16 0.00544 0.00005 -0.00365
O17 -0.00539 -0.00483 0.00101
O18 0.00076 0.00194 0.00109
O19 0.00272 0.00112 -0.00263
O20 0.00117 -0.00339 0.00017
O21 0.00086 -0.00001 -0.00011
O22 -0.00107 0.00046 0.00051
O23 0.00006 -0.00040 0.00067
O24 -0.04472 -0.05598 -0.07666
O25 0.00052 0.00036 0.00229
O26 -0.00077 -0.00195 -0.00354
O27 -0.00136 -0.00062 -0.00027
O28 -0.00109 -0.00009 0.00132
O29 -0.00210 0.00322 -0.00112
O30 0.00126 -0.00165 -0.00267
K1 0.00305 0.00410 0.00009
Zn1 0.00017 -0.00176 0.00077
Zn2 -0.00059 -0.00057 -0.00078
Zn3 -0.00594 -0.00760 0.00751
Zn4 0.00404 0.00047 0.00484
Zn5 -0.00130 0.00011 0.00262
Zn6 -0.00098 0.00215 0.00274
Cs1 0.00167 -0.00229 -0.00483
Cs2 0.00066 -0.00291 0.00173
Au1 -0.00001 0.00028 -0.00103
Au2 0.00040 0.00183 -0.00245
Au3 0.00059 0.00160 -0.00182

O9 moved by -0.00188 -0.00285 0.01461
H1 0.00095 0.00135 -0.00035
H2 -0.00010 -0.00085 -0.00018
H3 -0.00166 -0.00059 0.00228
H4 0.00308 0.00808 0.00694
H5 0.00068 -0.00017 -0.00002
H6 -0.00033 0.00068 -0.00214
H7 -0.00089 -0.00113 0.00210
H8 0.00205 0.00058 -0.00036
H9 0.00032 -0.00039 -0.00210
H10 -0.00011 -0.00022 -0.00127
H11 -0.00082 0.00092 -0.00038
H12 0.00385 -0.00119 0.00015
N1 0.00045 0.00255 -0.00254
N2 -0.00514 -0.00302 0.00424
N3 0.00293 0.00324 -0.00670
N4 0.00123 0.00048 0.00122
N5 -0.00004 -0.00022 -0.00180
N6 -0.04014 -0.04795 0.18226
O1 0.00306 0.00058 0.00006
O2 0.00176 -0.00311 0.00169
O3 0.00099 -0.00225 0.00303
O4 -0.00873 -0.01142 0.02250
O5 0.00115 0.00050 -0.00268
O6 -0.00002 0.00087 0.00289
O7 -0.00026 -0.00046 0.00238
O8 0.00304 0.00215 0.00443
O9 0.07927 0.06657 -0.21877
O10 -0.00129 0.00065 -0.00029
O11 -0.00044 -0.00115 0.00086
O12 -0.00090 0.00088 -0.00008
O13 -0.00111 -0.00039 -0.00254
O14 -0.06146 -0.10689 -0.01565
O15 -0.00124 -0.00364 0.00125
O16 0.00595 0.00208 -0.00531
O17 -0.00678 -0.00394 0.00315
O18 0.00085 0.00093 0.00223
O19 0.00175 0.00053 0.00043
O20 0.00107 0.00046 -0.00252
O21 0.00258 -0.00032 -0.00007
O22 -0.00173 -0.00052 0.00156
O23 0.00009 -0.00016 0.00172
O24 0.03249 0.09063 0.01587
O25 0.00005 0.00018 0.00377
O26 -0.00088 -0.00047 -0.00158
O27 -0.00084 -0.00094 0.00152
O28 -0.00090 -0.00004 0.00361
O29 -0.00206 0.00220 -0.00173
O30 -0.00123 -0.00045 -0.00098
K1 0.00133 0.00095 0.00203
Zn1 -0.00040 -0.00088 0.00334
Zn2 -0.00045 0.00008 -0.00195
Zn3 0.00199 -0.00260 -0.00476
Zn4 -0.00082 -0.00062 -0.00067
Zn5 -0.00155 -0.00024 -0.00071
Zn6 -0.00069 0.00221 -0.00022
Cs1 -0.00791 0.00293 0.00689
Cs2 -0.00044 -0.00157 0.00060
Au1 -0.00088 0.00179 -0.00091
Au2 -0.00113 0.00275 -0.00389
Au3 0.00037 0.00001 -0.00180

O9 moved by 0.00188 0.00285 -0.01461
H1 0.00097 0.00060 0.00143
H2 0.00054 0.00009 0.00139
H3 -0.00086 -0.00044 -0.00096
H4 -0.00217 -0.00868 -0.00734
H5 0.00033 -0.00012 0.00122
H6 -0.00058 0.00049 0.00069
H7 -0.00133 -0.00019 -0.00165
H8 0.00017 0.00047 0.00161
H9 0.00035 -0.00052 -0.00012
H10 0.00029 -0.00043 0.00025
H11 -0.00058 0.00109 -0.00043
H12 -0.00079 -0.00019 -0.00105
N1 -0.00110 0.00069 0.00015
N2 -0.00047 -0.00141 -0.00139
N3 0.00197 0.00406 -0.00063
N4 -0.00232 -0.00104 0.00239
N5 -0.00025 0.00211 -0.00272
N6 0.04251 0.05204 -0.19019
O1 0.00191 0.00051 0.00189
O2 0.00035 -0.00035 -0.00313
O3 0.00103 -0.00154 -0.00061
O4 0.00729 0.01619 -0.02572
O5 0.00019 -0.00024 0.00228
O6 -0.00122 0.00033 -0.00016
O7 0.00057 0.00120 0.00057
O8 0.00279 0.00066 0.00146
O9 -0.08044 -0.07010 0.21864
O10 -0.00053 -0.00046 0.00125
O11 -0.00023 -0.00023 -0.00025
O12 -0.00246 0.00212 0.00245
O13 -0.00185 -0.00124 0.00015
O14 0.05978 0.10540 0.01192
O15 -0.00038 -0.00177 0.00006
O16 0.00264 0.00081 -0.00195
O17 -0.00629 -0.00454 0.00039
O18 0.00169 0.00049 0.00075
O19 0.00288 0.00105 -0.00321
O20 0.00022 -0.00105 0.00055
O21 0.00297 -0.00060 0.00091
O22 0.00012 0.00024 -0.00112
O23 0.00070 0.00037 -0.00111
O24 -0.03492 -0.09137 -0.00892
O25 0.00121 -0.00102 0.00046
O26 -0.00044 -0.00039 -0.00318
O27 -0.00093 -0.00124 -0.00038
O28 -0.00031 0.00021 0.00014
O29 0.00115 0.00034 -0.00052
O30 0.00060 -0.00081 -0.00126
K1 -0.00079 -0.00263 -0.00065
Zn1 -0.00216 0.00085 -0.00095
Zn2 -0.00087 -0.00007 0.00090
Zn3 -0.00241 0.00339 0.00693
Zn4 0.00311 0.00007 0.00036
Zn5 -0.00106 -0.00040 0.00254
Zn6 -0.00112 0.00188 0.00355
Cs1 0.00402 -0.00081 -0.00705
Cs2 0.00077 0.00038 -0.00065
Au1 0.00058 0.00050 -0.00042
Au2 0.00482 -0.00513 0.00223
Au3 0.00031 0.00040 -0.00178

O10 moved by 0.01500 -0.00001 -0.00003
H1 0.00059 0.00084 0.00086
H2 0.00019 -0.00050 0.00025
H3 -0.00020 -0.00094 -0.00074
H4 -0.00097 -0.00094 -0.00057
H5 0.00082 -0.00016 0.00056
H6 -0.00044 0.00068 -0.00085
H7 -0.00288 0.00182 0.00196
H8 0.00087 0.00048 0.00042
H9 0.00029 -0.00042 -0.00107
H10 -0.00010 -0.00028 -0.00056
H11 -0.00060 0.00119 -0.00060
H12 0.00179 -0.00134 -0.00238
N1 -0.00094 0.00421 -0.00163
N2 -0.00263 -0.00326 0.00333
N3 0.00307 0.00428 -0.00365
N4 -0.00125 0.00091 0.00156
N5 0.25756 -0.13356 0.01114
N6 -0.00250 -0.00257 -0.00195
O1 0.00163 0.00055 0.00254
O2 0.00120 -0.00184 -0.00021
O3 0.00064 -0.00186 0.00093
O4 -0.00004 0.00267 0.00054
O5 0.00135 -0.00305 -0.00371
O6 -0.00044 0.00079 0.00133
O7 0.00013 -0.00015 0.00145
O8 0.00240 0.00169 0.00277
O9 0.00136 -0.00017 -0.00072
O10 -0.30674 0.22369 -0.02208
O11 0.00072 -0.00273 -0.00001
O12 -0.00157 0.00173 0.00102
O13 -0.05294 0.02800 -0.00542
O14 0.00254 0.00086 -0.00319
O15 -0.00116 -0.00430 0.00129
O16 0.00476 0.00235 -0.00474
O17 -0.00728 -0.00434 0.00193
O18 0.00174 0.00010 0.00202
O19 0.00229 0.00048 -0.00135
O20 0.00137 0.00221 -0.00101
O21 0.09820 -0.12127 0.01069
O22 -0.00037 -0.00039 0.00043
O23 0.00061 -0.00048 0.00027
O24 -0.00080 0.00098 0.00314
O25 0.00067 -0.00033 0.00230
O26 -0.00051 -0.00100 -0.00245
O27 -0.00107 -0.00097 0.00032
O28 -0.00011 0.00008 0.00178
O29 -0.00181 0.00201 -0.00019
O30 -0.00046 -0.00067 -0.00102
K1 0.00012 0.00474 0.00051
Zn1 0.00270 -0.00021 0.00174
Zn2 -0.00032 -0.00021 -0.00077
Zn3 -0.00071 -0.00030 0.00076
Zn4 0.00058 0.00007 0.00132
Zn5 -0.00113 -0.00044 0.00073
Zn6 -0.00086 0.00217 0.00177
Cs1 -0.00132 0.00148 0.00075
Cs2 -0.00004 -0.00280 0.00241
Au1 -0.00005 0.00059 -0.00069
Au2 0.00161 -0.00055 -0.00147
Au3 0.00041 0.00040 -0.00173

O10 moved by -0.01500 0.00001 0.00003
H1 0.00133 0.00112 0.00022
H2 0.00025 -0.00028 0.00096
H3 -0.00224 -0.00011 0.00179
H4 0.00192 0.00016 0.00084
H5 0.00020 -0.00013 0.00064
H6 -0.00047 0.00049 -0.00059
H7 0.00062 -0.00310 -0.00141
H8 0.00136 0.00057 0.00082
H9 0.00038 -0.00048 -0.00116
H10 0.00028 -0.00037 -0.00046
H11 -0.00082 0.00084 -0.00022
H12 0.00126 -0.00004 0.00148
N1 0.00028 -0.00096 -0.00077
N2 -0.00301 -0.00118 -0.00044
N3 0.00184 0.00302 -0.00366
N4 0.00015 -0.00148 0.00203
N5 -0.26171 0.14680 -0.01740
N6 0.00353 0.00373 -0.00616
O1 0.00327 0.00053 -0.00042
O2 0.00093 -0.00164 -0.00121
O3 0.00138 -0.00193 0.00148
O4 -0.00180 0.00162 -0.00282
O5 -0.00008 0.00321 0.00316
O6 -0.00082 0.00043 0.00135
O7 0.00018 0.00091 0.00149
O8 0.00343 0.00111 0.00310
O9 -0.00247 -0.00273 -0.00093
O10 0.31214 -0.23849 0.02460
O11 -0.00139 0.00133 0.00063
O12 -0.00178 0.00125 0.00134
O13 0.04992 -0.03117 0.00343
O14 -0.00288 -0.00038 0.00022
O15 -0.00048 -0.00112 0.00003
O16 0.00384 0.00054 -0.00255
O17 -0.00580 -0.00414 0.00161
O18 0.00080 0.00133 0.00097
O19 0.00234 0.00110 -0.00144
O20 -0.00006 -0.00280 -0.00095
O21 -0.09609 0.12544 -0.01014
O22 -0.00123 0.00011 0.00002
O23 0.00016 0.00069 0.00035
O24 -0.00129 -0.00048 0.00337
O25 0.00060 -0.00050 0.00194
O26 -0.00080 0.00011 -0.00232
O27 -0.00071 -0.00119 0.00080
O28 -0.00109 0.00008 0.00198
O29 0.00088 0.00057 -0.00202
O30 -0.00014 -0.00062 -0.00123
K1 0.00041 -0.00627 0.00089
Zn1 -0.00518 0.00011 0.00056
Zn2 -0.00100 0.00019 -0.00031
Zn3 0.00018 0.00097 0.00153
Zn4 0.00174 -0.00059 -0.00155
Zn5 -0.00147 -0.00019 0.00112
Zn6 -0.00095 0.00194 0.00157
Cs1 -0.00216 0.00052 -0.00091
Cs2 0.00021 0.00166 -0.00251
Au1 -0.00022 0.00165 -0.00064
Au2 0.00201 -0.00177 -0.00022
Au3 0.00030 0.00004 -0.00187

O10 moved by -0.00569 0.01388 -0.00003
H1 0.00118 0.00080 0.00039
H2 0.00035 -0.00004 0.00099
H3 -0.00709 0.00144 0.01711
H4 0.00229 0.00036 0.00096
H5 0.00021 -0.00010 0.00100
H6 -0.00051 0.00038 -0.00035
H7 0.00444 -0.00567 -0.00539
H8 0.00111 0.00050 0.00079
H9 0.00049 -0.00054 -0.00094
H10 0.00027 -0.00033 -0.00037
H11 -0.00039 0.00030 0.00081
H12 0.00058 0.00096 0.00261
N1 -0.00002 -0.00459 0.00057
N2 -0.00236 -0.01191 0.00494
N3 0.00218 0.00292 -0.00428
N4 0.00060 -0.00182 0.00213
N5 -0.25193 0.52701 -0.06584
N6 0.00462 0.00674 -0.00774
O1 0.00694 0.00014 -0.00986
O2 0.00105 -0.00154 -0.00133
O3 0.00109 -0.00211 0.00087
O4 -0.00151 0.00096 -0.00330
O5 -0.00372 0.00865 0.01006
O6 -0.00062 -0.00023 0.00132
O7 0.00013 0.00103 0.00136
O8 0.00333 0.00060 0.00343
O9 -0.00250 -0.00449 -0.00098
O10 0.34930 -0.73476 0.10981
O11 -0.00196 0.00383 0.00077
O12 -0.00305 0.00391 0.00132
O13 0.02406 0.13470 -0.04445
O14 -0.00511 -0.00069 0.00136
O15 -0.00010 0.00175 -0.00184
O16 0.00631 0.00392 -0.00584
O17 -0.00593 -0.00408 0.00191
O18 0.00051 0.00135 0.00066
O19 0.00216 0.00122 -0.00124
O20 0.00394 0.00769 -0.00191
O21 -0.12084 0.06950 -0.00708
O22 -0.00122 0.00001 0.00013
O23 0.00055 0.00147 -0.00030
O24 -0.00160 -0.00069 0.00365
O25 0.00103 -0.00036 0.00215
O26 -0.00144 0.00122 -0.00242
O27 -0.00079 -0.00125 0.00119
O28 -0.00082 0.00013 0.00174
O29 0.00217 -0.00267 0.00340
O30 0.00151 0.00099 -0.00034
K1 0.00452 -0.01138 0.00014
Zn1 -0.01060 -0.00479 -0.00816
Zn2 -0.00017 0.00054 -0.00122
Zn3 -0.00038 0.00114 0.00144
Zn4 0.00342 -0.00102 -0.00427
Zn5 -0.00191 -0.00080 0.00087
Zn6 -0.00070 0.00226 0.00205
Cs1 0.00010 0.00606 -0.00050
Cs2 -0.00273 0.00181 -0.00018
Au1 -0.00159 0.00371 0.00009
Au2 0.00199 -0.00183 -0.00011
Au3 -0.00089 -0.00231 -0.00175

O10 moved by 0.00569 -0.01388 0.00003
H1 0.00075 0.00116 0.00070
H2 0.00009 -0.00073 0.00024
H3 0.00444 -0.00240 -0.01552
H4 -0.00132 -0.00113 -0.00067
H5 0.00079 -0.00019 0.00022
H6 -0.00041 0.00078 -0.00106
H7 -0.00659 0.00438 0.00587
H8 0.00111 0.00055 0.00047
H9 0.00018 -0.00037 -0.00127
H10 -0.00009 -0.00032 -0.00065
H11 -0.00102 0.00171 -0.00160
H12 0.00246 -0.00231 -0.00345
N1 -0.00062 0.00775 -0.00293
N2 -0.00330 0.00743 -0.00203
N3 0.00274 0.00440 -0.00296
N4 -0.00168 0.00120 0.00147
N5 0.21768 -0.45807 0.04917
N6 -0.00355 -0.00559 -0.00042
O1 -0.00189 0.00095 0.01160
O2 0.00108 -0.00193 -0.00013
O3 0.00094 -0.00168 0.00151
O4 -0.00034 0.00332 0.00098
O5 0.00500 -0.00859 -0.01068
O6 -0.00063 0.00143 0.00134
O7 0.00019 -0.00024 0.00157
O8 0.00249 0.00216 0.00241
O9 0.00135 0.00160 -0.00065
O10 -0.31388 0.66076 -0.09471
O11 0.00127 -0.00519 -0.00016
O12 -0.00030 -0.00092 0.00103
O13 -0.02624 -0.13130 0.04038
O14 0.00475 0.00116 -0.00430
O15 -0.00153 -0.00715 0.00318
O16 0.00232 -0.00102 -0.00142
O17 -0.00714 -0.00442 0.00161
O18 0.00201 0.00010 0.00230
O19 0.00247 0.00037 -0.00160
O20 -0.00266 -0.00822 -0.00005
O21 0.12213 -0.06799 0.00746
O22 -0.00040 -0.00028 0.00031
O23 0.00022 -0.00125 0.00089
O24 -0.00049 0.00119 0.00288
O25 0.00025 -0.00047 0.00207
O26 0.00012 -0.00209 -0.00238
O27 -0.00100 -0.00092 -0.00007
O28 -0.00039 0.00004 0.00198
O29 -0.00302 0.00521 -0.00549
O30 -0.00208 -0.00224 -0.00192
K1 -0.00387 0.00963 0.00121
Zn1 0.00803 0.00462 0.01044
Zn2 -0.00113 -0.00055 0.00014
Zn3 -0.00016 -0.00047 0.00087
Zn4 -0.00108 0.00048 0.00402
Zn5 -0.00070 0.00016 0.00101
Zn6 -0.00111 0.00184 0.00133
Cs1 -0.00366 -0.00410 0.00020
Cs2 0.00287 -0.00297 0.00008
Au1 0.00128 -0.00140 -0.00140
Au2 0.00164 -0.00051 -0.00156
Au3 0.00157 0.00268 -0.00185

O10 moved by -0.00188 -0.00285 0.01461
H1 0.00091 0.00110 0.00013
H2 0.00003 -0.00065 0.00010
H3 -0.00038 0.00091 -0.00523
H4 0.00055 -0.00049 0.00045
H5 0.00079 -0.00013 -0.00004
H6 -0.00047 0.00076 -0.00162
H7 -0.00034 -0.00081 0.00299
H8 0.00147 0.00050 0.00013
H9 0.00038 -0.00040 -0.00178
H10 0.00000 -0.00014 -0.00090
H11 -0.00089 0.00122 -0.00070
H12 0.00102 -0.00035 0.00014
N1 0.00040 0.00378 -0.00268
N2 -0.00266 -0.00115 0.00165
N3 0.00179 0.00302 -0.00583
N4 -0.00109 0.00152 0.00157
N5 0.00843 -0.12762 0.14880
N6 0.00023 0.00018 -0.00116
O1 0.00167 -0.00017 0.00398
O2 0.00105 -0.00184 0.00035
O3 0.00085 -0.00214 0.00260
O4 -0.00058 0.00206 -0.00131
O5 -0.00098 0.00205 0.00104
O6 -0.00089 0.00078 0.00209
O7 0.00000 -0.00060 0.00194
O8 0.00313 0.00267 0.00370
O9 -0.00044 -0.00139 -0.00163
O10 -0.02916 0.19401 -0.09188
O11 0.00033 -0.00250 0.00046
O12 -0.00123 0.00125 0.00086
O13 0.00527 -0.07799 -0.02183
O14 0.00090 0.00016 -0.00284
O15 -0.00159 -0.00506 0.00218
O16 0.00376 0.00142 -0.00447
O17 -0.00626 -0.00382 0.00231
O18 0.00179 0.00011 0.00242
O19 0.00218 0.00049 -0.00015
O20 0.00070 -0.00038 -0.00190
O21 0.01213 0.01208 -0.04250
O22 -0.00079 -0.00049 0.00057
O23 0.00015 -0.00041 0.00124
O24 -0.00109 -0.00020 0.00166
O25 0.00093 -0.00038 0.00312
O26 -0.00069 -0.00037 -0.00146
O27 -0.00086 -0.00092 0.00157
O28 -0.00058 0.00012 0.00289
O29 0.00192 0.00024 0.00330
O30 -0.00009 -0.00070 -0.00059
K1 -0.00139 0.00104 0.00136
Zn1 -0.00305 -0.00235 0.00094
Zn2 -0.00051 -0.00006 -0.00267
Zn3 -0.00068 0.00028 0.00089
Zn4 0.00152 -0.00029 -0.00150
Zn5 -0.00144 -0.00053 -0.00034
Zn6 -0.00085 0.00214 0.00018
Cs1 -0.00079 -0.00007 0.00247
Cs2 0.00255 0.00003 -0.00074
Au1 0.00049 0.00061 -0.00115
Au2 0.00174 -0.00092 -0.00132
Au3 0.00070 0.00083 -0.00181

O10 moved by 0.00188 0.00285 -0.01461
H1 0.00102 0.00085 0.00096
H2 0.00041 -0.00012 0.00111
H3 -0.00211 -0.00196 0.00644
H4 0.00037 -0.00030 -0.00020
H5 0.00023 -0.00016 0.00124
H6 -0.00045 0.00042 0.00018
H7 -0.00184 -0.00063 -0.00261
H8 0.00075 0.00055 0.00112
H9 0.00029 -0.00051 -0.00043
H10 0.00018 -0.00050 -0.00012
H11 -0.00052 0.00080 -0.00013
H12 0.00205 -0.00106 -0.00108
N1 -0.00106 -0.00049 0.00029
N2 -0.00304 -0.00318 0.00127
N3 0.00307 0.00426 -0.00153
N4 -0.00001 -0.00207 0.00202
N5 -0.00880 0.12986 -0.15141
N6 0.00079 0.00089 -0.00695
O1 0.00326 0.00126 -0.00193
O2 0.00108 -0.00164 -0.00177
O3 0.00117 -0.00166 -0.00018
O4 -0.00126 0.00224 -0.00093
O5 0.00232 -0.00182 -0.00148
O6 -0.00036 0.00044 0.00060
O7 0.00031 0.00135 0.00100
O8 0.00270 0.00016 0.00221
O9 -0.00066 -0.00146 -0.00001
O10 0.02681 -0.19412 0.08977
O11 -0.00099 0.00107 0.00013
O12 -0.00208 0.00169 0.00148
O13 -0.00837 0.07725 0.02065
O14 -0.00124 0.00034 -0.00015
O15 -0.00004 -0.00040 -0.00083
O16 0.00486 0.00146 -0.00282
O17 -0.00679 -0.00466 0.00124
O18 0.00076 0.00131 0.00057
O19 0.00245 0.00109 -0.00261
O20 0.00061 -0.00025 -0.00005
O21 -0.00590 -0.01389 0.04343
O22 -0.00082 0.00021 -0.00012
O23 0.00064 0.00061 -0.00065
O24 -0.00099 0.00072 0.00486
O25 0.00033 -0.00045 0.00111
O26 -0.00063 -0.00052 -0.00330
O27 -0.00091 -0.00124 -0.00044
O28 -0.00063 0.00006 0.00086
O29 -0.00293 0.00239 -0.00572
O30 -0.00051 -0.00059 -0.00167
K1 0.00196 -0.00254 0.00003
Zn1 0.00054 0.00231 0.00146
Zn2 -0.00081 0.00005 0.00161
Zn3 0.00016 0.00038 0.00138
Zn4 0.00081 -0.00023 0.00125
Zn5 -0.00118 -0.00010 0.00218
Zn6 -0.00094 0.00196 0.00315
Cs1 -0.00288 0.00197 -0.00276
Cs2 -0.00233 -0.00120 0.00065
Au1 -0.00076 0.00164 -0.00018
Au2 0.00188 -0.00139 -0.00039
Au3 0.00001 -0.00040 -0.00179

O11 moved by 0.01500 -0.00001 -0.00003
H1 0.02182 0.00574 -0.01195
H2 0.00002 -0.00020 0.00063
H3 -0.00146 -0.00054 0.00115
H4 0.00054 -0.00039 0.00030
H5 0.00130 0.00105 0.00116
H6 -0.00024 0.00031 -0.00109
H7 -0.00106 -0.00072 0.00029
H8 0.00269 -0.00186 0.00140
H9 0.00173 -0.00274 0.00447
H10 -0.00041 -0.00026 -0.00060
H11 -0.00082 0.00113 -0.00019
H12 0.00147 -0.00057 -0.00035
N1 0.20461 -0.11406 -0.05547
N2 -0.00272 -0.00240 0.00023
N3 -0.00319 -0.00138 -0.00965
N4 0.00026 -0.00325 0.00284
N5 -0.00253 0.00292 -0.00228
N6 0.00009 0.00030 -0.00351
O1 0.00263 0.00049 0.00057
O2 0.00058 -0.00139 -0.00034
O3 0.00114 -0.00449 0.00000
O4 -0.00095 0.00204 -0.00138
O5 0.00020 0.00059 -0.00111
O6 -0.00095 0.00071 0.00144
O7 -0.00011 0.00297 0.00167
O8 0.00959 0.00051 0.00789
O9 -0.00043 -0.00116 -0.00086
O10 0.00014 -0.00122 0.00105
O11 -0.21625 0.20242 0.12245
O12 -0.00200 0.00173 0.00204
O13 -0.00091 -0.00144 -0.00151
O14 0.00014 0.00069 -0.00175
O15 -0.04364 -0.01225 0.00783
O16 0.00415 0.00128 -0.00325
O17 -0.00353 -0.00174 0.00231
O18 -0.00007 0.00217 0.00082
O19 0.00229 0.00093 0.00022
O20 0.00071 -0.00045 -0.00043
O21 0.00423 -0.00149 -0.00025
O22 -0.00049 0.00037 0.00031
O23 0.03842 -0.08143 -0.06574
O24 -0.00091 0.00024 0.00290
O25 0.00165 -0.00024 0.00169
O26 -0.00077 -0.00046 -0.00249
O27 -0.00080 -0.00005 -0.00392
O28 -0.01238 -0.00013 0.00451
O29 -0.00036 0.00119 -0.00167
O30 0.00000 -0.00039 -0.00134
K1 0.00255 -0.00054 -0.00067
Zn1 -0.00100 -0.00001 0.00132
Zn2 -0.00137 0.00103 0.00157
Zn3 -0.00055 0.00023 0.00154
Zn4 0.00235 -0.00083 0.00099
Zn5 -0.00387 -0.00178 0.00134
Zn6 -0.00085 0.00482 -0.00008
Cs1 -0.00102 0.00104 -0.00044
Cs2 -0.00171 0.00288 -0.00135
Au1 -0.00017 0.00119 -0.00060
Au2 0.00187 -0.00116 -0.00083
Au3 0.00029 0.00005 -0.00181

O11 moved by -0.01500 0.00001 0.00003
H1 -0.01959 -0.00434 0.01350
H2 0.00041 -0.00057 0.00058
H3 -0.00107 -0.00049 0.00014
H4 0.00040 -0.00039 -0.00003
H5 -0.00028 -0.00134 0.00004
H6 -0.00068 0.00086 -0.00035
H7 -0.00112 -0.00063 0.00015
H8 -0.00058 0.00295 -0.00014
H9 -0.00106 0.00188 -0.00672
H10 0.00059 -0.00039 -0.00042
H11 -0.00059 0.00088 -0.00062
H12 0.00160 -0.00082 -0.00054
N1 -0.20706 0.12573 0.05532
N2 -0.00294 -0.00203 0.00264
N3 0.00806 0.00864 0.00229
N4 -0.00136 0.00257 0.00080
N5 0.00229 -0.00103 -0.00227
N6 0.00094 0.00083 -0.00462
O1 0.00233 0.00059 0.00140
O2 0.00159 -0.00209 -0.00112
O3 0.00086 0.00073 0.00240
O4 -0.00089 0.00225 -0.00090
O5 0.00107 -0.00032 0.00071
O6 -0.00031 0.00051 0.00124
O7 0.00047 -0.00212 0.00130
O8 -0.00364 0.00223 -0.00195
O9 -0.00069 -0.00173 -0.00079
O10 -0.00198 0.00141 -0.00007
O11 0.21672 -0.21381 -0.12624
O12 -0.00136 0.00125 0.00030
O13 -0.00209 -0.00024 -0.00085
O14 -0.00049 -0.00020 -0.00122
O15 0.04259 0.00582 -0.00640
O16 0.00446 0.00162 -0.00400
O17 -0.00952 -0.00672 0.00123
O18 0.00257 -0.00070 0.00215
O19 0.00231 0.00065 -0.00300
O20 0.00060 -0.00013 -0.00152
O21 0.00126 0.00057 0.00108
O22 -0.00108 -0.00063 0.00013
O23 -0.03800 0.08426 0.06857
O24 -0.00118 0.00026 0.00362
O25 -0.00038 -0.00058 0.00253
O26 -0.00056 -0.00042 -0.00231
O27 -0.00098 -0.00215 0.00507
O28 0.01122 0.00074 -0.00126
O29 -0.00057 0.00138 -0.00057
O30 -0.00059 -0.00089 -0.00092
K1 -0.00190 -0.00103 0.00188
Zn1 -0.00154 -0.00004 0.00102
Zn2 0.00006 -0.00105 -0.00262
Zn3 0.00002 0.00043 0.00074
Zn4 -0.00002 0.00032 -0.00125
Zn5 0.00125 0.00116 0.00051
Zn6 -0.00085 -0.00072 0.00346
Cs1 -0.00273 0.00082 0.00008
Cs2 0.00191 -0.00400 0.00121
Au1 -0.00012 0.00108 -0.00073
Au2 0.00175 -0.00117 -0.00085
Au3 0.00041 0.00036 -0.00179

O11 moved by -0.00569 0.01388 -0.00003
H1 -0.01209 -0.02220 0.03937
H2 -0.00012 -0.00161 0.00021
H3 -0.00118 -0.00049 0.00035
H4 0.00031 -0.00048 -0.00003
H5 0.00008 -0.00165 -0.00117
H6 -0.00076 0.00124 -0.00101
H7 -0.00127 -0.00099 0.00060
H8 -0.00870 0.00529 0.00163
H9 -0.00125 0.00319 -0.01139
H10 0.00061 -0.00054 -0.00075
H11 -0.00029 0.00047 -0.00075
H12 0.00180 -0.00092 -0.00051
N1 -0.19137 0.44835 0.05822
N2 -0.00384 0.00404 0.00401
N3 0.00973 0.01066 0.00237
N4 -0.00492 -0.00001 0.00093
N5 0.00577 -0.00408 -0.00191
N6 -0.00038 -0.00167 -0.00319
O1 0.00227 0.00075 0.00126
O2 0.00532 -0.00192 -0.00334
O3 -0.00072 0.00328 0.00302
O4 -0.00096 0.00267 -0.00116
O5 0.00123 -0.00012 -0.00062
O6 -0.00028 0.00034 0.00156
O7 0.00160 -0.00029 0.00149
O8 -0.00474 0.00156 -0.00256
O9 -0.00040 0.00012 -0.00089
O10 -0.00322 0.00438 -0.00095
O11 0.28900 -0.66833 -0.09285
O12 0.00029 -0.00095 0.00085
O13 -0.00169 0.00070 -0.00067
O14 0.00042 0.00115 -0.00242
O15 -0.01715 0.15577 -0.03500
O16 0.00516 0.00020 -0.00473
O17 -0.01082 -0.00844 0.00133
O18 0.00351 0.00046 0.00294
O19 0.00097 0.00023 -0.00313
O20 -0.00015 -0.00335 -0.00216
O21 -0.00124 0.00152 0.00185
O22 0.00033 0.00025 -0.00012
O23 -0.07875 0.04710 0.08497
O24 -0.00076 0.00070 0.00323
O25 -0.00064 -0.00049 0.00296
O26 -0.00095 -0.00075 -0.00490
O27 -0.00123 -0.00312 0.00772
O28 0.01251 0.03342 -0.04683
O29 -0.00074 0.00173 -0.00076
O30 -0.00085 -0.00134 -0.00134
K1 0.00008 0.00482 -0.00130
Zn1 -0.00106 -0.00034 0.00245
Zn2 0.00013 -0.00206 -0.00288
Zn3 0.00002 0.00026 0.00073
Zn4 -0.00086 0.00177 -0.00037
Zn5 0.00201 0.00314 0.00052
Zn6 0.00679 -0.00295 0.00853
Cs1 -0.00505 -0.00070 -0.00093
Cs2 0.00622 -0.00939 0.00012
Au1 -0.00013 0.00092 -0.00079
Au2 0.00185 -0.00182 -0.00002
Au3 0.00052 0.00052 -0.00181

O11 moved by 0.00569 -0.01388 0.00003
H1 0.01425 0.02350 -0.03812
H2 0.00056 0.00083 0.00100
H3 -0.00135 -0.00054 0.00093
H4 0.00063 -0.00031 0.00029
H5 0.00092 0.00135 0.00235
H6 -0.00016 -0.00006 -0.00042
H7 -0.00092 -0.00035 -0.00015
H8 0.01081 -0.00426 -0.00029
H9 0.00191 -0.00403 0.00903
H10 -0.00042 -0.00011 -0.00027
H11 -0.00111 0.00154 -0.00007
H12 0.00127 -0.00048 -0.00039
N1 0.16379 -0.38727 -0.04817
N2 -0.00189 -0.00818 -0.00113
N3 -0.00474 -0.00336 -0.00962
N4 0.00378 -0.00048 0.00263
N5 -0.00590 0.00582 -0.00262
N6 0.00142 0.00279 -0.00495
O1 0.00270 0.00033 0.00072
O2 -0.00317 -0.00156 0.00189
O3 0.00272 -0.00703 -0.00060
O4 -0.00088 0.00163 -0.00111
O5 0.00006 0.00037 0.00023
O6 -0.00097 0.00087 0.00111
O7 -0.00129 0.00097 0.00144
O8 0.01060 0.00119 0.00841
O9 -0.00073 -0.00299 -0.00075
O10 0.00134 -0.00409 0.00189
O11 -0.25989 0.60209 0.07890
O12 -0.00353 0.00383 0.00154
O13 -0.00131 -0.00230 -0.00169
O14 -0.00077 -0.00067 -0.00056
O15 0.01468 -0.15430 0.03526
O16 0.00350 0.00264 -0.00253
O17 -0.00226 -0.00004 0.00219
O18 -0.00093 0.00092 0.00006
O19 0.00363 0.00136 0.00033
O20 0.00145 0.00262 0.00020
O21 0.00666 -0.00241 -0.00104
O22 -0.00195 -0.00054 0.00056
O23 0.07742 -0.04575 -0.08195
O24 -0.00133 -0.00020 0.00329
O25 0.00188 -0.00034 0.00128
O26 -0.00037 -0.00013 0.00012
O27 -0.00056 0.00092 -0.00647
O28 -0.01397 -0.03339 0.05112
O29 -0.00020 0.00084 -0.00148
O30 0.00025 0.00005 -0.00091
K1 0.00052 -0.00637 0.00265
Zn1 -0.00149 0.00029 -0.00009
Zn2 -0.00144 0.00202 0.00179
Zn3 -0.00054 0.00041 0.00154
Zn4 0.00317 -0.00228 0.00008
Zn5 -0.00458 -0.00373 0.00132
Zn6 -0.00854 0.00700 -0.00512
Cs1 0.00130 0.00253 0.00061
Cs2 -0.00586 0.00812 -0.00025
Au1 -0.00016 0.00135 -0.00054
Au2 0.00177 -0.00050 -0.00167
Au3 0.00018 -0.00010 -0.00179

O11 moved by -0.00188 -0.00285 0.01461
H1 -0.00461 0.02800 0.00005
H2 0.00054 0.00019 0.00113
H3 -0.00094 -0.00043 -0.00067
H4 0.00056 -0.00048 -0.00070
H5 -0.00022 -0.00058 0.00119
H6 -0.00062 0.00024 -0.00072
H7 -0.00107 -0.00042 -0.00028
H8 0.00918 -0.00221 -0.00084
H9 0.00036 -0.00116 -0.00365
H10 0.00051 -0.00036 -0.00041
H11 -0.00096 0.00131 -0.00062
H12 0.00143 -0.00078 -0.00074
N1 -0.06237 -0.01691 0.18045
N2 -0.00720 0.00128 0.00189
N3 0.00177 0.00364 -0.00118
N4 0.00119 0.00007 0.00198
N5 0.00022 0.00174 -0.00226
N6 0.00116 0.00102 -0.00656
O1 0.00230 0.00046 0.00198
O2 -0.00251 -0.00225 0.00153
O3 0.00252 -0.00278 0.00183
O4 -0.00082 0.00191 0.00012
O5 0.00060 -0.00045 0.00219
O6 -0.00040 0.00092 0.00183
O7 -0.00041 0.00014 0.00077
O8 0.00382 0.00062 0.00188
O9 -0.00076 -0.00184 -0.00027
O10 -0.00098 -0.00015 0.00086
O11 0.10817 0.04754 -0.20284
O12 0.00185 -0.00043 0.00267
O13 -0.00231 -0.00108 -0.00046
O14 -0.00113 -0.00064 -0.00035
O15 0.02648 -0.09498 -0.02951
O16 0.00525 0.00116 -0.00454
O17 -0.00635 -0.00397 0.00100
O18 0.00066 0.00087 0.00050
O19 0.00364 0.00101 -0.00244
O20 0.00124 -0.00243 -0.00030
O21 0.00255 -0.00016 0.00033
O22 -0.00159 -0.00027 0.00004
O23 -0.05872 0.08314 0.00920
O24 -0.00126 0.00044 0.00496
O25 -0.00003 -0.00050 0.00298
O26 -0.00026 -0.00018 0.00050
O27 -0.00121 -0.00032 0.00288
O28 -0.00670 -0.04105 0.04098
O29 -0.00049 0.00104 0.00021
O30 -0.00027 -0.00050 0.00032
K1 -0.00122 -0.00386 0.00504
Zn1 -0.00151 0.00072 -0.00141
Zn2 -0.00035 -0.00018 -0.00276
Zn3 0.00002 0.00058 -0.00036
Zn4 0.00100 -0.00107 -0.00302
Zn5 0.00002 -0.00059 -0.00075
Zn6 -0.00813 0.00337 -0.00344
Cs1 -0.00214 0.00064 0.00173
Cs2 -0.00147 0.00005 0.00301
Au1 0.00011 0.00093 -0.00092
Au2 0.00158 -0.00025 -0.00215
Au3 0.00025 0.00026 -0.00187

O11 moved by 0.00188 0.00285 -0.01461
H1 0.00594 -0.02609 0.00232
H2 -0.00010 -0.00095 0.00009
H3 -0.00159 -0.00060 0.00196
H4 0.00038 -0.00030 0.00096
H5 0.00124 0.00031 0.00003
H6 -0.00029 0.00092 -0.00070
H7 -0.00111 -0.00092 0.00072
H8 -0.00689 0.00322 0.00207
H9 0.00032 0.00021 0.00156
H10 -0.00033 -0.00029 -0.00061
H11 -0.00045 0.00071 -0.00018
H12 0.00165 -0.00061 -0.00016
N1 0.06266 0.01752 -0.18352
N2 0.00157 -0.00574 0.00098
N3 0.00306 0.00356 -0.00620
N4 -0.00222 -0.00062 0.00162
N5 -0.00047 0.00018 -0.00229
N6 -0.00011 0.00014 -0.00158
O1 0.00266 0.00062 -0.00001
O2 0.00461 -0.00123 -0.00295
O3 -0.00047 -0.00108 0.00056
O4 -0.00102 0.00238 -0.00240
O5 0.00066 0.00072 -0.00259
O6 -0.00087 0.00030 0.00084
O7 0.00070 0.00061 0.00217
O8 0.00208 0.00219 0.00407
O9 -0.00036 -0.00106 -0.00138
O10 -0.00086 0.00033 0.00012
O11 -0.10833 -0.04704 0.20183
O12 -0.00523 0.00343 -0.00035
O13 -0.00069 -0.00060 -0.00190
O14 0.00077 0.00112 -0.00261
O15 -0.02801 0.09020 0.03184
O16 0.00335 0.00173 -0.00272
O17 -0.00665 -0.00445 0.00254
O18 0.00185 0.00055 0.00246
O19 0.00099 0.00058 -0.00033
O20 0.00008 0.00187 -0.00165
O21 0.00294 -0.00077 0.00049
O22 -0.00004 -0.00001 0.00042
O23 0.05826 -0.08151 -0.00912
O24 -0.00084 0.00006 0.00156
O25 0.00131 -0.00033 0.00124
O26 -0.00106 -0.00069 -0.00526
O27 -0.00056 -0.00183 -0.00186
O28 0.00543 0.03973 -0.03615
O29 -0.00043 0.00153 -0.00246
O30 -0.00032 -0.00078 -0.00259
K1 0.00219 0.00243 -0.00419
Zn1 -0.00104 -0.00077 0.00376
Zn2 -0.00098 0.00021 0.00173
Zn3 -0.00054 0.00009 0.00266
Zn4 0.00137 0.00052 0.00278
Zn5 -0.00268 -0.00007 0.00262
Zn6 0.00623 0.00076 0.00671
Cs1 -0.00150 0.00128 -0.00206
Cs2 0.00163 -0.00108 -0.00315
Au1 -0.00040 0.00135 -0.00041
Au2 0.00204 -0.00207 0.00045
Au3 0.00045 0.00015 -0.00172

O12 moved by 0.01500 -0.00001 -0.00003
H1 0.00114 0.00211 -0.00032
H2 0.00038 -0.00030 0.00094
H3 -0.00124 -0.00049 -0.00002
H4 0.00053 0.00193 0.00044
H5 0.00054 -0.00025 0.00085
H6 -0.00045 0.00055 -0.00019
H7 -0.00051 -0.00081 -0.00068
H8 0.00087 0.00046 0.00103
H9 0.00024 -0.00040 -0.00108
H10 0.00000 -0.00026 -0.00006
H11 -0.00099 0.00116 -0.00024
H12 0.00104 -0.00012 -0.00058
N1 0.00754 0.00011 -0.00870
N2 0.31655 -0.16287 -0.13582
N3 0.00065 0.00290 -0.00238
N4 -0.00192 -0.00115 0.00206
N5 -0.00205 0.00241 -0.00195
N6 0.00039 0.00198 -0.00605
O1 0.00245 0.00059 0.00127
O2 0.00078 -0.00128 -0.00151
O3 0.00088 -0.00174 0.00010
O4 -0.00084 0.00040 -0.00172
O5 0.00351 0.00540 -0.00316
O6 -0.00029 0.00061 0.00084
O7 0.00062 0.00113 0.00122
O8 0.00330 0.00133 0.00261
O9 -0.00032 -0.00244 -0.00019
O10 -0.00082 -0.00133 0.00065
O11 -0.00065 0.00123 0.00428
O12 -0.38799 0.26838 0.23642
O13 -0.00050 -0.00114 -0.00053
O14 0.00031 -0.00072 0.00024
O15 -0.00141 -0.00214 0.00553
O16 0.06720 -0.03543 -0.10311
O17 -0.00580 -0.00347 0.00090
O18 0.00163 0.00066 0.00117
O19 0.00319 0.00109 -0.00258
O20 -0.01122 -0.07006 -0.00293
O21 0.00404 -0.00165 0.00034
O22 0.00007 0.00012 -0.00052
O23 -0.00544 0.00029 0.00294
O24 -0.00039 -0.00010 0.00440
O25 0.00080 -0.00072 0.00143
O26 -0.00016 -0.00081 -0.00355
O27 -0.00129 -0.00091 -0.00010
O28 -0.00043 -0.00097 0.00153
O29 -0.00082 0.00103 -0.00034
O30 -0.00043 0.00027 0.00098
K1 -0.00138 -0.00020 0.00056
Zn1 0.00742 -0.00666 -0.00326
Zn2 -0.00035 -0.00038 -0.00004
Zn3 -0.00051 0.00140 0.00069
Zn4 0.00012 -0.00056 0.00229
Zn5 -0.00048 -0.00042 0.00171
Zn6 -0.00137 0.00226 0.00304
Cs1 -0.00047 -0.00146 -0.00040
Cs2 0.00091 0.00214 0.00218
Au1 -0.00004 0.00130 -0.00065
Au2 0.00193 -0.00134 0.00023
Au3 0.00152 -0.00061 -0.00018

O12 moved by -0.01500 0.00001 0.00003
H1 0.00079 -0.00014 0.00139
H2 0.00006 -0.00047 0.00027
H3 -0.00130 -0.00054 0.00132
H4 0.00041 -0.00269 -0.00018
H5 0.00047 -0.00004 0.00035
H6 -0.00047 0.00062 -0.00124
H7 -0.00166 -0.00053 0.00113
H8 0.00136 0.00059 0.00022
H9 0.00043 -0.00051 -0.00115
H10 0.00019 -0.00039 -0.00096
H11 -0.00042 0.00086 -0.00057
H12 0.00203 -0.00127 -0.00032
N1 -0.00817 0.00322 0.00632
N2 -0.33959 0.17913 0.15528
N3 0.00426 0.00440 -0.00495
N4 0.00084 0.00056 0.00154
N5 0.00184 -0.00056 -0.00259
N6 0.00061 -0.00086 -0.00204
O1 0.00252 0.00050 0.00071
O2 0.00134 -0.00220 0.00009
O3 0.00114 -0.00205 0.00231
O4 -0.00100 0.00388 -0.00057
O5 -0.00217 -0.00506 0.00268
O6 -0.00096 0.00061 0.00184
O7 -0.00030 -0.00036 0.00173
O8 0.00253 0.00147 0.00328
O9 -0.00079 -0.00042 -0.00146
O10 -0.00103 0.00156 0.00032
O11 -0.00002 -0.00266 -0.00367
O12 0.40137 -0.28853 -0.25432
O13 -0.00249 -0.00052 -0.00184
O14 -0.00064 0.00122 -0.00323
O15 -0.00021 -0.00330 -0.00414
O16 -0.05965 0.04003 0.09925
O17 -0.00728 -0.00502 0.00264
O18 0.00090 0.00077 0.00181
O19 0.00143 0.00049 -0.00020
O20 0.01365 0.07003 0.00111
O21 0.00143 0.00074 0.00049
O22 -0.00168 -0.00039 0.00097
O23 0.00622 -0.00009 -0.00234
O24 -0.00168 0.00059 0.00210
O25 0.00046 -0.00011 0.00281
O26 -0.00116 -0.00007 -0.00122
O27 -0.00049 -0.00126 0.00124
O28 -0.00078 0.00113 0.00222
O29 -0.00012 0.00153 -0.00189
O30 -0.00016 -0.00155 -0.00321
K1 0.00244 -0.00135 0.00097
Zn1 -0.00988 0.00666 0.00558
Zn2 -0.00096 0.00037 -0.00102
Zn3 -0.00002 -0.00071 0.00158
Zn4 0.00220 0.00003 -0.00254
Zn5 -0.00211 -0.00020 0.00012
Zn6 -0.00044 0.00184 0.00029
Cs1 -0.00323 0.00337 0.00011
Cs2 -0.00068 -0.00333 -0.00231
Au1 -0.00024 0.00096 -0.00068
Au2 0.00170 -0.00097 -0.00191
Au3 -0.00087 0.00101 -0.00345

O12 moved by -0.00569 0.01388 -0.00003
H1 0.00088 0.00008 0.00132
H2 0.00006 -0.00056 0.00034
H3 -0.00214 -0.00080 0.00143
H4 0.00090 -0.00357 -0.00018
H5 0.00034 -0.00010 0.00033
H6 -0.00047 0.00062 -0.00100
H7 -0.00124 -0.00095 0.00049
H8 0.00151 0.00066 0.00028
H9 0.00035 -0.00047 -0.00111
H10 0.00024 -0.00041 -0.00088
H11 -0.00080 0.00084 -0.00049
H12 0.00251 -0.00165 -0.00022
N1 -0.00671 0.00576 0.00459
N2 -0.30507 0.39793 0.16033
N3 0.00383 0.00401 -0.00493
N4 0.00063 -0.00007 0.00160
N5 0.00037 -0.00361 -0.00186
N6 0.00144 -0.00298 -0.00382
O1 0.00315 0.00136 0.00091
O2 0.00123 -0.00231 -0.00010
O3 0.00137 -0.00180 0.00229
O4 -0.00134 0.00476 -0.00090
O5 0.00308 -0.00232 -0.00107
O6 -0.00086 0.00085 0.00139
O7 -0.00018 0.00001 0.00160
O8 0.00276 0.00165 0.00347
O9 -0.00185 0.00122 -0.00136
O10 -0.00073 0.00318 0.00074
O11 0.00000 -0.00372 -0.00346
O12 0.42416 -0.51391 -0.24531
O13 -0.00111 0.00095 -0.00242
O14 -0.00018 0.00183 -0.00320
O15 -0.00037 -0.00385 -0.00158
O16 -0.03340 -0.02805 0.05380
O17 -0.00704 -0.00488 0.00238
O18 0.00092 0.00106 0.00165
O19 0.00162 0.00045 -0.00020
O20 -0.07547 0.14608 0.02381
O21 0.00229 0.00143 0.00049
O22 -0.00158 -0.00019 0.00080
O23 0.00500 -0.00067 -0.00134
O24 -0.00204 0.00185 0.00327
O25 0.00026 0.00002 0.00242
O26 -0.00042 -0.00061 -0.00169
O27 -0.00056 -0.00122 0.00062
O28 -0.00093 0.00102 0.00221
O29 0.00000 0.00298 -0.00338
O30 -0.00181 -0.00359 -0.00540
K1 0.00502 0.00014 0.00158
Zn1 -0.01268 0.00214 0.01620
Zn2 -0.00113 0.00008 -0.00017
Zn3 0.00028 -0.00128 0.00280
Zn4 0.00122 0.00062 -0.00003
Zn5 -0.00168 0.00033 0.00092
Zn6 -0.00089 0.00152 0.00030
Cs1 -0.00409 0.00054 0.00201
Cs2 -0.00015 -0.00363 -0.00466
Au1 -0.00007 0.00034 -0.00100
Au2 0.00184 -0.00113 -0.00172
Au3 -0.00030 0.00204 -0.00294

O12 moved by 0.00569 -0.01388 0.00003
H1 0.00104 0.00186 -0.00022
H2 0.00038 -0.00021 0.00087
H3 -0.00039 -0.00024 -0.00012
H4 0.00002 0.00277 0.00045
H5 0.00067 -0.00019 0.00087
H6 -0.00045 0.00055 -0.00043
H7 -0.00095 -0.00038 -0.00003
H8 0.00072 0.00039 0.00097
H9 0.00032 -0.00044 -0.00111
H10 -0.00006 -0.00024 -0.00014
H11 -0.00061 0.00117 -0.00032
H12 0.00056 0.00025 -0.00067
N1 0.00606 -0.00260 -0.00688
N2 0.26442 -0.37164 -0.13189
N3 0.00107 0.00328 -0.00241
N4 -0.00170 -0.00050 0.00200
N5 -0.00062 0.00541 -0.00268
N6 -0.00031 0.00417 -0.00431
O1 0.00182 -0.00026 0.00105
O2 0.00090 -0.00117 -0.00133
O3 0.00066 -0.00199 0.00013
O4 -0.00049 -0.00047 -0.00140
O5 -0.00190 0.00249 0.00072
O6 -0.00040 0.00036 0.00129
O7 0.00049 0.00073 0.00133
O8 0.00307 0.00116 0.00242
O9 0.00068 -0.00412 -0.00030
O10 -0.00110 -0.00293 0.00023
O11 -0.00067 0.00236 0.00407
O12 -0.38879 0.47992 0.22028
O13 -0.00188 -0.00258 0.00004
O14 -0.00019 -0.00136 0.00023
O15 -0.00128 -0.00155 0.00280
O16 0.04251 0.02978 -0.06102
O17 -0.00603 -0.00360 0.00116
O18 0.00161 0.00036 0.00133
O19 0.00301 0.00113 -0.00258
O20 0.07273 -0.13947 -0.02406
O21 0.00319 -0.00231 0.00035
O22 -0.00004 -0.00009 -0.00034
O23 -0.00420 0.00089 0.00190
O24 -0.00009 -0.00135 0.00322
O25 0.00100 -0.00086 0.00181
O26 -0.00090 -0.00026 -0.00307
O27 -0.00121 -0.00095 0.00051
O28 -0.00027 -0.00084 0.00153
O29 -0.00091 -0.00042 0.00110
O30 0.00124 0.00226 0.00313
K1 -0.00429 -0.00176 -0.00018
Zn1 0.00990 -0.00176 -0.01377
Zn2 -0.00019 -0.00008 -0.00088
Zn3 -0.00081 0.00196 -0.00047
Zn4 0.00114 -0.00115 -0.00027
Zn5 -0.00093 -0.00096 0.00092
Zn6 -0.00092 0.00257 0.00303
Cs1 0.00041 0.00133 -0.00233
Cs2 0.00037 0.00247 0.00443
Au1 -0.00022 0.00192 -0.00033
Au2 0.00178 -0.00119 0.00005
Au3 0.00099 -0.00163 -0.00065

O12 moved by -0.00188 -0.00285 0.01461
H1 0.00100 0.00182 -0.00062
H2 0.00001 -0.00062 -0.00001
H3 -0.00185 -0.00057 0.00217
H4 0.00064 -0.00198 0.00030
H5 0.00067 -0.00026 0.00011
H6 -0.00053 0.00070 -0.00167
H7 -0.00175 -0.00065 0.00140
H8 0.00187 0.00062 -0.00013
H9 0.00038 -0.00038 -0.00242
H10 -0.00003 -0.00043 -0.00109
H11 -0.00115 0.00083 -0.00025
H12 0.00174 -0.00079 -0.00022
N1 -0.00229 0.00032 -0.00172
N2 -0.15481 0.04718 0.23616
N3 0.00445 0.00384 -0.00689
N4 0.00028 -0.00027 0.00165
N5 0.00109 0.00143 -0.00290
N6 -0.00122 -0.00148 0.00029
O1 0.00347 0.00180 0.00053
O2 0.00089 -0.00205 0.00082
O3 0.00095 -0.00187 0.00250
O4 -0.00091 0.00306 -0.00111
O5 -0.00309 -0.00302 0.00006
O6 -0.00071 0.00064 0.00208
O7 0.00002 0.00016 0.00206
O8 0.00283 0.00186 0.00440
O9 0.00022 -0.00042 -0.00177
O10 -0.00115 -0.00015 0.00008
O11 0.00052 -0.00048 0.00190
O12 0.23826 -0.10384 -0.25277
O13 -0.00217 -0.00146 -0.00223
O14 0.00017 0.00223 -0.00446
O15 -0.00039 -0.00206 0.00077
O16 -0.10453 0.05889 0.06192
O17 -0.00743 -0.00489 0.00311
O18 0.00093 0.00097 0.00208
O19 0.00127 0.00024 0.00111
O20 0.02291 -0.00688 -0.05042
O21 0.00208 -0.00043 0.00025
O22 -0.00121 -0.00025 0.00098
O23 0.00168 0.00028 0.00193
O24 -0.00112 0.00007 0.00068
O25 0.00048 -0.00056 0.00356
O26 -0.00009 -0.00022 -0.00138
O27 -0.00097 -0.00119 0.00214
O28 -0.00084 -0.00037 0.00357
O29 -0.00052 0.00075 -0.00126
O30 0.00065 -0.00305 0.00026
K1 0.00281 -0.00079 0.00271
Zn1 -0.00221 0.00912 0.00088
Zn2 -0.00062 0.00012 -0.00176
Zn3 -0.00119 0.00084 0.00137
Zn4 0.00162 0.00004 -0.00180
Zn5 -0.00101 -0.00003 -0.00186
Zn6 -0.00122 0.00210 -0.00054
Cs1 -0.00166 0.00469 -0.00053
Cs2 -0.00045 -0.00336 -0.00133
Au1 0.00009 0.00042 -0.00098
Au2 0.00183 -0.00076 -0.00131
Au3 0.00128 0.00058 -0.00034

O12 moved by 0.00188 0.00285 -0.01461
H1 0.00093 0.00013 0.00172
H2 0.00043 -0.00015 0.00123
H3 -0.00067 -0.00045 -0.00090
H4 0.00030 0.00125 -0.00004
H5 0.00034 -0.00002 0.00110
H6 -0.00039 0.00046 0.00025
H7 -0.00041 -0.00070 -0.00097
H8 0.00034 0.00043 0.00139
H9 0.00029 -0.00052 0.00021
H10 0.00022 -0.00022 0.00008
H11 -0.00025 0.00119 -0.00056
H12 0.00133 -0.00059 -0.00068
N1 0.00163 0.00292 -0.00066
N2 0.14195 -0.04496 -0.23065
N3 0.00044 0.00347 -0.00039
N4 -0.00137 -0.00032 0.00195
N5 -0.00128 0.00048 -0.00165
N6 0.00219 0.00258 -0.00841
O1 0.00148 -0.00074 0.00144
O2 0.00125 -0.00143 -0.00226
O3 0.00107 -0.00192 -0.00012
O4 -0.00092 0.00119 -0.00118
O5 0.00446 0.00336 -0.00046
O6 -0.00055 0.00057 0.00060
O7 0.00029 0.00061 0.00087
O8 0.00300 0.00092 0.00147
O9 -0.00131 -0.00244 0.00013
O10 -0.00071 0.00035 0.00089
O11 -0.00118 -0.00092 -0.00127
O12 -0.23112 0.09943 0.25124
O13 -0.00084 -0.00022 -0.00011
O14 -0.00051 -0.00173 0.00149
O15 -0.00123 -0.00333 0.00057
O16 0.10909 -0.05403 -0.06776
O17 -0.00563 -0.00360 0.00042
O18 0.00160 0.00045 0.00090
O19 0.00336 0.00134 -0.00391
O20 -0.02093 0.00511 0.04841
O21 0.00338 -0.00051 0.00058
O22 -0.00040 -0.00002 -0.00054
O23 -0.00089 -0.00007 -0.00133
O24 -0.00095 0.00043 0.00585
O25 0.00079 -0.00027 0.00065
O26 -0.00124 -0.00066 -0.00341
O27 -0.00081 -0.00098 -0.00102
O28 -0.00037 0.00054 0.00015
O29 -0.00041 0.00181 -0.00096
O30 -0.00129 0.00186 -0.00257
K1 -0.00224 -0.00082 -0.00136
Zn1 -0.00024 -0.00932 0.00130
Zn2 -0.00070 -0.00013 0.00071
Zn3 0.00068 -0.00017 0.00090
Zn4 0.00071 -0.00057 0.00155
Zn5 -0.00161 -0.00060 0.00374
Zn6 -0.00058 0.00200 0.00391
Cs1 -0.00205 -0.00278 0.00024
Cs2 0.00067 0.00221 0.00124
Au1 -0.00038 0.00186 -0.00034
Au2 0.00179 -0.00157 -0.00036
Au3 -0.00057 -0.00018 -0.00324

O13 moved by 0.01500 -0.00001 -0.00003
H1 0.00049 0.00030 0.00155
H2 0.00035 -0.00022 0.00049
H3 -0.00263 -0.00235 0.02175
H4 -0.00107 -0.00040 -0.00112
H5 0.00065 -0.00009 0.00110
H6 -0.00045 0.00050 -0.00025
H7 -0.00005 -0.00087 -0.00097
H8 0.00045 0.00039 0.00064
H9 0.00040 -0.00049 -0.00048
H10 -0.00005 -0.00029 -0.00034
H11 0.00067 0.00035 -0.00018
H12 0.00170 -0.00100 -0.00248
N1 -0.00185 0.00131 0.00027
N2 -0.00515 -0.00653 0.00558
N3 0.00330 0.00444 -0.00298
N4 -0.00047 0.00020 0.00176
N5 0.25625 0.09811 -0.04028
N6 -0.00032 -0.00261 -0.00602
O1 0.00630 0.00302 -0.02456
O2 0.00141 -0.00174 -0.00084
O3 0.00043 -0.00195 -0.00023
O4 0.00029 0.00204 0.00102
O5 0.00007 0.00049 0.00207
O6 0.00014 -0.00027 0.00110
O7 0.00003 0.00010 0.00112
O8 0.00223 0.00092 0.00271
O9 0.00252 -0.00039 0.00016
O10 -0.05201 0.00700 0.00196
O11 0.00026 -0.00065 -0.00045
O12 -0.00066 0.00230 0.00078
O13 -0.34210 -0.19247 0.07695
O14 -0.00029 0.00117 -0.00170
O15 -0.00036 -0.00218 -0.00026
O16 0.00712 0.00391 -0.00519
O17 -0.00736 -0.00453 0.00184
O18 0.00129 0.00031 0.00141
O19 0.00227 0.00073 -0.00183
O20 0.00105 0.00277 -0.00206
O21 0.12671 0.09189 -0.04110
O22 -0.00056 -0.00053 0.00048
O23 0.00148 0.00023 -0.00125
O24 -0.00131 0.00155 0.00516
O25 0.00080 -0.00019 0.00197
O26 -0.00164 0.00027 -0.00254
O27 -0.00105 -0.00120 0.00023
O28 0.00013 0.00042 0.00102
O29 -0.00182 0.00061 0.00125
O30 0.00093 0.00128 -0.00078
K1 0.00844 -0.00283 -0.00084
Zn1 -0.00248 -0.00208 -0.00191
Zn2 0.00033 0.00046 -0.00053
Zn3 -0.00061 -0.00054 0.00018
Zn4 0.00204 -0.00010 -0.00133
Zn5 -0.00163 -0.00086 0.00138
Zn6 -0.00039 0.00209 0.00288
Cs1 0.00024 0.00068 0.00281
Cs2 -0.00139 -0.00302 0.00312
Au1 -0.00286 0.00437 0.00067
Au2 0.00147 -0.00046 -0.00137
Au3 -0.00170 -0.00340 -0.00151

O13 moved by -0.01500 0.00001 0.00003
H1 0.00143 0.00164 -0.00046
H2 0.00010 -0.00055 0.00072
H3 0.00026 0.00149 -0.01997
H4 0.00201 -0.00039 0.00140
H5 0.00036 -0.00020 0.00011
H6 -0.00047 0.00067 -0.00118
H7 -0.00209 -0.00049 0.00137
H8 0.00177 0.00066 0.00061
H9 0.00027 -0.00042 -0.00173
H10 0.00023 -0.00035 -0.00068
H11 -0.00206 0.00167 -0.00065
H12 0.00134 -0.00040 0.00159
N1 0.00117 0.00190 -0.00262
N2 -0.00056 0.00212 -0.00262
N3 0.00162 0.00288 -0.00430
N4 -0.00060 -0.00077 0.00184
N5 -0.26663 -0.11144 0.04059
N6 0.00139 0.00384 -0.00211
O1 -0.00144 -0.00195 0.02620
O2 0.00072 -0.00173 -0.00059
O3 0.00159 -0.00184 0.00263
O4 -0.00212 0.00226 -0.00330
O5 0.00119 -0.00022 -0.00241
O6 -0.00139 0.00147 0.00158
O7 0.00027 0.00064 0.00181
O8 0.00358 0.00187 0.00314
O9 -0.00365 -0.00254 -0.00182
O10 0.05086 -0.00516 -0.00138
O11 -0.00092 -0.00072 0.00105
O12 -0.00265 0.00065 0.00156
O13 0.35379 0.20849 -0.08630
O14 -0.00010 -0.00072 -0.00124
O15 -0.00125 -0.00321 0.00156
O16 0.00155 -0.00099 -0.00211
O17 -0.00572 -0.00396 0.00169
O18 0.00124 0.00112 0.00157
O19 0.00236 0.00085 -0.00097
O20 0.00028 -0.00334 0.00009
O21 -0.12654 -0.09734 0.04395
O22 -0.00106 0.00024 -0.00002
O23 -0.00067 -0.00002 0.00183
O24 -0.00078 -0.00106 0.00133
O25 0.00047 -0.00064 0.00226
O26 0.00030 -0.00114 -0.00222
O27 -0.00073 -0.00097 0.00091
O28 -0.00132 -0.00024 0.00273
O29 0.00091 0.00197 -0.00345
O30 -0.00150 -0.00254 -0.00148
K1 -0.00809 0.00151 0.00230
Zn1 -0.00014 0.00199 0.00421
Zn2 -0.00163 -0.00046 -0.00055
Zn3 0.00008 0.00120 0.00212
Zn4 0.00032 -0.00042 0.00103
Zn5 -0.00098 0.00022 0.00048
Zn6 -0.00141 0.00200 0.00046
Cs1 -0.00366 0.00115 -0.00286
Cs2 0.00159 0.00190 -0.00327
Au1 0.00255 -0.00209 -0.00200
Au2 0.00215 -0.00187 -0.00032
Au3 0.00238 0.00379 -0.00208

O13 moved by -0.00569 0.01388 -0.00003
H1 0.00098 0.00094 0.00090
H2 0.00025 -0.00017 0.00089
H3 -0.00522 0.00736 0.01718
H4 0.00026 -0.00017 -0.00036
H5 0.00039 -0.00010 0.00096
H6 -0.00045 0.00043 -0.00029
H7 0.00093 -0.00271 -0.00226
H8 0.00083 0.00051 0.00093
H9 0.00038 -0.00049 -0.00074
H10 0.00012 -0.00039 -0.00032
H11 -0.00053 0.00058 0.00085
H12 0.00182 -0.00001 -0.00062
N1 -0.00045 -0.00041 -0.00072
N2 -0.00364 -0.00877 0.00488
N3 0.00193 0.00323 -0.00426
N4 -0.00035 -0.00139 0.00197
N5 -0.00279 0.26703 -0.03715
N6 0.00056 -0.00117 -0.00594
O1 0.00704 -0.00409 -0.00943
O2 0.00127 -0.00176 -0.00130
O3 0.00092 -0.00206 0.00035
O4 -0.00056 0.00176 -0.00050
O5 -0.00095 0.00271 0.00207
O6 -0.00026 0.00008 0.00116
O7 0.00025 0.00097 0.00128
O8 0.00308 0.00092 0.00385
O9 0.00020 -0.00044 -0.00027
O10 0.04474 0.13913 -0.04113
O11 -0.00111 0.00054 0.00054
O12 -0.00233 0.00280 0.00101
O13 -0.04972 -0.36597 0.06664
O14 -0.00098 0.00130 -0.00100
O15 -0.00094 -0.00099 0.00029
O16 0.00682 0.00385 -0.00485
O17 -0.00623 -0.00436 0.00185
O18 0.00100 0.00103 0.00094
O19 0.00222 0.00109 -0.00125
O20 0.00174 0.00440 -0.00187
O21 0.01673 -0.05177 0.00487
O22 -0.00068 0.00011 0.00003
O23 0.00071 0.00058 -0.00037
O24 -0.00108 0.00093 0.00439
O25 0.00075 -0.00023 0.00193
O26 -0.00102 0.00020 -0.00312
O27 -0.00094 -0.00110 0.00039
O28 -0.00068 0.00003 0.00109
O29 -0.00054 -0.00051 0.00044
O30 0.00060 0.00056 -0.00091
K1 -0.00374 0.00253 0.00130
Zn1 -0.00406 -0.00274 -0.00360
Zn2 -0.00032 0.00028 -0.00048
Zn3 -0.00037 0.00004 0.00082
Zn4 0.00205 -0.00091 -0.00107
Zn5 -0.00171 -0.00060 0.00122
Zn6 -0.00054 0.00235 0.00272
Cs1 -0.00434 0.00589 -0.00309
Cs2 -0.00195 -0.00145 0.00176
Au1 -0.00134 0.00320 -0.00041
Au2 0.00181 -0.00102 -0.00077
Au3 -0.00058 -0.00162 -0.00137

O13 moved by 0.00569 -0.01388 0.00003
H1 0.00095 0.00103 0.00019
H2 0.00019 -0.00061 0.00033
H3 0.00255 -0.00779 -0.01606
H4 0.00067 -0.00062 0.00061
H5 0.00063 -0.00019 0.00024
H6 -0.00047 0.00074 -0.00114
H7 -0.00313 0.00136 0.00273
H8 0.00139 0.00054 0.00033
H9 0.00029 -0.00042 -0.00148
H10 0.00006 -0.00026 -0.00069
H11 -0.00089 0.00144 -0.00164
H12 0.00125 -0.00138 -0.00030
N1 -0.00019 0.00372 -0.00172
N2 -0.00207 0.00439 -0.00194
N3 0.00296 0.00407 -0.00305
N4 -0.00075 0.00079 0.00163
N5 -0.00660 -0.27679 0.03667
N6 0.00044 0.00219 -0.00219
O1 -0.00209 0.00496 0.01165
O2 0.00087 -0.00173 -0.00014
O3 0.00110 -0.00173 0.00205
O4 -0.00128 0.00253 -0.00175
O5 0.00224 -0.00244 -0.00252
O6 -0.00099 0.00113 0.00152
O7 0.00007 -0.00020 0.00166
O8 0.00275 0.00188 0.00203
O9 -0.00128 -0.00238 -0.00136
O10 -0.04909 -0.14473 0.04418
O11 0.00044 -0.00198 0.00008
O12 -0.00099 0.00014 0.00132
O13 0.05786 0.37977 -0.07505
O14 0.00066 -0.00077 -0.00199
O15 -0.00071 -0.00445 0.00108
O16 0.00185 -0.00094 -0.00241
O17 -0.00683 -0.00413 0.00168
O18 0.00154 0.00041 0.00204
O19 0.00240 0.00049 -0.00155
O20 -0.00045 -0.00501 -0.00011
O21 -0.01007 0.05189 -0.00450
O22 -0.00092 -0.00038 0.00041
O23 0.00006 -0.00038 0.00099
O24 -0.00100 -0.00040 0.00215
O25 0.00052 -0.00060 0.00229
O26 -0.00029 -0.00109 -0.00166
O27 -0.00084 -0.00107 0.00073
O28 -0.00053 0.00013 0.00265
O29 -0.00039 0.00311 -0.00266
O30 -0.00120 -0.00184 -0.00136
K1 0.00372 -0.00358 0.00020
Zn1 0.00154 0.00267 0.00602
Zn2 -0.00099 -0.00029 -0.00058
Zn3 -0.00015 0.00061 0.00146
Zn4 0.00028 0.00038 0.00082
Zn5 -0.00090 -0.00003 0.00064
Zn6 -0.00126 0.00176 0.00063
Cs1 0.00068 -0.00397 0.00285
Cs2 0.00221 0.00026 -0.00189
Au1 0.00106 -0.00094 -0.00095
Au2 0.00181 -0.00130 -0.00092
Au3 0.00128 0.00206 -0.00222

O13 moved by -0.00188 -0.00285 0.01461
H1 0.00109 0.00156 -0.00077
H2 0.00009 -0.00056 -0.00010
H3 0.01001 0.00860 -0.02981
H4 0.00141 -0.00076 0.00191
H5 0.00088 -0.00018 -0.00037
H6 -0.00042 0.00083 -0.00224
H7 -0.00281 -0.00012 0.00263
H8 0.00185 0.00053 -0.00025
H9 0.00025 -0.00044 -0.00229
H10 -0.00002 -0.00034 -0.00103
H11 -0.00255 0.00285 -0.00185
H12 0.00049 -0.00145 0.00082
N1 0.00128 0.00162 -0.00283
N2 -0.00372 0.00186 0.00068
N3 0.00197 0.00183 -0.00905
N4 0.00035 0.00054 0.00147
N5 -0.09292 -0.12572 0.16044
N6 0.00050 0.00389 0.00139
O1 -0.01711 -0.00576 0.05954
O2 0.00084 -0.00220 0.00112
O3 0.00146 -0.00213 0.00373
O4 -0.00171 0.00272 -0.00324
O5 0.00206 -0.00094 -0.00422
O6 -0.00215 0.00264 0.00235
O7 -0.00013 -0.00032 0.00233
O8 0.00350 0.00242 0.00612
O9 -0.00257 -0.00308 -0.00287
O10 -0.00451 -0.07710 -0.02258
O11 -0.00061 -0.00056 0.00115
O12 -0.00109 0.00001 0.00011
O13 0.16208 0.22786 -0.14708
O14 0.00095 -0.00050 -0.00303
O15 -0.00117 -0.00347 0.00134
O16 0.00371 0.00043 -0.00349
O17 -0.00618 -0.00372 0.00310
O18 0.00105 0.00066 0.00245
O19 0.00148 0.00062 0.00179
O20 0.00003 -0.00317 -0.00123
O21 -0.06295 -0.02821 -0.02656
O22 -0.00143 -0.00054 0.00095
O23 -0.00058 0.00017 0.00227
O24 -0.00082 -0.00128 -0.00067
O25 0.00070 -0.00036 0.00315
O26 0.00073 -0.00217 -0.00092
O27 -0.00053 -0.00060 0.00161
O28 -0.00062 -0.00029 0.00402
O29 0.00184 0.00513 -0.00363
O30 -0.00224 -0.00370 -0.00161
K1 -0.00232 -0.00053 0.00318
Zn1 0.00091 0.00182 0.00807
Zn2 -0.00220 -0.00123 -0.00209
Zn3 -0.00014 0.00088 0.00221
Zn4 -0.00025 -0.00009 0.00148
Zn5 -0.00139 -0.00019 -0.00127
Zn6 -0.00121 0.00298 -0.00164
Cs1 0.00150 -0.00220 0.00414
Cs2 0.00160 0.00122 -0.00323
Au1 0.00522 -0.00612 -0.00301
Au2 0.00190 -0.00146 -0.00104
Au3 0.00457 0.00787 -0.00148

O13 moved by 0.00188 0.00285 -0.01461
H1 0.00083 0.00038 0.00188
H2 0.00035 -0.00020 0.00133
H3 -0.01277 -0.01028 0.03151
H4 -0.00047 -0.00002 -0.00167
H5 0.00013 -0.00010 0.00159
H6 -0.00050 0.00033 0.00084
H7 0.00063 -0.00123 -0.00222
H8 0.00036 0.00052 0.00151
H9 0.00042 -0.00046 0.00010
H10 0.00020 -0.00031 0.00002
H11 0.00117 -0.00086 0.00106
H12 0.00260 0.00007 -0.00171
N1 -0.00197 0.00162 0.00047
N2 -0.00197 -0.00627 0.00224
N3 0.00293 0.00548 0.00180
N4 -0.00144 -0.00113 0.00214
N5 0.08704 0.11939 -0.16454
N6 0.00054 -0.00281 -0.00961
O1 0.02284 0.00722 -0.06020
O2 0.00129 -0.00128 -0.00258
O3 0.00055 -0.00166 -0.00137
O4 -0.00013 0.00156 0.00098
O5 -0.00078 0.00119 0.00385
O6 0.00092 -0.00148 0.00031
O7 0.00045 0.00109 0.00059
O8 0.00231 0.00035 -0.00024
O9 0.00147 0.00022 0.00125
O10 0.00267 0.07663 0.02228
O11 -0.00005 -0.00084 -0.00057
O12 -0.00223 0.00296 0.00225
O13 -0.15978 -0.22024 0.14899
O14 -0.00132 0.00098 0.00010
O15 -0.00044 -0.00192 -0.00004
O16 0.00493 0.00247 -0.00378
O17 -0.00689 -0.00477 0.00042
O18 0.00149 0.00077 0.00051
O19 0.00316 0.00097 -0.00462
O20 0.00128 0.00258 -0.00071
O21 0.06806 0.02728 0.02607
O22 -0.00017 0.00027 -0.00051
O23 0.00138 0.00004 -0.00171
O24 -0.00128 0.00180 0.00725
O25 0.00057 -0.00047 0.00105
O26 -0.00207 0.00132 -0.00387
O27 -0.00125 -0.00158 -0.00050
O28 -0.00058 0.00046 -0.00032
O29 -0.00280 -0.00261 0.00135
O30 0.00168 0.00247 -0.00064
K1 0.00297 -0.00106 -0.00184
Zn1 -0.00347 -0.00186 -0.00577
Zn2 0.00090 0.00124 0.00107
Zn3 -0.00038 -0.00021 0.00007
Zn4 0.00260 -0.00044 -0.00176
Zn5 -0.00122 -0.00045 0.00316
Zn6 -0.00058 0.00111 0.00504
Cs1 -0.00495 0.00408 -0.00430
Cs2 -0.00140 -0.00239 0.00313
Au1 -0.00559 0.00853 0.00170
Au2 0.00172 -0.00086 -0.00064
Au3 -0.00394 -0.00759 -0.00215

O14 moved by 0.01500 -0.00001 -0.00003
H1 0.00092 0.00032 0.00126
H2 0.00039 -0.00010 0.00103
H3 -0.00069 -0.00035 -0.00083
H4 -0.00288 -0.00405 0.00676
H5 0.00019 -0.00012 0.00103
H6 -0.00084 0.00026 0.00058
H7 -0.00369 0.00127 -0.00537
H8 0.00076 0.00052 0.00102
H9 0.00046 -0.00050 -0.00045
H10 0.00034 -0.00039 -0.00010
H11 -0.00041 0.00090 -0.00054
H12 0.00012 -0.00058 -0.00056
N1 -0.00160 0.00010 0.00098
N2 -0.00297 -0.00129 0.00085
N3 0.00228 0.00386 -0.00193
N4 -0.00214 -0.00075 0.00275
N5 -0.00300 0.00593 -0.00292
N6 0.22390 0.11171 -0.14602
O1 0.00167 0.00088 0.00181
O2 0.00087 -0.00122 -0.00184
O3 0.00099 -0.00159 0.00066
O4 0.00196 0.00411 -0.00658
O5 0.00323 -0.00042 0.00629
O6 -0.00143 0.00057 -0.00148
O7 0.00039 0.00091 0.00059
O8 0.00271 0.00114 0.00208
O9 0.01017 0.08635 -0.04508
O10 0.00175 -0.00406 0.00111
O11 -0.00002 0.00007 -0.00048
O12 -0.00119 0.00169 0.00162
O13 -0.00160 -0.00174 -0.00021
O14 -0.21366 -0.20224 0.23427
O15 0.00029 -0.00153 -0.00040
O16 0.00465 0.00038 -0.00297
O17 -0.00644 -0.00424 0.00113
O18 0.00158 0.00053 0.00101
O19 0.00267 0.00090 -0.00240
O20 0.00071 -0.00016 -0.00099
O21 0.00605 -0.00135 0.00063
O22 -0.00009 0.00002 -0.00097
O23 0.00139 0.00020 -0.00134
O24 -0.02665 0.00073 -0.04884
O25 0.00099 -0.00069 0.00125
O26 -0.00093 -0.00012 -0.00222
O27 -0.00093 -0.00145 0.00044
O28 -0.00054 0.00058 0.00114
O29 0.00071 0.00049 -0.00045
O30 0.00079 -0.00076 -0.00114
K1 0.00247 0.00040 0.00108
Zn1 -0.00457 0.00052 0.00015
Zn2 -0.00044 0.00033 -0.00018
Zn3 -0.00399 0.00088 0.00582
Zn4 0.00397 0.00072 -0.00183
Zn5 -0.00142 -0.00030 0.00177
Zn6 -0.00090 0.00162 0.00222
Cs1 0.00021 0.00247 -0.00075
Cs2 0.00053 0.00035 -0.00055
Au1 0.00023 0.00068 -0.00077
Au2 0.00241 -0.00268 0.00059
Au3 0.00025 0.00038 -0.00167

O14 moved by -0.01500 0.00001 0.00003
H1 0.00101 0.00165 -0.00017
H2 0.00004 -0.00067 0.00018
H3 -0.00184 -0.00068 0.00214
H4 0.00377 0.00330 -0.00644
H5 0.00082 -0.00017 0.00017
H6 -0.00007 0.00092 -0.00202
H7 0.00159 -0.00263 0.00593
H8 0.00147 0.00054 0.00023
H9 0.00021 -0.00041 -0.00177
H10 -0.00016 -0.00025 -0.00092
H11 -0.00100 0.00111 -0.00027
H12 0.00298 -0.00081 -0.00034
N1 0.00096 0.00316 -0.00339
N2 -0.00274 -0.00312 0.00208
N3 0.00261 0.00343 -0.00540
N4 0.00106 0.00017 0.00084
N5 0.00285 -0.00417 -0.00161
N6 -0.22045 -0.10375 0.12821
O1 0.00330 0.00021 0.00015
O2 0.00127 -0.00226 0.00042
O3 0.00103 -0.00220 0.00175
O4 -0.00380 0.00011 0.00430
O5 -0.00206 0.00066 -0.00686
O6 0.00020 0.00064 0.00418
O7 -0.00008 -0.00015 0.00236
O8 0.00312 0.00166 0.00381
O9 -0.01206 -0.08752 0.04243
O10 -0.00368 0.00438 -0.00014
O11 -0.00065 -0.00147 0.00110
O12 -0.00214 0.00128 0.00072
O13 -0.00141 0.00011 -0.00216
O14 0.21279 0.19440 -0.22683
O15 -0.00192 -0.00389 0.00173
O16 0.00401 0.00251 -0.00431
O17 -0.00662 -0.00424 0.00241
O18 0.00095 0.00090 0.00198
O19 0.00196 0.00069 -0.00038
O20 0.00062 -0.00040 -0.00101
O21 -0.00066 0.00046 0.00019
O22 -0.00153 -0.00030 0.00143
O23 -0.00061 0.00001 0.00195
O24 0.02350 -0.00027 0.05571
O25 0.00026 -0.00014 0.00299
O26 -0.00039 -0.00077 -0.00256
O27 -0.00085 -0.00072 0.00068
O28 -0.00067 -0.00041 0.00261
O29 -0.00166 0.00209 -0.00180
O30 -0.00144 -0.00049 -0.00110
K1 -0.00196 -0.00221 0.00028
Zn1 0.00210 -0.00058 0.00223
Zn2 -0.00087 -0.00033 -0.00088
Zn3 0.00353 -0.00017 -0.00369
Zn4 -0.00167 -0.00125 0.00161
Zn5 -0.00119 -0.00033 0.00006
Zn6 -0.00090 0.00249 0.00112
Cs1 -0.00390 -0.00058 0.00041
Cs2 -0.00021 -0.00148 0.00047
Au1 -0.00052 0.00159 -0.00055
Au2 0.00121 0.00037 -0.00230
Au3 0.00044 0.00002 -0.00192

O14 moved by -0.00569 0.01388 -0.00003
H1 0.00079 0.00061 0.00074
H2 0.00042 -0.00012 0.00063
H3 -0.00119 -0.00082 0.00079
H4 -0.00038 -0.00404 0.00738
H5 0.00044 -0.00012 0.00073
H6 -0.00023 0.00064 -0.00047
H7 -0.00110 -0.00009 0.00072
H8 0.00084 0.00049 0.00067
H9 0.00031 -0.00052 -0.00087
H10 0.00019 -0.00036 -0.00023
H11 -0.00064 0.00086 -0.00056
H12 0.00071 -0.00068 -0.00013
N1 -0.00073 0.00037 -0.00012
N2 0.00180 -0.00208 -0.00260
N3 0.00271 0.00373 -0.00344
N4 -0.00203 0.00058 0.00215
N5 -0.00224 -0.00059 -0.00122
N6 0.02141 0.21561 -0.08504
O1 0.00247 0.00054 0.00089
O2 0.00087 -0.00143 -0.00105
O3 0.00110 -0.00185 0.00081
O4 -0.00020 0.00305 -0.00710
O5 0.00061 -0.00062 0.00007
O6 -0.00048 0.00029 0.00229
O7 0.00024 0.00009 0.00130
O8 0.00265 0.00146 0.00279
O9 0.07809 0.05697 -0.05736
O10 -0.00140 0.00104 0.00010
O11 -0.00004 0.00008 0.00003
O12 -0.00273 0.00262 0.00300
O13 -0.00059 0.00092 -0.00187
O14 -0.10524 -0.23525 0.10930
O15 -0.00040 -0.00205 -0.00004
O16 0.00029 0.00206 -0.00256
O17 -0.00702 -0.00389 0.00179
O18 0.00182 -0.00006 0.00164
O19 0.00234 0.00068 -0.00140
O20 -0.00088 -0.00149 0.00054
O21 0.00418 0.00019 0.00097
O22 -0.00017 -0.00039 -0.00057
O23 0.00068 0.00031 -0.00029
O24 0.00184 -0.04394 0.02698
O25 0.00078 -0.00054 0.00151
O26 -0.00060 -0.00026 -0.00231
O27 -0.00068 -0.00110 0.00036
O28 -0.00027 0.00022 0.00169
O29 0.00016 0.00094 -0.00145
O30 -0.00012 -0.00079 -0.00123
K1 0.00155 0.00204 0.00117
Zn1 -0.00164 0.00107 0.00037
Zn2 -0.00088 -0.00002 0.00005
Zn3 0.00123 0.00175 0.00202
Zn4 0.00089 -0.00030 -0.00049
Zn5 -0.00125 -0.00047 0.00122
Zn6 -0.00098 0.00208 0.00184
Cs1 -0.00083 0.00240 -0.00118
Cs2 0.00066 0.00147 -0.00031
Au1 -0.00001 0.00124 -0.00039
Au2 0.00236 -0.00229 -0.00012
Au3 0.00051 -0.00026 -0.00213

O14 moved by 0.00569 -0.01388 0.00003
H1 0.00113 0.00136 0.00033
H2 0.00002 -0.00066 0.00058
H3 -0.00135 -0.00021 0.00053
H4 0.00134 0.00328 -0.00709
H5 0.00058 -0.00017 0.00046
H6 -0.00068 0.00054 -0.00099
H7 -0.00107 -0.00125 -0.00022
H8 0.00140 0.00056 0.00057
H9 0.00036 -0.00039 -0.00137
H10 -0.00001 -0.00029 -0.00080
H11 -0.00077 0.00116 -0.00025
H12 0.00238 -0.00071 -0.00076
N1 0.00010 0.00292 -0.00232
N2 -0.00758 -0.00229 0.00559
N3 0.00219 0.00357 -0.00391
N4 0.00097 -0.00117 0.00144
N5 0.00205 0.00241 -0.00332
N6 -0.01808 -0.21483 0.07513
O1 0.00251 0.00054 0.00106
O2 0.00126 -0.00205 -0.00037
O3 0.00093 -0.00195 0.00162
O4 -0.00166 0.00118 0.00481
O5 0.00068 0.00089 -0.00054
O6 -0.00074 0.00091 0.00046
O7 0.00007 0.00066 0.00166
O8 0.00318 0.00135 0.00311
O9 -0.07669 -0.05922 0.05454
O10 -0.00049 -0.00078 0.00086
O11 -0.00063 -0.00150 0.00059
O12 -0.00057 0.00030 -0.00069
O13 -0.00241 -0.00256 -0.00050
O14 0.10072 0.23543 -0.11056
O15 -0.00125 -0.00340 0.00139
O16 0.00844 0.00082 -0.00474
O17 -0.00606 -0.00459 0.00176
O18 0.00070 0.00149 0.00134
O19 0.00228 0.00090 -0.00136
O20 0.00225 0.00089 -0.00254
O21 0.00126 -0.00109 -0.00014
O22 -0.00146 0.00011 0.00104
O23 0.00010 -0.00011 0.00092
O24 -0.00453 0.04435 -0.01927
O25 0.00047 -0.00029 0.00274
O26 -0.00072 -0.00061 -0.00246
O27 -0.00109 -0.00107 0.00079
O28 -0.00094 -0.00005 0.00207
O29 -0.00110 0.00164 -0.00081
O30 -0.00053 -0.00047 -0.00102
K1 -0.00109 -0.00372 0.00022
Zn1 -0.00089 -0.00113 0.00204
Zn2 -0.00044 0.00001 -0.00111
Zn3 -0.00161 -0.00103 0.00009
Zn4 0.00140 -0.00026 0.00022
Zn5 -0.00136 -0.00016 0.00060
Zn6 -0.00082 0.00203 0.00148
Cs1 -0.00289 -0.00029 0.00095
Cs2 -0.00044 -0.00265 0.00015
Au1 -0.00029 0.00105 -0.00093
Au2 0.00125 -0.00002 -0.00159
Au3 0.00018 0.00067 -0.00146

O14 moved by -0.00188 -0.00285 0.01461
H1 0.00109 0.00193 -0.00092
H2 -0.00030 -0.00117 -0.00045
H3 -0.00198 -0.00063 0.00326
H4 0.00229 0.00380 -0.00445
H5 0.00105 -0.00018 -0.00053
H6 0.00040 0.00119 -0.00405
H7 -0.00077 -0.00079 0.00481
H8 0.00230 0.00050 -0.00056
H9 0.00024 -0.00038 -0.00290
H10 -0.00041 -0.00006 -0.00189
H11 -0.00111 0.00089 -0.00029
H12 0.00350 -0.00069 -0.00022
N1 0.00154 0.00447 -0.00468
N2 -0.00956 -0.00467 0.00926
N3 0.00315 0.00319 -0.00839
N4 0.00532 0.00149 -0.00014
N5 0.00347 -0.00328 -0.00226
N6 -0.17386 -0.18850 0.40728
O1 0.00369 0.00051 -0.00043
O2 0.00118 -0.00221 0.00224
O3 0.00092 -0.00251 0.00386
O4 -0.00370 -0.00364 0.00377
O5 0.00245 0.00092 -0.00454
O6 0.00200 0.00001 0.00773
O7 -0.00094 -0.00173 0.00379
O8 0.00343 0.00231 0.00525
O9 -0.04509 -0.07780 -0.00638
O10 -0.00303 0.00306 -0.00068
O11 -0.00071 -0.00210 0.00140
O12 0.00015 0.00009 -0.00226
O13 -0.00189 -0.00057 -0.00274
O14 0.27215 0.27944 -0.55588
O15 -0.00219 -0.00501 0.00229
O16 0.00981 0.00261 -0.00753
O17 -0.00663 -0.00444 0.00350
O18 -0.00019 0.00158 0.00251
O19 0.00137 0.00059 0.00138
O20 0.00280 0.00231 -0.00482
O21 -0.00089 0.00031 -0.00051
O22 -0.00380 -0.00082 0.00372
O23 -0.00067 -0.00030 0.00328
O24 -0.05853 -0.01508 0.16084
O25 -0.00022 -0.00054 0.00484
O26 -0.00054 0.00000 -0.00136
O27 -0.00069 -0.00093 0.00240
O28 -0.00098 -0.00027 0.00431
O29 -0.00193 0.00151 -0.00184
O30 -0.00503 0.00217 0.00084
K1 0.00184 0.00175 0.00299
Zn1 0.00136 -0.00082 0.00556
Zn2 -0.00069 0.00037 -0.00247
Zn3 0.00989 0.00441 -0.01536
Zn4 -0.00325 -0.00205 -0.00124
Zn5 -0.00128 -0.00047 -0.00296
Zn6 -0.00083 0.00224 -0.00112
Cs1 -0.00241 -0.00233 0.00025
Cs2 -0.00294 -0.00257 -0.00127
Au1 -0.00124 0.00275 -0.00094
Au2 0.00091 0.00092 -0.00359
Au3 -0.00004 -0.00080 -0.00165

O14 moved by 0.00188 0.00285 -0.01461
H1 0.00083 0.00001 0.00202
H2 0.00074 0.00040 0.00167
H3 -0.00054 -0.00040 -0.00201
H4 -0.00135 -0.00457 0.00469
H5 -0.00004 -0.00011 0.00174
H6 -0.00133 -0.00003 0.00265
H7 -0.00152 -0.00051 -0.00451
H8 -0.00009 0.00055 0.00182
H9 0.00044 -0.00053 0.00070
H10 0.00059 -0.00058 0.00088
H11 -0.00029 0.00113 -0.00053
H12 -0.00045 -0.00071 -0.00068
N1 -0.00222 -0.00122 0.00233
N2 0.00397 0.00030 -0.00641
N3 0.00174 0.00412 0.00113
N4 -0.00644 -0.00209 0.00376
N5 -0.00370 0.00519 -0.00229
N6 0.20381 0.22039 -0.45907
O1 0.00125 0.00058 0.00243
O2 0.00096 -0.00128 -0.00370
O3 0.00110 -0.00128 -0.00147
O4 0.00190 0.00801 -0.00603
O5 -0.00112 -0.00067 0.00430
O6 -0.00334 0.00122 -0.00519
O7 0.00126 0.00250 -0.00088
O8 0.00239 0.00048 0.00060
O9 0.04453 0.07572 0.00565
O10 0.00120 -0.00287 0.00164
O11 0.00005 0.00070 -0.00081
O12 -0.00347 0.00288 0.00463
O13 -0.00111 -0.00108 0.00040
O14 -0.30508 -0.31151 0.60287
O15 0.00057 -0.00040 -0.00099
O16 -0.00125 0.00027 0.00027
O17 -0.00643 -0.00405 0.00001
O18 0.00272 -0.00015 0.00046
O19 0.00327 0.00099 -0.00420
O20 -0.00152 -0.00295 0.00292
O21 0.00639 -0.00123 0.00135
O22 0.00221 0.00055 -0.00328
O23 0.00147 0.00051 -0.00272
O24 0.05973 0.01665 -0.16179
O25 0.00149 -0.00029 -0.00063
O26 -0.00080 -0.00088 -0.00341
O27 -0.00109 -0.00125 -0.00128
O28 -0.00022 0.00045 -0.00059
O29 0.00103 0.00106 -0.00038
O30 0.00457 -0.00354 -0.00315
K1 -0.00132 -0.00345 -0.00160
Zn1 -0.00401 0.00078 -0.00328
Zn2 -0.00063 -0.00038 0.00142
Zn3 -0.01064 -0.00391 0.01798
Zn4 0.00569 0.00157 0.00094
Zn5 -0.00134 -0.00015 0.00486
Zn6 -0.00097 0.00185 0.00448
Cs1 -0.00129 0.00433 -0.00049
Cs2 0.00323 0.00143 0.00120
Au1 0.00098 -0.00052 -0.00038
Au2 0.00270 -0.00325 0.00191
Au3 0.00074 0.00125 -0.00195

O15 moved by 0.01500 -0.00001 -0.00003
H1 0.00040 0.00131 -0.00444
H2 -0.00021 -0.00108 0.00010
H3 -0.00150 -0.00055 0.00134
H4 0.00047 -0.00047 0.00041
H5 0.00162 0.00017 0.00015
H6 -0.00014 0.00116 -0.00184
H7 -0.00107 -0.00080 0.00062
H8 0.00064 -0.00030 0.00091
H9 0.00169 -0.00031 0.00648
H10 -0.00059 -0.00004 -0.00086
H11 -0.00075 0.00107 -0.00015
H12 0.00147 -0.00057 -0.00036
N1 0.18448 0.07371 -0.08679
N2 0.00097 -0.00202 0.00060
N3 0.00151 0.00308 -0.00462
N4 -0.00451 -0.00461 0.00269
N5 0.00080 0.00021 -0.00242
N6 -0.00064 -0.00072 -0.00214
O1 0.00265 0.00061 0.00049
O2 0.00161 -0.00061 -0.00072
O3 0.00038 -0.00270 0.00092
O4 -0.00092 0.00216 -0.00156
O5 0.00018 0.00046 -0.00168
O6 -0.00110 0.00024 0.00181
O7 0.00280 0.00292 0.00586
O8 0.00317 0.00198 0.00363
O9 0.00009 -0.00052 -0.00101
O10 -0.00129 0.00078 -0.00025
O11 -0.04362 -0.03504 0.01574
O12 -0.00228 0.00173 0.00158
O13 -0.00106 -0.00076 -0.00149
O14 0.00093 0.00116 -0.00259
O15 -0.17374 -0.09080 0.15468
O16 0.00478 0.00217 -0.00125
O17 -0.00594 -0.00404 0.00199
O18 0.00199 0.00129 0.00241
O19 0.00241 0.00088 -0.00119
O20 0.00062 0.00035 -0.00038
O21 0.00214 -0.00081 0.00067
O22 0.00106 0.00031 -0.00063
O23 0.01411 0.05718 -0.08594
O24 -0.00074 0.00027 0.00205
O25 0.00168 -0.00083 0.00191
O26 -0.00077 -0.00027 -0.00292
O27 -0.00053 -0.00132 -0.00606
O28 -0.00032 -0.00044 0.00421
O29 -0.00036 0.00109 -0.00178
O30 0.00007 -0.00054 -0.00154
K1 0.00339 -0.00313 -0.00107
Zn1 -0.00063 0.00011 0.00167
Zn2 -0.00127 0.00163 0.00081
Zn3 -0.00074 0.00037 0.00173
Zn4 0.00261 -0.00062 0.00185
Zn5 -0.00377 -0.00133 0.00211
Zn6 -0.00046 0.00215 0.00209
Cs1 -0.00245 -0.00032 -0.00049
Cs2 0.00864 -0.00475 -0.00233
Au1 -0.00019 0.00115 -0.00066
Au2 0.00191 -0.00134 -0.00055
Au3 0.00027 -0.00004 -0.00179

O15 moved by -0.01500 0.00001 0.00003
H1 0.00147 0.00046 0.00576
H2 0.00064 0.00029 0.00111
H3 -0.00103 -0.00047 -0.00004
H4 0.00047 -0.00032 -0.00015
H5 -0.00059 -0.00045 0.00106
H6 -0.00078 0.00002 0.00039
H7 -0.00112 -0.00055 -0.00017
H8 0.00153 0.00136 0.00037
H9 -0.00100 -0.00059 -0.00874
H10 0.00076 -0.00060 -0.00016
H11 -0.00065 0.00095 -0.00066
H12 0.00161 -0.00083 -0.00053
N1 -0.18340 -0.07038 0.08493
N2 -0.00672 -0.00237 0.00220
N3 0.00339 0.00424 -0.00267
N4 0.00339 0.00394 0.00096
N5 -0.00093 0.00160 -0.00213
N6 0.00166 0.00183 -0.00598
O1 0.00231 0.00047 0.00147
O2 0.00055 -0.00286 -0.00074
O3 0.00163 -0.00109 0.00147
O4 -0.00092 0.00214 -0.00072
O5 0.00110 -0.00019 0.00125
O6 -0.00016 0.00097 0.00087
O7 -0.00242 -0.00209 -0.00281
O8 0.00264 0.00083 0.00223
O9 -0.00120 -0.00234 -0.00064
O10 -0.00060 -0.00050 0.00119
O11 0.04261 0.03467 -0.01574
O12 -0.00107 0.00124 0.00078
O13 -0.00194 -0.00087 -0.00087
O14 -0.00128 -0.00066 -0.00039
O15 0.17063 0.08531 -0.15529
O16 0.00377 0.00067 -0.00607
O17 -0.00713 -0.00446 0.00155
O18 0.00054 0.00015 0.00058
O19 0.00222 0.00071 -0.00162
O20 0.00067 -0.00101 -0.00157
O21 0.00328 -0.00009 0.00017
O22 -0.00265 -0.00057 0.00106
O23 -0.01277 -0.05807 0.08858
O24 -0.00135 0.00024 0.00446
O25 -0.00041 -0.00001 0.00231
O26 -0.00055 -0.00061 -0.00188
O27 -0.00126 -0.00086 0.00722
O28 -0.00085 0.00074 -0.00062
O29 -0.00057 0.00148 -0.00047
O30 -0.00066 -0.00074 -0.00074
K1 -0.00268 0.00141 0.00223
Zn1 -0.00191 -0.00017 0.00072
Zn2 -0.00005 -0.00163 -0.00184
Zn3 0.00021 0.00029 0.00057
Zn4 -0.00027 0.00009 -0.00209
Zn5 0.00115 0.00070 -0.00022
Zn6 -0.00131 0.00193 0.00130
Cs1 -0.00126 0.00219 0.00015
Cs2 -0.00878 0.00391 0.00223
Au1 -0.00010 0.00112 -0.00066
Au2 0.00171 -0.00099 -0.00113
Au3 0.00043 0.00045 -0.00181

O15 moved by -0.00569 0.01388 -0.00003
H1 -0.00320 -0.01377 0.02099
H2 -0.00023 -0.00141 0.00011
H3 -0.00131 -0.00057 0.00106
H4 0.00031 -0.00053 0.00045
H5 0.00123 -0.00006 -0.00078
H6 -0.00028 0.00119 -0.00132
H7 -0.00127 -0.00091 0.00090
H8 -0.00264 0.00095 0.00175
H9 0.00034 -0.00062 0.00194
H10 -0.00025 0.00004 -0.00094
H11 -0.00045 0.00083 -0.00041
H12 0.00159 -0.00077 -0.00039
N1 -0.01221 0.37653 -0.13861
N2 -0.00363 0.00248 0.00344
N3 0.00399 0.00518 -0.00198
N4 -0.00396 -0.00013 0.00180
N5 0.00254 -0.00314 -0.00186
N6 -0.00011 -0.00068 -0.00179
O1 0.00245 0.00061 0.00070
O2 0.00298 -0.00070 -0.00195
O3 0.00016 -0.00149 0.00205
O4 -0.00089 0.00243 -0.00169
O5 0.00124 -0.00009 -0.00190
O6 -0.00090 0.00020 0.00141
O7 0.00100 0.00042 0.00291
O8 0.00128 0.00183 0.00179
O9 -0.00062 -0.00042 -0.00136
O10 -0.00227 0.00373 -0.00091
O11 0.00724 0.16032 -0.06349
O12 -0.00086 0.00045 0.00152
O13 -0.00119 0.00108 -0.00136
O14 0.00049 0.00101 -0.00291
O15 -0.01234 -0.50787 0.20694
O16 0.00409 0.00048 -0.00539
O17 -0.00711 -0.00519 0.00168
O18 0.00291 0.00065 0.00321
O19 0.00205 0.00085 -0.00223
O20 -0.00058 -0.00309 -0.00253
O21 0.00090 0.00090 0.00069
O22 0.00002 -0.00012 -0.00008
O23 0.03183 -0.03661 -0.01917
O24 -0.00078 0.00023 0.00202
O25 0.00116 -0.00091 0.00183
O26 -0.00095 -0.00043 -0.00383
O27 -0.00051 -0.00142 -0.00194
O28 0.00206 0.01152 -0.01109
O29 -0.00038 0.00151 -0.00187
O30 -0.00027 -0.00081 -0.00232
K1 -0.00384 0.00643 0.00386
Zn1 -0.00139 -0.00073 0.00413
Zn2 -0.00100 0.00106 0.00045
Zn3 -0.00045 0.00015 0.00199
Zn4 0.00168 0.00026 0.00188
Zn5 -0.00237 -0.00016 0.00270
Zn6 0.00215 -0.00022 0.00442
Cs1 -0.00393 -0.00144 -0.00148
Cs2 -0.00562 0.00124 -0.00046
Au1 -0.00024 0.00118 -0.00062
Au2 0.00190 -0.00165 -0.00012
Au3 0.00041 0.00022 -0.00179

O15 moved by 0.00569 -0.01388 0.00003
H1 0.00524 0.01596 -0.02038
H2 0.00067 0.00064 0.00110
H3 -0.00121 -0.00046 0.00023
H4 0.00063 -0.00026 -0.00019
H5 -0.00021 -0.00022 0.00197
H6 -0.00064 -0.00003 -0.00010
H7 -0.00091 -0.00043 -0.00045
H8 0.00492 0.00008 -0.00051
H9 0.00035 -0.00031 -0.00402
H10 0.00043 -0.00068 -0.00008
H11 -0.00095 0.00119 -0.00039
H12 0.00148 -0.00063 -0.00051
N1 0.00205 -0.39663 0.15519
N2 -0.00213 -0.00669 -0.00055
N3 0.00085 0.00207 -0.00535
N4 0.00290 -0.00031 0.00179
N5 -0.00278 0.00500 -0.00268
N6 0.00116 0.00185 -0.00632
O1 0.00252 0.00047 0.00127
O2 -0.00087 -0.00277 0.00053
O3 0.00187 -0.00234 0.00037
O4 -0.00095 0.00186 -0.00059
O5 0.00004 0.00034 0.00150
O6 -0.00036 0.00102 0.00127
O7 -0.00073 0.00026 -0.00002
O8 0.00457 0.00099 0.00411
O9 -0.00051 -0.00248 -0.00030
O10 0.00042 -0.00348 0.00186
O11 -0.00869 -0.16922 0.06724
O12 -0.00238 0.00248 0.00085
O13 -0.00181 -0.00272 -0.00100
O14 -0.00085 -0.00054 -0.00007
O15 0.02087 0.53163 -0.22630
O16 0.00454 0.00239 -0.00188
O17 -0.00591 -0.00325 0.00186
O18 -0.00034 0.00074 -0.00020
O19 0.00260 0.00074 -0.00056
O20 0.00186 0.00242 0.00053
O21 0.00458 -0.00180 0.00013
O22 -0.00166 -0.00018 0.00054
O23 -0.03063 0.03820 0.01862
O24 -0.00131 0.00026 0.00448
O25 0.00012 0.00007 0.00240
O26 -0.00037 -0.00044 -0.00092
O27 -0.00126 -0.00075 0.00296
O28 -0.00334 -0.01158 0.01520
O29 -0.00055 0.00106 -0.00038
O30 -0.00032 -0.00047 0.00006
K1 0.00463 -0.00816 -0.00271
Zn1 -0.00117 0.00068 -0.00177
Zn2 -0.00033 -0.00103 -0.00149
Zn3 -0.00007 0.00052 0.00031
Zn4 0.00068 -0.00080 -0.00213
Zn5 -0.00029 -0.00049 -0.00083
Zn6 -0.00400 0.00433 -0.00113
Cs1 0.00028 0.00333 0.00117
Cs2 0.00532 -0.00204 0.00039
Au1 -0.00005 0.00109 -0.00070
Au2 0.00172 -0.00066 -0.00157
Au3 0.00028 0.00019 -0.00181

O15 moved by -0.00188 -0.00285 0.01461
H1 0.00028 0.00665 -0.00460
H2 0.00057 0.00022 0.00091
H3 -0.00091 -0.00043 -0.00076
H4 0.00060 -0.00040 -0.00061
H5 -0.00043 -0.00113 0.00069
H6 -0.00085 0.00018 -0.00071
H7 -0.00086 -0.00020 -0.00074
H8 0.00299 0.00182 -0.00061
H9 -0.00127 -0.00014 -0.01194
H10 0.00067 -0.00078 -0.00027
H11 -0.00081 0.00100 -0.00083
H12 0.00146 -0.00080 -0.00069
N1 -0.12202 -0.29578 0.34890
N2 -0.00617 -0.00292 0.00375
N3 0.00365 0.00437 -0.00364
N4 0.00055 -0.00032 0.00276
N5 -0.00256 0.00421 -0.00231
N6 0.00175 0.00263 -0.00725
O1 0.00223 0.00063 0.00208
O2 -0.00009 -0.00357 0.00094
O3 0.00138 -0.00062 0.00183
O4 -0.00084 0.00202 0.00017
O5 0.00013 -0.00045 0.00359
O6 -0.00010 0.00106 0.00209
O7 0.00077 0.00030 0.00146
O8 0.00284 0.00041 0.00252
O9 -0.00093 -0.00298 -0.00033
O10 0.00004 -0.00314 0.00201
O11 0.01371 -0.06161 -0.02656
O12 0.00297 0.00126 0.00163
O13 -0.00254 -0.00202 -0.00065
O14 -0.00157 -0.00128 0.00031
O15 0.19564 0.43050 -0.42957
O16 0.00506 0.00194 -0.00348
O17 -0.00779 -0.00465 0.00170
O18 0.00101 0.00091 0.00070
O19 0.00197 0.00037 -0.00072
O20 0.00261 0.00198 0.00053
O21 0.00437 -0.00083 -0.00003
O22 -0.00066 0.00006 -0.00017
O23 -0.08781 -0.08162 0.10499
O24 -0.00139 0.00010 0.00513
O25 -0.00073 0.00019 0.00356
O26 -0.00042 -0.00045 -0.00045
O27 -0.00132 -0.00073 0.00993
O28 -0.00043 -0.00435 0.00495
O29 -0.00066 0.00099 0.00086
O30 -0.00048 -0.00077 0.00133
K1 -0.00076 -0.00090 0.00359
Zn1 -0.00147 0.00155 -0.00399
Zn2 0.00025 -0.00235 -0.00400
Zn3 0.00012 0.00071 -0.00105
Zn4 -0.00041 0.00007 -0.00471
Zn5 0.00255 0.00101 -0.00351
Zn6 -0.00243 0.00279 -0.00054
Cs1 -0.00002 0.00311 0.00246
Cs2 -0.00351 0.00143 0.00442
Au1 0.00021 0.00073 -0.00102
Au2 0.00154 -0.00039 -0.00218
Au3 0.00029 0.00039 -0.00183

O15 moved by 0.00188 0.00285 -0.01461
H1 0.00158 -0.00478 0.00583
H2 -0.00012 -0.00097 0.00032
H3 -0.00161 -0.00059 0.00204
H4 0.00034 -0.00039 0.00087
H5 0.00143 0.00085 0.00054
H6 -0.00007 0.00098 -0.00068
H7 -0.00132 -0.00114 0.00118
H8 -0.00080 -0.00073 0.00186
H9 0.00190 -0.00077 0.00953
H10 -0.00048 0.00012 -0.00074
H11 -0.00060 0.00102 0.00002
H12 0.00161 -0.00059 -0.00021
N1 0.10998 0.26422 -0.33039
N2 0.00049 -0.00150 -0.00096
N3 0.00130 0.00298 -0.00364
N4 -0.00154 -0.00015 0.00082
N5 0.00237 -0.00233 -0.00225
N6 -0.00071 -0.00151 -0.00090
O1 0.00273 0.00045 -0.00011
O2 0.00222 0.00005 -0.00239
O3 0.00065 -0.00315 0.00054
O4 -0.00100 0.00227 -0.00244
O5 0.00114 0.00071 -0.00398
O6 -0.00114 0.00016 0.00057
O7 -0.00048 0.00041 0.00145
O8 0.00295 0.00236 0.00333
O9 -0.00018 0.00010 -0.00130
O10 -0.00188 0.00338 -0.00108
O11 -0.01421 0.06037 0.02587
O12 -0.00638 0.00168 0.00067
O13 -0.00046 0.00034 -0.00169
O14 0.00122 0.00176 -0.00327
O15 -0.18226 -0.39703 0.40824
O16 0.00356 0.00096 -0.00377
O17 -0.00533 -0.00386 0.00184
O18 0.00151 0.00048 0.00225
O19 0.00264 0.00120 -0.00207
O20 -0.00136 -0.00258 -0.00254
O21 0.00109 -0.00009 0.00088
O22 -0.00099 -0.00036 0.00064
O23 0.08470 0.07788 -0.10076
O24 -0.00070 0.00041 0.00140
O25 0.00197 -0.00100 0.00067
O26 -0.00090 -0.00043 -0.00433
O27 -0.00046 -0.00144 -0.00864
O28 -0.00074 0.00456 -0.00133
O29 -0.00027 0.00158 -0.00309
O30 -0.00013 -0.00051 -0.00359
K1 0.00161 -0.00093 -0.00246
Zn1 -0.00108 -0.00161 0.00634
Zn2 -0.00156 0.00229 0.00294
Zn3 -0.00063 -0.00005 0.00334
Zn4 0.00271 -0.00059 0.00442
Zn5 -0.00509 -0.00162 0.00531
Zn6 0.00064 0.00132 0.00392
Cs1 -0.00366 -0.00117 -0.00277
Cs2 0.00378 -0.00264 -0.00459
Au1 -0.00050 0.00155 -0.00030
Au2 0.00208 -0.00194 0.00049
Au3 0.00041 0.00003 -0.00177

O16 moved by 0.01500 -0.00001 -0.00003
H1 0.00104 0.00113 0.00068
H2 0.00045 -0.00024 0.00114
H3 -0.00115 -0.00083 -0.00129
H4 0.00062 0.00103 -0.00027
H5 0.00032 -0.00015 0.00092
H6 -0.00045 0.00050 0.00002
H7 -0.00120 -0.00082 -0.00046
H8 0.00071 0.00050 0.00121
H9 0.00032 -0.00045 -0.00057
H10 0.00024 -0.00019 0.00007
H11 -0.00058 0.00112 -0.00056
H12 0.00148 -0.00083 -0.00065
N1 0.00329 0.00112 -0.00228
N2 0.31609 0.06649 -0.23870
N3 0.00050 0.00324 -0.00076
N4 -0.00189 -0.00079 0.00211
N5 -0.00331 -0.00314 0.00004
N6 0.00467 0.00452 -0.01218
O1 0.00190 -0.00014 0.00193
O2 0.00098 -0.00159 -0.00200
O3 0.00119 -0.00170 0.00020
O4 -0.00124 0.00129 -0.00120
O5 0.00272 0.00135 -0.00038
O6 -0.00063 0.00059 0.00084
O7 0.00055 0.00094 0.00106
O8 0.00311 0.00110 0.00176
O9 -0.00249 -0.00344 0.00024
O10 -0.00047 0.00244 0.00044
O11 -0.00048 0.00015 0.00142
O12 0.06234 -0.01407 -0.10550
O13 0.00127 0.00297 -0.00069
O14 0.00013 -0.00399 0.00339
O15 -0.00029 -0.00272 0.00148
O16 -0.35589 -0.08949 0.36932
O17 -0.00571 -0.00356 0.00043
O18 0.00167 0.00055 0.00104
O19 0.00337 0.00118 -0.00355
O20 -0.02220 0.03993 -0.03066
O21 0.00503 0.00010 0.00007
O22 -0.00017 0.00017 -0.00079
O23 -0.00090 0.00009 0.00070
O24 -0.00231 0.00108 0.00700
O25 0.00061 -0.00014 0.00071
O26 -0.00076 -0.00060 -0.00316
O27 -0.00073 -0.00101 -0.00036
O28 -0.00050 -0.00006 0.00103
O29 0.00003 0.00240 -0.00165
O30 -0.00145 -0.00028 -0.00459
K1 -0.00523 -0.00103 -0.00117
Zn1 -0.00528 -0.00608 0.00581
Zn2 -0.00088 -0.00031 0.00070
Zn3 0.00121 -0.00025 0.00134
Zn4 0.00046 -0.00049 0.00095
Zn5 -0.00126 -0.00027 0.00370
Zn6 -0.00110 0.00188 0.00321
Cs1 -0.00128 -0.00203 0.00047
Cs2 0.00128 0.00216 0.00086
Au1 -0.00012 0.00141 -0.00058
Au2 0.00182 -0.00144 -0.00019
Au3 0.00053 0.00074 -0.00209

O16 moved by -0.01500 0.00001 0.00003
H1 0.00089 0.00081 0.00042
H2 -0.00001 -0.00053 0.00008
H3 -0.00137 -0.00019 0.00258
H4 0.00032 -0.00180 0.00053
H5 0.00069 -0.00013 0.00029
H6 -0.00047 0.00067 -0.00145
H7 -0.00097 -0.00052 0.00090
H8 0.00150 0.00055 0.00005
H9 0.00035 -0.00046 -0.00164
H10 -0.00006 -0.00046 -0.00108
H11 -0.00082 0.00090 -0.00025
H12 0.00159 -0.00055 -0.00024
N1 -0.00386 0.00212 0.00004
N2 -0.30969 -0.06346 0.21927
N3 0.00440 0.00407 -0.00653
N4 0.00080 0.00020 0.00149
N5 0.00312 0.00505 -0.00462
N6 -0.00369 -0.00344 0.00408
O1 0.00305 0.00121 0.00004
O2 0.00115 -0.00189 0.00055
O3 0.00083 -0.00209 0.00220
O4 -0.00059 0.00299 -0.00108
O5 -0.00148 -0.00107 0.00001
O6 -0.00062 0.00062 0.00183
O7 -0.00023 -0.00018 0.00188
O8 0.00271 0.00170 0.00410
O9 0.00139 0.00059 -0.00188
O10 -0.00139 -0.00226 0.00053
O11 -0.00018 -0.00154 -0.00083
O12 -0.06453 0.01660 0.10387
O13 -0.00431 -0.00469 -0.00166
O14 -0.00052 0.00454 -0.00639
O15 -0.00129 -0.00266 -0.00017
O16 0.35236 0.08554 -0.35054
O17 -0.00736 -0.00493 0.00310
O18 0.00087 0.00088 0.00193
O19 0.00126 0.00040 0.00075
O20 0.02238 -0.04078 0.02897
O21 0.00042 -0.00102 0.00076
O22 -0.00144 -0.00044 0.00123
O23 0.00172 0.00011 -0.00015
O24 0.00022 -0.00057 -0.00049
O25 0.00065 -0.00069 0.00351
O26 -0.00057 -0.00027 -0.00162
O27 -0.00105 -0.00116 0.00148
O28 -0.00070 0.00024 0.00270
O29 -0.00096 0.00016 -0.00057
O30 0.00088 -0.00097 0.00234
K1 0.00585 -0.00058 0.00253
Zn1 0.00276 0.00600 -0.00361
Zn2 -0.00043 0.00031 -0.00175
Zn3 -0.00174 0.00092 0.00095
Zn4 0.00189 -0.00004 -0.00122
Zn5 -0.00136 -0.00036 -0.00184
Zn6 -0.00070 0.00222 0.00015
Cs1 -0.00242 0.00403 -0.00082
Cs2 -0.00107 -0.00331 -0.00097
Au1 -0.00017 0.00087 -0.00074
Au2 0.00180 -0.00088 -0.00149
Au3 0.00019 -0.00034 -0.00147

O16 moved by -0.00569 0.01388 -0.00003
H1 0.00110 0.00041 0.00118
H2 0.00021 -0.00036 0.00090
H3 -0.00155 -0.00064 0.00034
H4 0.00050 -0.00123 0.00008
H5 0.00018 -0.00009 0.00064
H6 -0.00046 0.00052 -0.00038
H7 -0.00144 -0.00090 0.00030
H8 0.00121 0.00062 0.00084
H9 0.00033 -0.00048 -0.00068
H10 0.00028 -0.00034 -0.00042
H11 -0.00067 0.00094 -0.00044
H12 0.00208 -0.00125 -0.00043
N1 -0.00092 0.00454 -0.00067
N2 -0.06317 0.17317 -0.00850
N3 0.00188 0.00354 -0.00294
N4 -0.00052 -0.00087 0.00189
N5 -0.00130 -0.00197 -0.00147
N6 0.00071 -0.00209 -0.00347
O1 0.00261 0.00064 0.00121
O2 0.00111 -0.00190 -0.00125
O3 0.00135 -0.00180 0.00138
O4 -0.00117 0.00303 -0.00120
O5 0.00213 -0.00130 -0.00112
O6 -0.00072 0.00068 0.00098
O7 0.00018 0.00066 0.00132
O8 0.00310 0.00144 0.00272
O9 -0.00093 0.00028 -0.00058
O10 -0.00027 0.00203 0.00114
O11 -0.00043 -0.00231 -0.00068
O12 -0.06012 -0.03538 0.08098
O13 -0.00031 0.00103 -0.00140
O14 -0.00129 0.00210 -0.00232
O15 -0.00032 -0.00336 0.00076
O16 0.05715 -0.20948 0.02102
O17 -0.00613 -0.00418 0.00142
O18 0.00124 0.00108 0.00100
O19 0.00250 0.00090 -0.00190
O20 0.07027 0.05196 -0.09588
O21 0.00346 0.00034 0.00020
O22 -0.00101 0.00019 -0.00017
O23 0.00022 -0.00050 -0.00021
O24 -0.00128 0.00068 0.00339
O25 0.00039 -0.00022 0.00165
O26 -0.00064 -0.00053 -0.00245
O27 -0.00068 -0.00120 0.00005
O28 -0.00101 0.00068 0.00163
O29 0.00019 0.00283 -0.00323
O30 -0.00121 -0.00217 -0.00469
K1 0.00200 -0.00024 0.00085
Zn1 -0.00794 0.00275 0.01032
Zn2 -0.00096 0.00015 0.00042
Zn3 0.00042 -0.00049 0.00215
Zn4 0.00111 0.00003 0.00036
Zn5 -0.00153 0.00001 0.00211
Zn6 -0.00094 0.00154 0.00167
Cs1 -0.00235 0.01276 -0.00372
Cs2 0.00122 0.00292 -0.00108
Au1 -0.00018 0.00097 -0.00066
Au2 0.00186 -0.00133 -0.00076
Au3 0.00038 0.00125 -0.00219

O16 moved by 0.00569 -0.01388 0.00003
H1 0.00082 0.00155 -0.00010
H2 0.00022 -0.00041 0.00030
H3 -0.00098 -0.00038 0.00097
H4 0.00044 0.00043 0.00017
H5 0.00084 -0.00020 0.00056
H6 -0.00046 0.00065 -0.00107
H7 -0.00074 -0.00044 0.00015
H8 0.00102 0.00043 0.00040
H9 0.00034 -0.00042 -0.00155
H10 -0.00010 -0.00031 -0.00060
H11 -0.00073 0.00108 -0.00037
H12 0.00100 -0.00014 -0.00047
N1 0.00019 -0.00129 -0.00164
N2 0.05510 -0.17898 0.01472
N3 0.00309 0.00379 -0.00442
N4 -0.00057 0.00030 0.00171
N5 0.00116 0.00388 -0.00310
N6 0.00030 0.00320 -0.00459
O1 0.00236 0.00045 0.00075
O2 0.00102 -0.00159 -0.00016
O3 0.00066 -0.00199 0.00104
O4 -0.00067 0.00128 -0.00106
O5 -0.00086 0.00155 0.00073
O6 -0.00054 0.00054 0.00171
O7 0.00013 0.00009 0.00163
O8 0.00271 0.00136 0.00317
O9 -0.00017 -0.00314 -0.00108
O10 -0.00161 -0.00183 -0.00018
O11 -0.00022 0.00090 0.00126
O12 0.05719 0.03930 -0.07956
O13 -0.00274 -0.00273 -0.00098
O14 0.00092 -0.00157 -0.00069
O15 -0.00130 -0.00205 0.00054
O16 -0.04810 0.21254 -0.02919
O17 -0.00697 -0.00435 0.00217
O18 0.00129 0.00035 0.00199
O19 0.00209 0.00067 -0.00084
O20 -0.06748 -0.05195 0.09213
O21 0.00197 -0.00126 0.00063
O22 -0.00059 -0.00047 0.00063
O23 0.00065 0.00071 0.00079
O24 -0.00080 -0.00019 0.00310
O25 0.00088 -0.00060 0.00260
O26 -0.00068 -0.00035 -0.00231
O27 -0.00109 -0.00097 0.00110
O28 -0.00020 -0.00051 0.00213
O29 -0.00113 -0.00027 0.00099
O30 0.00061 0.00088 0.00245
K1 -0.00133 -0.00136 0.00057
Zn1 0.00548 -0.00273 -0.00811
Zn2 -0.00036 -0.00016 -0.00150
Zn3 -0.00094 0.00116 0.00011
Zn4 0.00123 -0.00056 -0.00066
Zn5 -0.00109 -0.00064 -0.00031
Zn6 -0.00085 0.00257 0.00164
Cs1 -0.00143 -0.01140 0.00367
Cs2 -0.00093 -0.00385 0.00108
Au1 -0.00011 0.00130 -0.00067
Au2 0.00176 -0.00098 -0.00095
Au3 0.00031 -0.00085 -0.00142

O16 moved by -0.00188 -0.00285 0.01461
H1 0.00088 0.00217 -0.00119
H2 -0.00017 -0.00071 -0.00036
H3 -0.00137 -0.00035 0.00192
H4 0.00041 -0.00176 0.00019
H5 0.00085 -0.00033 -0.00018
H6 -0.00053 0.00078 -0.00247
H7 -0.00074 -0.00026 0.00104
H8 0.00232 0.00070 -0.00068
H9 0.00042 -0.00031 -0.00358
H10 -0.00008 -0.00043 -0.00156
H11 -0.00083 0.00097 -0.00046
H12 0.00116 -0.00027 -0.00036
N1 -0.00660 0.00385 0.00361
N2 -0.25151 -0.14409 0.43241
N3 0.00545 0.00431 -0.00801
N4 0.00087 -0.00007 0.00161
N5 0.00218 0.00596 -0.00406
N6 -0.00353 -0.00032 0.00377
O1 0.00271 0.00098 0.00056
O2 0.00089 -0.00217 0.00201
O3 0.00068 -0.00216 0.00353
O4 -0.00035 0.00269 -0.00029
O5 -0.00442 -0.00104 0.00264
O6 -0.00064 0.00066 0.00299
O7 0.00000 -0.00007 0.00259
O8 0.00267 0.00184 0.00465
O9 0.00118 -0.00086 -0.00250
O10 -0.00222 -0.00350 -0.00114
O11 0.00008 -0.00154 -0.00078
O12 -0.09924 0.03219 0.06148
O13 -0.00380 -0.00386 -0.00166
O14 0.00064 0.00210 -0.00583
O15 0.00131 -0.00345 0.00074
O16 0.39255 0.22082 -0.56140
O17 -0.00781 -0.00525 0.00373
O18 0.00072 0.00108 0.00247
O19 0.00076 0.00013 0.00196
O20 -0.04941 -0.10544 0.06824
O21 0.00138 -0.00121 -0.00027
O22 -0.00139 -0.00048 0.00151
O23 0.00817 0.00049 0.00139
O24 0.00029 -0.00116 -0.00086
O25 0.00059 -0.00065 0.00482
O26 -0.00081 0.00003 -0.00038
O27 -0.00116 -0.00109 0.00370
O28 -0.00093 -0.00056 0.00464
O29 -0.00138 -0.00139 0.00205
O30 0.00188 0.00021 0.00483
K1 0.00525 -0.00108 0.00449
Zn1 0.00605 0.00621 -0.01542
Zn2 -0.00017 0.00015 -0.00423
Zn3 -0.00199 0.00132 -0.00095
Zn4 0.00211 -0.00024 -0.00383
Zn5 -0.00108 -0.00032 -0.00415
Zn6 -0.00090 0.00250 -0.00163
Cs1 -0.00174 -0.00184 0.00250
Cs2 -0.00054 -0.00282 0.00244
Au1 0.00007 0.00069 -0.00103
Au2 0.00162 -0.00034 -0.00244
Au3 -0.00084 -0.00139 -0.00279

O16 moved by 0.00188 0.00285 -0.01461
H1 0.00105 -0.00021 0.00229
H2 0.00061 -0.00006 0.00158
H3 -0.00116 -0.00069 -0.00065
H4 0.00053 0.00099 0.00007
H5 0.00016 0.00005 0.00138
H6 -0.00039 0.00039 0.00105
H7 -0.00145 -0.00108 -0.00060
H8 -0.00011 0.00035 0.00194
H9 0.00025 -0.00059 0.00137
H10 0.00026 -0.00022 0.00054
H11 -0.00058 0.00105 -0.00035
H12 0.00192 -0.00113 -0.00054
N1 0.00606 -0.00063 -0.00592
N2 0.28597 0.15771 -0.47428
N3 -0.00061 0.00297 0.00072
N4 -0.00196 -0.00052 0.00199
N5 -0.00242 -0.00420 -0.00045
N6 0.00462 0.00153 -0.01200
O1 0.00225 0.00011 0.00142
O2 0.00124 -0.00130 -0.00346
O3 0.00135 -0.00162 -0.00114
O4 -0.00150 0.00160 -0.00199
O5 0.00575 0.00130 -0.00308
O6 -0.00061 0.00055 -0.00032
O7 0.00031 0.00083 0.00034
O8 0.00317 0.00096 0.00122
O9 -0.00233 -0.00204 0.00086
O10 0.00039 0.00379 0.00212
O11 -0.00075 0.00015 0.00140
O12 0.09906 -0.02982 -0.06020
O13 0.00084 0.00226 -0.00071
O14 -0.00097 -0.00167 0.00291
O15 -0.00298 -0.00197 0.00058
O16 -0.42959 -0.23917 0.60154
O17 -0.00523 -0.00322 -0.00021
O18 0.00182 0.00035 0.00051
O19 0.00389 0.00146 -0.00478
O20 0.05297 0.10868 -0.07212
O21 0.00411 0.00032 0.00111
O22 -0.00021 0.00021 -0.00107
O23 -0.00734 -0.00027 -0.00071
O24 -0.00239 0.00167 0.00742
O25 0.00067 -0.00019 -0.00062
O26 -0.00051 -0.00091 -0.00441
O27 -0.00062 -0.00108 -0.00259
O28 -0.00027 0.00073 -0.00091
O29 0.00047 0.00401 -0.00436
O30 -0.00251 -0.00151 -0.00714
K1 -0.00473 -0.00052 -0.00314
Zn1 -0.00868 -0.00622 0.01800
Zn2 -0.00115 -0.00016 0.00321
Zn3 0.00149 -0.00065 0.00325
Zn4 0.00021 -0.00029 0.00360
Zn5 -0.00152 -0.00031 0.00604
Zn6 -0.00091 0.00160 0.00500
Cs1 -0.00194 0.00352 -0.00282
Cs2 0.00079 0.00176 -0.00256
Au1 -0.00036 0.00158 -0.00030
Au2 0.00201 -0.00198 0.00077
Au3 0.00156 0.00182 -0.00079

O17 moved by 0.01500 -0.00001 -0.00003
H1 -0.00123 0.00186 -0.00017
H2 0.00184 0.00482 -0.00007
H3 -0.00123 -0.00054 0.00034
H4 0.00090 -0.00055 -0.00004
H5 0.00199 -0.00140 0.00050
H6 -0.00068 0.00238 -0.00079
H7 -0.00088 -0.00078 0.00014
H8 -0.00497 0.00043 0.00348
H9 -0.00080 -0.00079 -0.00081
H10 0.00107 -0.00223 -0.00028
H11 -0.00010 0.00061 -0.00003
H12 0.00098 -0.00080 -0.00074
N1 -0.00458 0.00587 0.00367
N2 -0.00441 -0.00306 0.00309
N3 0.39111 0.16525 -0.03493
N4 0.00320 0.00053 0.00059
N5 0.00227 0.00020 -0.00368
N6 0.00078 0.00153 -0.00326
O1 0.00192 0.00056 0.00116
O2 0.01331 -0.02175 0.01359
O3 0.00256 0.00539 -0.00118
O4 -0.00143 0.00183 0.00098
O5 0.00104 -0.00012 -0.00015
O6 -0.00065 -0.00133 0.00058
O7 -0.00083 -0.00049 0.00224
O8 0.07860 0.08622 0.05065
O9 -0.00009 -0.00249 -0.00122
O10 -0.00166 0.00047 0.00072
O11 0.00264 -0.00408 0.00018
O12 -0.00093 0.00124 0.00031
O13 -0.00231 -0.00083 -0.00093
O14 -0.00008 -0.00024 -0.00167
O15 -0.00023 -0.00311 -0.00059
O16 0.00513 0.00223 -0.00470
O17 -0.54503 -0.29109 0.07205
O18 -0.00110 0.00044 0.00110
O19 0.07409 0.05490 -0.08702
O20 0.00101 0.00077 -0.00130
O21 0.00137 0.00005 0.00174
O22 -0.00390 -0.00028 0.00044
O23 0.00505 0.00000 -0.00289
O24 -0.00140 -0.00004 0.00264
O25 -0.00144 0.01025 0.00934
O26 0.00260 -0.00068 -0.00645
O27 0.00270 0.00013 0.00238
O28 0.00722 0.00039 0.00120
O29 0.00033 0.00158 -0.00019
O30 -0.00137 -0.00203 0.00012
K1 -0.00009 0.00024 -0.00020
Zn1 -0.00185 -0.00013 0.00047
Zn2 -0.00440 -0.00398 -0.00001
Zn3 0.00220 0.00216 -0.00043
Zn4 -0.00132 0.00200 0.00007
Zn5 -0.00181 -0.00098 -0.01675
Zn6 -0.01651 -0.00917 0.00845
Cs1 0.00074 -0.00032 -0.00115
Cs2 -0.00221 -0.00396 -0.00087
Au1 0.00008 0.00115 -0.00075
Au2 0.00188 0.00036 -0.00627
Au3 0.00090 0.00143 -0.00261

O17 moved by -0.01500 0.00001 0.00003
H1 0.00317 0.00008 0.00126
H2 -0.00141 -0.00563 0.00129
H3 -0.00130 -0.00049 0.00095
H4 0.00004 -0.00024 0.00030
H5 -0.00099 0.00113 0.00070
H6 -0.00025 -0.00123 -0.00062
H7 -0.00130 -0.00056 0.00031
H8 0.00722 0.00063 -0.00225
H9 0.00146 -0.00012 -0.00140
H10 -0.00087 0.00162 -0.00075
H11 -0.00131 0.00142 -0.00079
H12 0.00209 -0.00059 -0.00015
N1 0.00398 -0.00266 -0.00615
N2 -0.00125 -0.00130 -0.00021
N3 -0.42907 -0.18759 0.03304
N4 -0.00433 -0.00099 0.00301
N5 -0.00250 0.00164 -0.00083
N6 0.00026 -0.00039 -0.00486
O1 0.00305 0.00053 0.00081
O2 -0.01116 0.01814 -0.01488
O3 -0.00056 -0.00927 0.00361
O4 -0.00040 0.00244 -0.00325
O5 0.00023 0.00038 -0.00025
O6 -0.00060 0.00256 0.00210
O7 0.00115 0.00118 0.00069
O8 -0.07465 -0.08679 -0.04581
O9 -0.00103 -0.00039 -0.00042
O10 -0.00019 -0.00024 0.00024
O11 -0.00334 0.00271 0.00043
O12 -0.00240 0.00172 0.00206
O13 -0.00068 -0.00081 -0.00144
O14 -0.00027 0.00072 -0.00130
O15 -0.00141 -0.00230 0.00194
O16 0.00348 0.00065 -0.00257
O17 0.57778 0.31812 -0.07635
O18 0.00369 0.00093 0.00189
O19 -0.07114 -0.05554 0.08712
O20 0.00029 -0.00139 -0.00066
O21 0.00411 -0.00096 -0.00093
O22 0.00232 -0.00003 0.00001
O23 -0.00429 0.00023 0.00354
O24 -0.00069 0.00055 0.00388
O25 0.00263 -0.01120 -0.00519
O26 -0.00398 -0.00019 0.00173
O27 -0.00447 -0.00230 -0.00123
O28 -0.00846 -0.00022 0.00254
O29 -0.00127 0.00099 -0.00206
O30 0.00080 0.00076 -0.00244
K1 0.00068 -0.00186 0.00158
Zn1 -0.00069 0.00008 0.00190
Zn2 0.00314 0.00401 -0.00105
Zn3 -0.00275 -0.00150 0.00275
Zn4 0.00367 -0.00255 -0.00034
Zn5 -0.00043 0.00045 0.01919
Zn6 0.01490 0.01335 -0.00510
Cs1 -0.00439 0.00210 0.00070
Cs2 0.00248 0.00285 0.00075
Au1 -0.00037 0.00113 -0.00058
Au2 0.00173 -0.00268 0.00458
Au3 -0.00021 -0.00104 -0.00100

O17 moved by -0.00569 0.01388 -0.00003
H1 0.00024 0.00143 0.00044
H2 -0.00049 -0.00293 0.00045
H3 -0.00120 -0.00049 0.00029
H4 0.00038 -0.00014 0.00001
H5 0.00039 0.00012 0.00068
H6 -0.00006 0.00093 -0.00122
H7 -0.00109 -0.00073 0.00012
H8 0.00173 0.00075 0.00059
H9 0.00020 -0.00026 -0.00095
H10 0.00035 -0.00340 -0.00090
H11 -0.00059 0.00094 -0.00049
H12 0.00171 -0.00087 -0.00067
N1 -0.00143 0.00412 0.00017
N2 -0.00331 -0.00228 0.00191
N3 0.01816 0.16198 -0.00470
N4 0.00198 -0.00436 0.00188
N5 0.00004 0.00110 -0.00264
N6 -0.00002 -0.00066 -0.00453
O1 0.00240 0.00054 0.00119
O2 -0.00567 0.00774 -0.00965
O3 0.00094 -0.00250 0.00122
O4 -0.00102 0.00278 -0.00132
O5 0.00076 0.00011 -0.00007
O6 -0.00099 0.00030 0.00161
O7 -0.00131 0.00237 0.00184
O8 0.05374 -0.00637 0.01671
O9 -0.00071 -0.00045 -0.00028
O10 -0.00074 0.00012 0.00080
O11 0.00084 -0.00270 0.00024
O12 -0.00122 0.00122 0.00091
O13 -0.00146 -0.00104 -0.00085
O14 -0.00021 0.00077 -0.00154
O15 -0.00084 -0.00345 0.00061
O16 0.00464 0.00150 -0.00406
O17 -0.07679 -0.13631 -0.01083
O18 0.00023 0.00275 0.00147
O19 0.01492 -0.03602 -0.00396
O20 0.00078 -0.00016 -0.00105
O21 0.00262 -0.00039 0.00064
O22 -0.00185 0.00125 0.00029
O23 0.00144 -0.00031 -0.00071
O24 -0.00089 0.00055 0.00375
O25 0.00301 0.00613 0.01019
O26 -0.00103 -0.00033 -0.00254
O27 -0.00014 -0.00177 0.00068
O28 -0.00032 0.00020 0.00166
O29 -0.00025 0.00128 -0.00017
O30 -0.00014 -0.00141 -0.00054
K1 0.00057 -0.00048 0.00078
Zn1 -0.00151 0.00005 0.00088
Zn2 -0.00275 -0.00021 -0.00155
Zn3 0.00085 0.00055 -0.00094
Zn4 0.00102 0.00011 -0.00016
Zn5 -0.00430 0.00516 -0.00244
Zn6 0.00133 0.00012 0.00297
Cs1 -0.00452 0.00584 0.00428
Cs2 -0.00049 -0.00201 0.00032
Au1 -0.00019 0.00098 -0.00072
Au2 0.00157 -0.00226 0.00149
Au3 0.00063 0.00049 -0.00155

O17 moved by 0.00569 -0.01388 0.00003
H1 0.00167 0.00055 0.00063
H2 0.00095 0.00221 0.00077
H3 -0.00133 -0.00054 0.00101
H4 0.00056 -0.00065 0.00026
H5 0.00065 -0.00042 0.00051
H6 -0.00086 0.00026 -0.00023
H7 -0.00109 -0.00062 0.00032
H8 0.00044 0.00029 0.00070
H9 0.00046 -0.00065 -0.00127
H10 -0.00018 0.00271 -0.00012
H11 -0.00081 0.00107 -0.00031
H12 0.00136 -0.00052 -0.00023
N1 0.00075 -0.00081 -0.00253
N2 -0.00239 -0.00211 0.00102
N3 -0.01137 -0.15195 -0.00349
N4 -0.00302 0.00369 0.00172
N5 -0.00021 0.00074 -0.00192
N6 0.00105 0.00181 -0.00357
O1 0.00256 0.00055 0.00078
O2 0.00803 -0.01145 0.00851
O3 0.00108 -0.00121 0.00116
O4 -0.00083 0.00150 -0.00094
O5 0.00052 0.00015 -0.00034
O6 -0.00027 0.00090 0.00107
O7 0.00156 -0.00155 0.00112
O8 -0.04811 0.00999 -0.01076
O9 -0.00040 -0.00245 -0.00138
O10 -0.00112 0.00012 0.00016
O11 -0.00148 0.00125 0.00037
O12 -0.00210 0.00173 0.00143
O13 -0.00155 -0.00061 -0.00151
O14 -0.00014 -0.00029 -0.00144
O15 -0.00078 -0.00198 0.00070
O16 0.00399 0.00141 -0.00323
O17 0.06092 0.12399 0.01568
O18 0.00226 -0.00129 0.00150
O19 -0.00951 0.03818 0.00072
O20 0.00053 -0.00044 -0.00092
O21 0.00282 -0.00051 0.00020
O22 0.00022 -0.00150 0.00017
O23 -0.00061 0.00052 0.00129
O24 -0.00120 -0.00005 0.00275
O25 -0.00166 -0.00687 -0.00582
O26 -0.00025 -0.00055 -0.00229
O27 -0.00161 -0.00039 0.00046
O28 -0.00080 -0.00003 0.00208
O29 -0.00068 0.00129 -0.00206
O30 -0.00046 0.00012 -0.00172
K1 0.00003 -0.00111 0.00061
Zn1 -0.00105 -0.00010 0.00148
Zn2 0.00141 0.00017 0.00052
Zn3 -0.00136 0.00013 0.00323
Zn4 0.00130 -0.00060 -0.00010
Zn5 0.00165 -0.00575 0.00402
Zn6 -0.00330 0.00384 0.00047
Cs1 0.00099 -0.00409 -0.00485
Cs2 0.00070 0.00082 -0.00048
Au1 -0.00010 0.00128 -0.00061
Au2 0.00206 -0.00004 -0.00323
Au3 0.00007 -0.00007 -0.00206

O17 moved by -0.00188 -0.00285 0.01461
H1 0.00102 -0.00007 0.00264
H2 0.00085 -0.00018 0.00266
H3 -0.00097 -0.00038 -0.00084
H4 0.00071 -0.00026 -0.00066
H5 -0.00035 0.00022 0.00147
H6 -0.00027 -0.00067 0.00028
H7 -0.00117 -0.00071 -0.00014
H8 0.00091 0.00006 0.00108
H9 0.00081 -0.00057 -0.00005
H10 0.00031 0.00091 0.00170
H11 -0.00125 0.00135 -0.00084
H12 0.00143 -0.00069 -0.00079
N1 -0.00019 0.00093 -0.00144
N2 -0.00060 -0.00073 -0.00155
N3 -0.13649 -0.08531 0.19674
N4 -0.00206 0.00049 0.00183
N5 -0.00055 0.00072 -0.00247
N6 0.00095 -0.00026 -0.00757
O1 0.00238 0.00021 0.00190
O2 0.00773 -0.01071 0.00152
O3 0.00105 -0.00485 0.00030
O4 -0.00110 0.00180 0.00020
O5 0.00048 0.00026 0.00102
O6 -0.00098 0.00174 0.00160
O7 0.00097 0.00034 0.00047
O8 0.05486 0.04163 -0.03172
O9 -0.00100 -0.00079 0.00060
O10 -0.00067 0.00027 0.00097
O11 -0.00064 0.00013 -0.00041
O12 -0.00275 0.00188 0.00269
O13 -0.00128 -0.00066 0.00007
O14 -0.00081 0.00000 0.00018
O15 -0.00071 -0.00248 0.00087
O16 0.00278 0.00035 -0.00173
O17 0.19646 0.10085 -0.24068
O18 0.00182 0.00021 0.00071
O19 -0.12381 -0.06047 0.04512
O20 0.00023 -0.00176 0.00048
O21 0.00288 -0.00044 0.00064
O22 -0.00006 -0.00043 -0.00092
O23 -0.00056 0.00004 -0.00005
O24 -0.00119 0.00088 0.00572
O25 0.00137 0.00714 0.00333
O26 -0.00283 -0.00059 0.00110
O27 -0.00185 -0.00124 -0.00058
O28 -0.00284 0.00016 -0.00119
O29 -0.00034 0.00117 -0.00009
O30 0.00037 -0.00027 -0.00034
K1 -0.00025 -0.00060 -0.00057
Zn1 -0.00134 0.00003 -0.00086
Zn2 -0.00139 0.00068 -0.00107
Zn3 0.00022 0.00003 -0.00063
Zn4 0.00231 -0.00199 -0.00154
Zn5 -0.00189 -0.00256 0.02222
Zn6 0.00813 0.01199 0.00209
Cs1 -0.00203 0.00266 0.00138
Cs2 0.00050 -0.00005 0.00034
Au1 0.00003 0.00103 -0.00083
Au2 0.00220 -0.00079 -0.00223
Au3 0.00039 0.00038 -0.00212

O17 moved by 0.00188 0.00285 -0.01461
H1 0.00088 0.00203 -0.00154
H2 -0.00040 -0.00060 -0.00146
H3 -0.00156 -0.00065 0.00213
H4 0.00023 -0.00052 0.00093
H5 0.00137 -0.00051 -0.00026
H6 -0.00066 0.00184 -0.00172
H7 -0.00101 -0.00064 0.00058
H8 0.00131 0.00099 0.00016
H9 -0.00015 -0.00034 -0.00219
H10 -0.00012 -0.00155 -0.00276
H11 -0.00016 0.00067 0.00003
H12 0.00164 -0.00070 -0.00010
N1 -0.00052 0.00239 -0.00086
N2 -0.00508 -0.00365 0.00447
N3 0.13769 0.09102 -0.20488
N4 0.00102 -0.00110 0.00176
N5 0.00040 0.00114 -0.00210
N6 0.00008 0.00140 -0.00054
O1 0.00258 0.00087 0.00007
O2 -0.00547 0.00710 -0.00289
O3 0.00096 0.00104 0.00210
O4 -0.00074 0.00249 -0.00247
O5 0.00080 0.00001 -0.00142
O6 -0.00027 -0.00052 0.00108
O7 -0.00067 0.00043 0.00247
O8 -0.04819 -0.03852 0.03809
O9 -0.00011 -0.00209 -0.00225
O10 -0.00120 -0.00004 0.00000
O11 0.00001 -0.00158 0.00100
O12 -0.00057 0.00107 -0.00035
O13 -0.00174 -0.00100 -0.00243
O14 0.00046 0.00049 -0.00316
O15 -0.00091 -0.00293 0.00042
O16 0.00585 0.00254 -0.00557
O17 -0.20302 -0.10614 0.24189
O18 0.00069 0.00124 0.00227
O19 0.12382 0.06024 -0.04653
O20 0.00109 0.00115 -0.00244
O21 0.00256 -0.00046 0.00020
O22 -0.00158 0.00016 0.00139
O23 0.00144 0.00016 0.00059
O24 -0.00090 -0.00038 0.00078
O25 -0.00011 -0.00796 0.00088
O26 0.00148 -0.00030 -0.00584
O27 0.00003 -0.00094 0.00171
O28 0.00161 0.00000 0.00491
O29 -0.00059 0.00140 -0.00215
O30 -0.00095 -0.00102 -0.00195
K1 0.00085 -0.00098 0.00195
Zn1 -0.00121 -0.00008 0.00323
Zn2 0.00009 -0.00068 0.00001
Zn3 -0.00075 0.00064 0.00294
Zn4 0.00003 0.00145 0.00127
Zn5 0.00001 0.00204 -0.01901
Zn6 -0.00992 -0.00782 0.00129
Cs1 -0.00155 -0.00086 -0.00177
Cs2 -0.00030 -0.00115 -0.00047
Au1 -0.00031 0.00124 -0.00050
Au2 0.00143 -0.00153 0.00054
Au3 0.00030 0.00003 -0.00150

O18 moved by 0.01500 -0.00001 -0.00003
H1 0.00110 0.00083 0.00094
H2 0.01420 0.00155 0.00191
H3 -0.00144 -0.00063 0.00094
H4 0.00058 -0.00042 0.00036
H5 -0.01302 0.00163 0.00805
H6 -0.00004 0.00289 -0.00722
H7 -0.00096 -0.00087 0.00034
H8 0.00099 -0.00091 0.00000
H9 0.00084 -0.00080 -0.00113
H10 -0.00512 0.00428 -0.00824
H11 -0.00074 0.00118 -0.00012
H12 0.00131 -0.00071 -0.00047
N1 0.00041 -0.00170 -0.00009
N2 -0.00354 -0.00221 0.00214
N3 0.00691 0.00937 -0.00182
N4 0.32656 -0.15120 -0.02048
N5 -0.00112 0.00204 -0.00256
N6 -0.00052 -0.00047 -0.00233
O1 0.00223 0.00037 0.00048
O2 -0.00146 0.00330 0.00250
O3 0.02570 -0.00200 -0.01191
O4 -0.00107 0.00258 -0.00100
O5 0.00065 0.00030 -0.00041
O6 -0.00169 0.00013 0.00599
O7 -0.04076 -0.03470 0.00819
O8 0.00232 -0.00286 0.00104
O9 -0.00036 -0.00080 -0.00111
O10 -0.00045 -0.00050 0.00095
O11 -0.00164 0.00114 -0.00012
O12 -0.00129 0.00125 0.00083
O13 -0.00147 -0.00111 -0.00146
O14 0.00014 0.00098 -0.00281
O15 -0.00009 -0.00067 0.00089
O16 0.00471 0.00157 -0.00413
O17 -0.00890 -0.00633 0.00164
O18 -0.45853 0.25547 0.04793
O19 0.00190 -0.00107 -0.00083
O20 0.00082 -0.00019 -0.00124
O21 0.00334 -0.00053 0.00025
O22 0.15428 -0.08055 -0.02638
O23 0.00097 0.00069 0.00002
O24 -0.00082 0.00028 0.00229
O25 0.00566 -0.00268 0.00753
O26 -0.00002 -0.00200 -0.00325
O27 -0.00055 -0.00011 0.00070
O28 0.00110 0.00079 0.00284
O29 0.00020 0.00197 -0.00120
O30 -0.00032 -0.00163 -0.00024
K1 0.00056 -0.00051 0.00118
Zn1 -0.00169 -0.00046 0.00118
Zn2 -0.00430 -0.00578 0.00245
Zn3 -0.00020 0.00043 -0.00069
Zn4 0.00179 0.00066 -0.00050
Zn5 -0.00143 0.00156 0.00120
Zn6 -0.00466 0.00817 0.00177
Cs1 0.00129 0.00069 -0.00106
Cs2 -0.00582 -0.00132 0.00049
Au1 0.00061 -0.00010 -0.00070
Au2 0.00205 -0.00121 -0.00166
Au3 0.00077 0.00097 -0.00185

O18 moved by -0.01500 0.00001 0.00003
H1 0.00082 0.00112 0.00015
H2 -0.01342 -0.00172 -0.00023
H3 -0.00108 -0.00040 0.00035
H4 0.00036 -0.00037 -0.00009
H5 0.01433 -0.00218 -0.00688
H6 -0.00090 -0.00175 0.00595
H7 -0.00122 -0.00048 0.00010
H8 0.00131 0.00195 0.00121
H9 -0.00018 -0.00010 -0.00109
H10 0.00525 -0.00481 0.00705
H11 -0.00067 0.00084 -0.00070
H12 0.00178 -0.00069 -0.00043
N1 -0.00110 0.00500 -0.00231
N2 -0.00215 -0.00213 0.00076
N3 -0.00212 -0.00211 -0.00551
N4 -0.30872 0.12784 0.02203
N5 0.00090 -0.00020 -0.00197
N6 0.00154 0.00159 -0.00578
O1 0.00274 0.00071 0.00150
O2 0.00336 -0.00696 -0.00414
O3 -0.02469 -0.00169 0.01479
O4 -0.00077 0.00173 -0.00129
O5 0.00063 -0.00004 0.00000
O6 0.00044 0.00109 -0.00340
O7 0.03998 0.03658 -0.00532
O8 0.00351 0.00573 0.00485
O9 -0.00076 -0.00206 -0.00054
O10 -0.00139 0.00073 0.00001
O11 0.00100 -0.00257 0.00072
O12 -0.00202 0.00170 0.00152
O13 -0.00152 -0.00054 -0.00090
O14 -0.00049 -0.00048 -0.00018
O15 -0.00154 -0.00477 0.00042
O16 0.00391 0.00130 -0.00315
O17 -0.00410 -0.00216 0.00190
O18 0.43734 -0.22856 -0.04201
O19 0.00272 0.00270 -0.00198
O20 0.00049 -0.00044 -0.00072
O21 0.00214 -0.00038 0.00057
O22 -0.14928 0.07613 0.02536
O23 -0.00017 -0.00050 0.00057
O24 -0.00127 0.00022 0.00422
O25 -0.00438 0.00175 -0.00317
O26 -0.00133 0.00115 -0.00150
O27 -0.00123 -0.00211 0.00043
O28 -0.00236 -0.00059 0.00091
O29 -0.00114 0.00059 -0.00102
O30 -0.00027 0.00033 -0.00202
K1 0.00003 -0.00109 0.00020
Zn1 -0.00087 0.00042 0.00118
Zn2 0.00297 0.00586 -0.00359
Zn3 -0.00029 0.00024 0.00297
Zn4 0.00054 -0.00120 0.00025
Zn5 -0.00123 -0.00208 0.00067
Zn6 0.00289 -0.00418 0.00156
Cs1 -0.00497 0.00124 0.00069
Cs2 0.00602 0.00016 -0.00056
Au1 -0.00091 0.00240 -0.00062
Au2 0.00159 -0.00116 0.00002
Au3 -0.00008 -0.00056 -0.00175

O18 moved by -0.00569 0.01388 -0.00003
H1 0.00038 -0.00059 0.00113
H2 -0.01531 -0.01485 -0.00955
H3 -0.00118 -0.00048 0.00058
H4 0.00061 -0.00046 -0.00021
H5 0.01498 0.00936 -0.00675
H6 -0.00206 -0.00391 0.01797
H7 -0.00121 -0.00042 0.00019
H8 -0.00340 0.00169 0.00346
H9 -0.00140 -0.00118 -0.00036
H10 0.00581 -0.00333 0.00515
H11 -0.00055 0.00098 -0.00056
H12 0.00141 -0.00054 -0.00041
N1 -0.00252 0.00238 -0.00379
N2 -0.00234 -0.00239 0.00071
N3 0.00077 -0.00299 -0.00838
N4 -0.22676 0.34268 0.01053
N5 0.00151 -0.00030 -0.00197
N6 0.00180 0.00272 -0.00508
O1 0.00282 0.00009 0.00112
O2 0.01779 0.01217 0.01252
O3 -0.01646 -0.00690 0.01011
O4 -0.00088 0.00051 -0.00060
O5 0.00097 0.00004 -0.00022
O6 0.00142 0.00133 -0.01091
O7 -0.03930 0.15907 -0.01711
O8 0.00293 0.00628 0.00521
O9 -0.00076 -0.00296 -0.00077
O10 -0.00167 0.00073 -0.00026
O11 0.00146 -0.00106 0.00084
O12 -0.00185 0.00189 0.00161
O13 -0.00188 -0.00057 -0.00114
O14 -0.00047 -0.00088 -0.00036
O15 -0.00055 -0.00328 0.00088
O16 0.00401 0.00169 -0.00308
O17 -0.00586 -0.00153 0.00167
O18 0.37241 -0.50252 -0.01750
O19 0.00097 0.00390 -0.00064
O20 0.00056 -0.00024 -0.00072
O21 0.00182 -0.00027 0.00075
O22 -0.10762 0.00099 0.01881
O23 0.00063 0.00025 0.00131
O24 -0.00166 -0.00003 0.00336
O25 -0.00492 0.00122 -0.00277
O26 -0.00070 0.00119 -0.00193
O27 0.00094 0.00019 0.00032
O28 0.00118 0.00018 -0.00047
O29 -0.00074 0.00072 -0.00151
O30 -0.00083 0.00131 -0.00129
K1 0.00020 -0.00130 -0.00060
Zn1 -0.00132 0.00014 0.00099
Zn2 0.00217 0.00439 -0.00160
Zn3 0.00160 0.00063 0.00473
Zn4 -0.00100 -0.00261 0.00107
Zn5 0.00095 -0.00826 0.00020
Zn6 0.00262 -0.00275 0.00123
Cs1 -0.00378 0.00111 0.00075
Cs2 0.00490 0.00078 -0.00092
Au1 -0.00156 0.00412 0.00021
Au2 0.00083 0.00218 -0.00411
Au3 0.00004 -0.00032 -0.00179

O18 moved by 0.00569 -0.01388 0.00003
H1 0.00156 0.00255 -0.00003
H2 0.01546 0.01416 0.01065
H3 -0.00135 -0.00055 0.00071
H4 0.00033 -0.00033 0.00047
H5 -0.01439 -0.00934 0.00813
H6 0.00122 0.00516 -0.01987
H7 -0.00097 -0.00093 0.00025
H8 0.00562 -0.00065 -0.00221
H9 0.00209 0.00026 -0.00186
H10 -0.00570 0.00272 -0.00622
H11 -0.00086 0.00104 -0.00025
H12 0.00166 -0.00085 -0.00049
N1 0.00191 0.00073 0.00145
N2 -0.00335 -0.00198 0.00220
N3 0.00410 0.01044 0.00113
N4 0.26668 -0.38691 -0.01012
N5 -0.00172 0.00218 -0.00257
N6 -0.00077 -0.00160 -0.00305
O1 0.00214 0.00099 0.00084
O2 -0.01531 -0.01549 -0.01370
O3 0.01867 0.00292 -0.00780
O4 -0.00096 0.00378 -0.00167
O5 0.00031 0.00023 -0.00018
O6 -0.00273 -0.00012 0.01392
O7 0.04207 -0.16563 0.02066
O8 0.00286 -0.00345 0.00063
O9 -0.00036 0.00009 -0.00087
O10 -0.00017 -0.00052 0.00124
O11 -0.00219 -0.00027 -0.00025
O12 -0.00147 0.00106 0.00074
O13 -0.00112 -0.00110 -0.00122
O14 0.00011 0.00137 -0.00261
O15 -0.00106 -0.00206 0.00044
O16 0.00462 0.00119 -0.00420
O17 -0.00723 -0.00697 0.00186
O18 -0.41520 0.55378 0.02345
O19 0.00366 -0.00235 -0.00217
O20 0.00075 -0.00037 -0.00124
O21 0.00365 -0.00065 0.00008
O22 0.10808 -0.00081 -0.01875
O23 0.00017 -0.00002 -0.00073
O24 -0.00043 0.00054 0.00317
O25 0.00627 -0.00206 0.00705
O26 -0.00062 -0.00210 -0.00285
O27 -0.00273 -0.00235 0.00081
O28 -0.00238 -0.00002 0.00422
O29 -0.00018 0.00186 -0.00073
O30 0.00024 -0.00261 -0.00095
K1 0.00041 -0.00030 0.00199
Zn1 -0.00124 -0.00020 0.00136
Zn2 -0.00355 -0.00449 0.00060
Zn3 -0.00215 0.00002 -0.00249
Zn4 0.00338 0.00211 -0.00136
Zn5 -0.00360 0.00765 0.00164
Zn6 -0.00441 0.00698 0.00209
Cs1 0.00013 0.00087 -0.00113
Cs2 -0.00474 -0.00193 0.00078
Au1 0.00130 -0.00190 -0.00155
Au2 0.00280 -0.00450 0.00241
Au3 0.00066 0.00074 -0.00181

O18 moved by -0.00188 -0.00285 0.01461
H1 0.00104 0.00073 0.00130
H2 -0.00304 -0.00514 0.00452
H3 -0.00098 -0.00033 -0.00054
H4 0.00049 -0.00036 -0.00046
H5 0.00460 -0.00386 0.00473
H6 -0.00170 0.00130 -0.00160
H7 -0.00106 -0.00059 -0.00024
H8 0.00002 0.00095 0.00184
H9 0.00051 -0.00030 -0.00049
H10 0.00189 -0.00221 0.00217
H11 -0.00066 0.00093 -0.00056
H12 0.00139 -0.00068 -0.00060
N1 -0.00069 -0.00035 0.00074
N2 -0.00200 -0.00162 0.00028
N3 0.00196 0.00488 -0.00019
N4 -0.03214 -0.04837 0.13096
N5 -0.00084 0.00249 -0.00257
N6 0.00067 -0.00012 -0.00648
O1 0.00224 0.00079 0.00194
O2 0.00572 0.00447 -0.00012
O3 -0.00945 -0.00043 0.00278
O4 -0.00068 0.00177 -0.00053
O5 0.00039 -0.00008 0.00057
O6 0.00048 0.00011 0.00130
O7 0.02379 -0.03659 -0.03599
O8 0.00317 -0.00005 0.00171
O9 -0.00066 -0.00088 0.00002
O10 -0.00037 -0.00053 0.00140
O11 -0.00108 0.00024 -0.00053
O12 -0.00201 0.00148 0.00171
O13 -0.00151 -0.00143 -0.00029
O14 -0.00065 0.00029 -0.00049
O15 -0.00013 -0.00087 0.00033
O16 0.00386 0.00068 -0.00287
O17 -0.00657 -0.00454 0.00095
O18 0.05675 0.05465 -0.06835
O19 0.00300 0.00119 -0.00327
O20 0.00053 -0.00081 -0.00037
O21 0.00315 -0.00077 0.00043
O22 -0.04378 0.03190 -0.03412
O23 0.00092 0.00025 -0.00088
O24 -0.00092 0.00059 0.00496
O25 -0.00126 0.00048 -0.00021
O26 -0.00061 0.00011 -0.00219
O27 -0.00113 -0.00101 0.00037
O28 -0.00047 0.00019 0.00024
O29 -0.00077 0.00105 -0.00065
O30 -0.00032 -0.00005 -0.00103
K1 0.00039 -0.00075 0.00046
Zn1 -0.00104 0.00012 0.00022
Zn2 0.00120 0.00185 -0.00161
Zn3 -0.00080 0.00052 0.00136
Zn4 0.00115 -0.00010 -0.00059
Zn5 -0.00017 -0.00215 0.00124
Zn6 -0.00063 -0.00019 0.00250
Cs1 -0.00307 0.00125 0.00089
Cs2 0.00002 -0.00066 -0.00027
Au1 -0.00031 0.00118 -0.00067
Au2 0.00198 -0.00045 -0.00136
Au3 0.00015 -0.00015 -0.00178

O18 moved by 0.00188 0.00285 -0.01461
H1 0.00088 0.00122 -0.00022
H2 0.00332 0.00430 -0.00325
H3 -0.00155 -0.00070 0.00183
H4 0.00045 -0.00042 0.00073
H5 -0.00367 0.00349 -0.00351
H6 0.00076 -0.00016 0.00031
H7 -0.00112 -0.00075 0.00068
H8 0.00219 0.00011 -0.00058
H9 0.00015 -0.00062 -0.00172
H10 -0.00166 0.00155 -0.00314
H11 -0.00075 0.00109 -0.00024
H12 0.00168 -0.00071 -0.00030
N1 0.00004 0.00365 -0.00320
N2 -0.00368 -0.00276 0.00263
N3 0.00289 0.00233 -0.00714
N4 0.02821 0.05068 -0.12754
N5 0.00068 -0.00067 -0.00198
N6 0.00038 0.00128 -0.00165
O1 0.00273 0.00029 0.00003
O2 -0.00350 -0.00789 -0.00137
O3 0.01125 -0.00334 -0.00035
O4 -0.00116 0.00251 -0.00175
O5 0.00088 0.00034 -0.00098
O6 -0.00171 0.00110 0.00128
O7 -0.02358 0.03782 0.03813
O8 0.00267 0.00289 0.00419
O9 -0.00046 -0.00202 -0.00167
O10 -0.00151 0.00077 -0.00044
O11 0.00043 -0.00167 0.00116
O12 -0.00132 0.00148 0.00064
O13 -0.00150 -0.00022 -0.00207
O14 0.00030 0.00019 -0.00248
O15 -0.00152 -0.00460 0.00100
O16 0.00476 0.00222 -0.00441
O17 -0.00648 -0.00391 0.00259
O18 -0.05061 -0.05676 0.07146
O19 0.00162 0.00043 0.00048
O20 0.00078 0.00021 -0.00159
O21 0.00229 -0.00014 0.00041
O22 0.04174 -0.03203 0.03546
O23 -0.00015 -0.00004 0.00151
O24 -0.00118 -0.00009 0.00155
O25 0.00248 -0.00129 0.00440
O26 -0.00071 -0.00097 -0.00259
O27 -0.00064 -0.00115 0.00075
O28 -0.00073 -0.00002 0.00349
O29 -0.00017 0.00151 -0.00161
O30 -0.00028 -0.00122 -0.00125
K1 0.00020 -0.00085 0.00092
Zn1 -0.00151 -0.00017 0.00215
Zn2 -0.00248 -0.00183 0.00057
Zn3 0.00028 0.00015 0.00097
Zn4 0.00117 -0.00044 0.00035
Zn5 -0.00243 0.00148 0.00062
Zn6 -0.00115 0.00426 0.00083
Cs1 -0.00051 0.00077 -0.00138
Cs2 0.00027 -0.00048 0.00011
Au1 -0.00001 0.00112 -0.00063
Au2 0.00165 -0.00187 -0.00032
Au3 0.00054 0.00056 -0.00182

O19 moved by 0.01500 -0.00001 -0.00003
H1 0.00050 0.00312 -0.00366
H2 0.00011 0.00121 0.00060
H3 -0.00152 -0.00066 0.00165
H4 0.00056 -0.00043 0.00049
H5 0.00185 -0.00056 -0.00028
H6 -0.00083 0.00344 -0.00098
H7 -0.00099 -0.00069 0.00044
H8 -0.00344 0.00086 0.00486
H9 -0.00062 -0.00020 -0.00167
H10 0.00063 -0.00145 -0.00085
H11 0.00100 0.00051 -0.00006
H12 0.00151 -0.00086 -0.00036
N1 -0.00190 0.00288 -0.00031
N2 -0.00463 -0.00292 0.00343
N3 0.20637 0.04337 -0.08317
N4 0.00210 0.00230 0.00118
N5 -0.00018 0.00117 -0.00219
N6 0.00019 0.00100 -0.00215
O1 0.00228 0.00044 0.00017
O2 0.00729 -0.00615 -0.00001
O3 0.00299 0.00519 -0.00004
O4 -0.00126 0.00237 -0.00111
O5 0.00128 -0.00013 -0.00127
O6 0.00035 -0.00322 -0.00075
O7 -0.00113 -0.00258 0.00301
O8 -0.04883 -0.00091 0.02218
O9 -0.00037 -0.00180 -0.00145
O10 -0.00095 -0.00007 0.00031
O11 -0.00034 -0.00213 0.00137
O12 -0.00078 0.00109 0.00015
O13 -0.00155 -0.00095 -0.00206
O14 0.00017 0.00042 -0.00238
O15 -0.00072 -0.00296 0.00028
O16 0.00536 0.00210 -0.00499
O17 0.06686 0.03950 -0.10981
O18 0.00085 -0.00089 0.00182
O19 -0.26858 -0.11861 0.17760
O20 0.00101 0.00060 -0.00153
O21 0.00280 -0.00053 0.00022
O22 -0.00251 -0.00050 0.00073
O23 0.00206 0.00017 0.00049
O24 -0.00121 0.00000 0.00190
O25 0.00102 0.00388 0.00463
O26 0.00333 0.00056 -0.01008
O27 0.00194 -0.00065 0.00157
O28 0.01337 0.00181 0.00508
O29 0.00002 0.00180 -0.00142
O30 -0.00082 -0.00111 0.00124
K1 0.00068 -0.00107 0.00174
Zn1 -0.00224 -0.00036 0.00155
Zn2 -0.00300 -0.00243 0.00045
Zn3 0.00217 0.00091 0.00143
Zn4 -0.00124 0.00240 0.00166
Zn5 -0.00935 -0.00250 -0.01076
Zn6 0.03032 0.03094 0.00269
Cs1 -0.00358 0.00320 0.00153
Cs2 -0.00013 -0.00167 -0.00085
Au1 -0.00071 0.00194 -0.00031
Au2 0.00137 -0.00081 -0.00221
Au3 0.00105 0.00065 0.00028

O19 moved by -0.01500 0.00001 0.00003
H1 0.00144 -0.00118 0.00482
H2 0.00034 -0.00199 0.00063
H3 -0.00100 -0.00036 -0.00039
H4 0.00038 -0.00036 -0.00024
H5 -0.00084 0.00029 0.00150
H6 -0.00010 -0.00233 -0.00045
H7 -0.00119 -0.00065 0.00000
H8 0.00567 0.00018 -0.00366
H9 0.00130 -0.00072 -0.00054
H10 -0.00045 0.00082 -0.00017
H11 -0.00237 0.00151 -0.00076
H12 0.00156 -0.00053 -0.00054
N1 0.00124 0.00037 -0.00206
N2 -0.00103 -0.00144 -0.00054
N3 -0.19905 -0.03504 0.06956
N4 -0.00318 -0.00293 0.00241
N5 0.00000 0.00067 -0.00237
N6 0.00084 0.00012 -0.00601
O1 0.00267 0.00064 0.00182
O2 -0.00511 0.00265 -0.00145
O3 -0.00103 -0.00906 0.00246
O4 -0.00057 0.00192 -0.00116
O5 0.00000 0.00040 0.00088
O6 -0.00162 0.00452 0.00348
O7 0.00146 0.00339 -0.00008
O8 0.05448 0.00386 -0.01484
O9 -0.00074 -0.00107 -0.00019
O10 -0.00091 0.00030 0.00067
O11 -0.00032 0.00073 -0.00079
O12 -0.00255 0.00187 0.00222
O13 -0.00145 -0.00071 -0.00027
O14 -0.00053 0.00007 -0.00058
O15 -0.00091 -0.00244 0.00104
O16 0.00325 0.00078 -0.00228
O17 -0.07829 -0.04603 0.10922
O18 0.00166 0.00235 0.00114
O19 0.27158 0.12020 -0.17224
O20 0.00030 -0.00121 -0.00042
O21 0.00265 -0.00037 0.00063
O22 0.00090 0.00023 -0.00028
O23 -0.00127 0.00004 0.00008
O24 -0.00088 0.00052 0.00464
O25 0.00023 -0.00474 -0.00044
O26 -0.00476 -0.00149 0.00535
O27 -0.00374 -0.00151 -0.00044
O28 -0.01492 -0.00171 -0.00146
O29 -0.00095 0.00077 -0.00082
O30 0.00022 -0.00016 -0.00349
K1 -0.00009 -0.00052 -0.00038
Zn1 -0.00032 0.00030 0.00079
Zn2 0.00171 0.00242 -0.00150
Zn3 -0.00272 -0.00025 0.00087
Zn4 0.00362 -0.00293 -0.00197
Zn5 0.00692 0.00188 0.01267
Zn6 -0.03419 -0.02986 0.00146
Cs1 -0.00006 -0.00128 -0.00186
Cs2 0.00034 0.00049 0.00072
Au1 0.00044 0.00032 -0.00103
Au2 0.00225 -0.00151 0.00051
Au3 -0.00034 -0.00024 -0.00385

O19 moved by -0.00569 0.01388 -0.00003
H1 0.00137 0.00115 0.00140
H2 0.00113 -0.00094 -0.00041
H3 -0.00126 -0.00053 0.00049
H4 0.00049 -0.00040 0.00009
H5 0.00174 -0.00152 -0.00011
H6 0.00080 -0.00208 -0.00138
H7 -0.00106 -0.00070 0.00015
H8 0.00198 0.00048 -0.00018
H9 0.00085 -0.00078 -0.00109
H10 -0.00042 -0.00105 -0.00034
H11 -0.00110 0.00104 -0.00036
H12 0.00141 -0.00070 -0.00050
N1 -0.00020 0.00146 -0.00051
N2 -0.00292 -0.00204 0.00157
N3 -0.04263 0.12523 0.03878
N4 -0.00135 -0.00548 0.00263
N5 0.00051 0.00000 -0.00234
N6 0.00066 0.00058 -0.00430
O1 0.00233 0.00085 0.00117
O2 -0.00158 -0.00103 0.00005
O3 0.00365 0.00803 -0.00086
O4 -0.00087 0.00238 -0.00097
O5 0.00048 0.00012 0.00010
O6 -0.00288 0.00432 0.00433
O7 0.00097 0.00550 -0.00045
O8 0.01505 -0.02908 0.04488
O9 -0.00049 -0.00157 -0.00086
O10 -0.00121 0.00049 0.00029
O11 -0.00020 -0.00067 0.00001
O12 -0.00173 0.00140 0.00104
O13 -0.00154 -0.00050 -0.00095
O14 -0.00022 0.00011 -0.00133
O15 -0.00077 -0.00253 0.00044
O16 0.00426 0.00145 -0.00365
O17 0.01688 -0.03689 -0.01046
O18 -0.00031 0.00375 0.00196
O19 -0.00481 -0.09109 -0.06946
O20 0.00064 -0.00031 -0.00089
O21 0.00241 -0.00022 0.00076
O22 -0.00038 0.00087 -0.00015
O23 0.00054 0.00022 -0.00009
O24 -0.00102 0.00021 0.00351
O25 0.00326 0.00144 0.00300
O26 -0.00054 -0.00110 -0.00120
O27 -0.00146 -0.00040 0.00056
O28 -0.00249 -0.00076 0.00098
O29 -0.00036 0.00143 -0.00090
O30 -0.00017 -0.00145 -0.00027
K1 -0.00003 -0.00040 0.00028
Zn1 -0.00113 -0.00006 0.00096
Zn2 -0.00194 -0.00193 0.00084
Zn3 -0.00120 -0.00015 -0.00088
Zn4 0.00227 0.00011 -0.00127
Zn5 -0.00278 0.00210 0.00039
Zn6 0.01584 0.02230 0.00251
Cs1 -0.00108 0.00055 -0.00015
Cs2 -0.00023 -0.00078 -0.00031
Au1 0.00060 -0.00029 -0.00109
Au2 0.00214 -0.00140 -0.00048
Au3 0.00004 0.00127 -0.00495

O19 moved by 0.00569 -0.01388 0.00003
H1 0.00056 0.00081 -0.00029
H2 -0.00074 0.00018 0.00166
H3 -0.00126 -0.00050 0.00076
H4 0.00045 -0.00038 0.00016
H5 -0.00072 0.00126 0.00133
H6 -0.00171 0.00323 -0.00007
H7 -0.00112 -0.00064 0.00028
H8 0.00022 0.00056 0.00147
H9 -0.00017 -0.00012 -0.00111
H10 0.00059 0.00040 -0.00067
H11 -0.00030 0.00098 -0.00046
H12 0.00166 -0.00069 -0.00040
N1 -0.00044 0.00181 -0.00188
N2 -0.00272 -0.00232 0.00129
N3 0.04609 -0.11733 -0.04339
N4 0.00016 0.00483 0.00097
N5 -0.00070 0.00184 -0.00222
N6 0.00038 0.00053 -0.00388
O1 0.00262 0.00023 0.00083
O2 0.00379 -0.00242 -0.00152
O3 -0.00168 -0.01198 0.00327
O4 -0.00097 0.00191 -0.00129
O5 0.00080 0.00015 -0.00048
O6 0.00158 -0.00304 -0.00158
O7 -0.00065 -0.00458 0.00333
O8 -0.00959 0.03262 -0.03875
O9 -0.00063 -0.00129 -0.00076
O10 -0.00065 -0.00026 0.00069
O11 -0.00047 -0.00074 0.00059
O12 -0.00161 0.00156 0.00133
O13 -0.00147 -0.00115 -0.00138
O14 -0.00015 0.00037 -0.00162
O15 -0.00086 -0.00289 0.00089
O16 0.00434 0.00142 -0.00360
O17 -0.03047 0.02796 0.01460
O18 0.00286 -0.00230 0.00100
O19 0.01223 0.09142 0.06285
O20 0.00066 -0.00032 -0.00105
O21 0.00304 -0.00069 0.00008
O22 -0.00117 -0.00113 0.00058
O23 0.00023 -0.00002 0.00067
O24 -0.00108 0.00031 0.00304
O25 -0.00196 -0.00229 0.00121
O26 -0.00083 0.00020 -0.00356
O27 -0.00034 -0.00178 0.00055
O28 0.00133 0.00091 0.00273
O29 -0.00057 0.00114 -0.00133
O30 -0.00041 0.00019 -0.00199
K1 0.00062 -0.00118 0.00107
Zn1 -0.00142 0.00001 0.00137
Zn2 0.00064 0.00194 -0.00191
Zn3 0.00066 0.00080 0.00314
Zn4 0.00010 -0.00065 0.00098
Zn5 0.00017 -0.00275 0.00161
Zn6 -0.01811 -0.01785 0.00101
Cs1 -0.00257 0.00132 -0.00020
Cs2 0.00045 -0.00038 0.00018
Au1 -0.00088 0.00255 -0.00024
Au2 0.00148 -0.00091 -0.00121
Au3 0.00064 -0.00086 0.00135

O19 moved by -0.00188 -0.00285 0.01461
H1 -0.00028 -0.00088 0.00457
H2 -0.00131 -0.00051 0.00324
H3 -0.00025 -0.00011 -0.00321
H4 0.00040 -0.00015 -0.00111
H5 -0.00129 0.00113 0.00302
H6 0.00034 -0.00295 0.00115
H7 -0.00109 -0.00080 -0.00057
H8 0.00169 0.00022 0.00111
H9 0.00108 -0.00054 0.00103
H10 -0.00006 0.00113 0.00094
H11 -0.00219 0.00184 -0.00123
H12 0.00147 -0.00063 -0.00103
N1 -0.00093 0.00407 -0.00075
N2 0.00104 -0.00046 -0.00347
N3 -0.09442 -0.02135 0.32118
N4 -0.00371 -0.00243 0.00160
N5 0.00135 0.00063 -0.00414
N6 0.00105 -0.00135 -0.01017
O1 0.00200 -0.00052 0.00341
O2 0.00139 0.00167 -0.00587
O3 -0.00181 -0.01233 -0.00077
O4 -0.00049 0.00167 -0.00017
O5 0.00010 0.00061 0.00244
O6 -0.00226 0.00576 0.00357
O7 0.00122 0.00251 -0.00022
O8 0.00585 0.04616 0.13318
O9 -0.00070 -0.00008 0.00135
O10 -0.00082 0.00028 0.00182
O11 0.00120 -0.00160 -0.00092
O12 -0.00297 0.00235 0.00390
O13 -0.00189 -0.00087 0.00208
O14 -0.00121 -0.00018 0.00122
O15 -0.00063 -0.00348 0.00133
O16 0.00204 -0.00009 -0.00056
O17 -0.10895 -0.04290 0.05336
O18 0.00224 0.00142 -0.00026
O19 0.21640 0.04224 -0.53616
O20 0.00008 -0.00219 0.00133
O21 0.00148 -0.00007 0.00196
O22 0.00118 0.00022 -0.00087
O23 -0.00030 -0.00087 -0.00200
O24 -0.00129 0.00153 0.00753
O25 0.00094 -0.00321 -0.00210
O26 -0.01029 -0.00138 0.01008
O27 -0.00260 -0.00125 -0.00151
O28 -0.00369 -0.00005 -0.00399
O29 -0.00063 0.00148 0.00032
O30 0.00220 0.00213 0.00073
K1 -0.00055 0.00068 -0.00259
Zn1 -0.00182 -0.00074 -0.00249
Zn2 0.00128 0.00250 -0.00160
Zn3 -0.00146 -0.00224 -0.00062
Zn4 0.00470 -0.00449 -0.00296
Zn5 -0.00252 -0.00297 0.01626
Zn6 -0.00453 -0.00344 0.00897
Cs1 0.00207 -0.00181 -0.00312
Cs2 -0.00079 -0.00152 0.00056
Au1 0.00025 0.00066 -0.00101
Au2 0.00163 -0.00062 0.00021
Au3 0.00102 -0.00180 0.00205

O19 moved by 0.00188 0.00285 -0.01461
H1 0.00222 0.00289 -0.00360
H2 0.00178 -0.00025 -0.00207
H3 -0.00229 -0.00093 0.00456
H4 0.00054 -0.00064 0.00140
H5 0.00234 -0.00143 -0.00185
H6 -0.00128 0.00415 -0.00256
H7 -0.00109 -0.00053 0.00103
H8 0.00049 0.00084 0.00019
H9 -0.00042 -0.00037 -0.00328
H10 0.00025 -0.00180 -0.00198
H11 0.00082 0.00016 0.00044
H12 0.00160 -0.00076 0.00014
N1 0.00027 -0.00083 -0.00166
N2 -0.00679 -0.00393 0.00645
N3 0.12028 0.03079 -0.37826
N4 0.00269 0.00195 0.00200
N5 -0.00158 0.00121 -0.00036
N6 -0.00002 0.00251 0.00214
O1 0.00297 0.00161 -0.00147
O2 0.00076 -0.00523 0.00453
O3 0.00384 0.00867 0.00313
O4 -0.00136 0.00262 -0.00212
O5 0.00118 -0.00035 -0.00288
O6 0.00098 -0.00450 -0.00087
O7 -0.00094 -0.00185 0.00319
O8 0.00054 -0.04546 -0.13264
O9 -0.00042 -0.00282 -0.00303
O10 -0.00104 -0.00006 -0.00089
O11 -0.00189 0.00019 0.00157
O12 -0.00033 0.00059 -0.00160
O13 -0.00110 -0.00077 -0.00449
O14 0.00088 0.00067 -0.00424
O15 -0.00100 -0.00193 -0.00001
O16 0.00662 0.00300 -0.00676
O17 0.09965 0.03533 -0.05159
O18 0.00030 -0.00006 0.00327
O19 -0.23622 -0.04113 0.59011
O20 0.00124 0.00160 -0.00333
O21 0.00400 -0.00085 -0.00116
O22 -0.00283 -0.00051 0.00134
O23 0.00110 0.00110 0.00265
O24 -0.00080 -0.00105 -0.00108
O25 0.00031 0.00242 0.00638
O26 0.00882 0.00047 -0.01477
O27 0.00083 -0.00092 0.00266
O28 0.00269 0.00020 0.00784
O29 -0.00029 0.00109 -0.00260
O30 -0.00277 -0.00342 -0.00298
K1 0.00116 -0.00232 0.00403
Zn1 -0.00072 0.00070 0.00491
Zn2 -0.00262 -0.00255 0.00058
Zn3 0.00094 0.00292 0.00294
Zn4 -0.00238 0.00402 0.00272
Zn5 0.00001 0.00240 -0.01463
Zn6 0.00180 0.00684 -0.00557
Cs1 -0.00585 0.00377 0.00286
Cs2 0.00105 0.00038 -0.00072
Au1 -0.00054 0.00161 -0.00032
Au2 0.00200 -0.00170 -0.00192
Au3 -0.00037 0.00224 -0.00574

O20 moved by 0.01500 -0.00001 -0.00003
H1 0.00102 0.00110 0.00052
H2 0.00027 -0.00037 0.00072
H3 -0.00127 -0.00058 0.00086
H4 0.00053 0.00069 -0.00003
H5 0.00046 -0.00018 0.00070
H6 -0.00038 0.00057 -0.00042
H7 -0.00184 -0.00124 -0.00032
H8 0.00109 0.00053 0.00078
H9 0.00024 -0.00045 -0.00095
H10 0.00008 -0.00034 -0.00036
H11 -0.00088 0.00108 -0.00041
H12 0.00167 -0.00069 -0.00044
N1 0.00145 0.00304 -0.00280
N2 0.15138 -0.03645 -0.02962
N3 0.00168 0.00330 -0.00314
N4 -0.00112 -0.00055 0.00192
N5 0.00160 -0.00174 -0.00155
N6 0.00411 0.00327 -0.00331
O1 0.00255 0.00068 0.00085
O2 0.00095 -0.00169 -0.00091
O3 0.00105 -0.00184 0.00067
O4 -0.00119 0.00148 -0.00113
O5 0.01094 -0.00018 -0.00614
O6 -0.00024 0.00077 0.00113
O7 0.00030 0.00062 0.00130
O8 0.00308 0.00142 0.00281
O9 -0.00076 -0.00206 -0.00053
O10 -0.00020 0.00401 0.00138
O11 -0.00028 -0.00156 0.00073
O12 -0.01450 -0.08438 0.00542
O13 -0.00109 0.00054 -0.00151
O14 -0.00016 -0.00141 0.00042
O15 -0.00082 -0.00405 0.00248
O16 -0.01754 0.06678 -0.04615
O17 -0.00617 -0.00396 0.00142
O18 0.00143 0.00068 0.00137
O19 0.00268 0.00093 -0.00193
O20 -0.17040 0.04775 0.11358
O21 0.00207 -0.00014 0.00053
O22 -0.00051 -0.00004 -0.00009
O23 -0.00100 -0.00014 0.00130
O24 0.00308 -0.00271 0.00359
O25 0.00058 -0.00052 0.00185
O26 -0.00033 -0.00107 -0.00320
O27 -0.00118 -0.00098 -0.00007
O28 -0.00062 -0.00006 0.00160
O29 -0.00080 0.00009 -0.00158
O30 -0.00214 -0.00039 -0.00151
K1 -0.00164 -0.00067 -0.00027
Zn1 0.03360 0.00756 -0.04155
Zn2 -0.00056 -0.00023 0.00008
Zn3 0.00008 0.00107 -0.00009
Zn4 0.00015 -0.00030 0.00263
Zn5 -0.00097 -0.00018 0.00125
Zn6 -0.00113 0.00212 0.00236
Cs1 -0.00187 0.00040 -0.00064
Cs2 0.00088 0.00030 -0.00087
Au1 -0.00017 0.00124 -0.00067
Au2 0.00189 -0.00122 -0.00061
Au3 0.00085 0.00039 -0.00142

O20 moved by -0.01500 0.00001 0.00003
H1 0.00091 0.00085 0.00057
H2 0.00017 -0.00040 0.00050
H3 -0.00126 -0.00045 0.00043
H4 0.00041 -0.00150 0.00029
H5 0.00055 -0.00010 0.00051
H6 -0.00054 0.00060 -0.00100
H7 -0.00034 -0.00011 0.00077
H8 0.00113 0.00052 0.00047
H9 0.00043 -0.00046 -0.00126
H10 0.00010 -0.00030 -0.00065
H11 -0.00053 0.00094 -0.00040
H12 0.00140 -0.00073 -0.00044
N1 -0.00207 0.00031 0.00038
N2 -0.15786 0.03455 0.03146
N3 0.00319 0.00400 -0.00415
N4 0.00003 -0.00004 0.00168
N5 -0.00187 0.00352 -0.00297
N6 -0.00330 -0.00216 -0.00489
O1 0.00241 0.00041 0.00112
O2 0.00118 -0.00179 -0.00054
O3 0.00097 -0.00195 0.00173
O4 -0.00065 0.00283 -0.00116
O5 -0.00946 0.00041 0.00565
O6 -0.00102 0.00044 0.00154
O7 0.00002 0.00014 0.00163
O8 0.00275 0.00138 0.00306
O9 -0.00035 -0.00078 -0.00110
O10 -0.00162 -0.00370 -0.00041
O11 -0.00039 0.00011 -0.00015
O12 0.01036 0.08613 -0.00327
O13 -0.00187 -0.00214 -0.00086
O14 -0.00025 0.00193 -0.00339
O15 -0.00078 -0.00142 -0.00108
O16 0.02705 -0.06392 0.03927
O17 -0.00689 -0.00452 0.00210
O18 0.00110 0.00075 0.00160
O19 0.00196 0.00066 -0.00088
O20 0.17214 -0.05044 -0.11219
O21 0.00343 -0.00072 0.00031
O22 -0.00110 -0.00023 0.00053
O23 0.00175 0.00033 -0.00070
O24 -0.00531 0.00333 0.00292
O25 0.00068 -0.00031 0.00237
O26 -0.00099 0.00019 -0.00158
O27 -0.00060 -0.00119 0.00118
O28 -0.00059 0.00024 0.00213
O29 -0.00011 0.00249 -0.00070
O30 0.00161 -0.00089 -0.00076
K1 0.00226 -0.00090 0.00164
Zn1 -0.03589 -0.00690 0.04158
Zn2 -0.00076 0.00023 -0.00111
Zn3 -0.00060 -0.00041 0.00243
Zn4 0.00219 -0.00023 -0.00285
Zn5 -0.00164 -0.00045 0.00062
Zn6 -0.00067 0.00197 0.00100
Cs1 -0.00182 0.00144 0.00034
Cs2 -0.00060 -0.00147 0.00061
Au1 -0.00012 0.00103 -0.00066
Au2 0.00174 -0.00110 -0.00107
Au3 -0.00015 0.00003 -0.00216

O20 moved by -0.00569 0.01388 -0.00003
H1 0.00097 -0.00038 0.00202
H2 0.00028 -0.00041 0.00095
H3 -0.00202 -0.00096 0.00008
H4 0.00076 -0.00317 -0.00039
H5 0.00005 0.00001 0.00074
H6 -0.00047 0.00052 -0.00008
H7 -0.00199 -0.00070 0.00059
H8 0.00092 0.00057 0.00100
H9 0.00038 -0.00054 0.00011
H10 0.00032 -0.00031 -0.00027
H11 -0.00061 0.00075 -0.00049
H12 0.00318 -0.00230 -0.00038
N1 0.00091 0.00736 -0.00060
N2 -0.08608 0.31699 -0.04244
N3 0.00087 0.00312 -0.00177
N4 -0.00041 -0.00018 0.00177
N5 -0.00142 -0.00911 0.00004
N6 0.00137 0.00053 -0.01133
O1 0.00279 0.00078 0.00136
O2 0.00130 -0.00199 -0.00179
O3 0.00173 -0.00158 0.00111
O4 -0.00174 0.00451 -0.00104
O5 0.00009 -0.00284 -0.00083
O6 -0.00089 0.00061 0.00062
O7 0.00001 0.00026 0.00105
O8 0.00317 0.00156 0.00228
O9 -0.00454 0.00023 -0.00046
O10 0.00115 0.00753 0.00213
O11 -0.00052 -0.00340 -0.00250
O12 -0.06040 0.14629 0.00838
O13 0.00118 0.00450 -0.00228
O14 -0.00008 -0.00026 0.00008
O15 -0.00019 -0.00466 0.00171
O16 0.04955 0.04374 -0.07074
O17 -0.00567 -0.00380 0.00076
O18 0.00132 0.00083 0.00109
O19 0.00301 0.00109 -0.00282
O20 0.10895 -0.52074 0.09144
O21 0.00334 0.00236 0.00070
O22 -0.00114 -0.00002 -0.00008
O23 -0.00088 -0.00085 -0.00084
O24 -0.00536 0.00367 0.00637
O25 0.00010 -0.00014 0.00084
O26 -0.00060 -0.00044 -0.00249
O27 -0.00027 -0.00142 -0.00081
O28 -0.00081 0.00139 0.00094
O29 0.00205 0.00759 -0.00887
O30 -0.00108 -0.00483 -0.00910
K1 0.00438 0.00067 0.00072
Zn1 -0.01481 0.00804 0.01925
Zn2 -0.00156 0.00051 0.00263
Zn3 0.00159 -0.00184 0.00435
Zn4 0.00108 0.00043 0.00036
Zn5 -0.00168 0.00024 0.00408
Zn6 -0.00097 0.00092 0.00204
Cs1 -0.00296 -0.00519 0.00188
Cs2 0.00031 0.00260 0.00259
Au1 -0.00024 0.00072 -0.00066
Au2 0.00186 -0.00143 -0.00075
Au3 0.00045 0.00257 -0.00220

O20 moved by 0.00569 -0.01388 0.00003
H1 0.00096 0.00235 -0.00095
H2 0.00015 -0.00036 0.00026
H3 -0.00050 -0.00007 0.00123
H4 0.00017 0.00243 0.00068
H5 0.00097 -0.00030 0.00046
H6 -0.00045 0.00065 -0.00136
H7 -0.00017 -0.00062 -0.00014
H8 0.00131 0.00048 0.00024
H9 0.00029 -0.00036 -0.00234
H10 -0.00014 -0.00034 -0.00075
H11 -0.00080 0.00127 -0.00031
H12 -0.00014 0.00092 -0.00051
N1 -0.00157 -0.00425 -0.00176
N2 0.08313 -0.36623 0.06017
N3 0.00404 0.00418 -0.00558
N4 -0.00067 -0.00040 0.00183
N5 0.00117 0.01104 -0.00461
N6 -0.00047 0.00070 0.00325
O1 0.00217 0.00032 0.00060
O2 0.00082 -0.00148 0.00038
O3 0.00028 -0.00222 0.00131
O4 -0.00009 -0.00025 -0.00127
O5 0.00093 0.00313 0.00056
O6 -0.00037 0.00059 0.00207
O7 0.00030 0.00049 0.00190
O8 0.00266 0.00124 0.00362
O9 0.00335 -0.00310 -0.00121
O10 -0.00295 -0.00738 -0.00116
O11 -0.00016 0.00207 0.00315
O12 0.05965 -0.15072 -0.00593
O13 -0.00419 -0.00621 -0.00008
O14 -0.00028 0.00076 -0.00308
O15 -0.00146 -0.00068 -0.00046
O16 -0.04196 -0.04132 0.06471
O17 -0.00740 -0.00469 0.00280
O18 0.00121 0.00059 0.00190
O19 0.00161 0.00050 0.00005
O20 -0.11112 0.57230 -0.11016
O21 0.00214 -0.00327 0.00014
O22 -0.00047 -0.00026 0.00054
O23 0.00169 0.00108 0.00143
O24 0.00319 -0.00319 0.00008
O25 0.00118 -0.00072 0.00342
O26 -0.00073 -0.00042 -0.00227
O27 -0.00152 -0.00076 0.00196
O28 -0.00040 -0.00123 0.00282
O29 -0.00295 -0.00499 0.00660
O30 0.00061 0.00359 0.00718
K1 -0.00385 -0.00233 0.00066
Zn1 0.01196 -0.00780 -0.01677
Zn2 0.00026 -0.00050 -0.00371
Zn3 -0.00215 0.00257 -0.00203
Zn4 0.00129 -0.00097 -0.00069
Zn5 -0.00091 -0.00088 -0.00231
Zn6 -0.00083 0.00318 0.00128
Cs1 -0.00069 0.00720 -0.00227
Cs2 -0.00010 -0.00372 -0.00255
Au1 -0.00004 0.00156 -0.00067
Au2 0.00177 -0.00090 -0.00093
Au3 0.00023 -0.00222 -0.00137

O20 moved by -0.00188 -0.00285 0.01461
H1 0.00097 0.00180 -0.00081
H2 -0.00012 -0.00065 -0.00011
H3 -0.00109 -0.00023 0.00230
H4 0.00025 0.00026 0.00070
H5 0.00070 -0.00030 0.00004
H6 -0.00054 0.00076 -0.00206
H7 -0.00064 -0.00007 0.00119
H8 0.00233 0.00062 -0.00044
H9 0.00035 -0.00037 -0.00294
H10 -0.00018 -0.00042 -0.00134
H11 -0.00089 0.00106 -0.00033
H12 0.00067 0.00052 -0.00031
N1 -0.00236 0.00132 -0.00213
N2 -0.05061 -0.12788 0.18871
N3 0.00393 0.00362 -0.00746
N4 0.00042 0.00021 0.00165
N5 0.00122 0.00562 -0.00366
N6 -0.00195 0.00070 0.00677
O1 0.00278 0.00119 0.00010
O2 0.00040 -0.00123 0.00160
O3 0.00082 -0.00233 0.00353
O4 -0.00036 0.00130 -0.00141
O5 -0.00696 0.00104 0.00439
O6 -0.00040 0.00040 0.00258
O7 -0.00006 -0.00018 0.00233
O8 0.00302 0.00200 0.00466
O9 0.00133 -0.00243 -0.00250
O10 -0.00151 -0.00317 -0.00114
O11 0.00023 -0.00100 0.00133
O12 0.01095 0.01325 -0.04623
O13 -0.00317 -0.00354 -0.00156
O14 -0.00020 0.00227 -0.00571
O15 -0.00035 -0.00340 0.00141
O16 -0.03044 -0.13379 0.06454
O17 -0.00709 -0.00458 0.00343
O18 0.00097 0.00087 0.00221
O19 0.00156 0.00057 0.00124
O20 0.12080 0.25822 -0.30496
O21 0.00195 -0.00180 -0.00014
O22 -0.00132 -0.00051 0.00123
O23 0.00207 0.00014 0.00232
O24 0.00263 -0.00301 -0.00144
O25 0.00078 -0.00205 0.00477
O26 -0.00085 0.00017 -0.00114
O27 -0.00169 -0.00120 0.00294
O28 -0.00110 -0.00004 0.00428
O29 -0.00261 -0.00086 0.00310
O30 0.00577 0.00357 0.02211
K1 -0.00010 -0.00149 0.00222
Zn1 -0.04532 -0.01442 0.05629
Zn2 0.00031 0.00066 -0.00390
Zn3 -0.00322 0.00369 -0.00043
Zn4 0.00193 -0.00081 -0.00289
Zn5 0.00011 -0.00050 -0.00534
Zn6 -0.00115 0.00222 -0.00078
Cs1 -0.00152 0.00539 -0.00090
Cs2 -0.00209 0.00131 0.01104
Au1 0.00006 0.00119 -0.00081
Au2 0.00185 -0.00092 -0.00146
Au3 -0.00133 -0.00275 -0.00066

O20 moved by 0.00188 0.00285 -0.01461
H1 0.00095 0.00014 0.00191
H2 0.00056 -0.00012 0.00132
H3 -0.00144 -0.00080 -0.00100
H4 0.00070 -0.00107 -0.00045
H5 0.00031 0.00002 0.00117
H6 -0.00037 0.00041 0.00063
H7 -0.00156 -0.00127 -0.00074
H8 -0.00012 0.00043 0.00169
H9 0.00033 -0.00054 0.00073
H10 0.00036 -0.00022 0.00033
H11 -0.00051 0.00095 -0.00048
H12 0.00239 -0.00193 -0.00057
N1 0.00166 0.00193 -0.00023
N2 0.04538 0.11283 -0.18265
N3 0.00096 0.00369 0.00016
N4 -0.00150 -0.00079 0.00194
N5 -0.00143 -0.00385 -0.00087
N6 0.00303 0.00046 -0.01506
O1 0.00217 -0.00012 0.00186
O2 0.00174 -0.00226 -0.00304
O3 0.00120 -0.00147 -0.00114
O4 -0.00148 0.00301 -0.00086
O5 0.00835 -0.00077 -0.00490
O6 -0.00087 0.00082 0.00009
O7 0.00037 0.00094 0.00060
O8 0.00280 0.00080 0.00121
O9 -0.00247 -0.00043 0.00088
O10 -0.00032 0.00345 0.00215
O11 -0.00088 -0.00042 -0.00075
O12 -0.01473 -0.00879 0.04828
O13 0.00018 0.00192 -0.00083
O14 -0.00016 -0.00184 0.00281
O15 -0.00126 -0.00202 -0.00009
O16 0.03737 0.13160 -0.07025
O17 -0.00598 -0.00390 0.00010
O18 0.00156 0.00056 0.00077
O19 0.00306 0.00101 -0.00404
O20 -0.12253 -0.24656 0.30393
O21 0.00351 0.00093 0.00100
O22 -0.00029 0.00023 -0.00078
O23 -0.00126 0.00007 -0.00173
O24 -0.00479 0.00354 0.00800
O25 0.00049 0.00124 -0.00056
O26 -0.00048 -0.00105 -0.00364
O27 -0.00008 -0.00097 -0.00182
O28 -0.00011 0.00022 -0.00054
O29 0.00175 0.00342 -0.00542
O30 -0.00651 -0.00491 -0.02497
K1 0.00075 -0.00010 -0.00083
Zn1 0.04753 0.01609 -0.05909
Zn2 -0.00164 -0.00067 0.00284
Zn3 0.00273 -0.00306 0.00274
Zn4 0.00042 0.00028 0.00262
Zn5 -0.00275 -0.00013 0.00723
Zn6 -0.00065 0.00188 0.00413
Cs1 -0.00219 -0.00347 0.00058
Cs2 0.00226 -0.00217 -0.01070
Au1 -0.00035 0.00108 -0.00052
Au2 0.00177 -0.00140 -0.00023
Au3 0.00204 0.00319 -0.00293

O21 moved by 0.01500 -0.00001 -0.00003
H1 0.00034 0.00069 0.00169
H2 0.00024 -0.00044 0.00041
H3 -0.00331 -0.00172 0.01852
H4 -0.00281 -0.00102 -0.00193
H5 0.00086 -0.00015 0.00095
H6 -0.00043 0.00059 -0.00029
H7 -0.00382 0.00234 0.00335
H8 0.00034 0.00042 0.00074
H9 0.00029 -0.00037 -0.00057
H10 -0.00016 -0.00021 -0.00034
H11 0.00041 0.00063 -0.00011
H12 0.00163 -0.00148 -0.00617
N1 -0.00159 0.00658 -0.00234
N2 -0.00562 -0.00325 0.00471
N3 0.00397 0.00545 -0.00214
N4 -0.00160 0.00076 0.00160
N5 0.61567 -0.05526 -0.05759
N6 -0.00339 -0.00907 -0.00373
O1 0.00558 0.00158 -0.01028
O2 0.00151 -0.00182 -0.00081
O3 0.00024 -0.00185 -0.00030
O4 0.00162 0.00262 0.00356
O5 0.00146 -0.00268 -0.00322
O6 0.00039 0.00016 0.00097
O7 0.00020 0.00002 0.00114
O8 0.00144 0.00048 0.00162
O9 0.00815 0.00417 0.00119
O10 0.09781 -0.09289 0.00440
O11 0.00116 -0.00438 -0.00042
O12 -0.00035 0.00153 0.00068
O13 0.12774 0.06676 -0.04003
O14 0.00319 0.00320 -0.00422
O15 -0.00138 -0.00494 0.00184
O16 0.00663 0.00320 -0.00441
O17 -0.00793 -0.00493 0.00162
O18 0.00187 -0.00003 0.00186
O19 0.00239 0.00047 -0.00278
O20 -0.00003 0.00007 -0.00180
O21 -0.84493 0.07713 0.08458
O22 -0.00005 -0.00040 0.00039
O23 0.00114 -0.00081 -0.00049
O24 -0.00087 0.00273 0.00532
O25 0.00082 -0.00006 0.00207
O26 -0.00118 -0.00069 -0.00321
O27 -0.00138 -0.00090 -0.00018
O28 0.00020 0.00023 0.00074
O29 -0.00402 0.00382 0.00359
O30 0.00020 0.00117 -0.00132
K1 0.00326 0.00481 -0.00069
Zn1 0.00367 -0.00123 0.00300
Zn2 0.00055 0.00011 -0.00077
Zn3 -0.00097 -0.00162 -0.00016
Zn4 0.00084 0.00006 0.00159
Zn5 -0.00129 -0.00078 0.00180
Zn6 -0.00057 0.00207 0.00342
Cs1 -0.00712 0.00029 -0.00406
Cs2 0.00103 -0.00245 0.00058
Au1 -0.00226 0.00336 0.00022
Au2 0.00130 0.00026 -0.00201
Au3 -0.00115 -0.00231 -0.00175

O21 moved by -0.01500 0.00001 0.00003
H1 0.00158 0.00126 -0.00060
H2 0.00020 -0.00033 0.00081
H3 0.00075 0.00068 -0.01681
H4 0.00373 0.00024 0.00218
H5 0.00016 -0.00014 0.00026
H6 -0.00049 0.00058 -0.00113
H7 0.00159 -0.00361 -0.00284
H8 0.00187 0.00063 0.00051
H9 0.00037 -0.00053 -0.00164
H10 0.00034 -0.00043 -0.00068
H11 -0.00180 0.00139 -0.00070
H12 0.00137 0.00009 0.00518
N1 0.00091 -0.00327 -0.00005
N2 -0.00010 -0.00117 -0.00176
N3 0.00099 0.00192 -0.00509
N4 0.00051 -0.00133 0.00199
N5 -0.53765 0.04673 0.04440
N6 0.00435 0.01010 -0.00439
O1 -0.00055 -0.00047 0.01197
O2 0.00062 -0.00165 -0.00063
O3 0.00176 -0.00194 0.00268
O4 -0.00344 0.00167 -0.00582
O5 -0.00017 0.00288 0.00275
O6 -0.00163 0.00104 0.00170
O7 0.00011 0.00073 0.00179
O8 0.00433 0.00228 0.00420
O9 -0.00938 -0.00703 -0.00285
O10 -0.09648 0.09011 -0.00347
O11 -0.00180 0.00295 0.00103
O12 -0.00296 0.00143 0.00167
O13 -0.12548 -0.06589 0.03601
O14 -0.00351 -0.00270 0.00125
O15 -0.00025 -0.00050 -0.00051
O16 0.00202 -0.00029 -0.00288
O17 -0.00518 -0.00358 0.00191
O18 0.00067 0.00145 0.00112
O19 0.00224 0.00110 -0.00008
O20 0.00133 -0.00066 -0.00017
O21 0.76402 -0.06717 -0.07361
O22 -0.00155 0.00012 0.00006
O23 -0.00035 0.00101 0.00108
O24 -0.00120 -0.00220 0.00120
O25 0.00046 -0.00077 0.00216
O26 -0.00015 -0.00019 -0.00158
O27 -0.00041 -0.00127 0.00129
O28 -0.00139 -0.00006 0.00299
O29 0.00304 -0.00117 -0.00568
O30 -0.00078 -0.00242 -0.00095
K1 -0.00268 -0.00628 0.00205
Zn1 -0.00614 0.00113 -0.00061
Zn2 -0.00184 -0.00012 -0.00031
Zn3 0.00043 0.00226 0.00244
Zn4 0.00149 -0.00058 -0.00182
Zn5 -0.00132 0.00014 0.00008
Zn6 -0.00124 0.00202 -0.00004
Cs1 0.00340 0.00161 0.00365
Cs2 -0.00083 0.00119 -0.00062
Au1 0.00194 -0.00104 -0.00153
Au2 0.00231 -0.00257 0.00032
Au3 0.00182 0.00268 -0.00184

O21 moved by -0.00569 0.01388 -0.00003
H1 0.00134 0.00131 -0.00017
H2 0.00024 -0.00023 0.00080
H3 -0.00059 -0.00009 0.00008
H4 0.00192 0.00011 0.00090
H5 0.00035 -0.00014 0.00062
H6 -0.00047 0.00049 -0.00072
H7 0.00097 -0.00347 -0.00281
H8 0.00136 0.00056 0.00068
H9 0.00037 -0.00050 -0.00130
H10 0.00016 -0.00042 -0.00044
H11 -0.00114 0.00099 -0.00012
H12 0.00126 0.00058 0.00184
N1 0.00093 -0.00263 -0.00082
N2 -0.00110 -0.00585 0.00145
N3 0.00130 0.00225 -0.00481
N4 -0.00027 -0.00146 0.00203
N5 -0.25322 0.19861 0.00811
N6 0.00223 0.00469 -0.00552
O1 0.00193 0.00046 0.00140
O2 0.00094 -0.00172 -0.00086
O3 0.00118 -0.00205 0.00129
O4 -0.00196 0.00151 -0.00311
O5 -0.00050 0.00307 0.00199
O6 -0.00091 0.00063 0.00139
O7 0.00027 0.00096 0.00153
O8 0.00406 0.00184 0.00408
O9 -0.00275 -0.00357 -0.00132
O10 -0.14875 0.05595 0.00113
O11 -0.00185 0.00228 0.00106
O12 -0.00328 0.00289 0.00154
O13 0.03724 -0.04215 -0.00476
O14 -0.00227 -0.00058 0.00023
O15 -0.00094 -0.00065 0.00007
O16 0.00394 0.00179 -0.00380
O17 -0.00555 -0.00373 0.00194
O18 0.00097 0.00115 0.00108
O19 0.00221 0.00112 -0.00048
O20 0.00118 0.00248 -0.00135
O21 0.36324 -0.22480 -0.00275
O22 -0.00082 0.00012 -0.00001
O23 -0.00044 0.00108 0.00089
O24 -0.00107 -0.00081 0.00278
O25 0.00071 -0.00043 0.00207
O26 -0.00060 -0.00002 -0.00237
O27 -0.00077 -0.00111 0.00092
O28 -0.00099 -0.00028 0.00220
O29 0.00060 -0.00056 -0.00111
O30 -0.00005 -0.00080 -0.00080
K1 0.00150 0.00391 0.00104
Zn1 -0.00392 -0.00152 -0.00244
Zn2 -0.00092 0.00002 -0.00058
Zn3 -0.00016 0.00115 0.00150
Zn4 0.00171 -0.00072 -0.00129
Zn5 -0.00148 -0.00034 0.00053
Zn6 -0.00088 0.00241 0.00135
Cs1 0.00044 0.00289 0.00114
Cs2 0.00035 0.00375 -0.00319
Au1 0.00019 0.00100 -0.00069
Au2 0.00207 -0.00175 -0.00026
Au3 0.00048 0.00035 -0.00175

O21 moved by 0.00569 -0.01388 0.00003
H1 0.00059 0.00065 0.00124
H2 0.00020 -0.00054 0.00041
H3 -0.00190 -0.00093 0.00095
H4 -0.00095 -0.00089 -0.00060
H5 0.00066 -0.00015 0.00058
H6 -0.00045 0.00068 -0.00072
H7 -0.00315 0.00216 0.00331
H8 0.00087 0.00049 0.00057
H9 0.00030 -0.00041 -0.00093
H10 0.00002 -0.00023 -0.00058
H11 -0.00028 0.00104 -0.00069
H12 0.00178 -0.00194 -0.00273
N1 -0.00156 0.00587 -0.00160
N2 -0.00454 0.00146 0.00142
N3 0.00359 0.00504 -0.00251
N4 -0.00082 0.00087 0.00157
N5 0.26899 -0.19671 -0.01409
N6 -0.00124 -0.00355 -0.00255
O1 0.00298 0.00061 0.00074
O2 0.00119 -0.00175 -0.00057
O3 0.00084 -0.00174 0.00111
O4 0.00011 0.00278 0.00079
O5 0.00175 -0.00283 -0.00245
O6 -0.00035 0.00060 0.00128
O7 0.00004 -0.00019 0.00141
O8 0.00178 0.00096 0.00181
O9 0.00164 0.00068 -0.00034
O10 0.15319 -0.05744 -0.00006
O11 0.00117 -0.00365 -0.00044
O12 -0.00008 0.00009 0.00082
O13 -0.04189 0.04011 0.00276
O14 0.00195 0.00106 -0.00321
O15 -0.00070 -0.00476 0.00127
O16 0.00465 0.00109 -0.00347
O17 -0.00751 -0.00474 0.00160
O18 0.00157 0.00028 0.00191
O19 0.00241 0.00046 -0.00230
O20 0.00013 -0.00309 -0.00060
O21 -0.37840 0.22519 0.00453
O22 -0.00079 -0.00039 0.00046
O23 0.00120 -0.00087 -0.00027
O24 -0.00101 0.00129 0.00369
O25 0.00057 -0.00040 0.00216
O26 -0.00071 -0.00087 -0.00241
O27 -0.00101 -0.00106 0.00021
O28 -0.00022 0.00044 0.00155
O29 -0.00152 0.00313 -0.00109
O30 -0.00055 -0.00049 -0.00146
K1 -0.00088 -0.00468 0.00034
Zn1 0.00142 0.00144 0.00478
Zn2 -0.00040 -0.00004 -0.00049
Zn3 -0.00038 -0.00047 0.00080
Zn4 0.00062 0.00018 0.00105
Zn5 -0.00112 -0.00029 0.00132
Zn6 -0.00093 0.00171 0.00199
Cs1 -0.00408 -0.00103 -0.00145
Cs2 -0.00017 -0.00491 0.00314
Au1 -0.00045 0.00124 -0.00064
Au2 0.00156 -0.00058 -0.00143
Au3 0.00023 0.00009 -0.00185

O21 moved by -0.00188 -0.00285 0.01461
H1 0.00143 0.00112 -0.00022
H2 0.00003 -0.00050 0.00049
H3 0.00040 -0.00057 -0.00384
H4 -0.00003 -0.00058 0.00045
H5 0.00038 -0.00015 0.00027
H6 -0.00044 0.00061 -0.00123
H7 -0.00132 -0.00020 0.00086
H8 0.00188 0.00061 0.00028
H9 0.00032 -0.00037 -0.00173
H10 0.00025 -0.00024 -0.00089
H11 -0.00068 0.00134 -0.00091
H12 0.00026 -0.00094 -0.00215
N1 0.00020 -0.00001 -0.00071
N2 -0.00239 -0.00111 0.00112
N3 0.00103 0.00177 -0.00573
N4 -0.00013 -0.00043 0.00191
N5 -0.10757 -0.03884 0.14414
N6 0.00045 0.00034 -0.00320
O1 0.00147 0.00023 0.00346
O2 0.00092 -0.00205 0.00003
O3 0.00120 -0.00210 0.00272
O4 0.00014 0.00245 0.00018
O5 0.00038 -0.00014 -0.00075
O6 -0.00067 0.00087 0.00187
O7 0.00008 0.00032 0.00181
O8 0.00443 0.00251 0.00465
O9 -0.00056 -0.00106 -0.00124
O10 0.01993 0.00366 -0.04289
O11 -0.00098 0.00071 0.00038
O12 -0.00167 0.00122 0.00103
O13 -0.07644 -0.01787 -0.02603
O14 -0.00023 0.00046 -0.00204
O15 -0.00042 -0.00228 0.00019
O16 0.00358 0.00064 -0.00426
O17 -0.00514 -0.00343 0.00230
O18 0.00104 0.00106 0.00154
O19 0.00212 0.00108 0.00030
O20 0.00080 -0.00061 -0.00123
O21 0.16737 0.05850 -0.08640
O22 -0.00128 -0.00011 0.00037
O23 0.00004 0.00035 0.00112
O24 -0.00086 -0.00004 0.00274
O25 0.00066 -0.00033 0.00314
O26 -0.00072 -0.00068 -0.00150
O27 -0.00099 -0.00089 0.00142
O28 -0.00131 0.00010 0.00298
O29 -0.00141 0.00307 0.00296
O30 -0.00022 -0.00063 -0.00067
K1 -0.00149 -0.00318 0.00284
Zn1 -0.00104 -0.00168 0.00129
Zn2 -0.00049 0.00014 -0.00271
Zn3 -0.00064 -0.00014 0.00046
Zn4 0.00105 -0.00018 -0.00044
Zn5 -0.00151 -0.00028 -0.00027
Zn6 -0.00079 0.00207 -0.00008
Cs1 -0.00118 0.00034 0.00085
Cs2 -0.00184 -0.00459 0.00560
Au1 0.00030 0.00053 -0.00123
Au2 0.00166 -0.00062 -0.00158
Au3 0.00059 0.00074 -0.00182

O21 moved by 0.00188 0.00285 -0.01461
H1 0.00051 0.00083 0.00130
H2 0.00041 -0.00027 0.00072
H3 -0.00293 -0.00045 0.00498
H4 0.00098 -0.00021 -0.00018
H5 0.00062 -0.00013 0.00093
H6 -0.00048 0.00056 -0.00021
H7 -0.00083 -0.00117 -0.00046
H8 0.00035 0.00044 0.00097
H9 0.00035 -0.00054 -0.00049
H10 -0.00006 -0.00040 -0.00014
H11 -0.00074 0.00068 0.00010
H12 0.00285 -0.00047 0.00129
N1 -0.00086 0.00322 -0.00166
N2 -0.00328 -0.00326 0.00180
N3 0.00383 0.00549 -0.00161
N4 -0.00094 -0.00016 0.00169
N5 0.10534 0.04090 -0.14684
N6 0.00062 0.00086 -0.00495
O1 0.00346 0.00085 -0.00138
O2 0.00120 -0.00143 -0.00146
O3 0.00083 -0.00170 -0.00030
O4 -0.00200 0.00184 -0.00249
O5 0.00089 0.00043 0.00040
O6 -0.00060 0.00035 0.00082
O7 0.00023 0.00044 0.00113
O8 0.00144 0.00032 0.00129
O9 -0.00059 -0.00186 -0.00042
O10 -0.02283 -0.00297 0.04365
O11 0.00030 -0.00207 0.00023
O12 -0.00165 0.00173 0.00131
O13 0.07409 0.01637 0.02496
O14 -0.00016 -0.00001 -0.00090
O15 -0.00119 -0.00312 0.00111
O16 0.00504 0.00223 -0.00303
O17 -0.00789 -0.00503 0.00124
O18 0.00148 0.00037 0.00143
O19 0.00250 0.00052 -0.00305
O20 0.00053 0.00001 -0.00073
O21 -0.15940 -0.05983 0.08406
O22 -0.00035 -0.00017 0.00008
O23 0.00075 -0.00013 -0.00052
O24 -0.00124 0.00052 0.00376
O25 0.00060 -0.00050 0.00109
O26 -0.00060 -0.00019 -0.00326
O27 -0.00078 -0.00128 -0.00028
O28 0.00009 0.00008 0.00078
O29 0.00054 -0.00057 -0.00536
O30 -0.00038 -0.00067 -0.00159
K1 0.00207 0.00149 -0.00141
Zn1 -0.00157 0.00164 0.00103
Zn2 -0.00084 -0.00015 0.00165
Zn3 0.00013 0.00082 0.00183
Zn4 0.00129 -0.00035 0.00014
Zn5 -0.00111 -0.00034 0.00210
Zn6 -0.00101 0.00203 0.00339
Cs1 -0.00246 0.00159 -0.00114
Cs2 0.00191 0.00314 -0.00543
Au1 -0.00057 0.00172 -0.00010
Au2 0.00197 -0.00171 -0.00011
Au3 0.00012 -0.00030 -0.00178

O22 moved by 0.01500 -0.00001 -0.00003
H1 0.00043 -0.00130 0.00241
H2 0.00960 0.00657 0.00467
H3 -0.00157 -0.00073 0.00141
H4 0.00079 -0.00038 0.00044
H5 -0.01269 -0.00157 0.00660
H6 0.00163 -0.00412 0.01362
H7 -0.00099 -0.00078 0.00058
H8 0.00193 -0.00277 -0.00122
H9 -0.00138 -0.00167 -0.00065
H10 -0.00726 0.01066 -0.01409
H11 -0.00074 0.00119 -0.00015
H12 0.00138 -0.00078 -0.00064
N1 -0.00142 -0.00148 -0.00260
N2 -0.00413 -0.00157 0.00225
N3 0.00882 0.00789 -0.00505
N4 0.47837 0.06224 -0.07481
N5 -0.00139 0.00106 -0.00235
N6 -0.00103 0.00021 0.00017
O1 0.00266 -0.00046 0.00018
O2 -0.00482 -0.00251 -0.00289
O3 0.01205 -0.00146 -0.00318
O4 -0.00167 0.00219 -0.00073
O5 0.00124 0.00039 -0.00097
O6 -0.00192 0.00205 -0.00869
O7 0.06023 0.09840 -0.03467
O8 0.00149 -0.00110 0.00172
O9 -0.00056 -0.00114 -0.00171
O10 -0.00050 -0.00015 0.00050
O11 -0.00004 0.00065 -0.00019
O12 -0.00079 0.00100 0.00078
O13 -0.00125 -0.00059 -0.00174
O14 0.00052 0.00122 -0.00427
O15 0.00104 -0.00104 0.00139
O16 0.00494 0.00146 -0.00415
O17 -0.00962 -0.00663 0.00167
O18 0.14971 -0.05283 -0.03266
O19 0.00062 0.00054 0.00038
O20 0.00095 -0.00055 -0.00151
O21 0.00348 -0.00017 0.00009
O22 -0.69165 -0.10877 0.13839
O23 0.00158 0.00091 0.00187
O24 -0.00089 -0.00029 -0.00003
O25 0.00879 -0.01108 0.01699
O26 -0.00014 -0.00037 -0.00276
O27 0.00251 -0.00074 0.00027
O28 0.00272 0.00527 0.00284
O29 0.00072 0.00158 -0.00052
O30 -0.00058 -0.00259 0.00038
K1 0.00076 -0.00064 0.00031
Zn1 -0.00220 -0.00013 0.00131
Zn2 -0.00730 -0.00281 -0.00009
Zn3 0.00486 0.00170 -0.00064
Zn4 -0.00080 -0.00217 0.00143
Zn5 -0.00300 0.00407 0.00146
Zn6 -0.00550 0.00352 0.00109
Cs1 0.00112 -0.00148 0.00040
Cs2 -0.00166 0.00004 -0.00106
Au1 -0.00086 0.00289 0.00048
Au2 0.00233 -0.00203 -0.00015
Au3 0.00108 0.00122 -0.00189

O22 moved by -0.01500 0.00001 0.00003
H1 0.00151 0.00327 -0.00132
H2 -0.00942 -0.00741 -0.00347
H3 -0.00095 -0.00030 -0.00014
H4 0.00014 -0.00040 -0.00019
H5 0.01403 0.00137 -0.00554
H6 -0.00257 0.00534 -0.01524
H7 -0.00120 -0.00056 -0.00014
H8 0.00033 0.00385 0.00248
H9 0.00206 0.00077 -0.00157
H10 0.00756 -0.01120 0.01292
H11 -0.00066 0.00082 -0.00066
H12 0.00170 -0.00061 -0.00026
N1 0.00077 0.00476 0.00024
N2 -0.00154 -0.00278 0.00063
N3 -0.00401 -0.00068 -0.00222
N4 -0.54602 -0.07920 0.09450
N5 0.00118 0.00079 -0.00218
N6 0.00210 0.00094 -0.00839
O1 0.00230 0.00156 0.00181
O2 0.00707 -0.00100 0.00143
O3 -0.01029 -0.00235 0.00570
O4 -0.00016 0.00211 -0.00154
O5 0.00003 -0.00013 0.00059
O6 0.00066 -0.00086 0.01154
O7 -0.06105 -0.10003 0.03863
O8 0.00436 0.00393 0.00416
O9 -0.00057 -0.00174 0.00008
O10 -0.00135 0.00038 0.00047
O11 -0.00063 -0.00206 0.00079
O12 -0.00254 0.00195 0.00158
O13 -0.00174 -0.00106 -0.00060
O14 -0.00091 -0.00075 0.00136
O15 -0.00267 -0.00438 -0.00008
O16 0.00367 0.00140 -0.00311
O17 -0.00339 -0.00183 0.00185
O18 -0.15383 0.05619 0.03746
O19 0.00403 0.00106 -0.00321
O20 0.00036 -0.00008 -0.00043
O21 0.00198 -0.00075 0.00074
O22 0.76395 0.12526 -0.15671
O23 -0.00079 -0.00070 -0.00130
O24 -0.00121 0.00080 0.00662
O25 -0.00747 0.01006 -0.01248
O26 -0.00120 -0.00050 -0.00200
O27 -0.00431 -0.00145 0.00086
O28 -0.00394 -0.00507 0.00088
O29 -0.00165 0.00098 -0.00170
O30 -0.00001 0.00130 -0.00263
K1 -0.00018 -0.00097 0.00106
Zn1 -0.00034 0.00008 0.00103
Zn2 0.00601 0.00284 -0.00101
Zn3 -0.00540 -0.00105 0.00290
Zn4 0.00316 0.00166 -0.00172
Zn5 0.00039 -0.00467 0.00039
Zn6 0.00376 0.00053 0.00225
Cs1 -0.00482 0.00348 -0.00077
Cs2 0.00218 -0.00116 0.00079
Au1 0.00058 -0.00064 -0.00183
Au2 0.00130 -0.00030 -0.00155
Au3 -0.00038 -0.00082 -0.00171

O22 moved by -0.00569 0.01388 -0.00003
H1 0.00073 0.00046 0.00066
H2 -0.00147 -0.00469 -0.00259
H3 -0.00121 -0.00048 0.00075
H4 0.00043 -0.00050 0.00015
H5 0.00892 0.00192 -0.00382
H6 0.00027 -0.00003 0.00321
H7 -0.00112 -0.00056 0.00023
H8 -0.00056 0.00031 0.00088
H9 -0.00033 -0.00070 -0.00107
H10 0.00590 0.00022 0.00464
H11 -0.00066 0.00101 -0.00045
H12 0.00148 -0.00056 -0.00030
N1 -0.00005 0.00194 -0.00258
N2 -0.00279 -0.00252 0.00147
N3 -0.00009 0.00006 -0.00458
N4 -0.12591 0.16034 0.00799
N5 0.00082 0.00066 -0.00226
N6 0.00114 0.00159 -0.00423
O1 0.00258 0.00060 0.00104
O2 0.00196 0.00228 0.00311
O3 -0.00588 -0.00280 0.00489
O4 -0.00068 0.00156 -0.00128
O5 0.00059 0.00009 -0.00026
O6 -0.00033 0.00044 -0.00122
O7 0.08891 0.01045 -0.02051
O8 0.00364 0.00301 0.00409
O9 -0.00061 -0.00217 -0.00098
O10 -0.00132 0.00026 0.00012
O11 0.00002 -0.00063 0.00054
O12 -0.00175 0.00170 0.00125
O13 -0.00195 -0.00082 -0.00138
O14 -0.00029 -0.00031 -0.00111
O15 -0.00109 -0.00314 0.00068
O16 0.00436 0.00187 -0.00365
O17 -0.00548 -0.00202 0.00177
O18 -0.13034 -0.00775 0.03068
O19 0.00261 0.00176 -0.00159
O20 0.00063 -0.00007 -0.00109
O21 0.00221 -0.00040 0.00056
O22 0.16747 -0.16704 -0.01003
O23 0.00030 0.00022 0.00121
O24 -0.00121 0.00010 0.00324
O25 -0.00612 0.00337 -0.00693
O26 -0.00081 0.00011 -0.00212
O27 -0.00105 -0.00059 0.00033
O28 0.00013 0.00023 0.00152
O29 -0.00089 0.00101 -0.00192
O30 -0.00038 0.00087 -0.00195
K1 0.00016 -0.00102 0.00033
Zn1 -0.00110 -0.00010 0.00156
Zn2 0.00231 0.00260 -0.00073
Zn3 -0.00123 0.00002 0.00371
Zn4 0.00101 -0.00087 0.00042
Zn5 -0.00010 -0.00473 0.00078
Zn6 0.00023 0.00018 0.00131
Cs1 -0.00359 0.00217 -0.00050
Cs2 0.00071 -0.00035 0.00042
Au1 -0.00050 0.00187 -0.00051
Au2 0.00128 -0.00016 -0.00209
Au3 0.00004 -0.00024 -0.00180

O22 moved by 0.00569 -0.01388 0.00003
H1 0.00119 0.00148 0.00044
H2 0.00195 0.00402 0.00386
H3 -0.00132 -0.00055 0.00055
H4 0.00051 -0.00029 0.00012
H5 -0.00787 -0.00220 0.00500
H6 -0.00117 0.00114 -0.00442
H7 -0.00106 -0.00078 0.00022
H8 0.00279 0.00075 0.00038
H9 0.00097 -0.00022 -0.00113
H10 -0.00584 -0.00081 -0.00572
H11 -0.00074 0.00101 -0.00036
H12 0.00159 -0.00084 -0.00060
N1 -0.00063 0.00131 0.00017
N2 -0.00290 -0.00183 0.00144
N3 0.00505 0.00727 -0.00276
N4 0.12651 -0.16113 -0.00470
N5 -0.00103 0.00118 -0.00228
N6 -0.00012 -0.00046 -0.00385
O1 0.00239 0.00048 0.00093
O2 0.00010 -0.00574 -0.00454
O3 0.00787 -0.00098 -0.00246
O4 -0.00117 0.00274 -0.00100
O5 0.00070 0.00017 -0.00015
O6 -0.00093 0.00078 0.00375
O7 -0.08913 -0.00904 0.02340
O8 0.00217 -0.00023 0.00178
O9 -0.00051 -0.00071 -0.00067
O10 -0.00053 -0.00003 0.00084
O11 -0.00068 -0.00078 0.00007
O12 -0.00156 0.00125 0.00110
O13 -0.00105 -0.00083 -0.00098
O14 -0.00006 0.00081 -0.00189
O15 -0.00051 -0.00227 0.00065
O16 0.00427 0.00101 -0.00363
O17 -0.00761 -0.00650 0.00177
O18 0.12947 0.00847 -0.02698
O19 0.00199 -0.00017 -0.00118
O20 0.00068 -0.00055 -0.00088
O21 0.00326 -0.00050 0.00026
O22 -0.16681 0.16696 0.00981
O23 0.00050 -0.00001 -0.00060
O24 -0.00088 0.00040 0.00324
O25 0.00758 -0.00437 0.01147
O26 -0.00052 -0.00097 -0.00266
O27 -0.00068 -0.00160 0.00079
O28 -0.00135 -0.00003 0.00221
O29 -0.00003 0.00156 -0.00031
O30 -0.00022 -0.00217 -0.00030
K1 0.00044 -0.00058 0.00104
Zn1 -0.00146 0.00005 0.00080
Zn2 -0.00369 -0.00260 -0.00034
Zn3 0.00077 0.00066 -0.00144
Zn4 0.00130 0.00031 -0.00066
Zn5 -0.00253 0.00415 0.00109
Zn6 -0.00205 0.00388 0.00203
Cs1 -0.00012 -0.00018 0.00006
Cs2 -0.00052 -0.00078 -0.00053
Au1 0.00020 0.00043 -0.00080
Au2 0.00235 -0.00217 0.00041
Au3 0.00066 0.00067 -0.00181

O22 moved by -0.00188 -0.00285 0.01461
H1 0.00146 0.00206 0.00046
H2 -0.00155 -0.00264 0.00046
H3 -0.00112 -0.00041 -0.00036
H4 0.00078 -0.00005 -0.00079
H5 0.00194 -0.00047 -0.00123
H6 0.00043 0.00198 -0.00668
H7 -0.00129 -0.00068 -0.00016
H8 0.00041 0.00114 0.00193
H9 0.00115 0.00002 -0.00107
H10 -0.00444 -0.00141 0.00214
H11 -0.00069 0.00094 -0.00057
H12 0.00151 -0.00079 -0.00071
N1 -0.00057 0.00346 0.00027
N2 -0.00110 -0.00192 -0.00025
N3 0.00049 0.00331 -0.00148
N4 -0.16541 -0.07586 0.16509
N5 -0.00028 0.00113 -0.00223
N6 0.00248 0.00146 -0.00924
O1 0.00222 0.00061 0.00168
O2 0.00209 0.00066 -0.00034
O3 0.00008 -0.00131 0.00133
O4 -0.00108 0.00195 0.00014
O5 0.00071 0.00006 0.00073
O6 -0.00106 0.00054 0.00472
O7 -0.06445 -0.04932 -0.01761
O8 0.00311 0.00155 0.00233
O9 -0.00106 -0.00186 0.00055
O10 -0.00074 0.00013 0.00092
O11 -0.00038 -0.00131 0.00012
O12 -0.00253 0.00183 0.00196
O13 -0.00122 -0.00097 -0.00029
O14 -0.00144 -0.00114 0.00206
O15 -0.00196 -0.00363 -0.00012
O16 0.00320 0.00053 -0.00254
O17 -0.00592 -0.00406 0.00069
O18 -0.02764 0.02280 -0.03391
O19 0.00308 0.00045 -0.00278
O20 0.00030 -0.00075 0.00002
O21 0.00284 -0.00070 0.00058
O22 0.25835 0.10685 -0.11510
O23 0.00013 -0.00032 -0.00161
O24 -0.00171 0.00085 0.00713
O25 0.00677 -0.00430 0.00681
O26 -0.00066 -0.00051 -0.00226
O27 -0.00071 -0.00144 0.00101
O28 -0.00156 -0.00156 0.00050
O29 -0.00032 0.00126 0.00013
O30 -0.00042 -0.00119 0.00028
K1 -0.00026 -0.00112 0.00046
Zn1 -0.00123 0.00022 -0.00037
Zn2 -0.00174 -0.00092 -0.00135
Zn3 0.00034 0.00079 -0.00177
Zn4 0.00129 0.00034 -0.00157
Zn5 -0.00131 0.00103 0.00116
Zn6 0.00013 0.00203 0.00227
Cs1 -0.00221 0.00153 0.00098
Cs2 0.00047 -0.00109 0.00144
Au1 0.00030 0.00050 -0.00140
Au2 0.00144 -0.00072 -0.00072
Au3 0.00046 0.00045 -0.00180

O22 moved by 0.00188 0.00285 -0.01461
H1 0.00046 -0.00011 0.00062
H2 0.00205 0.00193 0.00079
H3 -0.00141 -0.00062 0.00167
H4 0.00016 -0.00074 0.00106
H5 -0.00106 0.00017 0.00248
H6 -0.00131 -0.00084 0.00532
H7 -0.00089 -0.00067 0.00061
H8 0.00182 -0.00010 -0.00070
H9 -0.00049 -0.00093 -0.00116
H10 0.00463 0.00064 -0.00298
H11 -0.00072 0.00108 -0.00023
H12 0.00156 -0.00061 -0.00018
N1 -0.00007 -0.00022 -0.00271
N2 -0.00461 -0.00245 0.00318
N3 0.00443 0.00400 -0.00587
N4 0.15826 0.07387 -0.16294
N5 0.00009 0.00071 -0.00231
N6 -0.00148 -0.00035 0.00120
O1 0.00274 0.00047 0.00027
O2 0.00000 -0.00413 -0.00112
O3 0.00204 -0.00248 0.00103
O4 -0.00077 0.00234 -0.00243
O5 0.00057 0.00021 -0.00115
O6 -0.00021 0.00070 -0.00212
O7 0.06391 0.04962 0.01922
O8 0.00271 0.00124 0.00356
O9 -0.00005 -0.00101 -0.00222
O10 -0.00112 0.00010 0.00004
O11 -0.00029 -0.00009 0.00049
O12 -0.00078 0.00112 0.00038
O13 -0.00179 -0.00068 -0.00209
O14 0.00112 0.00166 -0.00511
O15 0.00032 -0.00179 0.00146
O16 0.00544 0.00237 -0.00475
O17 -0.00717 -0.00442 0.00285
O18 0.03094 -0.02135 0.03608
O19 0.00154 0.00112 0.00001
O20 0.00101 0.00015 -0.00200
O21 0.00261 -0.00020 0.00025
O22 -0.25404 -0.10526 0.11902
O23 0.00065 0.00053 0.00224
O24 -0.00037 -0.00036 -0.00069
O25 -0.00533 0.00337 -0.00250
O26 -0.00067 -0.00037 -0.00253
O27 -0.00104 -0.00072 0.00012
O28 0.00037 0.00175 0.00326
O29 -0.00060 0.00131 -0.00238
O30 -0.00017 -0.00011 -0.00254
K1 0.00086 -0.00047 0.00093
Zn1 -0.00133 -0.00027 0.00275
Zn2 0.00038 0.00088 0.00032
Zn3 -0.00083 -0.00012 0.00408
Zn4 0.00102 -0.00088 0.00133
Zn5 -0.00130 -0.00164 0.00071
Zn6 -0.00197 0.00209 0.00107
Cs1 -0.00151 0.00049 -0.00142
Cs2 -0.00017 -0.00005 -0.00162
Au1 -0.00060 0.00179 0.00008
Au2 0.00218 -0.00160 -0.00094
Au3 0.00025 -0.00003 -0.00180

O23 moved by 0.01500 -0.00001 -0.00003
H1 0.00570 0.00997 -0.01118
H2 -0.00016 -0.00088 0.00034
H3 -0.00160 -0.00060 0.00180
H4 0.00048 -0.00037 0.00067
H5 0.00159 0.00037 0.00043
H6 -0.00040 0.00074 -0.00134
H7 -0.00126 -0.00088 0.00081
H8 0.00333 -0.00123 0.00063
H9 0.00613 -0.00348 0.01159
H10 -0.00099 0.00025 -0.00045
H11 -0.00082 0.00115 -0.00005
H12 0.00155 -0.00052 -0.00020
N1 0.31786 -0.03058 -0.21037
N2 0.00640 -0.00185 -0.00549
N3 -0.00342 -0.00092 -0.00643
N4 -0.00255 -0.00227 0.00168
N5 -0.00135 -0.00014 -0.00218
N6 -0.00015 -0.00004 -0.00232
O1 0.00278 0.00055 0.00013
O2 0.00059 0.00008 -0.00126
O3 0.00070 -0.00442 0.00017
O4 -0.00096 0.00206 -0.00203
O5 0.00049 0.00059 -0.00261
O6 -0.00095 0.00041 0.00124
O7 0.00160 0.00216 0.00178
O8 0.00604 0.00311 0.00587
O9 -0.00031 -0.00098 -0.00102
O10 -0.00070 0.00039 0.00031
O11 0.03801 -0.07067 -0.06958
O12 -0.00749 0.00406 0.00224
O13 -0.00042 -0.00003 -0.00190
O14 0.00082 0.00096 -0.00232
O15 0.01233 0.03671 -0.07944
O16 0.00301 0.00070 0.00397
O17 -0.00189 -0.00122 0.00193
O18 0.00184 0.00117 0.00221
O19 0.00397 0.00164 -0.00172
O20 -0.00071 -0.00223 0.00017
O21 0.00348 -0.00104 0.00003
O22 0.00036 0.00022 0.00020
O23 -0.37949 0.06276 0.35596
O24 -0.00082 0.00014 0.00205
O25 0.00213 -0.00095 0.00048
O26 -0.00067 -0.00037 -0.00283
O27 -0.00360 0.00003 -0.01104
O28 -0.00279 -0.00532 0.00851
O29 -0.00044 0.00123 -0.00241
O30 -0.00006 -0.00036 -0.00239
K1 -0.00306 -0.00065 0.00488
Zn1 -0.00051 -0.00040 0.00321
Zn2 -0.00097 0.00193 0.00269
Zn3 -0.00094 0.00019 0.00264
Zn4 0.00269 -0.00092 0.00230
Zn5 -0.00473 -0.00221 0.00555
Zn6 -0.00239 0.00335 0.00076
Cs1 -0.00158 -0.00146 -0.00220
Cs2 0.00230 0.00043 -0.00198
Au1 -0.00030 0.00131 -0.00052
Au2 0.00205 -0.00151 -0.00011
Au3 0.00022 -0.00014 -0.00181

O23 moved by -0.01500 0.00001 0.00003
H1 -0.00371 -0.00803 0.01216
H2 0.00060 0.00012 0.00088
H3 -0.00093 -0.00043 -0.00050
H4 0.00046 -0.00041 -0.00040
H5 -0.00058 -0.00063 0.00079
H6 -0.00051 0.00042 -0.00007
H7 -0.00092 -0.00047 -0.00037
H8 -0.00113 0.00225 0.00064
H9 -0.00575 0.00260 -0.01348
H10 0.00118 -0.00089 -0.00057
H11 -0.00058 0.00087 -0.00076
H12 0.00152 -0.00087 -0.00069
N1 -0.30118 0.03106 0.18287
N2 -0.01214 -0.00256 0.00841
N3 0.00830 0.00822 -0.00089
N4 0.00150 0.00180 0.00189
N5 0.00114 0.00198 -0.00236
N6 0.00119 0.00118 -0.00580
O1 0.00218 0.00053 0.00184
O2 0.00155 -0.00357 -0.00018
O3 0.00133 0.00062 0.00222
O4 -0.00088 0.00223 -0.00025
O5 0.00080 -0.00033 0.00219
O6 -0.00030 0.00080 0.00141
O7 -0.00126 -0.00145 0.00115
O8 -0.00022 -0.00031 0.00001
O9 -0.00081 -0.00191 -0.00064
O10 -0.00115 -0.00016 0.00065
O11 -0.03842 0.06742 0.06786
O12 0.00418 -0.00111 0.00010
O13 -0.00257 -0.00161 -0.00047
O14 -0.00118 -0.00048 -0.00065
O15 -0.01455 -0.04162 0.07915
O16 0.00560 0.00219 -0.01133
O17 -0.01124 -0.00728 0.00160
O18 0.00070 0.00022 0.00077
O19 0.00064 -0.00006 -0.00105
O20 0.00203 0.00166 -0.00214
O21 0.00199 0.00013 0.00080
O22 -0.00201 -0.00053 0.00027
O23 0.36347 -0.05848 -0.32626
O24 -0.00127 0.00036 0.00446
O25 -0.00087 0.00012 0.00374
O26 -0.00066 -0.00050 -0.00195
O27 0.00198 -0.00222 0.01197
O28 0.00155 0.00550 -0.00473
O29 -0.00049 0.00134 0.00015
O30 -0.00053 -0.00091 0.00011
K1 0.00363 -0.00097 -0.00349
Zn1 -0.00205 0.00033 -0.00081
Zn2 -0.00036 -0.00193 -0.00373
Zn3 0.00042 0.00047 -0.00033
Zn4 -0.00035 0.00038 -0.00252
Zn5 0.00212 0.00158 -0.00372
Zn6 0.00060 0.00076 0.00260
Cs1 -0.00210 0.00339 0.00186
Cs2 -0.00210 -0.00150 0.00178
Au1 0.00001 0.00097 -0.00080
Au2 0.00157 -0.00082 -0.00158
Au3 0.00047 0.00055 -0.00179

O23 moved by -0.00569 0.01388 -0.00003
H1 0.00024 -0.00774 0.00909
H2 0.00008 -0.00079 0.00056
H3 -0.00109 -0.00046 0.00011
H4 0.00039 -0.00046 -0.00006
H5 -0.00056 -0.00158 -0.00052
H6 -0.00061 0.00082 -0.00079
H7 -0.00108 -0.00071 0.00016
H8 -0.00174 -0.00009 0.00218
H9 -0.00428 0.00325 -0.01054
H10 0.00043 -0.00041 -0.00067
H11 -0.00056 0.00082 -0.00064
H12 0.00159 -0.00081 -0.00057
N1 -0.14635 0.18845 0.08324
N2 -0.00602 -0.00060 0.00433
N3 0.00536 0.00625 -0.00111
N4 -0.00123 -0.00059 0.00195
N5 0.00166 -0.00008 -0.00216
N6 0.00061 0.00042 -0.00426
O1 0.00232 0.00063 0.00144
O2 0.00210 -0.00196 -0.00158
O3 0.00014 0.00194 0.00378
O4 -0.00088 0.00234 -0.00090
O5 0.00084 -0.00013 0.00051
O6 -0.00039 0.00056 0.00151
O7 0.00149 0.00039 0.00162
O8 0.00077 0.00083 0.00084
O9 -0.00084 -0.00119 -0.00094
O10 -0.00154 0.00114 0.00022
O11 -0.08958 0.03999 0.09582
O12 0.00074 -0.00022 0.00081
O13 -0.00179 -0.00060 -0.00072
O14 -0.00048 0.00021 -0.00149
O15 0.04728 -0.03342 -0.04103
O16 0.00480 0.00112 -0.00631
O17 -0.00841 -0.00585 0.00155
O18 0.00160 0.00089 0.00149
O19 0.00173 0.00061 -0.00216
O20 0.00096 -0.00061 -0.00162
O21 0.00162 0.00039 0.00080
O22 -0.00052 0.00013 0.00002
O23 0.19357 -0.19915 -0.13349
O24 -0.00099 0.00029 0.00355
O25 0.00000 -0.00037 0.00268
O26 -0.00082 -0.00035 -0.00269
O27 0.00069 -0.00399 0.00617
O28 -0.00150 0.00764 -0.00361
O29 -0.00052 0.00133 -0.00061
O30 -0.00047 -0.00090 -0.00086
K1 0.00162 0.00101 -0.00195
Zn1 -0.00142 0.00002 0.00088
Zn2 -0.00009 -0.00029 -0.00244
Zn3 -0.00008 0.00035 0.00061
Zn4 0.00032 0.00042 -0.00077
Zn5 0.00063 0.00152 -0.00065
Zn6 0.00165 -0.00053 0.00375
Cs1 -0.00331 0.00003 -0.00053
Cs2 -0.00024 0.00008 -0.00068
Au1 -0.00010 0.00100 -0.00081
Au2 0.00183 -0.00132 -0.00069
Au3 0.00041 0.00035 -0.00180

O23 moved by 0.00569 -0.01388 0.00003
H1 0.00174 0.00953 -0.00794
H2 0.00036 0.00002 0.00066
H3 -0.00143 -0.00057 0.00117
H4 0.00055 -0.00032 0.00032
H5 0.00155 0.00127 0.00172
H6 -0.00031 0.00035 -0.00063
H7 -0.00110 -0.00064 0.00027
H8 0.00397 0.00113 -0.00092
H9 0.00474 -0.00375 0.00831
H10 -0.00024 -0.00025 -0.00035
H11 -0.00085 0.00119 -0.00017
H12 0.00149 -0.00059 -0.00033
N1 0.14852 -0.18451 -0.08963
N2 0.00026 -0.00378 -0.00141
N3 -0.00044 0.00105 -0.00619
N4 0.00017 0.00002 0.00165
N5 -0.00190 0.00197 -0.00238
N6 0.00044 0.00074 -0.00390
O1 0.00264 0.00046 0.00054
O2 0.00004 -0.00153 0.00012
O3 0.00187 -0.00568 -0.00134
O4 -0.00096 0.00195 -0.00136
O5 0.00043 0.00039 -0.00088
O6 -0.00086 0.00066 0.00116
O7 -0.00117 0.00035 0.00130
O8 0.00503 0.00196 0.00502
O9 -0.00029 -0.00170 -0.00070
O10 -0.00029 -0.00094 0.00076
O11 0.09211 -0.04248 -0.09899
O12 -0.00402 0.00316 0.00154
O13 -0.00122 -0.00107 -0.00163
O14 0.00010 0.00026 -0.00146
O15 -0.04930 0.02750 0.04321
O16 0.00383 0.00177 -0.00099
O17 -0.00467 -0.00265 0.00199
O18 0.00093 0.00054 0.00148
O19 0.00288 0.00097 -0.00062
O20 0.00037 0.00002 -0.00033
O21 0.00386 -0.00131 0.00002
O22 -0.00110 -0.00041 0.00043
O23 -0.19824 0.19986 0.14121
O24 -0.00111 0.00021 0.00299
O25 0.00124 -0.00044 0.00158
O26 -0.00050 -0.00053 -0.00208
O27 -0.00237 0.00167 -0.00495
O28 0.00033 -0.00747 0.00729
O29 -0.00040 0.00123 -0.00162
O30 -0.00012 -0.00039 -0.00138
K1 -0.00098 -0.00265 0.00328
Zn1 -0.00113 -0.00006 0.00144
Zn2 -0.00123 0.00025 0.00133
Zn3 -0.00043 0.00031 0.00165
Zn4 0.00199 -0.00095 0.00048
Zn5 -0.00320 -0.00206 0.00243
Zn6 -0.00344 0.00462 -0.00040
Cs1 -0.00036 0.00188 0.00021
Cs2 0.00029 -0.00093 0.00041
Au1 -0.00019 0.00127 -0.00052
Au2 0.00179 -0.00100 -0.00100
Au3 0.00028 0.00007 -0.00180

O23 moved by -0.00188 -0.00285 0.01461
H1 -0.00432 -0.00660 0.01721
H2 0.00070 -0.00012 0.00129
H3 -0.00067 -0.00032 -0.00186
H4 0.00058 -0.00029 -0.00124
H5 -0.00122 -0.00244 0.00091
H6 -0.00161 0.00016 -0.00027
H7 -0.00099 -0.00053 -0.00090
H8 0.00021 0.00388 0.00077
H9 0.00440 0.00001 -0.01829
H10 0.00101 -0.00090 0.00009
H11 -0.00071 0.00073 -0.00116
H12 0.00176 -0.00097 -0.00079
N1 -0.20113 -0.02247 0.34846
N2 -0.00782 -0.00171 0.00152
N3 0.00730 0.00848 0.00298
N4 0.00049 -0.00298 0.00320
N5 0.00126 0.00332 -0.00260
N6 0.00166 0.00106 -0.00953
O1 0.00198 0.00072 0.00287
O2 0.00067 -0.00422 -0.00062
O3 0.00082 0.00395 0.00216
O4 -0.00089 0.00213 0.00076
O5 0.00053 -0.00047 0.00508
O6 0.00101 0.00138 0.00217
O7 0.00298 0.00290 -0.00015
O8 -0.00079 -0.00046 -0.00180
O9 -0.00070 -0.00203 0.00055
O10 -0.00090 -0.00078 0.00139
O11 -0.05436 0.06545 0.00735
O12 0.00158 0.00066 0.00289
O13 -0.00316 -0.00236 0.00042
O14 -0.00191 -0.00118 0.00123
O15 -0.09597 -0.05792 0.10485
O16 0.00487 0.00129 -0.00355
O17 -0.01024 -0.00686 0.00060
O18 0.00081 0.00154 0.00030
O19 0.00229 0.00033 -0.00354
O20 0.00183 -0.00067 0.00093
O21 0.00203 -0.00021 0.00120
O22 0.00043 0.00131 -0.00115
O23 0.34773 0.02030 -0.48711
O24 -0.00142 0.00085 0.00701
O25 -0.00225 0.00030 0.00347
O26 0.00004 -0.00112 -0.00109
O27 -0.00520 -0.00318 0.04090
O28 0.00284 0.00148 -0.00805
O29 -0.00128 0.00161 0.00205
O30 -0.00149 -0.00126 0.00176
K1 0.00435 -0.00215 -0.00542
Zn1 -0.00088 0.00128 -0.00470
Zn2 0.00233 -0.00656 -0.00613
Zn3 0.00041 0.00069 -0.00194
Zn4 -0.00450 0.00182 -0.00778
Zn5 0.00758 0.00341 -0.00182
Zn6 -0.00087 0.00044 0.00292
Cs1 -0.00230 0.00201 0.00184
Cs2 -0.00128 -0.00346 0.00551
Au1 0.00039 0.00046 -0.00120
Au2 0.00152 -0.00046 -0.00205
Au3 0.00042 0.00077 -0.00187

O23 moved by 0.00188 0.00285 -0.01461
H1 0.00627 0.00854 -0.01607
H2 -0.00026 -0.00065 -0.00006
H3 -0.00186 -0.00071 0.00315
H4 0.00036 -0.00050 0.00149
H5 0.00225 0.00217 0.00033
H6 0.00069 0.00101 -0.00115
H7 -0.00120 -0.00081 0.00135
H8 0.00199 -0.00282 0.00050
H9 -0.00318 -0.00097 0.01580
H10 -0.00082 0.00025 -0.00110
H11 -0.00070 0.00129 0.00035
H12 0.00132 -0.00042 -0.00011
N1 0.23331 0.02214 -0.38359
N2 0.00231 -0.00254 0.00124
N3 -0.00242 -0.00118 -0.01028
N4 -0.00158 0.00241 0.00039
N5 -0.00142 -0.00150 -0.00195
N6 -0.00064 0.00004 0.00140
O1 0.00298 0.00036 -0.00089
O2 0.00146 0.00072 -0.00082
O3 0.00120 -0.00773 0.00019
O4 -0.00096 0.00216 -0.00303
O5 0.00074 0.00074 -0.00547
O6 -0.00225 -0.00016 0.00050
O7 -0.00270 -0.00215 0.00308
O8 0.00661 0.00324 0.00766
O9 -0.00040 -0.00083 -0.00219
O10 -0.00098 0.00104 -0.00042
O11 0.05433 -0.06767 -0.00586
O12 -0.00496 0.00230 -0.00050
O13 0.00016 0.00071 -0.00277
O14 0.00157 0.00168 -0.00420
O15 0.09902 0.05442 -0.10722
O16 0.00370 0.00156 -0.00360
O17 -0.00285 -0.00162 0.00293
O18 0.00172 -0.00012 0.00267
O19 0.00234 0.00125 0.00073
O20 -0.00056 -0.00001 -0.00286
O21 0.00340 -0.00070 -0.00035
O22 -0.00205 -0.00159 0.00159
O23 -0.38521 -0.01746 0.52187
O24 -0.00067 -0.00033 -0.00049
O25 0.00349 -0.00111 0.00077
O26 -0.00135 0.00023 -0.00370
O27 0.00309 0.00090 -0.03817
O28 -0.00403 -0.00140 0.01179
O29 0.00033 0.00097 -0.00427
O30 0.00088 -0.00003 -0.00400
K1 -0.00378 0.00060 0.00683
Zn1 -0.00164 -0.00132 0.00702
Zn2 -0.00364 0.00648 0.00509
Zn3 -0.00093 -0.00003 0.00422
Zn4 0.00679 -0.00234 0.00749
Zn5 -0.01015 -0.00402 0.00367
Zn6 -0.00093 0.00369 0.00044
Cs1 -0.00142 -0.00017 -0.00218
Cs2 0.00146 0.00243 -0.00570
Au1 -0.00068 0.00181 -0.00013
Au2 0.00211 -0.00186 0.00035
Au3 0.00028 -0.00036 -0.00173

O24 moved by 0.01500 -0.00001 -0.00003
H1 0.00093 0.00082 0.00073
H2 0.00051 0.00003 0.00080
H3 -0.00125 -0.00049 0.00031
H4 0.00106 -0.00085 -0.00011
H5 0.00042 -0.00005 0.00050
H6 -0.00047 0.00091 -0.00107
H7 -0.00412 0.00155 0.00202
H8 0.00055 0.00046 0.00091
H9 0.00041 -0.00050 -0.00096
H10 0.00023 -0.00032 -0.00015
H11 -0.00045 0.00088 -0.00055
H12 0.00052 -0.00085 -0.00045
N1 -0.00067 0.00099 -0.00073
N2 -0.00191 0.00237 -0.00028
N3 0.00273 0.00403 -0.00304
N4 -0.00118 0.00028 0.00200
N5 -0.00051 0.00149 -0.00245
N6 0.14301 0.02661 -0.02907
O1 0.00248 -0.00112 0.00115
O2 0.00118 -0.00197 -0.00184
O3 0.00144 -0.00203 0.00117
O4 -0.00004 0.00958 -0.00323
O5 0.01333 0.00085 0.00102
O6 -0.00184 -0.00016 0.00590
O7 0.00018 0.00007 0.00171
O8 0.00268 0.00110 0.00249
O9 -0.03378 0.03110 0.03569
O10 -0.00069 -0.00038 0.00038
O11 -0.00020 -0.00034 0.00017
O12 -0.00102 0.00066 0.00102
O13 -0.00178 -0.00099 -0.00099
O14 -0.02473 -0.00685 -0.06699
O15 -0.00050 -0.00229 0.00042
O16 0.00301 0.00064 -0.00254
O17 -0.00688 -0.00422 0.00156
O18 0.00150 0.00015 0.00153
O19 0.00216 0.00076 -0.00170
O20 0.00494 -0.00327 0.00290
O21 0.00287 -0.00042 0.00064
O22 -0.00063 -0.00025 -0.00048
O23 0.00062 0.00026 -0.00004
O24 -0.11238 -0.05838 0.05922
O25 0.00115 -0.00006 0.00123
O26 -0.00095 0.00021 -0.00191
O27 0.00013 -0.00095 0.00075
O28 -0.00022 0.00012 0.00156
O29 0.00105 0.00092 -0.00108
O30 0.00661 -0.00515 -0.00594
K1 -0.00098 -0.00298 0.00137
Zn1 -0.00742 0.00032 -0.00006
Zn2 -0.00189 -0.00034 -0.00013
Zn3 0.00875 0.00650 -0.00216
Zn4 0.00140 -0.00113 -0.00395
Zn5 -0.00199 -0.00079 0.00316
Zn6 -0.00076 0.00225 0.00173
Cs1 -0.00205 0.00230 0.00032
Cs2 0.00066 -0.00038 -0.00005
Au1 0.00018 0.00093 -0.00030
Au2 0.00245 -0.00162 0.00076
Au3 0.00213 0.00003 -0.00281

O24 moved by -0.01500 0.00001 0.00003
H1 0.00100 0.00113 0.00038
H2 -0.00007 -0.00079 0.00043
H3 -0.00126 -0.00053 0.00093
H4 -0.00009 0.00012 0.00024
H5 0.00059 -0.00024 0.00072
H6 -0.00046 0.00026 -0.00034
H7 0.00198 -0.00294 -0.00168
H8 0.00166 0.00059 0.00035
H9 0.00026 -0.00041 -0.00124
H10 -0.00005 -0.00033 -0.00086
H11 -0.00095 0.00114 -0.00026
H12 0.00256 -0.00055 -0.00046
N1 -0.00001 0.00227 -0.00164
N2 -0.00372 -0.00657 0.00311
N3 0.00215 0.00328 -0.00420
N4 0.00005 -0.00090 0.00161
N5 0.00036 0.00037 -0.00210
N6 -0.14209 -0.02702 0.01735
O1 0.00246 0.00221 0.00084
O2 0.00096 -0.00151 0.00037
O3 0.00058 -0.00175 0.00120
O4 -0.00183 -0.00523 0.00102
O5 -0.01247 -0.00065 -0.00142
O6 0.00059 0.00140 -0.00336
O7 0.00015 0.00072 0.00120
O8 0.00314 0.00168 0.00336
O9 0.03189 -0.03417 -0.03770
O10 -0.00117 0.00062 0.00061
O11 -0.00047 -0.00107 0.00042
O12 -0.00230 0.00224 0.00133
O13 -0.00125 -0.00068 -0.00134
O14 0.02547 0.00712 0.06412
O15 -0.00112 -0.00312 0.00090
O16 0.00555 0.00221 -0.00468
O17 -0.00618 -0.00426 0.00195
O18 0.00105 0.00128 0.00143
O19 0.00248 0.00083 -0.00113
O20 -0.00346 0.00253 -0.00468
O21 0.00255 -0.00049 0.00019
O22 -0.00095 -0.00002 0.00090
O23 0.00017 -0.00005 0.00061
O24 0.11029 0.06072 -0.04807
O25 0.00011 -0.00076 0.00299
O26 -0.00038 -0.00109 -0.00287
O27 -0.00191 -0.00122 0.00035
O28 -0.00098 0.00005 0.00215
O29 -0.00199 0.00167 -0.00116
O30 -0.00710 0.00383 0.00356
K1 0.00155 0.00136 -0.00002
Zn1 0.00488 -0.00041 0.00239
Zn2 0.00059 0.00033 -0.00089
Zn3 -0.00928 -0.00568 0.00393
Zn4 0.00090 0.00062 0.00366
Zn5 -0.00062 0.00015 -0.00125
Zn6 -0.00104 0.00184 0.00165
Cs1 -0.00167 -0.00033 -0.00061
Cs2 -0.00039 -0.00080 -0.00005
Au1 -0.00047 0.00134 -0.00101
Au2 0.00116 -0.00070 -0.00244
Au3 -0.00145 0.00037 -0.00079

O24 moved by -0.00569 0.01388 -0.00003
H1 0.00093 0.00105 0.00002
H2 0.00006 -0.00059 0.00015
H3 -0.00133 -0.00086 0.00187
H4 -0.00183 -0.00387 0.00532
H5 0.00056 -0.00021 0.00052
H6 0.00001 -0.00010 -0.00081
H7 -0.00102 -0.00058 0.00036
H8 0.00171 0.00052 0.00011
H9 0.00026 -0.00046 -0.00168
H10 -0.00004 -0.00031 -0.00095
H11 -0.00094 0.00054 -0.00060
H12 0.00078 -0.00018 -0.00008
N1 0.00025 0.00130 -0.00153
N2 -0.00263 -0.00837 0.00377
N3 0.00271 0.00319 -0.00570
N4 0.00025 0.00061 0.00165
N5 -0.00303 0.00083 -0.00172
N6 -0.02863 0.19408 0.11327
O1 0.00270 0.00265 0.00045
O2 0.00039 -0.00137 0.00064
O3 0.00068 -0.00171 0.00185
O4 0.00191 0.00565 -0.00663
O5 0.00001 -0.00078 -0.00101
O6 0.00135 -0.00086 0.00178
O7 -0.00008 -0.00030 0.00206
O8 0.00307 0.00206 0.00403
O9 0.03588 0.05186 0.08877
O10 -0.00034 -0.00037 0.00006
O11 -0.00039 -0.00039 0.00061
O12 -0.00223 0.00322 0.00130
O13 -0.00020 0.00038 -0.00232
O14 0.01006 -0.04129 -0.00119
O15 -0.00091 -0.00286 0.00060
O16 0.00553 0.00248 -0.00512
O17 -0.00666 -0.00406 0.00244
O18 0.00121 0.00065 0.00174
O19 0.00215 0.00066 -0.00014
O20 -0.00367 0.00303 -0.00538
O21 0.00495 -0.00058 0.00033
O22 -0.00135 -0.00045 0.00091
O23 0.00021 0.00004 0.00095
O24 -0.01601 -0.21524 -0.19518
O25 0.00047 -0.00118 0.00296
O26 -0.00040 0.00008 -0.00174
O27 -0.00124 -0.00150 0.00132
O28 -0.00079 0.00016 0.00291
O29 -0.00037 0.00014 -0.00149
O30 -0.00747 0.00235 0.00364
K1 -0.00066 -0.00140 0.00214
Zn1 0.00159 0.00142 0.00306
Zn2 0.00011 0.00076 -0.00093
Zn3 0.00626 0.00848 -0.00865
Zn4 -0.00072 -0.00031 -0.00124
Zn5 -0.00079 -0.00004 -0.00222
Zn6 -0.00105 0.00167 0.00042
Cs1 0.00029 -0.00091 -0.00228
Cs2 -0.00104 0.00048 -0.00153
Au1 -0.00119 0.00261 -0.00120
Au2 0.00277 -0.00233 -0.00014
Au3 -0.00212 0.00054 -0.00049

O24 moved by 0.00569 -0.01388 0.00003
H1 0.00099 0.00091 0.00107
H2 0.00038 -0.00018 0.00107
H3 -0.00119 -0.00016 -0.00059
H4 0.00277 0.00311 -0.00506
H5 0.00045 -0.00008 0.00069
H6 -0.00092 0.00129 -0.00059
H7 -0.00114 -0.00077 0.00004
H8 0.00051 0.00053 0.00114
H9 0.00041 -0.00045 -0.00053
H10 0.00022 -0.00034 -0.00006
H11 -0.00047 0.00148 -0.00020
H12 0.00231 -0.00122 -0.00081
N1 -0.00091 0.00195 -0.00085
N2 -0.00305 0.00413 -0.00091
N3 0.00217 0.00411 -0.00158
N4 -0.00137 -0.00121 0.00196
N5 0.00283 0.00105 -0.00283
N6 0.03036 -0.19133 -0.11424
O1 0.00225 -0.00157 0.00153
O2 0.00174 -0.00211 -0.00208
O3 0.00134 -0.00208 0.00054
O4 -0.00373 -0.00143 0.00437
O5 0.00121 0.00104 0.00064
O6 -0.00259 0.00212 0.00087
O7 0.00040 0.00107 0.00086
O8 0.00275 0.00074 0.00184
O9 -0.03536 -0.05396 -0.08773
O10 -0.00150 0.00058 0.00092
O11 -0.00027 -0.00101 -0.00001
O12 -0.00109 -0.00031 0.00103
O13 -0.00281 -0.00204 -0.00003
O14 -0.01003 0.04147 -0.00287
O15 -0.00071 -0.00254 0.00072
O16 0.00306 0.00039 -0.00212
O17 -0.00639 -0.00443 0.00109
O18 0.00133 0.00077 0.00124
O19 0.00249 0.00093 -0.00267
O20 0.00511 -0.00370 0.00352
O21 0.00052 -0.00033 0.00050
O22 -0.00024 0.00018 -0.00048
O23 0.00058 0.00016 -0.00037
O24 0.01093 0.21396 0.19298
O25 0.00079 0.00036 0.00126
O26 -0.00093 -0.00099 -0.00305
O27 -0.00054 -0.00067 -0.00021
O28 -0.00043 0.00001 0.00082
O29 -0.00057 0.00244 -0.00075
O30 0.00701 -0.00366 -0.00600
K1 0.00125 -0.00022 -0.00078
Zn1 -0.00414 -0.00150 -0.00070
Zn2 -0.00142 -0.00077 -0.00012
Zn3 -0.00683 -0.00816 0.01097
Zn4 0.00316 -0.00020 0.00106
Zn5 -0.00182 -0.00059 0.00410
Zn6 -0.00075 0.00243 0.00295
Cs1 -0.00396 0.00285 0.00196
Cs2 0.00129 -0.00163 0.00138
Au1 0.00086 -0.00030 -0.00015
Au2 0.00084 0.00001 -0.00157
Au3 0.00284 -0.00010 -0.00311

O24 moved by -0.00188 -0.00285 0.01461
H1 0.00099 0.00189 -0.00149
H2 -0.00022 -0.00098 -0.00065
H3 -0.00207 -0.00089 0.00514
H4 -0.00187 -0.00296 0.01151
H5 0.00092 -0.00015 -0.00078
H6 0.00188 0.00165 -0.00570
H7 -0.00223 -0.00093 0.00547
H8 0.00255 0.00048 -0.00096
H9 0.00008 -0.00047 -0.00349
H10 -0.00019 -0.00012 -0.00201
H11 -0.00111 0.00055 -0.00013
H12 0.00272 -0.00075 0.00071
N1 0.00209 0.00288 -0.00474
N2 -0.00688 -0.00650 0.00696
N3 0.00345 0.00287 -0.01019
N4 0.00491 0.00347 0.00009
N5 -0.00252 -0.00120 -0.00141
N6 -0.04522 0.06415 0.39258
O1 0.00448 0.00073 -0.00164
O2 0.00090 -0.00165 0.00294
O3 0.00121 -0.00264 0.00461
O4 -0.00413 -0.01069 -0.00621
O5 0.00489 0.00137 -0.00659
O6 0.00703 -0.00324 0.02560
O7 -0.00112 -0.00306 0.00512
O8 0.00344 0.00280 0.00612
O9 0.02358 0.07457 0.00676
O10 -0.00122 0.00068 -0.00096
O11 -0.00070 -0.00101 0.00188
O12 -0.00056 0.00178 -0.00117
O13 0.00014 0.00090 -0.00433
O14 -0.04891 0.01471 0.17102
O15 -0.00204 -0.00454 0.00209
O16 0.00797 0.00304 -0.00692
O17 -0.00703 -0.00400 0.00412
O18 0.00028 0.00057 0.00296
O19 0.00105 0.00053 0.00249
O20 0.00099 0.00306 -0.00488
O21 0.00424 -0.00008 0.00020
O22 -0.00396 -0.00137 0.00347
O23 -0.00078 -0.00009 0.00380
O24 0.07668 -0.13914 -0.59915
O25 -0.00049 -0.00098 0.00475
O26 -0.00050 0.00118 -0.00066
O27 -0.00006 -0.00115 0.00316
O28 -0.00086 -0.00024 0.00527
O29 -0.00111 0.00079 -0.00312
O30 -0.01189 0.00609 0.00390
K1 0.00331 0.00307 0.00324
Zn1 0.00028 0.00094 0.00782
Zn2 -0.00113 0.00085 -0.00215
Zn3 0.00035 -0.00151 -0.00166
Zn4 -0.00654 -0.00345 -0.00317
Zn5 -0.00132 -0.00070 -0.00475
Zn6 -0.00085 0.00217 -0.00216
Cs1 0.00098 -0.00402 -0.00380
Cs2 -0.00340 -0.00029 -0.00402
Au1 -0.00111 0.00353 0.00048
Au2 0.00128 -0.00078 -0.00357
Au3 -0.00066 -0.00171 -0.00177

O24 moved by 0.00188 0.00285 -0.01461
H1 0.00094 0.00007 0.00257
H2 0.00066 0.00020 0.00185
H3 -0.00045 -0.00015 -0.00384
H4 0.00280 0.00219 -0.01125
H5 0.00011 -0.00014 0.00198
H6 -0.00279 -0.00048 0.00419
H7 -0.00007 -0.00036 -0.00495
H8 -0.00032 0.00057 0.00221
H9 0.00060 -0.00044 0.00127
H10 0.00036 -0.00052 0.00098
H11 -0.00029 0.00146 -0.00069
H12 0.00035 -0.00064 -0.00160
N1 -0.00274 0.00040 0.00233
N2 0.00120 0.00197 -0.00397
N3 0.00145 0.00443 0.00287
N4 -0.00595 -0.00406 0.00349
N5 0.00233 0.00300 -0.00313
N6 0.04472 -0.04389 -0.35995
O1 0.00048 0.00036 0.00362
O2 0.00123 -0.00182 -0.00437
O3 0.00080 -0.00115 -0.00219
O4 0.00239 0.01523 0.00391
O5 -0.00339 -0.00111 0.00624
O6 -0.00860 0.00458 -0.02365
O7 0.00143 0.00382 -0.00218
O8 0.00239 0.00001 -0.00023
O9 -0.02458 -0.07693 -0.00958
O10 -0.00065 -0.00043 0.00191
O11 0.00003 -0.00040 -0.00128
O12 -0.00276 0.00122 0.00352
O13 -0.00315 -0.00253 0.00195
O14 0.04628 -0.01295 -0.16616
O15 0.00039 -0.00089 -0.00076
O16 0.00068 -0.00013 -0.00041
O17 -0.00604 -0.00448 -0.00058
O18 0.00223 0.00087 0.00002
O19 0.00357 0.00104 -0.00526
O20 0.00024 -0.00358 0.00284
O21 0.00120 -0.00081 0.00063
O22 0.00234 0.00109 -0.00299
O23 0.00156 0.00030 -0.00319
O24 -0.07627 0.11783 0.56049
O25 0.00172 0.00014 -0.00045
O26 -0.00084 -0.00206 -0.00410
O27 -0.00173 -0.00103 -0.00202
O28 -0.00035 0.00041 -0.00152
O29 0.00020 0.00176 0.00089
O30 0.01151 -0.00748 -0.00623
K1 -0.00272 -0.00465 -0.00177
Zn1 -0.00287 -0.00096 -0.00549
Zn2 -0.00017 -0.00085 0.00108
Zn3 0.00036 0.00279 0.00250
Zn4 0.00895 0.00293 0.00281
Zn5 -0.00128 0.00006 0.00658
Zn6 -0.00095 0.00194 0.00549
Cs1 -0.00465 0.00584 0.00347
Cs2 0.00359 -0.00087 0.00389
Au1 0.00083 -0.00127 -0.00181
Au2 0.00235 -0.00154 0.00189
Au3 0.00134 0.00214 -0.00183

O25 moved by 0.01500 -0.00001 -0.00003
H1 0.00067 0.00114 0.00075
H2 0.00034 0.00023 0.00105
H3 -0.00145 -0.00078 0.00068
H4 -0.00110 -0.00180 0.00069
H5 -0.00259 0.00253 0.00125
H6 -0.00480 -0.00027 -0.00152
H7 -0.00160 -0.00067 0.00027
H8 0.00223 0.00135 0.00037
H9 -0.00077 -0.00049 0.00139
H10 0.13963 -0.10643 0.21387
H11 -0.00086 0.00048 -0.00078
H12 0.00531 -0.00223 -0.00084
N1 -0.00322 0.00151 0.00167
N2 -0.00319 -0.00157 0.00168
N3 0.00185 0.00233 -0.00704
N4 -0.01112 0.00444 0.00250
N5 -0.00033 0.00030 -0.00252
N6 0.00030 0.00080 -0.00267
O1 0.00339 0.00060 0.00087
O2 0.00000 -0.00307 0.00007
O3 0.01301 0.00826 -0.00420
O4 -0.00006 -0.00068 -0.00710
O5 0.00157 -0.00025 0.00031
O6 0.01739 0.00351 -0.00273
O7 0.00272 -0.00107 0.00362
O8 0.00335 0.00125 0.00410
O9 -0.00063 -0.00134 -0.00141
O10 -0.00090 0.00055 0.00088
O11 0.00069 -0.00165 -0.00044
O12 -0.00149 0.00115 0.00097
O13 -0.00134 -0.00064 -0.00106
O14 0.00019 0.00056 -0.00226
O15 0.00023 -0.00172 -0.00040
O16 0.00430 0.00118 -0.00374
O17 -0.00853 -0.00253 0.00263
O18 0.00629 -0.00326 -0.00057
O19 0.00272 0.00376 -0.00045
O20 0.00060 -0.00091 -0.00097
O21 0.00291 -0.00031 0.00050
O22 0.00739 -0.00418 0.00669
O23 0.00189 0.00004 -0.00249
O24 -0.00052 0.00029 0.00219
O25 -0.25112 0.11786 -0.23176
O26 -0.00034 0.00005 -0.00124
O27 0.02171 -0.01256 0.00713
O28 -0.00147 -0.00016 0.00151
O29 0.00096 0.00120 0.01300
O30 -0.00912 -0.00296 0.00147
K1 0.00012 -0.00089 0.00066
Zn1 0.00006 0.00404 0.00056
Zn2 0.04227 0.01759 0.00761
Zn3 0.01591 -0.00249 0.00088
Zn4 -0.00568 -0.00142 -0.00330
Zn5 0.01520 -0.02061 -0.00215
Zn6 -0.00074 -0.00292 0.00157
Cs1 -0.00174 0.00154 -0.00051
Cs2 0.00080 -0.00102 0.00133
Au1 -0.00291 0.00385 0.00071
Au2 0.00146 -0.00164 -0.00234
Au3 0.00014 0.00018 -0.00091

O25 moved by -0.01500 0.00001 0.00003
H1 0.00126 0.00082 0.00034
H2 0.00010 -0.00101 0.00017
H3 -0.00108 -0.00024 0.00060
H4 0.00203 0.00100 -0.00042
H5 0.00361 -0.00281 -0.00006
H6 0.00397 0.00146 0.00011
H7 -0.00058 -0.00067 0.00017
H8 0.00000 -0.00030 0.00088
H9 0.00144 -0.00041 -0.00359
H10 -0.13430 0.10904 -0.22027
H11 -0.00055 0.00154 -0.00003
H12 -0.00223 0.00085 -0.00006
N1 0.00255 0.00175 -0.00405
N2 -0.00250 -0.00281 0.00123
N3 0.00294 0.00493 -0.00018
N4 0.00992 -0.00524 0.00115
N5 0.00014 0.00155 -0.00202
N6 0.00073 0.00033 -0.00545
O1 0.00158 0.00051 0.00111
O2 0.00210 -0.00040 -0.00151
O3 -0.01086 -0.01185 0.00653
O4 -0.00174 0.00494 0.00480
O5 -0.00030 0.00051 -0.00070
O6 -0.01890 -0.00234 0.00552
O7 -0.00242 0.00194 -0.00076
O8 0.00251 0.00157 0.00177
O9 -0.00049 -0.00154 -0.00023
O10 -0.00096 -0.00032 0.00009
O11 -0.00135 0.00024 0.00104
O12 -0.00183 0.00181 0.00138
O13 -0.00167 -0.00102 -0.00130
O14 -0.00054 -0.00007 -0.00072
O15 -0.00186 -0.00370 0.00172
O16 0.00433 0.00171 -0.00354
O17 -0.00443 -0.00586 0.00099
O18 -0.00372 0.00473 0.00354
O19 0.00194 -0.00219 -0.00238
O20 0.00071 0.00030 -0.00100
O21 0.00255 -0.00060 0.00033
O22 -0.00885 0.00392 -0.00623
O23 -0.00110 0.00017 0.00306
O24 -0.00156 0.00022 0.00432
O25 0.24308 -0.12318 0.23788
O26 -0.00098 -0.00094 -0.00352
O27 -0.02298 0.01007 -0.00588
O28 0.00026 0.00032 0.00223
O29 -0.00184 0.00139 -0.01505
O30 0.00828 0.00187 -0.00391
K1 0.00047 -0.00071 0.00072
Zn1 -0.00257 -0.00405 0.00182
Zn2 -0.03925 -0.01579 -0.00672
Zn3 -0.01695 0.00291 0.00266
Zn4 0.00802 0.00092 0.00298
Zn5 -0.01789 0.01962 0.00412
Zn6 -0.00107 0.00701 0.00178
Cs1 -0.00194 0.00037 0.00018
Cs2 -0.00056 -0.00013 -0.00147
Au1 0.00261 -0.00162 -0.00207
Au2 0.00216 -0.00068 0.00062
Au3 0.00052 0.00020 -0.00268

O25 moved by -0.00569 0.01388 -0.00003
H1 0.00073 0.00051 0.00089
H2 0.00035 -0.00191 0.00023
H3 -0.00134 -0.00043 0.00061
H4 0.00212 0.00078 -0.00090
H5 0.00105 0.00129 0.00035
H6 0.00089 0.00218 -0.00141
H7 -0.00107 -0.00040 0.00010
H8 0.00102 -0.00050 0.00071
H9 0.00086 0.00015 -0.00321
H10 -0.15481 0.16767 -0.29936
H11 -0.00090 0.00104 -0.00037
H12 -0.00045 -0.00001 -0.00158
N1 0.00143 0.00217 -0.00299
N2 -0.00280 -0.00348 0.00169
N3 -0.00852 -0.00236 -0.00036
N4 0.01322 0.00356 -0.00149
N5 -0.00049 0.00077 -0.00229
N6 0.00110 0.00169 -0.00368
O1 0.00280 0.00218 0.00173
O2 0.00042 0.00007 -0.00308
O3 0.00635 -0.00060 -0.00088
O4 -0.00343 0.00302 0.00540
O5 -0.00016 -0.00023 -0.00079
O6 -0.00612 -0.00274 0.00269
O7 -0.00212 -0.00292 0.00196
O8 0.00709 0.00498 0.00501
O9 -0.00101 -0.00244 -0.00028
O10 -0.00086 0.00003 0.00039
O11 -0.00056 -0.00035 0.00052
O12 -0.00200 0.00193 0.00114
O13 -0.00136 -0.00063 -0.00110
O14 -0.00057 -0.00010 -0.00140
O15 -0.00159 -0.00373 0.00145
O16 0.00457 0.00184 -0.00374
O17 0.00411 0.00566 0.01185
O18 -0.00268 0.00305 0.00301
O19 0.00613 0.00315 -0.00323
O20 0.00058 0.00018 -0.00252
O21 0.00299 -0.00039 0.00053
O22 -0.01368 0.00124 -0.00717
O23 -0.00066 -0.00003 0.00192
O24 -0.00092 -0.00040 0.00304
O25 0.20752 -0.27442 0.32639
O26 -0.00063 0.00107 -0.00295
O27 -0.02198 0.00168 -0.00546
O28 0.00001 0.00152 0.00154
O29 -0.00020 -0.00336 -0.00219
O30 0.00123 0.01734 -0.02897
K1 0.00031 -0.00079 0.00046
Zn1 0.00120 0.00241 0.00423
Zn2 -0.01346 0.00806 -0.00581
Zn3 -0.00361 0.01030 -0.00581
Zn4 0.00526 -0.00089 0.00285
Zn5 -0.02042 0.05881 0.01194
Zn6 -0.00291 -0.00222 0.00242
Cs1 -0.00132 -0.00028 -0.00025
Cs2 -0.00059 -0.00038 0.00109
Au1 0.00114 0.00040 -0.00149
Au2 0.00146 -0.00035 0.00136
Au3 -0.00273 -0.00439 -0.00268

O25 moved by 0.00569 -0.01388 0.00003
H1 0.00119 0.00144 0.00021
H2 0.00008 0.00115 0.00099
H3 -0.00118 -0.00060 0.00068
H4 -0.00117 -0.00161 0.00117
H5 -0.00003 -0.00160 0.00086
H6 -0.00181 -0.00100 -0.00003
H7 -0.00111 -0.00095 0.00034
H8 0.00121 0.00154 0.00055
H9 -0.00018 -0.00107 0.00099
H10 0.15093 -0.17058 0.28151
H11 -0.00051 0.00098 -0.00044
H12 0.00350 -0.00134 0.00072
N1 -0.00209 0.00109 0.00060
N2 -0.00287 -0.00090 0.00121
N3 0.01346 0.00970 -0.00696
N4 -0.01433 -0.00422 0.00511
N5 0.00030 0.00109 -0.00225
N6 -0.00006 -0.00056 -0.00444
O1 0.00214 -0.00114 0.00024
O2 0.00164 -0.00336 0.00169
O3 -0.00437 -0.00327 0.00333
O4 0.00161 0.00116 -0.00764
O5 0.00142 0.00051 0.00040
O6 0.00496 0.00396 -0.00001
O7 0.00243 0.00369 0.00098
O8 -0.00128 -0.00222 0.00085
O9 -0.00011 -0.00044 -0.00136
O10 -0.00100 0.00019 0.00057
O11 -0.00011 -0.00105 0.00009
O12 -0.00132 0.00103 0.00121
O13 -0.00165 -0.00103 -0.00126
O14 0.00022 0.00059 -0.00158
O15 -0.00004 -0.00168 -0.00013
O16 0.00405 0.00105 -0.00354
O17 -0.01731 -0.01420 -0.00855
O18 0.00524 -0.00160 -0.00003
O19 -0.00154 -0.00158 0.00044
O20 0.00073 -0.00078 0.00056
O21 0.00247 -0.00052 0.00030
O22 0.01212 -0.00155 0.00761
O23 0.00145 0.00024 -0.00133
O24 -0.00117 0.00091 0.00348
O25 -0.20463 0.28382 -0.30523
O26 -0.00068 -0.00196 -0.00182
O27 0.02069 -0.00391 0.00669
O28 -0.00121 -0.00135 0.00220
O29 -0.00082 0.00599 -0.00024
O30 -0.00193 -0.01890 0.02733
K1 0.00029 -0.00081 0.00092
Zn1 -0.00375 -0.00252 -0.00187
Zn2 0.01188 -0.00826 0.00463
Zn3 0.00320 -0.00974 0.00797
Zn4 -0.00294 0.00035 -0.00313
Zn5 0.02022 -0.06667 -0.01037
Zn6 0.00108 0.00633 0.00092
Cs1 -0.00236 0.00220 -0.00007
Cs2 0.00082 -0.00078 -0.00122
Au1 -0.00142 0.00189 0.00017
Au2 0.00216 -0.00197 -0.00311
Au3 0.00345 0.00480 -0.00090

O25 moved by -0.00188 -0.00285 0.01461
H1 0.00087 0.00077 0.00057
H2 0.00103 0.00089 0.00172
H3 -0.00137 -0.00080 -0.00053
H4 0.00145 0.00262 -0.00110
H5 -0.00010 -0.00167 0.00107
H6 -0.00086 -0.00017 0.00364
H7 -0.00108 -0.00070 -0.00022
H8 0.00017 0.00079 0.00159
H9 0.00227 -0.00147 0.00045
H10 0.19854 -0.21471 0.45454
H11 -0.00027 0.00077 -0.00009
H12 0.00164 -0.00185 -0.00177
N1 0.00099 0.00175 -0.00406
N2 -0.00079 0.00003 -0.00177
N3 -0.00600 0.00038 0.00056
N4 -0.01551 -0.00541 0.00606
N5 0.00010 0.00123 -0.00282
N6 0.00136 0.00051 -0.00858
O1 0.00134 -0.00069 0.00091
O2 0.00046 -0.00024 -0.00463
O3 -0.00440 -0.00602 0.00024
O4 -0.00542 0.00947 0.00694
O5 0.00194 -0.00034 0.00023
O6 -0.00876 -0.00067 -0.00059
O7 0.00327 0.00418 -0.00055
O8 0.00602 0.00221 0.00343
O9 -0.00071 -0.00155 0.00075
O10 -0.00077 0.00016 0.00147
O11 -0.00090 0.00013 0.00136
O12 -0.00229 0.00150 0.00260
O13 -0.00171 -0.00115 -0.00024
O14 -0.00101 -0.00073 0.00108
O15 -0.00106 -0.00307 0.00206
O16 0.00290 0.00036 -0.00126
O17 -0.00122 0.00465 0.00389
O18 0.00627 -0.00197 -0.00064
O19 0.00391 0.00165 -0.00474
O20 0.00044 -0.00173 0.00168
O21 0.00260 -0.00056 0.00138
O22 0.01459 -0.00339 0.00622
O23 -0.00126 0.00008 0.00166
O24 -0.00201 0.00093 0.00608
O25 -0.20641 0.25920 -0.56281
O26 -0.00047 -0.00108 -0.00447
O27 0.00047 -0.00097 -0.00631
O28 0.00005 -0.00045 0.00105
O29 0.00603 0.00317 0.01035
O30 0.00436 -0.03259 0.02284
K1 0.00038 -0.00078 -0.00079
Zn1 -0.00442 0.00081 -0.00400
Zn2 0.01338 0.00134 0.01735
Zn3 -0.01949 -0.00347 0.03038
Zn4 0.00215 0.00094 0.00129
Zn5 0.00521 -0.02018 0.01657
Zn6 -0.00208 0.00427 0.00506
Cs1 -0.00166 0.00120 -0.00216
Cs2 0.00088 0.00048 -0.00404
Au1 -0.00036 0.00069 -0.00057
Au2 0.00257 -0.00315 0.00284
Au3 0.00470 0.00445 -0.00112

O25 moved by 0.00188 0.00285 -0.01461
H1 0.00105 0.00119 0.00051
H2 -0.00060 -0.00167 -0.00051
H3 -0.00116 -0.00023 0.00182
H4 -0.00051 -0.00336 0.00138
H5 0.00112 0.00138 0.00014
H6 -0.00005 0.00134 -0.00510
H7 -0.00110 -0.00064 0.00066
H8 0.00206 0.00025 -0.00035
H9 -0.00160 0.00058 -0.00272
H10 -0.22544 0.23613 -0.48843
H11 -0.00114 0.00126 -0.00071
H12 0.00141 0.00046 0.00087
N1 -0.00165 0.00150 0.00169
N2 -0.00490 -0.00441 0.00468
N3 0.01093 0.00690 -0.00789
N4 0.01437 0.00471 -0.00242
N5 -0.00031 0.00062 -0.00172
N6 -0.00032 0.00066 0.00050
O1 0.00361 0.00174 0.00106
O2 0.00168 -0.00325 0.00318
O3 0.00645 0.00219 0.00226
O4 0.00350 -0.00500 -0.00901
O5 -0.00066 0.00060 -0.00065
O6 0.00740 0.00186 0.00328
O7 -0.00298 -0.00340 0.00349
O8 -0.00022 0.00060 0.00244
O9 -0.00041 -0.00135 -0.00240
O10 -0.00108 0.00007 -0.00051
O11 0.00024 -0.00155 -0.00077
O12 -0.00102 0.00145 -0.00025
O13 -0.00129 -0.00050 -0.00212
O14 0.00066 0.00122 -0.00407
O15 -0.00057 -0.00234 -0.00074
O16 0.00572 0.00253 -0.00602
O17 -0.01181 -0.01323 -0.00027
O18 -0.00372 0.00343 0.00361
O19 0.00072 -0.00006 0.00198
O20 0.00088 0.00113 -0.00365
O21 0.00287 -0.00035 -0.00056
O22 -0.01611 0.00311 -0.00570
O23 0.00208 0.00013 -0.00106
O24 -0.00005 -0.00043 0.00036
O25 0.23754 -0.28121 0.59632
O26 -0.00087 0.00023 -0.00031
O27 -0.00262 -0.00107 0.00732
O28 -0.00126 0.00063 0.00271
O29 -0.00682 -0.00056 -0.01246
O30 -0.00477 0.03047 -0.02462
K1 0.00021 -0.00082 0.00218
Zn1 0.00185 -0.00088 0.00637
Zn2 -0.01493 -0.00126 -0.01866
Zn3 0.01664 0.00354 -0.02509
Zn4 0.00023 -0.00149 -0.00149
Zn5 -0.00805 0.01994 -0.01487
Zn6 0.00026 -0.00018 -0.00173
Cs1 -0.00202 0.00071 0.00183
Cs2 -0.00067 -0.00167 0.00397
Au1 0.00008 0.00159 -0.00075
Au2 0.00107 0.00079 -0.00452
Au3 -0.00396 -0.00403 -0.00248

O26 moved by 0.01500 -0.00001 -0.00003
H1 0.00163 0.00197 0.00003
H2 -0.00033 -0.00093 0.00025
H3 0.00123 -0.00146 -0.00135
H4 -0.00009 -0.00004 0.00075
H5 -0.00107 -0.00065 0.00053
H6 0.00002 0.00052 -0.00073
H7 0.00036 -0.00045 -0.00063
H8 0.00028 0.00024 -0.00066
H9 0.00077 -0.00021 -0.00240
H10 0.00038 -0.00045 -0.00075
H11 0.23583 -0.17492 0.27068
H12 0.00209 -0.00144 -0.00036
N1 -0.00009 0.00187 -0.00140
N2 -0.00234 -0.00266 0.00126
N3 0.00089 0.00462 0.00289
N4 -0.00114 -0.00038 0.00186
N5 0.00082 0.00248 -0.00256
N6 0.00068 0.00055 -0.00460
O1 0.01003 -0.00705 0.00444
O2 0.00347 -0.00256 0.00095
O3 0.00267 -0.00918 -0.00245
O4 -0.00028 0.00461 -0.00276
O5 0.00146 -0.00517 -0.00574
O6 -0.00135 0.00203 0.00014
O7 0.00023 0.00044 0.00129
O8 0.00298 0.00117 0.00116
O9 -0.00032 -0.00123 -0.00097
O10 -0.00078 -0.00067 0.00031
O11 -0.00044 -0.00106 0.00063
O12 -0.00116 0.00195 0.00193
O13 -0.00247 -0.00162 -0.00002
O14 -0.00044 0.00020 -0.00140
O15 -0.00092 -0.00307 0.00082
O16 0.00421 0.00143 -0.00381
O17 -0.00325 -0.00332 0.00016
O18 0.00192 0.00093 0.00166
O19 0.00635 0.00260 -0.01037
O20 0.00099 -0.00010 -0.00109
O21 0.00222 -0.00060 0.00026
O22 -0.00028 -0.00008 0.00031
O23 0.00039 -0.00007 0.00098
O24 -0.00133 0.00042 0.00343
O25 0.00095 -0.00025 0.00239
O26 -0.30141 0.24402 -0.23173
O27 0.00551 -0.00867 0.00455
O28 0.00029 -0.00015 0.00755
O29 -0.00053 0.00100 -0.00099
O30 0.00225 0.00208 -0.00156
K1 0.00064 -0.00102 0.00190
Zn1 -0.00476 -0.00007 0.00099
Zn2 -0.00052 0.00448 -0.00143
Zn3 -0.00015 -0.00236 0.00070
Zn4 0.01232 -0.03502 -0.00328
Zn5 -0.00558 -0.00049 0.00106
Zn6 0.02194 -0.01475 -0.03407
Cs1 -0.00218 0.00117 -0.00026
Cs2 0.00034 -0.00054 0.00031
Au1 -0.00247 0.00321 0.00205
Au2 0.00390 0.00063 -0.00092
Au3 0.00559 -0.00185 0.00009

O26 moved by -0.01500 0.00001 0.00003
H1 0.00031 0.00000 0.00104
H2 0.00077 0.00017 0.00097
H3 -0.00376 0.00043 0.00264
H4 0.00102 -0.00074 -0.00049
H5 0.00210 0.00038 0.00068
H6 -0.00094 0.00066 -0.00071
H7 -0.00253 -0.00088 0.00108
H8 0.00193 0.00082 0.00195
H9 -0.00010 -0.00070 0.00019
H10 -0.00020 -0.00020 -0.00027
H11 -0.23490 0.16556 -0.25445
H12 0.00098 0.00004 -0.00053
N1 -0.00057 0.00140 -0.00099
N2 -0.00332 -0.00171 0.00162
N3 0.00401 0.00271 -0.01023
N4 0.00006 -0.00019 0.00173
N5 -0.00101 -0.00062 -0.00199
N6 0.00036 0.00059 -0.00354
O1 -0.00502 0.00797 -0.00236
O2 -0.00136 -0.00091 -0.00245
O3 -0.00071 0.00534 0.00483
O4 -0.00156 -0.00036 0.00051
O5 -0.00015 0.00543 0.00535
O6 0.00002 -0.00096 0.00256
O7 0.00009 0.00031 0.00166
O8 0.00284 0.00163 0.00472
O9 -0.00080 -0.00165 -0.00067
O10 -0.00108 0.00089 0.00065
O11 -0.00022 -0.00035 -0.00002
O12 -0.00217 0.00102 0.00044
O13 -0.00054 -0.00004 -0.00233
O14 0.00009 0.00029 -0.00157
O15 -0.00070 -0.00235 0.00050
O16 0.00440 0.00146 -0.00346
O17 -0.00984 -0.00518 0.00338
O18 0.00061 0.00049 0.00131
O19 -0.00173 -0.00098 0.00757
O20 0.00032 -0.00051 -0.00087
O21 0.00324 -0.00031 0.00057
O22 -0.00134 -0.00020 0.00014
O23 0.00039 0.00028 -0.00038
O24 -0.00076 0.00008 0.00309
O25 0.00031 -0.00057 0.00182
O26 0.29775 -0.23299 0.21077
O27 -0.00737 0.00661 -0.00349
O28 -0.00140 0.00029 -0.00380
O29 -0.00040 0.00158 -0.00125
O30 -0.00282 -0.00332 -0.00070
K1 -0.00005 -0.00058 -0.00052
Zn1 0.00218 0.00000 0.00135
Zn2 -0.00079 -0.00451 0.00039
Zn3 -0.00034 0.00302 0.00160
Zn4 -0.00938 0.03458 0.00294
Zn5 0.00298 -0.00015 0.00083
Zn6 -0.02423 0.01845 0.03655
Cs1 -0.00150 0.00074 -0.00006
Cs2 -0.00011 -0.00062 -0.00046
Au1 0.00217 -0.00089 -0.00337
Au2 -0.00036 -0.00298 -0.00075
Au3 -0.00491 0.00226 -0.00370

O26 moved by -0.00569 0.01388 -0.00003
H1 0.00107 0.00109 0.00041
H2 0.00047 -0.00031 0.00062
H3 -0.00349 0.00008 0.00312
H4 0.00046 -0.00037 0.00071
H5 0.00383 0.00185 0.00110
H6 -0.00068 0.00074 0.00172
H7 -0.00361 -0.00157 0.00162
H8 0.00182 0.00115 0.00151
H9 -0.00006 -0.00069 0.00107
H10 -0.00042 -0.00046 -0.00033
H11 -0.24832 0.20276 -0.27054
H12 0.00100 -0.00163 0.00033
N1 -0.00082 0.00184 -0.00099
N2 -0.00269 -0.00147 0.00101
N3 0.00396 0.00337 -0.00515
N4 -0.00002 -0.00350 0.00189
N5 -0.00028 -0.00196 -0.00147
N6 0.00025 -0.00152 -0.00595
O1 -0.01137 0.00888 -0.00356
O2 0.00042 -0.00285 -0.00056
O3 -0.00676 0.01094 0.00796
O4 -0.00026 0.00338 -0.00148
O5 -0.00576 0.01059 0.01140
O6 0.00521 0.01543 0.00036
O7 0.00033 0.00218 0.00020
O8 0.00247 0.00107 0.00330
O9 -0.00029 0.00014 -0.00043
O10 -0.00150 0.00186 0.00083
O11 -0.00031 -0.00089 0.00035
O12 -0.00219 0.00098 0.00100
O13 -0.00048 0.00038 -0.00302
O14 0.00022 0.00056 -0.00101
O15 -0.00061 -0.00250 0.00062
O16 0.00420 0.00130 -0.00318
O17 -0.00802 -0.00458 0.00222
O18 -0.00043 0.00168 0.00195
O19 0.00172 -0.00015 0.00121
O20 -0.00005 -0.00063 -0.00048
O21 0.00270 -0.00007 0.00028
O22 -0.00094 0.00041 0.00025
O23 0.00046 0.00028 -0.00058
O24 -0.00033 0.00098 0.00497
O25 0.00095 0.00122 0.00178
O26 0.32894 -0.39700 0.20052
O27 -0.01137 0.01058 -0.00525
O28 -0.00162 -0.00189 -0.00106
O29 -0.00106 0.00502 -0.00240
O30 -0.00201 -0.00236 -0.00084
K1 0.00002 0.00038 -0.00017
Zn1 0.00436 -0.00226 0.00152
Zn2 0.00019 -0.01115 -0.00011
Zn3 -0.00372 -0.00069 0.00005
Zn4 -0.03038 0.13025 0.02626
Zn5 0.00289 0.00084 0.00150
Zn6 -0.02320 0.02092 0.03548
Cs1 -0.00161 0.00085 -0.00025
Cs2 -0.00021 -0.00085 -0.00115
Au1 0.00337 -0.00454 -0.00506
Au2 0.00270 -0.00123 -0.00122
Au3 0.00081 0.00317 -0.00284

O26 moved by 0.00569 -0.01388 0.00003
H1 0.00089 0.00091 0.00067
H2 -0.00003 -0.00047 0.00060
H3 0.00094 -0.00110 -0.00180
H4 0.00048 -0.00041 -0.00044
H5 -0.00283 -0.00215 0.00009
H6 -0.00025 0.00043 -0.00315
H7 0.00142 0.00024 -0.00113
H8 0.00038 -0.00008 -0.00023
H9 0.00074 -0.00022 -0.00327
H10 0.00061 -0.00019 -0.00069
H11 0.26022 -0.20230 0.29038
H12 0.00210 0.00026 -0.00124
N1 0.00014 0.00144 -0.00139
N2 -0.00300 -0.00288 0.00189
N3 0.00094 0.00392 -0.00222
N4 -0.00108 0.00291 0.00171
N5 0.00008 0.00380 -0.00307
N6 0.00078 0.00265 -0.00218
O1 0.01644 -0.00781 0.00565
O2 0.00172 -0.00065 -0.00087
O3 0.00884 -0.01489 -0.00568
O4 -0.00160 0.00093 -0.00081
O5 0.00694 -0.01017 -0.01160
O6 -0.00632 -0.01397 0.00230
O7 -0.00002 -0.00141 0.00273
O8 0.00336 0.00173 0.00260
O9 -0.00083 -0.00301 -0.00121
O10 -0.00036 -0.00162 0.00014
O11 -0.00035 -0.00054 0.00026
O12 -0.00113 0.00197 0.00135
O13 -0.00251 -0.00203 0.00066
O14 -0.00058 -0.00007 -0.00196
O15 -0.00101 -0.00292 0.00070
O16 0.00443 0.00159 -0.00410
O17 -0.00508 -0.00392 0.00134
O18 0.00297 -0.00025 0.00102
O19 0.00286 0.00172 -0.00392
O20 0.00136 0.00001 -0.00147
O21 0.00277 -0.00084 0.00056
O22 -0.00066 -0.00068 0.00020
O23 0.00034 -0.00008 0.00116
O24 -0.00176 -0.00047 0.00156
O25 0.00028 -0.00207 0.00244
O26 -0.34084 0.38452 -0.22778
O27 0.00937 -0.01252 0.00626
O28 0.00049 0.00196 0.00493
O29 0.00013 -0.00250 0.00019
O30 0.00139 0.00104 -0.00142
K1 0.00057 -0.00198 0.00155
Zn1 -0.00689 0.00223 0.00083
Zn2 -0.00154 0.01123 -0.00094
Zn3 0.00320 0.00138 0.00222
Zn4 0.02986 -0.11872 -0.02411
Zn5 -0.00544 -0.00144 0.00037
Zn6 0.02158 -0.01617 -0.03303
Cs1 -0.00207 0.00106 -0.00008
Cs2 0.00044 -0.00032 0.00101
Au1 -0.00364 0.00678 0.00371
Au2 0.00098 -0.00107 -0.00046
Au3 -0.00023 -0.00276 -0.00078

O26 moved by -0.00188 -0.00285 0.01461
H1 0.00308 0.00556 -0.00255
H2 0.00071 -0.00060 0.00094
H3 -0.00157 -0.00021 -0.00059
H4 0.00064 -0.00028 -0.00023
H5 0.00248 0.00129 0.00088
H6 -0.00019 0.00142 0.00032
H7 -0.00309 -0.00046 0.00062
H8 -0.00435 -0.00009 0.00188
H9 0.00002 0.00019 -0.00138
H10 0.00004 -0.00024 -0.00025
H11 0.28126 -0.19941 0.35320
H12 0.00181 0.00087 -0.00083
N1 0.00008 0.00458 -0.00295
N2 -0.00138 -0.00195 -0.00073
N3 0.00374 0.00297 -0.01321
N4 -0.00003 -0.00025 0.00169
N5 0.00089 0.00231 -0.00278
N6 0.00049 -0.00059 -0.00658
O1 0.01131 -0.00462 -0.00055
O2 0.00250 0.00000 -0.00401
O3 -0.00391 0.00502 0.00381
O4 -0.00172 0.00035 -0.00172
O5 -0.00465 0.00757 0.00701
O6 -0.00183 -0.00337 -0.00197
O7 0.00011 0.00046 0.00109
O8 0.00254 0.00151 0.00527
O9 -0.00044 -0.00050 0.00021
O10 -0.00090 -0.00014 0.00135
O11 -0.00041 -0.00325 0.00257
O12 -0.00279 0.00175 0.00197
O13 -0.00166 -0.00175 0.00025
O14 -0.00004 0.00034 -0.00053
O15 -0.00134 -0.00441 0.00217
O16 0.00361 0.00110 -0.00185
O17 -0.01086 -0.00611 0.00460
O18 0.00063 0.00061 0.00148
O19 -0.00577 -0.00114 0.01090
O20 -0.00005 -0.00071 0.00000
O21 0.00206 -0.00081 0.00120
O22 -0.00126 -0.00013 0.00032
O23 -0.00005 -0.00038 0.00150
O24 -0.00066 0.00096 0.00482
O25 0.00160 -0.00093 0.00016
O26 -0.23953 0.17649 -0.50902
O27 0.00433 -0.00624 0.00035
O28 0.00724 -0.00273 0.01785
O29 -0.00082 0.00062 -0.00249
O30 -0.00046 -0.00010 -0.00328
K1 0.00080 -0.00070 -0.00373
Zn1 0.00260 -0.00045 0.00169
Zn2 -0.00181 0.00017 0.00555
Zn3 -0.00004 0.00116 0.00387
Zn4 0.00724 -0.00810 0.00899
Zn5 -0.00161 -0.00035 0.00435
Zn6 -0.04787 0.03485 0.11259
Cs1 -0.00213 0.00066 -0.00204
Cs2 0.00001 -0.00137 -0.00247
Au1 -0.00154 0.00341 0.00200
Au2 0.00242 -0.00219 0.00059
Au3 0.00046 -0.00164 -0.00227

O26 moved by 0.00188 0.00285 -0.01461
H1 -0.00118 -0.00363 0.00363
H2 -0.00027 -0.00018 0.00027
H3 -0.00103 -0.00078 0.00192
H4 0.00031 -0.00050 0.00050
H5 -0.00145 -0.00159 0.00032
H6 -0.00073 -0.00026 -0.00178
H7 0.00092 -0.00086 -0.00018
H8 0.00663 0.00115 -0.00062
H9 0.00067 -0.00112 -0.00085
H10 0.00014 -0.00040 -0.00078
H11 -0.25769 0.18734 -0.34102
H12 0.00127 -0.00222 -0.00007
N1 -0.00071 -0.00134 0.00054
N2 -0.00431 -0.00243 0.00364
N3 0.00120 0.00438 0.00595
N4 -0.00104 -0.00033 0.00190
N5 -0.00111 -0.00044 -0.00177
N6 0.00054 0.00172 -0.00153
O1 -0.00643 0.00579 0.00245
O2 -0.00039 -0.00350 0.00261
O3 0.00597 -0.00879 -0.00147
O4 -0.00016 0.00393 -0.00059
O5 0.00588 -0.00725 -0.00749
O6 0.00055 0.00454 0.00470
O7 0.00020 0.00029 0.00186
O8 0.00328 0.00128 0.00060
O9 -0.00068 -0.00237 -0.00186
O10 -0.00095 0.00035 -0.00038
O11 -0.00027 0.00187 -0.00197
O12 -0.00054 0.00121 0.00037
O13 -0.00133 0.00008 -0.00262
O14 -0.00031 0.00015 -0.00245
O15 -0.00030 -0.00100 -0.00084
O16 0.00502 0.00179 -0.00542
O17 -0.00217 -0.00236 -0.00110
O18 0.00189 0.00083 0.00151
O19 0.01062 0.00281 -0.01389
O20 0.00136 0.00010 -0.00197
O21 0.00342 -0.00011 -0.00036
O22 -0.00036 -0.00015 0.00014
O23 0.00083 0.00060 -0.00089
O24 -0.00142 -0.00045 0.00169
O25 -0.00034 0.00010 0.00407
O26 0.20889 -0.15872 0.50100
O27 -0.00613 0.00408 0.00083
O28 -0.00863 0.00290 -0.01454
O29 -0.00011 0.00192 0.00023
O30 -0.00016 -0.00121 0.00102
K1 -0.00019 -0.00092 0.00503
Zn1 -0.00514 0.00041 0.00069
Zn2 0.00047 -0.00017 -0.00658
Zn3 -0.00046 -0.00048 -0.00156
Zn4 -0.00449 0.00641 -0.00946
Zn5 -0.00101 -0.00029 -0.00252
Zn6 0.05011 -0.03442 -0.11796
Cs1 -0.00155 0.00125 0.00172
Cs2 0.00022 0.00022 0.00233
Au1 0.00125 -0.00114 -0.00335
Au2 0.00126 -0.00011 -0.00228
Au3 0.00010 0.00206 -0.00135

O27 moved by 0.01500 -0.00001 -0.00003
H1 0.00097 0.00122 0.00159
H2 -0.00216 0.00045 -0.00071
H3 -0.00088 -0.00003 0.00015
H4 -0.00012 -0.00065 0.00016
H5 0.00093 -0.00137 0.00098
H6 -0.00464 -0.00121 0.00292
H7 -0.00123 -0.00112 0.00003
H8 0.00531 0.00133 -0.00025
H9 0.11374 0.01011 -0.20898
H10 0.00151 -0.00027 -0.00506
H11 -0.00208 -0.00038 -0.00219
H12 -0.00002 0.00009 -0.00118
N1 -0.00344 0.00130 0.00258
N2 -0.00266 -0.00313 0.00168
N3 -0.00236 0.00069 -0.00237
N4 -0.00367 -0.00660 0.00286
N5 0.00062 0.00110 -0.00215
N6 0.00064 -0.00030 -0.00499
O1 0.00259 0.00241 0.00222
O2 0.00347 0.01156 0.00226
O3 -0.00057 -0.00487 0.00131
O4 0.00126 0.00184 -0.00202
O5 -0.00127 0.00037 0.00250
O6 0.02140 0.01089 0.00623
O7 0.00181 0.00483 -0.00101
O8 0.00448 0.00273 0.00374
O9 -0.00036 -0.00086 -0.00064
O10 -0.00111 0.00015 0.00049
O11 -0.00026 -0.00101 -0.00008
O12 -0.00206 0.00167 0.00108
O13 -0.00167 -0.00095 -0.00085
O14 -0.00022 0.00045 -0.00124
O15 -0.00046 -0.00216 0.00039
O16 0.00447 0.00173 -0.00384
O17 -0.00296 -0.00199 0.00171
O18 0.00160 0.00285 0.00170
O19 0.00516 0.00134 -0.00269
O20 0.00037 0.00025 -0.00173
O21 0.00225 -0.00053 0.00023
O22 0.00261 0.00107 0.00106
O23 -0.00245 0.00061 -0.00411
O24 -0.00003 0.00030 0.00426
O25 0.02272 -0.01412 0.00385
O26 0.00579 -0.00904 0.00216
O27 -0.24525 0.01202 0.17752
O28 -0.00236 -0.00235 0.00039
O29 0.00128 -0.00169 -0.00641
O30 0.00894 0.00303 -0.01093
K1 0.00019 -0.00043 0.00034
Zn1 0.00210 -0.00115 0.00469
Zn2 0.01481 -0.01498 -0.00164
Zn3 -0.01052 0.00053 0.00326
Zn4 0.03622 -0.01511 0.01704
Zn5 0.02813 0.00786 0.01114
Zn6 -0.00426 0.00525 0.00481
Cs1 -0.00154 0.00072 -0.00070
Cs2 0.00027 -0.00040 -0.00045
Au1 0.00371 0.00142 -0.00059
Au2 0.00257 -0.00173 0.00142
Au3 -0.00131 -0.00371 -0.00193

O27 moved by -0.01500 0.00001 0.00003
H1 0.00096 0.00072 -0.00047
H2 0.00260 -0.00123 0.00191
H3 -0.00165 -0.00100 0.00113
H4 0.00106 -0.00013 0.00010
H5 0.00011 0.00108 0.00022
H6 0.00365 0.00235 -0.00433
H7 -0.00094 -0.00020 0.00040
H8 -0.00308 -0.00029 0.00150
H9 -0.11876 -0.01129 0.20376
H10 -0.00137 -0.00035 0.00405
H11 0.00068 0.00238 0.00139
H12 0.00308 -0.00147 0.00029
N1 0.00302 0.00188 -0.00508
N2 -0.00302 -0.00122 0.00121
N3 0.00726 0.00662 -0.00493
N4 0.00260 0.00595 0.00073
N5 -0.00082 0.00076 -0.00240
N6 0.00040 0.00143 -0.00317
O1 0.00237 -0.00133 -0.00025
O2 -0.00132 -0.01515 -0.00370
O3 0.00260 0.00098 0.00113
O4 -0.00310 0.00247 -0.00023
O5 0.00261 -0.00013 -0.00302
O6 -0.02215 -0.00947 -0.00337
O7 -0.00149 -0.00402 0.00391
O8 0.00133 0.00007 0.00212
O9 -0.00076 -0.00203 -0.00100
O10 -0.00075 0.00007 0.00047
O11 -0.00045 -0.00034 0.00070
O12 -0.00126 0.00129 0.00128
O13 -0.00134 -0.00071 -0.00150
O14 -0.00014 0.00003 -0.00172
O15 -0.00122 -0.00329 0.00099
O16 0.00415 0.00115 -0.00343
O17 -0.01012 -0.00651 0.00184
O18 0.00091 -0.00139 0.00128
O19 -0.00052 0.00023 -0.00012
O20 0.00095 -0.00087 -0.00021
O21 0.00322 -0.00038 0.00060
O22 -0.00421 -0.00133 -0.00062
O23 0.00312 -0.00037 0.00506
O24 -0.00207 0.00021 0.00228
O25 -0.02196 0.01367 0.00034
O26 -0.00710 0.00807 -0.00690
O27 0.25164 -0.01156 -0.17583
O28 0.00115 0.00251 0.00332
O29 -0.00221 0.00430 0.00423
O30 -0.00972 -0.00438 0.00885
K1 0.00042 -0.00117 0.00104
Zn1 -0.00467 0.00111 -0.00242
Zn2 -0.01615 0.01558 0.00081
Zn3 0.00997 0.00013 -0.00105
Zn4 -0.03174 0.01328 -0.01468
Zn5 -0.03507 -0.01031 -0.01017
Zn6 0.00244 -0.00109 -0.00145
Cs1 -0.00214 0.00118 0.00037
Cs2 -0.00005 -0.00075 0.00031
Au1 -0.00403 0.00078 -0.00079
Au2 0.00105 -0.00061 -0.00311
Au3 0.00202 0.00415 -0.00167

O27 moved by -0.00569 0.01388 -0.00003
H1 0.00127 0.00199 -0.00253
H2 -0.00076 -0.00013 -0.00079
H3 -0.00126 -0.00049 0.00025
H4 0.00018 -0.00009 -0.00024
H5 -0.00182 -0.00049 0.00187
H6 0.00081 0.00175 -0.00163
H7 -0.00086 0.00043 -0.00021
H8 -0.00034 -0.00274 -0.00170
H9 -0.03555 0.02398 0.04420
H10 -0.00131 -0.00133 0.00253
H11 0.00056 0.00199 0.00210
H12 0.00401 -0.00214 0.00111
N1 -0.00065 0.00210 -0.00282
N2 -0.00312 -0.00160 0.00147
N3 0.00290 0.00387 -0.00448
N4 0.00069 0.00037 0.00167
N5 -0.00057 0.00103 -0.00259
N6 0.00085 0.00159 -0.00377
O1 0.00149 0.00211 0.00150
O2 0.00737 0.00687 0.00182
O3 0.00067 0.01486 -0.00322
O4 -0.00159 0.00330 -0.00144
O5 0.00145 -0.00182 -0.00372
O6 -0.00856 -0.00658 -0.00019
O7 0.00000 -0.00026 0.00147
O8 0.00253 0.00162 0.00298
O9 -0.00075 -0.00218 -0.00087
O10 -0.00076 -0.00002 0.00062
O11 0.00060 -0.00218 0.00098
O12 -0.00135 0.00133 0.00112
O13 -0.00155 -0.00084 -0.00087
O14 -0.00050 0.00001 -0.00150
O15 -0.00118 -0.00334 0.00101
O16 0.00433 0.00125 -0.00357
O17 -0.00676 -0.00533 0.00174
O18 0.00207 0.00156 0.00192
O19 0.00165 0.00145 -0.00086
O20 0.00086 -0.00081 -0.00084
O21 0.00309 -0.00038 0.00070
O22 -0.00177 0.00005 -0.00027
O23 0.00246 -0.00249 -0.00020
O24 -0.00131 -0.00013 0.00276
O25 -0.01850 0.00337 -0.00013
O26 -0.01014 0.01138 -0.00818
O27 0.10616 -0.12712 -0.02889
O28 -0.00242 0.00479 0.00635
O29 -0.00503 0.00432 0.00623
O30 -0.00006 -0.00380 -0.00035
K1 0.00042 -0.00117 0.00108
Zn1 -0.00344 0.00362 0.00025
Zn2 -0.01697 0.04574 0.00161
Zn3 0.00389 0.00219 -0.00173
Zn4 -0.01976 0.01563 -0.01281
Zn5 -0.01054 0.00736 -0.00029
Zn6 0.00564 -0.00656 -0.00146
Cs1 -0.00215 0.00084 -0.00068
Cs2 0.00037 -0.00091 0.00067
Au1 0.00282 0.00518 0.00295
Au2 0.00183 -0.00324 0.00146
Au3 0.00031 0.00028 -0.00157

O27 moved by 0.00569 -0.01388 0.00003
H1 0.00065 -0.00006 0.00367
H2 0.00117 -0.00065 0.00200
H3 -0.00127 -0.00054 0.00104
H4 0.00076 -0.00070 0.00050
H5 0.00282 0.00020 -0.00065
H6 -0.00172 -0.00059 0.00019
H7 -0.00132 -0.00176 0.00065
H8 0.00262 0.00383 0.00297
H9 0.03252 -0.02356 -0.03797
H10 0.00146 0.00069 -0.00357
H11 -0.00196 0.00000 -0.00291
H12 -0.00094 0.00075 -0.00199
N1 0.00019 0.00107 0.00031
N2 -0.00256 -0.00276 0.00142
N3 0.00196 0.00342 -0.00280
N4 -0.00177 -0.00093 0.00193
N5 0.00037 0.00082 -0.00196
N6 0.00019 -0.00046 -0.00436
O1 0.00348 -0.00103 0.00048
O2 -0.00534 -0.01036 -0.00329
O3 0.00133 -0.01833 0.00550
O4 -0.00026 0.00099 -0.00083
O5 -0.00015 0.00206 0.00334
O6 0.00728 0.00779 0.00286
O7 0.00031 0.00101 0.00147
O8 0.00331 0.00119 0.00289
O9 -0.00037 -0.00070 -0.00078
O10 -0.00110 0.00025 0.00035
O11 -0.00130 0.00083 -0.00036
O12 -0.00197 0.00162 0.00124
O13 -0.00146 -0.00082 -0.00149
O14 0.00014 0.00048 -0.00147
O15 -0.00050 -0.00209 0.00036
O16 0.00430 0.00164 -0.00370
O17 -0.00628 -0.00314 0.00178
O18 0.00047 -0.00014 0.00106
O19 0.00301 0.00016 -0.00196
O20 0.00045 0.00019 -0.00111
O21 0.00237 -0.00053 0.00013
O22 0.00016 -0.00032 0.00072
O23 -0.00178 0.00271 0.00106
O24 -0.00078 0.00063 0.00375
O25 0.01941 -0.00418 0.00435
O26 0.00891 -0.01242 0.00349
O27 -0.10330 0.11784 0.01828
O28 0.00121 -0.00469 -0.00272
O29 0.00404 -0.00167 -0.00841
O30 -0.00056 0.00249 -0.00192
K1 0.00018 -0.00043 0.00029
Zn1 0.00092 -0.00367 0.00205
Zn2 0.01350 -0.04020 -0.00131
Zn3 -0.00440 -0.00152 0.00401
Zn4 0.02354 -0.01610 0.01423
Zn5 0.00813 -0.00793 0.00232
Zn6 -0.00749 0.01067 0.00480
Cs1 -0.00153 0.00106 0.00036
Cs2 -0.00014 -0.00023 -0.00080
Au1 -0.00311 -0.00291 -0.00428
Au2 0.00180 0.00092 -0.00314
Au3 0.00038 0.00013 -0.00203

O27 moved by -0.00188 -0.00285 0.01461
H1 0.00104 -0.00182 0.00178
H2 0.00069 0.00034 0.00047
H3 -0.00127 -0.00069 -0.00042
H4 0.00038 -0.00037 -0.00037
H5 0.00113 0.00095 0.00097
H6 0.00078 0.00044 0.00197
H7 -0.00186 -0.00283 0.00099
H8 -0.00064 -0.00107 0.00164
H9 -0.20643 -0.04507 0.55088
H10 -0.00024 -0.00018 -0.00040
H11 -0.00058 0.00034 -0.00166
H12 0.00368 -0.00103 0.00126
N1 0.02284 -0.00322 -0.01661
N2 -0.00124 0.00000 -0.00231
N3 0.00153 0.00349 -0.00121
N4 0.00011 0.00195 0.00139
N5 0.00081 0.00087 -0.00240
N6 0.00034 -0.00094 -0.00774
O1 0.00264 0.00019 0.00137
O2 0.00191 0.00124 -0.00429
O3 0.00123 -0.00835 0.00025
O4 -0.00160 0.00223 -0.00172
O5 0.00151 0.00135 0.01364
O6 0.00281 0.00285 -0.00155
O7 -0.00069 -0.00086 0.00041
O8 0.00286 0.00133 0.00209
O9 -0.00039 -0.00046 0.00030
O10 -0.00116 0.00071 0.00154
O11 -0.00491 0.00536 0.00316
O12 -0.00230 0.00126 0.00266
O13 -0.00179 -0.00111 -0.00036
O14 -0.00021 -0.00002 0.00024
O15 -0.00728 -0.00788 0.00809
O16 0.00339 0.00051 -0.00075
O17 -0.00546 -0.00365 0.00103
O18 0.00116 -0.00009 0.00115
O19 0.00286 0.00095 -0.00313
O20 0.00006 -0.00202 0.00111
O21 0.00204 -0.00037 0.00117
O22 -0.00157 -0.00078 0.00049
O23 -0.01068 0.00196 0.03962
O24 -0.00100 0.00122 0.00595
O25 0.00638 -0.00223 -0.00446
O26 0.00391 -0.00561 -0.00272
O27 0.18441 0.06516 -0.66432
O28 -0.00043 0.00327 0.00010
O29 -0.00606 0.00638 0.00359
O30 -0.00968 -0.00259 0.00239
K1 0.00108 -0.00020 -0.00213
Zn1 0.00355 0.00036 -0.00413
Zn2 -0.00470 0.00836 0.01367
Zn3 -0.00014 -0.00132 0.00359
Zn4 0.02988 -0.01925 0.03729
Zn5 -0.01249 -0.00681 0.01362
Zn6 -0.00107 0.00320 0.00713
Cs1 -0.00247 0.00029 -0.00156
Cs2 -0.00088 0.00044 -0.00172
Au1 0.00136 0.00333 -0.00013
Au2 0.00236 -0.00176 0.00086
Au3 0.00046 0.00229 -0.00177

O27 moved by 0.00188 0.00285 -0.01461
H1 0.00088 0.00378 -0.00066
H2 -0.00027 -0.00111 0.00073
H3 -0.00126 -0.00034 0.00172
H4 0.00056 -0.00042 0.00064
H5 -0.00012 -0.00126 0.00024
H6 -0.00173 0.00072 -0.00342
H7 -0.00033 0.00148 -0.00052
H8 0.00289 0.00216 -0.00040
H9 0.23403 0.04607 -0.61338
H10 0.00046 -0.00047 -0.00066
H11 -0.00082 0.00168 0.00085
H12 -0.00060 -0.00035 -0.00215
N1 -0.02330 0.00638 0.01416
N2 -0.00443 -0.00437 0.00520
N3 0.00336 0.00381 -0.00610
N4 -0.00122 -0.00257 0.00222
N5 -0.00101 0.00097 -0.00214
N6 0.00069 0.00206 -0.00039
O1 0.00232 0.00089 0.00060
O2 0.00025 -0.00465 0.00291
O3 0.00077 0.00458 0.00219
O4 -0.00024 0.00206 -0.00057
O5 -0.00021 -0.00111 -0.01374
O6 -0.00407 -0.00164 0.00424
O7 0.00102 0.00164 0.00252
O8 0.00297 0.00147 0.00378
O9 -0.00073 -0.00242 -0.00195
O10 -0.00070 -0.00047 -0.00057
O11 0.00425 -0.00676 -0.00256
O12 -0.00103 0.00169 -0.00031
O13 -0.00121 -0.00054 -0.00200
O14 -0.00014 0.00051 -0.00322
O15 0.00563 0.00250 -0.00676
O16 0.00524 0.00237 -0.00651
O17 -0.00761 -0.00483 0.00251
O18 0.00137 0.00153 0.00183
O19 0.00178 0.00063 0.00034
O20 0.00125 0.00141 -0.00307
O21 0.00342 -0.00054 -0.00034
O22 -0.00001 0.00051 -0.00004
O23 0.01133 -0.00165 -0.03917
O24 -0.00109 -0.00071 0.00057
O25 -0.00497 0.00131 0.00881
O26 -0.00520 0.00472 -0.00206
O27 -0.21631 -0.06820 0.72477
O28 -0.00078 -0.00314 0.00362
O29 0.00509 -0.00373 -0.00583
O30 0.00895 0.00128 -0.00467
K1 -0.00049 -0.00140 0.00351
Zn1 -0.00604 -0.00043 0.00646
Zn2 0.00365 -0.00874 -0.01505
Zn3 -0.00039 0.00198 -0.00128
Zn4 -0.02518 0.01789 -0.03634
Zn5 0.01037 0.00635 -0.01195
Zn6 -0.00075 0.00092 -0.00380
Cs1 -0.00121 0.00162 0.00124
Cs2 0.00111 -0.00159 0.00158
Au1 -0.00169 -0.00108 -0.00123
Au2 0.00126 -0.00056 -0.00254
Au3 0.00024 -0.00187 -0.00183

O28 moved by 0.01500 -0.00001 -0.00003
H1 0.08007 0.02248 -0.03661
H2 -0.00077 -0.00433 -0.00492
H3 -0.00122 -0.00047 0.00084
H4 0.00013 -0.00034 0.00062
H5 -0.00158 -0.00122 0.00197
H6 -0.00051 -0.00026 -0.00052
H7 -0.00124 -0.00068 0.00032
H8 0.39353 -0.05770 -0.14934
H9 0.00120 0.00044 -0.00139
H10 0.00045 -0.00093 -0.00051
H11 -0.00270 0.00190 0.00028
H12 0.00226 -0.00076 -0.00042
N1 0.00420 -0.00281 -0.00755
N2 -0.00312 -0.00192 0.00192
N3 -0.00821 -0.00254 0.00094
N4 -0.00358 -0.00379 0.00309
N5 -0.00151 0.00088 -0.00191
N6 0.00036 0.00014 -0.00364
O1 0.00321 0.00074 0.00099
O2 0.05276 0.00126 -0.03211
O3 0.00653 -0.01237 0.00574
O4 -0.00145 0.00346 -0.00249
O5 0.00032 0.00050 -0.00010
O6 -0.00044 0.00173 0.00154
O7 0.00145 0.00350 0.00038
O8 0.00927 0.00402 0.00227
O9 -0.00069 -0.00097 -0.00105
O10 -0.00044 0.00008 0.00056
O11 -0.01212 0.00842 -0.00536
O12 -0.00148 0.00119 0.00090
O13 -0.00078 -0.00061 -0.00107
O14 -0.00011 0.00063 -0.00180
O15 -0.00053 0.00023 0.00145
O16 0.00442 0.00105 -0.00405
O17 0.00135 -0.00074 0.00117
O18 0.00298 0.00337 0.00237
O19 0.01662 0.00459 -0.00210
O20 0.00064 -0.00054 -0.00154
O21 0.00352 -0.00054 -0.00022
O22 0.00247 0.00199 0.00009
O23 -0.00172 -0.00177 0.00314
O24 -0.00067 0.00021 0.00303
O25 -0.00023 -0.00011 0.00274
O26 0.00019 -0.00121 0.00571
O27 -0.00264 -0.00379 -0.00002
O28 -0.59980 0.03883 0.17921
O29 -0.00105 0.00091 -0.00090
O30 0.00035 -0.00191 -0.00264
K1 0.00017 -0.00098 0.00115
Zn1 -0.00066 0.00025 0.00208
Zn2 0.00065 0.00312 -0.00309
Zn3 -0.00093 -0.00028 0.00045
Zn4 0.00272 -0.00262 -0.00079
Zn5 -0.00552 0.00887 0.00111
Zn6 0.05971 -0.00312 0.03953
Cs1 -0.00288 0.00145 -0.00172
Cs2 0.00192 -0.00165 -0.00049
Au1 -0.00029 0.00102 -0.00064
Au2 0.00515 -0.00596 0.00552
Au3 0.00027 -0.00030 -0.00208

O28 moved by -0.01500 0.00001 0.00003
H1 -0.08002 -0.02401 0.04198
H2 0.00126 0.00348 0.00597
H3 -0.00130 -0.00056 0.00045
H4 0.00081 -0.00045 -0.00036
H5 0.00261 0.00095 -0.00077
H6 -0.00041 0.00142 -0.00092
H7 -0.00094 -0.00066 0.00012
H8 -0.43215 0.06266 0.17727
H9 -0.00054 -0.00135 -0.00080
H10 -0.00027 0.00029 -0.00051
H11 0.00131 0.00011 -0.00108
H12 0.00081 -0.00063 -0.00047
N1 -0.00521 0.00649 0.00546
N2 -0.00258 -0.00244 0.00098
N3 0.01300 0.00978 -0.00819
N4 0.00263 0.00322 0.00048
N5 0.00134 0.00097 -0.00263
N6 0.00068 0.00100 -0.00449
O1 0.00175 0.00034 0.00099
O2 -0.05076 -0.00469 0.03103
O3 -0.00448 0.00844 -0.00326
O4 -0.00039 0.00083 0.00021
O5 0.00095 -0.00024 -0.00029
O6 -0.00082 -0.00052 0.00115
O7 -0.00118 -0.00278 0.00256
O8 -0.00330 -0.00118 0.00354
O9 -0.00043 -0.00192 -0.00059
O10 -0.00143 0.00014 0.00040
O11 0.01151 -0.01063 0.00650
O12 -0.00183 0.00176 0.00145
O13 -0.00224 -0.00105 -0.00129
O14 -0.00024 -0.00015 -0.00118
O15 -0.00106 -0.00586 -0.00012
O16 0.00421 0.00184 -0.00323
O17 -0.01434 -0.00770 0.00235
O18 -0.00048 -0.00190 0.00063
O19 -0.01167 -0.00287 -0.00066
O20 0.00067 -0.00008 -0.00042
O21 0.00193 -0.00036 0.00105
O22 -0.00418 -0.00233 0.00037
O23 0.00263 0.00197 -0.00267
O24 -0.00142 0.00029 0.00349
O25 0.00150 -0.00072 0.00150
O26 -0.00151 0.00033 -0.01046
O27 0.00086 0.00159 0.00112
O28 0.63760 -0.03730 -0.21142
O29 0.00012 0.00165 -0.00133
O30 -0.00094 0.00062 0.00037
K1 0.00045 -0.00062 0.00020
Zn1 -0.00189 -0.00029 0.00027
Zn2 -0.00197 -0.00310 0.00203
Zn3 0.00040 0.00095 0.00183
Zn4 -0.00037 0.00208 0.00052
Zn5 0.00287 -0.00942 0.00074
Zn6 -0.05791 0.00604 -0.03224
Cs1 -0.00082 0.00044 0.00141
Cs2 -0.00175 0.00055 0.00040
Au1 0.00001 0.00125 -0.00069
Au2 -0.00152 0.00359 -0.00716
Au3 0.00043 0.00071 -0.00154

O28 moved by -0.00569 0.01388 -0.00003
H1 -0.03282 0.24965 -0.19611
H2 -0.00045 0.00092 0.00352
H3 -0.00142 -0.00060 0.00107
H4 0.00055 -0.00031 0.00025
H5 0.00204 0.00137 -0.00160
H6 -0.00080 0.00035 -0.00081
H7 -0.00108 -0.00084 0.00037
H8 -0.18055 0.06816 0.04310
H9 0.00085 -0.00383 -0.00318
H10 -0.00029 -0.00094 -0.00027
H11 -0.00019 -0.00015 -0.00095
H12 0.00147 -0.00071 -0.00025
N1 0.00851 -0.01969 -0.00472
N2 -0.00190 -0.00414 0.00214
N3 0.00578 0.00556 -0.00547
N4 -0.00462 -0.00245 0.00301
N5 0.00020 0.00078 -0.00244
N6 0.00026 0.00022 -0.00379
O1 0.00226 0.00051 0.00054
O2 -0.01398 -0.01096 0.00911
O3 -0.00796 0.00925 -0.00213
O4 -0.00071 0.00194 -0.00111
O5 0.00089 0.00011 -0.00073
O6 -0.00044 0.00072 0.00145
O7 0.00180 0.00286 0.00125
O8 0.00107 0.00016 0.00368
O9 -0.00028 -0.00135 -0.00077
O10 -0.00112 0.00017 0.00049
O11 0.00384 0.02871 -0.02944
O12 -0.00269 0.00211 0.00082
O13 -0.00147 -0.00083 -0.00153
O14 0.00026 0.00042 -0.00159
O15 -0.00142 0.00742 -0.00175
O16 0.00414 0.00213 -0.00401
O17 -0.00919 -0.00531 0.00217
O18 0.00125 0.00010 0.00142
O19 -0.00140 -0.00078 -0.00103
O20 0.00053 0.00103 -0.00067
O21 0.00257 -0.00072 0.00062
O22 0.00271 0.00113 -0.00027
O23 -0.00376 0.00639 0.00090
O24 -0.00115 0.00035 0.00306
O25 0.00073 0.00081 0.00160
O26 -0.00121 -0.00213 -0.00859
O27 -0.00249 0.00379 0.00431
O28 0.26713 -0.35216 0.21459
O29 -0.00048 0.00195 -0.00145
O30 -0.00087 -0.00048 -0.00081
K1 -0.00093 -0.00080 0.00236
Zn1 -0.00120 -0.00038 0.00138
Zn2 -0.00086 -0.00499 0.00170
Zn3 -0.00018 0.00022 0.00151
Zn4 -0.00092 0.00157 -0.00184
Zn5 0.00244 -0.00265 -0.00014
Zn6 -0.03162 0.01083 -0.02439
Cs1 -0.00168 0.00228 -0.00022
Cs2 -0.00007 0.00131 0.00096
Au1 -0.00006 0.00093 -0.00065
Au2 0.00048 0.00043 -0.00299
Au3 0.00049 0.00058 -0.00165

O28 moved by 0.00569 -0.01388 0.00003
H1 0.03902 -0.23800 0.17828
H2 0.00090 -0.00177 -0.00239
H3 -0.00110 -0.00043 0.00022
H4 0.00039 -0.00047 0.00002
H5 -0.00103 -0.00168 0.00282
H6 -0.00012 0.00081 -0.00062
H7 -0.00110 -0.00051 0.00007
H8 0.17920 -0.07208 -0.04082
H9 -0.00016 0.00284 0.00098
H10 0.00048 0.00030 -0.00075
H11 -0.00120 0.00216 0.00014
H12 0.00161 -0.00068 -0.00065
N1 -0.00959 0.02329 0.00276
N2 -0.00380 -0.00020 0.00076
N3 -0.00099 0.00167 -0.00187
N4 0.00355 0.00184 0.00058
N5 -0.00041 0.00107 -0.00210
N6 0.00078 0.00091 -0.00434
O1 0.00270 0.00058 0.00144
O2 0.01668 0.00743 -0.01074
O3 0.01016 -0.01328 0.00461
O4 -0.00114 0.00236 -0.00117
O5 0.00038 0.00015 0.00034
O6 -0.00080 0.00051 0.00123
O7 -0.00150 -0.00209 0.00167
O8 0.00484 0.00267 0.00219
O9 -0.00084 -0.00153 -0.00087
O10 -0.00074 0.00006 0.00048
O11 -0.00423 -0.03063 0.03008
O12 -0.00062 0.00083 0.00153
O13 -0.00153 -0.00082 -0.00083
O14 -0.00061 0.00006 -0.00138
O15 -0.00012 -0.01298 0.00303
O16 0.00449 0.00075 -0.00326
O17 -0.00381 -0.00314 0.00138
O18 0.00129 0.00137 0.00157
O19 0.00609 0.00238 -0.00172
O20 0.00079 -0.00166 -0.00129
O21 0.00290 -0.00019 0.00021
O22 -0.00434 -0.00141 0.00071
O23 0.00463 -0.00605 -0.00055
O24 -0.00094 0.00015 0.00347
O25 0.00052 -0.00165 0.00263
O26 -0.00012 0.00131 0.00381
O27 0.00065 -0.00589 -0.00314
O28 -0.27110 0.34776 -0.19389
O29 -0.00046 0.00062 -0.00078
O30 0.00028 -0.00082 -0.00146
K1 0.00154 -0.00080 -0.00100
Zn1 -0.00135 0.00034 0.00097
Zn2 -0.00043 0.00499 -0.00279
Zn3 -0.00035 0.00044 0.00076
Zn4 0.00325 -0.00209 0.00153
Zn5 -0.00504 0.00214 0.00199
Zn6 0.03094 -0.00628 0.02882
Cs1 -0.00201 -0.00036 -0.00011
Cs2 0.00038 -0.00263 -0.00127
Au1 -0.00023 0.00134 -0.00068
Au2 0.00317 -0.00282 0.00137
Au3 0.00021 -0.00017 -0.00196

O28 moved by -0.00188 -0.00285 0.01461
H1 -0.01991 -0.27280 0.26435
H2 -0.00098 0.00291 0.00586
H3 -0.00084 -0.00025 -0.00181
H4 0.00086 -0.00034 -0.00145
H5 -0.00027 -0.00112 0.00298
H6 -0.00046 0.00035 0.00068
H7 -0.00119 -0.00060 -0.00048
H8 -0.23154 -0.00363 0.15955
H9 0.00059 -0.00228 0.00405
H10 0.00028 0.00017 0.00045
H11 -0.00302 0.00404 0.00146
H12 0.00110 -0.00048 -0.00097
N1 -0.02374 0.03287 0.01840
N2 -0.00144 -0.00045 -0.00219
N3 0.00529 0.00756 0.00698
N4 -0.00083 0.00326 0.00109
N5 0.00187 0.00242 -0.00266
N6 0.00094 -0.00056 -0.00926
O1 0.00270 -0.00022 0.00255
O2 -0.03439 -0.00156 0.00777
O3 0.00731 -0.00655 -0.00157
O4 -0.00078 0.00071 0.00120
O5 -0.00009 0.00044 0.00264
O6 0.00000 0.00101 0.00078
O7 -0.00044 -0.00157 0.00079
O8 -0.00147 -0.00138 -0.00140
O9 -0.00033 -0.00087 0.00111
O10 -0.00109 -0.00006 0.00143
O11 0.00415 -0.05884 0.03651
O12 -0.00181 0.00162 0.00301
O13 -0.00249 -0.00202 0.00070
O14 -0.00100 -0.00037 0.00086
O15 0.00164 -0.01831 0.00190
O16 0.00352 0.00079 -0.00093
O17 -0.00822 -0.00521 -0.00140
O18 0.00185 -0.00177 -0.00057
O19 0.00332 0.00070 -0.00672
O20 0.00043 -0.00163 0.00123
O21 0.00151 -0.00049 0.00144
O22 -0.00126 -0.00081 -0.00090
O23 0.00815 -0.00392 -0.01014
O24 -0.00138 0.00123 0.00689
O25 0.00043 -0.00122 0.00112
O26 0.00488 -0.00076 0.01416
O27 -0.00165 0.00266 -0.00121
O28 0.26267 0.33862 -0.53932
O29 -0.00044 0.00088 0.00042
O30 -0.00037 0.00062 0.00070
K1 0.00218 -0.00041 -0.00295
Zn1 -0.00092 0.00042 -0.00250
Zn2 -0.00019 0.00094 -0.00097
Zn3 0.00003 0.00094 0.00019
Zn4 0.00189 -0.00549 -0.00329
Zn5 0.00072 -0.00588 0.00224
Zn6 0.02885 -0.00870 0.04185
Cs1 -0.00413 0.00006 -0.00056
Cs2 -0.00156 0.00206 0.00290
Au1 0.00011 0.00140 -0.00075
Au2 0.00087 0.00184 -0.00427
Au3 0.00004 0.00004 -0.00190

O28 moved by 0.00188 0.00285 -0.01461
H1 0.02490 0.30738 -0.28434
H2 0.00141 -0.00374 -0.00473
H3 -0.00169 -0.00078 0.00311
H4 0.00008 -0.00045 0.00172
H5 0.00129 0.00084 -0.00180
H6 -0.00046 0.00082 -0.00210
H7 -0.00099 -0.00074 0.00093
H8 0.22007 0.00645 -0.15816
H9 0.00008 0.00136 -0.00626
H10 -0.00009 -0.00081 -0.00146
H11 0.00162 -0.00199 -0.00222
H12 0.00198 -0.00091 0.00007
N1 0.02289 -0.02941 -0.02061
N2 -0.00427 -0.00391 0.00510
N3 -0.00043 -0.00032 -0.01450
N4 -0.00022 -0.00384 0.00251
N5 -0.00207 -0.00057 -0.00188
N6 0.00010 0.00171 0.00115
O1 0.00227 0.00130 -0.00059
O2 0.03666 -0.00184 -0.00943
O3 -0.00530 0.00284 0.00392
O4 -0.00106 0.00359 -0.00349
O5 0.00136 -0.00017 -0.00303
O6 -0.00125 0.00021 0.00189
O7 0.00074 0.00233 0.00213
O8 0.00741 0.00423 0.00733
O9 -0.00079 -0.00202 -0.00276
O10 -0.00077 0.00028 -0.00047
O11 -0.00465 0.05780 -0.03629
O12 -0.00150 0.00132 -0.00066
O13 -0.00052 0.00037 -0.00307
O14 0.00064 0.00085 -0.00384
O15 -0.00321 0.01284 -0.00062
O16 0.00511 0.00209 -0.00636
O17 -0.00482 -0.00325 0.00499
O18 0.00068 0.00321 0.00357
O19 0.00118 0.00083 0.00399
O20 0.00088 0.00101 -0.00320
O21 0.00396 -0.00042 -0.00061
O22 -0.00036 0.00054 0.00136
O23 -0.00731 0.00411 0.01073
O24 -0.00071 -0.00073 -0.00039
O25 0.00083 0.00039 0.00311
O26 -0.00610 -0.00009 -0.01857
O27 -0.00016 -0.00480 0.00234
O28 -0.25567 -0.37303 0.56339
O29 -0.00049 0.00169 -0.00267
O30 -0.00022 -0.00191 -0.00298
K1 -0.00157 -0.00119 0.00431
Zn1 -0.00162 -0.00047 0.00487
Zn2 -0.00114 -0.00096 -0.00006
Zn3 -0.00055 -0.00028 0.00211
Zn4 0.00045 0.00490 0.00302
Zn5 -0.00333 0.00533 -0.00038
Zn6 -0.02857 0.01242 -0.03760
Cs1 0.00047 0.00184 0.00023
Cs2 0.00180 -0.00325 -0.00307
Au1 -0.00040 0.00087 -0.00057
Au2 0.00279 -0.00421 0.00265
Au3 0.00066 0.00036 -0.00170

O29 moved by 0.01500 -0.00001 -0.00003
H1 0.00089 0.00109 0.00060
H2 -0.00015 -0.00079 0.00043
H3 -0.00168 -0.00222 -0.00138
H4 0.00269 -0.00302 0.00492
H5 -0.00002 -0.00025 0.00085
H6 -0.00058 0.00051 -0.00020
H7 -0.00315 -0.00030 -0.00145
H8 0.00200 0.00085 0.00034
H9 0.00029 -0.00217 -0.00029
H10 -0.00046 0.00142 -0.00040
H11 -0.00021 0.00049 -0.00022
H12 0.38624 -0.25767 -0.09100
N1 -0.00087 0.00181 -0.00074
N2 -0.00250 -0.00447 0.00154
N3 0.00139 0.00296 -0.00372
N4 -0.00216 -0.00068 0.00216
N5 0.00720 -0.00034 -0.00305
N6 -0.00127 -0.00211 -0.00332
O1 0.01074 0.01368 -0.00031
O2 0.00061 -0.00274 0.00073
O3 0.00041 -0.00158 -0.00097
O4 0.04225 -0.01569 0.00488
O5 0.01055 -0.00981 0.00256
O6 0.00282 0.00057 0.00104
O7 0.00055 0.00079 0.00117
O8 0.00328 0.00175 0.00328
O9 0.00045 0.00074 -0.00192
O10 -0.00227 0.00235 0.00324
O11 -0.00023 -0.00095 0.00023
O12 -0.00201 0.00183 0.00115
O13 -0.00286 -0.00146 0.00091
O14 0.00100 0.00141 -0.00262
O15 -0.00071 -0.00257 0.00050
O16 0.00480 0.00236 -0.00435
O17 -0.00573 -0.00368 0.00210
O18 0.00194 0.00069 0.00126
O19 0.00280 0.00110 -0.00145
O20 0.00030 0.00226 -0.00275
O21 -0.00081 -0.00076 -0.00111
O22 0.00038 -0.00012 0.00052
O23 0.00042 0.00005 -0.00054
O24 0.00047 0.00098 0.00293
O25 0.00207 0.00051 0.00903
O26 -0.00073 -0.00111 -0.00289
O27 0.00084 -0.00532 -0.00578
O28 -0.00119 -0.00017 0.00177
O29 -0.47016 0.26930 0.11753
O30 0.00225 0.01242 0.00136
K1 0.00045 -0.00040 0.00031
Zn1 0.00745 0.00036 -0.00338
Zn2 0.01030 0.00059 -0.02742
Zn3 -0.01023 -0.00735 -0.00292
Zn4 -0.00203 0.00122 0.00208
Zn5 0.00202 -0.00043 -0.00004
Zn6 -0.00082 0.00114 0.00228
Cs1 -0.00222 0.00091 -0.00031
Cs2 0.00045 -0.00041 0.00027
Au1 0.00616 0.00173 -0.00089
Au2 0.00189 0.00465 -0.00721
Au3 -0.00332 -0.00394 0.00076

O29 moved by -0.01500 0.00001 0.00003
H1 0.00103 0.00087 0.00049
H2 0.00059 0.00002 0.00079
H3 -0.00080 0.00121 0.00265
H4 -0.00172 0.00225 -0.00456
H5 0.00104 -0.00003 0.00036
H6 -0.00034 0.00066 -0.00122
H7 0.00097 -0.00104 0.00188
H8 0.00022 0.00020 0.00092
H9 0.00037 0.00127 -0.00194
H10 0.00067 -0.00206 -0.00063
H11 -0.00119 0.00153 -0.00058
H12 -0.41155 0.28696 0.10030
N1 0.00022 0.00145 -0.00166
N2 -0.00318 0.00009 0.00137
N3 0.00350 0.00434 -0.00358
N4 0.00106 0.00010 0.00144
N5 -0.00744 0.00222 -0.00146
N6 0.00232 0.00325 -0.00483
O1 -0.00570 -0.01228 0.00230
O2 0.00152 -0.00072 -0.00220
O3 0.00159 -0.00216 0.00334
O4 -0.04458 0.02044 -0.00723
O5 -0.00927 0.00995 -0.00288
O6 -0.00407 0.00062 0.00163
O7 -0.00024 -0.00003 0.00177
O8 0.00255 0.00105 0.00260
O9 -0.00157 -0.00362 0.00027
O10 0.00041 -0.00216 -0.00228
O11 -0.00044 -0.00045 0.00037
O12 -0.00131 0.00113 0.00121
O13 -0.00014 -0.00019 -0.00327
O14 -0.00136 -0.00093 -0.00034
O15 -0.00092 -0.00284 0.00082
O16 0.00382 0.00053 -0.00293
O17 -0.00734 -0.00480 0.00143
O18 0.00060 0.00074 0.00172
O19 0.00183 0.00048 -0.00134
O20 0.00099 -0.00286 0.00082
O21 0.00628 -0.00014 0.00195
O22 -0.00199 -0.00016 -0.00007
O23 0.00037 0.00016 0.00114
O24 -0.00257 -0.00047 0.00360
O25 -0.00071 -0.00133 -0.00484
O26 -0.00059 0.00023 -0.00189
O27 -0.00264 0.00311 0.00689
O28 -0.00001 0.00034 0.00197
O29 0.49790 -0.29892 -0.13018
O30 -0.00265 -0.01371 -0.00359
K1 0.00015 -0.00120 0.00107
Zn1 -0.00988 0.00036 0.00546
Zn2 -0.01222 -0.00065 0.02679
Zn3 0.00986 0.00809 0.00529
Zn4 0.00437 -0.00175 -0.00235
Zn5 -0.00463 -0.00023 0.00188
Zn6 -0.00099 0.00296 0.00107
Cs1 -0.00145 0.00100 -0.00001
Cs2 -0.00022 -0.00074 -0.00041
Au1 -0.00630 0.00055 -0.00048
Au2 0.00171 -0.00696 0.00555
Au3 0.00403 0.00432 -0.00434

O29 moved by -0.00569 0.01388 -0.00003
H1 0.00091 0.00060 0.00075
H2 0.00025 -0.00025 0.00073
H3 -0.00412 -0.00145 -0.00069
H4 -0.00166 0.00112 -0.00499
H5 -0.00062 0.00055 -0.00008
H6 -0.00046 0.00061 -0.00097
H7 0.00122 0.00035 0.00235
H8 0.00091 0.00025 0.00067
H9 0.00027 0.00150 -0.00214
H10 0.00040 -0.00104 -0.00035
H11 -0.00165 -0.00151 -0.00012
H12 -0.42389 0.31668 0.09096
N1 0.00023 0.00096 -0.00118
N2 -0.00240 -0.00618 0.00276
N3 0.00260 0.00356 -0.00391
N4 -0.00032 0.00061 0.00170
N5 -0.00556 0.00873 -0.00446
N6 0.00215 0.00430 -0.00326
O1 0.01377 0.00755 -0.00207
O2 0.00071 0.00044 -0.00122
O3 0.00444 -0.00029 -0.00260
O4 -0.03943 0.00901 -0.00547
O5 -0.01757 0.01445 -0.00247
O6 -0.00202 -0.00055 0.00145
O7 -0.00001 -0.00010 0.00161
O8 0.00291 0.00164 0.00316
O9 -0.00130 -0.00434 0.00001
O10 0.00024 -0.00444 -0.00224
O11 -0.00046 -0.00020 0.00016
O12 -0.00176 0.00296 0.00097
O13 -0.00161 -0.00266 0.00124
O14 -0.00136 -0.00085 -0.00107
O15 -0.00104 -0.00261 0.00045
O16 0.00516 0.00307 -0.00542
O17 -0.00656 -0.00435 0.00158
O18 0.00166 0.00042 0.00138
O19 0.00261 0.00101 -0.00107
O20 -0.00030 0.00456 -0.00137
O21 0.00639 -0.00124 0.00286
O22 -0.00097 -0.00031 0.00009
O23 0.00033 0.00015 0.00091
O24 -0.00196 -0.00131 0.00262
O25 0.00002 -0.00549 0.00034
O26 -0.00090 0.00349 -0.00215
O27 -0.00428 0.00236 0.00771
O28 -0.00073 0.00071 0.00158
O29 0.46668 -0.45507 -0.06976
O30 0.01477 0.01625 0.00732
K1 0.00089 -0.00265 0.00092
Zn1 0.00527 0.07984 -0.03505
Zn2 -0.01091 0.01072 0.01375
Zn3 -0.00013 0.01067 0.00245
Zn4 0.00610 -0.00244 -0.00511
Zn5 -0.00267 -0.00048 -0.00324
Zn6 -0.00089 -0.00004 0.00249
Cs1 -0.00195 0.00070 -0.00014
Cs2 0.00007 -0.00007 0.00053
Au1 -0.00311 0.00271 0.00079
Au2 0.00259 -0.00663 0.00442
Au3 -0.00095 -0.00595 0.00191

O29 moved by 0.00569 -0.01388 0.00003
H1 0.00101 0.00135 0.00033
H2 0.00019 -0.00052 0.00048
H3 0.00153 0.00043 0.00199
H4 0.00266 -0.00194 0.00538
H5 0.00163 -0.00083 0.00128
H6 -0.00046 0.00056 -0.00046
H7 -0.00343 -0.00170 -0.00193
H8 0.00132 0.00080 0.00058
H9 0.00040 -0.00242 -0.00009
H10 -0.00021 0.00043 -0.00067
H11 0.00021 0.00348 -0.00068
H12 0.38548 -0.29952 -0.08165
N1 -0.00088 0.00230 -0.00122
N2 -0.00329 0.00177 0.00017
N3 0.00228 0.00373 -0.00340
N4 -0.00078 -0.00120 0.00190
N5 0.00532 -0.00681 -0.00010
N6 -0.00113 -0.00319 -0.00485
O1 -0.00864 -0.00651 0.00400
O2 0.00142 -0.00393 -0.00021
O3 -0.00240 -0.00346 0.00501
O4 0.03775 -0.00492 0.00321
O5 0.01929 -0.01458 0.00221
O6 0.00079 0.00179 0.00123
O7 0.00032 0.00086 0.00133
O8 0.00292 0.00116 0.00273
O9 0.00019 0.00149 -0.00167
O10 -0.00209 0.00465 0.00319
O11 -0.00021 -0.00120 0.00045
O12 -0.00156 0.00001 0.00138
O13 -0.00138 0.00099 -0.00357
O14 0.00102 0.00135 -0.00192
O15 -0.00059 -0.00281 0.00088
O16 0.00346 -0.00018 -0.00186
O17 -0.00650 -0.00413 0.00195
O18 0.00088 0.00101 0.00160
O19 0.00203 0.00058 -0.00173
O20 0.00165 -0.00520 -0.00064
O21 -0.00090 0.00032 -0.00199
O22 -0.00063 0.00003 0.00036
O23 0.00045 0.00005 -0.00032
O24 -0.00011 0.00183 0.00388
O25 0.00131 0.00466 0.00399
O26 -0.00042 -0.00433 -0.00266
O27 0.00253 -0.00454 -0.00669
O28 -0.00048 -0.00054 0.00216
O29 -0.42504 0.44641 0.05283
O30 -0.01561 -0.01766 -0.00970
K1 -0.00029 0.00104 0.00043
Zn1 -0.00897 -0.08639 0.04065
Zn2 0.00918 -0.01075 -0.01361
Zn3 -0.00044 -0.01010 -0.00018
Zn4 -0.00380 0.00189 0.00491
Zn5 0.00008 -0.00017 0.00511
Zn6 -0.00092 0.00415 0.00090
Cs1 -0.00173 0.00121 -0.00019
Cs2 0.00017 -0.00108 -0.00068
Au1 0.00271 -0.00038 -0.00209
Au2 0.00106 0.00437 -0.00616
Au3 0.00165 0.00634 -0.00553

O29 moved by -0.00188 -0.00285 0.01461
H1 0.00114 0.00158 -0.00079
H2 0.00035 -0.00016 0.00042
H3 -0.00380 -0.00276 0.00560
H4 0.00273 -0.00104 0.00199
H5 0.00278 -0.00076 0.00106
H6 -0.00060 0.00061 -0.00106
H7 -0.00296 -0.00027 0.00052
H8 0.00105 0.00032 0.00030
H9 0.00014 0.00131 -0.00339
H10 0.00123 0.00401 -0.00148
H11 -0.00062 0.00230 0.00047
H12 -0.08780 0.04296 0.05438
N1 0.00198 0.00219 -0.00448
N2 -0.00545 0.00556 0.00034
N3 0.00114 0.00228 -0.00644
N4 -0.00103 0.00005 0.00175
N5 -0.00558 -0.00750 0.00050
N6 0.00094 0.00182 -0.00208
O1 -0.00109 -0.00458 -0.00277
O2 0.00159 -0.00162 -0.00088
O3 -0.00262 -0.00106 0.00612
O4 -0.00543 0.00560 -0.01355
O5 0.00785 -0.00462 -0.00460
O6 -0.00113 0.00118 0.00038
O7 0.00027 0.00016 0.00199
O8 0.00382 0.00212 0.00471
O9 -0.00164 -0.00170 -0.00160
O10 0.00003 0.00567 0.00616
O11 -0.00086 -0.00059 0.00164
O12 -0.00080 -0.00095 0.00076
O13 0.00110 0.00226 -0.00381
O14 0.00049 0.00016 -0.00201
O15 -0.00142 -0.00380 0.00243
O16 0.00351 -0.00152 -0.00046
O17 -0.00577 -0.00296 0.00315
O18 0.00097 0.00034 0.00194
O19 0.00187 0.00079 0.00000
O20 0.00047 -0.01020 0.00209
O21 0.00726 0.00165 0.00540
O22 -0.00043 -0.00071 0.00140
O23 -0.00084 0.00014 0.00335
O24 -0.00113 0.00004 0.00137
O25 0.01402 0.00497 0.01503
O26 -0.00048 -0.00242 -0.00393
O27 -0.00567 0.00459 0.00544
O28 -0.00025 -0.00026 0.00347
O29 0.12216 0.02348 -0.22746
O30 -0.00382 -0.00353 -0.01057
K1 0.00032 -0.00151 0.00011
Zn1 -0.01154 -0.03838 0.03305
Zn2 -0.01551 -0.02319 0.11463
Zn3 -0.00161 -0.00203 0.00967
Zn4 0.00123 -0.00099 0.00633
Zn5 -0.00281 -0.00643 0.00208
Zn6 -0.00127 0.00572 0.00072
Cs1 -0.00251 0.00114 -0.00199
Cs2 0.00067 -0.00035 -0.00353
Au1 -0.00694 0.00141 -0.00061
Au2 0.00117 -0.00245 0.00072
Au3 0.00112 0.00196 -0.00395

O29 moved by 0.00188 0.00285 -0.01461
H1 0.00078 0.00038 0.00188
H2 0.00008 -0.00062 0.00078
H3 0.00130 0.00175 -0.00425
H4 -0.00175 0.00022 -0.00165
H5 -0.00178 0.00049 0.00011
H6 -0.00031 0.00056 -0.00038
H7 0.00080 -0.00107 -0.00006
H8 0.00119 0.00073 0.00094
H9 0.00054 -0.00225 0.00115
H10 -0.00109 -0.00467 0.00044
H11 -0.00079 -0.00028 -0.00129
H12 0.09605 -0.04729 -0.05982
N1 -0.00264 0.00108 0.00209
N2 -0.00029 -0.00987 0.00259
N3 0.00375 0.00502 -0.00089
N4 -0.00005 -0.00063 0.00185
N5 0.00530 0.00931 -0.00485
N6 0.00010 -0.00067 -0.00602
O1 0.00603 0.00569 0.00478
O2 0.00053 -0.00188 -0.00053
O3 0.00471 -0.00278 -0.00388
O4 0.00404 -0.00144 0.01134
O5 -0.00665 0.00492 0.00423
O6 -0.00011 0.00004 0.00231
O7 0.00004 0.00060 0.00095
O8 0.00201 0.00068 0.00118
O9 0.00052 -0.00118 -0.00006
O10 -0.00184 -0.00539 -0.00506
O11 0.00019 -0.00081 -0.00104
O12 -0.00250 0.00389 0.00157
O13 -0.00407 -0.00388 0.00142
O14 -0.00083 0.00033 -0.00098
O15 -0.00020 -0.00162 -0.00110
O16 0.00511 0.00438 -0.00680
O17 -0.00729 -0.00552 0.00038
O18 0.00157 0.00110 0.00104
O19 0.00276 0.00079 -0.00278
O20 0.00078 0.00946 -0.00394
O21 -0.00173 -0.00250 -0.00443
O22 -0.00118 0.00044 -0.00095
O23 0.00163 0.00007 -0.00275
O24 -0.00096 0.00046 0.00512
O25 -0.01302 -0.00595 -0.01101
O26 -0.00085 0.00155 -0.00083
O27 0.00397 -0.00689 -0.00444
O28 -0.00096 0.00043 0.00028
O29 -0.13099 -0.01569 0.24151
O30 0.00331 0.00240 0.00838
K1 0.00027 -0.00010 0.00129
Zn1 0.00892 0.03554 -0.03063
Zn2 0.01670 0.02397 -0.12770
Zn3 0.00102 0.00263 -0.00744
Zn4 0.00108 0.00048 -0.00662
Zn5 0.00022 0.00583 -0.00027
Zn6 -0.00054 -0.00165 0.00262
Cs1 -0.00117 0.00077 0.00167
Cs2 -0.00043 -0.00080 0.00339
Au1 0.00665 0.00084 -0.00071
Au2 0.00246 0.00019 -0.00248
Au3 -0.00044 -0.00157 0.00039

O30 moved by 0.01500 -0.00001 -0.00003
H1 0.00094 0.00120 0.00051
H2 0.00168 -0.00052 0.00042
H3 -0.00255 0.00072 0.00348
H4 0.00092 0.00011 0.00011
H5 0.00037 -0.00039 0.00028
H6 -0.00023 0.00078 -0.00220
H7 -0.00021 -0.00259 0.00004
H8 0.00051 0.00072 0.00108
H9 0.00193 0.00051 0.00095
H10 -0.00200 0.00023 0.00001
H11 -0.00226 0.00065 -0.00048
H12 0.00572 -0.00036 -0.00047
N1 -0.00136 0.00209 -0.00060
N2 -0.00273 0.00165 -0.00085
N3 0.00470 0.00420 -0.00604
N4 -0.00042 0.00074 0.00172
N5 -0.00104 -0.00239 -0.00215
N6 0.00311 0.00533 0.00543
O1 -0.00715 0.01203 -0.00263
O2 0.00032 -0.00674 -0.00245
O3 0.00139 -0.00128 0.00142
O4 -0.00217 0.00146 0.00025
O5 0.01063 0.00374 0.00364
O6 0.00617 -0.00136 0.00404
O7 0.00018 -0.00028 0.00234
O8 0.00276 0.00160 0.00410
O9 -0.00166 -0.00356 -0.00232
O10 -0.00109 0.00199 0.00104
O11 -0.00004 -0.00118 0.00027
O12 -0.00181 -0.00021 0.00183
O13 -0.00029 0.00064 -0.00275
O14 0.00093 0.00091 -0.00613
O15 -0.00045 -0.00252 0.00056
O16 0.00315 0.00001 -0.00183
O17 -0.00761 -0.00450 0.00226
O18 0.00124 0.00012 0.00135
O19 0.00180 0.00070 0.00105
O20 -0.00120 -0.00193 0.00468
O21 0.00322 0.00001 0.00065
O22 -0.00107 -0.00033 0.00002
O23 0.00063 0.00001 -0.00092
O24 0.00574 -0.00476 -0.00878
O25 -0.00804 -0.00233 0.00543
O26 0.00189 -0.00124 -0.00237
O27 0.00853 0.00304 -0.00711
O28 0.00004 -0.00028 0.00180
O29 0.00198 0.01877 -0.00103
O30 -0.19255 -0.07141 -0.00638
K1 -0.00069 -0.00053 0.00027
Zn1 0.04033 0.01065 0.03707
Zn2 -0.00116 -0.00486 0.00356
Zn3 0.04320 -0.04214 0.00099
Zn4 -0.00741 -0.00069 0.00179
Zn5 0.01357 -0.00213 -0.01547
Zn6 -0.00232 0.00170 0.00087
Cs1 -0.00190 0.00141 0.00017
Cs2 0.00052 -0.00087 -0.00031
Au1 0.00253 0.00224 -0.00129
Au2 0.00147 -0.00057 -0.00280
Au3 0.07930 0.08204 -0.01811

O30 moved by -0.01500 0.00001 0.00003
H1 0.00098 0.00076 0.00057
H2 -0.00125 -0.00026 0.00078
H3 0.00002 -0.00177 -0.00217
H4 0.00002 -0.00092 0.00017
H5 0.00064 0.00010 0.00092
H6 -0.00070 0.00039 0.00079
H7 -0.00193 0.00124 0.00040
H8 0.00172 0.00034 0.00017
H9 -0.00122 -0.00139 -0.00316
H10 0.00210 -0.00091 -0.00105
H11 0.00085 0.00137 -0.00033
H12 -0.00264 -0.00101 -0.00042
N1 0.00070 0.00117 -0.00179
N2 -0.00290 -0.00610 0.00376
N3 0.00016 0.00307 -0.00125
N4 -0.00070 -0.00135 0.00188
N5 0.00085 0.00423 -0.00239
N6 -0.00213 -0.00425 -0.01361
O1 0.01214 -0.01141 0.00464
O2 0.00177 0.00327 0.00101
O3 0.00062 -0.00250 0.00098
O4 0.00035 0.00274 -0.00259
O5 -0.00916 -0.00345 -0.00395
O6 -0.00760 0.00263 -0.00144
O7 0.00014 0.00106 0.00059
O8 0.00307 0.00120 0.00178
O9 0.00056 0.00071 0.00068
O10 -0.00077 -0.00176 -0.00008
O11 -0.00063 -0.00023 0.00033
O12 -0.00153 0.00318 0.00054
O13 -0.00272 -0.00229 0.00039
O14 -0.00128 -0.00043 0.00320
O15 -0.00118 -0.00289 0.00076
O16 0.00546 0.00289 -0.00545
O17 -0.00544 -0.00396 0.00128
O18 0.00130 0.00131 0.00163
O19 0.00284 0.00087 -0.00388
O20 0.00253 0.00138 -0.00672
O21 0.00223 -0.00092 0.00018
O22 -0.00051 0.00006 0.00043
O23 0.00015 0.00020 0.00150
O24 -0.00795 0.00535 0.01549
O25 0.00936 0.00130 -0.00095
O26 -0.00319 0.00034 -0.00241
O27 -0.01015 -0.00512 0.00805
O28 -0.00125 0.00044 0.00194
O29 -0.00292 -0.01602 -0.00117
O30 0.19306 0.06880 0.00061
K1 0.00128 -0.00106 0.00110
Zn1 -0.04133 -0.00945 -0.03174
Zn2 -0.00009 0.00480 -0.00459
Zn3 -0.04548 0.04604 0.00111
Zn4 0.00969 0.00019 -0.00204
Zn5 -0.01648 0.00150 0.01719
Zn6 0.00051 0.00241 0.00248
Cs1 -0.00178 0.00049 -0.00050
Cs2 -0.00029 -0.00028 0.00017
Au1 -0.00285 -0.00002 -0.00004
Au2 0.00213 -0.00171 0.00113
Au3 -0.07924 -0.08435 0.01510

O30 moved by -0.00569 0.01388 -0.00003
H1 0.00097 0.00141 0.00012
H2 -0.00162 -0.00110 0.00009
H3 -0.00117 -0.00002 0.00489
H4 0.00047 -0.00015 -0.00004
H5 0.00041 0.00007 0.00042
H6 -0.00054 0.00071 0.00021
H7 -0.00163 -0.00023 0.00032
H8 0.00328 0.00080 -0.00049
H9 0.00031 -0.00096 -0.00120
H10 0.00567 0.00040 -0.00110
H11 -0.00215 0.00074 -0.00046
H12 0.00255 -0.00270 -0.00147
N1 -0.00049 0.00198 -0.00089
N2 -0.00604 0.00243 0.00363
N3 0.00404 0.00376 -0.00487
N4 0.00186 -0.00218 0.00146
N5 -0.00234 -0.00134 -0.00224
N6 -0.00170 -0.00476 -0.01174
O1 0.01156 0.00110 -0.00389
O2 -0.00074 0.00328 0.00458
O3 0.00237 -0.00032 0.00099
O4 -0.00534 0.01025 -0.00363
O5 -0.00256 -0.00217 -0.00141
O6 -0.00762 0.00395 0.00093
O7 -0.00022 0.00120 0.00070
O8 0.00247 0.00188 0.00344
O9 -0.00045 0.00025 0.00005
O10 -0.00089 0.00100 0.00052
O11 -0.00022 -0.00113 0.00035
O12 -0.00078 -0.00045 -0.00179
O13 -0.00020 0.00053 -0.00290
O14 -0.00072 -0.00022 0.00296
O15 -0.00086 -0.00291 0.00056
O16 0.00508 0.00062 -0.00376
O17 -0.00742 -0.00544 0.00151
O18 0.00037 0.00253 0.00230
O19 0.00208 -0.00017 0.00005
O20 0.00160 -0.00375 0.00002
O21 0.00421 -0.00011 0.00066
O22 -0.00251 0.00072 -0.00029
O23 0.00056 -0.00002 0.00017
O24 -0.00784 0.00348 0.01408
O25 0.00174 0.01758 -0.02634
O26 0.00087 -0.00081 -0.00168
O27 -0.00104 -0.00438 0.00173
O28 -0.00201 -0.00008 0.00288
O29 0.01082 0.01663 0.00193
O30 0.01358 -0.25599 0.02451
K1 0.00043 -0.00057 0.00105
Zn1 -0.00045 0.00780 0.00232
Zn2 -0.00823 -0.00255 0.00177
Zn3 -0.05647 0.07110 -0.00077
Zn4 0.00328 0.00232 -0.00096
Zn5 -0.00848 0.00887 0.01175
Zn6 -0.00090 0.00100 0.00021
Cs1 -0.00162 0.00040 -0.00044
Cs2 -0.00025 -0.00078 0.00009
Au1 0.00209 -0.00414 -0.00312
Au2 0.00132 -0.00096 0.00320
Au3 0.05147 0.13161 -0.02094

O30 moved by 0.00569 -0.01388 0.00003
H1 0.00095 0.00054 0.00097
H2 0.00206 0.00033 0.00111
H3 -0.00138 -0.00104 -0.00363
H4 0.00047 -0.00063 0.00031
H5 0.00060 -0.00035 0.00078
H6 -0.00038 0.00046 -0.00164
H7 -0.00055 -0.00109 0.00013
H8 -0.00106 0.00024 0.00175
H9 0.00033 0.00005 -0.00104
H10 -0.00548 -0.00104 -0.00002
H11 0.00075 0.00127 -0.00035
H12 0.00048 0.00128 0.00057
N1 -0.00015 0.00128 -0.00151
N2 0.00037 -0.00687 -0.00070
N3 0.00085 0.00353 -0.00245
N4 -0.00293 0.00159 0.00213
N5 0.00215 0.00322 -0.00231
N6 0.00271 0.00589 0.00357
O1 -0.00713 -0.00026 0.00599
O2 0.00288 -0.00677 -0.00609
O3 -0.00035 -0.00347 0.00140
O4 0.00342 -0.00580 0.00132
O5 0.00377 0.00242 0.00098
O6 0.00628 -0.00268 0.00174
O7 0.00053 -0.00045 0.00223
O8 0.00335 0.00092 0.00245
O9 -0.00066 -0.00312 -0.00169
O10 -0.00097 -0.00078 0.00044
O11 -0.00045 -0.00027 0.00025
O12 -0.00255 0.00342 0.00416
O13 -0.00281 -0.00220 0.00057
O14 0.00036 0.00069 -0.00588
O15 -0.00077 -0.00251 0.00077
O16 0.00355 0.00229 -0.00353
O17 -0.00565 -0.00304 0.00201
O18 0.00216 -0.00110 0.00069
O19 0.00257 0.00176 -0.00284
O20 -0.00029 0.00316 -0.00206
O21 0.00125 -0.00081 0.00017
O22 0.00089 -0.00100 0.00074
O23 0.00023 0.00022 0.00044
O24 0.00561 -0.00297 -0.00744
O25 -0.00030 -0.01820 0.02998
O26 -0.00220 -0.00006 -0.00311
O27 -0.00085 0.00218 -0.00052
O28 0.00081 0.00025 0.00086
O29 -0.01151 -0.01396 -0.00410
O30 -0.00278 0.25241 -0.02687
K1 0.00017 -0.00103 0.00033
Zn1 -0.00271 -0.00802 -0.00045
Zn2 0.00689 0.00259 -0.00281
Zn3 0.04976 -0.06363 0.00257
Zn4 -0.00089 -0.00286 0.00070
Zn5 0.00558 -0.00928 -0.00947
Zn6 -0.00091 0.00309 0.00315
Cs1 -0.00206 0.00150 0.00011
Cs2 0.00047 -0.00037 -0.00022
Au1 -0.00241 0.00644 0.00180
Au2 0.00230 -0.00138 -0.00485
Au3 -0.05441 -0.13594 0.01844

O30 moved by -0.00188 -0.00285 0.01461
H1 0.00086 0.00154 -0.00068
H2 -0.00191 -0.00047 0.00038
H3 0.00066 0.00139 -0.00040
H4 -0.00013 -0.00079 0.00113
H5 0.00031 -0.00042 0.00075
H6 -0.00080 0.00062 -0.00010
H7 -0.00017 -0.00126 0.00001
H8 0.00349 0.00072 -0.00053
H9 -0.00103 -0.00100 -0.00364
H10 -0.00423 -0.00406 -0.00338
H11 0.00025 0.00094 0.00016
H12 0.00208 -0.00082 -0.00001
N1 0.00169 0.00279 -0.00486
N2 -0.00231 0.01241 -0.00387
N3 -0.00020 0.00170 -0.00741
N4 -0.00260 -0.00045 0.00217
N5 0.00059 0.00072 -0.00249
N6 -0.00042 -0.00231 -0.00959
O1 0.00201 -0.00671 -0.01408
O2 -0.00266 0.00905 0.00337
O3 -0.00027 -0.00295 0.00089
O4 -0.00018 0.00313 -0.00431
O5 0.00345 0.00237 -0.00060
O6 0.00278 -0.00094 -0.00138
O7 0.00062 0.00073 0.00134
O8 0.00417 0.00267 0.00524
O9 -0.00011 0.00037 -0.00020
O10 -0.00080 0.00042 0.00108
O11 -0.00062 -0.00082 0.00166
O12 0.00024 -0.00145 0.00262
O13 -0.00167 -0.00102 -0.00088
O14 -0.00030 0.00008 0.00052
O15 -0.00127 -0.00411 0.00284
O16 0.00099 -0.00324 0.00059
O17 -0.00487 -0.00280 0.00290
O18 0.00232 0.00064 0.00161
O19 0.00474 0.00284 0.00028
O20 0.00052 -0.00794 0.01970
O21 0.00215 -0.00035 0.00080
O22 0.00106 -0.00054 0.00191
O23 -0.00090 -0.00007 0.00325
O24 -0.00569 0.00382 0.00858
O25 0.00479 -0.03176 0.02552
O26 -0.00191 -0.00007 -0.00471
O27 -0.01229 -0.00432 0.00353
O28 -0.00190 -0.00006 0.00328
O29 -0.00089 0.00442 -0.00894
O30 0.03137 0.09142 -0.20593
K1 0.00011 -0.00039 -0.00029
Zn1 0.03248 0.00833 0.04161
Zn2 0.00606 0.00631 0.00583
Zn3 0.00377 -0.01026 0.01364
Zn4 0.00306 -0.00124 0.00610
Zn5 -0.02017 0.00206 0.07233
Zn6 -0.00136 0.00153 0.00398
Cs1 -0.00152 0.00134 -0.00243
Cs2 0.00027 -0.00121 -0.00305
Au1 -0.00334 0.00304 0.00162
Au2 0.00285 -0.00371 0.00267
Au3 -0.04327 -0.06982 0.03991

O30 moved by 0.00188 0.00285 -0.01461
H1 0.00106 0.00041 0.00177
H2 0.00234 -0.00030 0.00083
H3 -0.00316 -0.00237 0.00171
H4 0.00107 0.00000 -0.00086
H5 0.00071 0.00014 0.00044
H6 -0.00011 0.00055 -0.00135
H7 -0.00200 -0.00007 0.00043
H8 -0.00128 0.00033 0.00179
H9 0.00172 0.00010 0.00141
H10 0.00439 0.00350 0.00232
H11 -0.00166 0.00107 -0.00096
H12 0.00096 -0.00056 -0.00087
N1 -0.00235 0.00046 0.00247
N2 -0.00337 -0.01659 0.00675
N3 0.00508 0.00560 0.00018
N4 0.00154 -0.00012 0.00142
N5 -0.00079 0.00113 -0.00205
N6 0.00146 0.00346 0.00148
O1 0.00271 0.00748 0.01579
O2 0.00493 -0.01269 -0.00490
O3 0.00230 -0.00084 0.00153
O4 -0.00163 0.00113 0.00206
O5 -0.00220 -0.00207 0.00020
O6 -0.00401 0.00214 0.00408
O7 -0.00031 0.00002 0.00161
O8 0.00166 0.00012 0.00061
O9 -0.00100 -0.00325 -0.00146
O10 -0.00106 -0.00020 -0.00012
O11 -0.00005 -0.00058 -0.00106
O12 -0.00352 0.00436 -0.00026
O13 -0.00133 -0.00063 -0.00150
O14 -0.00005 0.00039 -0.00350
O15 -0.00036 -0.00130 -0.00151
O16 0.00757 0.00608 -0.00783
O17 -0.00816 -0.00567 0.00063
O18 0.00021 0.00079 0.00137
O19 -0.00019 -0.00129 -0.00315
O20 0.00080 0.00726 -0.02113
O21 0.00332 -0.00056 0.00002
O22 -0.00269 0.00026 -0.00147
O23 0.00169 0.00028 -0.00265
O24 0.00354 -0.00328 -0.00210
O25 -0.00359 0.03185 -0.02175
O26 0.00060 -0.00081 -0.00004
O27 0.01071 0.00221 -0.00245
O28 0.00070 0.00024 0.00046
O29 -0.00010 -0.00207 0.00677
O30 -0.03621 -0.09170 0.21119
K1 0.00048 -0.00121 0.00169
Zn1 -0.03298 -0.00736 -0.03798
Zn2 -0.00741 -0.00635 -0.00697
Zn3 -0.00388 0.01036 -0.01125
Zn4 -0.00074 0.00072 -0.00640
Zn5 0.01988 -0.00342 -0.07850
Zn6 -0.00043 0.00258 -0.00067
Cs1 -0.00216 0.00058 0.00212
Cs2 -0.00004 0.00004 0.00291
Au1 0.00303 -0.00078 -0.00294
Au2 0.00074 0.00143 -0.00439
Au3 0.04361 0.06906 -0.04393

K1 moved by 0.01500 -0.00001 -0.00003
H1 0.00121 0.00309 -0.00162
H2 0.00029 -0.00046 0.00062
H3 -0.00026 -0.00124 -0.00120
H4 0.00101 0.00080 -0.00009
H5 0.00044 -0.00036 0.00042
H6 -0.00048 0.00064 -0.00090
H7 -0.00224 -0.00099 0.00025
H8 0.00166 0.00060 0.00041
H9 0.00025 -0.00033 -0.00234
H10 0.00016 -0.00026 -0.00048
H11 -0.00081 0.00082 -0.00136
H12 0.00129 -0.00071 -0.00063
N1 0.00650 0.00197 -0.01079
N2 0.01033 -0.00954 -0.00713
N3 0.00270 0.00409 -0.00172
N4 -0.00157 -0.00059 0.00213
N5 -0.00463 -0.01182 0.00045
N6 0.00579 0.00774 -0.00753
O1 0.00168 0.00079 0.00236
O2 0.00064 -0.00181 -0.00043
O3 0.00113 -0.00163 0.00159
O4 -0.00135 0.00112 -0.00115
O5 0.00384 -0.00151 0.00116
O6 -0.00046 0.00068 0.00170
O7 0.00058 0.00067 0.00156
O8 0.00259 0.00146 0.00172
O9 -0.00291 -0.00537 -0.00082
O10 -0.00107 0.00458 -0.00038
O11 0.00185 -0.00006 -0.00095
O12 -0.00379 0.00572 0.00431
O13 0.00692 -0.00166 -0.00300
O14 0.00211 0.00271 0.00087
O15 0.00215 -0.00599 -0.00072
O16 -0.00123 0.00097 0.00069
O17 -0.00691 -0.00410 0.00118
O18 0.00153 0.00071 0.00162
O19 0.00270 0.00060 -0.00226
O20 -0.00128 0.00332 -0.00095
O21 0.00573 0.00206 -0.00055
O22 -0.00033 -0.00009 -0.00028
O23 -0.00297 0.00015 0.00407
O24 -0.00230 -0.00129 0.00588
O25 0.00045 -0.00048 0.00217
O26 -0.00031 -0.00059 -0.00187
O27 -0.00100 -0.00100 0.00137
O28 -0.00074 -0.00131 0.00352
O29 -0.00032 0.00198 -0.00094
O30 -0.00128 -0.00091 -0.00149
K1 -0.02846 0.00661 0.00924
Zn1 -0.00005 -0.00296 0.00408
Zn2 -0.00063 -0.00040 -0.00099
Zn3 0.00060 0.00082 0.00012
Zn4 -0.00031 0.00000 0.00010
Zn5 -0.00056 -0.00007 0.00087
Zn6 -0.00160 0.00189 0.00108
Cs1 -0.00017 0.00169 0.00038
Cs2 0.00110 -0.00119 0.00013
Au1 0.00024 0.00080 -0.00100
Au2 0.00183 -0.00114 -0.00086
Au3 0.00072 0.00079 -0.00156

K1 moved by -0.01500 0.00001 0.00003
H1 0.00071 -0.00113 0.00271
H2 0.00015 -0.00032 0.00060
H3 -0.00226 0.00020 0.00248
H4 -0.00007 -0.00159 0.00035
H5 0.00057 0.00007 0.00078
H6 -0.00043 0.00053 -0.00053
H7 0.00007 -0.00038 0.00022
H8 0.00056 0.00045 0.00085
H9 0.00041 -0.00058 0.00012
H10 0.00002 -0.00038 -0.00054
H11 -0.00061 0.00121 0.00056
H12 0.00179 -0.00067 -0.00026
N1 -0.00714 0.00129 0.00846
N2 -0.01613 0.00523 0.01000
N3 0.00218 0.00319 -0.00559
N4 0.00048 -0.00001 0.00147
N5 0.00434 0.01367 -0.00499
N6 -0.00477 -0.00657 -0.00054
O1 0.00328 0.00030 -0.00039
O2 0.00149 -0.00167 -0.00101
O3 0.00089 -0.00216 0.00081
O4 -0.00050 0.00316 -0.00112
O5 -0.00257 0.00181 -0.00162
O6 -0.00079 0.00054 0.00098
O7 -0.00026 0.00010 0.00138
O8 0.00325 0.00135 0.00416
O9 0.00180 0.00252 -0.00084
O10 -0.00077 -0.00438 0.00136
O11 -0.00259 -0.00139 0.00172
O12 0.00001 -0.00278 -0.00204
O13 -0.00962 -0.00037 0.00057
O14 -0.00233 -0.00197 -0.00385
O15 -0.00392 0.00070 0.00225
O16 0.00983 0.00189 -0.00795
O17 -0.00615 -0.00437 0.00235
O18 0.00100 0.00072 0.00136
O19 0.00194 0.00099 -0.00054
O20 0.00261 -0.00398 -0.00100
O21 -0.00021 -0.00292 0.00137
O22 -0.00127 -0.00018 0.00073
O23 0.00372 0.00006 -0.00346
O24 0.00022 0.00178 0.00063
O25 0.00081 -0.00035 0.00205
O26 -0.00100 -0.00029 -0.00293
O27 -0.00078 -0.00117 -0.00026
O28 -0.00047 0.00147 0.00023
O29 -0.00062 0.00058 -0.00130
O30 0.00068 -0.00038 -0.00076
K1 0.02943 -0.00824 -0.00811
Zn1 -0.00246 0.00295 -0.00177
Zn2 -0.00069 0.00039 -0.00005
Zn3 -0.00113 -0.00015 0.00217
Zn4 0.00264 -0.00054 -0.00033
Zn5 -0.00204 -0.00056 0.00099
Zn6 -0.00021 0.00221 0.00227
Cs1 -0.00351 0.00019 -0.00069
Cs2 -0.00087 0.00005 -0.00026
Au1 -0.00053 0.00147 -0.00033
Au2 0.00180 -0.00118 -0.00083
Au3 -0.00002 -0.00038 -0.00204

K1 moved by -0.00569 0.01388 -0.00003
H1 0.00101 0.00023 0.00098
H2 0.00021 -0.00015 0.00063
H3 -0.00303 -0.00021 0.00428
H4 0.00141 0.00041 -0.00004
H5 0.00039 0.00003 0.00069
H6 -0.00042 0.00043 -0.00070
H7 -0.00186 0.00417 -0.00250
H8 0.00105 0.00049 0.00059
H9 0.00047 -0.00059 -0.00061
H10 0.00015 -0.00044 -0.00048
H11 -0.00090 0.00053 0.00055
H12 0.00189 -0.00001 0.00060
N1 -0.00285 -0.00900 0.00609
N2 -0.00839 -0.00176 0.00479
N3 0.00086 0.00156 -0.00702
N4 -0.00060 0.00071 0.00212
N5 -0.01185 0.02260 -0.00463
N6 0.00517 0.00813 -0.00810
O1 0.00388 0.00046 -0.00153
O2 0.00122 -0.00180 -0.00066
O3 0.00106 -0.00224 0.00113
O4 -0.00179 0.00117 -0.00171
O5 -0.00054 0.00458 -0.00249
O6 -0.00077 0.00018 0.00170
O7 -0.00007 -0.00014 0.00127
O8 0.00412 0.00198 0.00533
O9 -0.00223 -0.00588 -0.00063
O10 0.00422 -0.01000 0.00153
O11 -0.00095 0.00476 -0.00105
O12 -0.00044 0.00105 0.00028
O13 -0.00641 0.00140 -0.00012
O14 0.00028 0.00282 0.00089
O15 -0.00418 0.00505 0.00237
O16 0.00620 0.00210 -0.00548
O17 -0.00542 -0.00358 0.00243
O18 0.00143 0.00033 0.00144
O19 0.00192 0.00115 0.00038
O20 0.00151 -0.00012 -0.00134
O21 0.00675 0.00463 0.00046
O22 -0.00083 -0.00031 0.00010
O23 0.00178 0.00198 -0.00202
O24 -0.00257 -0.00057 0.00539
O25 0.00062 -0.00041 0.00210
O26 -0.00099 0.00072 -0.00229
O27 -0.00050 -0.00134 0.00083
O28 -0.00072 0.00053 0.00159
O29 -0.00015 -0.00067 -0.00213
O30 0.00032 -0.00021 -0.00050
K1 0.01789 -0.04375 0.00156
Zn1 -0.00509 0.00348 -0.00067
Zn2 -0.00091 0.00064 -0.00003
Zn3 0.00047 0.00114 0.00041
Zn4 0.00240 -0.00078 -0.00381
Zn5 -0.00208 -0.00061 0.00028
Zn6 -0.00034 0.00239 0.00140
Cs1 -0.00323 0.00195 -0.00067
Cs2 0.00036 0.00096 -0.00034
Au1 -0.00073 0.00201 -0.00023
Au2 0.00191 -0.00138 -0.00061
Au3 -0.00012 -0.00075 -0.00182

K1 moved by 0.00569 -0.01388 0.00003
H1 0.00092 0.00175 0.00009
H2 0.00023 -0.00062 0.00059
H3 0.00053 -0.00082 -0.00304
H4 -0.00047 -0.00119 0.00030
H5 0.00063 -0.00031 0.00051
H6 -0.00050 0.00074 -0.00073
H7 -0.00031 -0.00546 0.00286
H8 0.00117 0.00057 0.00067
H9 0.00020 -0.00031 -0.00161
H10 0.00003 -0.00020 -0.00054
H11 -0.00051 0.00150 -0.00135
H12 0.00117 -0.00139 -0.00151
N1 0.00226 0.01221 -0.00855
N2 0.00273 -0.00271 -0.00191
N3 0.00405 0.00576 -0.00027
N4 -0.00048 -0.00131 0.00148
N5 0.01178 -0.02101 0.00007
N6 -0.00413 -0.00701 0.00000
O1 0.00107 0.00062 0.00353
O2 0.00091 -0.00168 -0.00077
O3 0.00096 -0.00155 0.00127
O4 -0.00005 0.00312 -0.00056
O5 0.00169 -0.00401 0.00170
O6 -0.00048 0.00104 0.00097
O7 0.00039 0.00091 0.00167
O8 0.00169 0.00081 0.00053
O9 0.00113 0.00304 -0.00103
O10 -0.00607 0.01022 -0.00054
O11 0.00027 -0.00612 0.00165
O12 -0.00295 0.00194 0.00207
O13 0.00387 -0.00357 -0.00233
O14 -0.00046 -0.00216 -0.00388
O15 0.00230 -0.01034 -0.00074
O16 0.00241 0.00080 -0.00179
O17 -0.00766 -0.00491 0.00110
O18 0.00110 0.00111 0.00153
O19 0.00271 0.00042 -0.00319
O20 -0.00019 -0.00044 -0.00062
O21 -0.00127 -0.00627 0.00036
O22 -0.00078 0.00004 0.00035
O23 -0.00103 -0.00177 0.00265
O24 0.00048 0.00108 0.00113
O25 0.00065 -0.00041 0.00213
O26 -0.00033 -0.00160 -0.00250
O27 -0.00128 -0.00082 0.00030
O28 -0.00049 -0.00037 0.00216
O29 -0.00077 0.00326 -0.00009
O30 -0.00091 -0.00107 -0.00176
K1 -0.01773 0.04298 0.00017
Zn1 0.00250 -0.00354 0.00299
Zn2 -0.00041 -0.00065 -0.00104
Zn3 -0.00100 -0.00048 0.00188
Zn4 -0.00006 0.00024 0.00354
Zn5 -0.00053 -0.00002 0.00157
Zn6 -0.00147 0.00172 0.00195
Cs1 -0.00042 -0.00004 0.00036
Cs2 -0.00014 -0.00213 0.00022
Au1 0.00045 0.00026 -0.00110
Au2 0.00171 -0.00094 -0.00108
Au3 0.00082 0.00117 -0.00178

K1 moved by -0.00188 -0.00285 0.01461
H1 0.00023 -0.00225 0.00416
H2 0.00061 -0.00005 0.00118
H3 -0.00188 0.00036 -0.00034
H4 0.00065 -0.00014 -0.00014
H5 0.00012 -0.00001 0.00126
H6 -0.00042 0.00043 0.00103
H7 -0.00037 -0.00371 0.00071
H8 0.00002 0.00049 0.00152
H9 0.00016 -0.00064 0.00122
H10 0.00029 -0.00028 0.00012
H11 -0.00226 0.00191 0.00155
H12 0.00163 0.00001 -0.00055
N1 -0.01226 0.00729 0.01014
N2 -0.00184 -0.00078 -0.00210
N3 0.00415 0.00605 0.00280
N4 -0.00016 0.00258 0.00163
N5 0.00535 0.00083 -0.00373
N6 -0.00143 -0.00465 -0.00786
O1 0.00323 -0.00004 0.00100
O2 0.00106 -0.00117 -0.00267
O3 0.00139 -0.00189 -0.00050
O4 -0.00129 0.00156 -0.00184
O5 0.00102 -0.00425 0.00483
O6 -0.00020 0.00082 -0.00045
O7 -0.00033 -0.00112 -0.00006
O8 0.00090 0.00079 -0.00086
O9 0.00007 0.00083 0.00054
O10 -0.00213 0.00062 0.00097
O11 -0.00209 -0.00464 0.00508
O12 -0.00172 0.00156 0.00289
O13 -0.00366 -0.00125 0.00126
O14 -0.00031 -0.00008 0.00000
O15 -0.00246 -0.00075 0.00410
O16 0.00325 0.00083 -0.00065
O17 -0.00757 -0.00468 0.00032
O18 0.00166 -0.00038 0.00108
O19 0.00334 0.00075 -0.00477
O20 -0.00005 -0.00141 0.00042
O21 -0.00002 -0.00226 0.00252
O22 -0.00127 -0.00064 -0.00003
O23 0.00485 -0.00139 -0.00580
O24 0.00020 0.00254 0.00521
O25 0.00064 -0.00066 0.00056
O26 0.00050 -0.00107 -0.00681
O27 -0.00129 -0.00078 -0.00247
O28 -0.00009 0.00222 -0.00160
O29 -0.00093 0.00165 -0.00157
O30 -0.00063 -0.00047 -0.00219
K1 0.01140 0.01046 -0.02799
Zn1 0.00310 -0.00164 0.00083
Zn2 -0.00056 0.00007 0.00160
Zn3 -0.00067 0.00037 0.00268
Zn4 0.00087 -0.00266 0.00615
Zn5 -0.00084 -0.00035 0.00371
Zn6 -0.00161 0.00160 0.00565
Cs1 -0.00199 0.00020 -0.00118
Cs2 -0.00059 -0.00049 -0.00064
Au1 -0.00042 0.00148 -0.00026
Au2 0.00223 -0.00174 0.00032
Au3 0.00038 0.00004 -0.00196

K1 moved by 0.00188 0.00285 -0.01461
H1 0.00169 0.00420 -0.00307
H2 -0.00017 -0.00072 0.00003
H3 -0.00065 -0.00139 0.00167
H4 0.00029 -0.00064 0.00041
H5 0.00089 -0.00027 -0.00005
H6 -0.00050 0.00074 -0.00245
H7 -0.00183 0.00241 -0.00026
H8 0.00219 0.00056 -0.00027
H9 0.00051 -0.00027 -0.00344
H10 -0.00011 -0.00037 -0.00114
H11 0.00088 0.00008 -0.00238
H12 0.00144 -0.00140 -0.00034
N1 0.01147 -0.00393 -0.01244
N2 -0.00381 -0.00363 0.00498
N3 0.00077 0.00127 -0.01007
N4 -0.00091 -0.00312 0.00196
N5 -0.00558 0.00115 -0.00084
N6 0.00244 0.00578 -0.00014
O1 0.00173 0.00114 0.00095
O2 0.00108 -0.00231 0.00122
O3 0.00063 -0.00190 0.00290
O4 -0.00055 0.00273 -0.00045
O5 0.00006 0.00497 -0.00569
O6 -0.00106 0.00039 0.00312
O7 0.00064 0.00185 0.00298
O8 0.00490 0.00200 0.00671
O9 -0.00117 -0.00370 -0.00221
O10 0.00030 -0.00045 0.00001
O11 0.00104 0.00303 -0.00392
O12 -0.00159 0.00141 -0.00053
O13 0.00063 -0.00042 -0.00361
O14 -0.00005 0.00056 -0.00300
O15 0.00064 -0.00456 -0.00260
O16 0.00537 0.00207 -0.00660
O17 -0.00552 -0.00381 0.00321
O18 0.00088 0.00180 0.00190
O19 0.00129 0.00083 0.00197
O20 0.00136 0.00082 -0.00239
O21 0.00549 0.00134 -0.00169
O22 -0.00035 0.00035 0.00049
O23 -0.00406 0.00159 0.00640
O24 -0.00230 -0.00206 0.00125
O25 0.00063 -0.00017 0.00365
O26 -0.00184 0.00021 0.00207
O27 -0.00049 -0.00139 0.00359
O28 -0.00111 -0.00205 0.00534
O29 0.00000 0.00092 -0.00069
O30 0.00004 -0.00082 -0.00008
K1 -0.00983 -0.01261 0.02902
Zn1 -0.00567 0.00160 0.00156
Zn2 -0.00076 -0.00008 -0.00264
Zn3 0.00016 0.00029 -0.00037
Zn4 0.00146 0.00219 -0.00645
Zn5 -0.00177 -0.00028 -0.00184
Zn6 -0.00019 0.00249 -0.00232
Cs1 -0.00170 0.00171 0.00084
Cs2 0.00082 -0.00067 0.00048
Au1 0.00013 0.00079 -0.00107
Au2 0.00139 -0.00059 -0.00200
Au3 0.00032 0.00037 -0.00164

Zn1 moved by 0.01500 -0.00001 -0.00003
H1 0.00106 0.00089 0.00049
H2 0.00052 -0.00004 0.00074
H3 -0.00052 -0.00006 -0.00124
H4 0.00083 -0.00042 0.00020
H5 0.00061 0.00019 0.00037
H6 -0.00067 0.00049 -0.00167
H7 0.01839 -0.00146 0.00487
H8 0.00008 0.00023 0.00077
H9 0.00167 -0.00046 -0.00200
H10 0.00091 -0.00009 -0.00036
H11 0.00114 0.00038 -0.00042
H12 -0.00191 -0.00873 0.00293
N1 -0.00079 0.00117 -0.00123
N2 -0.00660 0.03185 -0.00862
N3 0.00312 0.00461 -0.00248
N4 0.00071 0.00057 0.00154
N5 -0.00781 0.01209 -0.00424
N6 0.00530 0.00419 -0.00766
O1 0.00083 -0.00324 0.00189
O2 0.00261 -0.00310 -0.00217
O3 0.00110 -0.00198 0.00196
O4 -0.00019 0.00389 -0.00177
O5 0.11729 -0.02010 0.01637
O6 -0.00465 -0.00075 0.00302
O7 -0.00020 -0.00036 0.00200
O8 0.00245 0.00069 0.00192
O9 -0.00211 -0.00363 -0.00055
O10 0.00302 -0.00834 -0.00251
O11 -0.00006 -0.00036 0.00017
O12 0.00699 -0.00723 -0.00041
O13 -0.00267 -0.00431 0.00022
O14 -0.00351 -0.00152 0.00047
O15 -0.00017 -0.00257 0.00059
O16 0.00026 -0.00749 0.00175
O17 -0.00712 -0.00473 0.00154
O18 0.00086 0.00050 0.00164
O19 0.00135 0.00055 -0.00212
O20 0.03510 -0.00095 -0.04315
O21 0.00764 -0.00133 0.00116
O22 -0.00174 -0.00032 0.00012
O23 0.00116 0.00026 0.00083
O24 -0.00717 0.00081 0.00416
O25 0.00193 0.00278 -0.00031
O26 -0.00413 0.00424 0.00206
O27 0.00251 -0.00205 0.00575
O28 0.00001 0.00042 0.00239
O29 0.00805 0.01206 -0.00820
O30 0.03978 0.01678 0.03971
K1 0.00150 -0.00441 0.00465
Zn1 -0.24584 -0.01191 -0.00269
Zn2 -0.00459 0.00218 -0.00267
Zn3 0.01564 -0.01034 0.00987
Zn4 0.01738 -0.00313 -0.02498
Zn5 -0.00782 -0.00139 0.00905
Zn6 0.00077 0.00194 -0.00055
Cs1 -0.00102 0.00229 0.00011
Cs2 -0.00026 -0.00200 -0.00159
Au1 -0.00061 0.00217 0.00005
Au2 0.00131 -0.00120 -0.00022
Au3 0.00823 0.01181 -0.00150

Zn1 moved by -0.01500 0.00001 0.00003
H1 0.00087 0.00107 0.00059
H2 -0.00008 -0.00073 0.00047
H3 -0.00202 -0.00098 0.00254
H4 0.00011 -0.00035 0.00006
H5 0.00039 -0.00047 0.00083
H6 -0.00025 0.00068 0.00022
H7 -0.01980 0.00003 -0.00430
H8 0.00214 0.00083 0.00048
H9 -0.00099 -0.00045 -0.00023
H10 -0.00073 -0.00056 -0.00066
H11 -0.00255 0.00164 -0.00039
H12 0.00503 0.00738 -0.00381
N1 0.00014 0.00209 -0.00118
N2 0.00096 -0.03613 0.01144
N3 0.00178 0.00269 -0.00483
N4 -0.00179 -0.00115 0.00206
N5 0.00758 -0.01025 -0.00034
N6 -0.00426 -0.00302 -0.00035
O1 0.00415 0.00432 0.00009
O2 -0.00048 -0.00038 0.00074
O3 0.00093 -0.00182 0.00045
O4 -0.00170 0.00040 -0.00051
O5 -0.10506 0.01757 -0.01611
O6 0.00342 0.00197 -0.00034
O7 0.00052 0.00111 0.00095
O8 0.00337 0.00210 0.00396
O9 0.00099 0.00073 -0.00111
O10 -0.00484 0.00855 0.00347
O11 -0.00060 -0.00104 0.00044
O12 -0.01031 0.01015 0.00280
O13 -0.00033 0.00266 -0.00259
O14 0.00315 0.00201 -0.00349
O15 -0.00145 -0.00285 0.00075
O16 0.00830 0.01032 -0.00891
O17 -0.00595 -0.00376 0.00200
O18 0.00168 0.00092 0.00134
O19 0.00327 0.00103 -0.00067
O20 -0.03438 -0.00026 0.04349
O21 -0.00216 0.00041 -0.00031
O22 0.00012 0.00005 0.00033
O23 -0.00037 -0.00005 -0.00023
O24 0.00513 -0.00034 0.00231
O25 -0.00069 -0.00362 0.00453
O26 0.00279 -0.00511 -0.00683
O27 -0.00427 -0.00014 -0.00462
O28 -0.00122 -0.00025 0.00136
O29 -0.00929 -0.01038 0.00627
O30 -0.04191 -0.01930 -0.04492
K1 -0.00091 0.00279 -0.00326
Zn1 0.23397 0.01753 0.00484
Zn2 0.00321 -0.00221 0.00171
Zn3 -0.01631 0.01116 -0.00778
Zn4 -0.01485 0.00253 0.02454
Zn5 0.00521 0.00077 -0.00717
Zn6 -0.00257 0.00215 0.00388
Cs1 -0.00266 -0.00036 -0.00043
Cs2 0.00050 0.00084 0.00144
Au1 0.00030 0.00009 -0.00135
Au2 0.00231 -0.00112 -0.00147
Au3 -0.00758 -0.01147 -0.00219

Zn1 moved by -0.00569 0.01388 -0.00003
H1 0.00101 0.00142 0.00008
H2 0.00033 -0.00031 0.00062
H3 0.00066 0.00112 0.00046
H4 -0.00016 -0.00026 0.00130
H5 0.00125 -0.00053 0.00067
H6 -0.00028 0.00067 -0.00055
H7 0.00217 -0.00429 -0.00107
H8 0.00123 0.00055 0.00066
H9 -0.00029 0.00049 -0.00150
H10 0.00016 0.00106 -0.00075
H11 -0.00096 0.00302 -0.00064
H12 -0.00419 0.01328 -0.00388
N1 0.00042 0.00288 -0.00306
N2 0.02044 -0.01277 -0.02167
N3 0.00231 0.00379 -0.00320
N4 -0.00078 -0.00087 0.00183
N5 0.00498 0.00754 0.00051
N6 -0.00273 -0.00540 -0.00360
O1 -0.00048 -0.00313 0.00152
O2 0.00093 -0.00225 -0.00037
O3 -0.00028 -0.00308 0.00347
O4 0.00646 -0.00208 0.00125
O5 -0.06294 0.01990 -0.00717
O6 0.00049 0.00273 0.00038
O7 0.00033 0.00075 0.00151
O8 0.00295 0.00112 0.00270
O9 0.00151 0.00174 -0.00111
O10 -0.00259 -0.00140 -0.00154
O11 -0.00042 -0.00114 0.00101
O12 -0.01097 0.00409 0.00956
O13 -0.00294 -0.00296 -0.00090
O14 0.00160 0.00223 -0.00268
O15 -0.00093 -0.00342 0.00209
O16 0.00028 0.00520 -0.00035
O17 -0.00641 -0.00402 0.00190
O18 0.00102 0.00080 0.00152
O19 0.00237 0.00072 -0.00188
O20 -0.00548 0.01044 0.00339
O21 -0.00027 -0.00205 -0.00198
O22 -0.00055 -0.00018 0.00047
O23 -0.00023 -0.00006 0.00128
O24 0.00163 0.00164 0.00417
O25 0.00389 0.00238 0.00512
O26 0.00061 -0.00448 -0.00493
O27 -0.00322 0.00250 -0.00054
O28 -0.00059 -0.00030 0.00209
O29 -0.00333 0.08339 -0.01874
O30 -0.00629 0.00427 -0.00602
K1 -0.00288 0.00296 -0.00222
Zn1 0.07341 -0.12714 0.05109
Zn2 0.00580 -0.00176 -0.02065
Zn3 -0.01274 -0.00462 -0.00493
Zn4 -0.00755 -0.00138 0.01514
Zn5 -0.00081 -0.00319 0.00303
Zn6 -0.00148 0.00422 0.00255
Cs1 -0.00108 0.00173 -0.00024
Cs2 -0.00022 -0.00158 -0.00005
Au1 0.00068 0.00112 -0.00160
Au2 0.00125 0.00078 -0.00312
Au3 0.00391 0.00417 -0.00044

Zn1 moved by 0.00569 -0.01388 0.00003
H1 0.00092 0.00054 0.00101
H2 0.00011 -0.00046 0.00059
H3 -0.00318 -0.00215 0.00082
H4 0.00108 -0.00053 -0.00103
H5 -0.00024 0.00024 0.00053
H6 -0.00063 0.00050 -0.00087
H7 -0.00452 0.00296 0.00152
H8 0.00099 0.00050 0.00059
H9 0.00097 -0.00139 -0.00071
H10 0.00002 -0.00169 -0.00027
H11 -0.00044 -0.00100 -0.00016
H12 0.00735 -0.01407 0.00269
N1 -0.00108 0.00039 0.00068
N2 -0.02651 0.00899 0.02472
N3 0.00259 0.00351 -0.00409
N4 -0.00031 0.00028 0.00177
N5 -0.00502 -0.00572 -0.00500
N6 0.00375 0.00647 -0.00457
O1 0.00544 0.00419 0.00047
O2 0.00121 -0.00125 -0.00108
O3 0.00231 -0.00070 -0.00108
O4 -0.00825 0.00635 -0.00349
O5 0.06761 -0.01969 0.00682
O6 -0.00172 -0.00150 0.00229
O7 -0.00001 0.00001 0.00142
O8 0.00287 0.00167 0.00317
O9 -0.00261 -0.00458 -0.00053
O10 0.00070 0.00170 0.00252
O11 -0.00025 -0.00027 -0.00041
O12 0.00787 -0.00132 -0.00737
O13 -0.00008 0.00132 -0.00146
O14 -0.00195 -0.00173 -0.00028
O15 -0.00070 -0.00200 -0.00078
O16 0.00841 -0.00242 -0.00694
O17 -0.00666 -0.00447 0.00162
O18 0.00152 0.00063 0.00145
O19 0.00226 0.00086 -0.00093
O20 0.00732 -0.01108 -0.00610
O21 0.00565 0.00114 0.00277
O22 -0.00106 -0.00009 -0.00002
O23 0.00103 0.00026 -0.00069
O24 -0.00372 -0.00111 0.00239
O25 -0.00262 -0.00319 -0.00087
O26 -0.00194 0.00359 0.00015
O27 0.00145 -0.00466 0.00163
O28 -0.00062 0.00047 0.00165
O29 0.00314 -0.07445 0.01372
O30 0.00624 -0.00547 0.00442
K1 0.00351 -0.00455 0.00363
Zn1 -0.08114 0.11970 -0.04567
Zn2 -0.00708 0.00176 0.01954
Zn3 0.01218 0.00518 0.00719
Zn4 0.00989 0.00090 -0.01537
Zn5 -0.00180 0.00257 -0.00110
Zn6 -0.00032 -0.00012 0.00080
Cs1 -0.00260 0.00017 -0.00008
Cs2 0.00046 0.00042 -0.00009
Au1 -0.00098 0.00114 0.00028
Au2 0.00238 -0.00307 0.00142
Au3 -0.00319 -0.00367 -0.00319

Zn1 moved by -0.00188 -0.00285 0.01461
H1 0.00074 -0.00067 0.00325
H2 0.00087 0.00003 0.00153
H3 -0.00125 -0.00135 -0.00476
H4 0.00073 -0.00006 -0.00305
H5 -0.00001 0.00008 0.00144
H6 -0.00052 0.00026 0.00096
H7 0.00350 -0.00086 -0.00316
H8 -0.00063 0.00063 0.00216
H9 0.00042 -0.00091 0.00302
H10 0.00056 -0.00093 0.00087
H11 -0.00037 0.00033 -0.00089
H12 0.00636 -0.00272 -0.00263
N1 -0.00376 -0.00238 0.00553
N2 -0.00965 -0.05468 0.03400
N3 0.00274 0.00506 0.00185
N4 -0.00105 -0.00080 0.00199
N5 -0.00163 0.01404 -0.00511
N6 -0.00165 -0.00088 -0.01184
O1 0.00197 -0.00081 0.00450
O2 0.00153 -0.00297 -0.00364
O3 0.00178 -0.00057 -0.00208
O4 -0.00502 0.00412 0.00111
O5 -0.00752 0.00243 0.00851
O6 -0.00139 0.00077 0.00107
O7 0.00024 0.00093 0.00024
O8 0.00199 0.00003 -0.00008
O9 0.00094 -0.00057 0.00175
O10 -0.00082 -0.00743 -0.00053
O11 -0.00023 0.00072 -0.00211
O12 -0.00575 0.01669 0.00173
O13 -0.00395 -0.00596 0.00380
O14 -0.00087 -0.00109 0.00241
O15 -0.00047 0.00070 -0.00410
O16 0.01051 0.01393 -0.01924
O17 -0.00714 -0.00480 -0.00047
O18 0.00140 0.00054 0.00045
O19 0.00286 0.00078 -0.00483
O20 -0.04765 -0.00086 0.06249
O21 0.00410 -0.00304 0.00052
O22 -0.00053 0.00036 -0.00126
O23 0.00232 0.00060 -0.00552
O24 -0.00152 0.00137 0.00969
O25 -0.00091 0.00131 -0.00270
O26 -0.00040 -0.00026 -0.00224
O27 0.00234 -0.00117 -0.00503
O28 0.00014 0.00067 -0.00174
O29 -0.00575 -0.05735 0.02676
O30 0.02530 0.00948 0.03777
K1 0.00356 -0.00161 0.00033
Zn1 0.03176 0.07741 -0.16572
Zn2 -0.00480 -0.00961 0.01385
Zn3 0.01365 -0.00455 -0.00009
Zn4 -0.00847 0.00261 -0.00163
Zn5 0.00109 0.00333 0.01484
Zn6 -0.00071 0.00131 0.00432
Cs1 -0.00217 -0.00122 0.00221
Cs2 -0.00108 0.00194 0.00615
Au1 -0.00064 0.00075 -0.00049
Au2 0.00173 -0.00153 -0.00044
Au3 0.00317 0.00847 -0.00568

Zn1 moved by 0.00188 0.00285 -0.01461
H1 0.00118 0.00262 -0.00216
H2 -0.00043 -0.00080 -0.00031
H3 -0.00128 0.00031 0.00604
H4 0.00021 -0.00072 0.00331
H5 0.00102 -0.00036 -0.00023
H6 -0.00040 0.00091 -0.00238
H7 -0.00579 -0.00040 0.00354
H8 0.00284 0.00042 -0.00091
H9 0.00025 0.00001 -0.00528
H10 -0.00038 0.00029 -0.00189
H11 -0.00104 0.00169 0.00008
H12 -0.00329 0.00132 0.00173
N1 0.00310 0.00559 -0.00792
N2 0.00342 0.05001 -0.03036
N3 0.00215 0.00224 -0.00913
N4 -0.00004 0.00022 0.00161
N5 0.00141 -0.01211 0.00053
N6 0.00269 0.00200 0.00367
O1 0.00299 0.00188 -0.00252
O2 0.00062 -0.00051 0.00219
O3 0.00024 -0.00323 0.00447
O4 0.00317 0.00017 -0.00340
O5 0.00743 -0.00193 -0.00892
O6 0.00012 0.00044 0.00159
O7 0.00007 -0.00017 0.00269
O8 0.00384 0.00276 0.00594
O9 -0.00205 -0.00230 -0.00338
O10 -0.00104 0.00760 0.00152
O11 -0.00044 -0.00210 0.00271
O12 0.00247 -0.01374 0.00060
O13 0.00093 0.00426 -0.00614
O14 0.00051 0.00157 -0.00536
O15 -0.00116 -0.00609 0.00539
O16 -0.00194 -0.01118 0.01200
O17 -0.00592 -0.00368 0.00400
O18 0.00113 0.00089 0.00253
O19 0.00177 0.00081 0.00201
O20 0.04463 -0.00156 -0.05906
O21 0.00137 0.00210 0.00032
O22 -0.00107 -0.00064 0.00171
O23 -0.00152 -0.00038 0.00613
O24 -0.00056 -0.00085 -0.00315
O25 0.00220 -0.00214 0.00692
O26 -0.00093 -0.00061 -0.00256
O27 -0.00414 -0.00100 0.00614
O28 -0.00135 -0.00049 0.00547
O29 0.00500 0.06261 -0.02918
O30 -0.02780 -0.01179 -0.04134
K1 -0.00295 0.00000 0.00103
Zn1 -0.02617 -0.07727 0.16367
Zn2 0.00351 0.00984 -0.01501
Zn3 -0.01423 0.00519 0.00244
Zn4 0.01089 -0.00319 0.00144
Zn5 -0.00382 -0.00404 -0.01310
Zn6 -0.00109 0.00279 -0.00095
Cs1 -0.00151 0.00313 -0.00254
Cs2 0.00130 -0.00309 -0.00627
Au1 0.00034 0.00153 -0.00082
Au2 0.00190 -0.00079 -0.00123
Au3 -0.00240 -0.00801 0.00209

Zn2 moved by 0.01500 -0.00001 -0.00003
H1 0.00126 0.00093 0.00018
H2 0.00046 0.00011 0.00042
H3 -0.00310 -0.00199 0.00300
H4 0.00173 0.00075 -0.00015
H5 0.00391 0.00942 -0.01036
H6 0.00211 0.00089 -0.00253
H7 -0.00146 -0.00092 0.00077
H8 0.00013 -0.00053 0.00077
H9 0.00141 -0.00637 -0.00606
H10 0.00473 -0.00370 0.00430
H11 -0.00187 0.00141 -0.00031
H12 0.00500 -0.00142 -0.01501
N1 0.00218 0.00132 -0.00314
N2 -0.00310 -0.00084 0.00117
N3 0.00808 0.00703 -0.00455
N4 0.00845 -0.00008 0.00007
N5 -0.00192 -0.00069 -0.00235
N6 0.00033 0.00071 -0.00304
O1 0.00400 -0.00056 -0.00032
O2 0.00215 -0.00068 -0.00046
O3 0.02182 0.01156 -0.02125
O4 -0.00726 0.00458 0.00119
O5 0.00315 0.00019 -0.00228
O6 -0.00787 0.00155 0.00279
O7 -0.00236 -0.00081 0.00239
O8 0.00092 -0.00010 0.00189
O9 -0.00096 -0.00167 -0.00071
O10 -0.00058 0.00079 0.00082
O11 -0.00104 -0.00015 0.00065
O12 -0.00135 0.00108 0.00118
O13 -0.00051 -0.00006 -0.00250
O14 0.00004 0.00009 -0.00153
O15 -0.00142 -0.00332 0.00139
O16 0.00408 0.00102 -0.00324
O17 -0.01028 -0.00802 -0.00021
O18 -0.00234 0.00231 0.00323
O19 -0.00003 -0.00155 -0.00016
O20 0.00075 -0.00127 -0.00014
O21 0.00394 -0.00025 0.00080
O22 -0.00744 0.00036 -0.00160
O23 0.00010 0.00061 0.00342
O24 -0.00229 0.00057 0.00265
O25 0.03929 0.00191 0.02148
O26 -0.00053 0.00057 -0.00333
O27 0.01461 -0.01148 -0.00378
O28 0.00069 0.00039 0.00258
O29 0.01107 -0.00502 -0.01768
O30 -0.00087 -0.00903 0.00404
K1 0.00033 -0.00106 0.00075
Zn1 -0.00516 0.00546 -0.00258
Zn2 -0.10729 -0.02645 0.05065
Zn3 0.01950 0.00585 -0.01320
Zn4 0.00632 -0.00666 0.00489
Zn5 -0.01264 0.02129 0.00242
Zn6 -0.00352 0.00695 0.00200
Cs1 -0.00209 0.00105 0.00024
Cs2 -0.00073 -0.00112 0.00006
Au1 0.01115 0.00310 0.00222
Au2 0.00283 -0.00311 0.00085
Au3 0.00350 0.00507 -0.00277

Zn2 moved by -0.01500 0.00001 0.00003
H1 0.00066 0.00103 0.00092
H2 -0.00003 -0.00088 0.00079
H3 0.00054 0.00093 -0.00166
H4 -0.00078 -0.00155 0.00045
H5 -0.00294 -0.00954 0.01134
H6 -0.00302 0.00027 0.00106
H7 -0.00074 -0.00043 -0.00032
H8 0.00213 0.00159 0.00046
H9 -0.00079 0.00537 0.00382
H10 -0.00478 0.00290 -0.00538
H11 0.00044 0.00059 -0.00052
H12 -0.00178 0.00004 0.01426
N1 -0.00286 0.00194 0.00077
N2 -0.00260 -0.00349 0.00174
N3 -0.00324 0.00024 -0.00274
N4 -0.00957 -0.00046 0.00353
N5 0.00169 0.00250 -0.00219
N6 0.00070 0.00042 -0.00502
O1 0.00104 0.00165 0.00226
O2 -0.00003 -0.00285 -0.00094
O3 -0.02015 -0.01501 0.02350
O4 0.00534 -0.00028 -0.00353
O5 -0.00182 0.00006 0.00188
O6 0.00663 -0.00029 -0.00010
O7 0.00267 0.00155 0.00057
O8 0.00492 0.00292 0.00399
O9 -0.00016 -0.00120 -0.00095
O10 -0.00127 -0.00054 0.00015
O11 0.00039 -0.00127 -0.00005
O12 -0.00196 0.00186 0.00116
O13 -0.00247 -0.00158 0.00012
O14 -0.00038 0.00040 -0.00146
O15 -0.00020 -0.00209 -0.00008
O16 0.00454 0.00185 -0.00404
O17 -0.00274 -0.00043 0.00376
O18 0.00492 -0.00090 -0.00025
O19 0.00468 0.00316 -0.00264
O20 0.00056 0.00063 -0.00181
O21 0.00155 -0.00066 0.00004
O22 0.00588 -0.00065 0.00207
O23 0.00071 -0.00040 -0.00286
O24 0.00019 -0.00006 0.00382
O25 -0.04227 -0.00421 -0.01924
O26 -0.00080 -0.00142 -0.00140
O27 -0.01634 0.00877 0.00484
O28 -0.00194 -0.00022 0.00115
O29 -0.01147 0.00758 0.01528
O30 0.00021 0.00774 -0.00635
K1 0.00026 -0.00054 0.00064
Zn1 0.00265 -0.00532 0.00488
Zn2 0.10929 0.02824 -0.04955
Zn3 -0.02014 -0.00533 0.01563
Zn4 -0.00407 0.00602 -0.00517
Zn5 0.01020 -0.02196 -0.00056
Zn6 0.00176 -0.00303 0.00133
Cs1 -0.00159 0.00086 -0.00056
Cs2 0.00098 -0.00003 -0.00017
Au1 -0.01062 -0.00062 -0.00321
Au2 0.00080 0.00078 -0.00256
Au3 -0.00279 -0.00464 -0.00084

Zn2 moved by -0.00569 0.01388 -0.00003
H1 0.00126 0.00243 0.00019
H2 0.00108 -0.00031 0.00130
H3 -0.00148 -0.00047 0.00121
H4 0.00039 -0.00046 0.00057
H5 0.00611 -0.00579 0.00280
H6 -0.00208 -0.00005 0.00086
H7 -0.00096 -0.00148 0.00002
H8 0.00021 0.00225 0.00210
H9 -0.00257 0.00397 0.00916
H10 -0.00493 -0.00213 -0.00075
H11 -0.00002 0.00311 0.00088
H12 -0.00187 -0.00218 0.01238
N1 -0.00591 0.00205 0.00349
N2 -0.00219 -0.00260 0.00124
N3 0.00500 0.00510 -0.00495
N4 -0.00031 -0.00641 0.00247
N5 0.00027 0.00057 -0.00212
N6 0.00011 -0.00070 -0.00533
O1 -0.00067 0.00062 0.00069
O2 0.00002 -0.00633 -0.00174
O3 0.00997 0.04051 -0.04046
O4 0.00100 0.00210 -0.00126
O5 0.00031 0.00037 0.00345
O6 0.00300 0.00246 0.00187
O7 0.00114 0.00359 0.00030
O8 0.00232 0.00021 0.00291
O9 -0.00012 -0.00067 -0.00063
O10 -0.00124 0.00034 0.00038
O11 0.00089 -0.00255 -0.00020
O12 -0.00212 0.00155 0.00123
O13 -0.00145 -0.00065 -0.00171
O14 0.00005 0.00041 -0.00105
O15 0.00091 -0.00083 -0.00129
O16 0.00411 0.00163 -0.00366
O17 -0.00880 -0.00451 0.00236
O18 -0.00275 0.00234 0.00233
O19 0.00096 -0.00117 -0.00031
O20 0.00041 0.00046 -0.00060
O21 0.00239 -0.00046 0.00045
O22 -0.00091 0.00120 0.00003
O23 0.00227 0.00036 -0.00673
O24 -0.00089 0.00077 0.00438
O25 0.00072 0.01302 0.00051
O26 0.00343 -0.01034 -0.00319
O27 -0.01971 0.03734 0.01497
O28 0.00177 -0.00384 0.00214
O29 -0.00403 0.01475 -0.01600
O30 -0.00454 -0.00189 0.00146
K1 -0.00008 -0.00021 0.00079
Zn1 0.00220 -0.00293 -0.00658
Zn2 0.01320 -0.12991 0.03414
Zn3 -0.00299 -0.00331 0.00162
Zn4 -0.01509 0.01081 -0.01238
Zn5 0.02300 0.01455 0.00771
Zn6 -0.00382 0.02225 -0.00234
Cs1 -0.00158 0.00130 -0.00014
Cs2 -0.00013 -0.00126 -0.00240
Au1 0.00189 -0.00280 -0.00126
Au2 0.00148 0.00033 -0.00294
Au3 0.00133 0.00351 -0.00231

Zn2 moved by 0.00569 -0.01388 0.00003
H1 0.00067 -0.00047 0.00089
H2 -0.00066 -0.00047 -0.00009
H3 -0.00106 -0.00056 0.00008
H4 0.00055 -0.00031 -0.00030
H5 -0.00508 0.00549 -0.00150
H6 0.00118 0.00122 -0.00229
H7 -0.00122 0.00015 0.00042
H8 0.00201 -0.00120 -0.00085
H9 0.00334 -0.00516 -0.01151
H10 0.00510 0.00140 -0.00028
H11 -0.00136 -0.00107 -0.00165
H12 0.00491 0.00070 -0.01320
N1 0.00529 0.00121 -0.00591
N2 -0.00350 -0.00176 0.00167
N3 -0.00011 0.00220 -0.00237
N4 -0.00075 0.00583 0.00112
N5 -0.00048 0.00127 -0.00243
N6 0.00093 0.00185 -0.00280
O1 0.00560 0.00048 0.00126
O2 0.00213 0.00288 0.00031
O3 -0.00710 -0.04332 0.04109
O4 -0.00286 0.00223 -0.00102
O5 0.00098 -0.00012 -0.00389
O6 -0.00430 -0.00129 0.00080
O7 -0.00084 -0.00284 0.00264
O8 0.00350 0.00260 0.00297
O9 -0.00100 -0.00222 -0.00102
O10 -0.00061 -0.00011 0.00059
O11 -0.00157 0.00115 0.00081
O12 -0.00119 0.00140 0.00111
O13 -0.00155 -0.00100 -0.00065
O14 -0.00040 0.00007 -0.00193
O15 -0.00255 -0.00460 0.00262
O16 0.00452 0.00125 -0.00362
O17 -0.00426 -0.00399 0.00117
O18 0.00527 -0.00091 0.00066
O19 0.00367 0.00276 -0.00248
O20 0.00091 -0.00108 -0.00136
O21 0.00308 -0.00045 0.00039
O22 -0.00072 -0.00147 0.00041
O23 -0.00149 -0.00015 0.00739
O24 -0.00120 -0.00027 0.00214
O25 0.00077 -0.01368 0.00392
O26 -0.00477 0.00940 -0.00158
O27 0.02027 -0.04475 -0.01541
O28 -0.00299 0.00401 0.00162
O29 0.00329 -0.01184 0.01249
O30 0.00399 0.00055 -0.00373
K1 0.00068 -0.00140 0.00060
Zn1 -0.00480 0.00295 0.00896
Zn2 -0.01815 0.13418 -0.03060
Zn3 0.00257 0.00402 0.00058
Zn4 0.01760 -0.01142 0.01221
Zn5 -0.02594 -0.01525 -0.00594
Zn6 0.00211 -0.01803 0.00552
Cs1 -0.00210 0.00061 -0.00019
Cs2 0.00036 0.00011 0.00228
Au1 -0.00220 0.00506 -0.00007
Au2 0.00216 -0.00269 0.00126
Au3 -0.00063 -0.00311 -0.00129

Zn2 moved by -0.00188 -0.00285 0.01461
H1 0.00047 0.00057 0.00168
H2 -0.00086 -0.00150 -0.00031
H3 0.00083 0.00162 0.00195
H4 0.00059 -0.00106 0.00144
H5 -0.00659 -0.00506 0.00854
H6 -0.00073 0.00113 -0.00335
H7 0.00034 -0.00105 0.00152
H8 0.00356 0.00082 -0.00102
H9 -0.00386 0.01090 -0.00002
H10 0.00649 0.00309 0.00066
H11 -0.00101 0.00261 -0.00197
H12 -0.00961 0.00392 0.01033
N1 -0.00517 0.00108 0.00493
N2 -0.00402 -0.00592 0.00493
N3 0.00062 0.00270 -0.00149
N4 -0.00290 0.00282 0.00181
N5 0.00042 0.00196 -0.00041
N6 -0.00018 0.00027 -0.00116
O1 -0.00004 -0.00116 0.00342
O2 0.00035 -0.00285 0.00311
O3 -0.03440 -0.06416 0.08112
O4 0.00734 -0.00056 0.00170
O5 -0.00451 0.00437 0.00003
O6 -0.00086 0.00162 0.00484
O7 0.00066 -0.00115 0.00231
O8 0.00319 0.00246 0.00244
O9 -0.00012 -0.00111 -0.00216
O10 -0.00116 -0.00088 -0.00189
O11 0.00158 -0.00205 -0.00196
O12 -0.00115 0.00211 0.00010
O13 -0.00171 -0.00097 -0.00237
O14 0.00007 0.00098 -0.00332
O15 0.00024 -0.00143 -0.00208
O16 0.00559 0.00298 -0.00698
O17 -0.00480 -0.00431 0.00140
O18 0.00575 0.00010 0.00027
O19 0.00402 0.00350 -0.00248
O20 0.00126 0.00329 -0.00382
O21 0.00233 -0.00064 -0.00190
O22 0.00100 -0.00054 -0.00015
O23 0.00317 -0.00076 -0.00422
O24 -0.00046 -0.00020 0.00154
O25 -0.00049 -0.00636 0.01680
O26 -0.00240 0.00148 0.00394
O27 -0.00122 -0.00617 0.01280
O28 -0.00385 0.00217 0.00115
O29 -0.02954 0.00360 0.12966
O30 0.00469 0.00539 0.00501
K1 -0.00008 -0.00052 0.00279
Zn1 -0.00335 -0.02259 0.01350
Zn2 0.06648 0.08282 -0.25701
Zn3 -0.00981 -0.00281 -0.00660
Zn4 0.00324 -0.00380 -0.00709
Zn5 0.00009 0.00454 -0.00885
Zn6 0.00432 -0.01751 -0.00302
Cs1 -0.00134 0.00085 0.00222
Cs2 0.00096 -0.00093 0.00684
Au1 0.00535 0.00102 -0.00342
Au2 0.00110 0.00163 -0.00445
Au3 0.00013 -0.00036 -0.00124

Zn2 moved by 0.00188 0.00285 -0.01461
H1 0.00146 0.00138 -0.00058
H2 0.00130 0.00073 0.00153
H3 -0.00333 -0.00262 -0.00066
H4 0.00036 0.00027 -0.00117
H5 0.00775 0.00513 -0.00759
H6 -0.00019 0.00003 0.00194
H7 -0.00251 -0.00029 -0.00107
H8 -0.00135 0.00023 0.00228
H9 0.00458 -0.01188 -0.00215
H10 -0.00642 -0.00377 -0.00165
H11 -0.00039 -0.00060 0.00115
H12 0.01250 -0.00528 -0.01072
N1 0.00456 0.00218 -0.00738
N2 -0.00166 0.00154 -0.00203
N3 0.00430 0.00462 -0.00580
N4 0.00185 -0.00343 0.00179
N5 -0.00061 -0.00010 -0.00411
N6 0.00123 0.00087 -0.00700
O1 0.00497 0.00225 -0.00140
O2 0.00178 -0.00064 -0.00455
O3 0.03928 0.06643 -0.08413
O4 -0.00906 0.00482 -0.00395
O5 0.00575 -0.00408 -0.00043
O6 -0.00037 -0.00042 -0.00216
O7 -0.00036 0.00192 0.00061
O8 0.00263 0.00033 0.00342
O9 -0.00099 -0.00177 0.00053
O10 -0.00070 0.00111 0.00286
O11 -0.00227 0.00067 0.00257
O12 -0.00217 0.00085 0.00225
O13 -0.00131 -0.00069 0.00002
O14 -0.00043 -0.00050 0.00036
O15 -0.00187 -0.00399 0.00341
O16 0.00303 -0.00009 -0.00029
O17 -0.00828 -0.00419 0.00212
O18 -0.00325 0.00133 0.00272
O19 0.00061 -0.00193 -0.00032
O20 0.00005 -0.00391 0.00188
O21 0.00313 -0.00027 0.00274
O22 -0.00263 0.00027 0.00059
O23 -0.00241 0.00098 0.00485
O24 -0.00163 0.00070 0.00500
O25 0.00210 0.00556 -0.01241
O26 0.00109 -0.00236 -0.00872
O27 -0.00082 0.00446 -0.01152
O28 0.00265 -0.00201 0.00257
O29 0.02596 -0.00127 -0.11985
O30 -0.00524 -0.00662 -0.00721
K1 0.00068 -0.00108 -0.00141
Zn1 0.00075 0.02235 -0.01092
Zn2 -0.06803 -0.08960 0.24852
Zn3 0.00923 0.00348 0.00880
Zn4 -0.00091 0.00330 0.00674
Zn5 -0.00262 -0.00498 0.01074
Zn6 -0.00613 0.02172 0.00638
Cs1 -0.00234 0.00106 -0.00254
Cs2 -0.00073 -0.00021 -0.00702
Au1 -0.00564 0.00123 0.00203
Au2 0.00252 -0.00394 0.00274
Au3 0.00055 0.00075 -0.00235

Zn3 moved by 0.01500 -0.00001 -0.00003
H1 0.00097 0.00106 0.00044
H2 -0.00049 -0.00129 0.00023
H3 -0.00024 0.00076 0.00039
H4 -0.00204 -0.00776 0.00012
H5 0.00144 -0.00092 0.00123
H6 -0.00067 0.00007 0.01034
H7 0.00059 -0.00076 -0.00010
H8 0.00216 0.00060 0.00018
H9 0.00126 -0.00011 -0.00085
H10 -0.00562 0.00175 -0.00045
H11 -0.00100 0.00143 -0.00051
H12 0.00402 0.00800 0.00544
N1 0.00052 0.00180 -0.00192
N2 -0.00378 -0.00530 0.00321
N3 -0.00105 0.00120 -0.00227
N4 -0.00601 -0.00863 0.00326
N5 0.00098 0.00158 -0.00165
N6 -0.00039 -0.01345 -0.02602
O1 0.00138 0.00594 0.00227
O2 0.00006 0.00044 0.00102
O3 -0.00222 -0.00250 0.00126
O4 0.00417 0.00674 -0.00210
O5 -0.00596 0.00008 0.00066
O6 0.04739 0.01054 0.02870
O7 0.00189 0.00652 -0.00484
O8 0.00383 0.00245 0.00332
O9 0.00230 0.00588 0.00325
O10 -0.00137 -0.00020 -0.00007
O11 -0.00062 -0.00051 0.00059
O12 -0.00191 0.00197 0.00028
O13 -0.00184 -0.00109 -0.00116
O14 -0.00393 0.00025 0.00864
O15 -0.00129 -0.00311 0.00091
O16 0.00578 0.00278 -0.00497
O17 -0.00406 -0.00203 0.00302
O18 0.00131 0.00275 0.00134
O19 0.00475 0.00079 -0.00231
O20 0.00100 0.00185 -0.00357
O21 0.00204 -0.00063 -0.00010
O22 0.00432 0.00088 0.00169
O23 -0.00029 0.00001 0.00089
O24 0.00787 0.01095 0.00684
O25 0.01734 0.00272 -0.01436
O26 -0.00057 -0.00413 -0.00288
O27 -0.01114 -0.00080 -0.00056
O28 -0.00126 -0.00010 0.00205
O29 -0.01050 -0.00269 -0.00457
O30 0.04495 -0.04147 0.00095
K1 0.00116 0.00035 0.00060
Zn1 0.01478 -0.00702 0.01632
Zn2 0.01925 0.00514 -0.00685
Zn3 -0.16206 0.04676 -0.00300
Zn4 0.01743 0.00902 -0.00266
Zn5 0.00968 -0.01439 -0.01452
Zn6 -0.00144 0.00369 0.00291
Cs1 -0.00121 -0.00031 -0.00098
Cs2 -0.00050 -0.00013 -0.00100
Au1 0.01482 -0.01513 -0.00703
Au2 0.00129 -0.00180 -0.00164
Au3 -0.00729 -0.01048 0.00063

Zn3 moved by -0.01500 0.00001 0.00003
H1 0.00095 0.00089 0.00064
H2 0.00094 0.00052 0.00099
H3 -0.00228 -0.00178 0.00092
H4 0.00302 0.00690 0.00013
H5 -0.00042 0.00063 -0.00003
H6 -0.00041 0.00107 -0.01191
H7 -0.00276 -0.00059 0.00056
H8 0.00005 0.00045 0.00107
H9 -0.00059 -0.00079 -0.00138
H10 0.00581 -0.00238 -0.00055
H11 -0.00040 0.00060 -0.00029
H12 -0.00099 -0.00922 -0.00623
N1 -0.00117 0.00146 -0.00048
N2 -0.00189 0.00092 -0.00031
N3 0.00595 0.00611 -0.00503
N4 0.00497 0.00809 0.00034
N5 -0.00120 0.00028 -0.00288
N6 0.00138 0.01455 0.01782
O1 0.00357 -0.00490 -0.00029
O2 0.00206 -0.00391 -0.00248
O3 0.00425 -0.00129 0.00116
O4 -0.00603 -0.00320 -0.00060
O5 0.00723 0.00021 -0.00107
O6 -0.05424 -0.01006 -0.02898
O7 -0.00159 -0.00581 0.00784
O8 0.00199 0.00034 0.00255
O9 -0.00342 -0.00876 -0.00488
O10 -0.00048 0.00041 0.00102
O11 -0.00005 -0.00089 0.00002
O12 -0.00141 0.00099 0.00207
O13 -0.00116 -0.00057 -0.00121
O14 0.00357 0.00022 -0.01153
O15 -0.00034 -0.00231 0.00041
O16 0.00284 0.00011 -0.00231
O17 -0.00902 -0.00646 0.00051
O18 0.00121 -0.00133 0.00164
O19 -0.00013 0.00079 -0.00048
O20 0.00032 -0.00244 0.00161
O21 0.00343 -0.00029 0.00093
O22 -0.00595 -0.00117 -0.00124
O23 0.00108 0.00020 -0.00028
O24 -0.01019 -0.01064 0.00028
O25 -0.01548 -0.00332 0.01740
O26 -0.00075 0.00327 -0.00188
O27 0.00936 -0.00136 0.00172
O28 0.00007 0.00027 0.00169
O29 0.00958 0.00523 0.00228
O30 -0.04375 0.03693 -0.00297
K1 -0.00057 -0.00195 0.00078
Zn1 -0.01720 0.00673 -0.01373
Zn2 -0.02041 -0.00508 0.00558
Zn3 0.16521 -0.04120 0.00911
Zn4 -0.01521 -0.00963 0.00237
Zn5 -0.01229 0.01361 0.01621
Zn6 -0.00036 0.00042 0.00042
Cs1 -0.00246 0.00222 0.00065
Cs2 0.00073 -0.00103 0.00086
Au1 -0.01535 0.01756 0.00568
Au2 0.00237 -0.00062 0.00001
Au3 0.00803 0.01100 -0.00423

Zn3 moved by -0.00569 0.01388 -0.00003
H1 0.00106 0.00118 0.00033
H2 0.00017 -0.00023 0.00034
H3 -0.00102 -0.00082 0.00017
H4 0.00067 0.00333 0.00941
H5 0.00022 0.00012 0.00022
H6 -0.00143 -0.00041 -0.00422
H7 -0.00083 -0.00132 0.00054
H8 0.00123 0.00069 0.00021
H9 0.00044 -0.00034 -0.00118
H10 0.00309 0.00034 -0.00246
H11 0.00059 0.00175 -0.00047
H12 0.01343 -0.00384 0.00138
N1 -0.00055 0.00181 -0.00143
N2 -0.00259 0.00288 -0.00064
N3 0.00115 0.00370 -0.00052
N4 -0.00002 0.00148 0.00101
N5 0.00218 0.00066 -0.00250
N6 -0.00520 -0.00871 -0.00728
O1 0.00236 -0.00605 0.00094
O2 0.00383 -0.00760 -0.00030
O3 0.00174 -0.00288 0.00205
O4 0.00364 0.07255 0.03664
O5 0.00381 0.00136 -0.00038
O6 -0.01782 0.00123 -0.00929
O7 -0.00008 -0.00092 0.00313
O8 0.00277 0.00061 0.00118
O9 0.00184 0.00520 -0.00292
O10 -0.00135 0.00080 0.00068
O11 -0.00032 -0.00089 0.00040
O12 -0.00059 0.00006 0.00188
O13 -0.00217 -0.00134 -0.00091
O14 0.00172 0.00183 -0.00088
O15 -0.00060 -0.00273 0.00090
O16 0.00322 -0.00010 -0.00247
O17 -0.00578 -0.00418 0.00140
O18 0.00133 0.00029 0.00181
O19 0.00192 0.00053 -0.00347
O20 0.00122 -0.00304 0.00290
O21 0.00121 -0.00032 -0.00006
O22 -0.00149 -0.00032 0.00031
O23 0.00052 0.00011 0.00040
O24 0.00118 0.00691 0.00281
O25 -0.00813 0.00746 0.00627
O26 -0.00318 -0.00110 -0.00215
O27 0.00318 0.00073 -0.00017
O28 -0.00092 -0.00019 0.00225
O29 -0.00376 0.01024 -0.00150
O30 -0.05481 0.06142 -0.00676
K1 0.00043 -0.00023 0.00102
Zn1 -0.01724 -0.00638 -0.01212
Zn2 -0.00305 -0.00350 -0.00078
Zn3 0.09849 -0.18258 -0.02476
Zn4 -0.00200 -0.00322 0.00212
Zn5 -0.01552 0.00554 0.02301
Zn6 0.00101 0.00339 0.00129
Cs1 -0.00212 0.00162 -0.00005
Cs2 0.00033 -0.00101 -0.00041
Au1 -0.01278 0.00750 0.00089
Au2 -0.00264 0.01563 -0.01261
Au3 0.00798 0.02130 -0.00519

Zn3 moved by 0.00569 -0.01388 0.00003
H1 0.00086 0.00078 0.00076
H2 0.00026 -0.00055 0.00085
H3 -0.00151 -0.00021 0.00115
H4 0.00035 -0.00387 -0.00895
H5 0.00079 -0.00040 0.00098
H6 0.00055 0.00155 0.00282
H7 -0.00134 -0.00003 -0.00010
H8 0.00101 0.00036 0.00103
H9 0.00023 -0.00057 -0.00104
H10 -0.00287 -0.00104 0.00141
H11 -0.00201 0.00027 -0.00034
H12 -0.01033 0.00236 -0.00230
N1 -0.00011 0.00146 -0.00096
N2 -0.00311 -0.00726 0.00357
N3 0.00378 0.00360 -0.00681
N4 -0.00103 -0.00211 0.00258
N5 -0.00240 0.00117 -0.00204
N6 0.00620 0.00963 -0.00110
O1 0.00259 0.00717 0.00102
O2 -0.00171 0.00409 -0.00114
O3 0.00030 -0.00090 0.00036
O4 -0.00449 -0.06260 -0.03607
O5 -0.00256 -0.00110 -0.00003
O6 0.01670 -0.00039 0.01197
O7 0.00038 0.00170 -0.00022
O8 0.00305 0.00219 0.00471
O9 -0.00293 -0.00795 0.00128
O10 -0.00051 -0.00057 0.00029
O11 -0.00035 -0.00052 0.00021
O12 -0.00273 0.00288 0.00047
O13 -0.00082 -0.00031 -0.00147
O14 -0.00209 -0.00134 -0.00196
O15 -0.00103 -0.00269 0.00042
O16 0.00542 0.00300 -0.00482
O17 -0.00730 -0.00432 0.00213
O18 0.00118 0.00117 0.00119
O19 0.00271 0.00104 0.00070
O20 0.00009 0.00243 -0.00490
O21 0.00426 -0.00059 0.00089
O22 -0.00014 0.00006 0.00014
O23 0.00027 0.00010 0.00019
O24 -0.00327 -0.00622 0.00375
O25 0.00931 -0.00827 -0.00187
O26 0.00186 0.00020 -0.00263
O27 -0.00496 -0.00292 0.00131
O28 -0.00030 0.00036 0.00150
O29 0.00289 -0.00767 -0.00071
O30 0.06048 -0.06960 0.00511
K1 0.00017 -0.00136 0.00037
Zn1 0.01485 0.00639 0.01460
Zn2 0.00159 0.00346 -0.00029
Zn3 -0.10675 0.18469 0.02353
Zn4 0.00440 0.00272 -0.00239
Zn5 0.01308 -0.00614 -0.02144
Zn6 -0.00281 0.00071 0.00204
Cs1 -0.00156 0.00028 -0.00028
Cs2 -0.00011 -0.00015 0.00027
Au1 0.01242 -0.00527 -0.00223
Au2 0.00626 -0.01768 0.01092
Au3 -0.00716 -0.02121 0.00162

Zn3 moved by -0.00188 -0.00285 0.01461
H1 0.00106 0.00064 0.00175
H2 -0.00022 -0.00108 0.00065
H3 -0.00117 -0.00018 -0.00065
H4 0.00349 0.01294 0.00031
H5 0.00057 0.00058 0.00046
H6 0.01079 0.00150 0.00326
H7 -0.00335 -0.00014 -0.00039
H8 0.00115 0.00054 0.00073
H9 -0.00007 -0.00034 0.00026
H10 0.00181 -0.00420 0.00562
H11 -0.00109 0.00056 -0.00120
H12 0.00556 0.00039 -0.00272
N1 -0.00253 0.00092 0.00266
N2 -0.00249 -0.00776 0.00344
N3 0.00554 0.00620 0.00066
N4 0.00303 -0.00523 0.00260
N5 0.00135 0.00136 -0.00249
N6 -0.00100 0.01633 0.03793
O1 0.00221 0.00180 0.00255
O2 0.00137 -0.00167 0.00186
O3 0.00403 0.00044 0.00055
O4 -0.00499 0.00478 0.01707
O5 0.00219 -0.00014 0.00285
O6 0.00161 0.00117 0.01814
O7 -0.00082 0.00266 -0.00062
O8 0.00099 0.00005 -0.00004
O9 -0.00208 -0.01127 -0.00851
O10 -0.00113 0.00018 0.00029
O11 0.00011 -0.00097 -0.00129
O12 -0.00228 0.00323 0.00171
O13 -0.00224 -0.00140 -0.00042
O14 0.00481 0.00279 -0.01922
O15 -0.00020 -0.00151 -0.00134
O16 0.00442 0.00264 -0.00546
O17 -0.00873 -0.00752 -0.00095
O18 -0.00052 0.00345 0.00201
O19 0.00218 -0.00115 -0.00294
O20 -0.00077 0.00269 -0.00243
O21 0.00191 -0.00060 -0.00025
O22 -0.00340 0.00169 -0.00284
O23 0.00195 0.00016 -0.00273
O24 -0.00673 -0.01511 -0.00150
O25 -0.00084 -0.00982 0.02915
O26 -0.00060 -0.00087 0.00006
O27 0.00242 -0.00367 0.00320
O28 -0.00107 0.00030 0.00072
O29 -0.00169 0.00001 0.00765
O30 0.00237 -0.00771 0.01170
K1 -0.00091 -0.00234 0.00180
Zn1 0.00736 -0.00016 0.00008
Zn2 -0.01818 -0.00555 -0.00967
Zn3 0.00537 0.00113 -0.07971
Zn4 0.00100 0.00244 -0.00877
Zn5 -0.01300 0.02234 -0.00030
Zn6 0.00035 0.00143 0.00031
Cs1 -0.00316 0.00221 0.00324
Cs2 0.00091 -0.00088 0.00455
Au1 0.00202 -0.00261 -0.00529
Au2 0.00079 -0.00113 -0.00659
Au3 0.00051 -0.00451 -0.00144

Zn3 moved by 0.00188 0.00285 -0.01461
H1 0.00086 0.00131 -0.00065
H2 0.00066 0.00032 0.00058
H3 -0.00135 -0.00085 0.00190
H4 -0.00256 -0.01350 -0.00013
H5 0.00044 -0.00088 0.00075
H6 -0.01193 -0.00037 -0.00466
H7 0.00114 -0.00120 0.00081
H8 0.00106 0.00051 0.00053
H9 0.00074 -0.00056 -0.00246
H10 -0.00138 0.00358 -0.00686
H11 -0.00031 0.00145 0.00039
H12 -0.00258 -0.00180 0.00176
N1 0.00186 0.00234 -0.00504
N2 -0.00315 0.00332 -0.00055
N3 -0.00069 0.00108 -0.00793
N4 -0.00420 0.00466 0.00100
N5 -0.00153 0.00051 -0.00207
N6 0.00186 -0.01514 -0.04542
O1 0.00272 -0.00072 -0.00055
O2 0.00076 -0.00180 -0.00335
O3 -0.00203 -0.00423 0.00183
O4 0.00320 -0.00079 -0.01958
O5 -0.00087 0.00039 -0.00321
O6 -0.00291 0.00001 -0.01522
O7 0.00117 -0.00189 0.00354
O8 0.00485 0.00274 0.00591
O9 0.00097 0.00826 0.00678
O10 -0.00073 0.00005 0.00069
O11 -0.00077 -0.00043 0.00189
O12 -0.00107 -0.00024 0.00068
O13 -0.00078 -0.00027 -0.00191
O14 -0.00513 -0.00228 0.01612
O15 -0.00142 -0.00390 0.00266
O16 0.00419 0.00025 -0.00181
O17 -0.00431 -0.00092 0.00448
O18 0.00308 -0.00204 0.00095
O19 0.00247 0.00276 0.00011
O20 0.00205 -0.00326 0.00049
O21 0.00354 -0.00031 0.00109
O22 0.00185 -0.00197 0.00330
O23 -0.00116 0.00005 0.00331
O24 0.00382 0.01507 0.00907
O25 0.00393 0.00972 -0.02791
O26 -0.00073 -0.00002 -0.00485
O27 -0.00426 0.00151 -0.00212
O28 -0.00013 -0.00013 0.00299
O29 0.00084 0.00256 -0.00988
O30 -0.00322 0.00678 -0.01413
K1 0.00149 0.00072 -0.00043
Zn1 -0.00991 0.00013 0.00212
Zn2 0.01701 0.00556 0.00874
Zn3 -0.00691 -0.00054 0.08396
Zn4 0.00139 -0.00292 0.00845
Zn5 0.01051 -0.02319 0.00227
Zn6 -0.00216 0.00267 0.00308
Cs1 -0.00053 -0.00029 -0.00355
Cs2 -0.00067 -0.00028 -0.00467
Au1 -0.00219 0.00479 0.00395
Au2 0.00284 -0.00133 0.00499
Au3 0.00025 0.00499 -0.00221

Zn4 moved by 0.01500 -0.00001 -0.00003
H1 0.00090 0.00185 0.00036
H2 0.00103 -0.00008 0.00112
H3 -0.00176 -0.00125 0.00221
H4 0.00083 0.00018 -0.00007
H5 -0.00021 -0.00045 0.00049
H6 0.00029 0.00176 -0.00983
H7 -0.00450 -0.00135 0.00271
H8 0.00071 0.00197 0.00183
H9 -0.00390 0.00050 0.00331
H10 0.00047 -0.00033 -0.00011
H11 0.00152 -0.00760 -0.00218
H12 0.00388 -0.00118 -0.00017
N1 -0.00468 0.00270 0.00181
N2 -0.00194 -0.00174 0.00047
N3 0.00517 0.00514 -0.00883
N4 0.00138 0.00562 0.00141
N5 -0.00003 -0.00225 -0.00173
N6 -0.00285 0.00411 0.00766
O1 0.00312 -0.00060 -0.00035
O2 -0.00034 -0.00543 -0.00085
O3 0.00127 0.00207 0.00142
O4 -0.00327 0.00053 -0.00148
O5 0.02674 -0.00149 -0.04850
O6 0.02902 0.01710 -0.01196
O7 -0.00030 -0.00382 0.00662
O8 0.00285 0.00132 0.00463
O9 -0.00130 -0.00484 -0.00361
O10 -0.00152 0.00232 0.00121
O11 0.00085 -0.00240 -0.00006
O12 -0.00271 0.00109 0.00143
O13 -0.00064 0.00048 -0.00228
O14 0.00265 0.00112 -0.00557
O15 0.00062 -0.00158 -0.00053
O16 0.00360 0.00109 -0.00281
O17 -0.00903 -0.00541 0.00239
O18 0.00189 -0.00140 0.00114
O19 -0.00012 0.00098 0.00198
O20 -0.00038 -0.00084 -0.00043
O21 0.00240 0.00000 0.00034
O22 -0.00279 -0.00111 -0.00008
O23 0.00190 -0.00019 -0.00535
O24 -0.00078 -0.00178 -0.00510
O25 -0.00622 0.00121 0.00254
O26 0.00986 -0.02848 -0.00041
O27 0.03213 -0.00990 0.03001
O28 0.00093 -0.00153 0.00249
O29 -0.00367 0.00532 -0.00068
O30 -0.00883 -0.00189 -0.00053
K1 -0.00118 -0.00007 0.00032
Zn1 0.01485 -0.00286 -0.00716
Zn2 0.00453 -0.01549 -0.00077
Zn3 0.01611 0.00363 0.00366
Zn4 -0.11722 0.02770 0.04049
Zn5 0.01421 0.00301 0.00419
Zn6 -0.00046 -0.00342 -0.00636
Cs1 -0.00189 0.00155 0.00004
Cs2 0.00077 -0.00102 0.00003
Au1 -0.00613 0.01486 0.00438
Au2 0.00122 -0.00071 -0.00262
Au3 0.00094 0.00331 -0.00226

Zn4 moved by -0.01500 0.00001 0.00003
H1 0.00103 0.00010 0.00074
H2 -0.00059 -0.00069 0.00009
H3 -0.00077 0.00023 -0.00092
H4 0.00011 -0.00096 0.00033
H5 0.00122 0.00016 0.00072
H6 -0.00115 -0.00053 0.00835
H7 0.00233 0.00001 -0.00236
H8 0.00154 -0.00091 -0.00058
H9 0.00458 -0.00144 -0.00554
H10 -0.00030 -0.00032 -0.00091
H11 -0.00300 0.00948 0.00140
H12 -0.00082 -0.00021 -0.00073
N1 0.00403 0.00055 -0.00421
N2 -0.00374 -0.00264 0.00243
N3 -0.00027 0.00217 0.00150
N4 -0.00246 -0.00618 0.00219
N5 -0.00015 0.00410 -0.00281
N6 0.00384 -0.00293 -0.01564
O1 0.00186 0.00171 0.00233
O2 0.00247 0.00196 -0.00058
O3 0.00076 -0.00587 0.00097
O4 0.00143 0.00375 -0.00078
O5 -0.02510 0.00163 0.04938
O6 -0.02839 -0.01368 0.01364
O7 0.00061 0.00456 -0.00365
O8 0.00298 0.00149 0.00126
O9 0.00017 0.00192 0.00193
O10 -0.00035 -0.00208 -0.00023
O11 -0.00152 0.00100 0.00066
O12 -0.00062 0.00186 0.00091
O13 -0.00236 -0.00213 -0.00007
O14 -0.00298 -0.00062 0.00254
O15 -0.00225 -0.00383 0.00185
O16 0.00503 0.00181 -0.00446
O17 -0.00403 -0.00307 0.00114
O18 0.00065 0.00283 0.00183
O19 0.00475 0.00061 -0.00476
O20 0.00167 0.00023 -0.00153
O21 0.00305 -0.00091 0.00049
O22 0.00118 0.00083 0.00053
O23 -0.00112 0.00040 0.00595
O24 -0.00126 0.00225 0.01151
O25 0.00746 -0.00204 0.00170
O26 -0.01186 0.02786 -0.00423
O27 -0.03589 0.00889 -0.03151
O28 -0.00216 0.00170 0.00122
O29 0.00274 -0.00277 -0.00157
O30 0.00828 0.00061 -0.00173
K1 0.00177 -0.00153 0.00104
Zn1 -0.01743 0.00285 0.00969
Zn2 -0.00584 0.01556 -0.00033
Zn3 -0.01653 -0.00284 -0.00142
Zn4 0.12008 -0.03191 -0.03846
Zn5 -0.01687 -0.00361 -0.00244
Zn6 -0.00142 0.00753 0.00978
Cs1 -0.00179 0.00036 -0.00036
Cs2 -0.00054 -0.00013 -0.00016
Au1 0.00579 -0.01259 -0.00573
Au2 0.00242 -0.00159 0.00093
Au3 -0.00029 -0.00292 -0.00134

Zn4 moved by -0.00569 0.01388 -0.00003
H1 0.00038 -0.00153 0.00234
H2 0.00011 0.00076 0.00070
H3 -0.00163 -0.00022 0.00072
H4 0.00099 -0.00048 0.00023
H5 -0.00059 -0.00013 -0.00008
H6 0.00147 0.00122 -0.00419
H7 -0.00368 -0.00080 0.00881
H8 0.00377 0.00020 0.00082
H9 0.00065 -0.00085 -0.00586
H10 0.00037 0.00002 -0.00097
H11 -0.00684 0.01432 -0.00100
H12 0.00057 0.00072 -0.00101
N1 0.00303 -0.00062 -0.00369
N2 -0.00263 -0.00368 0.00171
N3 0.00008 0.00285 0.00169
N4 0.00050 0.00336 0.00128
N5 -0.00055 0.00329 -0.00256
N6 0.00133 0.00120 -0.00458
O1 0.00739 -0.00569 0.00084
O2 0.00027 0.00024 -0.00069
O3 0.00441 -0.00968 0.00070
O4 -0.00169 -0.00038 -0.00103
O5 -0.00639 0.00576 0.02020
O6 0.01500 0.01259 -0.00930
O7 -0.00056 -0.00203 0.00355
O8 0.00338 0.00133 0.00142
O9 -0.00051 -0.00095 -0.00028
O10 -0.00041 -0.00132 0.00010
O11 -0.00131 0.00174 -0.00003
O12 -0.00155 0.00239 0.00148
O13 -0.00167 -0.00190 -0.00071
O14 -0.00033 0.00027 -0.00147
O15 -0.00169 -0.00274 0.00147
O16 0.00437 0.00178 -0.00390
O17 -0.00349 -0.00258 0.00041
O18 0.00188 -0.00049 0.00150
O19 0.00569 0.00210 -0.00611
O20 0.00100 0.00057 -0.00157
O21 0.00314 -0.00095 0.00050
O22 -0.00182 -0.00108 0.00044
O23 -0.00078 0.00066 0.00444
O24 -0.00193 0.00064 0.00323
O25 0.00215 -0.00209 0.00276
O26 -0.03543 0.11560 0.00653
O27 -0.02767 0.01299 -0.02926
O28 -0.00337 0.00162 -0.00339
O29 0.00212 -0.00183 -0.00215
O30 0.00252 0.00225 -0.00188
K1 0.00109 -0.00147 -0.00154
Zn1 -0.00993 -0.00121 0.00638
Zn2 -0.00857 0.01465 -0.00289
Zn3 0.00215 -0.00034 0.00396
Zn4 0.07231 -0.18172 -0.01265
Zn5 -0.01021 -0.00564 -0.00082
Zn6 -0.00992 0.01226 0.02444
Cs1 -0.00184 0.00113 0.00020
Cs2 0.00001 0.00010 0.00044
Au1 0.00007 0.01530 0.00280
Au2 0.00435 0.00017 -0.00028
Au3 0.00040 -0.00162 -0.00219

Zn4 moved by 0.00569 -0.01388 0.00003
H1 0.00155 0.00350 -0.00125
H2 0.00033 -0.00153 0.00051
H3 -0.00090 -0.00081 0.00060
H4 -0.00005 -0.00031 0.00005
H5 0.00161 -0.00016 0.00127
H6 -0.00239 -0.00007 0.00280
H7 0.00156 -0.00060 -0.00826
H8 -0.00154 0.00086 0.00043
H9 0.00001 -0.00006 0.00364
H10 -0.00019 -0.00066 -0.00005
H11 0.00555 -0.01299 0.00000
H12 0.00249 -0.00211 0.00011
N1 -0.00370 0.00389 0.00131
N2 -0.00306 -0.00067 0.00119
N3 0.00482 0.00445 -0.00902
N4 -0.00158 -0.00399 0.00232
N5 0.00035 -0.00148 -0.00197
N6 -0.00030 -0.00013 -0.00361
O1 -0.00246 0.00679 0.00115
O2 0.00185 -0.00375 -0.00073
O3 -0.00237 0.00587 0.00171
O4 -0.00016 0.00471 -0.00125
O5 0.00806 -0.00577 -0.02126
O6 -0.01584 -0.01141 0.01192
O7 0.00088 0.00282 -0.00064
O8 0.00244 0.00147 0.00446
O9 -0.00060 -0.00189 -0.00136
O10 -0.00145 0.00158 0.00087
O11 0.00065 -0.00315 0.00063
O12 -0.00178 0.00055 0.00086
O13 -0.00132 0.00026 -0.00167
O14 -0.00002 0.00023 -0.00148
O15 0.00007 -0.00267 -0.00015
O16 0.00425 0.00110 -0.00337
O17 -0.00959 -0.00590 0.00313
O18 0.00064 0.00194 0.00149
O19 -0.00107 -0.00052 0.00334
O20 0.00030 -0.00119 -0.00039
O21 0.00232 0.00005 0.00033
O22 0.00022 0.00081 0.00001
O23 0.00157 -0.00045 -0.00385
O24 -0.00014 -0.00011 0.00334
O25 -0.00089 0.00128 0.00147
O26 0.03710 -0.12828 -0.01342
O27 0.02450 -0.01505 0.02882
O28 0.00217 -0.00147 0.00715
O29 -0.00304 0.00442 -0.00010
O30 -0.00314 -0.00355 -0.00037
K1 -0.00051 -0.00011 0.00292
Zn1 0.00742 0.00108 -0.00399
Zn2 0.00712 -0.01459 0.00175
Zn3 -0.00275 0.00097 -0.00170
Zn4 -0.07253 0.19382 0.01702
Zn5 0.00765 0.00503 0.00268
Zn6 0.00816 -0.00827 -0.02126
Cs1 -0.00184 0.00077 -0.00052
Cs2 0.00021 -0.00125 -0.00058
Au1 -0.00022 -0.01281 -0.00414
Au2 -0.00073 -0.00250 -0.00141
Au3 0.00028 0.00206 -0.00143

Zn4 moved by -0.00188 -0.00285 0.01461
H1 0.00097 0.00027 0.00337
H2 0.00015 -0.00085 0.00084
H3 -0.00047 0.00019 -0.00173
H4 0.00078 0.00010 -0.00167
H5 0.00054 -0.00061 0.00098
H6 -0.00926 -0.00746 0.00481
H7 -0.00425 0.00143 0.01011
H8 0.00253 0.00210 0.00134
H9 0.00935 -0.00479 0.01083
H10 -0.00045 -0.00060 0.00033
H11 0.00068 -0.00834 -0.00410
H12 0.00030 -0.00142 0.00022
N1 -0.00549 -0.00017 0.00573
N2 -0.00541 -0.00424 0.00589
N3 0.00215 0.00382 0.00151
N4 -0.00250 -0.00644 0.00258
N5 -0.00187 0.00566 -0.00348
N6 0.00226 0.00688 0.00153
O1 0.00146 0.00175 0.00366
O2 -0.00024 -0.00476 0.00018
O3 0.00043 0.00105 0.00122
O4 0.00076 0.00266 0.00225
O5 -0.03640 0.01217 0.11762
O6 -0.01579 -0.00993 0.02310
O7 0.00130 0.00465 -0.00146
O8 0.00226 0.00070 0.00068
O9 -0.00121 -0.00640 -0.00207
O10 0.00048 -0.00383 -0.00152
O11 0.00072 -0.00066 -0.00227
O12 0.00088 0.00245 -0.00010
O13 -0.00279 -0.00233 0.00014
O14 -0.00241 -0.00101 -0.00218
O15 0.00099 -0.00005 -0.00302
O16 0.00550 0.00240 -0.00714
O17 -0.00646 -0.00430 0.00055
O18 0.00065 0.00251 0.00126
O19 0.00387 0.00002 -0.00382
O20 0.00345 0.00126 -0.00306
O21 0.00436 -0.00100 0.00023
O22 0.00134 0.00144 -0.00078
O23 0.00267 0.00033 -0.00668
O24 -0.00464 -0.00217 0.00096
O25 -0.00134 0.00150 0.00326
O26 0.00138 0.00617 0.00900
O27 0.01205 -0.00950 0.03680
O28 -0.00099 -0.00193 -0.00081
O29 0.00182 -0.00328 0.00490
O30 0.00273 -0.00107 0.00538
K1 0.00064 -0.00459 0.00683
Zn1 -0.02693 0.00698 -0.00161
Zn2 0.00478 -0.01081 -0.00841
Zn3 -0.00655 0.00115 -0.00863
Zn4 0.05163 0.02953 -0.19739
Zn5 0.00942 0.00443 -0.00144
Zn6 -0.00293 0.00830 0.00066
Cs1 -0.00171 0.00127 0.00241
Cs2 0.00018 -0.00039 0.00293
Au1 0.00359 -0.01009 -0.00636
Au2 0.00137 0.00031 -0.00294
Au3 -0.00036 -0.00043 -0.00139

Zn4 moved by 0.00188 0.00285 -0.01461
H1 0.00095 0.00169 -0.00229
H2 0.00029 0.00008 0.00038
H3 -0.00205 -0.00122 0.00299
H4 0.00016 -0.00088 0.00192
H5 0.00047 0.00032 0.00023
H6 0.00860 0.00888 -0.00628
H7 0.00180 -0.00270 -0.00922
H8 -0.00033 -0.00106 -0.00007
H9 -0.00906 0.00404 -0.01332
H10 0.00064 -0.00004 -0.00134
H11 -0.00197 0.01041 0.00325
H12 0.00276 0.00003 -0.00111
N1 0.00483 0.00344 -0.00814
N2 -0.00027 -0.00011 -0.00299
N3 0.00276 0.00350 -0.00882
N4 0.00141 0.00590 0.00102
N5 0.00168 -0.00380 -0.00106
N6 -0.00119 -0.00570 -0.00963
O1 0.00350 -0.00065 -0.00167
O2 0.00238 0.00128 -0.00163
O3 0.00160 -0.00484 0.00115
O4 -0.00259 0.00162 -0.00451
O5 0.03332 -0.01045 -0.10861
O6 0.01555 0.01193 -0.02059
O7 -0.00100 -0.00392 0.00439
O8 0.00356 0.00209 0.00519
O9 0.00009 0.00349 0.00042
O10 -0.00233 0.00405 0.00249
O11 -0.00138 -0.00075 0.00288
O12 -0.00419 0.00050 0.00245
O13 -0.00022 0.00068 -0.00249
O14 0.00203 0.00148 -0.00079
O15 -0.00261 -0.00537 0.00434
O16 0.00313 0.00048 -0.00014
O17 -0.00661 -0.00419 0.00298
O18 0.00189 -0.00110 0.00171
O19 0.00075 0.00157 0.00102
O20 -0.00215 -0.00188 0.00111
O21 0.00109 0.00009 0.00060
O22 -0.00296 -0.00173 0.00123
O23 -0.00187 -0.00013 0.00728
O24 0.00251 0.00265 0.00556
O25 0.00261 -0.00232 0.00096
O26 -0.00314 -0.00566 -0.01367
O27 -0.01584 0.00806 -0.03718
O28 -0.00021 0.00213 0.00455
O29 -0.00274 0.00582 -0.00713
O30 -0.00332 -0.00020 -0.00762
K1 -0.00005 0.00296 -0.00540
Zn1 0.02424 -0.00698 0.00396
Zn2 -0.00610 0.01079 0.00738
Zn3 0.00601 -0.00049 0.01089
Zn4 -0.04310 -0.03486 0.18898
Zn5 -0.01201 -0.00505 0.00331
Zn6 0.00114 -0.00424 0.00277
Cs1 -0.00197 0.00065 -0.00273
Cs2 0.00005 -0.00076 -0.00306
Au1 -0.00387 0.01230 0.00508
Au2 0.00226 -0.00263 0.00125
Au3 0.00105 0.00083 -0.00220

Zn5 moved by 0.01500 -0.00001 -0.00003
H1 0.00219 0.00061 -0.00080
H2 -0.00471 0.00444 -0.00062
H3 -0.00114 -0.00068 0.00075
H4 0.00033 -0.00014 0.00056
H5 0.00106 0.00160 0.00014
H6 0.00248 -0.00006 -0.00177
H7 -0.00073 -0.00016 0.00026
H8 0.00426 -0.00431 -0.00294
H9 0.01145 0.00515 -0.00837
H10 0.00285 -0.00488 -0.00086
H11 -0.00006 0.00143 0.00022
H12 0.00099 -0.00096 -0.00131
N1 0.00760 -0.00064 -0.00857
N2 -0.00307 -0.00132 0.00096
N3 0.02077 0.01598 0.01886
N4 0.00197 -0.00183 0.00167
N5 -0.00003 0.00199 -0.00209
N6 0.00036 0.00035 -0.00423
O1 0.00186 -0.00127 0.00061
O2 0.01841 -0.02970 -0.00760
O3 0.00167 -0.00677 0.00232
O4 -0.00155 0.00400 -0.00166
O5 0.00134 -0.00007 -0.00354
O6 -0.00868 0.00015 0.00165
O7 -0.00117 0.00084 0.00134
O8 -0.00217 -0.00429 -0.00566
O9 -0.00033 -0.00135 -0.00102
O10 -0.00076 -0.00047 0.00026
O11 -0.00289 0.00182 0.00186
O12 -0.00085 0.00140 0.00158
O13 -0.00183 -0.00140 -0.00141
O14 -0.00030 0.00025 -0.00145
O15 -0.00328 -0.00485 0.00388
O16 0.00435 0.00122 -0.00344
O17 -0.00733 -0.00779 -0.00006
O18 0.00116 0.00312 0.00311
O19 -0.00581 -0.00411 -0.00462
O20 0.00099 -0.00060 0.00050
O21 0.00274 -0.00064 0.00018
O22 -0.00253 0.00047 0.00011
O23 -0.00304 0.00079 0.00915
O24 -0.00174 0.00054 0.00322
O25 0.01723 -0.01530 0.00806
O26 -0.00494 0.00233 -0.00274
O27 0.03277 0.00258 -0.00634
O28 -0.00476 0.00244 0.00387
O29 0.00288 0.00116 -0.00226
O30 0.01487 -0.00218 -0.02004
K1 0.00104 -0.00133 0.00115
Zn1 -0.00784 -0.00217 0.00238
Zn2 -0.01219 0.02179 0.00368
Zn3 0.01077 -0.01063 -0.01164
Zn4 0.01679 -0.00350 0.01229
Zn5 -0.11223 0.02659 0.02435
Zn6 0.00834 0.00643 -0.00127
Cs1 -0.00348 0.00161 0.00005
Cs2 -0.00023 -0.00022 -0.00028
Au1 -0.00109 0.00156 -0.00038
Au2 0.00304 -0.00489 0.00396
Au3 0.00413 0.00591 -0.00600

Zn5 moved by -0.01500 0.00001 0.00003
H1 -0.00026 0.00134 0.00187
H2 0.00519 -0.00518 0.00185
H3 -0.00139 -0.00035 0.00053
H4 0.00062 -0.00065 -0.00031
H5 -0.00003 -0.00187 0.00106
H6 -0.00341 0.00125 0.00034
H7 -0.00145 -0.00117 0.00018
H8 -0.00214 0.00527 0.00421
H9 -0.01038 -0.00584 0.00610
H10 -0.00262 0.00434 -0.00010
H11 -0.00133 0.00059 -0.00102
H12 0.00206 -0.00044 0.00039
N1 -0.00819 0.00390 0.00612
N2 -0.00260 -0.00301 0.00192
N3 -0.01569 -0.00867 -0.02692
N4 -0.00300 0.00134 0.00191
N5 -0.00016 -0.00014 -0.00246
N6 0.00068 0.00079 -0.00393
O1 0.00308 0.00233 0.00136
O2 -0.01657 0.02565 0.00611
O3 0.00037 0.00300 0.00007
O4 -0.00030 0.00028 -0.00056
O5 -0.00005 0.00033 0.00312
O6 0.00743 0.00101 0.00101
O7 0.00147 -0.00014 0.00161
O8 0.00792 0.00707 0.01165
O9 -0.00079 -0.00154 -0.00062
O10 -0.00110 0.00070 0.00071
O11 0.00222 -0.00321 -0.00124
O12 -0.00247 0.00155 0.00078
O13 -0.00118 -0.00025 -0.00094
O14 -0.00006 0.00023 -0.00151
O15 0.00163 -0.00059 -0.00252
O16 0.00426 0.00166 -0.00383
O17 -0.00600 -0.00081 0.00351
O18 0.00135 -0.00174 -0.00014
O19 0.01043 0.00575 0.00204
O20 0.00032 -0.00003 -0.00243
O21 0.00272 -0.00027 0.00066
O22 0.00087 -0.00077 0.00032
O23 0.00380 -0.00058 -0.00845
O24 -0.00037 -0.00002 0.00331
O25 -0.01589 0.01506 -0.00385
O26 0.00361 -0.00317 -0.00208
O27 -0.03037 -0.00310 0.00797
O28 0.00363 -0.00222 -0.00013
O29 -0.00376 0.00140 0.00004
O30 -0.01517 0.00083 0.01800
K1 -0.00044 -0.00027 0.00022
Zn1 0.00521 0.00210 -0.00009
Zn2 0.01064 -0.02171 -0.00470
Zn3 -0.01120 0.01141 0.01400
Zn4 -0.01431 0.00299 -0.01244
Zn5 0.10515 -0.02924 -0.02279
Zn6 -0.01021 -0.00242 0.00466
Cs1 -0.00020 0.00030 -0.00037
Cs2 0.00045 -0.00094 0.00014
Au1 0.00078 0.00072 -0.00094
Au2 0.00055 0.00262 -0.00575
Au3 -0.00335 -0.00543 0.00240

Zn5 moved by -0.00569 0.01388 -0.00003
H1 0.00066 -0.00125 0.00301
H2 0.00265 0.00786 0.00644
H3 -0.00115 -0.00023 0.00037
H4 0.00093 -0.00136 -0.00028
H5 0.00168 -0.00091 0.00048
H6 -0.00232 0.00092 -0.00143
H7 -0.00101 -0.00070 0.00031
H8 -0.01384 0.00207 0.00864
H9 -0.00014 -0.00357 -0.00087
H10 -0.00480 0.00768 -0.00407
H11 -0.00046 0.00174 -0.00034
H12 -0.00006 0.00052 0.00059
N1 0.00018 0.00051 -0.00185
N2 -0.00242 -0.00345 0.00132
N3 -0.00107 -0.00009 -0.00162
N4 -0.00831 0.00780 0.00216
N5 0.00059 0.00143 -0.00225
N6 0.00062 0.00119 -0.00370
O1 0.00253 0.00023 0.00150
O2 -0.01886 0.07327 0.02541
O3 -0.00264 -0.00503 0.00261
O4 0.00108 -0.00324 -0.00024
O5 -0.00009 0.00078 0.00000
O6 0.00437 -0.00005 0.00004
O7 0.00142 -0.00350 0.00356
O8 0.00630 0.00186 0.00458
O9 -0.00050 -0.00183 -0.00072
O10 -0.00111 -0.00019 0.00025
O11 -0.00072 0.00122 -0.00014
O12 -0.00207 0.00211 0.00141
O13 -0.00188 -0.00110 -0.00112
O14 -0.00012 0.00009 -0.00167
O15 -0.00082 -0.00212 0.00054
O16 0.00433 0.00186 -0.00363
O17 -0.00694 0.00227 0.00115
O18 0.00299 -0.00745 -0.00205
O19 0.00336 0.00425 -0.00265
O20 0.00066 0.00040 -0.00155
O21 0.00229 -0.00058 0.00044
O22 0.00390 -0.00315 0.00152
O23 -0.00006 0.00092 0.00046
O24 -0.00123 0.00025 0.00289
O25 -0.02551 0.06395 -0.01100
O26 0.00079 -0.00041 -0.00211
O27 -0.00459 0.00890 0.00026
O28 0.00939 0.00026 -0.00290
O29 -0.00184 0.00115 -0.00659
O30 -0.00752 0.00824 0.00969
K1 0.00024 -0.00080 0.00046
Zn1 0.00017 -0.00254 0.00337
Zn2 0.02388 0.01492 0.00959
Zn3 -0.01742 0.00503 0.02626
Zn4 -0.00170 -0.00308 -0.00074
Zn5 0.06548 -0.19717 -0.04591
Zn6 -0.00493 0.00456 0.00113
Cs1 -0.00136 0.00097 0.00169
Cs2 0.00022 0.00050 -0.00113
Au1 0.00003 0.00302 -0.00008
Au2 -0.00400 0.01278 -0.01690
Au3 0.00072 -0.00165 -0.00459

Zn5 moved by 0.00569 -0.01388 0.00003
H1 0.00127 0.00324 -0.00195
H2 -0.00205 -0.00898 -0.00531
H3 -0.00137 -0.00079 0.00092
H4 0.00000 0.00057 0.00057
H5 -0.00068 0.00061 0.00073
H6 0.00138 0.00024 0.00000
H7 -0.00117 -0.00065 0.00013
H8 0.01621 -0.00108 -0.00748
H9 0.00073 0.00264 -0.00133
H10 0.00487 -0.00793 0.00317
H11 -0.00094 0.00027 -0.00047
H12 0.00315 -0.00191 -0.00147
N1 -0.00088 0.00276 -0.00051
N2 -0.00326 -0.00090 0.00157
N3 0.00620 0.00755 -0.00565
N4 0.00719 -0.00843 0.00144
N5 -0.00078 0.00042 -0.00229
N6 0.00040 -0.00007 -0.00443
O1 0.00243 0.00082 0.00047
O2 0.02340 -0.08501 -0.02915
O3 0.00462 0.00121 -0.00020
O4 -0.00291 0.00753 -0.00201
O5 0.00138 -0.00051 -0.00039
O6 -0.00555 0.00129 0.00262
O7 -0.00109 0.00429 -0.00062
O8 -0.00055 0.00085 0.00124
O9 -0.00061 -0.00105 -0.00093
O10 -0.00075 0.00042 0.00072
O11 0.00006 -0.00264 0.00075
O12 -0.00125 0.00085 0.00095
O13 -0.00113 -0.00056 -0.00124
O14 -0.00023 0.00040 -0.00131
O15 -0.00079 -0.00328 0.00077
O16 0.00429 0.00103 -0.00364
O17 -0.00622 -0.01079 0.00241
O18 -0.00043 0.00893 0.00505
O19 0.00120 -0.00269 -0.00011
O20 0.00066 -0.00102 -0.00038
O21 0.00316 -0.00033 0.00039
O22 -0.00547 0.00287 -0.00105
O23 0.00086 -0.00073 0.00010
O24 -0.00087 0.00026 0.00363
O25 0.02431 -0.05768 0.01502
O26 -0.00213 -0.00048 -0.00267
O27 0.00260 -0.01110 0.00093
O28 -0.01069 -0.00010 0.00669
O29 0.00088 0.00145 0.00429
O30 0.00713 -0.00967 -0.01240
K1 0.00035 -0.00080 0.00092
Zn1 -0.00274 0.00243 -0.00107
Zn2 -0.02486 -0.01481 -0.01051
Zn3 0.01667 -0.00440 -0.02363
Zn4 0.00397 0.00259 0.00043
Zn5 -0.06829 0.19790 0.05022
Zn6 0.00318 -0.00041 0.00222
Cs1 -0.00233 0.00096 -0.00202
Cs2 0.00002 -0.00165 0.00098
Au1 -0.00033 -0.00073 -0.00124
Au2 0.00771 -0.01534 0.01525
Au3 0.00002 0.00217 0.00094

Zn5 moved by -0.00188 -0.00285 0.01461
H1 0.00098 0.00178 0.00045
H2 -0.00264 0.00297 0.00023
H3 -0.00175 -0.00034 0.00334
H4 0.00086 -0.00059 0.00078
H5 0.00068 0.00007 -0.00029
H6 0.00003 0.00042 -0.00349
H7 -0.00158 -0.00024 0.00079
H8 0.00121 0.00303 -0.00066
H9 -0.01079 -0.00476 -0.00444
H10 0.00165 -0.00832 -0.00207
H11 -0.00224 0.00095 -0.00072
H12 0.00080 -0.00007 -0.00025
N1 -0.00540 0.00120 0.00691
N2 -0.00636 -0.00726 0.00768
N3 0.04490 0.02709 -0.01573
N4 -0.00034 -0.00130 0.00212
N5 -0.00130 0.00021 -0.00143
N6 0.00075 0.00328 0.00363
O1 0.00433 0.00556 -0.00016
O2 0.00181 0.00029 0.01014
O3 0.00121 -0.00272 0.00410
O4 -0.00088 0.00158 0.00102
O5 -0.00196 -0.00040 -0.00093
O6 0.00081 0.00094 0.00474
O7 -0.00013 0.00066 0.00268
O8 -0.00902 -0.00801 -0.00063
O9 -0.00090 -0.00328 -0.00283
O10 -0.00112 0.00014 -0.00074
O11 0.00065 -0.00184 -0.00160
O12 -0.00097 0.00167 -0.00159
O13 -0.00093 -0.00018 -0.00320
O14 0.00066 0.00093 -0.00512
O15 0.00080 -0.00010 -0.00374
O16 0.00699 0.00376 -0.00795
O17 -0.02396 -0.01540 0.01792
O18 0.00118 0.00124 0.00209
O19 -0.00760 -0.00417 0.01241
O20 0.00088 0.00306 -0.00671
O21 0.00365 -0.00047 -0.00063
O22 -0.00091 0.00040 0.00027
O23 0.00564 0.00002 -0.00363
O24 0.00126 -0.00226 -0.00252
O25 -0.00056 0.00060 0.02097
O26 0.00004 -0.00035 0.00120
O27 0.00367 -0.00085 0.01672
O28 -0.00161 -0.00146 0.00354
O29 -0.00179 -0.00345 0.00038
O30 -0.01887 0.00298 0.07876
K1 0.00011 -0.00139 0.00326
Zn1 0.00769 0.00641 0.01659
Zn2 -0.00197 0.00017 -0.01159
Zn3 -0.01396 0.01895 -0.00126
Zn4 0.00179 0.00046 -0.00463
Zn5 0.03164 -0.00724 -0.13468
Zn6 0.00179 0.00504 -0.00470
Cs1 -0.00302 0.00276 0.00397
Cs2 0.00049 -0.00079 0.00249
Au1 0.00144 -0.00062 -0.00187
Au2 0.00321 -0.00314 -0.00581
Au3 -0.01109 -0.01759 0.00645

Zn5 moved by 0.00188 0.00285 -0.01461
H1 0.00095 0.00014 0.00068
H2 0.00308 -0.00374 0.00106
H3 -0.00077 -0.00068 -0.00205
H4 0.00009 -0.00020 -0.00053
H5 0.00034 -0.00035 0.00150
H6 -0.00095 0.00076 0.00206
H7 -0.00061 -0.00110 -0.00035
H8 0.00092 -0.00199 0.00199
H9 0.01154 0.00385 0.00231
H10 -0.00153 0.00780 0.00115
H11 0.00083 0.00107 -0.00009
H12 0.00226 -0.00133 -0.00065
N1 0.00482 0.00202 -0.00944
N2 0.00070 0.00293 -0.00479
N3 -0.04041 -0.02001 0.00872
N4 -0.00073 0.00075 0.00147
N5 0.00110 0.00164 -0.00311
N6 0.00029 -0.00214 -0.01178
O1 0.00064 -0.00446 0.00211
O2 0.00022 -0.00319 -0.01145
O3 0.00083 -0.00104 -0.00172
O4 -0.00096 0.00271 -0.00324
O5 0.00322 0.00065 0.00055
O6 -0.00206 0.00027 -0.00204
O7 0.00044 0.00008 0.00025
O8 0.01495 0.01087 0.00648
O9 -0.00022 0.00040 0.00120
O10 -0.00074 0.00009 0.00171
O11 -0.00134 0.00048 0.00221
O12 -0.00236 0.00128 0.00394
O13 -0.00208 -0.00148 0.00085
O14 -0.00102 -0.00045 0.00216
O15 -0.00246 -0.00534 0.00512
O16 0.00162 -0.00089 0.00070
O17 0.01053 0.00691 -0.01568
O18 0.00133 0.00016 0.00087
O19 0.01232 0.00581 -0.01535
O20 0.00043 -0.00370 0.00478
O21 0.00181 -0.00044 0.00147
O22 -0.00072 -0.00069 0.00015
O23 -0.00496 0.00020 0.00427
O24 -0.00336 0.00276 0.00905
O25 0.00196 -0.00164 -0.01672
O26 -0.00133 -0.00053 -0.00597
O27 -0.00578 -0.00141 -0.01567
O28 0.00047 0.00165 0.00013
O29 0.00086 0.00598 -0.00257
O30 0.01582 -0.00367 -0.07299
K1 0.00049 -0.00021 -0.00190
Zn1 -0.01021 -0.00638 -0.01408
Zn2 0.00053 -0.00039 0.01042
Zn3 0.01336 -0.01809 0.00346
Zn4 0.00051 -0.00097 0.00427
Zn5 -0.03045 0.00590 0.12927
Zn6 -0.00362 -0.00097 0.00806
Cs1 -0.00065 -0.00088 -0.00431
Cs2 -0.00027 -0.00035 -0.00262
Au1 -0.00172 0.00287 0.00053
Au2 0.00042 0.00086 0.00400
Au3 0.01160 0.01783 -0.00981

Zn6 moved by 0.01500 -0.00001 -0.00003
H1 -0.00484 -0.01087 0.01519
H2 0.00289 0.00004 0.00151
H3 -0.00207 -0.00049 0.00115
H4 0.00082 -0.00056 -0.00020
H5 0.00354 -0.01550 -0.00167
H6 -0.00137 0.00134 0.00015
H7 -0.00135 -0.00086 0.00030
H8 0.02235 0.00023 0.00131
H9 0.00106 -0.00335 -0.00127
H10 0.00026 0.00115 -0.00020
H11 -0.00594 0.00378 0.00416
H12 0.00120 -0.00009 -0.00059
N1 0.00214 -0.00535 -0.00185
N2 -0.00286 -0.00194 0.00171
N3 0.02848 0.01344 -0.04455
N4 0.00576 -0.00239 0.00088
N5 -0.00071 0.00007 -0.00259
N6 0.00077 0.00081 -0.00402
O1 0.00404 -0.00061 0.00062
O2 -0.00962 -0.00030 0.00173
O3 0.01857 -0.02092 -0.00687
O4 -0.00116 0.00098 -0.00049
O5 -0.00053 0.00136 0.00117
O6 0.00104 0.00141 0.00001
O7 -0.00080 0.00042 0.00186
O8 0.00298 0.00144 0.01440
O9 -0.00088 -0.00148 -0.00065
O10 -0.00088 0.00035 0.00058
O11 -0.00034 0.00755 -0.00543
O12 -0.00213 0.00130 0.00075
O13 -0.00099 -0.00023 -0.00131
O14 -0.00017 0.00016 -0.00142
O15 -0.00039 0.00079 -0.00017
O16 0.00411 0.00131 -0.00368
O17 -0.02220 -0.00813 0.00822
O18 -0.00251 0.00299 0.00172
O19 0.03572 0.03375 0.00527
O20 0.00042 -0.00048 -0.00130
O21 0.00307 -0.00029 0.00060
O22 -0.00543 -0.00079 0.00058
O23 -0.00110 0.00223 0.00055
O24 -0.00090 0.00015 0.00331
O25 0.00078 -0.00251 0.00052
O26 0.02270 -0.01527 -0.05235
O27 -0.00425 0.00463 0.00107
O28 0.05633 -0.00900 0.03518
O29 -0.00039 0.00133 -0.00147
O30 -0.00172 -0.00122 -0.00190
K1 -0.00040 -0.00048 -0.00007
Zn1 0.00041 0.00003 0.00160
Zn2 -0.00329 -0.00423 0.00366
Zn3 -0.00080 0.00218 0.00272
Zn4 0.00168 -0.00993 -0.00405
Zn5 0.00798 -0.00086 0.00479
Zn6 -0.15264 0.03039 0.02361
Cs1 0.00116 0.00041 0.00009
Cs2 -0.00173 0.00119 0.00137
Au1 0.00101 0.00050 -0.00053
Au2 0.00284 -0.00006 -0.00143
Au3 0.00024 0.00054 -0.00227

Zn6 moved by -0.01500 0.00001 0.00003
H1 0.00673 0.01286 -0.01423
H2 -0.00244 -0.00083 -0.00032
H3 -0.00046 -0.00053 0.00015
H4 0.00012 -0.00022 0.00047
H5 -0.00254 0.01500 0.00280
H6 0.00045 -0.00019 -0.00157
H7 -0.00083 -0.00048 0.00014
H8 -0.02048 0.00096 -0.00044
H9 -0.00039 0.00246 -0.00095
H10 -0.00007 -0.00181 -0.00081
H11 0.00453 -0.00180 -0.00504
H12 0.00189 -0.00130 -0.00031
N1 -0.00281 0.00861 -0.00054
N2 -0.00284 -0.00242 0.00120
N3 -0.02330 -0.00586 0.03710
N4 -0.00684 0.00175 0.00273
N5 0.00051 0.00177 -0.00195
N6 0.00026 0.00032 -0.00410
O1 0.00095 0.00169 0.00137
O2 0.01177 -0.00318 -0.00315
O3 -0.01726 0.01754 0.00951
O4 -0.00068 0.00333 -0.00179
O5 0.00179 -0.00108 -0.00155
O6 -0.00229 -0.00016 0.00267
O7 0.00112 0.00038 0.00107
O8 0.00286 0.00135 -0.00853
O9 -0.00024 -0.00140 -0.00100
O10 -0.00098 -0.00012 0.00038
O11 -0.00032 -0.00897 0.00606
O12 -0.00119 0.00165 0.00159
O13 -0.00201 -0.00142 -0.00104
O14 -0.00018 0.00033 -0.00155
O15 -0.00124 -0.00620 0.00149
O16 0.00452 0.00157 -0.00360
O17 0.00921 -0.00029 -0.00475
O18 0.00503 -0.00152 0.00126
O19 -0.02882 -0.02943 -0.00880
O20 0.00089 -0.00014 -0.00067
O21 0.00240 -0.00062 0.00022
O22 0.00383 0.00053 -0.00013
O23 0.00189 -0.00203 0.00004
O24 -0.00118 0.00035 0.00320
O25 0.00046 0.00167 0.00371
O26 -0.02342 0.01456 0.04850
O27 0.00246 -0.00685 0.00004
O28 -0.06129 0.01023 -0.03507
O29 -0.00055 0.00123 -0.00076
O30 0.00112 -0.00008 -0.00036
K1 0.00099 -0.00112 0.00145
Zn1 -0.00294 -0.00007 0.00076
Zn2 0.00199 0.00434 -0.00477
Zn3 0.00027 -0.00151 -0.00044
Zn4 0.00072 0.00933 0.00378
Zn5 -0.01059 0.00028 -0.00294
Zn6 0.15229 -0.03097 -0.01619
Cs1 -0.00484 0.00150 -0.00041
Cs2 0.00197 -0.00233 -0.00147
Au1 -0.00129 0.00177 -0.00080
Au2 0.00081 -0.00226 -0.00027
Au3 0.00043 -0.00015 -0.00137

Zn6 moved by -0.00569 0.01388 -0.00003
H1 -0.00292 0.00733 -0.01100
H2 -0.00094 -0.00247 -0.00012
H3 -0.00010 -0.00014 -0.00055
H4 0.00009 -0.00034 -0.00011
H5 -0.00888 0.01073 0.00646
H6 -0.00030 0.00320 -0.00115
H7 -0.00095 -0.00036 -0.00006
H8 -0.01165 -0.00044 0.00224
H9 -0.00125 0.00348 -0.00080
H10 0.00156 0.00038 -0.00023
H11 0.00416 -0.00392 -0.00542
H12 0.00239 -0.00141 -0.00087
N1 -0.00421 0.00988 0.00037
N2 -0.00309 -0.00089 0.00095
N3 0.00835 0.00410 -0.02207
N4 -0.00499 0.00805 0.00148
N5 0.00004 0.00069 -0.00242
N6 0.00076 0.00104 -0.00429
O1 0.00159 0.00269 0.00352
O2 0.00603 0.00009 -0.00387
O3 -0.03938 0.11902 0.02342
O4 -0.00083 0.00313 -0.00147
O5 0.00164 -0.00130 -0.00096
O6 -0.00052 -0.00434 0.00031
O7 0.00040 -0.00357 0.00176
O8 0.00214 0.00540 0.00825
O9 -0.00085 -0.00169 -0.00083
O10 -0.00084 0.00028 0.00060
O11 0.00224 -0.00776 0.00330
O12 -0.00129 0.00110 0.00133
O13 -0.00165 -0.00074 -0.00017
O14 -0.00058 0.00013 -0.00140
O15 -0.00088 -0.00627 0.00126
O16 0.00423 0.00092 -0.00332
O17 -0.01096 -0.00887 0.00618
O18 0.00837 -0.00266 -0.00047
O19 0.01834 0.02034 0.00083
O20 0.00081 -0.00134 -0.00090
O21 0.00262 -0.00016 0.00044
O22 0.00232 -0.00117 -0.00001
O23 0.00215 -0.00280 -0.00159
O24 -0.00091 -0.00001 0.00332
O25 -0.00402 -0.00577 0.00303
O26 -0.02467 0.01725 0.05014
O27 0.00332 -0.01070 0.00036
O28 -0.02767 0.01048 -0.02124
O29 -0.00133 -0.00117 0.00192
O30 -0.00008 -0.00159 -0.00161
K1 0.00041 -0.00065 0.00058
Zn1 -0.00201 0.00207 0.00072
Zn2 0.00493 0.02352 -0.01581
Zn3 0.00146 0.00159 0.00054
Zn4 -0.00406 0.01155 0.00832
Zn5 -0.00074 0.00407 0.00367
Zn6 0.08398 -0.19818 -0.03479
Cs1 -0.00241 0.00006 -0.00143
Cs2 0.00196 -0.00081 0.00478
Au1 -0.00192 0.00280 -0.00087
Au2 0.00086 -0.00287 0.00093
Au3 -0.00030 -0.00096 -0.00116

Zn6 moved by 0.00569 -0.01388 0.00003
H1 0.00469 -0.00545 0.01195
H2 0.00138 0.00172 0.00133
H3 -0.00243 -0.00089 0.00185
H4 0.00085 -0.00045 0.00038
H5 0.01006 -0.01169 -0.00538
H6 -0.00061 -0.00201 -0.00029
H7 -0.00123 -0.00099 0.00051
H8 0.01379 0.00145 -0.00109
H9 0.00190 -0.00436 -0.00143
H10 -0.00138 -0.00103 -0.00079
H11 -0.00546 0.00596 0.00448
H12 0.00068 0.00003 -0.00003
N1 0.00356 -0.00663 -0.00278
N2 -0.00259 -0.00349 0.00195
N3 -0.00362 0.00313 0.01479
N4 0.00394 -0.00866 0.00212
N5 -0.00024 0.00117 -0.00213
N6 0.00028 0.00009 -0.00383
O1 0.00339 -0.00162 -0.00155
O2 -0.00390 -0.00358 0.00245
O3 0.04459 -0.13544 -0.02281
O4 -0.00102 0.00115 -0.00080
O5 -0.00036 0.00158 0.00055
O6 -0.00074 0.00554 0.00234
O7 -0.00009 0.00432 0.00118
O8 0.00373 -0.00258 -0.00241
O9 -0.00027 -0.00119 -0.00081
O10 -0.00102 -0.00005 0.00037
O11 -0.00290 0.00638 -0.00269
O12 -0.00203 0.00186 0.00103
O13 -0.00135 -0.00092 -0.00219
O14 0.00023 0.00035 -0.00158
O15 -0.00075 0.00086 0.00007
O16 0.00440 0.00197 -0.00395
O17 -0.00202 0.00040 -0.00265
O18 -0.00590 0.00411 0.00347
O19 -0.01345 -0.01893 -0.00359
O20 0.00050 0.00073 -0.00106
O21 0.00284 -0.00075 0.00039
O22 -0.00396 0.00089 0.00046
O23 -0.00137 0.00301 0.00221
O24 -0.00119 0.00052 0.00319
O25 0.00530 0.00497 0.00120
O26 0.02323 -0.01864 -0.05413
O27 -0.00506 0.00847 0.00076
O28 0.02556 -0.01047 0.02407
O29 0.00041 0.00374 -0.00419
O30 -0.00050 0.00032 -0.00065
K1 0.00018 -0.00095 0.00079
Zn1 -0.00055 -0.00214 0.00165
Zn2 -0.00628 -0.02374 0.01485
Zn3 -0.00197 -0.00093 0.00176
Zn4 0.00637 -0.01206 -0.00845
Zn5 -0.00192 -0.00473 -0.00183
Zn6 -0.08810 0.21672 0.04035
Cs1 -0.00127 0.00185 0.00111
Cs2 -0.00173 -0.00032 -0.00493
Au1 0.00161 -0.00051 -0.00047
Au2 0.00277 0.00056 -0.00262
Au3 0.00099 0.00137 -0.00244

Zn6 moved by -0.00188 -0.00285 0.01461
H1 0.00667 -0.00464 0.01136
H2 -0.00067 -0.00003 -0.00029
H3 -0.00252 -0.00077 0.00421
H4 0.00042 -0.00054 0.00140
H5 0.00167 0.00590 -0.00171
H6 -0.00014 0.00006 -0.00470
H7 -0.00045 -0.00063 0.00073
H8 0.01049 0.00324 -0.01225
H9 0.00096 -0.00163 -0.00410
H10 -0.00023 -0.00069 -0.00191
H11 -0.00392 0.00239 0.01793
H12 0.00107 -0.00160 0.00041
N1 0.00264 -0.00614 -0.00150
N2 -0.00593 -0.00284 0.00565
N3 -0.02631 -0.01711 0.00508
N4 -0.00004 -0.00015 0.00201
N5 -0.00259 -0.00105 -0.00112
N6 0.00001 0.00229 0.00200
O1 -0.00139 0.00301 -0.00148
O2 -0.00267 -0.00476 0.00851
O3 -0.00215 -0.01035 0.00829
O4 -0.00065 0.00350 -0.00186
O5 0.00298 -0.00241 -0.00469
O6 -0.00319 -0.00191 0.00482
O7 -0.00016 -0.00028 0.00337
O8 0.01098 0.00758 0.00216
O9 -0.00080 -0.00266 -0.00304
O10 -0.00086 0.00045 -0.00095
O11 -0.00257 0.00554 -0.00319
O12 -0.00031 0.00069 -0.00100
O13 -0.00040 0.00061 -0.00425
O14 0.00043 0.00068 -0.00416
O15 -0.00051 0.00039 -0.00087
O16 0.00585 0.00220 -0.00670
O17 0.00419 0.00152 0.00149
O18 0.00068 0.00054 0.00261
O19 -0.00664 -0.00849 0.00419
O20 0.00133 0.00061 -0.00317
O21 0.00436 -0.00020 -0.00108
O22 -0.00107 -0.00041 0.00061
O23 -0.00055 0.00209 0.00211
O24 -0.00107 -0.00100 -0.00084
O25 0.00146 0.00187 0.00578
O26 -0.03645 0.02284 0.11652
O27 0.00198 -0.00231 0.00596
O28 0.02695 -0.01348 0.04041
O29 0.00029 0.00286 -0.00234
O30 -0.00083 -0.00220 0.00099
K1 -0.00016 -0.00141 0.00467
Zn1 -0.00361 -0.00043 0.00355
Zn2 -0.00096 -0.00801 -0.00370
Zn3 0.00070 -0.00020 -0.00027
Zn4 -0.00571 0.02010 0.00094
Zn5 -0.00621 -0.00288 -0.00752
Zn6 0.03423 0.00334 -0.18920
Cs1 -0.00172 0.00167 0.00308
Cs2 0.00075 0.00377 0.00529
Au1 0.00119 -0.00092 -0.00168
Au2 -0.00067 -0.00031 -0.00452
Au3 0.00180 0.00269 -0.00200

Zn6 moved by 0.00188 0.00285 -0.01461
H1 -0.00506 0.00660 -0.01030
H2 0.00110 -0.00075 0.00150
H3 -0.00002 -0.00026 -0.00291
H4 0.00052 -0.00024 -0.00113
H5 -0.00063 -0.00614 0.00299
H6 -0.00078 0.00110 0.00326
H7 -0.00173 -0.00071 -0.00028
H8 -0.00824 -0.00224 0.01356
H9 -0.00028 0.00072 0.00188
H10 0.00042 0.00005 0.00089
H11 0.00229 -0.00016 -0.01800
H12 0.00199 0.00020 -0.00130
N1 -0.00332 0.00941 -0.00087
N2 0.00025 -0.00153 -0.00275
N3 0.03175 0.02496 -0.01178
N4 -0.00104 -0.00042 0.00158
N5 0.00240 0.00289 -0.00343
N6 0.00102 -0.00117 -0.01014
O1 0.00630 -0.00192 0.00345
O2 0.00480 0.00128 -0.00993
O3 0.00387 0.00810 -0.00604
O4 -0.00119 0.00079 -0.00041
O5 -0.00171 0.00269 0.00431
O6 0.00194 0.00314 -0.00212
O7 0.00047 0.00103 -0.00043
O8 -0.00536 -0.00498 0.00350
O9 -0.00031 -0.00022 0.00139
O10 -0.00100 -0.00022 0.00192
O11 0.00194 -0.00694 0.00377
O12 -0.00301 0.00226 0.00335
O13 -0.00260 -0.00226 0.00188
O14 -0.00079 -0.00020 0.00119
O15 -0.00112 -0.00580 0.00219
O16 0.00277 0.00069 -0.00058
O17 -0.01722 -0.01003 0.00187
O18 0.00187 0.00088 0.00036
O19 0.01175 0.01029 -0.00715
O20 -0.00002 -0.00122 0.00122
O21 0.00109 -0.00071 0.00191
O22 -0.00054 0.00012 -0.00016
O23 0.00135 -0.00188 -0.00154
O24 -0.00102 0.00151 0.00737
O25 -0.00020 -0.00271 -0.00154
O26 0.03145 -0.02044 -0.11281
O27 -0.00377 0.00014 -0.00482
O28 -0.03003 0.01409 -0.03773
O29 -0.00121 -0.00027 0.00010
O30 0.00023 0.00091 -0.00324
K1 0.00075 -0.00019 -0.00330
Zn1 0.00107 0.00037 -0.00120
Zn2 -0.00036 0.00799 0.00258
Zn3 -0.00122 0.00086 0.00254
Zn4 0.00801 -0.02059 -0.00121
Zn5 0.00360 0.00225 0.00937
Zn6 -0.03049 -0.00527 0.18451
Cs1 -0.00195 0.00024 -0.00339
Cs2 -0.00055 -0.00498 -0.00546
Au1 -0.00147 0.00317 0.00033
Au2 0.00429 -0.00200 0.00282
Au3 -0.00110 -0.00225 -0.00162

Cs1 moved by 0.01500 -0.00001 -0.00003
H1 0.00341 0.00212 0.00290
H2 -0.00085 -0.00020 -0.00023
H3 -0.00192 -0.00089 0.00350
H4 0.00104 0.00001 -0.00127
H5 0.00088 0.00023 0.00041
H6 -0.00026 0.00047 -0.00084
H7 -0.00176 -0.00009 0.00067
H8 -0.00017 0.00072 0.00296
H9 0.00033 -0.00033 -0.00031
H10 0.00000 -0.00064 -0.00046
H11 -0.00060 0.00082 -0.00033
H12 0.00208 -0.00069 -0.00021
N1 -0.00108 0.00891 -0.00157
N2 -0.00530 0.00075 0.00245
N3 0.00472 -0.00030 -0.01415
N4 -0.00596 0.00228 0.00199
N5 0.01584 0.00100 0.00219
N6 -0.00164 -0.00733 -0.00903
O1 0.00314 0.00077 -0.00071
O2 0.00273 -0.00225 -0.00105
O3 0.00040 -0.00224 0.00084
O4 -0.00146 0.00185 -0.00019
O5 0.00098 -0.00029 -0.00057
O6 -0.00058 0.00060 0.00170
O7 0.00085 0.00003 0.00135
O8 0.00531 0.00248 0.00572
O9 0.00560 -0.00293 -0.00658
O10 -0.00061 0.00229 0.00195
O11 0.00057 -0.00376 -0.00051
O12 -0.00026 -0.00039 0.00118
O13 0.00033 -0.00273 0.00190
O14 0.00189 0.00220 -0.00142
O15 -0.00141 -0.00522 0.00196
O16 0.00489 0.00115 -0.00352
O17 -0.00401 -0.00617 0.00149
O18 0.00439 -0.00015 0.00044
O19 0.00056 0.00087 0.00247
O20 0.00063 -0.00152 -0.00089
O21 -0.00256 -0.00016 0.00048
O22 0.00215 -0.00080 0.00012
O23 0.00067 -0.00139 -0.00043
O24 -0.00124 0.00249 0.00657
O25 0.00073 0.00018 0.00243
O26 -0.00100 -0.00033 -0.00270
O27 -0.00059 -0.00130 -0.00009
O28 -0.00161 -0.00016 -0.00067
O29 -0.00085 0.00101 -0.00191
O30 -0.00036 -0.00043 -0.00077
K1 0.00196 -0.00163 0.00059
Zn1 -0.00046 0.00112 0.00116
Zn2 -0.00091 0.00017 -0.00002
Zn3 0.00036 0.00028 -0.00015
Zn4 0.00112 -0.00029 -0.00002
Zn5 -0.00294 -0.00047 -0.00054
Zn6 0.00210 0.00267 0.00230
Cs1 -0.03596 0.01055 0.00244
Cs2 0.00529 -0.00325 0.00041
Au1 -0.00054 0.00153 -0.00055
Au2 0.00178 -0.00097 -0.00103
Au3 0.00009 -0.00023 -0.00184

Cs1 moved by -0.01500 0.00001 0.00003
H1 -0.00146 -0.00015 -0.00176
H2 0.00131 -0.00057 0.00142
H3 -0.00059 -0.00013 -0.00225
H4 -0.00011 -0.00080 0.00153
H5 0.00014 -0.00052 0.00079
H6 -0.00066 0.00070 -0.00060
H7 -0.00041 -0.00125 -0.00024
H8 0.00236 0.00033 -0.00170
H9 0.00034 -0.00058 -0.00190
H10 0.00018 0.00000 -0.00056
H11 -0.00080 0.00120 -0.00048
H12 0.00099 -0.00070 -0.00069
N1 0.00040 -0.00559 -0.00078
N2 -0.00044 -0.00518 0.00052
N3 0.00019 0.00772 0.00696
N4 0.00491 -0.00280 0.00159
N5 -0.01616 0.00081 -0.00696
N6 0.00265 0.00844 0.00091
O1 0.00181 0.00031 0.00270
O2 -0.00059 -0.00123 -0.00036
O3 0.00162 -0.00154 0.00155
O4 -0.00038 0.00244 -0.00208
O5 0.00029 0.00056 0.00018
O6 -0.00067 0.00061 0.00098
O7 -0.00055 0.00070 0.00159
O8 0.00027 0.00037 0.00023
O9 -0.00661 -0.00010 0.00469
O10 -0.00145 -0.00212 -0.00115
O11 -0.00114 0.00240 0.00114
O12 -0.00303 0.00336 0.00116
O13 -0.00357 0.00108 -0.00447
O14 -0.00222 -0.00170 -0.00156
O15 -0.00022 -0.00020 -0.00064
O16 0.00375 0.00167 -0.00376
O17 -0.00914 -0.00229 0.00208
O18 -0.00187 0.00152 0.00260
O19 0.00408 0.00069 -0.00527
O20 0.00069 0.00095 -0.00108
O21 0.00795 -0.00073 0.00041
O22 -0.00378 0.00051 0.00034
O23 0.00015 0.00159 0.00100
O24 -0.00086 -0.00198 -0.00006
O25 0.00054 -0.00101 0.00180
O26 -0.00032 -0.00055 -0.00208
O27 -0.00119 -0.00087 0.00121
O28 0.00046 0.00034 0.00442
O29 -0.00008 0.00156 -0.00033
O30 -0.00023 -0.00085 -0.00149
K1 -0.00137 0.00005 0.00078
Zn1 -0.00210 -0.00119 0.00119
Zn2 -0.00041 -0.00018 -0.00104
Zn3 -0.00088 0.00038 0.00243
Zn4 0.00122 -0.00024 -0.00025
Zn5 0.00034 -0.00017 0.00239
Zn6 -0.00390 0.00143 0.00106
Cs1 0.03283 -0.00849 -0.00232
Cs2 -0.00498 0.00199 -0.00053
Au1 0.00025 0.00074 -0.00077
Au2 0.00184 -0.00134 -0.00067
Au3 0.00061 0.00065 -0.00176

Cs1 moved by -0.00569 0.01388 -0.00003
H1 0.00075 -0.00070 0.00121
H2 0.00049 -0.00218 -0.00025
H3 -0.00123 -0.00052 -0.00077
H4 -0.00010 -0.00157 0.00156
H5 0.00150 -0.00018 0.00020
H6 -0.00059 0.00119 -0.00165
H7 -0.00031 -0.00067 0.00071
H8 0.00136 -0.00038 -0.00004
H9 0.00057 -0.00038 -0.00060
H10 -0.00057 0.00048 -0.00117
H11 -0.00076 0.00106 -0.00042
H12 0.00112 -0.00066 -0.00051
N1 0.00298 0.00517 -0.00358
N2 0.00302 0.00819 -0.00836
N3 -0.00430 0.00322 0.00409
N4 0.00588 0.00655 -0.00232
N5 -0.00495 -0.00865 -0.00152
N6 -0.00286 0.00624 0.00903
O1 0.00219 0.00078 0.00186
O2 0.00036 0.00015 -0.00061
O3 0.00057 -0.00149 0.00173
O4 -0.00032 0.00294 -0.00231
O5 -0.00061 -0.00012 -0.00017
O6 -0.00082 0.00034 0.00153
O7 -0.00150 -0.00298 0.00241
O8 0.00296 0.00272 0.00172
O9 -0.00528 0.00127 0.00309
O10 -0.00066 0.00456 0.00000
O11 -0.00056 -0.00108 0.00002
O12 -0.00445 0.00090 0.00420
O13 -0.00254 0.00474 -0.00453
O14 0.00048 0.00131 -0.00415
O15 -0.00175 -0.00459 0.00148
O16 0.00131 0.01285 -0.00459
O17 -0.00870 0.00110 0.00442
O18 -0.00015 0.00102 0.00211
O19 0.00506 0.00121 -0.00515
O20 0.00018 -0.00624 0.00189
O21 0.00410 0.00115 0.00007
O22 -0.00419 0.00028 0.00057
O23 -0.00195 -0.00116 0.00096
O24 0.00021 -0.00198 -0.00278
O25 0.00114 -0.00166 0.00210
O26 -0.00033 -0.00051 -0.00252
O27 -0.00122 -0.00120 0.00011
O28 0.00027 0.00169 0.00236
O29 -0.00036 0.00112 -0.00070
O30 0.00015 -0.00109 -0.00091
K1 0.00035 0.00079 0.00035
Zn1 -0.00035 0.00083 -0.00049
Zn2 -0.00048 0.00031 -0.00074
Zn3 -0.00166 0.00055 0.00270
Zn4 0.00174 0.00015 0.00026
Zn5 -0.00007 -0.00001 0.00333
Zn6 -0.00255 0.00072 0.00182
Cs1 0.01994 -0.03774 -0.00336
Cs2 -0.00505 0.00284 -0.00031
Au1 0.00027 0.00058 -0.00092
Au2 0.00198 -0.00146 -0.00058
Au3 0.00028 0.00025 -0.00183

Cs1 moved by 0.00569 -0.01388 0.00003
H1 0.00115 0.00264 -0.00013
H2 -0.00004 0.00142 0.00143
H3 -0.00130 -0.00052 0.00207
H4 0.00104 0.00079 -0.00131
H5 -0.00048 -0.00010 0.00100
H6 -0.00033 -0.00002 0.00022
H7 -0.00188 -0.00067 -0.00027
H8 0.00085 0.00144 0.00127
H9 0.00010 -0.00053 -0.00162
H10 0.00075 -0.00113 0.00016
H11 -0.00064 0.00096 -0.00039
H12 0.00196 -0.00073 -0.00038
N1 -0.00358 -0.00199 0.00118
N2 -0.00861 -0.01243 0.01113
N3 0.00913 0.00406 -0.01137
N4 -0.00707 -0.00711 0.00599
N5 0.00487 0.01044 -0.00301
N6 0.00400 -0.00509 -0.01733
O1 0.00278 0.00030 0.00010
O2 0.00177 -0.00363 -0.00080
O3 0.00145 -0.00230 0.00067
O4 -0.00152 0.00134 0.00004
O5 0.00189 0.00038 -0.00022
O6 -0.00043 0.00088 0.00115
O7 0.00182 0.00371 0.00051
O8 0.00282 0.00013 0.00419
O9 0.00430 -0.00430 -0.00495
O10 -0.00122 -0.00429 0.00095
O11 -0.00011 -0.00027 0.00060
O12 0.00107 0.00209 -0.00180
O13 -0.00061 -0.00639 0.00203
O14 -0.00078 -0.00105 0.00111
O15 0.00012 -0.00079 -0.00018
O16 0.00734 -0.00923 -0.00294
O17 -0.00454 -0.00939 -0.00063
O18 0.00273 0.00036 0.00090
O19 -0.00041 0.00036 0.00236
O20 0.00112 0.00560 -0.00384
O21 0.00132 -0.00205 0.00078
O22 0.00265 -0.00070 0.00000
O23 0.00272 0.00139 -0.00035
O24 -0.00234 0.00249 0.00932
O25 0.00013 0.00083 0.00212
O26 -0.00099 -0.00037 -0.00225
O27 -0.00056 -0.00097 0.00101
O28 -0.00146 -0.00152 0.00140
O29 -0.00057 0.00145 -0.00154
O30 -0.00075 -0.00018 -0.00134
K1 0.00023 -0.00240 0.00103
Zn1 -0.00219 -0.00086 0.00283
Zn2 -0.00084 -0.00031 -0.00031
Zn3 0.00114 0.00012 -0.00042
Zn4 0.00059 -0.00068 -0.00053
Zn5 -0.00253 -0.00063 -0.00147
Zn6 0.00074 0.00338 0.00151
Cs1 -0.02369 0.03910 0.00342
Cs2 0.00540 -0.00402 0.00019
Au1 -0.00056 0.00170 -0.00040
Au2 0.00164 -0.00085 -0.00112
Au3 0.00041 0.00016 -0.00177

Cs1 moved by -0.00188 -0.00285 0.01461
H1 0.00233 0.00290 -0.00073
H2 -0.00050 -0.00074 0.00573
H3 -0.00080 -0.00095 0.00363
H4 -0.00058 -0.00055 0.00244
H5 -0.00102 -0.00039 0.00155
H6 -0.00062 0.00016 0.00157
H7 -0.00079 -0.00024 0.00085
H8 0.00262 0.00118 0.00320
H9 0.00028 -0.00019 -0.00088
H10 0.00084 -0.00067 0.00040
H11 -0.00039 0.00077 -0.00004
H12 0.00165 -0.00062 -0.00002
N1 0.00122 0.00179 -0.00441
N2 -0.00277 -0.01055 0.00338
N3 -0.00401 0.00487 0.00281
N4 -0.00211 -0.01028 0.00487
N5 0.00785 0.00498 -0.00291
N6 0.00128 0.01071 0.00219
O1 0.00275 0.00080 -0.00103
O2 0.00071 -0.00137 -0.00592
O3 0.00173 -0.00104 -0.00026
O4 -0.00069 0.00281 -0.00378
O5 0.00080 0.00000 -0.00181
O6 -0.00047 0.00040 -0.00104
O7 0.00128 0.00487 -0.00039
O8 0.00343 0.00082 0.00200
O9 -0.00822 0.00010 0.00573
O10 -0.00029 -0.00126 0.00296
O11 -0.00071 -0.00089 0.00223
O12 -0.00160 0.00416 0.00054
O13 0.00094 -0.00355 0.00294
O14 -0.00127 -0.00173 -0.00094
O15 -0.00081 -0.00331 0.00251
O16 0.00546 -0.00429 -0.00148
O17 -0.00758 -0.00042 0.00369
O18 0.00004 0.00140 0.00283
O19 0.00375 0.00138 -0.00403
O20 0.00029 0.00315 -0.00201
O21 -0.00025 -0.00101 0.00097
O22 -0.00013 -0.00022 0.00150
O23 -0.00115 -0.00052 0.00184
O24 -0.00083 -0.00180 -0.00018
O25 0.00017 -0.00052 -0.00003
O26 -0.00076 -0.00058 -0.00421
O27 -0.00141 -0.00179 -0.00083
O28 -0.00209 -0.00088 0.00159
O29 -0.00056 0.00133 -0.00291
O30 -0.00006 -0.00075 -0.00352
K1 0.00047 -0.00129 -0.00022
Zn1 -0.00136 -0.00041 0.00395
Zn2 -0.00025 0.00009 0.00188
Zn3 -0.00089 0.00010 0.00435
Zn4 0.00126 0.00012 0.00245
Zn5 -0.00101 0.00172 0.00531
Zn6 -0.00092 0.00097 0.00454
Cs1 0.00301 0.00428 -0.03943
Cs2 0.00090 -0.00137 -0.00358
Au1 -0.00083 0.00181 0.00004
Au2 0.00245 -0.00317 0.00191
Au3 0.00019 -0.00030 -0.00175

Cs1 moved by 0.00188 0.00285 -0.01461
H1 -0.00041 -0.00093 0.00177
H2 0.00092 -0.00004 -0.00439
H3 -0.00175 -0.00008 -0.00233
H4 0.00152 -0.00024 -0.00218
H5 0.00202 0.00010 -0.00034
H6 -0.00030 0.00101 -0.00300
H7 -0.00140 -0.00110 -0.00040
H8 -0.00034 -0.00012 -0.00193
H9 0.00039 -0.00072 -0.00135
H10 -0.00065 0.00001 -0.00141
H11 -0.00101 0.00125 -0.00077
H12 0.00143 -0.00077 -0.00088
N1 -0.00186 0.00142 0.00200
N2 -0.00299 0.00623 -0.00040
N3 0.00883 0.00248 -0.01013
N4 0.00101 0.00955 -0.00120
N5 -0.00802 -0.00317 -0.00162
N6 -0.00021 -0.00965 -0.01026
O1 0.00222 0.00028 0.00299
O2 0.00141 -0.00214 0.00447
O3 0.00030 -0.00275 0.00267
O4 -0.00115 0.00149 0.00149
O5 0.00048 0.00027 0.00139
O6 -0.00078 0.00082 0.00371
O7 -0.00096 -0.00408 0.00329
O8 0.00238 0.00200 0.00391
O9 0.00741 -0.00325 -0.00766
O10 -0.00162 0.00151 -0.00202
O11 0.00004 -0.00049 -0.00160
O12 -0.00168 -0.00121 0.00176
O13 -0.00420 0.00194 -0.00549
O14 0.00095 0.00225 -0.00207
O15 -0.00082 -0.00209 -0.00118
O16 0.00319 0.00739 -0.00584
O17 -0.00559 -0.00793 -0.00005
O18 0.00242 -0.00009 0.00033
O19 0.00088 0.00019 0.00128
O20 0.00104 -0.00375 0.00003
O21 0.00569 0.00011 -0.00012
O22 -0.00147 -0.00016 -0.00094
O23 0.00194 0.00074 -0.00122
O24 -0.00128 0.00230 0.00663
O25 0.00109 -0.00031 0.00425
O26 -0.00056 -0.00030 -0.00056
O27 -0.00037 -0.00039 0.00196
O28 0.00089 0.00104 0.00221
O29 -0.00037 0.00124 0.00066
O30 -0.00054 -0.00054 0.00125
K1 0.00013 -0.00031 0.00161
Zn1 -0.00119 0.00036 -0.00157
Zn2 -0.00107 -0.00009 -0.00293
Zn3 0.00036 0.00056 -0.00205
Zn4 0.00108 -0.00065 -0.00270
Zn5 -0.00161 -0.00232 -0.00343
Zn6 -0.00088 0.00313 -0.00119
Cs1 -0.00648 -0.00222 0.03896
Cs2 -0.00069 0.00023 0.00342
Au1 0.00054 0.00046 -0.00136
Au2 0.00118 0.00084 -0.00358
Au3 0.00050 0.00072 -0.00185

Cs2 moved by 0.01500 -0.00001 -0.00003
H1 0.00029 -0.00185 0.00211
H2 0.00052 -0.00065 0.00040
H3 -0.00093 -0.00040 -0.00037
H4 0.00004 -0.00102 0.00098
H5 0.00245 0.00017 0.00308
H6 -0.00040 0.00088 -0.00126
H7 -0.00037 -0.00093 0.00001
H8 0.00143 -0.00043 -0.00011
H9 0.00048 -0.00081 0.00022
H10 0.00016 0.00034 -0.00195
H11 -0.00069 0.00113 -0.00036
H12 0.00107 -0.00067 -0.00069
N1 0.00238 -0.01125 0.00212
N2 -0.00484 -0.00514 0.00188
N3 0.00631 0.00663 -0.00077
N4 0.01387 0.00004 -0.00130
N5 0.00157 0.00900 -0.00568
N6 0.00039 0.00124 0.00456
O1 0.00210 0.00046 0.00156
O2 0.00071 -0.00117 -0.00042
O3 0.00246 -0.00218 0.00225
O4 -0.00044 0.00258 -0.00168
O5 -0.00004 0.00026 0.00020
O6 -0.00100 0.00051 0.00146
O7 -0.00304 -0.00233 0.00225
O8 0.00191 0.00029 0.00125
O9 0.00036 -0.00161 -0.00138
O10 -0.00101 -0.00298 0.00236
O11 -0.00215 0.00510 -0.00040
O12 -0.00086 0.00151 0.00071
O13 -0.00298 -0.00369 -0.00038
O14 0.00014 0.00097 -0.00447
O15 0.00812 -0.00523 -0.00247
O16 0.00549 0.00308 -0.00385
O17 -0.00887 -0.00584 0.00157
O18 -0.00465 0.00349 0.00113
O19 0.00208 0.00033 -0.00247
O20 0.00139 0.00020 -0.00302
O21 0.00369 0.00021 -0.00129
O22 -0.00285 -0.00028 0.00036
O23 0.00262 0.00071 -0.00072
O24 -0.00052 -0.00081 -0.00045
O25 0.00130 -0.00090 0.00291
O26 -0.00044 -0.00069 -0.00251
O27 -0.00073 -0.00075 -0.00037
O28 0.00123 0.00060 0.00048
O29 -0.00013 0.00137 -0.00049
O30 0.00011 -0.00086 -0.00096
K1 0.00128 -0.00014 0.00022
Zn1 -0.00167 -0.00055 -0.00020
Zn2 -0.00151 -0.00060 0.00010
Zn3 -0.00087 0.00032 0.00187
Zn4 0.00182 -0.00011 0.00005
Zn5 -0.00164 -0.00034 0.00127
Zn6 -0.00276 0.00326 0.00232
Cs1 0.00325 -0.00254 0.00061
Cs2 -0.02813 0.01208 0.00316
Au1 0.00014 0.00081 -0.00075
Au2 0.00186 -0.00124 -0.00084
Au3 0.00046 0.00042 -0.00181

Cs2 moved by -0.01500 0.00001 0.00003
H1 0.00164 0.00377 -0.00101
H2 -0.00007 -0.00010 0.00083
H3 -0.00160 -0.00063 0.00166
H4 0.00090 0.00024 -0.00072
H5 -0.00147 -0.00045 -0.00184
H6 -0.00052 0.00029 -0.00015
H7 -0.00181 -0.00042 0.00043
H8 0.00082 0.00149 0.00136
H9 0.00018 -0.00010 -0.00243
H10 0.00005 -0.00100 0.00095
H11 -0.00072 0.00089 -0.00045
H12 0.00200 -0.00073 -0.00021
N1 -0.00303 0.01437 -0.00445
N2 -0.00090 0.00084 0.00106
N3 -0.00142 0.00067 -0.00653
N4 -0.01509 -0.00067 0.00497
N5 -0.00189 -0.00707 0.00111
N6 0.00067 -0.00006 -0.01279
O1 0.00287 0.00062 0.00041
O2 0.00141 -0.00233 -0.00103
O3 -0.00043 -0.00162 0.00024
O4 -0.00140 0.00171 -0.00059
O5 0.00132 0.00001 -0.00060
O6 -0.00025 0.00070 0.00120
O7 0.00338 0.00313 0.00066
O8 0.00393 0.00254 0.00464
O9 -0.00154 -0.00129 -0.00030
O10 -0.00076 0.00318 -0.00142
O11 0.00146 -0.00648 0.00099
O12 -0.00243 0.00141 0.00163
O13 0.00001 0.00204 -0.00197
O14 -0.00059 -0.00051 0.00147
O15 -0.00930 -0.00053 0.00371
O16 0.00315 -0.00020 -0.00342
O17 -0.00418 -0.00263 0.00197
O18 0.00719 -0.00208 0.00181
O19 0.00255 0.00126 -0.00033
O20 -0.00009 -0.00082 0.00109
O21 0.00183 -0.00111 0.00207
O22 0.00098 -0.00003 0.00025
O23 -0.00178 -0.00053 0.00130
O24 -0.00157 0.00130 0.00699
O25 -0.00005 0.00007 0.00131
O26 -0.00089 -0.00018 -0.00226
O27 -0.00104 -0.00143 0.00149
O28 -0.00244 -0.00041 0.00328
O29 -0.00080 0.00120 -0.00175
O30 -0.00071 -0.00042 -0.00131
K1 -0.00069 -0.00148 0.00115
Zn1 -0.00090 0.00050 0.00257
Zn2 0.00019 0.00061 -0.00116
Zn3 0.00036 0.00034 0.00042
Zn4 0.00051 -0.00043 -0.00031
Zn5 -0.00097 -0.00028 0.00060
Zn6 0.00094 0.00081 0.00100
Cs1 -0.00702 0.00455 -0.00096
Cs2 0.02842 -0.01292 -0.00336
Au1 -0.00044 0.00146 -0.00058
Au2 0.00177 -0.00108 -0.00085
Au3 0.00023 -0.00001 -0.00179

Cs2 moved by -0.00569 0.01388 -0.00003
H1 0.00074 0.00710 -0.00087
H2 0.00001 -0.00054 0.00071
H3 -0.00106 -0.00041 0.00003
H4 0.00050 0.00007 -0.00044
H5 -0.00014 -0.00099 -0.00066
H6 -0.00051 0.00062 -0.00065
H7 -0.00122 -0.00090 0.00012
H8 -0.00106 0.00142 0.00252
H9 0.00004 0.00018 -0.00297
H10 0.00086 -0.00088 -0.00075
H11 -0.00057 0.00092 -0.00048
H12 0.00168 -0.00083 -0.00066
N1 -0.01040 0.02009 -0.00038
N2 -0.00856 0.00282 0.01180
N3 0.00578 0.00645 -0.00116
N4 -0.00521 -0.00186 0.00268
N5 0.00772 -0.00088 -0.00360
N6 -0.00137 -0.00496 -0.00628
O1 0.00229 0.00038 0.00135
O2 0.00215 -0.00197 -0.00170
O3 0.00009 0.00036 0.00053
O4 -0.00108 0.00207 -0.00066
O5 0.00147 0.00036 -0.00061
O6 -0.00059 0.00061 0.00136
O7 0.00178 0.00237 0.00144
O8 0.00183 0.00022 0.00121
O9 0.00001 0.00135 -0.00093
O10 -0.00294 0.00283 0.00038
O11 0.00352 -0.01036 0.00003
O12 0.00058 -0.00057 -0.00135
O13 -0.00321 -0.00153 -0.00040
O14 0.00053 0.00237 -0.00169
O15 -0.00788 -0.00197 0.00323
O16 0.00637 0.00510 -0.00463
O17 -0.00879 -0.00634 0.00143
O18 0.00282 0.00074 0.00165
O19 0.00141 0.00036 -0.00215
O20 0.00119 0.00296 0.00218
O21 0.00073 0.00297 -0.00219
O22 0.00046 0.00034 -0.00013
O23 0.00055 0.00060 -0.00179
O24 -0.00104 0.00178 0.00519
O25 -0.00004 -0.00021 0.00280
O26 -0.00072 -0.00059 -0.00314
O27 -0.00078 -0.00149 0.00184
O28 -0.00236 0.00157 0.00520
O29 -0.00044 0.00182 -0.00101
O30 -0.00072 -0.00087 -0.00188
K1 -0.00064 0.00026 0.00113
Zn1 -0.00244 -0.00136 0.00361
Zn2 -0.00084 -0.00065 -0.00136
Zn3 0.00039 0.00008 0.00058
Zn4 0.00052 0.00018 0.00002
Zn5 -0.00085 0.00092 0.00088
Zn6 0.00145 0.00198 0.00587
Cs1 -0.00627 0.00474 -0.00106
Cs2 0.02205 -0.03922 -0.01113
Au1 -0.00019 0.00115 -0.00068
Au2 0.00178 -0.00128 -0.00058
Au3 0.00060 0.00055 -0.00177

Cs2 moved by 0.00569 -0.01388 0.00003
H1 0.00117 -0.00511 0.00202
H2 0.00043 -0.00024 0.00051
H3 -0.00147 -0.00062 0.00126
H4 0.00044 -0.00086 0.00070
H5 0.00114 0.00072 0.00186
H6 -0.00041 0.00056 -0.00078
H7 -0.00096 -0.00044 0.00032
H8 0.00326 -0.00035 -0.00123
H9 0.00063 -0.00108 0.00079
H10 -0.00067 0.00025 -0.00028
H11 -0.00083 0.00110 -0.00033
H12 0.00140 -0.00056 -0.00024
N1 0.00992 -0.01698 -0.00200
N2 0.00286 -0.00718 -0.00909
N3 -0.00090 0.00085 -0.00614
N4 0.00420 0.00132 0.00091
N5 -0.00794 0.00268 -0.00094
N6 0.00241 0.00610 -0.00179
O1 0.00267 0.00070 0.00062
O2 -0.00001 -0.00150 0.00025
O3 0.00193 -0.00415 0.00189
O4 -0.00076 0.00222 -0.00162
O5 -0.00019 -0.00010 0.00021
O6 -0.00067 0.00060 0.00132
O7 -0.00150 -0.00165 0.00149
O8 0.00401 0.00261 0.00467
O9 -0.00118 -0.00422 -0.00079
O10 0.00109 -0.00259 0.00058
O11 -0.00422 0.00893 0.00053
O12 -0.00386 0.00349 0.00372
O13 0.00022 -0.00011 -0.00195
O14 -0.00089 -0.00187 -0.00131
O15 0.00672 -0.00376 -0.00193
O16 0.00221 -0.00250 -0.00280
O17 -0.00426 -0.00214 0.00211
O18 -0.00030 0.00069 0.00133
O19 0.00322 0.00123 -0.00066
O20 0.00010 -0.00366 -0.00421
O21 0.00481 -0.00382 0.00291
O22 -0.00211 -0.00063 0.00059
O23 0.00044 -0.00066 0.00250
O24 -0.00104 -0.00129 0.00131
O25 0.00130 -0.00064 0.00143
O26 -0.00061 -0.00028 -0.00164
O27 -0.00099 -0.00069 -0.00074
O28 0.00106 -0.00116 -0.00124
O29 -0.00049 0.00074 -0.00123
O30 0.00013 -0.00041 -0.00038
K1 0.00125 -0.00186 0.00023
Zn1 -0.00011 0.00132 -0.00126
Zn2 -0.00048 0.00067 0.00030
Zn3 -0.00091 0.00059 0.00171
Zn4 0.00183 -0.00071 -0.00027
Zn5 -0.00177 -0.00154 0.00100
Zn6 -0.00322 0.00207 -0.00250
Cs1 0.00247 -0.00281 0.00071
Cs2 -0.02244 0.03883 0.01118
Au1 -0.00010 0.00112 -0.00065
Au2 0.00184 -0.00105 -0.00110
Au3 0.00009 -0.00014 -0.00184

Cs2 moved by -0.00188 -0.00285 0.01461
H1 0.00136 0.00302 -0.00202
H2 0.00048 0.00034 0.00095
H3 -0.00193 -0.00086 0.00335
H4 0.00024 -0.00103 0.00210
H5 0.00299 0.00012 0.00235
H6 -0.00052 0.00022 0.00082
H7 -0.00109 -0.00050 0.00095
H8 -0.00082 0.00115 0.00215
H9 0.00045 -0.00079 -0.00079
H10 -0.00183 -0.00129 0.00146
H11 -0.00048 0.00091 0.00013
H12 0.00167 -0.00068 0.00044
N1 0.00635 0.00209 -0.01004
N2 -0.00521 0.01005 0.00148
N3 0.00182 0.00320 -0.00530
N4 -0.00673 -0.00233 0.00338
N5 -0.00982 -0.00581 0.00145
N6 0.00473 0.00653 0.00332
O1 0.00295 0.00053 -0.00115
O2 0.00183 -0.00183 -0.00243
O3 0.00206 -0.00192 0.00275
O4 -0.00091 0.00271 -0.00379
O5 0.00129 -0.00011 -0.00251
O6 -0.00062 0.00061 -0.00061
O7 0.00171 0.00284 0.00021
O8 0.00305 0.00125 0.00409
O9 -0.00219 -0.00431 -0.00078
O10 0.00190 0.00103 -0.00013
O11 -0.00201 -0.00022 0.00336
O12 -0.00008 -0.00200 0.00002
O13 0.00226 0.00308 -0.00364
O14 -0.00089 -0.00077 -0.00226
O15 -0.00331 -0.00377 0.00473
O16 0.00455 -0.00041 -0.00098
O17 -0.00637 -0.00338 0.00221
O18 0.00265 -0.00055 0.00127
O19 0.00178 0.00040 -0.00058
O20 -0.00026 0.00120 0.00973
O21 0.00363 -0.00421 0.00608
O22 -0.00165 -0.00009 0.00176
O23 -0.00186 -0.00151 0.00609
O24 -0.00115 -0.00139 -0.00065
O25 0.00200 0.00141 -0.00168
O26 -0.00033 -0.00135 -0.00475
O27 -0.00132 -0.00044 -0.00108
O28 -0.00108 0.00075 0.00467
O29 -0.00022 0.00192 -0.00453
O30 -0.00053 -0.00049 -0.00401
K1 0.00047 -0.00137 0.00012
Zn1 -0.00242 -0.00023 0.00685
Zn2 -0.00031 -0.00214 0.00601
Zn3 -0.00118 -0.00034 0.00547
Zn4 0.00127 0.00020 0.00292
Zn5 -0.00153 -0.00176 0.00316
Zn6 0.00039 0.00754 0.00735
Cs1 -0.00152 0.00080 -0.00358
Cs2 0.00426 -0.00571 -0.04455
Au1 -0.00056 0.00160 -0.00001
Au2 0.00212 -0.00212 0.00051
Au3 0.00040 0.00023 -0.00178

Cs2 moved by 0.00188 0.00285 -0.01461
H1 0.00058 -0.00107 0.00307
H2 -0.00005 -0.00111 0.00026
H3 -0.00059 -0.00017 -0.00207
H4 0.00070 0.00025 -0.00184
H5 -0.00193 -0.00039 -0.00114
H6 -0.00040 0.00095 -0.00226
H7 -0.00109 -0.00084 -0.00051
H8 0.00306 -0.00008 -0.00091
H9 0.00022 -0.00012 -0.00144
H10 0.00197 0.00063 -0.00246
H11 -0.00093 0.00111 -0.00093
H12 0.00140 -0.00071 -0.00134
N1 -0.00702 0.00127 0.00759
N2 -0.00053 -0.01457 0.00151
N3 0.00305 0.00408 -0.00207
N4 0.00560 0.00176 0.00024
N5 0.00972 0.00775 -0.00606
N6 -0.00380 -0.00545 -0.01143
O1 0.00201 0.00055 0.00313
O2 0.00030 -0.00166 0.00101
O3 0.00011 -0.00186 0.00005
O4 -0.00093 0.00158 0.00152
O5 -0.00002 0.00038 0.00211
O6 -0.00063 0.00060 0.00330
O7 -0.00139 -0.00208 0.00274
O8 0.00278 0.00157 0.00182
O9 0.00101 0.00150 -0.00102
O10 -0.00377 -0.00080 0.00104
O11 0.00134 -0.00122 -0.00274
O12 -0.00321 0.00497 0.00232
O13 -0.00528 -0.00475 0.00131
O14 0.00054 0.00130 -0.00077
O15 0.00165 -0.00166 -0.00338
O16 0.00410 0.00335 -0.00637
O17 -0.00668 -0.00509 0.00134
O18 -0.00012 0.00197 0.00172
O19 0.00284 0.00118 -0.00218
O20 0.00166 -0.00212 -0.01229
O21 0.00199 0.00361 -0.00562
O22 -0.00010 -0.00021 -0.00124
O23 0.00271 0.00161 -0.00543
O24 -0.00092 0.00189 0.00714
O25 -0.00071 -0.00222 0.00589
O26 -0.00099 0.00047 -0.00002
O27 -0.00047 -0.00171 0.00222
O28 -0.00017 -0.00048 -0.00082
O29 -0.00072 0.00065 0.00230
O30 -0.00006 -0.00079 0.00175
K1 0.00012 -0.00022 0.00127
Zn1 -0.00012 0.00015 -0.00452
Zn2 -0.00098 0.00212 -0.00703
Zn3 0.00064 0.00099 -0.00318
Zn4 0.00107 -0.00073 -0.00319
Zn5 -0.00108 0.00111 -0.00132
Zn6 -0.00219 -0.00336 -0.00399
Cs1 -0.00213 0.00109 0.00328
Cs2 -0.00424 0.00443 0.04500
Au1 0.00028 0.00067 -0.00131
Au2 0.00150 -0.00020 -0.00221
Au3 0.00030 0.00018 -0.00182

Au1 moved by 0.01500 -0.00001 -0.00003
H1 0.00092 0.00105 0.00025
H2 0.00024 -0.00008 0.00066
H3 0.00574 -0.00328 -0.00682
H4 0.00128 -0.00024 0.00189
H5 0.00024 -0.00009 0.00165
H6 0.00217 -0.00106 -0.00736
H7 -0.00141 -0.00015 0.00014
H8 0.00122 0.00061 0.00034
H9 0.00004 -0.00026 -0.00130
H10 0.00050 -0.00043 -0.00077
H11 0.00203 -0.00044 0.00046
H12 0.00450 -0.00102 -0.00116
N1 -0.00006 0.00164 -0.00176
N2 -0.00278 -0.00228 0.00102
N3 0.00214 0.00372 -0.00455
N4 -0.00003 0.00372 0.00122
N5 0.00342 0.00512 -0.00323
N6 0.00040 0.00087 -0.00169
O1 0.07771 -0.06681 -0.04005
O2 0.00177 -0.00115 -0.00203
O3 0.00371 -0.00649 0.00682
O4 0.00659 0.00067 0.00228
O5 0.00192 0.00095 -0.00193
O6 0.06131 -0.06401 -0.02770
O7 -0.00024 -0.00243 0.00450
O8 0.00313 0.00140 0.00332
O9 -0.00057 -0.00158 -0.00161
O10 -0.00084 -0.00142 0.00084
O11 -0.00036 -0.00070 0.00057
O12 -0.00156 0.00160 0.00146
O13 -0.00422 -0.00324 0.00359
O14 0.00020 0.00055 -0.00252
O15 -0.00086 -0.00283 0.00100
O16 0.00433 0.00142 -0.00342
O17 -0.00630 -0.00419 0.00198
O18 0.00203 -0.00052 0.00119
O19 0.00175 0.00136 -0.00097
O20 0.00063 -0.00042 -0.00080
O21 0.00061 -0.00097 0.00049
O22 -0.00151 -0.00081 0.00046
O23 0.00024 0.00009 0.00083
O24 -0.00072 -0.00074 0.00213
O25 -0.00212 -0.00015 0.00159
O26 -0.00302 0.00241 -0.00360
O27 0.00300 0.00369 0.00355
O28 -0.00076 0.00012 0.00212
O29 0.00559 0.00063 -0.00730
O30 0.00241 0.00294 -0.00337
K1 0.00068 -0.00129 0.00036
Zn1 -0.00175 0.00068 0.00077
Zn2 0.00977 0.00662 0.00760
Zn3 0.01490 -0.00718 0.00380
Zn4 -0.00472 -0.00259 0.00248
Zn5 -0.00226 -0.00051 0.00240
Zn6 0.00026 0.00062 0.00291
Cs1 -0.00224 0.00124 -0.00086
Cs2 0.00040 -0.00051 -0.00045
Au1 -0.18718 0.13652 0.05984
Au2 0.00607 0.00518 -0.00361
Au3 -0.00837 -0.00550 0.00238

Au1 moved by -0.01500 0.00001 0.00003
H1 0.00101 0.00091 0.00084
H2 0.00020 -0.00070 0.00055
H3 -0.00833 0.00254 0.00816
H4 -0.00028 -0.00055 -0.00157
H5 0.00077 -0.00018 -0.00047
H6 -0.00309 0.00211 0.00596
H7 -0.00077 -0.00120 0.00033
H8 0.00101 0.00044 0.00090
H9 0.00064 -0.00065 -0.00094
H10 -0.00033 -0.00022 -0.00025
H11 -0.00337 0.00242 -0.00120
H12 -0.00146 -0.00035 0.00029
N1 -0.00058 0.00162 -0.00064
N2 -0.00291 -0.00209 0.00189
N3 0.00273 0.00356 -0.00272
N4 -0.00109 -0.00435 0.00239
N5 -0.00358 -0.00320 -0.00130
N6 0.00063 0.00022 -0.00644
O1 -0.07512 0.07232 0.04453
O2 0.00038 -0.00231 0.00060
O3 -0.00175 0.00277 -0.00463
O4 -0.00804 0.00371 -0.00438
O5 -0.00062 -0.00064 0.00149
O6 -0.06188 0.06151 0.02884
O7 0.00056 0.00322 -0.00159
O8 0.00269 0.00140 0.00254
O9 -0.00054 -0.00127 -0.00004
O10 -0.00101 0.00161 0.00012
O11 -0.00031 -0.00070 0.00004
O12 -0.00176 0.00136 0.00089
O13 0.00119 0.00155 -0.00590
O14 -0.00056 -0.00006 -0.00045
O15 -0.00077 -0.00259 0.00033
O16 0.00429 0.00147 -0.00386
O17 -0.00675 -0.00428 0.00155
O18 0.00051 0.00196 0.00179
O19 0.00290 0.00022 -0.00185
O20 0.00069 -0.00018 -0.00116
O21 0.00482 0.00006 0.00034
O22 -0.00007 0.00054 -0.00001
O23 0.00054 0.00012 -0.00022
O24 -0.00136 0.00121 0.00443
O25 0.00341 -0.00066 0.00266
O26 0.00163 -0.00328 -0.00123
O27 -0.00475 -0.00589 -0.00244
O28 -0.00046 0.00005 0.00162
O29 -0.00686 0.00186 0.00530
O30 -0.00297 -0.00414 0.00111
K1 -0.00008 -0.00032 0.00102
Zn1 -0.00084 -0.00075 0.00161
Zn2 -0.01203 -0.00676 -0.00912
Zn3 -0.01532 0.00767 -0.00153
Zn4 0.00723 0.00202 -0.00278
Zn5 -0.00040 -0.00014 -0.00054
Zn6 -0.00205 0.00349 0.00044
Cs1 -0.00145 0.00067 0.00054
Cs2 -0.00017 -0.00064 0.00031
Au1 0.18877 -0.13508 -0.06185
Au2 -0.00205 -0.00709 0.00180
Au3 0.00909 0.00569 -0.00605

Au1 moved by -0.00569 0.01388 -0.00003
H1 0.00107 0.00111 0.00077
H2 0.00005 -0.00092 0.00018
H3 -0.00692 -0.00191 0.01310
H4 0.00012 -0.00091 -0.00053
H5 0.00105 -0.00038 -0.00041
H6 -0.00321 0.00055 0.01193
H7 -0.00052 -0.00075 -0.00018
H8 0.00132 0.00060 0.00049
H9 0.00134 -0.00023 0.00014
H10 -0.00053 -0.00069 -0.00020
H11 -0.00492 0.00432 -0.00213
H12 -0.00061 -0.00164 -0.00036
N1 -0.00080 0.00175 -0.00021
N2 -0.00367 -0.00113 0.00242
N3 0.00261 0.00341 -0.00200
N4 -0.00190 -0.00913 0.00227
N5 -0.00482 -0.00654 -0.00103
N6 0.00025 -0.00122 -0.00883
O1 -0.10881 0.15063 0.06924
O2 0.00092 -0.00097 -0.00060
O3 -0.00126 0.00100 -0.00220
O4 -0.00083 0.00323 -0.00061
O5 0.00064 0.00261 -0.00162
O6 -0.07518 0.12043 0.04847
O7 0.00107 0.00656 -0.00467
O8 0.00253 0.00144 0.00221
O9 -0.00011 -0.00035 0.00034
O10 -0.00145 0.00304 0.00026
O11 -0.00027 -0.00090 -0.00003
O12 -0.00154 0.00070 0.00026
O13 0.00252 0.00337 -0.00894
O14 -0.00075 0.00005 0.00040
O15 -0.00078 -0.00261 0.00016
O16 0.00455 0.00138 -0.00413
O17 -0.00661 -0.00440 0.00156
O18 -0.00018 0.00372 0.00199
O19 0.00329 -0.00053 -0.00214
O20 0.00076 -0.00064 -0.00106
O21 0.00557 0.00046 0.00022
O22 0.00110 0.00150 0.00001
O23 0.00061 0.00004 -0.00054
O24 -0.00132 0.00197 0.00627
O25 0.00421 -0.00021 0.00226
O26 0.00210 -0.00637 -0.00050
O27 -0.00210 0.00126 0.00234
O28 -0.00065 -0.00018 0.00196
O29 -0.00227 0.00327 0.00196
O30 -0.00025 -0.00681 0.00070
K1 -0.00016 0.00013 0.00124
Zn1 -0.00014 0.00008 0.00116
Zn2 -0.00312 -0.00579 -0.00421
Zn3 -0.02098 0.00329 -0.00527
Zn4 0.01601 0.01963 -0.00633
Zn5 -0.00056 0.00178 -0.00084
Zn6 -0.00193 0.00401 -0.00054
Cs1 -0.00132 0.00044 0.00072
Cs2 -0.00029 -0.00071 0.00046
Au1 0.19734 -0.31366 -0.11228
Au2 0.00428 -0.00249 -0.00105
Au3 0.00547 0.02433 -0.00204

Au1 moved by 0.00569 -0.01388 0.00003
H1 0.00086 0.00084 0.00032
H2 0.00040 0.00016 0.00104
H3 0.00414 0.00107 -0.01154
H4 0.00082 0.00013 0.00077
H5 -0.00005 0.00011 0.00160
H6 0.00251 0.00034 -0.01359
H7 -0.00167 -0.00064 0.00061
H8 0.00090 0.00045 0.00077
H9 -0.00069 -0.00068 -0.00236
H10 0.00072 0.00004 -0.00082
H11 0.00353 -0.00230 0.00136
H12 0.00366 0.00025 -0.00054
N1 0.00014 0.00151 -0.00218
N2 -0.00201 -0.00322 0.00048
N3 0.00229 0.00388 -0.00530
N4 0.00085 0.00857 0.00130
N5 0.00460 0.00837 -0.00350
N6 0.00081 0.00232 0.00071
O1 0.10559 -0.13981 -0.06117
O2 0.00121 -0.00251 -0.00086
O3 0.00322 -0.00480 0.00449
O4 -0.00094 0.00109 -0.00165
O5 0.00054 -0.00243 0.00137
O6 0.08039 -0.12862 -0.05091
O7 -0.00077 -0.00583 0.00765
O8 0.00329 0.00136 0.00366
O9 -0.00101 -0.00252 -0.00199
O10 -0.00040 -0.00281 0.00071
O11 -0.00039 -0.00051 0.00063
O12 -0.00178 0.00225 0.00209
O13 -0.00549 -0.00501 0.00652
O14 0.00038 0.00044 -0.00336
O15 -0.00084 -0.00280 0.00117
O16 0.00407 0.00150 -0.00315
O17 -0.00646 -0.00408 0.00198
O18 0.00270 -0.00230 0.00101
O19 0.00135 0.00211 -0.00066
O20 0.00055 0.00002 -0.00089
O21 -0.00010 -0.00136 0.00061
O22 -0.00272 -0.00178 0.00044
O23 0.00018 0.00017 0.00113
O24 -0.00070 -0.00154 0.00034
O25 -0.00295 -0.00061 0.00196
O26 -0.00344 0.00552 -0.00430
O27 0.00022 -0.00344 -0.00129
O28 -0.00055 0.00035 0.00177
O29 0.00136 -0.00073 -0.00419
O30 -0.00030 0.00558 -0.00298
K1 0.00075 -0.00173 0.00013
Zn1 -0.00240 -0.00015 0.00119
Zn2 0.00172 0.00574 0.00313
Zn3 0.02071 -0.00268 0.00757
Zn4 -0.01391 -0.02059 0.00613
Zn5 -0.00204 -0.00241 0.00270
Zn6 0.00012 0.00010 0.00387
Cs1 -0.00236 0.00148 -0.00103
Cs2 0.00053 -0.00044 -0.00059
Au1 -0.19583 0.31585 0.10978
Au2 -0.00055 0.00016 -0.00065
Au3 -0.00477 -0.02336 -0.00144

Au1 moved by -0.00188 -0.00285 0.01461
H1 0.00100 0.00093 0.00076
H2 0.00000 -0.00084 0.00049
H3 -0.01691 0.01884 0.00919
H4 0.00131 -0.00015 0.00011
H5 0.00120 -0.00007 0.00171
H6 -0.01253 0.02023 0.00806
H7 -0.00085 -0.00044 0.00025
H8 0.00103 0.00041 0.00078
H9 0.00063 -0.00035 -0.00077
H10 -0.00020 -0.00029 -0.00036
H11 -0.00411 0.00346 -0.00201
H12 0.00010 -0.00039 -0.00037
N1 -0.00057 0.00170 -0.00064
N2 -0.00304 -0.00215 0.00189
N3 0.00254 0.00352 -0.00297
N4 -0.00205 -0.00243 0.00386
N5 -0.00134 -0.00070 -0.00119
N6 0.00120 -0.00025 -0.00199
O1 -0.01881 0.00990 0.05192
O2 0.00093 -0.00213 0.00043
O3 0.00345 -0.00458 0.00539
O4 -0.00045 0.00276 -0.00084
O5 -0.00143 -0.00281 0.00216
O6 -0.01119 0.00970 0.04990
O7 0.00053 0.00148 -0.00022
O8 0.00279 0.00147 0.00265
O9 -0.00093 -0.00137 -0.00113
O10 -0.00086 0.00058 0.00012
O11 -0.00028 -0.00076 0.00005
O12 -0.00169 0.00127 0.00093
O13 -0.00050 -0.00041 -0.00256
O14 -0.00024 0.00046 -0.00192
O15 -0.00081 -0.00266 0.00035
O16 0.00433 0.00150 -0.00393
O17 -0.00664 -0.00431 0.00157
O18 0.00136 0.00127 0.00160
O19 0.00259 0.00063 -0.00171
O20 0.00063 -0.00020 -0.00114
O21 0.00341 -0.00022 0.00005
O22 0.00007 0.00028 -0.00025
O23 0.00052 0.00003 -0.00017
O24 -0.00072 -0.00031 0.00397
O25 0.00184 -0.00081 0.00238
O26 0.00185 -0.00332 -0.00024
O27 -0.00134 0.00134 0.00092
O28 -0.00053 0.00016 0.00172
O29 -0.00154 0.00242 -0.00020
O30 -0.00143 -0.00288 0.00058
K1 -0.00001 -0.00058 0.00107
Zn1 -0.00076 -0.00091 0.00138
Zn2 0.00021 0.00026 -0.00373
Zn3 -0.00532 0.00031 -0.00372
Zn4 0.00430 0.00174 -0.00343
Zn5 -0.00102 0.00002 -0.00001
Zn6 -0.00080 0.00183 0.00088
Cs1 -0.00176 0.00078 0.00046
Cs2 0.00006 -0.00061 0.00053
Au1 0.05686 -0.05436 -0.11746
Au2 0.00004 -0.00171 -0.00085
Au3 0.00583 0.00380 -0.00426

Au1 moved by 0.00188 0.00285 -0.01461
H1 0.00093 0.00103 0.00033
H2 0.00044 0.00008 0.00072
H3 0.01413 -0.01951 -0.00779
H4 -0.00038 -0.00061 0.00014
H5 -0.00019 -0.00023 -0.00060
H6 0.01167 -0.01929 -0.00954
H7 -0.00134 -0.00089 0.00024
H8 0.00119 0.00064 0.00047
H9 0.00006 -0.00055 -0.00144
H10 0.00038 -0.00036 -0.00066
H11 0.00277 -0.00149 0.00126
H12 0.00298 -0.00097 -0.00053
N1 -0.00007 0.00155 -0.00176
N2 -0.00263 -0.00224 0.00101
N3 0.00234 0.00378 -0.00429
N4 0.00100 0.00175 -0.00034
N5 0.00119 0.00262 -0.00336
N6 -0.00016 0.00140 -0.00603
O1 0.02274 -0.00742 -0.04978
O2 0.00121 -0.00136 -0.00187
O3 -0.00142 0.00077 -0.00294
O4 -0.00143 0.00157 -0.00147
O5 0.00271 0.00305 -0.00259
O6 0.01056 -0.00996 -0.04698
O7 -0.00020 -0.00069 0.00311
O8 0.00303 0.00132 0.00321
O9 -0.00019 -0.00154 -0.00051
O10 -0.00099 -0.00039 0.00085
O11 -0.00039 -0.00063 0.00056
O12 -0.00163 0.00169 0.00143
O13 -0.00254 -0.00128 0.00025
O14 -0.00010 0.00002 -0.00107
O15 -0.00082 -0.00275 0.00098
O16 0.00429 0.00139 -0.00334
O17 -0.00642 -0.00417 0.00195
O18 0.00114 0.00018 0.00138
O19 0.00206 0.00093 -0.00112
O20 0.00068 -0.00040 -0.00081
O21 0.00202 -0.00070 0.00079
O22 -0.00169 -0.00054 0.00071
O23 0.00027 0.00018 0.00078
O24 -0.00141 0.00083 0.00251
O25 -0.00052 0.00000 0.00183
O26 -0.00324 0.00243 -0.00459
O27 -0.00044 -0.00344 0.00026
O28 -0.00067 0.00001 0.00202
O29 0.00064 0.00012 -0.00211
O30 0.00088 0.00166 -0.00286
K1 0.00061 -0.00103 0.00031
Zn1 -0.00184 0.00084 0.00097
Zn2 -0.00163 -0.00030 0.00274
Zn3 0.00463 0.00034 0.00590
Zn4 -0.00180 -0.00224 0.00303
Zn5 -0.00164 -0.00064 0.00190
Zn6 -0.00101 0.00237 0.00251
Cs1 -0.00193 0.00114 -0.00079
Cs2 0.00017 -0.00054 -0.00067
Au1 -0.05649 0.05677 0.11587
Au2 0.00362 -0.00063 -0.00080
Au3 -0.00517 -0.00366 0.00069

Au2 moved by 0.01500 -0.00001 -0.00003
H1 0.00095 0.00092 0.00071
H2 0.00371 -0.00877 0.01591
H3 -0.00071 -0.00050 0.00050
H4 -0.00405 0.00928 -0.00056
H5 0.00087 -0.00009 0.00060
H6 -0.00045 0.00071 -0.00121
H7 -0.00107 -0.00064 0.00017
H8 -0.00325 0.00231 -0.00093
H9 0.00023 -0.00061 -0.00122
H10 -0.00004 -0.00009 -0.00080
H11 0.00096 0.00052 0.00044
H12 0.00210 -0.00287 0.00115
N1 -0.00061 0.00156 -0.00078
N2 -0.00286 -0.00233 0.00153
N3 0.00231 0.00343 -0.00325
N4 -0.00124 0.00159 0.00299
N5 0.00065 0.00090 -0.00227
N6 -0.00055 -0.00148 -0.00396
O1 0.00561 0.00015 -0.00086
O2 0.03519 -0.01421 0.02381
O3 0.00060 -0.00178 0.00132
O4 0.03754 -0.03484 0.02875
O5 0.00096 -0.00011 -0.00037
O6 -0.00041 0.00319 0.00245
O7 0.00020 -0.00051 0.00168
O8 0.00292 0.00138 0.00278
O9 0.00075 0.00059 -0.00330
O10 -0.00112 0.00022 0.00040
O11 -0.00027 -0.00064 0.00009
O12 -0.00155 0.00156 0.00122
O13 -0.00183 -0.00096 -0.00117
O14 0.00042 0.00107 -0.00216
O15 -0.00071 -0.00257 0.00042
O16 0.00432 0.00150 -0.00383
O17 -0.00651 -0.00448 0.00212
O18 0.00148 -0.00028 0.00148
O19 0.00186 0.00096 -0.00159
O20 0.00073 -0.00022 -0.00091
O21 0.00224 -0.00038 0.00021
O22 -0.00029 -0.00051 -0.00016
O23 0.00063 0.00022 0.00005
O24 -0.00042 0.00154 0.00304
O25 0.00029 -0.00094 0.00273
O26 0.00153 0.00142 -0.00116
O27 -0.00010 -0.00074 0.00131
O28 0.00276 0.00000 0.00130
O29 -0.00031 0.00213 -0.00162
O30 -0.00063 -0.00133 -0.00020
K1 0.00031 -0.00069 0.00115
Zn1 -0.00179 -0.00083 0.00087
Zn2 0.00032 0.00004 -0.00112
Zn3 -0.00078 -0.00458 -0.00090
Zn4 0.00056 0.00227 -0.00017
Zn5 -0.00003 -0.00619 0.00134
Zn6 0.00013 0.00142 -0.00092
Cs1 -0.00187 0.00113 0.00053
Cs2 0.00016 -0.00059 0.00024
Au1 0.00377 0.00525 -0.00108
Au2 -0.08870 0.05051 -0.06259
Au3 0.00505 -0.00299 -0.00419

Au2 moved by -0.01500 0.00001 0.00003
H1 0.00098 0.00104 0.00037
H2 -0.00304 0.00797 -0.01478
H3 -0.00182 -0.00054 0.00084
H4 0.00516 -0.00994 0.00082
H5 0.00016 -0.00019 0.00059
H6 -0.00047 0.00046 -0.00025
H7 -0.00111 -0.00071 0.00028
H8 0.00534 -0.00125 0.00219
H9 0.00043 -0.00031 -0.00101
H10 0.00022 -0.00057 -0.00023
H11 -0.00236 0.00147 -0.00123
H12 0.00087 0.00146 -0.00201
N1 -0.00005 0.00170 -0.00161
N2 -0.00282 -0.00204 0.00138
N3 0.00268 0.00393 -0.00411
N4 0.00015 -0.00212 0.00061
N5 -0.00089 0.00094 -0.00226
N6 0.00162 0.00267 -0.00414
O1 -0.00072 0.00096 0.00282
O2 -0.03248 0.01158 -0.02607
O3 0.00142 -0.00201 0.00111
O4 -0.03939 0.03771 -0.03027
O5 0.00033 0.00038 -0.00006
O6 -0.00089 -0.00197 0.00024
O7 0.00010 0.00124 0.00128
O8 0.00289 0.00140 0.00310
O9 -0.00191 -0.00352 0.00166
O10 -0.00073 0.00000 0.00056
O11 -0.00039 -0.00077 0.00051
O12 -0.00177 0.00140 0.00112
O13 -0.00116 -0.00068 -0.00122
O14 -0.00078 -0.00061 -0.00081
O15 -0.00091 -0.00285 0.00090
O16 0.00431 0.00139 -0.00346
O17 -0.00667 -0.00400 0.00140
O18 0.00103 0.00165 0.00146
O19 0.00274 0.00061 -0.00116
O20 0.00058 -0.00038 -0.00106
O21 0.00325 -0.00053 0.00063
O22 -0.00132 0.00023 0.00061
O23 0.00016 -0.00001 0.00055
O24 -0.00170 -0.00107 0.00346
O25 0.00098 0.00010 0.00149
O26 -0.00273 -0.00220 -0.00359
O27 -0.00162 -0.00140 -0.00013
O28 -0.00390 0.00017 0.00244
O29 -0.00050 0.00041 -0.00065
O30 0.00002 0.00000 -0.00202
K1 0.00028 -0.00092 0.00024
Zn1 -0.00078 0.00080 0.00150
Zn2 -0.00171 -0.00006 0.00005
Zn3 0.00030 0.00547 0.00329
Zn4 0.00175 -0.00273 -0.00009
Zn5 -0.00250 0.00540 0.00040
Zn6 -0.00189 0.00267 0.00415
Cs1 -0.00181 0.00078 -0.00083
Cs2 0.00007 -0.00056 -0.00038
Au1 -0.00435 -0.00330 -0.00011
Au2 0.09203 -0.05242 0.06079
Au3 -0.00471 0.00366 0.00074

Au2 moved by -0.00569 0.01388 -0.00003
H1 0.00090 0.00214 -0.00079
H2 -0.00288 -0.00435 -0.00402
H3 -0.00160 -0.00091 0.00105
H4 0.00828 -0.00459 -0.00377
H5 -0.00007 -0.00019 0.00092
H6 -0.00072 0.00022 0.00038
H7 -0.00093 -0.00063 0.00029
H8 0.00994 0.00064 -0.00360
H9 0.00050 0.00006 -0.00119
H10 0.00071 -0.00072 0.00007
H11 -0.00107 0.00054 0.00002
H12 -0.00616 0.00271 -0.00143
N1 0.00011 0.00242 -0.00218
N2 -0.00238 -0.00158 0.00062
N3 0.00106 0.00302 -0.00506
N4 0.00235 -0.00296 0.00251
N5 -0.00247 0.00105 -0.00218
N6 0.00317 0.00546 -0.00457
O1 0.00222 -0.00030 0.00054
O2 -0.02912 0.08556 -0.08310
O3 0.00123 -0.00105 0.00033
O4 -0.05067 0.10827 -0.08256
O5 0.00080 -0.00020 -0.00068
O6 -0.00234 0.00303 -0.00016
O7 -0.00012 0.00188 0.00054
O8 0.00307 0.00186 0.00357
O9 -0.00312 -0.00603 0.00286
O10 -0.00029 -0.00036 0.00072
O11 -0.00035 -0.00138 0.00112
O12 -0.00187 0.00140 0.00151
O13 -0.00072 -0.00036 -0.00131
O14 -0.00182 -0.00179 0.00025
O15 -0.00101 -0.00332 0.00136
O16 0.00405 0.00114 -0.00288
O17 -0.00517 -0.00468 0.00206
O18 0.00117 0.00442 0.00282
O19 0.00281 0.00061 -0.00077
O20 0.00057 -0.00063 -0.00084
O21 0.00424 -0.00053 0.00117
O22 -0.00178 0.00069 0.00083
O23 -0.00001 -0.00023 0.00096
O24 -0.00173 -0.00159 0.00340
O25 0.00037 0.00033 0.00002
O26 0.00019 -0.00053 -0.00350
O27 -0.00170 -0.00350 -0.00080
O28 -0.00628 -0.00007 0.00437
O29 0.00491 -0.00236 -0.00216
O30 0.00033 0.00009 -0.00377
K1 0.00031 -0.00106 -0.00007
Zn1 -0.00113 0.00221 0.00131
Zn2 -0.00284 0.00076 0.00228
Zn3 -0.00058 0.01861 0.00524
Zn4 0.00181 0.00028 0.00163
Zn5 -0.00524 0.01462 0.00084
Zn6 -0.00026 0.00099 0.00333
Cs1 -0.00166 0.00065 -0.00235
Cs2 0.00002 -0.00072 -0.00115
Au1 0.00397 0.00054 -0.00005
Au2 0.08341 -0.22143 0.16458
Au3 -0.00444 0.00189 0.00150

Au2 moved by 0.00569 -0.01388 0.00003
H1 0.00103 -0.00018 0.00187
H2 0.00329 0.00362 0.00512
H3 -0.00093 -0.00012 0.00024
H4 -0.00741 0.00372 0.00411
H5 0.00108 -0.00010 0.00028
H6 -0.00020 0.00094 -0.00180
H7 -0.00125 -0.00072 0.00016
H8 -0.00776 0.00044 0.00486
H9 0.00017 -0.00096 -0.00102
H10 -0.00052 0.00005 -0.00110
H11 -0.00034 0.00148 -0.00083
H12 0.00919 -0.00412 0.00057
N1 -0.00078 0.00083 -0.00020
N2 -0.00333 -0.00276 0.00229
N3 0.00388 0.00432 -0.00227
N4 -0.00351 0.00233 0.00110
N5 0.00227 0.00080 -0.00236
N6 -0.00212 -0.00432 -0.00358
O1 0.00275 0.00136 0.00142
O2 0.03059 -0.08624 0.07606
O3 0.00080 -0.00274 0.00207
O4 0.05129 -0.10960 0.08729
O5 0.00048 0.00047 0.00028
O6 0.00102 -0.00189 0.00283
O7 0.00044 -0.00110 0.00237
O8 0.00275 0.00093 0.00230
O9 0.00200 0.00317 -0.00450
O10 -0.00157 0.00058 0.00024
O11 -0.00032 -0.00002 -0.00052
O12 -0.00144 0.00153 0.00083
O13 -0.00228 -0.00129 -0.00105
O14 0.00146 0.00227 -0.00321
O15 -0.00061 -0.00209 -0.00004
O16 0.00458 0.00174 -0.00441
O17 -0.00795 -0.00380 0.00146
O18 0.00137 -0.00300 0.00018
O19 0.00182 0.00097 -0.00200
O20 0.00074 0.00001 -0.00112
O21 0.00123 -0.00038 -0.00034
O22 0.00022 -0.00095 -0.00036
O23 0.00081 0.00044 -0.00037
O24 -0.00038 0.00209 0.00314
O25 0.00100 -0.00131 0.00413
O26 -0.00152 -0.00036 -0.00127
O27 -0.00007 0.00136 0.00193
O28 0.00510 0.00022 -0.00063
O29 -0.00578 0.00492 -0.00010
O30 -0.00097 -0.00125 0.00152
K1 0.00029 -0.00054 0.00146
Zn1 -0.00143 -0.00224 0.00104
Zn2 0.00152 -0.00077 -0.00332
Zn3 0.00006 -0.01815 -0.00287
Zn4 0.00052 -0.00084 -0.00191
Zn5 0.00264 -0.01514 0.00091
Zn6 -0.00154 0.00313 0.00003
Cs1 -0.00202 0.00126 0.00204
Cs2 0.00021 -0.00044 0.00100
Au1 -0.00431 0.00177 -0.00124
Au2 -0.08095 0.22200 -0.16781
Au3 0.00469 -0.00133 -0.00488

Au2 moved by -0.00188 -0.00285 0.01461
H1 0.00114 -0.00083 0.00267
H2 0.00837 -0.00520 0.01865
H3 -0.00119 -0.00029 0.00067
H4 0.00693 -0.01443 0.01361
H5 0.00130 -0.00003 0.00000
H6 -0.00031 0.00069 -0.00261
H7 -0.00124 -0.00070 0.00039
H8 -0.01084 -0.00233 0.00983
H9 -0.00010 -0.00130 -0.00108
H10 -0.00054 -0.00003 -0.00098
H11 -0.00090 0.00140 -0.00087
H12 0.01053 -0.00321 0.00052
N1 -0.00107 0.00039 0.00051
N2 -0.00456 -0.00239 0.00362
N3 0.00735 0.00704 -0.00348
N4 -0.00084 0.00549 0.00468
N5 0.00203 0.00046 -0.00217
N6 -0.00190 -0.00235 -0.00063
O1 0.00005 0.00102 0.00220
O2 0.02253 -0.05562 0.10756
O3 0.00058 -0.00285 0.00279
O4 0.02981 -0.08354 0.12606
O5 0.00031 0.00049 0.00050
O6 0.00200 -0.00004 0.00320
O7 -0.00025 -0.00265 0.00260
O8 0.00198 -0.00038 0.00193
O9 0.00079 0.00121 -0.00357
O10 -0.00163 0.00070 0.00000
O11 -0.00034 0.00030 -0.00095
O12 -0.00060 0.00098 0.00067
O13 -0.00210 -0.00103 -0.00145
O14 0.00144 0.00183 -0.00401
O15 -0.00051 -0.00173 -0.00056
O16 0.00499 0.00185 -0.00521
O17 -0.01213 -0.00378 -0.00037
O18 0.00043 -0.00362 -0.00016
O19 0.00098 0.00063 -0.00061
O20 0.00088 -0.00007 -0.00158
O21 0.00139 -0.00030 -0.00055
O22 -0.00004 -0.00128 0.00016
O23 0.00114 0.00060 -0.00081
O24 0.00051 0.00174 0.00101
O25 -0.00069 0.00132 0.00626
O26 -0.00133 -0.00122 -0.00105
O27 0.00133 0.00267 0.00333
O28 0.00605 0.00038 -0.00117
O29 -0.00778 0.00488 0.00057
O30 -0.00227 0.00277 0.00319
K1 0.00028 -0.00053 0.00196
Zn1 -0.00059 -0.00244 0.00128
Zn2 0.00126 -0.00171 -0.00466
Zn3 -0.00090 -0.01518 -0.00763
Zn4 -0.00058 -0.00101 -0.00283
Zn5 0.00396 -0.01717 -0.00642
Zn6 -0.00182 0.00403 -0.00157
Cs1 -0.00204 0.00120 0.00292
Cs2 0.00013 -0.00026 0.00150
Au1 -0.00451 -0.00094 -0.00130
Au2 -0.05746 0.18387 -0.26450
Au3 0.00054 0.00251 -0.00204

Au2 moved by 0.00188 0.00285 -0.01461
H1 0.00078 0.00278 -0.00159
H2 -0.00831 0.00484 -0.01802
H3 -0.00133 -0.00074 0.00063
H4 -0.00572 0.01305 -0.01297
H5 -0.00029 -0.00026 0.00121
H6 -0.00061 0.00047 0.00117
H7 -0.00095 -0.00064 0.00005
H8 0.01318 0.00347 -0.00872
H9 0.00077 0.00039 -0.00114
H10 0.00072 -0.00063 -0.00006
H11 -0.00052 0.00062 0.00006
H12 -0.00749 0.00181 -0.00139
N1 0.00041 0.00286 -0.00290
N2 -0.00111 -0.00199 -0.00070
N3 -0.00243 0.00029 -0.00385
N4 -0.00029 -0.00609 -0.00121
N5 -0.00224 0.00138 -0.00237
N6 0.00295 0.00351 -0.00747
O1 0.00489 0.00013 -0.00023
O2 -0.02290 0.05870 -0.11668
O3 0.00144 -0.00094 -0.00039
O4 -0.02839 0.08083 -0.12280
O5 0.00097 -0.00023 -0.00090
O6 -0.00324 0.00124 -0.00055
O7 0.00057 0.00339 0.00038
O8 0.00384 0.00317 0.00394
O9 -0.00194 -0.00410 0.00193
O10 -0.00023 -0.00047 0.00096
O11 -0.00033 -0.00170 0.00155
O12 -0.00272 0.00199 0.00171
O13 -0.00090 -0.00063 -0.00091
O14 -0.00179 -0.00135 0.00104
O15 -0.00112 -0.00368 0.00188
O16 0.00362 0.00104 -0.00207
O17 -0.00096 -0.00469 0.00390
O18 0.00212 0.00504 0.00312
O19 0.00365 0.00094 -0.00217
O20 0.00043 -0.00054 -0.00039
O21 0.00407 -0.00060 0.00138
O22 -0.00160 0.00098 0.00025
O23 -0.00035 -0.00039 0.00140
O24 -0.00261 -0.00125 0.00550
O25 0.00192 -0.00209 -0.00201
O26 0.00005 0.00034 -0.00370
O27 -0.00311 -0.00485 -0.00221
O28 -0.00726 -0.00018 0.00487
O29 0.00687 -0.00232 -0.00283
O30 0.00168 -0.00414 -0.00545
K1 0.00031 -0.00107 -0.00058
Zn1 -0.00195 0.00241 0.00110
Zn2 -0.00253 0.00170 0.00362
Zn3 0.00039 0.01579 0.00995
Zn4 0.00291 0.00047 0.00255
Zn5 -0.00656 0.01659 0.00820
Zn6 -0.00001 0.00008 0.00492
Cs1 -0.00164 0.00071 -0.00324
Cs2 0.00010 -0.00089 -0.00164
Au1 0.00411 0.00311 -0.00001
Au2 0.06051 -0.18561 0.26552
Au3 0.00014 -0.00203 -0.00160

Au3 moved by 0.01500 -0.00001 -0.00003
H1 0.00088 0.00081 0.00070
H2 -0.00011 -0.00019 0.00039
H3 0.00475 0.00194 -0.00413
H4 0.00028 -0.00052 -0.00011
H5 0.00029 -0.00018 0.00104
H6 -0.00032 0.00021 -0.00012
H7 -0.00132 -0.00024 0.00010
H8 0.00110 0.00060 0.00045
H9 0.00038 -0.00052 -0.00118
H10 -0.00086 -0.00055 -0.00035
H11 0.00597 -0.00169 0.00033
H12 0.00149 -0.00026 -0.00002
N1 -0.00019 0.00145 -0.00118
N2 -0.00265 -0.00159 0.00668
N3 0.00127 0.00289 -0.00276
N4 -0.00152 -0.00032 0.00199
N5 0.00242 0.00454 -0.00287
N6 0.00103 0.00075 -0.00456
O1 0.07999 0.07799 -0.01493
O2 0.00296 0.00126 -0.00641
O3 0.00039 -0.00195 0.00026
O4 0.00173 -0.00213 0.00005
O5 -0.00062 -0.00066 0.00003
O6 0.00293 -0.00104 -0.00004
O7 0.00035 0.00052 0.00126
O8 0.00319 0.00167 0.00312
O9 -0.00075 -0.00179 -0.00089
O10 -0.00087 -0.00120 0.00059
O11 -0.00040 -0.00054 0.00023
O12 -0.00045 0.00125 0.00227
O13 -0.00354 -0.00266 0.00258
O14 -0.00027 0.00038 -0.00188
O15 -0.00090 -0.00267 0.00060
O16 0.00447 0.00154 -0.00482
O17 -0.00599 -0.00372 0.00198
O18 0.00169 0.00055 0.00132
O19 0.00300 0.00075 -0.00059
O20 0.00116 0.00001 -0.00258
O21 0.00124 -0.00092 0.00038
O22 -0.00007 -0.00017 0.00042
O23 0.00027 0.00012 0.00036
O24 0.00075 -0.00170 0.00207
O25 0.00044 -0.00381 0.00585
O26 0.00442 0.00227 -0.00107
O27 -0.00254 -0.00181 0.00032
O28 -0.00068 0.00021 0.00157
O29 -0.00414 -0.00162 -0.00135
O30 0.07926 0.09116 -0.01854
K1 0.00067 -0.00116 0.00070
Zn1 0.00662 0.00711 0.00644
Zn2 0.00248 0.00234 0.00014
Zn3 -0.00787 0.00536 0.00127
Zn4 0.00177 0.00006 -0.00071
Zn5 0.00240 0.00161 -0.00987
Zn6 -0.00099 0.00131 0.00299
Cs1 -0.00210 0.00078 -0.00039
Cs2 0.00023 -0.00026 0.00006
Au1 -0.00887 0.00318 0.00424
Au2 0.00693 -0.00425 -0.00067
Au3 -0.18120 -0.17447 0.02931

Au3 moved by -0.01500 0.00001 0.00003
H1 0.00105 0.00115 0.00039
H2 0.00055 -0.00058 0.00080
H3 -0.00736 -0.00319 0.00538
H4 0.00066 -0.00026 0.00038
H5 0.00072 -0.00010 0.00017
H6 -0.00060 0.00096 -0.00131
H7 -0.00087 -0.00110 0.00034
H8 0.00113 0.00045 0.00080
H9 0.00029 -0.00039 -0.00103
H10 0.00103 -0.00010 -0.00068
H11 -0.00749 0.00374 -0.00110
H12 0.00160 -0.00114 -0.00088
N1 -0.00047 0.00181 -0.00121
N2 -0.00304 -0.00272 -0.00374
N3 0.00366 0.00441 -0.00456
N4 0.00043 -0.00026 0.00161
N5 -0.00260 -0.00267 -0.00168
N6 0.00002 0.00038 -0.00350
O1 -0.07684 -0.08166 0.01773
O2 -0.00079 -0.00477 0.00487
O3 0.00164 -0.00184 0.00213
O4 -0.00357 0.00641 -0.00232
O5 0.00190 0.00092 -0.00043
O6 -0.00419 0.00220 0.00272
O7 -0.00003 0.00024 0.00168
O8 0.00263 0.00114 0.00277
O9 -0.00038 -0.00111 -0.00077
O10 -0.00099 0.00142 0.00038
O11 -0.00027 -0.00086 0.00038
O12 -0.00284 0.00167 0.00015
O13 0.00052 0.00100 -0.00491
O14 -0.00008 0.00011 -0.00111
O15 -0.00073 -0.00275 0.00073
O16 0.00413 0.00133 -0.00244
O17 -0.00709 -0.00477 0.00155
O18 0.00084 0.00088 0.00166
O19 0.00162 0.00081 -0.00218
O20 0.00017 -0.00063 0.00063
O21 0.00420 0.00001 0.00046
O22 -0.00154 -0.00010 0.00003
O23 0.00052 0.00008 0.00024
O24 -0.00283 0.00221 0.00442
O25 0.00081 0.00300 -0.00165
O26 -0.00608 -0.00317 -0.00386
O27 0.00078 -0.00037 0.00080
O28 -0.00053 -0.00004 0.00217
O29 0.00321 0.00420 -0.00087
O30 -0.07927 -0.08803 0.01539
K1 -0.00007 -0.00044 0.00068
Zn1 -0.00920 -0.00707 -0.00409
Zn2 -0.00381 -0.00236 -0.00115
Zn3 0.00744 -0.00471 0.00100
Zn4 0.00055 -0.00057 0.00045
Zn5 -0.00505 -0.00217 0.01173
Zn6 -0.00081 0.00277 0.00033
Cs1 -0.00159 0.00113 0.00006
Cs2 0.00000 -0.00090 -0.00019
Au1 0.00858 -0.00073 -0.00558
Au2 -0.00285 0.00164 -0.00119
Au3 0.18312 0.17550 -0.03253

Au3 moved by -0.00569 0.01388 -0.00003
H1 0.00094 0.00090 0.00050
H2 -0.00022 -0.00059 0.00069
H3 0.00267 0.00420 -0.00880
H4 0.00006 -0.00030 0.00024
H5 0.00035 -0.00018 0.00113
H6 -0.00066 0.00064 -0.00043
H7 -0.00143 -0.00001 0.00020
H8 0.00163 0.00046 0.00046
H9 0.00000 -0.00051 -0.00152
H10 -0.00019 -0.00056 -0.00096
H11 0.00117 -0.00210 0.00080
H12 0.00209 -0.00014 -0.00030
N1 0.00017 0.00147 -0.00159
N2 -0.00160 -0.00723 0.00211
N3 0.00092 0.00297 -0.00486
N4 -0.00158 -0.00013 0.00201
N5 0.00294 0.00588 -0.00324
N6 -0.00019 0.00420 0.00047
O1 0.05248 0.11115 -0.01206
O2 -0.00005 -0.00161 0.00327
O3 0.00024 -0.00215 0.00010
O4 -0.00225 0.00399 -0.00272
O5 -0.00120 -0.00036 -0.00073
O6 -0.00038 -0.00049 0.00124
O7 0.00036 0.00042 0.00124
O8 0.00346 0.00147 0.00310
O9 0.00010 -0.00246 -0.00113
O10 -0.00078 -0.00182 0.00058
O11 -0.00045 -0.00051 0.00042
O12 -0.00287 0.00307 0.00131
O13 -0.00405 -0.00332 0.00370
O14 0.00003 -0.00022 -0.00236
O15 -0.00101 -0.00280 0.00081
O16 0.00475 0.00266 -0.00440
O17 -0.00560 -0.00369 0.00214
O18 0.00181 0.00054 0.00126
O19 0.00245 0.00203 -0.00335
O20 0.00064 0.00203 -0.00267
O21 0.00098 -0.00110 0.00047
O22 -0.00014 -0.00019 0.00048
O23 0.00012 0.00011 0.00077
O24 -0.00193 0.00131 0.00193
O25 0.00068 -0.00369 0.00380
O26 -0.00453 0.00072 -0.00450
O27 -0.00388 -0.00223 0.00188
O28 -0.00105 0.00023 0.00181
O29 -0.00290 -0.00532 -0.00134
O30 0.04915 0.13354 -0.01929
K1 0.00069 -0.00141 0.00045
Zn1 0.00652 0.00567 0.01002
Zn2 0.00264 0.00425 0.00031
Zn3 -0.00730 0.01570 -0.00138
Zn4 0.00381 -0.00102 -0.00027
Zn5 0.00251 -0.00080 -0.01109
Zn6 -0.00055 0.00128 0.00334
Cs1 -0.00215 0.00090 -0.00064
Cs2 0.00027 -0.00027 0.00002
Au1 -0.00200 0.02194 0.00454
Au2 -0.00287 0.00024 0.00075
Au3 -0.09287 -0.28671 0.03132

Au3 moved by 0.00569 -0.01388 0.00003
H1 0.00099 0.00106 0.00058
H2 0.00065 -0.00019 0.00051
H3 -0.00535 -0.00540 0.01008
H4 0.00087 -0.00048 0.00003
H5 0.00066 -0.00010 0.00008
H6 -0.00027 0.00053 -0.00098
H7 -0.00075 -0.00133 0.00024
H8 0.00061 0.00059 0.00079
H9 0.00067 -0.00039 -0.00070
H10 0.00038 -0.00008 -0.00007
H11 -0.00257 0.00403 -0.00158
H12 0.00100 -0.00127 -0.00059
N1 -0.00083 0.00179 -0.00081
N2 -0.00413 0.00292 0.00077
N3 0.00397 0.00430 -0.00245
N4 0.00050 -0.00047 0.00160
N5 -0.00313 -0.00401 -0.00131
N6 0.00116 -0.00300 -0.00852
O1 -0.05217 -0.11407 0.01502
O2 0.00217 -0.00190 -0.00466
O3 0.00178 -0.00163 0.00229
O4 0.00042 0.00031 0.00047
O5 0.00250 0.00061 0.00033
O6 -0.00090 0.00171 0.00141
O7 -0.00004 0.00035 0.00169
O8 0.00237 0.00134 0.00278
O9 -0.00119 -0.00041 -0.00051
O10 -0.00107 0.00204 0.00039
O11 -0.00021 -0.00090 0.00019
O12 -0.00046 -0.00014 0.00100
O13 0.00104 0.00166 -0.00604
O14 -0.00037 0.00068 -0.00059
O15 -0.00062 -0.00262 0.00051
O16 0.00388 0.00022 -0.00287
O17 -0.00748 -0.00479 0.00139
O18 0.00072 0.00090 0.00172
O19 0.00217 -0.00047 0.00052
O20 0.00068 -0.00265 0.00076
O21 0.00447 0.00019 0.00036
O22 -0.00147 -0.00008 -0.00003
O23 0.00067 0.00010 -0.00018
O24 -0.00026 -0.00067 0.00464
O25 0.00056 0.00290 0.00039
O26 0.00326 -0.00159 -0.00028
O27 0.00212 0.00005 -0.00077
O28 -0.00017 -0.00006 0.00194
O29 0.00198 0.00792 -0.00088
O30 -0.04491 -0.12917 0.01564
K1 -0.00010 -0.00020 0.00093
Zn1 -0.00906 -0.00568 -0.00771
Zn2 -0.00397 -0.00427 -0.00131
Zn3 0.00677 -0.01485 0.00359
Zn4 -0.00148 0.00053 0.00001
Zn5 -0.00512 0.00021 0.01299
Zn6 -0.00126 0.00280 -0.00003
Cs1 -0.00153 0.00101 0.00031
Cs2 -0.00004 -0.00088 -0.00016
Au1 0.00170 -0.02005 -0.00601
Au2 0.00697 -0.00269 -0.00272
Au3 0.09323 0.28577 -0.03418

Au3 moved by -0.00188 -0.00285 0.01461
H1 0.00099 0.00099 0.00058
H2 0.00069 -0.00042 0.00076
H3 -0.01659 -0.02067 0.00225
H4 0.00063 -0.00032 0.00011
H5 0.00061 -0.00019 0.00033
H6 -0.00050 0.00069 -0.00097
H7 -0.00095 -0.00103 0.00035
H8 0.00118 0.00047 0.00080
H9 0.00027 -0.00046 -0.00096
H10 0.00035 -0.00071 -0.00038
H11 -0.00180 0.00322 -0.00130
H12 0.00180 -0.00102 -0.00069
N1 -0.00045 0.00175 -0.00105
N2 -0.00103 0.00156 0.00722
N3 0.00372 0.00292 -0.00177
N4 0.00002 -0.00034 0.00166
N5 -0.00144 -0.00120 -0.00191
N6 -0.00018 0.00012 -0.00430
O1 -0.03009 -0.04323 0.05011
O2 -0.00231 -0.00342 0.00383
O3 0.00154 -0.00171 0.00202
O4 -0.00213 0.00376 -0.00144
O5 0.00182 0.00064 0.00011
O6 -0.00266 0.00141 0.00213
O7 0.00005 0.00035 0.00160
O8 0.00255 0.00229 0.00321
O9 -0.00026 -0.00097 -0.00067
O10 -0.00090 0.00086 0.00046
O11 -0.00031 -0.00079 0.00021
O12 -0.00002 0.00063 0.00249
O13 -0.00029 0.00061 -0.00246
O14 -0.00008 0.00001 -0.00112
O15 -0.00075 -0.00269 0.00061
O16 0.00391 0.00064 -0.00438
O17 -0.00762 -0.00452 0.00123
O18 0.00102 0.00078 0.00159
O19 0.00409 -0.00190 0.00242
O20 0.00092 -0.00112 0.00084
O21 0.00343 -0.00016 0.00042
O22 -0.00118 -0.00015 0.00012
O23 0.00047 0.00010 0.00011
O24 -0.00221 0.00141 0.00386
O25 0.00152 0.00038 0.00165
O26 0.00095 -0.00155 -0.00253
O27 -0.00006 -0.00052 0.00038
O28 -0.00076 0.00009 0.00182
O29 0.00326 0.00816 -0.00190
O30 -0.04150 -0.07165 0.04076
K1 0.00038 -0.00053 0.00062
Zn1 -0.00416 -0.00105 -0.00530
Zn2 -0.00292 -0.00229 -0.00054
Zn3 0.00515 -0.00648 0.00181
Zn4 0.00005 -0.00073 0.00025
Zn5 -0.00689 -0.00510 0.01227
Zn6 -0.00141 0.00284 0.00090
Cs1 -0.00176 0.00095 0.00001
Cs2 0.00005 -0.00067 -0.00009
Au1 0.00607 -0.00215 -0.00437
Au2 -0.00054 0.00148 -0.00132
Au3 0.08625 0.14064 -0.11237

Au3 moved by 0.00188 0.00285 -0.01461
H1 0.00094 0.00097 0.00050
H2 -0.00025 -0.00036 0.00044
H3 0.01382 0.01930 -0.00094
H4 0.00030 -0.00046 0.00015
H5 0.00040 -0.00010 0.00088
H6 -0.00042 0.00047 -0.00044
H7 -0.00123 -0.00031 0.00009
H8 0.00104 0.00058 0.00046
H9 0.00041 -0.00044 -0.00124
H10 -0.00016 0.00005 -0.00065
H11 0.00043 -0.00125 0.00053
H12 0.00129 -0.00038 -0.00020
N1 -0.00021 0.00151 -0.00134
N2 -0.00467 -0.00588 -0.00414
N3 0.00116 0.00439 -0.00559
N4 -0.00110 -0.00026 0.00194
N5 0.00124 0.00304 -0.00263
N6 0.00122 0.00100 -0.00381
O1 0.03394 0.04262 -0.04876
O2 0.00462 -0.00014 -0.00538
O3 0.00048 -0.00207 0.00037
O4 0.00026 0.00059 -0.00085
O5 -0.00053 -0.00039 -0.00051
O6 0.00141 -0.00022 0.00052
O7 0.00027 0.00041 0.00133
O8 0.00328 0.00048 0.00265
O9 -0.00087 -0.00192 -0.00098
O10 -0.00096 -0.00063 0.00051
O11 -0.00036 -0.00061 0.00039
O12 -0.00322 0.00230 -0.00012
O13 -0.00272 -0.00228 0.00011
O14 -0.00027 0.00048 -0.00185
O15 -0.00088 -0.00273 0.00071
O16 0.00476 0.00225 -0.00290
O17 -0.00544 -0.00396 0.00231
O18 0.00151 0.00065 0.00139
O19 0.00040 0.00356 -0.00539
O20 0.00039 0.00054 -0.00277
O21 0.00202 -0.00075 0.00042
O22 -0.00043 -0.00012 0.00033
O23 0.00032 0.00011 0.00047
O24 0.00014 -0.00092 0.00265
O25 -0.00026 -0.00120 0.00252
O26 -0.00221 0.00069 -0.00225
O27 -0.00171 -0.00166 0.00072
O28 -0.00044 0.00008 0.00192
O29 -0.00421 -0.00560 -0.00032
O30 0.04225 0.07323 -0.04229
K1 0.00022 -0.00108 0.00076
Zn1 0.00160 0.00102 0.00754
Zn2 0.00160 0.00226 -0.00046
Zn3 -0.00558 0.00707 0.00049
Zn4 0.00227 0.00024 -0.00052
Zn5 0.00435 0.00459 -0.01048
Zn6 -0.00042 0.00124 0.00243
Cs1 -0.00192 0.00096 -0.00034
Cs2 0.00018 -0.00048 -0.00005
Au1 -0.00642 0.00457 0.00315
Au2 0.00421 -0.00385 -0.00037
Au3 -0.08586 -0.14117 0.10893
```

### The stretched cell

Its vectors, as rows in Å, are:

```
 8.5286  -0.0017   0.0115
-3.2471   7.9375   0.0015
-1.4179  -2.1723  11.3309
```

It returned this stress in GPa, positive in tension:

```
 0.2765   0.0007  -0.0025
 0.0007   0.2746  -0.0006
-0.0025  -0.0006   0.2805
```

So its pressure is -0.2744 GPa from the relaxed cell's -0.0028, at a volume +1.20% from it. The largest force left on an atom is 8.1 meV/Å. Its displaced cells returned these forces in eV/Å, with the shifts in Å:

```
at rest
H1 0.00095 0.00067 0.00053
H2 0.00009 -0.00054 0.00054
H3 -0.00130 -0.00052 0.00018
H4 0.00032 -0.00044 -0.00002
H5 0.00062 -0.00040 0.00029
H6 -0.00041 0.00066 -0.00033
H7 -0.00094 -0.00047 0.00043
H8 0.00123 0.00056 0.00047
H9 0.00042 -0.00040 -0.00093
H10 0.00007 -0.00025 -0.00041
H11 -0.00070 0.00084 -0.00045
H12 0.00193 -0.00040 -0.00038
N1 -0.00049 0.00098 -0.00119
N2 -0.00234 -0.00221 0.00156
N3 0.00254 0.00398 -0.00289
N4 -0.00013 0.00035 0.00162
N5 -0.00049 0.00032 -0.00234
N6 0.00029 0.00048 -0.00382
O1 0.00231 0.00035 0.00147
O2 0.00126 -0.00177 -0.00065
O3 0.00099 -0.00178 0.00152
O4 -0.00081 0.00256 -0.00096
O5 0.00052 -0.00018 -0.00026
O6 -0.00070 0.00064 0.00085
O7 0.00021 0.00011 0.00157
O8 0.00263 0.00099 0.00270
O9 -0.00039 -0.00122 -0.00079
O10 -0.00095 0.00042 0.00061
O11 -0.00028 -0.00029 0.00051
O12 -0.00167 0.00176 0.00147
O13 -0.00135 -0.00070 -0.00116
O14 -0.00019 0.00027 -0.00164
O15 -0.00072 -0.00248 0.00089
O16 0.00385 0.00136 -0.00412
O17 -0.00676 -0.00410 0.00150
O18 0.00116 0.00043 0.00146
O19 0.00270 0.00088 -0.00176
O20 0.00051 -0.00057 -0.00099
O21 0.00304 -0.00034 0.00045
O22 -0.00113 -0.00027 0.00030
O23 0.00042 0.00002 -0.00014
O24 -0.00096 0.00013 0.00325
O25 0.00051 -0.00042 0.00194
O26 -0.00073 -0.00031 -0.00215
O27 -0.00090 -0.00108 0.00039
O28 -0.00092 0.00039 0.00185
O29 -0.00093 0.00105 -0.00101
O30 -0.00032 -0.00054 -0.00120
K1 0.00030 -0.00076 0.00067
Zn1 -0.00127 0.00000 0.00134
Zn2 -0.00048 0.00014 -0.00073
Zn3 -0.00021 0.00021 0.00113
Zn4 0.00122 -0.00035 -0.00014
Zn5 -0.00131 -0.00039 0.00080
Zn6 -0.00082 0.00205 0.00157
Cs1 -0.00165 0.00088 -0.00004
Cs2 0.00006 -0.00051 -0.00009
Au1 -0.00018 0.00114 -0.00059
Au2 0.00184 -0.00114 -0.00093
Au3 0.00037 0.00019 -0.00175

H1 moved by 0.01500 0.00000 0.00002
H1 -0.09191 -0.01810 0.03298
H2 0.00051 -0.00052 0.00036
H3 -0.00124 -0.00050 0.00001
H4 0.00029 -0.00046 -0.00007
H5 0.00032 -0.00093 0.00084
H6 -0.00040 0.00085 0.00006
H7 -0.00094 -0.00045 0.00038
H8 -0.00291 0.03749 -0.02677
H9 -0.00009 -0.00123 -0.00106
H10 0.00019 -0.00010 -0.00031
H11 -0.00090 0.00122 -0.00015
H12 0.00194 -0.00039 -0.00042
N1 -0.00938 0.00584 0.01244
N2 -0.00263 -0.00218 0.00154
N3 0.00700 0.00727 0.00083
N4 0.00064 0.00185 0.00116
N5 0.00053 0.00030 -0.00253
N6 0.00043 0.00076 -0.00394
O1 0.00237 0.00032 0.00160
O2 0.00452 -0.00312 -0.00147
O3 0.00324 -0.00368 0.00171
O4 -0.00076 0.00252 -0.00094
O5 0.00042 -0.00014 0.00002
O6 -0.00052 0.00056 0.00054
O7 -0.00017 -0.00093 0.00146
O8 -0.00065 0.00025 0.00044
O9 -0.00036 -0.00144 -0.00082
O10 -0.00129 0.00051 0.00054
O11 0.02015 -0.00584 -0.00346
O12 -0.00152 0.00175 0.00152
O13 -0.00178 -0.00086 -0.00110
O14 -0.00025 0.00008 -0.00154
O15 -0.00132 -0.00716 -0.00075
O16 0.00391 0.00153 -0.00415
O17 -0.00897 -0.00574 0.00094
O18 0.00128 -0.00010 0.00145
O19 0.00222 0.00114 -0.00302
O20 0.00055 -0.00055 -0.00097
O21 0.00246 -0.00019 0.00087
O22 -0.00166 -0.00071 0.00064
O23 0.00496 0.00107 -0.00461
O24 -0.00100 0.00009 0.00329
O25 0.00022 -0.00079 0.00175
O26 -0.00006 0.00010 0.00009
O27 -0.00088 -0.00075 0.00055
O28 0.07961 -0.00443 -0.01398
O29 -0.00101 0.00097 -0.00084
O30 -0.00034 -0.00054 -0.00129
K1 0.00052 -0.00062 0.00001
Zn1 -0.00118 0.00009 0.00114
Zn2 -0.00018 0.00058 -0.00113
Zn3 -0.00019 0.00032 0.00124
Zn4 0.00115 -0.00099 -0.00026
Zn5 -0.00012 -0.00020 0.00099
Zn6 -0.00662 -0.00451 0.00554
Cs1 0.00042 0.00152 0.00154
Cs2 -0.00060 -0.00095 0.00013
Au1 -0.00023 0.00123 -0.00055
Au2 0.00180 -0.00122 -0.00075
Au3 0.00030 0.00013 -0.00175

H1 moved by -0.01500 0.00000 -0.00002
H1 0.09235 0.01531 -0.02805
H2 -0.00033 -0.00056 0.00072
H3 -0.00135 -0.00055 0.00034
H4 0.00035 -0.00042 0.00002
H5 0.00092 0.00014 -0.00025
H6 -0.00041 0.00046 -0.00072
H7 -0.00094 -0.00049 0.00047
H8 0.00526 -0.03667 0.02885
H9 0.00096 0.00041 -0.00081
H10 -0.00004 -0.00040 -0.00051
H11 -0.00050 0.00046 -0.00075
H12 0.00192 -0.00042 -0.00034
N1 0.00862 -0.00404 -0.01475
N2 -0.00204 -0.00224 0.00157
N3 -0.00183 0.00076 -0.00650
N4 -0.00087 -0.00115 0.00208
N5 -0.00153 0.00035 -0.00216
N6 0.00014 0.00021 -0.00371
O1 0.00224 0.00039 0.00133
O2 -0.00195 -0.00040 0.00007
O3 -0.00125 0.00013 0.00132
O4 -0.00085 0.00260 -0.00099
O5 0.00061 -0.00023 -0.00054
O6 -0.00087 0.00072 0.00115
O7 0.00059 0.00116 0.00167
O8 0.00584 0.00172 0.00490
O9 -0.00043 -0.00100 -0.00075
O10 -0.00060 0.00034 0.00069
O11 -0.02062 0.00526 0.00430
O12 -0.00183 0.00178 0.00142
O13 -0.00092 -0.00053 -0.00122
O14 -0.00013 0.00046 -0.00174
O15 -0.00015 0.00229 0.00252
O16 0.00377 0.00120 -0.00409
O17 -0.00459 -0.00250 0.00204
O18 0.00103 0.00097 0.00147
O19 0.00318 0.00063 -0.00055
O20 0.00046 -0.00059 -0.00101
O21 0.00362 -0.00049 0.00004
O22 -0.00062 0.00017 -0.00004
O23 -0.00422 -0.00103 0.00435
O24 -0.00093 0.00017 0.00322
O25 0.00080 -0.00007 0.00213
O26 -0.00138 -0.00072 -0.00438
O27 -0.00093 -0.00138 0.00024
O28 -0.08003 0.00977 0.01265
O29 -0.00087 0.00114 -0.00117
O30 -0.00030 -0.00053 -0.00110
K1 0.00007 -0.00090 0.00134
Zn1 -0.00136 -0.00009 0.00153
Zn2 -0.00078 -0.00032 -0.00033
Zn3 -0.00022 0.00010 0.00102
Zn4 0.00129 0.00028 -0.00004
Zn5 -0.00248 -0.00056 0.00064
Zn6 0.00493 0.00850 -0.00218
Cs1 -0.00372 0.00022 -0.00165
Cs2 0.00070 -0.00004 -0.00029
Au1 -0.00014 0.00105 -0.00064
Au2 0.00188 -0.00107 -0.00109
Au3 0.00045 0.00024 -0.00175

H1 moved by -0.00568 0.01388 0.00000
H1 0.02263 -0.24762 0.17233
H2 0.00049 0.00044 0.00124
H3 -0.00114 -0.00047 -0.00055
H4 0.00044 -0.00052 -0.00052
H5 0.00032 0.00012 0.00084
H6 -0.00020 0.00052 0.00018
H7 -0.00092 -0.00029 0.00015
H8 0.01411 -0.01935 0.01588
H9 0.00026 -0.00050 0.00397
H10 0.00009 -0.00002 -0.00024
H11 -0.00104 0.00139 -0.00021
H12 0.00171 -0.00033 -0.00056
N1 -0.01407 0.04415 -0.00363
N2 -0.00286 -0.00020 -0.00008
N3 0.00024 0.00240 -0.00171
N4 0.00229 0.00419 0.00073
N5 -0.00037 0.00092 -0.00231
N6 0.00077 0.00104 -0.00520
O1 0.00234 0.00012 0.00197
O2 -0.00727 -0.00112 0.00334
O3 0.00193 -0.00414 0.00150
O4 -0.00071 0.00205 -0.00016
O5 0.00027 -0.00030 0.00087
O6 -0.00073 0.00076 0.00068
O7 -0.00123 -0.00270 0.00132
O8 0.00430 0.00174 0.00238
O9 -0.00059 -0.00160 -0.00049
O10 -0.00095 0.00017 0.00071
O11 -0.00353 -0.01963 0.02453
O12 -0.00078 0.00134 0.00230
O13 -0.00178 -0.00093 -0.00072
O14 -0.00081 -0.00028 -0.00092
O15 0.00001 -0.01553 0.00428
O16 0.00395 0.00077 -0.00295
O17 -0.00509 -0.00272 0.00095
O18 0.00098 -0.00097 0.00092
O19 0.00493 0.00175 -0.00262
O20 0.00057 -0.00188 -0.00041
O21 0.00298 -0.00018 0.00045
O22 -0.00302 -0.00147 0.00065
O23 0.00700 -0.00579 -0.00569
O24 -0.00111 0.00017 0.00415
O25 0.00078 -0.00070 0.00175
O26 -0.00005 0.00013 0.00157
O27 -0.00064 -0.00012 -0.00213
O28 -0.01191 0.25641 -0.20742
O29 -0.00080 0.00074 -0.00054
O30 -0.00011 0.00000 -0.00048
K1 0.00212 -0.00079 -0.00197
Zn1 -0.00139 0.00036 -0.00012
Zn2 -0.00065 0.00145 -0.00071
Zn3 -0.00013 0.00040 0.00081
Zn4 0.00210 -0.00233 -0.00107
Zn5 -0.00207 -0.00288 0.00096
Zn6 -0.00986 0.00644 -0.00639
Cs1 -0.00154 -0.00047 0.00093
Cs2 -0.00223 0.00451 0.00232
Au1 -0.00010 0.00125 -0.00062
Au2 0.00174 0.00007 -0.00248
Au3 0.00025 0.00006 -0.00178

H1 moved by 0.00568 -0.01388 0.00000
H1 -0.01538 0.25911 -0.19012
H2 -0.00029 -0.00150 -0.00016
H3 -0.00145 -0.00058 0.00088
H4 0.00021 -0.00037 0.00046
H5 0.00092 -0.00092 -0.00023
H6 -0.00062 0.00079 -0.00083
H7 -0.00096 -0.00064 0.00070
H8 -0.01155 0.02060 -0.01565
H9 0.00059 -0.00033 -0.00574
H10 0.00006 -0.00048 -0.00057
H11 -0.00038 0.00031 -0.00069
H12 0.00215 -0.00047 -0.00020
N1 0.01299 -0.04124 0.00084
N2 -0.00182 -0.00420 0.00315
N3 0.00480 0.00557 -0.00393
N4 -0.00251 -0.00344 0.00250
N5 -0.00058 -0.00026 -0.00238
N6 -0.00019 -0.00008 -0.00249
O1 0.00228 0.00057 0.00098
O2 0.00982 -0.00241 -0.00462
O3 0.00011 0.00049 0.00152
O4 -0.00090 0.00306 -0.00175
O5 0.00076 -0.00007 -0.00136
O6 -0.00066 0.00053 0.00102
O7 0.00163 0.00289 0.00180
O8 0.00095 0.00022 0.00296
O9 -0.00019 -0.00085 -0.00107
O10 -0.00096 0.00068 0.00052
O11 0.00235 0.01881 -0.02224
O12 -0.00256 0.00218 0.00067
O13 -0.00094 -0.00048 -0.00159
O14 0.00041 0.00082 -0.00234
O15 -0.00146 0.01048 -0.00247
O16 0.00374 0.00196 -0.00527
O17 -0.00842 -0.00547 0.00202
O18 0.00134 0.00181 0.00198
O19 0.00055 0.00002 -0.00096
O20 0.00044 0.00073 -0.00155
O21 0.00307 -0.00050 0.00047
O22 0.00074 0.00093 -0.00005
O23 -0.00610 0.00579 0.00533
O24 -0.00082 0.00009 0.00239
O25 0.00024 -0.00016 0.00212
O26 -0.00138 -0.00074 -0.00578
O27 -0.00117 -0.00200 0.00287
O28 0.00544 -0.26644 0.22981
O29 -0.00106 0.00136 -0.00145
O30 -0.00053 -0.00106 -0.00190
K1 -0.00148 -0.00071 0.00326
Zn1 -0.00115 -0.00036 0.00275
Zn2 -0.00031 -0.00115 -0.00077
Zn3 -0.00029 0.00002 0.00144
Zn4 0.00036 0.00158 0.00075
Zn5 -0.00055 0.00207 0.00064
Zn6 0.00789 -0.00228 0.00945
Cs1 -0.00175 0.00223 -0.00097
Cs2 0.00234 -0.00554 -0.00249
Au1 -0.00026 0.00102 -0.00057
Au2 0.00193 -0.00234 0.00061
Au3 0.00050 0.00031 -0.00171

H1 moved by -0.00183 -0.00280 0.01462
H1 0.04733 0.27593 -0.28934
H2 -0.00089 -0.00140 -0.00042
H3 -0.00167 -0.00067 0.00185
H4 0.00014 -0.00043 0.00103
H5 0.00117 -0.00046 -0.00099
H6 -0.00030 0.00115 -0.00087
H7 -0.00096 -0.00062 0.00098
H8 -0.01039 -0.01339 0.01848
H9 -0.00064 0.00367 -0.00519
H10 -0.00001 -0.00074 -0.00082
H11 -0.00010 0.00035 -0.00035
H12 0.00216 -0.00044 -0.00003
N1 0.03458 -0.04765 -0.02913
N2 -0.00210 -0.00487 0.00416
N3 0.00383 0.00291 -0.01108
N4 -0.00312 -0.00300 0.00266
N5 -0.00250 -0.00059 -0.00218
N6 -0.00020 0.00068 -0.00072
O1 0.00242 0.00059 0.00027
O2 0.00817 -0.00135 -0.00518
O3 -0.00214 0.00255 0.00172
O4 -0.00096 0.00323 -0.00247
O5 0.00094 -0.00003 -0.00249
O6 -0.00106 0.00019 0.00067
O7 0.00181 0.00270 0.00201
O8 0.00309 0.00158 0.00657
O9 -0.00041 -0.00126 -0.00176
O10 -0.00057 0.00041 0.00023
O11 -0.01564 0.03916 0.00124
O12 -0.00260 0.00227 0.00016
O13 -0.00024 0.00013 -0.00231
O14 0.00064 0.00092 -0.00308
O15 -0.00565 0.02017 -0.00166
O16 0.00395 0.00217 -0.00600
O17 -0.00736 -0.00443 0.00357
O18 0.00153 0.00155 0.00245
O19 -0.00170 -0.00007 0.00187
O20 0.00049 0.00119 -0.00218
O21 0.00427 -0.00067 -0.00031
O22 0.00109 0.00091 0.00049
O23 -0.01272 0.00530 0.01744
O24 -0.00075 -0.00035 0.00102
O25 0.00070 0.00012 0.00215
O26 -0.00149 -0.00084 -0.00640
O27 -0.00001 -0.00407 0.00166
O28 -0.05461 -0.27942 0.28319
O29 -0.00089 0.00137 -0.00237
O30 -0.00039 -0.00109 -0.00259
K1 -0.00208 -0.00114 0.00455
Zn1 -0.00133 -0.00058 0.00419
Zn2 -0.00087 -0.00074 0.00029
Zn3 -0.00033 -0.00011 0.00228
Zn4 0.00086 0.00196 0.00312
Zn5 -0.00269 0.00208 0.00091
Zn6 0.01594 -0.00376 0.01370
Cs1 -0.00010 0.00244 -0.00110
Cs2 0.00211 -0.00227 -0.00295
Au1 -0.00047 0.00122 -0.00041
Au2 0.00207 -0.00270 0.00115
Au3 0.00056 0.00025 -0.00169

H1 moved by 0.00183 0.00280 -0.01462
H1 -0.04184 -0.24022 0.26770
H2 0.00110 0.00036 0.00152
H3 -0.00091 -0.00037 -0.00154
H4 0.00051 -0.00046 -0.00110
H5 0.00006 -0.00033 0.00162
H6 -0.00051 0.00016 0.00023
H7 -0.00093 -0.00031 -0.00014
H8 0.01321 0.01342 -0.01720
H9 0.00149 -0.00449 0.00344
H10 0.00016 0.00025 0.00000
H11 -0.00132 0.00136 -0.00054
H12 0.00169 -0.00037 -0.00074
N1 -0.03676 0.05086 0.02788
N2 -0.00260 0.00052 -0.00111
N3 0.00120 0.00505 0.00543
N4 0.00296 0.00384 0.00055
N5 0.00156 0.00126 -0.00251
N6 0.00079 0.00030 -0.00700
O1 0.00219 0.00010 0.00270
O2 -0.00588 -0.00216 0.00401
O3 0.00421 -0.00625 0.00132
O4 -0.00065 0.00186 0.00058
O5 0.00009 -0.00034 0.00202
O6 -0.00033 0.00109 0.00102
O7 -0.00145 -0.00256 0.00111
O8 0.00220 0.00040 -0.00124
O9 -0.00037 -0.00119 0.00021
O10 -0.00134 0.00043 0.00099
O11 0.01574 -0.04174 -0.00033
O12 -0.00071 0.00124 0.00283
O13 -0.00250 -0.00155 0.00000
O14 -0.00105 -0.00040 -0.00016
O15 0.00440 -0.02587 0.00351
O16 0.00375 0.00054 -0.00219
O17 -0.00613 -0.00375 -0.00061
O18 0.00078 -0.00074 0.00044
O19 0.00718 0.00185 -0.00545
O20 0.00053 -0.00237 0.00022
O21 0.00177 0.00000 0.00124
O22 -0.00341 -0.00148 0.00012
O23 0.01395 -0.00549 -0.01814
O24 -0.00118 0.00062 0.00554
O25 0.00032 -0.00098 0.00173
O26 0.00006 0.00025 0.00225
O27 -0.00178 0.00194 -0.00094
O28 0.04928 0.24867 -0.25790
O29 -0.00098 0.00072 0.00039
O30 -0.00025 0.00004 0.00024
K1 0.00275 -0.00037 -0.00332
Zn1 -0.00122 0.00060 -0.00159
Zn2 -0.00009 0.00107 -0.00177
Zn3 -0.00008 0.00054 -0.00004
Zn4 0.00161 -0.00274 -0.00345
Zn5 0.00007 -0.00294 0.00068
Zn6 -0.01805 0.00784 -0.01084
Cs1 -0.00320 -0.00072 0.00109
Cs2 -0.00208 0.00138 0.00289
Au1 0.00011 0.00105 -0.00078
Au2 0.00159 0.00046 -0.00306
Au3 0.00019 0.00012 -0.00180

H2 moved by 0.01500 0.00000 0.00002
H1 0.00136 0.00128 -0.00034
H2 -0.28278 -0.20689 -0.22990
H3 -0.00125 -0.00051 0.00033
H4 -0.00016 -0.00061 0.00033
H5 0.00264 0.00030 -0.00045
H6 -0.00021 0.00106 -0.00222
H7 -0.00094 -0.00043 0.00046
H8 0.00756 0.00555 0.00494
H9 0.00068 -0.00017 -0.00132
H10 -0.00035 -0.00028 -0.00100
H11 -0.00072 0.00082 -0.00053
H12 0.00231 -0.00048 -0.00034
N1 0.00005 0.00185 -0.00160
N2 -0.00266 -0.00235 0.00200
N3 0.00325 0.00036 0.00032
N4 -0.02431 0.00791 0.00238
N5 -0.00049 0.00011 -0.00222
N6 0.00004 0.00019 -0.00319
O1 0.00257 0.00068 0.00131
O2 0.27631 0.21345 0.22705
O3 -0.00073 -0.00235 0.00255
O4 -0.00127 0.00357 -0.00210
O5 0.00034 -0.00028 -0.00044
O6 -0.00087 0.00073 0.00217
O7 0.00330 -0.00613 0.00285
O8 0.00309 0.00196 0.00313
O9 -0.00027 -0.00099 -0.00106
O10 -0.00098 0.00054 0.00045
O11 -0.00046 -0.00078 0.00075
O12 -0.00152 0.00167 0.00127
O13 -0.00126 -0.00062 -0.00126
O14 -0.00001 0.00054 -0.00209
O15 -0.00112 -0.00312 0.00107
O16 0.00408 0.00147 -0.00448
O17 -0.00539 -0.00424 0.00237
O18 0.01412 -0.01060 -0.00233
O19 0.00246 0.00177 -0.00306
O20 0.00055 -0.00047 -0.00131
O21 0.00304 -0.00032 0.00028
O22 0.00828 0.00177 0.00004
O23 0.00008 -0.00028 0.00022
O24 -0.00069 0.00007 0.00283
O25 0.00063 -0.00020 0.00280
O26 -0.00126 -0.00028 -0.00174
O27 -0.00318 -0.00302 0.00024
O28 -0.00226 -0.00082 0.00033
O29 -0.00130 0.00094 -0.00093
O30 0.00116 -0.00191 -0.00342
K1 0.00037 -0.00074 0.00106
Zn1 -0.00097 0.00024 0.00207
Zn2 -0.00025 0.00112 -0.00156
Zn3 -0.00093 -0.00013 0.00052
Zn4 0.00202 -0.00014 -0.00007
Zn5 -0.00622 -0.00022 -0.00287
Zn6 0.00185 0.00193 0.00112
Cs1 -0.00267 0.00068 -0.00068
Cs2 0.00032 -0.00062 0.00017
Au1 -0.00016 0.00097 -0.00085
Au2 0.00507 -0.00317 0.00738
Au3 0.00004 -0.00042 -0.00143

H2 moved by -0.01500 0.00000 -0.00002
H1 0.00052 0.00009 0.00137
H2 0.27666 0.18917 0.21432
H3 -0.00135 -0.00054 0.00001
H4 0.00080 -0.00027 -0.00039
H5 -0.00143 -0.00111 0.00105
H6 -0.00061 0.00024 0.00161
H7 -0.00094 -0.00051 0.00039
H8 -0.00489 -0.00423 -0.00391
H9 0.00015 -0.00063 -0.00053
H10 0.00051 -0.00024 0.00020
H11 -0.00068 0.00086 -0.00038
H12 0.00154 -0.00032 -0.00042
N1 -0.00104 0.00012 -0.00076
N2 -0.00201 -0.00208 0.00110
N3 0.00193 0.00775 -0.00617
N4 0.02433 -0.00719 0.00097
N5 -0.00049 0.00054 -0.00247
N6 0.00054 0.00078 -0.00448
O1 0.00204 0.00002 0.00163
O2 -0.26731 -0.20110 -0.21171
O3 0.00272 -0.00120 0.00046
O4 -0.00033 0.00149 0.00019
O5 0.00070 -0.00009 -0.00007
O6 -0.00052 0.00054 -0.00051
O7 -0.00291 0.00650 0.00023
O8 0.00215 -0.00003 0.00225
O9 -0.00051 -0.00146 -0.00051
O10 -0.00091 0.00031 0.00077
O11 -0.00010 0.00018 0.00028
O12 -0.00183 0.00186 0.00169
O13 -0.00145 -0.00077 -0.00106
O14 -0.00037 0.00000 -0.00118
O15 -0.00033 -0.00183 0.00071
O16 0.00361 0.00126 -0.00376
O17 -0.00825 -0.00393 0.00060
O18 -0.01222 0.01171 0.00534
O19 0.00292 -0.00003 -0.00043
O20 0.00046 -0.00067 -0.00066
O21 0.00304 -0.00036 0.00063
O22 -0.01058 -0.00222 0.00060
O23 0.00077 0.00033 -0.00050
O24 -0.00125 0.00019 0.00370
O25 0.00037 -0.00063 0.00107
O26 -0.00017 -0.00035 -0.00258
O27 0.00140 0.00094 0.00054
O28 0.00039 0.00153 0.00333
O29 -0.00057 0.00116 -0.00108
O30 -0.00180 0.00083 0.00101
K1 0.00023 -0.00077 0.00028
Zn1 -0.00156 -0.00025 0.00058
Zn2 -0.00071 -0.00088 0.00012
Zn3 0.00053 0.00056 0.00176
Zn4 0.00039 -0.00058 -0.00022
Zn5 0.00367 -0.00078 0.00435
Zn6 -0.00349 0.00218 0.00207
Cs1 -0.00064 0.00109 0.00062
Cs2 -0.00020 -0.00040 -0.00036
Au1 -0.00021 0.00131 -0.00034
Au2 -0.00151 0.00109 -0.00933
Au3 0.00071 0.00079 -0.00206

H2 moved by -0.00568 0.01388 0.00000
H1 0.00080 0.00141 0.00021
H2 -0.07751 -0.13029 -0.07478
H3 -0.00129 -0.00052 0.00028
H4 0.00034 -0.00013 0.00023
H5 0.00313 -0.00069 -0.00093
H6 -0.00046 0.00176 -0.00269
H7 -0.00091 -0.00046 0.00042
H8 0.00401 -0.00144 -0.00463
H9 0.00058 -0.00011 -0.00081
H10 -0.00091 0.00060 -0.00133
H11 -0.00079 0.00060 -0.00041
H12 0.00213 -0.00050 -0.00031
N1 -0.00025 0.00264 -0.00144
N2 -0.00248 -0.00212 0.00180
N3 -0.00639 0.00175 -0.00674
N4 -0.00544 0.02212 0.00413
N5 -0.00043 -0.00017 -0.00235
N6 -0.00002 0.00012 -0.00320
O1 0.00224 0.00072 0.00149
O2 0.08842 0.12027 0.08578
O3 -0.00047 -0.00075 0.00236
O4 0.00001 0.00533 -0.00176
O5 0.00045 -0.00030 -0.00026
O6 -0.00061 0.00022 0.00249
O7 -0.00009 -0.00700 0.00443
O8 0.00363 0.00300 0.00431
O9 -0.00033 -0.00098 -0.00105
O10 -0.00104 0.00066 0.00049
O11 -0.00004 -0.00119 0.00073
O12 -0.00166 0.00167 0.00132
O13 -0.00126 -0.00046 -0.00122
O14 -0.00001 0.00051 -0.00207
O15 -0.00114 -0.00342 0.00106
O16 0.00389 0.00140 -0.00425
O17 -0.00199 -0.00465 0.00198
O18 -0.00263 -0.00877 -0.00403
O19 0.00437 0.00076 -0.00151
O20 0.00050 -0.00063 -0.00111
O21 0.00299 -0.00022 0.00044
O22 0.00138 -0.00277 -0.00129
O23 0.00012 -0.00044 -0.00023
O24 -0.00071 0.00010 0.00292
O25 0.00098 -0.00179 0.00252
O26 -0.00099 -0.00048 -0.00261
O27 0.00077 0.00044 0.00132
O28 -0.00364 0.00073 0.00486
O29 -0.00117 0.00108 -0.00087
O30 -0.00104 -0.00071 -0.00057
K1 0.00021 -0.00057 0.00084
Zn1 -0.00106 0.00011 0.00150
Zn2 -0.00007 -0.00002 -0.00131
Zn3 -0.00077 0.00016 0.00059
Zn4 0.00115 0.00082 -0.00035
Zn5 0.00523 0.01002 0.00844
Zn6 -0.00149 0.00020 0.00178
Cs1 -0.00113 -0.00064 -0.00027
Cs2 -0.00031 -0.00069 0.00039
Au1 0.00010 0.00080 -0.00096
Au2 -0.00765 -0.00739 -0.01191
Au3 0.00067 0.00029 -0.00191

H2 moved by 0.00568 -0.01388 0.00000
H1 0.00108 -0.00009 0.00086
H2 0.07673 0.13435 0.07678
H3 -0.00131 -0.00052 0.00006
H4 0.00031 -0.00074 -0.00028
H5 -0.00191 -0.00010 0.00154
H6 -0.00036 -0.00046 0.00205
H7 -0.00097 -0.00048 0.00043
H8 -0.00169 0.00263 0.00560
H9 0.00026 -0.00070 -0.00105
H10 0.00106 -0.00111 0.00052
H11 -0.00061 0.00108 -0.00050
H12 0.00173 -0.00031 -0.00045
N1 -0.00073 -0.00069 -0.00093
N2 -0.00220 -0.00231 0.00130
N3 0.01126 0.00614 0.00092
N4 0.00507 -0.02180 -0.00103
N5 -0.00055 0.00082 -0.00234
N6 0.00060 0.00085 -0.00445
O1 0.00237 -0.00002 0.00144
O2 -0.08494 -0.12899 -0.08836
O3 0.00246 -0.00281 0.00066
O4 -0.00157 -0.00025 -0.00017
O5 0.00059 -0.00007 -0.00026
O6 -0.00078 0.00105 -0.00082
O7 0.00053 0.00724 -0.00130
O8 0.00167 -0.00097 0.00111
O9 -0.00045 -0.00147 -0.00053
O10 -0.00086 0.00019 0.00074
O11 -0.00052 0.00061 0.00029
O12 -0.00169 0.00186 0.00163
O13 -0.00145 -0.00093 -0.00110
O14 -0.00037 0.00003 -0.00120
O15 -0.00031 -0.00152 0.00071
O16 0.00380 0.00133 -0.00399
O17 -0.01142 -0.00353 0.00104
O18 0.00523 0.00965 0.00707
O19 0.00108 0.00102 -0.00203
O20 0.00051 -0.00051 -0.00088
O21 0.00308 -0.00046 0.00047
O22 -0.00361 0.00224 0.00192
O23 0.00072 0.00049 -0.00005
O24 -0.00122 0.00015 0.00360
O25 0.00002 0.00094 0.00134
O26 -0.00045 -0.00016 -0.00169
O27 -0.00255 -0.00251 -0.00053
O28 0.00189 0.00002 -0.00118
O29 -0.00070 0.00103 -0.00115
O30 0.00039 -0.00034 -0.00182
K1 0.00038 -0.00094 0.00050
Zn1 -0.00148 -0.00011 0.00117
Zn2 -0.00087 0.00028 -0.00014
Zn3 0.00036 0.00025 0.00169
Zn4 0.00126 -0.00153 0.00005
Zn5 -0.00767 -0.01048 -0.00657
Zn6 -0.00018 0.00390 0.00137
Cs1 -0.00216 0.00240 0.00024
Cs2 0.00043 -0.00032 -0.00057
Au1 -0.00047 0.00148 -0.00022
Au2 0.01103 0.00514 0.01009
Au3 0.00008 0.00007 -0.00159

H2 moved by -0.00183 -0.00280 0.01462
H1 0.00072 0.00106 -0.00010
H2 -0.14668 -0.10441 -0.17034
H3 -0.00141 -0.00061 0.00093
H4 -0.00008 -0.00061 0.00043
H5 0.00201 -0.00066 -0.00089
H6 -0.00036 0.00093 -0.00180
H7 -0.00093 -0.00049 0.00066
H8 0.00411 -0.00322 -0.00732
H9 0.00082 0.00024 -0.00155
H10 -0.00032 -0.00015 -0.00119
H11 -0.00078 0.00087 -0.00046
H12 0.00229 -0.00050 -0.00032
N1 -0.00010 0.00113 -0.00141
N2 -0.00310 -0.00263 0.00265
N3 0.00731 0.00409 -0.00720
N4 -0.00424 0.00641 0.00181
N5 -0.00018 -0.00013 -0.00224
N6 0.00014 0.00085 -0.00220
O1 0.00246 0.00045 0.00108
O2 0.13828 0.10865 0.14778
O3 0.00015 -0.00177 0.00265
O4 -0.00211 0.00075 -0.00270
O5 0.00054 -0.00009 -0.00074
O6 -0.00098 0.00089 0.00177
O7 0.00089 -0.00405 0.00211
O8 0.00223 0.00183 0.00390
O9 -0.00023 -0.00155 -0.00146
O10 -0.00124 0.00060 0.00020
O11 -0.00027 -0.00040 0.00082
O12 -0.00139 0.00165 0.00095
O13 -0.00147 -0.00051 -0.00179
O14 0.00014 0.00038 -0.00240
O15 -0.00102 -0.00283 0.00090
O16 0.00430 0.00183 -0.00482
O17 -0.00873 -0.00441 0.00321
O18 0.00019 -0.00564 0.00508
O19 0.00222 -0.00032 0.00087
O20 0.00060 -0.00018 -0.00152
O21 0.00290 -0.00024 0.00037
O22 0.00033 -0.00201 0.00060
O23 0.00033 0.00003 0.00037
O24 -0.00088 -0.00026 0.00215
O25 0.00080 -0.00040 0.00276
O26 -0.00092 -0.00042 -0.00185
O27 -0.00203 -0.00298 -0.00038
O28 -0.00504 0.00148 0.00629
O29 -0.00100 0.00112 -0.00121
O30 -0.00064 -0.00086 -0.00125
K1 0.00031 -0.00078 0.00113
Zn1 -0.00123 0.00000 0.00209
Zn2 -0.00077 0.00062 -0.00130
Zn3 -0.00034 -0.00012 0.00122
Zn4 0.00158 -0.00032 0.00021
Zn5 -0.00275 0.00326 0.00044
Zn6 -0.00024 0.00209 0.00070
Cs1 -0.00214 0.00022 0.00431
Cs2 -0.00014 -0.00042 0.00012
Au1 -0.00018 0.00082 -0.00068
Au2 0.01802 0.00140 0.02026
Au3 0.00019 0.00029 -0.00167

H2 moved by 0.00183 0.00280 -0.01462
H1 0.00118 0.00027 0.00116
H2 0.14332 0.10005 0.17593
H3 -0.00119 -0.00044 -0.00058
H4 0.00072 -0.00028 -0.00046
H5 -0.00077 -0.00013 0.00147
H6 -0.00045 0.00038 0.00112
H7 -0.00095 -0.00045 0.00020
H8 -0.00157 0.00426 0.00826
H9 0.00002 -0.00103 -0.00031
H10 0.00046 -0.00035 0.00036
H11 -0.00063 0.00081 -0.00045
H12 0.00158 -0.00031 -0.00043
N1 -0.00088 0.00084 -0.00095
N2 -0.00158 -0.00179 0.00047
N3 -0.00221 0.00389 0.00149
N4 0.00401 -0.00555 0.00142
N5 -0.00082 0.00077 -0.00244
N6 0.00043 0.00010 -0.00544
O1 0.00215 0.00026 0.00186
O2 -0.13280 -0.10863 -0.15380
O3 0.00182 -0.00180 0.00039
O4 0.00049 0.00432 0.00082
O5 0.00050 -0.00028 0.00022
O6 -0.00041 0.00039 -0.00005
O7 -0.00049 0.00423 0.00108
O8 0.00303 0.00013 0.00148
O9 -0.00055 -0.00088 -0.00011
O10 -0.00065 0.00025 0.00102
O11 -0.00029 -0.00019 0.00020
O12 -0.00196 0.00187 0.00199
O13 -0.00123 -0.00088 -0.00054
O14 -0.00052 0.00017 -0.00088
O15 -0.00043 -0.00213 0.00087
O16 0.00339 0.00089 -0.00342
O17 -0.00483 -0.00377 -0.00024
O18 0.00217 0.00652 -0.00232
O19 0.00319 0.00208 -0.00442
O20 0.00041 -0.00096 -0.00046
O21 0.00318 -0.00044 0.00053
O22 -0.00257 0.00145 -0.00004
O23 0.00051 0.00001 -0.00065
O24 -0.00104 0.00051 0.00436
O25 0.00021 -0.00044 0.00114
O26 -0.00053 -0.00022 -0.00243
O27 0.00027 0.00089 0.00117
O28 0.00314 -0.00068 -0.00258
O29 -0.00087 0.00099 -0.00080
O30 -0.00003 -0.00022 -0.00109
K1 0.00029 -0.00074 0.00022
Zn1 -0.00131 0.00000 0.00058
Zn2 -0.00019 -0.00037 -0.00018
Zn3 -0.00007 0.00052 0.00103
Zn4 0.00084 -0.00039 -0.00052
Zn5 0.00018 -0.00417 0.00112
Zn6 -0.00138 0.00203 0.00243
Cs1 -0.00115 0.00155 -0.00445
Cs2 0.00025 -0.00059 -0.00028
Au1 -0.00018 0.00145 -0.00051
Au2 -0.01388 -0.00391 -0.02172
Au3 0.00058 0.00009 -0.00185

H3 moved by 0.01500 0.00000 0.00002
H1 0.00100 0.00085 0.00018
H2 0.00014 -0.00051 0.00044
H3 -0.06002 -0.01622 0.09135
H4 0.00107 -0.00047 0.00012
H5 0.00075 -0.00037 -0.00017
H6 -0.00049 0.00110 -0.00063
H7 -0.00150 -0.00049 0.00093
H8 0.00135 0.00057 0.00036
H9 0.00038 -0.00051 -0.00122
H10 0.00005 -0.00038 -0.00051
H11 -0.00290 0.00070 0.00223
H12 0.00420 0.00062 0.00050
N1 0.00007 0.00097 -0.00179
N2 -0.00312 -0.00067 0.00215
N3 0.00257 0.00355 -0.00445
N4 0.00035 0.00049 0.00151
N5 0.01042 0.01503 -0.01064
N6 -0.00022 0.00000 -0.00236
O1 0.04035 0.01270 -0.06871
O2 0.00113 -0.00165 -0.00058
O3 0.00153 -0.00170 0.00284
O4 -0.00198 0.00246 -0.00142
O5 0.00107 -0.00026 -0.00123
O6 -0.00129 -0.00067 0.00262
O7 0.00009 -0.00004 0.00186
O8 0.00287 0.00133 0.00359
O9 -0.00076 -0.00078 -0.00117
O10 0.00014 -0.00539 0.00056
O11 -0.00047 -0.00028 0.00083
O12 -0.00166 0.00088 0.00071
O13 -0.00282 -0.00565 0.00927
O14 0.00038 0.00059 -0.00224
O15 -0.00095 -0.00263 0.00120
O16 0.00397 0.00113 -0.00425
O17 -0.00673 -0.00402 0.00182
O18 0.00098 0.00045 0.00173
O19 0.00243 0.00078 -0.00078
O20 0.00050 -0.00135 -0.00099
O21 0.00082 -0.00054 0.00175
O22 -0.00145 -0.00034 0.00041
O23 0.00008 0.00007 0.00045
O24 -0.00095 0.00005 0.00240
O25 0.00032 -0.00059 0.00180
O26 0.00159 -0.00152 -0.00244
O27 -0.00053 -0.00091 0.00046
O28 -0.00088 0.00023 0.00226
O29 -0.00142 -0.00217 -0.00420
O30 -0.00159 -0.00096 0.00053
K1 0.00124 -0.00222 -0.00006
Zn1 -0.00054 0.00234 0.00194
Zn2 -0.00223 -0.00074 0.00100
Zn3 0.00076 0.00089 0.00149
Zn4 0.00073 -0.00098 0.00047
Zn5 -0.00116 -0.00021 0.00033
Zn6 -0.00165 0.00296 0.00040
Cs1 -0.00231 0.00067 0.00029
Cs2 0.00040 -0.00014 -0.00068
Au1 0.00692 -0.00206 -0.01616
Au2 0.00239 -0.00128 -0.00081
Au3 0.00651 0.00728 -0.01532

H3 moved by -0.01500 0.00000 -0.00002
H1 0.00089 0.00048 0.00087
H2 0.00004 -0.00057 0.00064
H3 0.06125 0.01622 -0.09598
H4 -0.00042 -0.00042 -0.00017
H5 0.00048 -0.00042 0.00077
H6 -0.00033 0.00022 -0.00002
H7 -0.00039 -0.00044 -0.00008
H8 0.00111 0.00056 0.00058
H9 0.00046 -0.00029 -0.00065
H10 0.00010 -0.00013 -0.00031
H11 0.00149 0.00106 -0.00316
H12 -0.00038 -0.00146 -0.00127
N1 -0.00104 0.00099 -0.00057
N2 -0.00157 -0.00374 0.00097
N3 0.00250 0.00441 -0.00132
N4 -0.00061 0.00021 0.00174
N5 -0.01136 -0.01445 0.00616
N6 0.00078 0.00094 -0.00530
O1 -0.03917 -0.01309 0.07732
O2 0.00140 -0.00190 -0.00073
O3 0.00042 -0.00187 0.00017
O4 0.00038 0.00266 -0.00050
O5 -0.00003 -0.00011 0.00070
O6 -0.00004 0.00189 -0.00091
O7 0.00034 0.00027 0.00127
O8 0.00240 0.00065 0.00180
O9 -0.00002 -0.00164 -0.00041
O10 -0.00203 0.00624 0.00067
O11 -0.00009 -0.00031 0.00019
O12 -0.00169 0.00263 0.00223
O13 0.00003 0.00424 -0.01196
O14 -0.00076 -0.00004 -0.00103
O15 -0.00050 -0.00232 0.00057
O16 0.00372 0.00160 -0.00399
O17 -0.00679 -0.00418 0.00118
O18 0.00134 0.00041 0.00118
O19 0.00297 0.00098 -0.00275
O20 0.00052 0.00021 -0.00099
O21 0.00516 -0.00015 -0.00091
O22 -0.00080 -0.00019 0.00020
O23 0.00076 -0.00002 -0.00073
O24 -0.00097 0.00022 0.00412
O25 0.00070 -0.00025 0.00209
O26 -0.00304 0.00086 -0.00183
O27 -0.00127 -0.00124 0.00032
O28 -0.00095 0.00055 0.00144
O29 -0.00048 0.00433 0.00221
O30 0.00102 -0.00006 -0.00289
K1 -0.00064 0.00072 0.00142
Zn1 -0.00200 -0.00236 0.00073
Zn2 0.00129 0.00100 -0.00248
Zn3 -0.00118 -0.00050 0.00076
Zn4 0.00171 0.00031 -0.00076
Zn5 -0.00147 -0.00058 0.00127
Zn6 0.00004 0.00113 0.00273
Cs1 -0.00099 0.00110 -0.00035
Cs2 -0.00028 -0.00087 0.00051
Au1 -0.00745 0.00422 0.01466
Au2 0.00127 -0.00100 -0.00105
Au3 -0.00592 -0.00672 0.01158

H3 moved by -0.00568 0.01388 0.00000
H1 0.00095 0.00066 0.00053
H2 0.00009 -0.00054 0.00050
H3 0.00686 -0.07369 0.04753
H4 0.00003 -0.00044 0.00006
H5 0.00067 -0.00040 0.00015
H6 -0.00004 0.00024 -0.00078
H7 -0.00103 0.00018 0.00023
H8 0.00122 0.00056 0.00044
H9 0.00042 -0.00042 -0.00093
H10 0.00008 -0.00031 -0.00042
H11 0.00008 0.00128 -0.00347
H12 0.00228 -0.00106 -0.00068
N1 -0.00056 0.00098 -0.00111
N2 -0.00186 -0.00197 0.00125
N3 0.00252 0.00404 -0.00284
N4 -0.00005 0.00047 0.00158
N5 0.00116 -0.00357 -0.00835
N6 0.00050 0.00154 -0.00377
O1 0.00223 0.05692 -0.05388
O2 0.00126 -0.00190 -0.00051
O3 0.00141 -0.00209 0.00200
O4 -0.00115 0.00299 -0.00119
O5 0.00084 -0.00068 -0.00015
O6 -0.00248 0.00405 -0.00135
O7 0.00018 0.00003 0.00164
O8 0.00261 0.00097 0.00265
O9 -0.00036 -0.00189 -0.00082
O10 -0.00181 0.00457 0.00226
O11 -0.00023 -0.00029 0.00047
O12 -0.00165 0.00184 0.00166
O13 -0.00244 0.00843 0.00426
O14 -0.00026 -0.00008 -0.00154
O15 -0.00067 -0.00249 0.00083
O16 0.00355 0.00122 -0.00399
O17 -0.00679 -0.00412 0.00149
O18 0.00113 0.00041 0.00151
O19 0.00267 0.00086 -0.00183
O20 0.00046 -0.00072 -0.00082
O21 0.00292 -0.00022 -0.00026
O22 -0.00120 -0.00029 0.00032
O23 0.00047 0.00002 -0.00019
O24 -0.00095 -0.00018 0.00318
O25 0.00033 -0.00038 0.00170
O26 -0.00242 0.00036 -0.00181
O27 -0.00060 -0.00095 0.00029
O28 -0.00089 0.00038 0.00192
O29 -0.00232 0.00064 -0.00232
O30 0.00132 0.00077 0.00031
K1 -0.00067 -0.00016 0.00165
Zn1 -0.00118 0.00085 0.00070
Zn2 -0.00109 0.00004 0.00035
Zn3 0.00059 0.00010 0.00149
Zn4 0.00072 -0.00009 0.00019
Zn5 -0.00152 -0.00024 0.00118
Zn6 -0.00044 0.00204 0.00187
Cs1 -0.00171 0.00082 -0.00061
Cs2 0.00003 -0.00052 -0.00013
Au1 -0.00572 -0.00033 0.02264
Au2 0.00163 -0.00148 -0.00083
Au3 0.00083 0.00323 -0.01427

H3 moved by 0.00568 -0.01388 0.00000
H1 0.00095 0.00068 0.00052
H2 0.00010 -0.00053 0.00058
H3 -0.00891 0.07531 -0.05390
H4 0.00062 -0.00045 -0.00010
H5 0.00056 -0.00039 0.00043
H6 -0.00077 0.00108 0.00011
H7 -0.00086 -0.00112 0.00064
H8 0.00124 0.00057 0.00049
H9 0.00043 -0.00038 -0.00094
H10 0.00007 -0.00020 -0.00040
H11 -0.00153 0.00041 0.00250
H12 0.00161 0.00027 -0.00007
N1 -0.00040 0.00099 -0.00127
N2 -0.00282 -0.00246 0.00186
N3 0.00255 0.00392 -0.00295
N4 -0.00020 0.00025 0.00166
N5 -0.00211 0.00458 0.00360
N6 0.00008 -0.00056 -0.00385
O1 0.00123 -0.05861 0.06394
O2 0.00127 -0.00164 -0.00079
O3 0.00057 -0.00150 0.00103
O4 -0.00046 0.00212 -0.00074
O5 0.00021 0.00032 -0.00038
O6 0.00108 -0.00281 0.00304
O7 0.00023 0.00019 0.00150
O8 0.00266 0.00102 0.00275
O9 -0.00043 -0.00056 -0.00076
O10 -0.00003 -0.00382 -0.00103
O11 -0.00033 -0.00030 0.00056
O12 -0.00169 0.00170 0.00129
O13 -0.00020 -0.01003 -0.00648
O14 -0.00011 0.00062 -0.00174
O15 -0.00078 -0.00247 0.00095
O16 0.00414 0.00151 -0.00425
O17 -0.00673 -0.00408 0.00151
O18 0.00119 0.00044 0.00141
O19 0.00273 0.00090 -0.00169
O20 0.00055 -0.00042 -0.00117
O21 0.00302 -0.00050 0.00115
O22 -0.00105 -0.00025 0.00028
O23 0.00037 0.00003 -0.00008
O24 -0.00098 0.00042 0.00331
O25 0.00069 -0.00046 0.00218
O26 0.00096 -0.00099 -0.00246
O27 -0.00119 -0.00119 0.00050
O28 -0.00094 0.00039 0.00179
O29 0.00047 0.00141 0.00029
O30 -0.00197 -0.00175 -0.00269
K1 0.00124 -0.00136 -0.00028
Zn1 -0.00139 -0.00085 0.00198
Zn2 0.00011 0.00026 -0.00181
Zn3 -0.00097 0.00031 0.00078
Zn4 0.00172 -0.00061 -0.00048
Zn5 -0.00111 -0.00055 0.00042
Zn6 -0.00117 0.00205 0.00127
Cs1 -0.00160 0.00095 0.00053
Cs2 0.00010 -0.00049 -0.00005
Au1 0.00569 0.00240 -0.02409
Au2 0.00204 -0.00081 -0.00102
Au3 0.00022 -0.00297 0.01064

H3 moved by -0.00183 -0.00280 0.01462
H1 0.00076 -0.00020 0.00214
H2 0.00024 -0.00036 0.00139
H3 0.09433 0.10325 -0.50396
H4 -0.00024 -0.00026 -0.00207
H5 0.00032 -0.00034 0.00159
H6 -0.00033 0.00013 0.00166
H7 0.00004 -0.00122 -0.00166
H8 0.00027 0.00054 0.00147
H9 0.00052 -0.00038 0.00053
H10 0.00019 -0.00014 0.00019
H11 0.00259 -0.00188 0.00061
H12 0.00140 -0.00061 -0.00206
N1 -0.00253 0.00101 0.00132
N2 0.00026 -0.00168 -0.00068
N3 0.00281 0.00581 0.00319
N4 -0.00147 -0.00056 0.00210
N5 -0.03350 -0.05070 0.00948
N6 0.00109 -0.00188 -0.01060
O1 -0.09085 -0.09729 0.51335
O2 0.00159 -0.00106 -0.00290
O3 0.00015 -0.00133 -0.00157
O4 0.00071 0.00185 0.00165
O5 -0.00028 -0.00020 0.00360
O6 0.00165 -0.00301 -0.00154
O7 0.00059 0.00095 0.00037
O8 0.00171 -0.00047 -0.00077
O9 0.00024 0.00010 0.00125
O10 -0.00237 0.01724 -0.00261
O11 0.00024 -0.00040 -0.00082
O12 -0.00225 0.00244 0.00309
O13 0.01926 0.02366 -0.02856
O14 -0.00173 -0.00018 0.00082
O15 -0.00003 -0.00172 -0.00038
O16 0.00211 0.00039 -0.00328
O17 -0.00706 -0.00460 -0.00015
O18 0.00150 0.00046 0.00026
O19 0.00379 0.00115 -0.00553
O20 0.00073 -0.00084 0.00051
O21 0.02070 0.00642 -0.00086
O22 -0.00024 0.00016 -0.00057
O23 0.00160 -0.00010 -0.00264
O24 -0.00128 0.00140 0.00809
O25 0.00064 -0.00041 0.00088
O26 -0.00266 0.00147 -0.00322
O27 -0.00148 -0.00172 -0.00082
O28 -0.00071 0.00096 -0.00055
O29 -0.00242 -0.00034 0.00394
O30 0.00229 0.00493 -0.00137
K1 -0.00149 0.00254 0.00002
Zn1 -0.00322 -0.00154 -0.00438
Zn2 0.00215 0.00177 0.00052
Zn3 -0.00080 -0.00054 -0.00046
Zn4 0.00294 0.00045 -0.00230
Zn5 -0.00123 -0.00072 0.00341
Zn6 -0.00024 0.00085 0.00507
Cs1 0.00123 0.00063 0.00324
Cs2 -0.00099 -0.00166 0.00242
Au1 -0.00758 0.01219 0.00710
Au2 0.00163 -0.00071 -0.00091
Au3 -0.00541 -0.01372 0.00194

H3 moved by 0.00183 0.00280 -0.01462
H1 0.00112 0.00151 -0.00103
H2 -0.00005 -0.00071 -0.00028
H3 -0.11128 -0.11620 0.57221
H4 0.00086 -0.00062 0.00196
H5 0.00090 -0.00045 -0.00096
H6 -0.00048 0.00118 -0.00225
H7 -0.00189 0.00027 0.00245
H8 0.00216 0.00059 -0.00050
H9 0.00033 -0.00042 -0.00235
H10 -0.00003 -0.00037 -0.00099
H11 -0.00389 0.00348 -0.00152
H12 0.00246 -0.00020 0.00125
N1 0.00148 0.00096 -0.00360
N2 -0.00485 -0.00275 0.00371
N3 0.00229 0.00223 -0.00873
N4 0.00116 0.00124 0.00116
N5 0.03117 0.04903 -0.01375
N6 -0.00049 0.00277 0.00272
O1 0.10964 0.11006 -0.57601
O2 0.00095 -0.00246 0.00152
O3 0.00179 -0.00223 0.00448
O4 -0.00228 0.00324 -0.00349
O5 0.00129 -0.00018 -0.00399
O6 -0.00297 0.00418 0.00320
O7 -0.00015 -0.00069 0.00272
O8 0.00352 0.00239 0.00603
O9 -0.00099 -0.00250 -0.00275
O10 0.00043 -0.01573 0.00369
O11 -0.00078 -0.00019 0.00180
O12 -0.00112 0.00112 -0.00008
O13 -0.02053 -0.02390 0.02354
O14 0.00129 0.00071 -0.00401
O15 -0.00139 -0.00321 0.00211
O16 0.00552 0.00230 -0.00492
O17 -0.00648 -0.00362 0.00309
O18 0.00083 0.00040 0.00261
O19 0.00165 0.00061 0.00187
O20 0.00029 -0.00030 -0.00244
O21 -0.01396 -0.00677 0.00172
O22 -0.00198 -0.00067 0.00115
O23 -0.00072 0.00015 0.00227
O24 -0.00066 -0.00110 -0.00142
O25 0.00037 -0.00044 0.00297
O26 0.00113 -0.00202 -0.00111
O27 -0.00033 -0.00046 0.00156
O28 -0.00111 -0.00016 0.00416
O29 0.00050 0.00240 -0.00580
O30 -0.00283 -0.00583 -0.00097
K1 0.00202 -0.00392 0.00128
Zn1 0.00062 0.00150 0.00685
Zn2 -0.00302 -0.00143 -0.00194
Zn3 0.00037 0.00092 0.00267
Zn4 -0.00045 -0.00113 0.00194
Zn5 -0.00138 -0.00007 -0.00172
Zn6 -0.00137 0.00320 -0.00179
Cs1 -0.00441 0.00113 -0.00321
Cs2 0.00106 0.00060 -0.00250
Au1 0.00680 -0.00934 -0.00812
Au2 0.00204 -0.00156 -0.00094
Au3 0.00579 0.01347 -0.00549

H4 moved by 0.01500 0.00000 0.00002
H1 0.00092 0.00078 0.00035
H2 -0.00039 -0.00071 0.00003
H3 -0.00055 -0.00054 -0.00030
H4 -0.16886 0.02672 0.26407
H5 0.00056 -0.00048 0.00057
H6 -0.00061 0.00047 -0.00014
H7 -0.00044 -0.00054 0.00046
H8 0.00177 0.00067 0.00006
H9 0.00048 -0.00029 -0.00096
H10 0.00011 -0.00041 -0.00074
H11 -0.00034 0.00081 -0.00048
H12 0.00385 -0.00098 -0.00670
N1 -0.00050 0.00123 -0.00137
N2 -0.00205 -0.00266 0.00152
N3 0.00212 0.00372 -0.00295
N4 -0.00047 0.00000 0.00167
N5 0.00436 -0.00019 -0.00311
N6 0.00664 0.01207 -0.00202
O1 0.00192 0.00083 0.00155
O2 0.00256 -0.00596 0.00066
O3 0.00045 -0.00144 0.00116
O4 0.16134 -0.02498 -0.27364
O5 0.00003 -0.00042 -0.00044
O6 0.00075 0.00151 0.00045
O7 0.00031 0.00030 0.00138
O8 0.00272 0.00116 0.00283
O9 0.00252 -0.01028 0.00085
O10 -0.00234 0.00173 0.00077
O11 -0.00022 -0.00043 0.00060
O12 -0.00158 0.00218 0.00168
O13 -0.00282 -0.00150 -0.00058
O14 -0.00364 -0.00214 -0.00060
O15 -0.00074 -0.00265 0.00100
O16 0.00403 0.00148 -0.00419
O17 -0.00632 -0.00402 0.00183
O18 0.00127 0.00063 0.00153
O19 0.00278 0.00094 -0.00180
O20 0.00060 -0.00026 -0.00115
O21 -0.00017 -0.00016 -0.00044
O22 -0.00080 -0.00018 0.00068
O23 0.00041 -0.00005 -0.00002
O24 -0.00036 -0.00226 0.00044
O25 -0.00102 0.00067 0.00292
O26 -0.00124 -0.00056 -0.00210
O27 -0.00149 -0.00160 0.00014
O28 -0.00125 0.00033 0.00220
O29 0.00115 -0.00021 0.00140
O30 0.00015 -0.00034 -0.00170
K1 0.00081 0.00042 0.00113
Zn1 -0.00086 -0.00062 0.00155
Zn2 0.00071 0.00056 -0.00045
Zn3 -0.00285 -0.00061 0.00386
Zn4 0.00157 0.00033 0.00038
Zn5 -0.00148 0.00006 0.00126
Zn6 -0.00047 0.00181 0.00151
Cs1 -0.00107 0.00048 -0.00109
Cs2 -0.00036 -0.00065 -0.00040
Au1 0.00054 0.00105 0.00029
Au2 -0.00239 0.00550 0.00631
Au3 0.00018 -0.00030 -0.00171

H4 moved by -0.01500 0.00000 -0.00002
H1 0.00098 0.00056 0.00070
H2 0.00057 -0.00035 0.00104
H3 -0.00204 -0.00051 0.00065
H4 0.17321 -0.02700 -0.25346
H5 0.00068 -0.00031 0.00001
H6 -0.00020 0.00084 -0.00052
H7 -0.00144 -0.00040 0.00040
H8 0.00069 0.00045 0.00089
H9 0.00036 -0.00050 -0.00091
H10 0.00004 -0.00010 -0.00008
H11 -0.00107 0.00087 -0.00042
H12 0.00022 0.00011 0.00579
N1 -0.00048 0.00074 -0.00100
N2 -0.00261 -0.00179 0.00158
N3 0.00297 0.00425 -0.00282
N4 0.00023 0.00071 0.00157
N5 -0.00528 0.00082 -0.00158
N6 -0.00607 -0.01115 -0.00568
O1 0.00269 -0.00015 0.00139
O2 -0.00008 0.00241 -0.00199
O3 0.00153 -0.00213 0.00189
O4 -0.16691 0.02933 0.26109
O5 0.00100 0.00007 -0.00008
O6 -0.00215 -0.00022 0.00125
O7 0.00011 -0.00008 0.00176
O8 0.00254 0.00081 0.00256
O9 -0.00338 0.00796 -0.00253
O10 0.00043 -0.00086 0.00045
O11 -0.00034 -0.00015 0.00043
O12 -0.00178 0.00136 0.00128
O13 0.00010 0.00010 -0.00174
O14 0.00324 0.00266 -0.00264
O15 -0.00071 -0.00230 0.00077
O16 0.00365 0.00125 -0.00404
O17 -0.00721 -0.00419 0.00117
O18 0.00104 0.00023 0.00138
O19 0.00262 0.00082 -0.00172
O20 0.00041 -0.00086 -0.00084
O21 0.00619 -0.00052 0.00132
O22 -0.00146 -0.00036 -0.00008
O23 0.00043 0.00010 -0.00026
O24 -0.00159 0.00249 0.00611
O25 0.00207 -0.00155 0.00093
O26 -0.00020 -0.00007 -0.00220
O27 -0.00030 -0.00054 0.00066
O28 -0.00057 0.00045 0.00150
O29 -0.00305 0.00235 -0.00333
O30 -0.00078 -0.00074 -0.00068
K1 -0.00021 -0.00193 0.00022
Zn1 -0.00169 0.00056 0.00112
Zn2 -0.00172 -0.00029 -0.00106
Zn3 0.00244 0.00117 -0.00150
Zn4 0.00087 -0.00105 -0.00067
Zn5 -0.00115 -0.00084 0.00033
Zn6 -0.00117 0.00231 0.00163
Cs1 -0.00222 0.00129 0.00102
Cs2 0.00048 -0.00037 0.00023
Au1 -0.00090 0.00122 -0.00148
Au2 0.00631 -0.00771 -0.00804
Au3 0.00058 0.00069 -0.00178

H4 moved by -0.00568 0.01388 0.00000
H1 0.00094 0.00055 0.00059
H2 0.00011 -0.00023 0.00060
H3 -0.00160 -0.00052 0.00052
H4 0.09196 -0.05882 -0.13750
H5 0.00069 -0.00040 0.00017
H6 -0.00045 0.00072 -0.00045
H7 -0.00051 -0.00059 0.00065
H8 0.00101 0.00047 0.00068
H9 0.00042 -0.00044 -0.00102
H10 -0.00034 0.00017 -0.00034
H11 -0.00081 0.00096 -0.00049
H12 0.00265 -0.00061 0.00290
N1 -0.00044 0.00111 -0.00117
N2 -0.00553 0.00106 0.00336
N3 0.00280 0.00408 -0.00323
N4 0.00009 0.00063 0.00150
N5 -0.00154 -0.00004 -0.00204
N6 0.00553 0.01301 -0.00592
O1 0.00238 0.00029 0.00142
O2 -0.00142 0.00194 -0.00166
O3 0.00101 -0.00203 0.00185
O4 -0.09036 0.05591 0.13445
O5 -0.00021 -0.00022 -0.00048
O6 -0.00044 0.00104 0.00074
O7 0.00015 -0.00008 0.00170
O8 0.00263 0.00101 0.00285
O9 -0.00563 -0.00459 0.00513
O10 -0.00094 0.00049 0.00051
O11 -0.00031 -0.00033 0.00041
O12 0.00019 -0.00055 -0.00020
O13 -0.00082 -0.00019 -0.00168
O14 -0.00217 -0.00372 0.00051
O15 -0.00079 -0.00259 0.00083
O16 0.00494 0.00104 -0.00517
O17 -0.00707 -0.00394 0.00151
O18 0.00109 0.00029 0.00145
O19 0.00263 0.00083 -0.00150
O20 0.00142 -0.00287 -0.00066
O21 0.00362 -0.00014 0.00058
O22 -0.00125 -0.00039 0.00046
O23 0.00043 0.00000 -0.00006
O24 -0.00168 -0.00264 0.00125
O25 -0.00023 -0.00014 0.00434
O26 -0.00026 -0.00011 -0.00200
O27 -0.00091 -0.00066 0.00053
O28 -0.00074 0.00049 0.00181
O29 -0.00404 0.00202 -0.00267
O30 -0.00005 -0.00016 -0.00127
K1 0.00115 0.00001 0.00108
Zn1 -0.00149 0.00029 0.00167
Zn2 0.00009 0.00034 -0.00126
Zn3 -0.00593 0.00129 0.01193
Zn4 0.00157 -0.00049 0.00022
Zn5 -0.00100 -0.00144 0.00030
Zn6 -0.00110 0.00215 0.00142
Cs1 -0.00151 0.00006 0.00008
Cs2 -0.00034 -0.00027 -0.00059
Au1 -0.00034 0.00073 -0.00080
Au2 0.01235 -0.00422 -0.01613
Au3 0.00035 0.00041 -0.00169

H4 moved by 0.00568 -0.01388 0.00000
H1 0.00095 0.00079 0.00047
H2 0.00007 -0.00085 0.00048
H3 -0.00099 -0.00053 -0.00017
H4 -0.08772 0.05419 0.13368
H5 0.00054 -0.00039 0.00042
H6 -0.00036 0.00059 -0.00020
H7 -0.00138 -0.00035 0.00021
H8 0.00146 0.00065 0.00026
H9 0.00042 -0.00036 -0.00085
H10 0.00049 -0.00068 -0.00048
H11 -0.00060 0.00071 -0.00041
H12 0.00118 -0.00008 -0.00369
N1 -0.00053 0.00085 -0.00120
N2 0.00080 -0.00547 -0.00022
N3 0.00228 0.00388 -0.00254
N4 -0.00034 0.00007 0.00175
N5 0.00052 0.00069 -0.00263
N6 -0.00498 -0.01200 -0.00152
O1 0.00223 0.00043 0.00151
O2 0.00396 -0.00544 0.00035
O3 0.00096 -0.00153 0.00118
O4 0.08523 -0.04668 -0.13188
O5 0.00125 -0.00015 -0.00004
O6 -0.00097 0.00021 0.00095
O7 0.00027 0.00031 0.00143
O8 0.00263 0.00097 0.00255
O9 0.00497 0.00191 -0.00682
O10 -0.00095 0.00035 0.00071
O11 -0.00025 -0.00026 0.00062
O12 -0.00352 0.00406 0.00312
O13 -0.00187 -0.00119 -0.00065
O14 0.00173 0.00423 -0.00379
O15 -0.00066 -0.00237 0.00094
O16 0.00277 0.00169 -0.00309
O17 -0.00645 -0.00427 0.00148
O18 0.00123 0.00057 0.00147
O19 0.00278 0.00092 -0.00202
O20 -0.00040 0.00172 -0.00132
O21 0.00248 -0.00055 0.00033
O22 -0.00101 -0.00013 0.00015
O23 0.00041 0.00005 -0.00022
O24 -0.00021 0.00287 0.00520
O25 0.00128 -0.00075 -0.00050
O26 -0.00120 -0.00052 -0.00230
O27 -0.00089 -0.00150 0.00025
O28 -0.00109 0.00028 0.00189
O29 0.00219 0.00001 0.00068
O30 -0.00060 -0.00091 -0.00110
K1 -0.00055 -0.00153 0.00026
Zn1 -0.00102 -0.00029 0.00100
Zn2 -0.00106 -0.00006 -0.00020
Zn3 0.00547 -0.00105 -0.01004
Zn4 0.00087 -0.00020 -0.00051
Zn5 -0.00161 0.00068 0.00128
Zn6 -0.00053 0.00196 0.00171
Cs1 -0.00179 0.00170 -0.00015
Cs2 0.00045 -0.00074 0.00042
Au1 -0.00002 0.00154 -0.00038
Au2 -0.00879 0.00198 0.01394
Au3 0.00039 -0.00005 -0.00180

H4 moved by -0.00183 -0.00280 0.01462
H1 0.00091 0.00013 0.00152
H2 0.00054 -0.00014 0.00121
H3 -0.00124 -0.00038 -0.00179
H4 0.25327 -0.03155 -0.51116
H5 0.00050 -0.00035 0.00068
H6 -0.00036 0.00051 0.00045
H7 -0.00197 -0.00017 -0.00046
H8 0.00013 0.00044 0.00143
H9 0.00040 -0.00051 -0.00010
H10 0.00022 -0.00026 0.00020
H11 -0.00081 0.00052 -0.00061
H12 -0.00483 0.00263 -0.00255
N1 -0.00149 0.00079 0.00025
N2 -0.00181 -0.00271 0.00139
N3 0.00272 0.00457 -0.00073
N4 -0.00082 0.00034 0.00191
N5 0.00170 0.00097 -0.00324
N6 -0.01405 -0.03454 -0.02412
O1 0.00161 0.00068 0.00289
O2 0.00133 -0.00065 -0.00361
O3 0.00114 -0.00134 0.00026
O4 -0.25079 0.02108 0.49851
O5 0.00172 -0.00054 0.00168
O6 -0.00154 -0.00092 0.00082
O7 0.00036 0.00035 0.00118
O8 0.00235 0.00042 0.00151
O9 0.00682 0.02344 0.00883
O10 -0.00132 0.00070 0.00097
O11 -0.00013 -0.00032 -0.00031
O12 -0.00189 0.00203 0.00203
O13 -0.00238 -0.00166 0.00031
O14 0.00769 0.01250 -0.00412
O15 -0.00042 -0.00192 0.00021
O16 0.00313 0.00120 -0.00386
O17 -0.00702 -0.00437 0.00054
O18 0.00136 0.00013 0.00081
O19 0.00308 0.00097 -0.00299
O20 0.00007 -0.00066 -0.00059
O21 0.00152 -0.00047 0.00062
O22 -0.00085 -0.00013 -0.00070
O23 0.00096 0.00007 -0.00152
O24 -0.00113 0.00696 0.01733
O25 0.00158 -0.00167 -0.00013
O26 -0.00012 0.00054 -0.00227
O27 -0.00071 -0.00141 -0.00014
O28 -0.00038 0.00071 0.00030
O29 0.00398 -0.00245 0.00061
O30 -0.00052 -0.00088 -0.00006
K1 -0.00028 -0.00150 0.00014
Zn1 -0.00124 0.00136 -0.00178
Zn2 -0.00125 0.00037 0.00068
Zn3 0.00163 0.01027 0.00043
Zn4 0.00091 -0.00042 -0.00217
Zn5 -0.00090 -0.00056 0.00140
Zn6 -0.00119 0.00167 0.00276
Cs1 -0.00318 0.00216 0.00249
Cs2 0.00107 -0.00079 0.00213
Au1 0.00140 0.00119 -0.00057
Au2 0.00027 -0.00669 0.01292
Au3 0.00020 0.00026 -0.00181

H4 moved by 0.00183 0.00280 -0.01462
H1 0.00098 0.00120 -0.00044
H2 -0.00034 -0.00092 -0.00010
H3 -0.00136 -0.00067 0.00210
H4 -0.28554 0.03531 0.56189
H5 0.00074 -0.00044 -0.00009
H6 -0.00045 0.00080 -0.00109
H7 0.00004 -0.00075 0.00129
H8 0.00230 0.00068 -0.00046
H9 0.00044 -0.00029 -0.00174
H10 -0.00006 -0.00025 -0.00100
H11 -0.00060 0.00115 -0.00030
H12 0.00850 -0.00339 0.00179
N1 0.00049 0.00116 -0.00258
N2 -0.00281 -0.00177 0.00169
N3 0.00237 0.00342 -0.00498
N4 0.00054 0.00037 0.00134
N5 -0.00270 -0.00029 -0.00146
N6 0.01406 0.03405 0.01534
O1 0.00299 0.00003 0.00007
O2 0.00111 -0.00275 0.00221
O3 0.00085 -0.00221 0.00274
O4 0.28147 -0.02184 -0.55048
O5 -0.00063 0.00016 -0.00214
O6 0.00011 0.00215 0.00088
O7 0.00007 -0.00011 0.00194
O8 0.00290 0.00154 0.00385
O9 -0.00701 -0.02424 -0.01046
O10 -0.00056 0.00014 0.00026
O11 -0.00043 -0.00027 0.00132
O12 -0.00149 0.00154 0.00096
O13 -0.00033 0.00025 -0.00259
O14 -0.00771 -0.01140 0.00077
O15 -0.00102 -0.00302 0.00154
O16 0.00452 0.00153 -0.00436
O17 -0.00652 -0.00385 0.00242
O18 0.00096 0.00071 0.00209
O19 0.00234 0.00079 -0.00057
O20 0.00091 -0.00046 -0.00138
O21 0.00456 -0.00022 0.00031
O22 -0.00139 -0.00040 0.00127
O23 -0.00010 -0.00001 0.00120
O24 -0.00080 -0.00641 -0.01028
O25 -0.00051 0.00074 0.00394
O26 -0.00130 -0.00113 -0.00203
O27 -0.00107 -0.00075 0.00091
O28 -0.00143 0.00007 0.00335
O29 -0.00576 0.00448 -0.00260
O30 -0.00014 -0.00021 -0.00229
K1 0.00084 -0.00007 0.00118
Zn1 -0.00131 -0.00130 0.00437
Zn2 0.00022 -0.00009 -0.00208
Zn3 -0.00190 -0.00938 0.00187
Zn4 0.00151 -0.00029 0.00182
Zn5 -0.00170 -0.00022 0.00020
Zn6 -0.00046 0.00243 0.00042
Cs1 -0.00017 -0.00033 -0.00248
Cs2 -0.00091 -0.00024 -0.00223
Au1 -0.00172 0.00110 -0.00061
Au2 0.00378 0.00402 -0.01481
Au3 0.00057 0.00011 -0.00169

H5 moved by 0.01500 0.00000 0.00002
H1 0.00063 0.00021 0.00099
H2 0.00216 0.00308 0.00295
H3 -0.00116 -0.00041 -0.00009
H4 0.00026 -0.00039 -0.00015
H5 -0.55414 0.08014 0.17746
H6 -0.00030 -0.00092 0.00322
H7 -0.00111 -0.00051 0.00044
H8 0.00263 0.00108 0.00006
H9 -0.00021 0.00020 -0.00054
H10 0.00183 -0.00110 0.00103
H11 -0.00087 0.00051 -0.00111
H12 0.00256 -0.00055 -0.00059
N1 -0.00282 -0.00010 0.00083
N2 -0.00225 -0.00165 0.00119
N3 0.00082 0.00397 -0.00092
N4 0.01957 -0.02493 0.00064
N5 -0.00106 0.00065 -0.00237
N6 0.00065 0.00081 -0.00447
O1 0.00285 0.00052 0.00243
O2 -0.00054 -0.00387 -0.00257
O3 0.55542 -0.07980 -0.18075
O4 -0.00104 0.00272 -0.00112
O5 0.00070 -0.00003 0.00010
O6 -0.00012 0.00109 -0.00144
O7 -0.00075 0.00885 0.00027
O8 0.00297 0.00091 0.00190
O9 -0.00068 -0.00128 -0.00066
O10 -0.00065 0.00026 0.00088
O11 0.00047 -0.00043 -0.00014
O12 -0.00164 0.00161 0.00161
O13 -0.00121 -0.00075 -0.00081
O14 -0.00047 0.00009 -0.00118
O15 0.00030 -0.00133 0.00031
O16 0.00366 0.00095 -0.00389
O17 -0.00524 -0.00371 0.00093
O18 -0.01290 0.01008 0.00616
O19 0.00409 0.00272 -0.00308
O20 0.00047 -0.00106 -0.00089
O21 0.00337 -0.00036 0.00037
O22 -0.01409 0.00339 0.00099
O23 0.00146 -0.00062 -0.00181
O24 -0.00105 0.00016 0.00364
O25 -0.00248 -0.00116 0.00090
O26 -0.00218 0.00258 0.00013
O27 -0.00048 -0.00340 0.00064
O28 -0.00296 0.00117 0.00094
O29 -0.00146 -0.00039 0.00103
O30 -0.00047 -0.00071 -0.00142
K1 0.00023 -0.00090 0.00028
Zn1 -0.00116 0.00086 0.00098
Zn2 0.00306 0.00756 -0.00616
Zn3 0.00074 0.00027 0.00131
Zn4 0.00049 -0.00182 -0.00049
Zn5 -0.00078 0.00109 0.00130
Zn6 0.00235 -0.00701 0.00133
Cs1 -0.00132 0.00202 -0.00128
Cs2 0.00189 -0.00037 0.00249
Au1 -0.00045 0.00163 0.00011
Au2 0.00216 -0.00162 -0.00019
Au3 0.00018 -0.00005 -0.00173

H5 moved by -0.01500 0.00000 -0.00002
H1 0.00124 0.00111 0.00010
H2 -0.00190 -0.00401 -0.00177
H3 -0.00143 -0.00063 0.00042
H4 0.00038 -0.00050 0.00009
H5 0.61323 -0.09110 -0.20322
H6 -0.00052 0.00218 -0.00374
H7 -0.00078 -0.00042 0.00041
H8 -0.00012 0.00006 0.00087
H9 0.00104 -0.00097 -0.00130
H10 -0.00161 0.00057 -0.00179
H11 -0.00054 0.00116 0.00019
H12 0.00132 -0.00026 -0.00018
N1 0.00179 0.00203 -0.00315
N2 -0.00242 -0.00276 0.00190
N3 0.00418 0.00398 -0.00475
N4 -0.01911 0.02435 0.00264
N5 0.00007 0.00002 -0.00233
N6 -0.00006 0.00016 -0.00323
O1 0.00177 0.00019 0.00053
O2 0.00301 0.00025 0.00119
O3 -0.61064 0.08669 0.20989
O4 -0.00057 0.00240 -0.00081
O5 0.00034 -0.00034 -0.00060
O6 -0.00125 0.00019 0.00304
O7 0.00119 -0.00823 0.00279
O8 0.00231 0.00106 0.00346
O9 -0.00011 -0.00117 -0.00090
O10 -0.00124 0.00058 0.00036
O11 -0.00102 -0.00015 0.00115
O12 -0.00171 0.00192 0.00136
O13 -0.00150 -0.00065 -0.00150
O14 0.00008 0.00045 -0.00207
O15 -0.00172 -0.00359 0.00145
O16 0.00402 0.00176 -0.00434
O17 -0.00823 -0.00448 0.00204
O18 0.01407 -0.00881 -0.00277
O19 0.00135 -0.00091 -0.00050
O20 0.00054 -0.00009 -0.00108
O21 0.00271 -0.00032 0.00054
O22 0.01132 -0.00371 -0.00038
O23 -0.00060 0.00067 0.00150
O24 -0.00088 0.00010 0.00290
O25 0.00337 0.00025 0.00295
O26 0.00070 -0.00314 -0.00439
O27 -0.00132 0.00119 0.00014
O28 0.00106 -0.00035 0.00270
O29 -0.00042 0.00246 -0.00300
O30 -0.00017 -0.00036 -0.00097
K1 0.00037 -0.00062 0.00105
Zn1 -0.00138 -0.00084 0.00166
Zn2 -0.00387 -0.00690 0.00438
Zn3 -0.00112 0.00015 0.00095
Zn4 0.00193 0.00108 0.00019
Zn5 -0.00183 -0.00182 0.00032
Zn6 -0.00383 0.01057 0.00181
Cs1 -0.00197 -0.00021 0.00116
Cs2 -0.00174 -0.00063 -0.00264
Au1 0.00004 0.00067 -0.00135
Au2 0.00152 -0.00068 -0.00163
Au3 0.00056 0.00040 -0.00177

H5 moved by -0.00568 0.01388 0.00000
H1 0.00056 0.00116 0.00029
H2 -0.00002 -0.00191 -0.00053
H3 -0.00133 -0.00056 0.00033
H4 0.00026 -0.00050 0.00005
H5 0.30507 -0.09003 -0.08993
H6 -0.00118 0.00154 -0.00174
H7 -0.00089 -0.00047 0.00044
H8 0.00125 0.00056 0.00035
H9 0.00098 0.00105 -0.00130
H10 -0.00097 0.00002 -0.00109
H11 -0.00086 0.00108 -0.00035
H12 0.00157 -0.00026 -0.00016
N1 -0.00208 0.00247 0.00094
N2 -0.00236 -0.00259 0.00191
N3 0.00520 0.00586 -0.00468
N4 -0.01082 0.00142 0.00467
N5 -0.00029 0.00013 -0.00237
N6 0.00016 0.00034 -0.00357
O1 0.00202 0.00038 0.00116
O2 0.00128 -0.00100 0.00006
O3 -0.29608 0.07252 0.09308
O4 -0.00049 0.00243 -0.00103
O5 0.00024 -0.00008 -0.00019
O6 -0.00032 0.00051 0.00167
O7 0.00279 -0.00014 0.00109
O8 0.00225 -0.00015 0.00301
O9 -0.00028 -0.00117 -0.00085
O10 -0.00107 0.00052 0.00053
O11 0.00053 -0.00127 0.00027
O12 -0.00178 0.00182 0.00131
O13 -0.00135 -0.00061 -0.00131
O14 -0.00006 0.00038 -0.00182
O15 -0.00083 -0.00270 0.00025
O16 0.00390 0.00156 -0.00437
O17 -0.00856 -0.00446 0.00184
O18 0.00741 0.00645 -0.00118
O19 0.00176 -0.00140 -0.00039
O20 0.00049 -0.00026 -0.00115
O21 0.00292 -0.00033 0.00048
O22 0.00230 -0.00004 -0.00011
O23 0.00050 -0.00095 -0.00184
O24 -0.00084 0.00008 0.00313
O25 0.00398 0.00224 0.00168
O26 -0.00057 0.00042 -0.00144
O27 -0.00220 -0.00106 0.00102
O28 -0.00111 0.00126 0.00129
O29 -0.00084 0.00224 -0.00226
O30 -0.00049 -0.00035 -0.00139
K1 0.00014 -0.00061 0.00093
Zn1 -0.00100 -0.00058 0.00166
Zn2 0.00723 -0.00443 -0.00294
Zn3 -0.00127 0.00017 0.00166
Zn4 0.00122 0.00012 -0.00051
Zn5 0.00010 -0.00102 0.00104
Zn6 -0.01658 0.01095 0.00674
Cs1 -0.00144 0.00054 0.00023
Cs2 -0.00033 -0.00125 -0.00090
Au1 -0.00002 0.00074 -0.00081
Au2 0.00174 -0.00100 -0.00108
Au3 0.00041 0.00021 -0.00180

H5 moved by 0.00568 -0.01388 0.00000
H1 0.00132 0.00018 0.00076
H2 0.00021 0.00083 0.00161
H3 -0.00127 -0.00048 0.00002
H4 0.00038 -0.00039 -0.00009
H5 -0.29459 0.09553 0.08634
H6 0.00037 -0.00023 0.00110
H7 -0.00099 -0.00046 0.00041
H8 0.00122 0.00055 0.00060
H9 -0.00015 -0.00186 -0.00057
H10 0.00112 -0.00051 0.00026
H11 -0.00054 0.00059 -0.00055
H12 0.00229 -0.00055 -0.00060
N1 0.00112 -0.00049 -0.00335
N2 -0.00232 -0.00184 0.00120
N3 -0.00006 0.00214 -0.00115
N4 0.01062 -0.00050 -0.00148
N5 -0.00070 0.00052 -0.00231
N6 0.00041 0.00063 -0.00408
O1 0.00260 0.00033 0.00179
O2 0.00124 -0.00253 -0.00137
O3 0.28916 -0.08273 -0.08612
O4 -0.00112 0.00268 -0.00090
O5 0.00080 -0.00029 -0.00033
O6 -0.00107 0.00075 0.00001
O7 -0.00242 0.00029 0.00207
O8 0.00301 0.00210 0.00240
O9 -0.00050 -0.00127 -0.00073
O10 -0.00083 0.00033 0.00069
O11 -0.00108 0.00067 0.00076
O12 -0.00157 0.00170 0.00164
O13 -0.00135 -0.00078 -0.00101
O14 -0.00032 0.00017 -0.00145
O15 -0.00063 -0.00227 0.00154
O16 0.00379 0.00117 -0.00386
O17 -0.00500 -0.00376 0.00117
O18 -0.00510 -0.00583 0.00412
O19 0.00361 0.00311 -0.00310
O20 0.00053 -0.00089 -0.00083
O21 0.00316 -0.00035 0.00043
O22 -0.00452 -0.00053 0.00072
O23 0.00034 0.00099 0.00158
O24 -0.00108 0.00017 0.00339
O25 -0.00294 -0.00310 0.00219
O26 -0.00088 -0.00102 -0.00285
O27 0.00040 -0.00109 -0.00026
O28 -0.00070 -0.00046 0.00239
O29 -0.00103 -0.00015 0.00027
O30 -0.00015 -0.00072 -0.00101
K1 0.00046 -0.00090 0.00041
Zn1 -0.00154 0.00058 0.00102
Zn2 -0.00814 0.00486 0.00147
Zn3 0.00086 0.00025 0.00062
Zn4 0.00123 -0.00082 0.00024
Zn5 -0.00271 0.00025 0.00058
Zn6 0.01445 -0.00648 -0.00336
Cs1 -0.00186 0.00122 -0.00031
Cs2 0.00047 0.00023 0.00076
Au1 -0.00036 0.00155 -0.00041
Au2 0.00193 -0.00129 -0.00076
Au3 0.00034 0.00015 -0.00169

H5 moved by -0.00183 -0.00280 0.01462
H1 0.00161 0.00144 -0.00060
H2 -0.00102 -0.00255 -0.00128
H3 -0.00178 -0.00088 0.00135
H4 0.00062 -0.00046 0.00040
H5 0.24380 -0.01660 -0.10810
H6 0.00004 0.00117 -0.00300
H7 -0.00105 -0.00067 0.00083
H8 0.00070 0.00032 0.00052
H9 0.00052 -0.00092 -0.00221
H10 -0.00089 -0.00016 -0.00123
H11 -0.00097 0.00094 -0.00036
H12 0.00209 -0.00038 -0.00041
N1 -0.00027 0.00378 -0.00155
N2 -0.00299 -0.00240 0.00256
N3 0.00222 0.00227 -0.00689
N4 -0.00840 0.01627 0.00228
N5 -0.00102 -0.00073 -0.00203
N6 -0.00015 0.00053 -0.00164
O1 0.00289 -0.00021 0.00036
O2 0.00238 -0.00082 0.00101
O3 -0.23977 0.01682 0.09879
O4 -0.00141 0.00253 -0.00108
O5 0.00087 0.00013 -0.00093
O6 -0.00179 0.00135 0.00248
O7 0.00041 -0.00532 0.00367
O8 0.00310 0.00282 0.00441
O9 -0.00046 -0.00120 -0.00140
O10 -0.00100 0.00080 0.00004
O11 -0.00002 -0.00165 0.00097
O12 -0.00142 0.00161 0.00100
O13 -0.00090 -0.00015 -0.00199
O14 0.00025 0.00059 -0.00266
O15 -0.00129 -0.00416 0.00082
O16 0.00417 0.00156 -0.00482
O17 -0.00674 -0.00401 0.00238
O18 0.00959 -0.00683 0.00502
O19 0.00175 -0.00007 0.00029
O20 0.00061 -0.00036 -0.00148
O21 0.00336 -0.00019 0.00021
O22 0.00608 -0.00305 -0.00127
O23 0.00009 -0.00090 0.00044
O24 -0.00108 -0.00001 0.00185
O25 0.00091 -0.00087 0.00271
O26 -0.00055 -0.00046 -0.00230
O27 -0.00036 0.00080 0.00092
O28 0.00077 -0.00167 0.00427
O29 -0.00062 0.00042 -0.00067
O30 -0.00057 -0.00087 -0.00106
K1 0.00017 -0.00074 0.00131
Zn1 -0.00157 -0.00005 0.00211
Zn2 -0.01355 -0.00251 0.00686
Zn3 0.00045 0.00006 0.00089
Zn4 0.00124 -0.00093 0.00017
Zn5 -0.00213 -0.00083 -0.00033
Zn6 -0.00049 0.00700 -0.00106
Cs1 -0.00193 0.00029 0.00095
Cs2 0.00200 -0.00068 0.00147
Au1 0.00079 0.00054 0.00033
Au2 0.00180 -0.00073 -0.00154
Au3 0.00085 0.00097 -0.00181

H5 moved by 0.00183 0.00280 -0.01462
H1 0.00027 -0.00011 0.00166
H2 0.00120 0.00150 0.00238
H3 -0.00082 -0.00017 -0.00099
H4 0.00003 -0.00042 -0.00045
H5 -0.23674 0.01389 0.11416
H6 -0.00086 0.00014 0.00234
H7 -0.00084 -0.00027 0.00003
H8 0.00178 0.00080 0.00041
H9 0.00033 0.00015 0.00033
H10 0.00106 -0.00035 0.00043
H11 -0.00045 0.00074 -0.00056
H12 0.00178 -0.00042 -0.00035
N1 -0.00075 -0.00185 -0.00076
N2 -0.00169 -0.00203 0.00055
N3 0.00285 0.00570 0.00121
N4 0.00816 -0.01589 0.00094
N5 0.00002 0.00138 -0.00265
N6 0.00072 0.00044 -0.00600
O1 0.00174 0.00090 0.00256
O2 0.00014 -0.00274 -0.00232
O3 0.23659 -0.01822 -0.10119
O4 -0.00022 0.00258 -0.00084
O5 0.00017 -0.00049 0.00041
O6 0.00038 -0.00005 -0.00079
O7 0.00003 0.00562 -0.00057
O8 0.00216 -0.00086 0.00096
O9 -0.00032 -0.00124 -0.00017
O10 -0.00089 0.00004 0.00119
O11 -0.00053 0.00106 0.00004
O12 -0.00193 0.00192 0.00195
O13 -0.00180 -0.00124 -0.00034
O14 -0.00063 -0.00004 -0.00062
O15 -0.00015 -0.00076 0.00094
O16 0.00352 0.00117 -0.00342
O17 -0.00677 -0.00420 0.00060
O18 -0.00748 0.00791 -0.00226
O19 0.00368 0.00187 -0.00386
O20 0.00040 -0.00077 -0.00050
O21 0.00272 -0.00050 0.00070
O22 -0.00841 0.00259 0.00192
O23 0.00077 0.00094 -0.00077
O24 -0.00085 0.00027 0.00466
O25 0.00004 -0.00004 0.00119
O26 -0.00092 -0.00010 -0.00194
O27 -0.00143 -0.00295 -0.00012
O28 -0.00261 0.00245 -0.00060
O29 -0.00124 0.00167 -0.00132
O30 -0.00007 -0.00021 -0.00132
K1 0.00042 -0.00078 0.00003
Zn1 -0.00097 0.00005 0.00055
Zn2 0.01218 0.00266 -0.00827
Zn3 -0.00084 0.00035 0.00135
Zn4 0.00119 0.00019 -0.00047
Zn5 -0.00049 0.00007 0.00192
Zn6 -0.00110 -0.00310 0.00420
Cs1 -0.00136 0.00149 -0.00102
Cs2 -0.00190 -0.00034 -0.00164
Au1 -0.00115 0.00174 -0.00152
Au2 0.00188 -0.00155 -0.00031
Au3 -0.00009 -0.00058 -0.00168

H6 moved by 0.01500 0.00000 0.00002
H1 0.00095 0.00090 0.00068
H2 0.00028 -0.00052 0.00061
H3 -0.00138 -0.00016 0.00031
H4 0.00011 -0.00058 -0.00003
H5 0.00074 -0.00118 0.00061
H6 -0.05359 -0.00200 0.01881
H7 -0.00087 -0.00035 0.00071
H8 0.00155 0.00072 0.00041
H9 0.00302 0.00046 0.00056
H10 0.00175 0.00101 -0.00161
H11 -0.00087 0.00075 -0.00051
H12 0.00184 -0.00030 -0.00025
N1 -0.00139 0.00098 0.00020
N2 -0.00239 -0.00221 0.00166
N3 0.00284 0.00340 -0.00529
N4 0.00059 0.00214 -0.00160
N5 -0.00054 0.00035 -0.00236
N6 0.00009 -0.00067 -0.00438
O1 0.00250 -0.00161 0.00279
O2 0.00085 -0.00205 -0.00078
O3 0.00049 -0.00124 0.00148
O4 0.00018 0.00354 -0.00093
O5 0.00157 0.00023 -0.00126
O6 0.04207 0.00199 -0.01293
O7 0.00168 0.00088 0.00492
O8 0.00302 0.00120 0.00374
O9 -0.00022 -0.00097 -0.00060
O10 -0.00093 0.00037 0.00059
O11 -0.00007 -0.00053 0.00033
O12 -0.00165 0.00176 0.00140
O13 -0.00135 -0.00069 -0.00112
O14 -0.00059 0.00036 -0.00079
O15 -0.00043 -0.00217 0.00059
O16 0.00387 0.00137 -0.00420
O17 -0.00693 -0.00374 0.00172
O18 0.00151 -0.00111 -0.00003
O19 0.00238 0.00205 -0.00084
O20 0.00059 -0.00055 -0.00107
O21 0.00307 -0.00034 0.00047
O22 0.00107 0.00138 0.00177
O23 0.00046 -0.00012 -0.00129
O24 -0.00092 0.00065 0.00576
O25 -0.00391 -0.00072 0.00093
O26 -0.00026 -0.00035 -0.00182
O27 -0.00496 -0.00142 0.00105
O28 -0.00097 0.00003 0.00178
O29 -0.00107 0.00099 -0.00119
O30 -0.00010 -0.00048 -0.00153
K1 0.00028 -0.00073 0.00073
Zn1 -0.00149 0.00010 0.00128
Zn2 0.00209 -0.00049 -0.00079
Zn3 -0.00014 -0.00103 0.01284
Zn4 0.00206 0.00206 -0.00871
Zn5 0.00150 -0.00119 0.00148
Zn6 -0.00166 0.00187 0.00172
Cs1 -0.00147 0.00082 -0.00019
Cs2 0.00012 -0.00053 -0.00014
Au1 0.00257 -0.00095 -0.01305
Au2 0.00184 -0.00142 -0.00084
Au3 0.00051 0.00001 -0.00180

H6 moved by -0.01500 0.00000 -0.00002
H1 0.00094 0.00044 0.00037
H2 -0.00011 -0.00057 0.00046
H3 -0.00122 -0.00088 0.00003
H4 0.00053 -0.00032 -0.00001
H5 0.00052 0.00040 -0.00003
H6 0.05215 0.00251 -0.01144
H7 -0.00101 -0.00058 0.00014
H8 0.00091 0.00040 0.00053
H9 -0.00222 -0.00128 -0.00248
H10 -0.00158 -0.00148 0.00074
H11 -0.00053 0.00093 -0.00040
H12 0.00202 -0.00051 -0.00050
N1 0.00045 0.00098 -0.00260
N2 -0.00230 -0.00222 0.00146
N3 0.00221 0.00454 -0.00047
N4 -0.00103 -0.00164 0.00481
N5 -0.00045 0.00030 -0.00232
N6 0.00050 0.00162 -0.00328
O1 0.00206 0.00232 0.00015
O2 0.00168 -0.00147 -0.00050
O3 0.00146 -0.00235 0.00156
O4 -0.00178 0.00156 -0.00102
O5 -0.00056 -0.00060 0.00074
O6 -0.04324 0.00012 0.00593
O7 -0.00115 -0.00060 -0.00167
O8 0.00226 0.00079 0.00167
O9 -0.00056 -0.00145 -0.00098
O10 -0.00096 0.00048 0.00063
O11 -0.00050 -0.00005 0.00070
O12 -0.00169 0.00177 0.00154
O13 -0.00136 -0.00071 -0.00120
O14 0.00019 0.00019 -0.00248
O15 -0.00103 -0.00280 0.00119
O16 0.00383 0.00136 -0.00404
O17 -0.00658 -0.00445 0.00128
O18 0.00075 0.00206 0.00297
O19 0.00305 -0.00029 -0.00270
O20 0.00042 -0.00058 -0.00092
O21 0.00300 -0.00034 0.00044
O22 -0.00319 -0.00189 -0.00113
O23 0.00037 0.00017 0.00105
O24 -0.00097 -0.00041 0.00079
O25 0.00484 -0.00015 0.00296
O26 -0.00120 -0.00029 -0.00249
O27 0.00323 -0.00071 -0.00027
O28 -0.00087 0.00075 0.00192
O29 -0.00081 0.00111 -0.00084
O30 -0.00056 -0.00057 -0.00089
K1 0.00032 -0.00079 0.00062
Zn1 -0.00104 -0.00011 0.00141
Zn2 -0.00303 0.00082 -0.00064
Zn3 -0.00008 0.00148 -0.01024
Zn4 0.00042 -0.00293 0.00859
Zn5 -0.00412 0.00035 0.00009
Zn6 0.00003 0.00226 0.00142
Cs1 -0.00183 0.00094 0.00012
Cs2 0.00000 -0.00048 -0.00003
Au1 -0.00273 0.00336 0.01195
Au2 0.00183 -0.00086 -0.00102
Au3 0.00023 0.00033 -0.00170

H6 moved by -0.00568 0.01388 0.00000
H1 0.00112 0.00052 0.00095
H2 0.00039 0.00071 0.00106
H3 -0.00086 -0.00092 -0.00037
H4 0.00023 -0.00040 -0.00018
H5 -0.00085 0.00021 0.00053
H6 0.01763 -0.05139 0.03438
H7 -0.00098 -0.00048 0.00028
H8 0.00159 0.00079 0.00039
H9 0.00028 -0.00126 -0.00072
H10 0.00055 -0.00144 0.00038
H11 -0.00072 0.00059 -0.00046
H12 0.00195 -0.00041 -0.00041
N1 -0.00049 -0.00044 -0.00116
N2 -0.00217 -0.00212 0.00126
N3 -0.00027 0.00343 0.00416
N4 0.00476 0.02027 -0.00581
N5 -0.00049 0.00070 -0.00237
N6 0.00041 0.00046 -0.00487
O1 0.00030 0.00429 -0.00062
O2 0.00119 -0.00279 -0.00103
O3 0.00192 -0.00249 0.00097
O4 -0.00031 0.00314 -0.00083
O5 0.00047 -0.00035 0.00023
O6 -0.01612 0.04226 -0.05160
O7 -0.00094 -0.00707 0.01289
O8 0.00224 0.00037 0.00017
O9 -0.00041 -0.00130 -0.00075
O10 -0.00087 0.00029 0.00076
O11 -0.00061 0.00031 0.00034
O12 -0.00172 0.00178 0.00162
O13 -0.00143 -0.00088 -0.00098
O14 -0.00036 0.00017 -0.00139
O15 -0.00034 -0.00180 0.00084
O16 0.00376 0.00127 -0.00392
O17 -0.00511 -0.00333 0.00070
O18 0.00318 -0.00276 0.00227
O19 0.00537 -0.00114 -0.00524
O20 0.00046 -0.00066 -0.00080
O21 0.00302 -0.00042 0.00046
O22 -0.00642 -0.00333 0.00011
O23 0.00054 0.00036 -0.00003
O24 -0.00065 -0.00058 0.00337
O25 0.00150 0.00094 0.00177
O26 -0.00096 -0.00025 -0.00146
O27 -0.00107 -0.00047 -0.00013
O28 -0.00164 -0.00002 0.00146
O29 -0.00095 0.00108 -0.00092
O30 -0.00022 -0.00038 -0.00098
K1 0.00035 -0.00089 0.00047
Zn1 -0.00125 0.00000 0.00103
Zn2 -0.00119 -0.00018 -0.00026
Zn3 -0.00092 -0.00050 -0.00290
Zn4 0.00232 0.00005 -0.00440
Zn5 -0.00288 0.00008 0.00037
Zn6 0.00016 0.00485 0.00176
Cs1 -0.00182 0.00145 -0.00031
Cs2 0.00031 -0.00037 -0.00036
Au1 -0.00299 0.00163 0.02283
Au2 0.00195 -0.00138 -0.00087
Au3 -0.00003 0.00017 -0.00168

H6 moved by 0.00568 -0.01388 0.00000
H1 0.00077 0.00082 0.00010
H2 -0.00022 -0.00180 0.00001
H3 -0.00174 -0.00014 0.00073
H4 0.00042 -0.00049 0.00014
H5 0.00209 -0.00099 0.00004
H6 -0.01813 0.05046 -0.02779
H7 -0.00090 -0.00047 0.00058
H8 0.00087 0.00033 0.00055
H9 0.00059 0.00047 -0.00113
H10 -0.00043 0.00094 -0.00120
H11 -0.00069 0.00109 -0.00045
H12 0.00191 -0.00040 -0.00035
N1 -0.00049 0.00242 -0.00120
N2 -0.00252 -0.00230 0.00186
N3 0.00542 0.00457 -0.01009
N4 -0.00494 -0.01964 0.00879
N5 -0.00051 -0.00007 -0.00231
N6 0.00017 0.00046 -0.00282
O1 0.00431 -0.00357 0.00357
O2 0.00133 -0.00075 -0.00027
O3 0.00006 -0.00107 0.00207
O4 -0.00129 0.00200 -0.00109
O5 0.00053 -0.00002 -0.00072
O6 0.01476 -0.03952 0.04561
O7 0.00128 0.00750 -0.00946
O8 0.00303 0.00161 0.00528
O9 -0.00036 -0.00111 -0.00082
O10 -0.00102 0.00056 0.00046
O11 0.00006 -0.00091 0.00068
O12 -0.00163 0.00174 0.00133
O13 -0.00127 -0.00051 -0.00135
O14 -0.00004 0.00038 -0.00185
O15 -0.00111 -0.00316 0.00094
O16 0.00394 0.00146 -0.00432
O17 -0.00846 -0.00489 0.00231
O18 -0.00092 0.00371 0.00072
O19 -0.00003 0.00294 0.00179
O20 0.00055 -0.00048 -0.00118
O21 0.00306 -0.00025 0.00045
O22 0.00423 0.00283 0.00049
O23 0.00030 -0.00032 -0.00026
O24 -0.00125 0.00084 0.00324
O25 -0.00044 -0.00180 0.00211
O26 -0.00047 -0.00038 -0.00286
O27 -0.00078 -0.00168 0.00091
O28 -0.00018 0.00079 0.00225
O29 -0.00091 0.00103 -0.00110
O30 -0.00043 -0.00071 -0.00141
K1 0.00025 -0.00062 0.00087
Zn1 -0.00128 -0.00001 0.00164
Zn2 0.00020 0.00043 -0.00121
Zn3 0.00040 0.00098 0.00515
Zn4 0.00016 -0.00062 0.00412
Zn5 0.00030 -0.00083 0.00124
Zn6 -0.00183 -0.00078 0.00138
Cs1 -0.00147 0.00031 0.00024
Cs2 -0.00020 -0.00064 0.00019
Au1 0.00237 0.00095 -0.02382
Au2 0.00172 -0.00092 -0.00098
Au3 0.00078 0.00022 -0.00181

H6 moved by -0.00183 -0.00280 0.01462
H1 0.00128 0.00133 0.00005
H2 -0.00184 -0.00398 -0.00185
H3 -0.00166 -0.00110 0.00204
H4 0.00056 -0.00048 0.00078
H5 0.00422 -0.00046 -0.00204
H6 0.02216 0.05411 -0.60977
H7 -0.00113 -0.00051 0.00133
H8 0.00131 -0.00008 -0.00034
H9 0.00086 0.00008 -0.00339
H10 -0.00261 0.00074 -0.00298
H11 -0.00084 0.00111 -0.00035
H12 0.00232 -0.00041 -0.00030
N1 0.00089 0.00249 -0.00097
N2 -0.00358 -0.00318 0.00370
N3 0.00268 0.00471 -0.00523
N4 -0.01589 -0.05398 0.00549
N5 -0.00113 -0.00085 -0.00203
N6 -0.00072 0.00167 0.00191
O1 0.00397 -0.00229 -0.00098
O2 0.00255 -0.00019 0.00311
O3 -0.00060 -0.00250 0.00497
O4 -0.00235 0.00085 -0.00166
O5 0.00211 0.00057 -0.00250
O6 -0.01803 -0.06384 0.60694
O7 0.00832 0.03620 -0.01021
O8 0.00291 0.00195 0.00431
O9 -0.00041 -0.00202 -0.00232
O10 -0.00107 0.00075 -0.00022
O11 -0.00059 -0.00080 0.00043
O12 -0.00116 0.00168 0.00058
O13 -0.00089 -0.00006 -0.00251
O14 0.00112 0.00102 -0.00473
O15 -0.00183 -0.00366 0.00061
O16 0.00455 0.00201 -0.00567
O17 -0.00713 -0.00475 0.00245
O18 -0.00537 0.01824 0.00325
O19 0.00198 0.00026 0.00031
O20 0.00077 0.00022 -0.00214
O21 0.00347 -0.00016 0.00003
O22 0.01311 0.00940 -0.00226
O23 -0.00018 -0.00033 0.00030
O24 -0.00135 -0.00014 -0.00201
O25 0.00037 -0.00160 0.00602
O26 -0.00077 0.00224 -0.00080
O27 0.00326 -0.00068 0.00351
O28 -0.00056 0.00054 0.00331
O29 -0.00043 0.00099 -0.00121
O30 -0.00179 -0.00023 -0.00068
K1 0.00012 -0.00081 0.00232
Zn1 -0.00216 -0.00021 0.00286
Zn2 -0.00247 0.00125 -0.00343
Zn3 0.01051 0.00116 0.00507
Zn4 -0.00787 -0.00806 0.00507
Zn5 -0.00249 -0.00149 -0.00226
Zn6 -0.00003 0.00143 -0.00226
Cs1 -0.00176 -0.00019 0.00208
Cs2 -0.00054 -0.00067 0.00137
Au1 -0.00658 0.01197 0.00742
Au2 0.00134 -0.00005 -0.00268
Au3 0.00099 0.00077 -0.00184

H6 moved by 0.00183 0.00280 -0.01462
H1 0.00060 -0.00001 0.00102
H2 0.00210 0.00306 0.00302
H3 -0.00092 0.00006 -0.00175
H4 0.00007 -0.00041 -0.00085
H5 -0.00313 -0.00033 0.00272
H6 -0.02260 -0.04598 0.53907
H7 -0.00074 -0.00043 -0.00051
H8 0.00116 0.00123 0.00130
H9 -0.00002 -0.00088 0.00161
H10 0.00283 -0.00131 0.00228
H11 -0.00056 0.00056 -0.00056
H12 0.00153 -0.00040 -0.00046
N1 -0.00192 -0.00060 -0.00139
N2 -0.00105 -0.00121 -0.00067
N3 0.00236 0.00324 -0.00038
N4 0.01643 0.05727 -0.00221
N5 0.00016 0.00153 -0.00267
N6 0.00135 -0.00081 -0.00983
O1 0.00059 0.00309 0.00395
O2 -0.00008 -0.00343 -0.00456
O3 0.00265 -0.00105 -0.00206
O4 0.00078 0.00432 -0.00025
O5 -0.00115 -0.00097 0.00207
O6 0.01601 0.05967 -0.53721
O7 -0.00838 -0.03847 0.01540
O8 0.00234 -0.00002 0.00100
O9 -0.00037 -0.00037 0.00082
O10 -0.00082 0.00008 0.00147
O11 0.00004 0.00024 0.00059
O12 -0.00220 0.00185 0.00241
O13 -0.00183 -0.00136 0.00023
O14 -0.00157 -0.00050 0.00161
O15 0.00043 -0.00124 0.00117
O16 0.00311 0.00070 -0.00251
O17 -0.00637 -0.00342 0.00050
O18 0.00794 -0.01816 -0.00040
O19 0.00348 0.00149 -0.00393
O20 0.00023 -0.00138 0.00020
O21 0.00260 -0.00052 0.00089
O22 -0.01595 -0.01036 0.00298
O23 0.00104 0.00040 -0.00060
O24 -0.00054 0.00045 0.00881
O25 0.00070 0.00080 -0.00227
O26 -0.00069 -0.00297 -0.00356
O27 -0.00517 -0.00148 -0.00283
O28 -0.00129 0.00022 0.00033
O29 -0.00145 0.00112 -0.00079
O30 0.00121 -0.00086 -0.00173
K1 0.00049 -0.00070 -0.00104
Zn1 -0.00035 0.00021 -0.00024
Zn2 0.00156 -0.00102 0.00207
Zn3 -0.01147 -0.00081 -0.00301
Zn4 0.01070 0.00766 -0.00537
Zn5 -0.00011 0.00076 0.00396
Zn6 -0.00162 0.00273 0.00554
Cs1 -0.00153 0.00200 -0.00224
Cs2 0.00068 -0.00034 -0.00161
Au1 0.00655 -0.01025 -0.00879
Au2 0.00234 -0.00229 0.00090
Au3 -0.00025 -0.00041 -0.00165

H7 moved by 0.01500 0.00000 0.00002
H1 0.00095 0.00069 0.00052
H2 0.00009 -0.00050 0.00056
H3 -0.00185 -0.00085 0.00104
H4 0.00083 0.00024 -0.00087
H5 0.00046 -0.00041 0.00017
H6 -0.00033 0.00064 -0.00052
H7 -0.15391 -0.21714 -0.13329
H8 0.00139 0.00061 0.00046
H9 0.00024 -0.00046 -0.00094
H10 0.00006 -0.00036 -0.00039
H11 -0.00112 0.00085 -0.00045
H12 0.00293 -0.00047 -0.00100
N1 -0.00042 0.00129 -0.00130
N2 -0.00273 -0.00065 0.00138
N3 0.00232 0.00381 -0.00297
N4 -0.00034 0.00042 0.00170
N5 0.00299 -0.00615 -0.00046
N6 0.00764 0.00782 0.00149
O1 0.00302 0.00047 0.00096
O2 0.00118 -0.00186 -0.00056
O3 0.00139 -0.00199 0.00140
O4 -0.00199 0.00193 -0.00035
O5 0.13782 0.20622 0.12830
O6 -0.00020 0.00054 0.00129
O7 0.00025 0.00009 0.00168
O8 0.00275 0.00107 0.00282
O9 -0.00130 -0.00480 -0.00143
O10 -0.00259 0.00536 0.00218
O11 -0.00026 -0.00045 0.00050
O12 -0.00110 0.00184 0.00085
O13 -0.00042 0.00175 -0.00221
O14 -0.00251 -0.00068 -0.00201
O15 -0.00069 -0.00264 0.00107
O16 0.00374 0.00093 -0.00385
O17 -0.00657 -0.00403 0.00145
O18 0.00127 0.00036 0.00150
O19 0.00281 0.00095 -0.00176
O20 -0.00021 -0.00186 -0.00084
O21 0.00052 0.00069 0.00014
O22 -0.00105 -0.00026 0.00013
O23 0.00027 -0.00003 -0.00008
O24 -0.00412 -0.00105 0.00128
O25 -0.00001 -0.00062 0.00185
O26 0.00072 -0.00237 -0.00438
O27 -0.00105 -0.00088 -0.00040
O28 -0.00106 0.00034 0.00172
O29 -0.00303 0.00270 -0.00286
O30 0.00054 -0.00077 -0.00020
K1 -0.00082 -0.00196 0.00097
Zn1 0.01715 0.01154 0.01030
Zn2 -0.00082 0.00012 0.00072
Zn3 0.00145 0.00114 -0.00076
Zn4 -0.00229 -0.00460 -0.00441
Zn5 -0.00094 -0.00015 0.00039
Zn6 -0.00107 0.00211 0.00220
Cs1 -0.00228 0.00141 0.00028
Cs2 0.00073 -0.00036 0.00002
Au1 -0.00048 0.00161 -0.00023
Au2 0.00184 -0.00096 -0.00104
Au3 0.00016 -0.00026 -0.00173

H7 moved by -0.01500 0.00000 -0.00002
H1 0.00094 0.00065 0.00053
H2 0.00009 -0.00057 0.00052
H3 -0.00074 -0.00021 -0.00068
H4 -0.00018 -0.00111 0.00081
H5 0.00078 -0.00038 0.00042
H6 -0.00048 0.00067 -0.00013
H7 0.14684 0.22098 0.13706
H8 0.00108 0.00051 0.00048
H9 0.00059 -0.00033 -0.00092
H10 0.00008 -0.00015 -0.00043
H11 -0.00028 0.00082 -0.00046
H12 0.00092 -0.00034 0.00026
N1 -0.00056 0.00068 -0.00108
N2 -0.00194 -0.00387 0.00175
N3 0.00276 0.00415 -0.00280
N4 0.00008 0.00028 0.00155
N5 -0.00397 0.00678 -0.00422
N6 -0.00693 -0.00673 -0.00889
O1 0.00159 0.00025 0.00198
O2 0.00134 -0.00168 -0.00074
O3 0.00058 -0.00157 0.00164
O4 0.00039 0.00316 -0.00156
O5 -0.13084 -0.21141 -0.13162
O6 -0.00117 0.00074 0.00040
O7 0.00018 0.00014 0.00145
O8 0.00252 0.00090 0.00258
O9 0.00051 0.00230 -0.00017
O10 0.00068 -0.00450 -0.00096
O11 -0.00031 -0.00014 0.00053
O12 -0.00227 0.00171 0.00211
O13 -0.00229 -0.00314 -0.00010
O14 0.00215 0.00123 -0.00131
O15 -0.00076 -0.00232 0.00071
O16 0.00395 0.00182 -0.00440
O17 -0.00696 -0.00417 0.00154
O18 0.00105 0.00050 0.00142
O19 0.00260 0.00080 -0.00176
O20 0.00125 0.00077 -0.00117
O21 0.00552 -0.00136 0.00075
O22 -0.00120 -0.00027 0.00047
O23 0.00057 0.00008 -0.00019
O24 0.00218 0.00129 0.00517
O25 0.00102 -0.00023 0.00204
O26 -0.00216 0.00176 0.00010
O27 -0.00076 -0.00125 0.00115
O28 -0.00077 0.00043 0.00198
O29 0.00119 -0.00065 0.00088
O30 -0.00119 -0.00029 -0.00218
K1 0.00141 0.00049 0.00035
Zn1 -0.02043 -0.01170 -0.00792
Zn2 -0.00011 0.00014 -0.00220
Zn3 -0.00186 -0.00071 0.00298
Zn4 0.00458 0.00398 0.00421
Zn5 -0.00166 -0.00063 0.00120
Zn6 -0.00057 0.00201 0.00093
Cs1 -0.00102 0.00035 -0.00036
Cs2 -0.00061 -0.00065 -0.00018
Au1 0.00011 0.00066 -0.00094
Au2 0.00183 -0.00131 -0.00082
Au3 0.00059 0.00062 -0.00176

H7 moved by -0.00568 0.01388 0.00000
H1 0.00096 0.00084 0.00043
H2 0.00013 -0.00052 0.00052
H3 -0.00110 0.00024 -0.00075
H4 0.00007 -0.00085 0.00053
H5 0.00064 -0.00041 0.00015
H6 -0.00033 0.00070 -0.00027
H7 -0.13977 -0.32098 -0.19397
H8 0.00123 0.00060 0.00049
H9 0.00018 -0.00025 -0.00103
H10 0.00011 -0.00020 -0.00039
H11 -0.00063 0.00112 -0.00055
H12 0.00148 -0.00003 -0.00011
N1 -0.00044 0.00147 -0.00153
N2 -0.00174 -0.00198 0.00102
N3 0.00276 0.00420 -0.00268
N4 0.00025 -0.00005 0.00150
N5 -0.00532 0.01001 -0.00434
N6 -0.00305 -0.00681 -0.00580
O1 0.00199 -0.00034 0.00210
O2 0.00125 -0.00202 -0.00064
O3 0.00109 -0.00174 0.00182
O4 -0.00021 0.00305 -0.00136
O5 0.14323 0.32164 0.19896
O6 -0.00086 0.00139 0.00034
O7 0.00020 0.00031 0.00156
O8 0.00254 0.00082 0.00251
O9 0.00028 0.00280 -0.00042
O10 0.00183 -0.00538 -0.00068
O11 -0.00032 -0.00055 0.00068
O12 -0.00201 0.00139 0.00166
O13 -0.00188 -0.00360 -0.00069
O14 0.00238 0.00187 -0.00122
O15 -0.00084 -0.00268 0.00118
O16 0.00376 0.00125 -0.00391
O17 -0.00693 -0.00422 0.00146
O18 0.00093 0.00063 0.00155
O19 0.00265 0.00081 -0.00188
O20 0.00027 -0.00033 -0.00059
O21 0.00661 -0.00230 0.00098
O22 -0.00127 -0.00021 0.00037
O23 0.00030 -0.00006 -0.00007
O24 0.00225 0.00150 0.00424
O25 0.00070 -0.00007 0.00200
O26 -0.00107 -0.00034 -0.00126
O27 -0.00128 -0.00023 -0.00120
O28 -0.00087 0.00024 0.00194
O29 0.00020 0.00162 0.00028
O30 -0.00240 -0.00077 -0.00241
K1 0.00047 0.00411 -0.00136
Zn1 -0.00888 -0.00820 -0.00300
Zn2 -0.00059 -0.00077 -0.00185
Zn3 -0.00091 -0.00082 0.00223
Zn4 0.00194 0.00101 0.00345
Zn5 -0.00098 -0.00030 0.00145
Zn6 -0.00090 0.00229 0.00138
Cs1 -0.00091 0.00088 0.00031
Cs2 -0.00041 -0.00088 -0.00007
Au1 0.00042 0.00107 -0.00032
Au2 0.00186 -0.00115 -0.00090
Au3 0.00087 0.00118 -0.00188

H7 moved by 0.00568 -0.01388 0.00000
H1 0.00093 0.00050 0.00063
H2 0.00005 -0.00055 0.00056
H3 -0.00149 -0.00128 0.00107
H4 0.00057 -0.00004 -0.00058
H5 0.00060 -0.00038 0.00044
H6 -0.00048 0.00061 -0.00038
H7 0.15181 0.32789 0.20706
H8 0.00123 0.00053 0.00045
H9 0.00066 -0.00054 -0.00084
H10 0.00004 -0.00031 -0.00043
H11 -0.00078 0.00056 -0.00037
H12 0.00237 -0.00077 -0.00066
N1 -0.00055 0.00051 -0.00084
N2 -0.00293 -0.00243 0.00208
N3 0.00232 0.00377 -0.00308
N4 -0.00050 0.00075 0.00175
N5 0.00427 -0.00919 -0.00038
N6 0.00357 0.00777 -0.00186
O1 0.00261 0.00105 0.00085
O2 0.00127 -0.00152 -0.00067
O3 0.00089 -0.00183 0.00121
O4 -0.00140 0.00206 -0.00056
O5 -0.15620 -0.32979 -0.21194
O6 -0.00053 -0.00011 0.00134
O7 0.00023 -0.00007 0.00157
O8 0.00272 0.00115 0.00288
O9 -0.00106 -0.00525 -0.00116
O10 -0.00367 0.00613 0.00187
O11 -0.00023 -0.00004 0.00034
O12 -0.00134 0.00213 0.00130
O13 -0.00084 0.00218 -0.00163
O14 -0.00275 -0.00133 -0.00208
O15 -0.00060 -0.00228 0.00059
O16 0.00393 0.00148 -0.00433
O17 -0.00660 -0.00399 0.00153
O18 0.00138 0.00023 0.00136
O19 0.00276 0.00095 -0.00166
O20 0.00074 -0.00082 -0.00138
O21 -0.00050 0.00160 -0.00006
O22 -0.00098 -0.00032 0.00024
O23 0.00055 0.00011 -0.00022
O24 -0.00420 -0.00126 0.00229
O25 0.00032 -0.00077 0.00188
O26 -0.00035 -0.00033 -0.00307
O27 -0.00053 -0.00191 0.00197
O28 -0.00096 0.00054 0.00175
O29 -0.00208 0.00051 -0.00229
O30 0.00178 -0.00030 0.00003
K1 0.00010 -0.00568 0.00277
Zn1 0.00661 0.00816 0.00582
Zn2 -0.00037 0.00104 0.00039
Zn3 0.00048 0.00123 0.00003
Zn4 0.00038 -0.00166 -0.00366
Zn5 -0.00163 -0.00048 0.00015
Zn6 -0.00074 0.00182 0.00178
Cs1 -0.00238 0.00089 -0.00038
Cs2 0.00052 -0.00014 -0.00009
Au1 -0.00079 0.00118 -0.00083
Au2 0.00181 -0.00113 -0.00095
Au3 -0.00012 -0.00081 -0.00161

H7 moved by -0.00183 -0.00280 0.01462
H1 0.00090 0.00032 0.00105
H2 0.00012 -0.00054 0.00077
H3 -0.00073 -0.00063 -0.00180
H4 0.00030 -0.00026 -0.00079
H5 0.00066 -0.00037 0.00075
H6 -0.00016 0.00060 0.00063
H7 -0.07332 -0.15624 -0.13161
H8 0.00090 0.00053 0.00075
H9 0.00077 -0.00067 -0.00035
H10 0.00006 -0.00028 -0.00023
H11 -0.00054 0.00074 -0.00024
H12 0.00203 -0.00058 -0.00113
N1 -0.00119 -0.00013 0.00005
N2 -0.00150 -0.00303 0.00068
N3 0.00263 0.00430 -0.00164
N4 -0.00076 0.00008 0.00189
N5 -0.00237 0.00751 -0.00546
N6 0.00523 0.00258 -0.01521
O1 0.00145 0.00150 0.00261
O2 0.00134 -0.00143 -0.00124
O3 0.00064 -0.00142 0.00073
O4 -0.00087 0.00246 -0.00023
O5 0.06834 0.14804 0.12051
O6 -0.00006 0.00047 -0.00002
O7 0.00033 0.00042 0.00100
O8 0.00242 0.00071 0.00202
O9 -0.00099 -0.00218 0.00081
O10 0.00051 -0.00452 0.00226
O11 -0.00020 0.00020 0.00007
O12 -0.00255 0.00175 0.00262
O13 -0.00252 -0.00357 0.00060
O14 -0.00555 -0.00154 0.00174
O15 -0.00034 -0.00157 0.00004
O16 0.00326 0.00131 -0.00355
O17 -0.00686 -0.00423 0.00113
O18 0.00131 0.00042 0.00100
O19 0.00291 0.00089 -0.00247
O20 0.00022 -0.00015 -0.00020
O21 0.00571 -0.00202 0.00097
O22 -0.00074 -0.00014 0.00002
O23 0.00104 0.00021 -0.00117
O24 0.00061 0.00094 0.00878
O25 0.00063 -0.00057 0.00151
O26 -0.00180 0.00121 -0.00134
O27 -0.00096 -0.00183 0.00157
O28 -0.00080 0.00063 0.00122
O29 -0.00237 0.00214 -0.00054
O30 -0.00023 -0.00040 -0.00135
K1 0.00048 -0.00428 0.00102
Zn1 0.00073 -0.00013 -0.00228
Zn2 0.00013 0.00035 0.00057
Zn3 -0.00074 0.00045 0.00063
Zn4 0.00440 0.01037 0.01162
Zn5 -0.00143 -0.00035 0.00130
Zn6 -0.00067 0.00172 0.00191
Cs1 -0.00126 0.00144 0.00062
Cs2 -0.00019 -0.00064 0.00054
Au1 -0.00036 0.00058 -0.00078
Au2 0.00177 -0.00114 -0.00075
Au3 0.00017 -0.00002 -0.00162

H7 moved by 0.00183 0.00280 -0.01462
H1 0.00099 0.00102 0.00001
H2 0.00007 -0.00053 0.00031
H3 -0.00186 -0.00043 0.00216
H4 0.00034 -0.00063 0.00075
H5 0.00058 -0.00043 -0.00017
H6 -0.00066 0.00071 -0.00131
H7 0.07130 0.15552 0.12607
H8 0.00156 0.00060 0.00019
H9 0.00008 -0.00012 -0.00153
H10 0.00008 -0.00022 -0.00059
H11 -0.00087 0.00094 -0.00066
H12 0.00184 -0.00022 0.00037
N1 0.00021 0.00208 -0.00241
N2 -0.00320 -0.00137 0.00244
N3 0.00246 0.00366 -0.00413
N4 0.00052 0.00063 0.00136
N5 0.00142 -0.00687 0.00074
N6 -0.00470 -0.00164 0.00742
O1 0.00318 -0.00081 0.00032
O2 0.00119 -0.00211 -0.00006
O3 0.00134 -0.00215 0.00230
O4 -0.00075 0.00266 -0.00170
O5 -0.06738 -0.14821 -0.11425
O6 -0.00134 0.00081 0.00172
O7 0.00009 -0.00020 0.00214
O8 0.00285 0.00127 0.00338
O9 0.00020 -0.00027 -0.00237
O10 -0.00243 0.00536 -0.00092
O11 -0.00036 -0.00078 0.00096
O12 -0.00077 0.00178 0.00034
O13 -0.00018 0.00217 -0.00293
O14 0.00513 0.00208 -0.00498
O15 -0.00111 -0.00338 0.00172
O16 0.00443 0.00142 -0.00469
O17 -0.00667 -0.00398 0.00186
O18 0.00101 0.00044 0.00192
O19 0.00249 0.00087 -0.00106
O20 0.00080 -0.00100 -0.00177
O21 0.00036 0.00133 -0.00006
O22 -0.00151 -0.00040 0.00058
O23 -0.00019 -0.00016 0.00089
O24 -0.00250 -0.00065 -0.00223
O25 0.00039 -0.00027 0.00236
O26 0.00037 -0.00185 -0.00299
O27 -0.00083 -0.00031 -0.00077
O28 -0.00103 0.00015 0.00247
O29 0.00049 -0.00001 -0.00151
O30 -0.00046 -0.00068 -0.00108
K1 0.00014 0.00273 0.00031
Zn1 -0.00308 0.00014 0.00498
Zn2 -0.00112 -0.00007 -0.00202
Zn3 0.00035 -0.00005 0.00166
Zn4 -0.00187 -0.01144 -0.01232
Zn5 -0.00120 -0.00044 0.00032
Zn6 -0.00097 0.00239 0.00124
Cs1 -0.00204 0.00033 -0.00070
Cs2 0.00030 -0.00038 -0.00072
Au1 -0.00001 0.00169 -0.00039
Au2 0.00190 -0.00114 -0.00109
Au3 0.00058 0.00041 -0.00188

H8 moved by 0.01500 0.00000 0.00002
H1 -0.00318 0.01263 -0.00944
H2 0.00616 0.00497 0.00522
H3 -0.00118 -0.00048 -0.00075
H4 0.00086 -0.00046 -0.00105
H5 0.00198 0.00017 0.00002
H6 -0.00009 0.00117 -0.00012
H7 -0.00079 -0.00041 0.00013
H8 -0.42314 0.02856 0.18282
H9 -0.00087 0.00134 0.00071
H10 -0.00026 -0.00029 0.00000
H11 0.00046 -0.00002 -0.00086
H12 0.00095 -0.00032 -0.00059
N1 -0.00382 0.00971 -0.00011
N2 -0.00151 -0.00189 -0.00003
N3 0.01032 0.00868 -0.00179
N4 -0.00172 0.00586 0.00140
N5 0.00078 0.00094 -0.00261
N6 0.00054 0.00036 -0.00593
O1 0.00135 -0.00001 0.00198
O2 -0.02307 -0.00148 0.02342
O3 -0.00132 0.00108 -0.00029
O4 -0.00009 0.00053 0.00143
O5 0.00089 -0.00061 -0.00002
O6 -0.00122 -0.00055 0.00054
O7 0.00006 -0.00249 0.00199
O8 -0.00051 -0.00137 0.00094
O9 -0.00025 -0.00138 0.00015
O10 -0.00119 0.00033 0.00092
O11 0.00130 -0.00986 0.00668
O12 -0.00191 0.00207 0.00228
O13 -0.00201 -0.00126 -0.00060
O14 -0.00056 -0.00016 -0.00057
O15 -0.00109 -0.00661 0.00198
O16 0.00346 0.00129 -0.00293
O17 -0.01284 -0.00579 0.00012
O18 0.00095 -0.00419 -0.00054
O19 -0.00158 -0.00005 -0.00172
O20 0.00048 -0.00081 0.00016
O21 0.00228 -0.00039 0.00112
O22 -0.00040 -0.00170 -0.00059
O23 0.00258 -0.00205 -0.00123
O24 -0.00150 0.00054 0.00470
O25 0.00157 -0.00006 0.00121
O26 -0.00162 -0.00002 -0.00771
O27 0.00310 -0.00085 -0.00080
O28 0.43201 -0.02754 -0.19987
O29 -0.00006 0.00120 -0.00096
O30 -0.00091 0.00151 0.00147
K1 0.00082 -0.00061 -0.00033
Zn1 -0.00229 -0.00030 -0.00057
Zn2 -0.00148 -0.00123 0.00134
Zn3 0.00085 0.00075 0.00145
Zn4 0.00077 0.00234 0.00173
Zn5 0.00180 -0.01469 -0.00139
Zn6 0.02052 -0.00291 0.01258
Cs1 -0.00276 0.00067 0.00097
Cs2 0.00032 -0.00258 -0.00232
Au1 -0.00010 0.00138 -0.00061
Au2 -0.00229 0.00660 -0.01158
Au3 0.00034 0.00072 -0.00154

H8 moved by -0.01500 0.00000 -0.00002
H1 0.00505 -0.01178 0.01105
H2 -0.00629 -0.00627 -0.00429
H3 -0.00142 -0.00057 0.00114
H4 -0.00023 -0.00042 0.00104
H5 -0.00077 -0.00098 0.00057
H6 -0.00073 0.00013 -0.00056
H7 -0.00110 -0.00053 0.00074
H8 0.38286 -0.02443 -0.15345
H9 0.00173 -0.00218 -0.00265
H10 0.00041 -0.00021 -0.00084
H11 -0.00189 0.00170 -0.00004
H12 0.00294 -0.00050 -0.00016
N1 0.00292 -0.00800 -0.00228
N2 -0.00321 -0.00255 0.00321
N3 -0.00551 -0.00089 -0.00406
N4 0.00161 -0.00531 0.00183
N5 -0.00180 -0.00032 -0.00206
N6 0.00002 0.00062 -0.00162
O1 0.00328 0.00072 0.00094
O2 0.02723 -0.00207 -0.02646
O3 0.00337 -0.00477 0.00342
O4 -0.00155 0.00464 -0.00343
O5 0.00015 0.00025 -0.00052
O6 -0.00017 0.00186 0.00117
O7 0.00034 0.00277 0.00115
O8 0.00591 0.00344 0.00453
O9 -0.00053 -0.00107 -0.00176
O10 -0.00070 0.00052 0.00029
O11 -0.00191 0.00947 -0.00576
O12 -0.00142 0.00145 0.00064
O13 -0.00068 -0.00011 -0.00175
O14 0.00019 0.00072 -0.00275
O15 -0.00035 0.00177 -0.00024
O16 0.00425 0.00145 -0.00536
O17 -0.00048 -0.00235 0.00294
O18 0.00135 0.00522 0.00354
O19 0.00716 0.00184 -0.00177
O20 0.00053 -0.00032 -0.00220
O21 0.00382 -0.00029 -0.00024
O22 -0.00193 0.00117 0.00123
O23 -0.00178 0.00217 0.00099
O24 -0.00041 -0.00030 0.00175
O25 -0.00059 -0.00080 0.00271
O26 0.00015 -0.00060 0.00350
O27 -0.00500 -0.00134 0.00163
O28 -0.39259 0.02559 0.17660
O29 -0.00183 0.00090 -0.00106
O30 0.00029 -0.00265 -0.00395
K1 -0.00024 -0.00091 0.00172
Zn1 -0.00022 0.00030 0.00332
Zn2 0.00055 0.00156 -0.00288
Zn3 -0.00129 -0.00035 0.00080
Zn4 0.00168 -0.00307 -0.00205
Zn5 -0.00452 0.01442 0.00302
Zn6 -0.02233 0.00708 -0.00996
Cs1 -0.00048 0.00110 -0.00103
Cs2 -0.00022 0.00165 0.00224
Au1 -0.00027 0.00088 -0.00058
Au2 0.00617 -0.00912 0.01002
Au3 0.00042 -0.00036 -0.00197

H8 moved by -0.00568 0.01388 0.00000
H1 0.03663 -0.01001 -0.00532
H2 0.00230 -0.00283 -0.00436
H3 -0.00134 -0.00054 0.00051
H4 0.00021 -0.00048 0.00026
H5 0.00057 -0.00041 0.00026
H6 -0.00038 0.00074 -0.00096
H7 -0.00096 -0.00044 0.00053
H8 0.17678 -0.07208 -0.05090
H9 0.00144 0.00202 -0.00146
H10 0.00004 0.00032 -0.00084
H11 -0.00105 0.00122 -0.00024
H12 0.00209 -0.00038 -0.00038
N1 0.00441 -0.00371 -0.00591
N2 -0.00251 -0.00241 0.00199
N3 -0.00065 0.00213 -0.00295
N4 0.00520 -0.00048 0.00061
N5 -0.00081 0.00017 -0.00228
N6 0.00018 0.00062 -0.00295
O1 0.00253 0.00044 0.00126
O2 0.00793 0.01356 -0.00574
O3 0.00145 -0.00208 0.00172
O4 -0.00140 0.00314 -0.00161
O5 0.00039 -0.00007 -0.00061
O6 -0.00091 0.00073 0.00119
O7 -0.00105 -0.00062 0.00227
O8 0.00385 0.00170 0.00334
O9 -0.00043 -0.00126 -0.00112
O10 -0.00090 0.00042 0.00046
O11 -0.00310 0.00716 -0.00381
O12 -0.00164 0.00175 0.00126
O13 -0.00122 -0.00054 -0.00140
O14 -0.00006 0.00040 -0.00208
O15 -0.00132 -0.00075 0.00159
O16 0.00397 0.00147 -0.00440
O17 -0.00449 -0.00323 0.00160
O18 -0.00008 0.00283 0.00258
O19 0.00471 0.00133 -0.00198
O20 0.00052 -0.00044 -0.00135
O21 0.00324 -0.00032 0.00026
O22 -0.00447 -0.00120 0.00057
O23 -0.00199 -0.00039 0.00294
O24 -0.00081 -0.00006 0.00265
O25 0.00085 -0.00124 0.00243
O26 -0.00067 0.00007 -0.00053
O27 -0.00170 -0.00404 -0.00110
O28 -0.21197 0.06121 0.07060
O29 -0.00098 0.00084 -0.00121
O30 0.00007 -0.00098 -0.00195
K1 0.00017 -0.00083 0.00103
Zn1 -0.00115 0.00003 0.00212
Zn2 -0.00106 0.00196 -0.00113
Zn3 -0.00055 0.00018 0.00107
Zn4 0.00270 -0.00114 0.00082
Zn5 -0.00681 0.00486 0.00342
Zn6 -0.00940 0.00288 -0.00047
Cs1 -0.00104 0.00025 0.00003
Cs2 -0.00087 0.00075 0.00128
Au1 -0.00014 0.00114 -0.00067
Au2 0.00512 -0.00333 0.00089
Au3 0.00046 -0.00006 -0.00187

H8 moved by 0.00568 -0.01388 0.00000
H1 -0.03510 0.01109 0.00601
H2 -0.00206 0.00180 0.00529
H3 -0.00126 -0.00051 -0.00015
H4 0.00043 -0.00040 -0.00030
H5 0.00066 -0.00037 0.00032
H6 -0.00043 0.00056 0.00031
H7 -0.00093 -0.00050 0.00033
H8 -0.17696 0.06800 0.05355
H9 -0.00057 -0.00278 -0.00039
H10 0.00011 -0.00084 0.00002
H11 -0.00037 0.00047 -0.00066
H12 0.00177 -0.00043 -0.00038
N1 -0.00538 0.00568 0.00352
N2 -0.00218 -0.00201 0.00113
N3 0.00566 0.00578 -0.00281
N4 -0.00552 0.00119 0.00266
N5 -0.00018 0.00048 -0.00241
N6 0.00039 0.00035 -0.00469
O1 0.00209 0.00026 0.00167
O2 -0.00540 -0.01664 0.00446
O3 0.00051 -0.00154 0.00134
O4 -0.00022 0.00197 -0.00032
O5 0.00064 -0.00029 0.00009
O6 -0.00049 0.00055 0.00050
O7 0.00148 0.00087 0.00085
O8 0.00147 0.00030 0.00206
O9 -0.00035 -0.00119 -0.00046
O10 -0.00100 0.00043 0.00076
O11 0.00253 -0.00781 0.00495
O12 -0.00171 0.00178 0.00168
O13 -0.00149 -0.00085 -0.00093
O14 -0.00032 0.00015 -0.00120
O15 -0.00014 -0.00422 0.00019
O16 0.00372 0.00126 -0.00384
O17 -0.00899 -0.00494 0.00139
O18 0.00242 -0.00198 0.00035
O19 0.00076 0.00045 -0.00154
O20 0.00049 -0.00070 -0.00064
O21 0.00284 -0.00036 0.00065
O22 0.00227 0.00067 0.00004
O23 0.00281 0.00045 -0.00319
O24 -0.00112 0.00032 0.00386
O25 0.00017 0.00040 0.00145
O26 -0.00077 -0.00070 -0.00373
O27 -0.00012 0.00188 0.00186
O28 0.21298 -0.05569 -0.06820
O29 -0.00089 0.00126 -0.00081
O30 -0.00071 -0.00009 -0.00044
K1 0.00043 -0.00069 0.00032
Zn1 -0.00139 -0.00003 0.00055
Zn2 0.00010 -0.00167 -0.00032
Zn3 0.00014 0.00022 0.00119
Zn4 -0.00025 0.00040 -0.00111
Zn5 0.00409 -0.00561 -0.00178
Zn6 0.00776 0.00141 0.00347
Cs1 -0.00224 0.00152 -0.00008
Cs2 0.00099 -0.00174 -0.00146
Au1 -0.00023 0.00114 -0.00052
Au2 -0.00136 0.00110 -0.00280
Au3 0.00029 0.00043 -0.00162

H8 moved by -0.00183 -0.00280 0.01462
H1 -0.03181 0.00599 0.01914
H2 0.00285 -0.00490 -0.00750
H3 -0.00142 -0.00060 0.00126
H4 -0.00017 -0.00038 0.00104
H5 -0.00004 -0.00081 0.00030
H6 -0.00054 0.00042 -0.00110
H7 -0.00098 -0.00047 0.00076
H8 0.20126 0.02201 -0.17625
H9 0.00092 -0.00082 -0.00323
H10 0.00015 -0.00033 -0.00107
H11 -0.00132 0.00061 -0.00015
H12 0.00267 -0.00057 -0.00016
N1 -0.00044 -0.00407 0.00091
N2 -0.00352 -0.00277 0.00342
N3 -0.00247 0.00084 -0.00403
N4 0.00262 -0.00239 0.00140
N5 -0.00089 -0.00029 -0.00215
N6 0.00002 0.00095 -0.00128
O1 0.00283 0.00071 0.00083
O2 0.02274 -0.00275 0.00351
O3 0.00273 -0.00547 0.00426
O4 -0.00071 0.00414 -0.00319
O5 0.00047 -0.00007 -0.00103
O6 -0.00069 0.00130 0.00143
O7 -0.00027 0.00095 0.00175
O8 0.00513 0.00286 0.00377
O9 -0.00035 -0.00142 -0.00193
O10 -0.00108 0.00054 0.00009
O11 0.00064 0.00167 -0.00107
O12 -0.00124 0.00150 0.00059
O13 -0.00117 -0.00027 -0.00202
O14 0.00025 0.00057 -0.00287
O15 -0.00030 -0.00062 -0.00046
O16 0.00446 0.00180 -0.00550
O17 -0.00304 -0.00287 0.00289
O18 0.00085 0.00361 0.00333
O19 0.00722 0.00181 -0.00059
O20 0.00066 -0.00008 -0.00212
O21 0.00332 -0.00023 0.00002
O22 -0.00249 -0.00032 0.00145
O23 0.00041 0.00215 -0.00003
O24 -0.00060 -0.00035 0.00146
O25 -0.00004 -0.00037 0.00293
O26 -0.00184 -0.00004 -0.00014
O27 -0.00244 -0.00330 0.00135
O28 -0.19538 -0.02686 0.16242
O29 -0.00141 0.00099 -0.00131
O30 0.00016 -0.00190 -0.00292
K1 0.00000 -0.00090 0.00168
Zn1 -0.00093 0.00016 0.00315
Zn2 0.00003 0.00167 -0.00244
Zn3 -0.00081 -0.00050 0.00096
Zn4 0.00216 -0.00005 0.00021
Zn5 -0.00429 0.00871 0.00031
Zn6 -0.00236 0.00497 -0.01292
Cs1 0.00045 0.00130 0.00233
Cs2 -0.00048 0.00129 0.00184
Au1 -0.00046 0.00084 -0.00052
Au2 0.00068 -0.00747 0.00885
Au3 0.00020 -0.00012 -0.00169

H8 moved by 0.00183 0.00280 -0.01462
H1 0.03533 -0.00441 -0.01824
H2 -0.00246 0.00363 0.00833
H3 -0.00117 -0.00045 -0.00090
H4 0.00081 -0.00051 -0.00107
H5 0.00127 0.00001 0.00028
H6 -0.00028 0.00089 0.00043
H7 -0.00091 -0.00047 0.00010
H8 -0.21448 -0.01963 0.17807
H9 -0.00007 -0.00003 0.00134
H10 0.00000 -0.00017 0.00023
H11 -0.00010 0.00106 -0.00074
H12 0.00121 -0.00024 -0.00060
N1 -0.00051 0.00597 -0.00330
N2 -0.00118 -0.00165 -0.00029
N3 0.00743 0.00705 -0.00180
N4 -0.00280 0.00304 0.00183
N5 -0.00012 0.00092 -0.00253
N6 0.00054 0.00001 -0.00634
O1 0.00180 -0.00001 0.00209
O2 -0.01939 -0.00073 -0.00435
O3 -0.00075 0.00188 -0.00119
O4 -0.00089 0.00100 0.00123
O5 0.00056 -0.00029 0.00050
O6 -0.00069 -0.00001 0.00027
O7 0.00068 -0.00070 0.00139
O8 0.00020 -0.00084 0.00166
O9 -0.00043 -0.00102 0.00034
O10 -0.00081 0.00031 0.00113
O11 -0.00127 -0.00218 0.00202
O12 -0.00210 0.00202 0.00235
O13 -0.00152 -0.00111 -0.00031
O14 -0.00063 -0.00001 -0.00042
O15 -0.00113 -0.00429 0.00222
O16 0.00323 0.00092 -0.00276
O17 -0.01040 -0.00531 0.00014
O18 0.00145 -0.00268 -0.00038
O19 -0.00177 -0.00004 -0.00292
O20 0.00036 -0.00106 0.00012
O21 0.00277 -0.00045 0.00087
O22 0.00020 -0.00021 -0.00083
O23 0.00040 -0.00209 -0.00025
O24 -0.00132 0.00060 0.00503
O25 0.00104 -0.00047 0.00097
O26 0.00038 -0.00059 -0.00410
O27 0.00060 0.00116 -0.00053
O28 0.20687 0.02614 -0.15966
O29 -0.00047 0.00112 -0.00071
O30 -0.00080 0.00081 0.00050
K1 0.00060 -0.00062 -0.00032
Zn1 -0.00161 -0.00016 -0.00046
Zn2 -0.00098 -0.00139 0.00095
Zn3 0.00039 0.00090 0.00129
Zn4 0.00028 -0.00066 -0.00052
Zn5 0.00167 -0.00932 0.00128
Zn6 0.00054 -0.00082 0.01585
Cs1 -0.00375 0.00046 -0.00243
Cs2 0.00059 -0.00227 -0.00198
Au1 0.00009 0.00143 -0.00067
Au2 0.00290 0.00504 -0.01046
Au3 0.00054 0.00048 -0.00180

H9 moved by 0.01500 0.00000 0.00002
H1 0.00042 0.00030 -0.00071
H2 0.00035 -0.00026 0.00103
H3 -0.00134 -0.00055 0.00027
H4 0.00038 -0.00042 -0.00003
H5 -0.00001 -0.00006 0.00038
H6 0.00222 0.00157 0.00062
H7 -0.00112 -0.00079 0.00070
H8 -0.00004 0.00114 0.00092
H9 -0.13284 -0.00842 0.20522
H10 0.00090 -0.00066 -0.00017
H11 -0.00050 0.00080 -0.00053
H12 0.00188 -0.00044 -0.00049
N1 -0.00194 0.00330 -0.00538
N2 -0.00227 -0.00224 0.00146
N3 0.00430 0.00480 -0.00398
N4 0.00056 0.00520 0.00089
N5 -0.00047 0.00015 -0.00229
N6 0.00026 0.00054 -0.00365
O1 0.00237 0.00049 0.00146
O2 0.00112 -0.00313 -0.00055
O3 0.00140 -0.00066 0.00133
O4 -0.00094 0.00242 -0.00080
O5 0.00065 -0.00015 0.00292
O6 -0.00129 -0.00011 -0.00093
O7 -0.00077 -0.00324 0.00226
O8 0.00214 0.00063 0.00262
O9 -0.00043 -0.00123 -0.00080
O10 -0.00099 0.00057 0.00068
O11 0.00104 -0.00133 0.00051
O12 -0.00177 0.00174 0.00151
O13 -0.00129 -0.00062 -0.00122
O14 -0.00008 0.00029 -0.00171
O15 0.00048 -0.00204 -0.00044
O16 0.00382 0.00135 -0.00403
O17 -0.00790 -0.00472 0.00172
O18 0.00165 -0.00123 0.00138
O19 0.00175 0.00105 -0.00111
O20 0.00041 -0.00057 -0.00098
O21 0.00300 -0.00032 0.00044
O22 -0.00282 -0.00164 0.00067
O23 0.00627 -0.00243 0.00423
O24 -0.00089 0.00008 0.00302
O25 -0.00057 -0.00035 0.00386
O26 -0.00030 -0.00055 -0.00249
O27 0.11520 0.00847 -0.20288
O28 -0.00009 0.00127 0.00236
O29 -0.00098 0.00096 -0.00124
O30 0.00117 0.00005 -0.00222
K1 0.00023 -0.00064 0.00049
Zn1 0.00006 -0.00014 0.00153
Zn2 0.00069 -0.00266 -0.00548
Zn3 0.00071 0.00068 0.00091
Zn4 -0.00300 -0.00171 0.00855
Zn5 0.00904 0.00349 -0.00842
Zn6 -0.00012 0.00067 0.00201
Cs1 -0.00165 0.00111 -0.00006
Cs2 0.00019 -0.00075 0.00000
Au1 -0.00048 0.00205 -0.00018
Au2 0.00174 -0.00101 -0.00135
Au3 0.00042 -0.00014 -0.00188

H9 moved by -0.01500 0.00000 -0.00002
H1 0.00146 0.00107 0.00177
H2 -0.00017 -0.00081 0.00004
H3 -0.00126 -0.00050 0.00009
H4 0.00027 -0.00047 -0.00002
H5 0.00123 -0.00076 0.00021
H6 -0.00301 -0.00024 -0.00127
H7 -0.00077 -0.00014 0.00016
H8 0.00255 0.00002 0.00002
H9 0.12825 0.00781 -0.20950
H10 -0.00075 0.00016 -0.00067
H11 -0.00090 0.00088 -0.00037
H12 0.00199 -0.00037 -0.00025
N1 0.00071 -0.00133 0.00316
N2 -0.00241 -0.00219 0.00166
N3 0.00074 0.00314 -0.00181
N4 -0.00084 -0.00442 0.00235
N5 -0.00053 0.00049 -0.00240
N6 0.00032 0.00043 -0.00398
O1 0.00225 0.00021 0.00146
O2 0.00139 -0.00038 -0.00075
O3 0.00056 -0.00288 0.00171
O4 -0.00068 0.00269 -0.00114
O5 0.00040 -0.00021 -0.00346
O6 -0.00012 0.00137 0.00261
O7 0.00120 0.00341 0.00088
O8 0.00314 0.00136 0.00279
O9 -0.00036 -0.00121 -0.00078
O10 -0.00091 0.00029 0.00054
O11 -0.00155 0.00067 0.00050
O12 -0.00158 0.00179 0.00143
O13 -0.00141 -0.00077 -0.00111
O14 -0.00030 0.00026 -0.00158
O15 -0.00186 -0.00284 0.00216
O16 0.00387 0.00138 -0.00422
O17 -0.00560 -0.00347 0.00128
O18 0.00068 0.00206 0.00154
O19 0.00366 0.00072 -0.00241
O20 0.00060 -0.00056 -0.00101
O21 0.00308 -0.00036 0.00046
O22 0.00056 0.00108 -0.00005
O23 -0.00533 0.00247 -0.00471
O24 -0.00103 0.00018 0.00348
O25 0.00165 -0.00056 0.00000
O26 -0.00115 -0.00007 -0.00182
O27 -0.11127 -0.01051 0.20589
O28 -0.00174 -0.00055 0.00135
O29 -0.00091 0.00117 -0.00076
O30 -0.00185 -0.00113 -0.00020
K1 0.00036 -0.00087 0.00086
Zn1 -0.00258 0.00014 0.00111
Zn2 -0.00152 0.00296 0.00409
Zn3 -0.00112 -0.00027 0.00139
Zn4 0.00546 0.00092 -0.00875
Zn5 -0.01208 -0.00454 0.01020
Zn6 -0.00154 0.00343 0.00111
Cs1 -0.00164 0.00066 -0.00002
Cs2 -0.00006 -0.00027 -0.00017
Au1 0.00010 0.00023 -0.00100
Au2 0.00194 -0.00128 -0.00050
Au3 0.00032 0.00051 -0.00161

H9 moved by -0.00568 0.01388 0.00000
H1 0.00038 0.00044 0.00465
H2 0.00021 -0.00026 0.00105
H3 -0.00138 -0.00058 0.00014
H4 0.00040 -0.00045 -0.00010
H5 0.00142 0.00116 0.00013
H6 -0.00061 -0.00022 -0.00024
H7 -0.00094 -0.00022 0.00008
H8 0.00333 0.00339 0.00071
H9 0.04066 -0.03326 -0.04458
H10 -0.00050 -0.00014 -0.00038
H11 -0.00106 0.00095 -0.00033
H12 0.00239 -0.00045 0.00032
N1 0.00443 -0.00040 -0.00122
N2 -0.00240 -0.00211 0.00145
N3 0.00212 0.00395 -0.00209
N4 0.00079 0.00082 0.00137
N5 -0.00059 0.00049 -0.00240
N6 0.00039 0.00063 -0.00394
O1 0.00238 0.00033 0.00139
O2 0.00015 -0.00249 0.00001
O3 0.00171 -0.00548 0.00115
O4 -0.00100 0.00247 -0.00092
O5 0.00035 -0.00079 -0.00184
O6 -0.00037 0.00125 0.00116
O7 -0.00065 0.00007 0.00178
O8 0.00275 0.00087 0.00247
O9 -0.00042 -0.00133 -0.00074
O10 -0.00091 0.00031 0.00063
O11 -0.00287 0.00276 0.00016
O12 -0.00159 0.00178 0.00153
O13 -0.00140 -0.00077 -0.00114
O14 -0.00028 0.00019 -0.00156
O15 -0.00105 -0.00273 0.00162
O16 0.00386 0.00134 -0.00403
O17 -0.00666 -0.00382 0.00129
O18 0.00067 0.00021 0.00142
O19 0.00327 0.00057 -0.00208
O20 0.00055 -0.00065 -0.00093
O21 0.00312 -0.00036 0.00054
O22 -0.00159 -0.00044 0.00035
O23 -0.00460 0.00335 -0.00148
O24 -0.00103 0.00013 0.00333
O25 0.00092 0.00014 0.00035
O26 -0.00067 -0.00036 -0.00142
O27 -0.03299 0.02273 0.03870
O28 -0.00042 -0.00280 -0.00041
O29 -0.00251 0.00240 0.00083
O30 -0.00004 -0.00089 -0.00124
K1 0.00043 -0.00089 0.00057
Zn1 -0.00177 0.00098 0.00099
Zn2 -0.00635 0.00368 0.01184
Zn3 -0.00026 0.00026 0.00142
Zn4 0.00374 0.00019 -0.00744
Zn5 -0.00015 -0.00284 0.00051
Zn6 -0.00366 0.00536 0.00053
Cs1 -0.00155 0.00092 0.00022
Cs2 -0.00030 0.00005 -0.00039
Au1 0.00008 0.00107 -0.00060
Au2 0.00172 -0.00074 -0.00149
Au3 0.00030 0.00022 -0.00173

H9 moved by 0.00568 -0.01388 0.00000
H1 0.00152 0.00094 -0.00369
H2 -0.00002 -0.00082 0.00002
H3 -0.00121 -0.00047 0.00022
H4 0.00025 -0.00043 0.00006
H5 -0.00014 -0.00193 0.00044
H6 -0.00024 0.00153 -0.00043
H7 -0.00095 -0.00071 0.00078
H8 -0.00092 -0.00232 0.00022
H9 -0.04342 0.03314 0.05097
H10 0.00065 -0.00036 -0.00045
H11 -0.00035 0.00073 -0.00057
H12 0.00147 -0.00036 -0.00108
N1 -0.00558 0.00250 -0.00101
N2 -0.00228 -0.00232 0.00167
N3 0.00298 0.00402 -0.00372
N4 -0.00105 -0.00019 0.00188
N5 -0.00040 0.00015 -0.00228
N6 0.00017 0.00033 -0.00370
O1 0.00223 0.00037 0.00154
O2 0.00240 -0.00107 -0.00131
O3 0.00026 0.00184 0.00188
O4 -0.00061 0.00264 -0.00102
O5 0.00069 0.00042 0.00136
O6 -0.00099 0.00004 0.00055
O7 0.00108 0.00021 0.00135
O8 0.00251 0.00110 0.00294
O9 -0.00036 -0.00111 -0.00084
O10 -0.00099 0.00055 0.00059
O11 0.00233 -0.00343 0.00087
O12 -0.00176 0.00175 0.00142
O13 -0.00130 -0.00062 -0.00119
O14 -0.00010 0.00036 -0.00173
O15 -0.00032 -0.00216 0.00009
O16 0.00383 0.00139 -0.00422
O17 -0.00688 -0.00439 0.00171
O18 0.00164 0.00067 0.00150
O19 0.00211 0.00118 -0.00143
O20 0.00046 -0.00048 -0.00106
O21 0.00295 -0.00032 0.00037
O22 -0.00064 -0.00007 0.00025
O23 0.00547 -0.00346 0.00104
O24 -0.00090 0.00013 0.00318
O25 0.00015 -0.00096 0.00353
O26 -0.00081 -0.00026 -0.00293
O27 0.03487 -0.02600 -0.04644
O28 -0.00140 0.00361 0.00418
O29 0.00065 -0.00028 -0.00287
O30 -0.00066 -0.00019 -0.00113
K1 0.00016 -0.00062 0.00079
Zn1 -0.00075 -0.00101 0.00165
Zn2 0.00517 -0.00308 -0.01296
Zn3 -0.00016 0.00013 0.00086
Zn4 -0.00125 -0.00075 0.00727
Zn5 -0.00235 0.00207 0.00106
Zn6 0.00206 -0.00123 0.00262
Cs1 -0.00175 0.00085 -0.00030
Cs2 0.00042 -0.00108 0.00019
Au1 -0.00045 0.00119 -0.00060
Au2 0.00195 -0.00154 -0.00036
Au3 0.00046 0.00016 -0.00176

H9 moved by -0.00183 -0.00280 0.01462
H1 0.00104 0.00576 -0.00332
H2 -0.00036 -0.00068 -0.00033
H3 -0.00155 -0.00062 0.00152
H4 0.00027 -0.00055 0.00078
H5 0.00094 -0.00101 -0.00094
H6 0.00058 0.00146 -0.00266
H7 -0.00092 -0.00056 0.00101
H8 0.00268 0.00000 -0.00170
H9 0.23474 0.04165 -0.61944
H10 0.00027 -0.00014 -0.00147
H11 -0.00059 0.00122 -0.00001
H12 0.00168 -0.00024 -0.00041
N1 -0.02889 0.00641 0.02370
N2 -0.00327 -0.00391 0.00456
N3 0.00185 0.00298 -0.00609
N4 -0.00092 -0.00216 0.00225
N5 -0.00134 -0.00055 -0.00210
N6 -0.00014 0.00091 -0.00052
O1 0.00255 0.00010 0.00050
O2 0.00179 0.00032 0.00149
O3 0.00063 -0.00332 0.00446
O4 -0.00078 0.00249 -0.00185
O5 0.00074 0.00034 -0.00306
O6 -0.00370 -0.00075 0.00060
O7 0.00116 0.00155 0.00307
O8 0.00349 0.00161 0.00446
O9 -0.00043 -0.00139 -0.00181
O10 -0.00089 0.00059 -0.00002
O11 0.00528 -0.00912 -0.00292
O12 -0.00160 0.00178 0.00019
O13 -0.00075 -0.00007 -0.00213
O14 0.00045 0.00081 -0.00323
O15 0.00640 0.00350 -0.00769
O16 0.00436 0.00204 -0.00644
O17 -0.00626 -0.00374 0.00263
O18 0.00112 0.00155 0.00221
O19 0.00220 0.00070 0.00014
O20 0.00068 0.00077 -0.00253
O21 0.00357 -0.00033 -0.00010
O22 -0.00034 0.00023 0.00037
O23 0.01234 -0.00548 -0.01640
O24 -0.00082 -0.00041 0.00088
O25 0.00307 -0.00172 0.00348
O26 -0.00209 0.00151 -0.00231
O27 -0.22757 -0.04485 0.61433
O28 -0.00143 -0.00149 0.00673
O29 0.00018 0.00005 -0.00362
O30 0.00127 0.00012 -0.00306
K1 -0.00086 -0.00070 0.00291
Zn1 -0.00227 -0.00092 0.00518
Zn2 -0.00428 0.00870 -0.00018
Zn3 -0.00015 0.00012 0.00250
Zn4 0.00579 -0.00330 0.01153
Zn5 -0.01059 -0.00339 -0.00190
Zn6 -0.00057 0.00194 -0.00125
Cs1 -0.00095 0.00159 0.00041
Cs2 0.00137 -0.00198 0.00018
Au1 -0.00037 0.00214 -0.00016
Au2 0.00178 -0.00136 -0.00072
Au3 0.00031 -0.00022 -0.00170

H9 moved by 0.00183 0.00280 -0.01462
H1 0.00084 -0.00462 0.00459
H2 0.00056 -0.00039 0.00144
H3 -0.00104 -0.00043 -0.00122
H4 0.00038 -0.00033 -0.00086
H5 0.00028 0.00022 0.00157
H6 -0.00142 -0.00017 0.00206
H7 -0.00097 -0.00039 -0.00016
H8 -0.00027 0.00116 0.00270
H9 -0.20723 -0.04051 0.55479
H10 -0.00013 -0.00038 0.00069
H11 -0.00082 0.00045 -0.00091
H12 0.00220 -0.00057 -0.00034
N1 0.02946 -0.00482 -0.02718
N2 -0.00137 -0.00043 -0.00158
N3 0.00326 0.00503 0.00045
N4 0.00069 0.00292 0.00098
N5 0.00039 0.00123 -0.00260
N6 0.00072 0.00004 -0.00725
O1 0.00206 0.00061 0.00247
O2 0.00072 -0.00392 -0.00286
O3 0.00135 -0.00017 -0.00152
O4 -0.00084 0.00262 -0.00005
O5 0.00031 -0.00071 0.00271
O6 0.00236 0.00205 0.00109
O7 -0.00076 -0.00135 -0.00001
O8 0.00174 0.00034 0.00086
O9 -0.00035 -0.00104 0.00028
O10 -0.00101 0.00025 0.00126
O11 -0.00610 0.00893 0.00410
O12 -0.00175 0.00174 0.00282
O13 -0.00198 -0.00134 -0.00016
O14 -0.00086 -0.00029 0.00002
O15 -0.00821 -0.00870 0.00985
O16 0.00331 0.00066 -0.00170
O17 -0.00729 -0.00448 0.00033
O18 0.00119 -0.00072 0.00067
O19 0.00323 0.00106 -0.00374
O20 0.00033 -0.00197 0.00061
O21 0.00248 -0.00035 0.00104
O22 -0.00193 -0.00076 0.00022
O23 -0.01216 0.00577 0.01799
O24 -0.00111 0.00069 0.00572
O25 -0.00214 0.00091 0.00037
O26 0.00068 -0.00219 -0.00200
O27 0.19866 0.04097 -0.55202
O28 -0.00038 0.00233 -0.00323
O29 -0.00209 0.00209 0.00168
O30 -0.00199 -0.00122 0.00074
K1 0.00151 -0.00081 -0.00167
Zn1 -0.00021 0.00095 -0.00269
Zn2 0.00351 -0.00890 -0.00140
Zn3 -0.00024 0.00029 -0.00028
Zn4 -0.00369 0.00270 -0.01194
Zn5 0.00845 0.00281 0.00358
Zn6 -0.00106 0.00215 0.00448
Cs1 -0.00237 0.00014 -0.00050
Cs2 -0.00132 0.00103 -0.00036
Au1 0.00001 0.00012 -0.00103
Au2 0.00188 -0.00092 -0.00114
Au3 0.00045 0.00062 -0.00180

H10 moved by 0.01500 0.00000 0.00002
H1 0.00106 0.00073 0.00047
H2 -0.00034 -0.00177 -0.00015
H3 -0.00132 -0.00053 0.00029
H4 0.00036 -0.00088 0.00004
H5 0.00234 -0.00083 -0.00058
H6 0.00125 0.00186 -0.00267
H7 -0.00095 -0.00044 0.00042
H8 0.00090 0.00039 0.00048
H9 0.00125 -0.00069 -0.00068
H10 -0.14333 0.11062 -0.22212
H11 -0.00075 0.00085 -0.00043
H12 0.00224 -0.00033 -0.00004
N1 0.00076 0.00146 -0.00258
N2 -0.00239 -0.00258 0.00177
N3 0.00127 0.00405 -0.00238
N4 0.01720 -0.00447 0.00213
N5 -0.00010 0.00018 -0.00237
N6 0.00002 0.00022 -0.00326
O1 0.00253 0.00081 0.00141
O2 0.00149 -0.00079 0.00013
O3 -0.00225 -0.00287 0.00170
O4 -0.00032 0.00108 -0.00224
O5 0.00023 -0.00028 -0.00023
O6 -0.00038 0.00036 0.00275
O7 -0.00295 -0.00033 0.00115
O8 0.00314 0.00148 0.00310
O9 -0.00022 -0.00110 -0.00093
O10 -0.00112 0.00053 0.00054
O11 -0.00077 0.00008 0.00094
O12 -0.00177 0.00188 0.00137
O13 -0.00149 -0.00072 -0.00128
O14 0.00003 0.00046 -0.00203
O15 -0.00135 -0.00307 0.00129
O16 0.00398 0.00160 -0.00419
O17 -0.00582 -0.00342 0.00193
O18 -0.00363 0.00438 0.00330
O19 0.00322 0.00053 -0.00195
O20 0.00048 -0.00036 -0.00120
O21 0.00280 -0.00037 0.00057
O22 -0.00784 0.00307 -0.00422
O23 -0.00066 -0.00004 0.00063
O24 -0.00084 0.00005 0.00303
O25 0.13770 -0.11126 0.22237
O26 -0.00045 -0.00074 -0.00225
O27 0.00066 -0.00198 -0.00001
O28 -0.00057 0.00014 0.00200
O29 -0.00142 0.00118 0.00022
O30 -0.00241 0.00446 -0.00477
K1 0.00038 -0.00067 0.00086
Zn1 -0.00046 0.00045 0.00193
Zn2 0.00416 -0.00332 0.00598
Zn3 -0.00578 0.00114 0.00192
Zn4 0.00161 0.00011 -0.00057
Zn5 0.00140 -0.00412 0.00209
Zn6 -0.00068 0.00368 0.00161
Cs1 -0.00173 0.00020 0.00053
Cs2 0.00010 0.00031 -0.00175
Au1 0.00024 0.00063 -0.00093
Au2 0.00173 -0.00055 -0.00142
Au3 -0.00055 -0.00048 -0.00176

H10 moved by -0.01500 0.00000 -0.00002
H1 0.00083 0.00061 0.00059
H2 0.00053 0.00071 0.00124
H3 -0.00127 -0.00053 0.00006
H4 0.00029 -0.00001 -0.00009
H5 -0.00110 0.00002 0.00116
H6 -0.00208 -0.00056 0.00204
H7 -0.00093 -0.00050 0.00043
H8 0.00156 0.00073 0.00047
H9 -0.00039 -0.00012 -0.00118
H10 0.14874 -0.10797 0.21504
H11 -0.00065 0.00083 -0.00048
H12 0.00162 -0.00048 -0.00073
N1 -0.00173 0.00049 0.00019
N2 -0.00229 -0.00184 0.00134
N3 0.00390 0.00396 -0.00339
N4 -0.01770 0.00532 0.00100
N5 -0.00089 0.00046 -0.00232
N6 0.00055 0.00074 -0.00439
O1 0.00208 -0.00012 0.00152
O2 0.00103 -0.00276 -0.00144
O3 0.00418 -0.00074 0.00133
O4 -0.00130 0.00402 0.00031
O5 0.00081 -0.00009 -0.00029
O6 -0.00099 0.00092 -0.00107
O7 0.00339 0.00054 0.00200
O8 0.00210 0.00048 0.00227
O9 -0.00056 -0.00134 -0.00064
O10 -0.00077 0.00031 0.00069
O11 0.00020 -0.00066 0.00009
O12 -0.00157 0.00165 0.00158
O13 -0.00122 -0.00067 -0.00105
O14 -0.00042 0.00009 -0.00124
O15 -0.00010 -0.00188 0.00049
O16 0.00371 0.00113 -0.00404
O17 -0.00775 -0.00484 0.00105
O18 0.00596 -0.00355 -0.00038
O19 0.00216 0.00122 -0.00156
O20 0.00053 -0.00078 -0.00078
O21 0.00327 -0.00031 0.00034
O22 0.00558 -0.00374 0.00498
O23 0.00149 0.00009 -0.00089
O24 -0.00109 0.00021 0.00349
O25 -0.14178 0.10733 -0.21277
O26 -0.00100 0.00011 -0.00206
O27 -0.00241 -0.00015 0.00076
O28 -0.00126 0.00063 0.00169
O29 -0.00041 0.00094 -0.00217
O30 0.00171 -0.00557 0.00244
K1 0.00022 -0.00084 0.00048
Zn1 -0.00209 -0.00045 0.00071
Zn2 -0.00501 0.00356 -0.00713
Zn3 0.00542 -0.00074 0.00042
Zn4 0.00082 -0.00082 0.00030
Zn5 -0.00409 0.00341 -0.00045
Zn6 -0.00096 0.00046 0.00153
Cs1 -0.00157 0.00157 -0.00061
Cs2 0.00001 -0.00132 0.00156
Au1 -0.00061 0.00166 -0.00025
Au2 0.00195 -0.00174 -0.00044
Au3 0.00131 0.00087 -0.00173

H10 moved by -0.00568 0.01388 0.00000
H1 0.00104 0.00093 0.00016
H2 0.00024 0.00079 0.00106
H3 -0.00141 -0.00063 0.00020
H4 0.00017 0.00009 0.00000
H5 -0.00082 -0.00028 0.00061
H6 0.00013 -0.00052 0.00156
H7 -0.00104 -0.00046 0.00039
H8 0.00132 0.00120 0.00050
H9 -0.00027 -0.00033 -0.00097
H10 0.15396 -0.17298 0.28055
H11 -0.00075 0.00073 -0.00048
H12 0.00223 -0.00095 -0.00107
N1 -0.00152 0.00039 0.00015
N2 -0.00250 -0.00218 0.00164
N3 0.00807 0.00710 -0.00265
N4 -0.02125 -0.00601 0.00587
N5 -0.00075 0.00041 -0.00236
N6 0.00049 0.00059 -0.00431
O1 0.00251 0.00063 0.00154
O2 0.00164 -0.00379 -0.00103
O3 0.00231 -0.00087 0.00082
O4 -0.00170 0.00447 0.00024
O5 0.00077 -0.00037 -0.00026
O6 -0.00203 0.00109 -0.00002
O7 0.00320 0.00619 -0.00046
O8 0.00063 -0.00014 0.00115
O9 -0.00048 -0.00131 -0.00065
O10 -0.00085 0.00041 0.00080
O11 -0.00005 -0.00063 0.00029
O12 -0.00158 0.00166 0.00140
O13 -0.00128 -0.00073 -0.00114
O14 -0.00033 0.00015 -0.00129
O15 -0.00025 -0.00182 0.00043
O16 0.00392 0.00132 -0.00418
O17 -0.00884 -0.00805 0.00155
O18 0.00710 -0.00236 -0.00075
O19 0.00146 -0.00012 -0.00073
O20 0.00050 -0.00064 -0.00102
O21 0.00321 -0.00038 0.00048
O22 0.01153 0.00249 0.00357
O23 0.00134 0.00017 -0.00086
O24 -0.00100 0.00017 0.00351
O25 -0.15061 0.16845 -0.27341
O26 -0.00095 -0.00035 -0.00207
O27 -0.00146 -0.00175 0.00048
O28 -0.00160 -0.00034 0.00199
O29 0.00083 0.00100 0.00277
O30 0.00099 -0.00150 -0.00324
K1 0.00032 -0.00087 0.00063
Zn1 -0.00134 0.00128 0.00085
Zn2 -0.00516 -0.00162 -0.00090
Zn3 0.00372 0.00125 -0.00230
Zn4 0.00108 -0.00021 -0.00017
Zn5 -0.00639 0.00653 -0.00654
Zn6 0.00047 0.00269 0.00162
Cs1 -0.00190 0.00178 -0.00046
Cs2 0.00062 -0.00112 -0.00029
Au1 -0.00043 0.00093 -0.00052
Au2 0.00212 -0.00169 -0.00053
Au3 0.00052 0.00009 -0.00219

H10 moved by 0.00568 -0.01388 0.00000
H1 0.00085 0.00041 0.00090
H2 -0.00005 -0.00184 0.00003
H3 -0.00119 -0.00042 0.00014
H4 0.00048 -0.00098 -0.00005
H5 0.00203 -0.00050 -0.00001
H6 -0.00091 0.00183 -0.00218
H7 -0.00085 -0.00047 0.00046
H8 0.00115 -0.00006 0.00044
H9 0.00111 -0.00046 -0.00089
H10 -0.15807 0.17091 -0.29787
H11 -0.00066 0.00094 -0.00043
H12 0.00164 0.00014 0.00031
N1 0.00054 0.00157 -0.00252
N2 -0.00218 -0.00224 0.00146
N3 -0.00310 0.00082 -0.00307
N4 0.02054 0.00647 -0.00250
N5 -0.00025 0.00024 -0.00233
N6 0.00008 0.00037 -0.00336
O1 0.00210 0.00007 0.00140
O2 0.00088 0.00025 -0.00030
O3 -0.00027 -0.00266 0.00219
O4 0.00009 0.00065 -0.00217
O5 0.00027 0.00000 -0.00026
O6 0.00059 0.00018 0.00170
O7 -0.00271 -0.00580 0.00352
O8 0.00468 0.00213 0.00425
O9 -0.00031 -0.00112 -0.00092
O10 -0.00105 0.00044 0.00042
O11 -0.00051 0.00003 0.00074
O12 -0.00177 0.00187 0.00155
O13 -0.00143 -0.00066 -0.00118
O14 -0.00005 0.00039 -0.00198
O15 -0.00120 -0.00314 0.00135
O16 0.00377 0.00140 -0.00405
O17 -0.00462 -0.00007 0.00146
O18 -0.00468 0.00319 0.00363
O19 0.00397 0.00189 -0.00283
O20 0.00052 -0.00050 -0.00096
O21 0.00286 -0.00030 0.00043
O22 -0.01342 -0.00294 -0.00281
O23 -0.00050 -0.00013 0.00058
O24 -0.00093 0.00009 0.00301
O25 0.15564 -0.16737 0.29340
O26 -0.00050 -0.00029 -0.00224
O27 -0.00029 -0.00045 0.00027
O28 -0.00024 0.00111 0.00170
O29 -0.00270 0.00113 -0.00475
O30 -0.00164 0.00029 0.00093
K1 0.00028 -0.00064 0.00070
Zn1 -0.00121 -0.00127 0.00179
Zn2 0.00403 0.00182 -0.00064
Zn3 -0.00406 -0.00084 0.00440
Zn4 0.00136 -0.00049 -0.00012
Zn5 0.00394 -0.00750 0.00845
Zn6 -0.00211 0.00138 0.00153
Cs1 -0.00139 -0.00001 0.00037
Cs2 -0.00050 0.00009 0.00014
Au1 0.00006 0.00134 -0.00067
Au2 0.00155 -0.00061 -0.00132
Au3 0.00025 0.00029 -0.00129

H10 moved by -0.00183 -0.00280 0.01462
H1 0.00100 0.00082 0.00026
H2 -0.00043 -0.00175 -0.00050
H3 -0.00137 -0.00055 0.00071
H4 0.00003 -0.00052 0.00051
H5 0.00192 -0.00048 -0.00027
H6 -0.00199 0.00100 -0.00293
H7 -0.00090 -0.00045 0.00062
H8 0.00169 0.00019 -0.00019
H9 0.00064 -0.00022 -0.00200
H10 -0.22898 0.24192 -0.49601
H11 -0.00072 0.00092 -0.00036
H12 0.00209 -0.00043 -0.00010
N1 -0.00007 0.00152 -0.00127
N2 -0.00318 -0.00250 0.00266
N3 0.00285 0.00342 -0.00489
N4 0.01806 0.00840 -0.00435
N5 -0.00077 -0.00007 -0.00220
N6 -0.00015 0.00053 -0.00181
O1 0.00238 0.00035 0.00108
O2 0.00166 -0.00151 0.00077
O3 -0.00048 -0.00265 0.00348
O4 -0.00054 0.00276 -0.00163
O5 0.00053 -0.00008 -0.00089
O6 0.00106 0.00071 0.00127
O7 -0.00332 -0.00567 0.00461
O8 0.00298 0.00167 0.00371
O9 -0.00034 -0.00116 -0.00148
O10 -0.00097 0.00052 0.00025
O11 -0.00030 -0.00059 0.00050
O12 -0.00126 0.00157 0.00097
O13 -0.00118 -0.00044 -0.00157
O14 0.00017 0.00069 -0.00279
O15 -0.00099 -0.00302 0.00097
O16 0.00433 0.00162 -0.00497
O17 -0.00634 -0.00378 0.00347
O18 -0.00579 0.00291 0.00360
O19 0.00247 0.00120 -0.00060
O20 0.00064 -0.00030 -0.00165
O21 0.00322 -0.00020 0.00012
O22 -0.01419 -0.00102 0.00146
O23 0.00055 -0.00012 0.00037
O24 -0.00066 -0.00018 0.00183
O25 0.23287 -0.24116 0.49222
O26 -0.00097 -0.00011 -0.00191
O27 -0.00541 0.00052 0.00027
O28 -0.00086 0.00081 0.00274
O29 -0.00102 0.00128 -0.00274
O30 0.00032 -0.00197 -0.00271
K1 0.00031 -0.00072 0.00123
Zn1 -0.00131 -0.00051 0.00255
Zn2 0.00378 0.00271 -0.00002
Zn3 0.00046 -0.00224 0.00742
Zn4 0.00151 -0.00082 0.00074
Zn5 -0.00126 -0.00462 -0.00017
Zn6 -0.00082 0.00199 0.00036
Cs1 -0.00154 0.00027 0.00066
Cs2 -0.00135 -0.00133 0.00179
Au1 -0.00049 0.00153 -0.00037
Au2 0.00156 -0.00070 -0.00128
Au3 0.00074 -0.00001 -0.00157

H10 moved by 0.00183 0.00280 -0.01462
H1 0.00089 0.00052 0.00080
H2 0.00062 0.00071 0.00160
H3 -0.00123 -0.00050 -0.00037
H4 0.00061 -0.00036 -0.00055
H5 -0.00072 -0.00031 0.00088
H6 0.00117 0.00029 0.00229
H7 -0.00098 -0.00049 0.00023
H8 0.00077 0.00094 0.00113
H9 0.00019 -0.00058 0.00014
H10 0.20199 -0.22035 0.46192
H11 -0.00069 0.00076 -0.00055
H12 0.00179 -0.00039 -0.00066
N1 -0.00093 0.00042 -0.00108
N2 -0.00149 -0.00192 0.00043
N3 0.00230 0.00459 -0.00086
N4 -0.01877 -0.00807 0.00781
N5 -0.00022 0.00072 -0.00249
N6 0.00073 0.00044 -0.00586
O1 0.00223 0.00034 0.00186
O2 0.00086 -0.00206 -0.00209
O3 0.00252 -0.00089 -0.00047
O4 -0.00108 0.00236 -0.00029
O5 0.00052 -0.00029 0.00037
O6 -0.00242 0.00058 0.00039
O7 0.00383 0.00605 -0.00153
O8 0.00226 0.00028 0.00166
O9 -0.00044 -0.00129 -0.00009
O10 -0.00092 0.00033 0.00098
O11 -0.00026 0.00000 0.00052
O12 -0.00209 0.00196 0.00199
O13 -0.00153 -0.00096 -0.00075
O14 -0.00055 -0.00015 -0.00047
O15 -0.00045 -0.00192 0.00080
O16 0.00336 0.00110 -0.00326
O17 -0.00721 -0.00448 -0.00049
O18 0.00833 -0.00209 -0.00075
O19 0.00292 0.00055 -0.00293
O20 0.00037 -0.00084 -0.00032
O21 0.00285 -0.00049 0.00079
O22 0.01250 0.00047 -0.00084
O23 0.00030 0.00017 -0.00067
O24 -0.00127 0.00044 0.00469
O25 -0.20497 0.21847 -0.45522
O26 -0.00049 -0.00052 -0.00239
O27 0.00362 -0.00267 0.00051
O28 -0.00099 -0.00004 0.00095
O29 -0.00082 0.00084 0.00079
O30 -0.00096 0.00080 0.00041
K1 0.00029 -0.00080 0.00010
Zn1 -0.00124 0.00052 0.00009
Zn2 -0.00499 -0.00249 -0.00154
Zn3 -0.00074 0.00256 -0.00506
Zn4 0.00091 0.00011 -0.00103
Zn5 -0.00148 0.00410 0.00172
Zn6 -0.00081 0.00210 0.00279
Cs1 -0.00177 0.00152 -0.00075
Cs2 0.00150 0.00032 -0.00198
Au1 0.00011 0.00075 -0.00081
Au2 0.00211 -0.00160 -0.00057
Au3 0.00002 0.00040 -0.00192

H11 moved by 0.01500 0.00000 0.00002
H1 0.00074 0.00022 0.00105
H2 0.00007 -0.00064 0.00043
H3 -0.00355 -0.00053 0.00326
H4 0.00069 -0.00041 -0.00007
H5 0.00045 -0.00064 -0.00004
H6 -0.00058 0.00057 -0.00051
H7 -0.00137 -0.00057 0.00053
H8 0.00243 0.00068 0.00001
H9 0.00062 -0.00071 -0.00084
H10 0.00003 -0.00032 -0.00045
H11 -0.23998 0.16674 -0.26331
H12 0.00225 0.00097 -0.00071
N1 -0.00030 0.00051 -0.00117
N2 -0.00272 -0.00219 0.00199
N3 0.00269 0.00377 -0.00214
N4 0.00000 0.00013 0.00160
N5 -0.00217 -0.00072 -0.00218
N6 0.00017 0.00036 -0.00302
O1 -0.00044 0.00307 0.00332
O2 0.00056 -0.00202 0.00041
O3 0.00220 -0.00253 0.00188
O4 -0.00192 0.00220 -0.00139
O5 -0.00053 0.00152 0.00037
O6 -0.00006 0.00350 0.00207
O7 0.00020 0.00023 0.00166
O8 0.00273 0.00115 0.00267
O9 -0.00053 -0.00117 -0.00093
O10 -0.00083 0.00074 0.00050
O11 -0.00039 0.00009 0.00032
O12 -0.00196 0.00154 0.00094
O13 -0.00007 -0.00005 -0.00259
O14 0.00010 0.00047 -0.00198
O15 -0.00078 -0.00223 0.00082
O16 0.00398 0.00145 -0.00423
O17 -0.00614 -0.00375 0.00112
O18 0.00113 0.00059 0.00154
O19 0.00440 0.00113 -0.00295
O20 0.00033 -0.00054 -0.00120
O21 0.00409 -0.00035 0.00061
O22 -0.00116 -0.00024 0.00032
O23 0.00030 0.00013 -0.00013
O24 -0.00070 -0.00003 0.00283
O25 0.00034 -0.00070 0.00232
O26 0.23689 -0.17101 0.26563
O27 -0.00227 -0.00037 0.00049
O28 -0.00290 0.00009 -0.00073
O29 -0.00054 0.00025 -0.00102
O30 -0.00186 -0.00274 -0.00089
K1 0.00024 -0.00101 -0.00095
Zn1 0.00060 0.00050 0.00203
Zn2 -0.00146 0.00043 -0.00110
Zn3 -0.00056 0.00147 0.00093
Zn4 0.00364 -0.00607 0.00057
Zn5 -0.00064 0.00015 -0.00061
Zn6 -0.00594 0.00483 -0.00139
Cs1 -0.00156 0.00086 0.00027
Cs2 0.00008 -0.00037 0.00016
Au1 0.00237 -0.00216 -0.00420
Au2 0.00328 -0.00084 -0.00091
Au3 0.00625 0.00454 -0.00102

H11 moved by -0.01500 0.00000 -0.00002
H1 0.00114 0.00110 0.00002
H2 0.00011 -0.00043 0.00064
H3 0.00084 -0.00047 -0.00284
H4 -0.00004 -0.00048 0.00004
H5 0.00078 -0.00016 0.00062
H6 -0.00024 0.00074 -0.00015
H7 -0.00052 -0.00038 0.00034
H8 0.00008 0.00046 0.00093
H9 0.00022 -0.00010 -0.00101
H10 0.00012 -0.00018 -0.00038
H11 0.24167 -0.17651 0.28021
H12 0.00163 -0.00178 -0.00005
N1 -0.00068 0.00144 -0.00119
N2 -0.00198 -0.00223 0.00115
N3 0.00238 0.00419 -0.00362
N4 -0.00026 0.00057 0.00164
N5 0.00117 0.00134 -0.00250
N6 0.00040 0.00059 -0.00463
O1 0.00503 -0.00237 -0.00036
O2 0.00195 -0.00154 -0.00168
O3 -0.00019 -0.00108 0.00115
O4 0.00030 0.00293 -0.00054
O5 0.00153 -0.00187 -0.00087
O6 -0.00132 -0.00218 -0.00035
O7 0.00022 0.00000 0.00147
O8 0.00254 0.00083 0.00273
O9 -0.00025 -0.00125 -0.00065
O10 -0.00107 0.00012 0.00071
O11 -0.00017 -0.00067 0.00069
O12 -0.00138 0.00198 0.00199
O13 -0.00261 -0.00134 0.00024
O14 -0.00047 0.00009 -0.00130
O15 -0.00067 -0.00271 0.00094
O16 0.00372 0.00128 -0.00403
O17 -0.00738 -0.00445 0.00188
O18 0.00119 0.00027 0.00138
O19 0.00100 0.00063 -0.00056
O20 0.00068 -0.00060 -0.00079
O21 0.00200 -0.00032 0.00029
O22 -0.00109 -0.00029 0.00029
O23 0.00054 -0.00008 -0.00016
O24 -0.00122 0.00029 0.00368
O25 0.00066 -0.00015 0.00158
O26 -0.24139 0.18187 -0.28796
O27 0.00038 -0.00169 0.00026
O28 0.00103 0.00069 0.00435
O29 -0.00133 0.00185 -0.00099
O30 0.00119 0.00163 -0.00149
K1 0.00037 -0.00050 0.00229
Zn1 -0.00310 -0.00050 0.00066
Zn2 0.00050 -0.00016 -0.00040
Zn3 0.00013 -0.00106 0.00132
Zn4 -0.00109 0.00511 -0.00096
Zn5 -0.00194 -0.00091 0.00218
Zn6 0.00420 -0.00071 0.00493
Cs1 -0.00173 0.00090 -0.00033
Cs2 0.00004 -0.00064 -0.00032
Au1 -0.00268 0.00437 0.00292
Au2 0.00041 -0.00141 -0.00095
Au3 -0.00544 -0.00406 -0.00246

H11 moved by -0.00568 0.01388 0.00000
H1 0.00137 0.00151 0.00004
H2 0.00008 -0.00074 0.00056
H3 -0.00067 -0.00014 -0.00341
H4 0.00016 -0.00034 -0.00028
H5 0.00037 -0.00018 0.00049
H6 -0.00043 0.00040 -0.00008
H7 -0.00076 -0.00015 0.00036
H8 0.00001 0.00057 0.00034
H9 0.00031 -0.00020 -0.00058
H10 0.00010 -0.00033 -0.00034
H11 0.25564 -0.20241 0.29113
H12 0.00297 -0.00002 -0.00058
N1 -0.00091 0.00157 -0.00094
N2 -0.00249 -0.00199 0.00154
N3 0.00273 0.00396 -0.00399
N4 -0.00042 0.00038 0.00171
N5 0.00071 0.00226 -0.00296
N6 0.00040 0.00139 -0.00307
O1 0.01120 -0.00278 -0.00055
O2 0.00195 -0.00175 -0.00086
O3 0.00026 -0.00066 0.00051
O4 -0.00087 0.00292 -0.00109
O5 0.00266 -0.00221 -0.00099
O6 -0.00028 -0.00107 0.00023
O7 0.00028 0.00017 0.00139
O8 0.00257 0.00106 0.00304
O9 -0.00054 -0.00207 -0.00101
O10 -0.00084 -0.00030 0.00074
O11 -0.00013 -0.00091 0.00077
O12 -0.00143 0.00174 0.00151
O13 -0.00238 -0.00158 0.00084
O14 -0.00038 0.00003 -0.00169
O15 -0.00064 -0.00271 0.00088
O16 0.00389 0.00131 -0.00412
O17 -0.00737 -0.00444 0.00187
O18 0.00133 0.00040 0.00137
O19 0.00160 0.00063 -0.00065
O20 0.00064 -0.00080 -0.00091
O21 0.00231 -0.00050 0.00062
O22 -0.00094 -0.00021 0.00026
O23 0.00060 -0.00015 -0.00043
O24 -0.00118 -0.00034 0.00282
O25 0.00009 -0.00050 0.00151
O26 -0.25425 0.20091 -0.29201
O27 -0.00178 -0.00072 -0.00036
O28 0.00065 -0.00030 0.00556
O29 -0.00152 -0.00119 -0.00043
O30 -0.00006 -0.00010 -0.00146
K1 0.00015 -0.00120 0.00196
Zn1 -0.00254 0.00148 0.00071
Zn2 0.00027 0.00201 0.00117
Zn3 0.00032 0.00064 0.00098
Zn4 -0.00789 0.01198 -0.00861
Zn5 -0.00113 0.00028 0.00146
Zn6 0.00370 -0.00276 0.00431
Cs1 -0.00185 0.00087 -0.00039
Cs2 0.00016 -0.00060 -0.00025
Au1 -0.00235 0.00501 0.00328
Au2 0.00093 -0.00185 -0.00076
Au3 -0.00442 -0.00529 -0.00117

H11 moved by 0.00568 -0.01388 0.00000
H1 0.00052 -0.00019 0.00104
H2 0.00010 -0.00033 0.00052
H3 -0.00201 -0.00089 0.00389
H4 0.00049 -0.00054 0.00023
H5 0.00086 -0.00061 0.00009
H6 -0.00039 0.00091 -0.00060
H7 -0.00111 -0.00079 0.00050
H8 0.00248 0.00056 0.00060
H9 0.00054 -0.00061 -0.00127
H10 0.00005 -0.00018 -0.00049
H11 -0.24354 0.20202 -0.27147
H12 0.00088 -0.00078 -0.00018
N1 -0.00007 0.00038 -0.00142
N2 -0.00219 -0.00245 0.00159
N3 0.00234 0.00401 -0.00174
N4 0.00017 0.00033 0.00154
N5 -0.00174 -0.00164 -0.00172
N6 0.00017 -0.00042 -0.00454
O1 -0.00704 0.00373 0.00346
O2 0.00056 -0.00180 -0.00043
O3 0.00173 -0.00296 0.00254
O4 -0.00076 0.00217 -0.00084
O5 -0.00159 0.00184 0.00045
O6 -0.00111 0.00239 0.00152
O7 0.00014 0.00006 0.00176
O8 0.00270 0.00092 0.00234
O9 -0.00024 -0.00038 -0.00057
O10 -0.00105 0.00115 0.00047
O11 -0.00044 0.00034 0.00025
O12 -0.00192 0.00179 0.00144
O13 -0.00029 0.00020 -0.00322
O14 0.00000 0.00052 -0.00160
O15 -0.00080 -0.00223 0.00089
O16 0.00380 0.00142 -0.00413
O17 -0.00614 -0.00375 0.00112
O18 0.00099 0.00045 0.00154
O19 0.00384 0.00113 -0.00291
O20 0.00037 -0.00033 -0.00108
O21 0.00380 -0.00018 0.00029
O22 -0.00132 -0.00033 0.00034
O23 0.00024 0.00020 0.00014
O24 -0.00075 0.00059 0.00367
O25 0.00092 -0.00035 0.00239
O26 0.24001 -0.20018 0.26727
O27 -0.00009 -0.00134 0.00113
O28 -0.00251 0.00105 -0.00191
O29 -0.00032 0.00332 -0.00159
O30 -0.00059 -0.00099 -0.00091
K1 0.00045 -0.00033 -0.00062
Zn1 -0.00001 -0.00150 0.00196
Zn2 -0.00126 -0.00177 -0.00269
Zn3 -0.00072 -0.00022 0.00127
Zn4 0.01003 -0.01245 0.00800
Zn5 -0.00146 -0.00107 0.00011
Zn6 -0.00537 0.00703 -0.00079
Cs1 -0.00145 0.00090 0.00033
Cs2 -0.00004 -0.00041 0.00008
Au1 0.00204 -0.00286 -0.00461
Au2 0.00277 -0.00042 -0.00109
Au3 0.00522 0.00583 -0.00236

H11 moved by -0.00183 -0.00280 0.01462
H1 0.00119 0.00096 0.00073
H2 0.00002 -0.00046 0.00055
H3 0.00165 -0.00268 0.00131
H4 0.00025 -0.00053 -0.00013
H5 0.00007 -0.00055 0.00031
H6 -0.00043 0.00069 -0.00025
H7 -0.00089 -0.00061 0.00062
H8 0.00085 0.00060 0.00085
H9 0.00033 -0.00029 -0.00056
H10 0.00010 -0.00024 -0.00033
H11 -0.25555 0.18908 -0.36590
H12 0.00143 -0.00113 -0.00064
N1 -0.00113 0.00108 -0.00046
N2 -0.00209 -0.00212 0.00148
N3 0.00202 0.00418 -0.00139
N4 -0.00042 0.00041 0.00166
N5 -0.00129 -0.00215 -0.00160
N6 0.00046 0.00056 -0.00412
O1 -0.00185 0.00145 0.00748
O2 0.00108 -0.00196 -0.00089
O3 0.00168 -0.00364 0.00068
O4 -0.00048 0.00260 -0.00024
O5 0.00052 -0.00002 0.00130
O6 -0.00030 0.00218 0.00123
O7 0.00027 0.00015 0.00147
O8 0.00256 0.00085 0.00201
O9 -0.00043 -0.00125 -0.00074
O10 -0.00117 0.00171 0.00053
O11 -0.00009 -0.00052 0.00026
O12 -0.00150 0.00178 0.00172
O13 -0.00117 0.00077 -0.00244
O14 -0.00034 0.00007 -0.00150
O15 -0.00049 -0.00238 0.00052
O16 0.00368 0.00127 -0.00420
O17 -0.00637 -0.00405 0.00114
O18 0.00139 0.00036 0.00134
O19 0.00294 0.00106 -0.00248
O20 0.00051 -0.00062 -0.00092
O21 0.00328 0.00010 0.00001
O22 -0.00090 -0.00023 0.00018
O23 0.00075 -0.00007 -0.00080
O24 -0.00111 -0.00003 0.00362
O25 0.00028 -0.00045 0.00219
O26 0.25036 -0.18629 0.34103
O27 -0.00222 0.00061 -0.00056
O28 -0.00017 0.00031 0.00344
O29 -0.00075 0.00198 -0.00017
O30 -0.00015 -0.00029 -0.00068
K1 -0.00056 -0.00002 0.00262
Zn1 -0.00139 -0.00062 0.00079
Zn2 -0.00028 0.00092 -0.00226
Zn3 -0.00037 -0.00023 0.00037
Zn4 0.00090 -0.00291 -0.00273
Zn5 -0.00087 -0.00032 0.00074
Zn6 0.00406 -0.00054 0.01902
Cs1 -0.00156 0.00090 0.00035
Cs2 0.00007 -0.00058 0.00040
Au1 0.00051 -0.00043 -0.00233
Au2 0.00246 -0.00031 -0.00117
Au3 0.00057 0.00182 -0.00243

H11 moved by 0.00183 0.00280 -0.01462
H1 0.00070 0.00038 0.00033
H2 0.00016 -0.00061 0.00053
H3 -0.00420 0.00160 -0.00095
H4 0.00039 -0.00036 0.00008
H5 0.00118 -0.00024 0.00027
H6 -0.00039 0.00062 -0.00040
H7 -0.00099 -0.00033 0.00024
H8 0.00162 0.00052 0.00011
H9 0.00051 -0.00052 -0.00130
H10 0.00004 -0.00026 -0.00049
H11 0.27887 -0.20104 0.37891
H12 0.00243 0.00033 -0.00013
N1 0.00016 0.00089 -0.00191
N2 -0.00258 -0.00230 0.00163
N3 0.00308 0.00378 -0.00443
N4 0.00017 0.00029 0.00158
N5 0.00028 0.00276 -0.00308
N6 0.00012 0.00040 -0.00354
O1 0.00639 -0.00069 -0.00448
O2 0.00144 -0.00158 -0.00042
O3 0.00028 0.00014 0.00237
O4 -0.00114 0.00250 -0.00168
O5 0.00050 -0.00034 -0.00182
O6 -0.00108 -0.00089 0.00046
O7 0.00015 0.00008 0.00166
O8 0.00271 0.00112 0.00340
O9 -0.00035 -0.00119 -0.00083
O10 -0.00072 -0.00084 0.00069
O11 -0.00047 -0.00007 0.00077
O12 -0.00185 0.00174 0.00123
O13 -0.00154 -0.00213 0.00010
O14 -0.00004 0.00047 -0.00176
O15 -0.00096 -0.00257 0.00125
O16 0.00401 0.00146 -0.00404
O17 -0.00718 -0.00416 0.00186
O18 0.00091 0.00050 0.00158
O19 0.00246 0.00070 -0.00100
O20 0.00050 -0.00052 -0.00106
O21 0.00280 -0.00078 0.00090
O22 -0.00135 -0.00030 0.00043
O23 0.00009 0.00012 0.00052
O24 -0.00081 0.00029 0.00291
O25 0.00074 -0.00040 0.00168
O26 -0.27630 0.19944 -0.35867
O27 0.00039 -0.00274 0.00133
O28 -0.00167 0.00045 0.00021
O29 -0.00112 0.00011 -0.00183
O30 -0.00049 -0.00079 -0.00171
K1 0.00115 -0.00148 -0.00127
Zn1 -0.00113 0.00062 0.00188
Zn2 -0.00070 -0.00065 0.00084
Zn3 -0.00004 0.00065 0.00190
Zn4 0.00167 0.00201 0.00245
Zn5 -0.00173 -0.00047 0.00086
Zn6 -0.00585 0.00461 -0.01652
Cs1 -0.00174 0.00086 -0.00042
Cs2 0.00004 -0.00043 -0.00058
Au1 -0.00087 0.00269 0.00112
Au2 0.00122 -0.00197 -0.00068
Au3 0.00006 -0.00146 -0.00108

H12 moved by 0.01500 0.00000 0.00002
H1 0.00095 0.00044 0.00072
H2 0.00047 -0.00017 0.00102
H3 0.00100 0.00077 0.00018
H4 0.00214 0.00106 -0.00617
H5 0.00123 -0.00053 0.00050
H6 -0.00049 0.00065 0.00006
H7 0.00004 -0.00053 0.00062
H8 0.00025 0.00033 0.00104
H9 0.00036 0.00007 -0.00111
H10 0.00038 0.00018 -0.00014
H11 -0.00040 0.00209 -0.00069
H12 -0.41902 0.28212 0.10589
N1 -0.00025 0.00077 -0.00124
N2 -0.00143 -0.00393 0.00147
N3 0.00312 0.00437 -0.00260
N4 0.00005 0.00057 0.00160
N5 -0.00039 0.00058 0.00054
N6 0.00229 0.00368 -0.00526
O1 -0.00120 -0.00026 0.00273
O2 0.00110 0.00062 -0.00253
O3 0.00001 -0.00209 0.00253
O4 -0.01147 0.00424 -0.01089
O5 -0.00364 0.00227 -0.00079
O6 -0.00245 -0.00075 0.00005
O7 0.00016 0.00004 0.00146
O8 0.00243 0.00077 0.00242
O9 -0.00155 -0.00387 0.00094
O10 -0.00068 -0.00049 -0.00004
O11 -0.00034 -0.00004 0.00044
O12 -0.00211 0.00255 0.00175
O13 -0.00120 -0.00036 -0.00210
O14 -0.00161 -0.00119 -0.00009
O15 -0.00080 -0.00245 0.00081
O16 0.00382 0.00192 -0.00444
O17 -0.00732 -0.00413 0.00131
O18 0.00092 0.00020 0.00123
O19 0.00266 0.00073 -0.00183
O20 0.00066 0.00122 -0.00152
O21 0.00320 -0.00056 -0.00068
O22 -0.00129 -0.00039 0.00022
O23 0.00043 0.00009 0.00011
O24 -0.00195 -0.00109 0.00411
O25 0.00424 -0.00096 0.00239
O26 -0.00023 -0.00067 -0.00187
O27 -0.00241 0.00100 0.00278
O28 -0.00020 0.00060 0.00154
O29 0.42167 -0.28702 -0.10118
O30 0.00378 0.00216 0.00039
K1 0.00010 -0.00048 0.00080
Zn1 -0.00470 -0.00739 0.00425
Zn2 0.00275 -0.00226 -0.01190
Zn3 0.00222 0.01366 0.00802
Zn4 0.00356 -0.00040 -0.00110
Zn5 -0.00185 -0.00235 -0.00039
Zn6 -0.00118 0.00286 0.00120
Cs1 -0.00113 0.00065 0.00009
Cs2 -0.00039 -0.00055 -0.00002
Au1 0.00272 0.00004 -0.00186
Au2 0.00254 -0.00910 0.00659
Au3 0.00036 0.00071 -0.00139

H12 moved by -0.01500 0.00000 -0.00002
H1 0.00094 0.00090 0.00033
H2 -0.00030 -0.00092 0.00004
H3 -0.00358 -0.00183 0.00020
H4 -0.00149 -0.00203 0.00646
H5 -0.00001 -0.00026 0.00008
H6 -0.00031 0.00067 -0.00073
H7 -0.00197 -0.00040 0.00021
H8 0.00225 0.00080 -0.00012
H9 0.00048 -0.00088 -0.00074
H10 -0.00024 -0.00071 -0.00070
H11 -0.00102 -0.00042 -0.00022
H12 0.39024 -0.25067 -0.09661
N1 -0.00073 0.00121 -0.00113
N2 -0.00328 -0.00041 0.00164
N3 0.00195 0.00359 -0.00318
N4 -0.00031 0.00012 0.00164
N5 -0.00066 -0.00003 -0.00524
N6 -0.00179 -0.00283 -0.00234
O1 0.00582 0.00099 0.00020
O2 0.00143 -0.00425 0.00129
O3 0.00199 -0.00147 0.00047
O4 0.01140 0.00046 0.00955
O5 0.00483 -0.00277 0.00028
O6 0.00112 0.00207 0.00166
O7 0.00026 0.00020 0.00167
O8 0.00284 0.00121 0.00298
O9 0.00080 0.00153 -0.00259
O10 -0.00121 0.00138 0.00130
O11 -0.00021 -0.00056 0.00058
O12 -0.00122 0.00094 0.00119
O13 -0.00148 -0.00099 -0.00025
O14 0.00128 0.00179 -0.00324
O15 -0.00064 -0.00251 0.00096
O16 0.00386 0.00078 -0.00378
O17 -0.00619 -0.00408 0.00169
O18 0.00140 0.00067 0.00169
O19 0.00274 0.00103 -0.00169
O20 0.00035 -0.00244 -0.00044
O21 0.00289 -0.00010 0.00162
O22 -0.00096 -0.00014 0.00038
O23 0.00041 -0.00004 -0.00040
O24 0.00006 0.00140 0.00237
O25 -0.00335 0.00012 0.00147
O26 -0.00123 0.00003 -0.00244
O27 0.00066 -0.00321 -0.00208
O28 -0.00166 0.00017 0.00217
O29 -0.39233 0.25710 0.08843
O30 -0.00451 -0.00333 -0.00283
K1 0.00050 -0.00103 0.00054
Zn1 0.00219 0.00804 -0.00176
Zn2 -0.00387 0.00248 0.01101
Zn3 -0.00253 -0.01373 -0.00598
Zn4 -0.00121 -0.00027 0.00087
Zn5 -0.00076 0.00166 0.00202
Zn6 -0.00044 0.00123 0.00195
Cs1 -0.00218 0.00112 -0.00016
Cs2 0.00052 -0.00047 -0.00016
Au1 -0.00312 0.00223 0.00069
Au2 0.00114 0.00716 -0.00876
Au3 0.00041 -0.00032 -0.00211

H12 moved by -0.00568 0.01388 0.00000
H1 0.00095 0.00083 0.00043
H2 -0.00013 -0.00081 0.00022
H3 -0.00122 -0.00130 0.00005
H4 -0.00085 -0.00152 0.00518
H5 0.00025 -0.00025 0.00023
H6 -0.00027 0.00069 -0.00047
H7 -0.00140 -0.00009 0.00023
H8 0.00170 0.00072 0.00011
H9 0.00041 -0.00064 -0.00072
H10 0.00002 -0.00095 -0.00063
H11 0.00046 0.00125 -0.00073
H12 0.38068 -0.31096 -0.08822
N1 -0.00087 0.00124 -0.00092
N2 -0.00325 0.00043 0.00155
N3 0.00246 0.00394 -0.00294
N4 -0.00010 0.00009 0.00163
N5 0.00087 -0.00252 -0.00278
N6 -0.00043 -0.00112 -0.00367
O1 0.00272 0.00217 0.00166
O2 0.00170 -0.00339 0.00030
O3 0.00155 -0.00108 0.00041
O4 0.01148 0.01017 0.00493
O5 0.00082 -0.00052 -0.00039
O6 0.00030 0.00123 0.00141
O7 0.00021 0.00021 0.00154
O8 0.00262 0.00104 0.00270
O9 -0.00014 0.00049 -0.00184
O10 -0.00163 0.00217 0.00139
O11 -0.00014 -0.00056 0.00045
O12 -0.00098 0.00073 0.00121
O13 -0.00169 -0.00027 -0.00143
O14 0.00048 0.00091 -0.00222
O15 -0.00058 -0.00251 0.00083
O16 0.00372 0.00054 -0.00371
O17 -0.00664 -0.00431 0.00152
O18 0.00124 0.00067 0.00159
O19 0.00257 0.00087 -0.00171
O20 0.00049 -0.00284 0.00007
O21 0.00219 0.00063 0.00065
O22 -0.00113 -0.00011 0.00027
O23 0.00057 -0.00005 -0.00048
O24 -0.00072 0.00108 0.00292
O25 -0.00237 -0.00018 0.00053
O26 -0.00156 -0.00136 -0.00118
O27 0.00038 -0.00303 -0.00096
O28 -0.00126 0.00027 0.00215
O29 -0.38422 0.29381 0.07781
O30 -0.00167 -0.00343 -0.00228
K1 0.00035 -0.00023 0.00137
Zn1 -0.00748 0.01357 -0.00068
Zn2 -0.00249 -0.00061 0.00776
Zn3 0.00661 -0.00493 0.00036
Zn4 -0.00014 0.00086 -0.00027
Zn5 -0.00137 0.00151 0.00203
Zn6 -0.00013 0.00125 0.00085
Cs1 -0.00184 0.00101 0.00000
Cs2 0.00026 -0.00062 -0.00011
Au1 -0.00166 0.00053 -0.00006
Au2 -0.00051 0.00453 -0.00597
Au3 0.00077 0.00071 -0.00199

H12 moved by 0.00568 -0.01388 0.00000
H1 0.00094 0.00051 0.00062
H2 0.00031 -0.00027 0.00085
H3 -0.00142 0.00022 0.00030
H4 0.00154 0.00060 -0.00501
H5 0.00098 -0.00054 0.00035
H6 -0.00054 0.00062 -0.00020
H7 -0.00052 -0.00083 0.00061
H8 0.00078 0.00041 0.00082
H9 0.00043 -0.00017 -0.00114
H10 0.00012 0.00043 -0.00020
H11 -0.00185 0.00041 -0.00018
H12 -0.41909 0.32827 0.09715
N1 -0.00011 0.00073 -0.00145
N2 -0.00145 -0.00485 0.00157
N3 0.00261 0.00401 -0.00285
N4 -0.00016 0.00061 0.00161
N5 -0.00189 0.00316 -0.00196
N6 0.00097 0.00205 -0.00394
O1 0.00196 -0.00143 0.00124
O2 0.00084 -0.00019 -0.00157
O3 0.00045 -0.00248 0.00261
O4 -0.01178 -0.00490 -0.00664
O5 0.00033 0.00004 -0.00011
O6 -0.00165 0.00006 0.00031
O7 0.00021 0.00002 0.00159
O8 0.00265 0.00095 0.00271
O9 -0.00064 -0.00288 0.00022
O10 -0.00026 -0.00130 -0.00015
O11 -0.00042 -0.00003 0.00058
O12 -0.00236 0.00279 0.00174
O13 -0.00101 -0.00112 -0.00088
O14 -0.00083 -0.00034 -0.00109
O15 -0.00087 -0.00245 0.00094
O16 0.00398 0.00219 -0.00454
O17 -0.00687 -0.00390 0.00148
O18 0.00108 0.00020 0.00133
O19 0.00284 0.00089 -0.00181
O20 0.00052 0.00169 -0.00206
O21 0.00391 -0.00130 0.00028
O22 -0.00112 -0.00042 0.00034
O23 0.00027 0.00009 0.00020
O24 -0.00119 -0.00080 0.00356
O25 0.00331 -0.00068 0.00334
O26 0.00009 0.00073 -0.00312
O27 -0.00215 0.00082 0.00169
O28 -0.00058 0.00050 0.00155
O29 0.42311 -0.30989 -0.09007
O30 0.00100 0.00237 -0.00011
K1 0.00026 -0.00129 -0.00002
Zn1 0.00524 -0.01367 0.00333
Zn2 0.00138 0.00096 -0.00875
Zn3 -0.00696 0.00520 0.00181
Zn4 0.00252 -0.00154 0.00001
Zn5 -0.00123 -0.00224 -0.00043
Zn6 -0.00150 0.00284 0.00229
Cs1 -0.00146 0.00076 -0.00007
Cs2 -0.00013 -0.00039 -0.00006
Au1 0.00125 0.00176 -0.00111
Au2 0.00410 -0.00664 0.00394
Au3 -0.00004 -0.00037 -0.00150

H12 moved by -0.00183 -0.00280 0.01462
H1 0.00090 0.00048 0.00082
H2 0.00010 -0.00046 0.00059
H3 -0.00091 -0.00060 -0.00136
H4 -0.00589 0.00047 -0.00255
H5 0.00038 -0.00025 0.00024
H6 -0.00029 0.00067 -0.00028
H7 -0.00166 -0.00048 -0.00040
H8 0.00112 0.00049 0.00061
H9 0.00032 0.00024 -0.00086
H10 0.00036 -0.00078 -0.00022
H11 -0.00132 0.00016 -0.00071
H12 0.10283 -0.04717 -0.07746
N1 -0.00074 0.00097 -0.00082
N2 -0.00204 -0.00270 0.00150
N3 0.00286 0.00440 -0.00199
N4 0.00004 0.00037 0.00160
N5 0.00915 -0.00053 -0.00129
N6 -0.00039 -0.00139 -0.00488
O1 0.00286 -0.00008 0.00197
O2 0.00107 -0.00180 -0.00090
O3 0.00193 -0.00148 0.00107
O4 -0.00090 0.00064 0.01168
O5 0.00390 -0.00322 0.00053
O6 -0.00103 0.00098 0.00089
O7 0.00016 0.00011 0.00149
O8 0.00239 0.00073 0.00214
O9 0.00068 -0.00061 -0.00013
O10 -0.00262 0.00244 0.00133
O11 -0.00021 -0.00031 0.00027
O12 -0.00185 0.00201 0.00171
O13 -0.00315 -0.00177 -0.00012
O14 -0.00014 0.00074 -0.00158
O15 -0.00066 -0.00238 0.00070
O16 0.00370 0.00139 -0.00411
O17 -0.00696 -0.00440 0.00110
O18 0.00117 0.00046 0.00134
O19 0.00282 0.00089 -0.00229
O20 0.00046 -0.00035 -0.00097
O21 -0.00202 -0.00046 -0.00166
O22 -0.00126 -0.00019 0.00007
O23 0.00062 -0.00001 -0.00042
O24 -0.00080 0.00058 0.00436
O25 -0.00002 -0.00175 0.00056
O26 -0.00059 0.00073 -0.00258
O27 -0.00156 0.00027 0.00208
O28 -0.00096 0.00059 0.00139
O29 -0.09341 0.04506 0.05753
O30 -0.00091 -0.00157 -0.00104
K1 0.00016 0.00005 0.00057
Zn1 0.00405 -0.00354 -0.00106
Zn2 -0.01507 0.00824 0.00989
Zn3 0.00339 0.00260 -0.00083
Zn4 0.00129 -0.00102 0.00071
Zn5 -0.00203 0.00035 0.00099
Zn6 -0.00100 0.00157 0.00249
Cs1 -0.00150 0.00094 0.00039
Cs2 -0.00011 -0.00078 0.00069
Au1 -0.00116 0.00126 -0.00051
Au2 0.00365 -0.00110 -0.00038
Au3 0.00071 0.00031 -0.00189

H12 moved by 0.00183 0.00280 -0.01462
H1 0.00099 0.00086 0.00024
H2 0.00008 -0.00061 0.00050
H3 -0.00170 -0.00046 0.00167
H4 0.00651 -0.00131 0.00248
H5 0.00087 -0.00054 0.00035
H6 -0.00052 0.00064 -0.00037
H7 -0.00022 -0.00045 0.00124
H8 0.00133 0.00063 0.00034
H9 0.00053 -0.00104 -0.00101
H10 -0.00021 0.00029 -0.00061
H11 -0.00009 0.00151 -0.00019
H12 -0.09358 0.04344 0.07294
N1 -0.00024 0.00099 -0.00155
N2 -0.00262 -0.00175 0.00161
N3 0.00222 0.00357 -0.00377
N4 -0.00030 0.00033 0.00164
N5 -0.00996 0.00125 -0.00340
N6 0.00095 0.00233 -0.00280
O1 0.00175 0.00080 0.00098
O2 0.00146 -0.00173 -0.00043
O3 0.00002 -0.00208 0.00198
O4 -0.00095 0.00451 -0.01373
O5 -0.00285 0.00284 -0.00100
O6 -0.00037 0.00028 0.00079
O7 0.00027 0.00012 0.00164
O8 0.00288 0.00124 0.00325
O9 -0.00144 -0.00183 -0.00143
O10 0.00069 -0.00159 -0.00013
O11 -0.00035 -0.00028 0.00076
O12 -0.00150 0.00153 0.00125
O13 0.00040 0.00032 -0.00216
O14 -0.00025 -0.00018 -0.00168
O15 -0.00079 -0.00258 0.00107
O16 0.00398 0.00135 -0.00413
O17 -0.00657 -0.00380 0.00190
O18 0.00114 0.00040 0.00157
O19 0.00258 0.00087 -0.00124
O20 0.00055 -0.00076 -0.00101
O21 0.00801 -0.00024 0.00255
O22 -0.00099 -0.00034 0.00054
O23 0.00022 0.00005 0.00014
O24 -0.00113 -0.00032 0.00218
O25 0.00109 0.00094 0.00335
O26 -0.00085 -0.00137 -0.00174
O27 -0.00024 -0.00242 -0.00133
O28 -0.00086 0.00019 0.00230
O29 0.08604 -0.03981 -0.05517
O30 0.00025 0.00047 -0.00136
K1 0.00044 -0.00156 0.00076
Zn1 -0.00661 0.00339 0.00357
Zn2 0.01447 -0.00819 -0.01182
Zn3 -0.00375 -0.00211 0.00319
Zn4 0.00113 0.00034 -0.00099
Zn5 -0.00058 -0.00116 0.00062
Zn6 -0.00064 0.00257 0.00066
Cs1 -0.00180 0.00083 -0.00046
Cs2 0.00022 -0.00024 -0.00085
Au1 0.00077 0.00100 -0.00067
Au2 0.00000 -0.00122 -0.00141
Au3 0.00005 0.00007 -0.00161

N1 moved by 0.01500 0.00000 0.00002
H1 -0.00806 -0.01756 0.03234
H2 0.00064 -0.00006 0.00110
H3 -0.00074 -0.00038 -0.00178
H4 0.00031 -0.00040 -0.00103
H5 -0.00169 -0.00307 -0.00027
H6 -0.00134 0.00028 0.00094
H7 -0.00088 -0.00038 -0.00026
H8 -0.00213 0.00447 0.00084
H9 -0.00088 0.00456 -0.03023
H10 0.00131 -0.00085 0.00008
H11 -0.00051 0.00047 -0.00116
H12 0.00218 -0.00072 -0.00066
N1 -0.69111 0.08847 0.31601
N2 -0.01182 -0.00184 0.01207
N3 0.01034 0.00896 0.00271
N4 0.00229 0.00482 0.00145
N5 0.00151 0.00102 -0.00259
N6 0.00123 0.00048 -0.00732
O1 0.00184 0.00046 0.00294
O2 0.00205 -0.00432 -0.00117
O3 0.00045 0.00425 0.00340
O4 -0.00079 0.00271 0.00037
O5 0.00090 -0.00090 0.00355
O6 0.00055 0.00117 0.00087
O7 0.00361 -0.00061 0.00141
O8 -0.00106 -0.00089 -0.00150
O9 -0.00065 -0.00142 0.00000
O10 -0.00157 0.00058 0.00124
O11 0.20602 -0.11292 -0.05868
O12 0.00548 -0.00165 -0.00027
O13 -0.00279 -0.00138 0.00018
O14 -0.00150 -0.00072 0.00000
O15 0.18068 0.06180 -0.08086
O16 0.00733 0.00209 -0.00924
O17 -0.01101 -0.00700 0.00053
O18 0.00195 -0.00143 0.00090
O19 0.00115 0.00042 -0.00271
O20 0.00205 0.00125 -0.00232
O21 0.00175 0.00050 0.00104
O22 -0.00187 -0.00026 -0.00026
O23 0.29751 -0.03321 -0.17424
O24 -0.00130 0.00063 0.00581
O25 -0.00234 0.00023 0.00309
O26 -0.00046 -0.00075 -0.00184
O27 -0.00430 -0.00284 0.02325
O28 0.00344 0.01225 -0.01887
O29 -0.00150 0.00143 0.00136
O30 -0.00134 -0.00115 0.00062
K1 0.00661 -0.00072 -0.01052
Zn1 -0.00165 0.00062 -0.00207
Zn2 0.00209 -0.00487 -0.00634
Zn3 0.00064 0.00033 -0.00102
Zn4 -0.00314 0.00151 -0.00560
Zn5 0.00635 0.00343 -0.00251
Zn6 0.00174 -0.00115 0.00443
Cs1 -0.00250 0.00356 0.00186
Cs2 0.00267 -0.01000 0.00513
Au1 0.00010 0.00072 -0.00088
Au2 0.00157 -0.00078 -0.00161
Au3 0.00051 0.00077 -0.00173

N1 moved by -0.01500 0.00000 -0.00002
H1 0.00999 0.01910 -0.03149
H2 -0.00045 -0.00101 -0.00001
H3 -0.00186 -0.00067 0.00213
H4 0.00033 -0.00049 0.00098
H5 0.00291 0.00225 0.00085
H6 0.00050 0.00102 -0.00157
H7 -0.00102 -0.00056 0.00113
H8 0.00462 -0.00334 0.00011
H9 0.00171 -0.00520 0.02799
H10 -0.00117 0.00036 -0.00088
H11 -0.00090 0.00121 0.00025
H12 0.00169 -0.00009 -0.00009
N1 0.70575 -0.08146 -0.33906
N2 0.00737 -0.00256 -0.00923
N3 -0.00532 -0.00100 -0.00837
N4 -0.00259 -0.00391 0.00177
N5 -0.00250 -0.00044 -0.00210
N6 -0.00063 0.00052 -0.00036
O1 0.00278 0.00024 -0.00001
O2 0.00044 0.00078 -0.00015
O3 0.00152 -0.00778 -0.00038
O4 -0.00082 0.00240 -0.00230
O5 0.00015 0.00052 -0.00406
O6 -0.00191 0.00011 0.00080
O7 -0.00314 0.00074 0.00176
O8 0.00628 0.00290 0.00684
O9 -0.00014 -0.00104 -0.00157
O10 -0.00034 0.00030 -0.00004
O11 -0.20415 0.10168 0.05594
O12 -0.00896 0.00524 0.00330
O13 0.00010 0.00004 -0.00251
O14 0.00110 0.00124 -0.00325
O15 -0.18334 -0.06493 0.08012
O16 0.00023 0.00060 0.00114
O17 -0.00247 -0.00116 0.00244
O18 0.00042 0.00223 0.00203
O19 0.00431 0.00136 -0.00089
O20 -0.00108 -0.00246 0.00040
O21 0.00432 -0.00117 -0.00013
O22 -0.00037 -0.00031 0.00085
O23 -0.31345 0.03688 0.20097
O24 -0.00063 -0.00038 0.00072
O25 0.00333 -0.00108 0.00075
O26 -0.00097 0.00011 -0.00245
O27 0.00243 0.00060 -0.02199
O28 -0.00529 -0.01171 0.02279
O29 -0.00038 0.00068 -0.00337
O30 0.00068 0.00007 -0.00302
K1 -0.00608 -0.00081 0.01176
Zn1 -0.00086 -0.00062 0.00474
Zn2 -0.00299 0.00508 0.00485
Zn3 -0.00106 0.00008 0.00329
Zn4 0.00552 -0.00220 0.00528
Zn5 -0.00887 -0.00419 0.00418
Zn6 -0.00343 0.00525 -0.00128
Cs1 -0.00077 -0.00183 -0.00198
Cs2 -0.00252 0.00911 -0.00535
Au1 -0.00047 0.00155 -0.00031
Au2 0.00210 -0.00150 -0.00023
Au3 0.00024 -0.00040 -0.00176

N1 moved by -0.00568 0.01388 0.00000
H1 0.00900 0.05180 -0.04889
H2 0.00068 0.00127 0.00094
H3 -0.00152 -0.00059 0.00093
H4 0.00055 -0.00023 0.00025
H5 0.00052 0.00168 0.00327
H6 -0.00006 -0.00063 0.00038
H7 -0.00069 0.00009 -0.00021
H8 0.01061 -0.00222 -0.00363
H9 0.00303 -0.00279 0.01544
H10 0.00005 -0.00043 -0.00009
H11 -0.00120 0.00139 -0.00007
H12 0.00164 -0.00011 -0.00027
N1 0.32705 -1.00033 0.02809
N2 0.00222 -0.01209 -0.00608
N3 -0.00770 -0.00409 -0.01141
N4 0.00769 0.00308 0.00256
N5 -0.00789 0.00679 -0.00278
N6 0.00167 0.00415 -0.00532
O1 0.00268 0.00014 0.00090
O2 -0.00279 -0.00175 0.00221
O3 0.00329 -0.00673 -0.00061
O4 -0.00083 0.00195 -0.00104
O5 -0.00046 0.00026 0.00043
O6 -0.00123 0.00114 0.00036
O7 -0.00399 -0.00060 -0.00130
O8 0.00953 0.00181 0.00913
O9 -0.00066 -0.00390 -0.00078
O10 0.00172 -0.00473 0.00170
O11 -0.17537 0.38398 0.05650
O12 -0.00583 0.00635 0.00153
O13 -0.00102 -0.00255 -0.00210
O14 -0.00115 -0.00114 -0.00009
O15 -0.00187 0.39298 -0.15470
O16 0.00217 0.00381 0.00069
O17 -0.00128 0.00086 0.00250
O18 -0.00186 0.00061 -0.00055
O19 0.00449 0.00128 0.00097
O20 0.00098 0.00458 0.00053
O21 0.00797 -0.00299 -0.00125
O22 -0.00353 -0.00116 0.00161
O23 -0.14794 0.18873 0.08479
O24 -0.00141 -0.00056 0.00341
O25 0.00153 -0.00021 0.00171
O26 -0.00062 0.00020 0.00063
O27 0.00016 -0.00006 -0.01288
O28 -0.00656 -0.02715 0.03383
O29 -0.00056 0.00032 -0.00146
O30 0.00048 0.00024 -0.00063
K1 -0.00170 -0.01111 0.00820
Zn1 -0.00150 0.00075 -0.00088
Zn2 -0.00172 0.00239 0.00088
Zn3 -0.00037 0.00038 0.00129
Zn4 0.00390 -0.00293 0.00001
Zn5 -0.00621 -0.00388 0.00098
Zn6 -0.00820 0.00884 -0.00668
Cs1 0.00492 0.00583 0.00150
Cs2 -0.01258 0.01659 -0.00066
Au1 -0.00028 0.00141 -0.00040
Au2 0.00183 -0.00046 -0.00170
Au3 0.00016 -0.00027 -0.00171

N1 moved by 0.00568 -0.01388 0.00000
H1 -0.00712 -0.05128 0.05062
H2 -0.00050 -0.00235 0.00013
H3 -0.00107 -0.00046 -0.00060
H4 0.00009 -0.00065 -0.00030
H5 0.00075 -0.00248 -0.00266
H6 -0.00076 0.00194 -0.00105
H7 -0.00120 -0.00103 0.00107
H8 -0.00836 0.00341 0.00464
H9 -0.00220 0.00207 -0.01761
H10 0.00009 -0.00008 -0.00073
H11 -0.00020 0.00028 -0.00084
H12 0.00223 -0.00070 -0.00049
N1 -0.35925 1.03724 -0.00504
N2 -0.00697 0.00757 0.00927
N3 0.01293 0.01213 0.00574
N4 -0.00794 -0.00259 0.00076
N5 0.00696 -0.00613 -0.00192
N6 -0.00111 -0.00322 -0.00236
O1 0.00193 0.00056 0.00205
O2 0.00537 -0.00182 -0.00355
O3 -0.00133 0.00320 0.00358
O4 -0.00078 0.00316 -0.00088
O5 0.00151 -0.00064 -0.00093
O6 -0.00014 0.00015 0.00135
O7 0.00445 0.00095 0.00444
O8 -0.00440 0.00015 -0.00383
O9 -0.00010 0.00148 -0.00078
O10 -0.00363 0.00557 -0.00046
O11 0.20175 -0.44308 -0.06809
O12 0.00249 -0.00284 0.00142
O13 -0.00171 0.00115 -0.00021
O14 0.00078 0.00168 -0.00318
O15 0.00942 -0.37393 0.13760
O16 0.00552 -0.00105 -0.00902
O17 -0.01231 -0.00909 0.00048
O18 0.00411 0.00030 0.00343
O19 0.00086 0.00046 -0.00449
O20 0.00005 -0.00565 -0.00250
O21 -0.00194 0.00233 0.00219
O22 0.00135 0.00068 -0.00106
O23 0.14417 -0.18864 -0.07930
O24 -0.00052 0.00082 0.00312
O25 -0.00054 -0.00061 0.00219
O26 -0.00083 -0.00085 -0.00496
O27 -0.00199 -0.00213 0.01400
O28 0.00483 0.02801 -0.03039
O29 -0.00131 0.00180 -0.00054
O30 -0.00114 -0.00132 -0.00174
K1 0.00237 0.00965 -0.00700
Zn1 -0.00103 -0.00077 0.00354
Zn2 0.00078 -0.00222 -0.00235
Zn3 -0.00004 0.00003 0.00095
Zn4 -0.00151 0.00227 -0.00034
Zn5 0.00370 0.00316 0.00055
Zn6 0.00669 -0.00475 0.00994
Cs1 -0.00824 -0.00405 -0.00158
Cs2 0.01258 -0.01751 0.00045
Au1 -0.00008 0.00085 -0.00079
Au2 0.00184 -0.00183 -0.00015
Au3 0.00059 0.00065 -0.00178

N1 moved by -0.00183 -0.00280 0.01462
H1 0.01442 -0.00306 -0.02220
H2 -0.00055 -0.00143 -0.00003
H3 -0.00196 -0.00070 0.00277
H4 0.00010 -0.00056 0.00151
H5 0.00306 0.00278 0.00023
H6 0.00107 0.00157 -0.00024
H7 -0.00111 -0.00100 0.00183
H8 0.00103 -0.00419 0.00260
H9 -0.00402 -0.00271 0.02622
H10 -0.00151 0.00075 -0.00068
H11 -0.00063 0.00105 0.00039
H12 0.00188 -0.00014 0.00007
N1 0.40041 0.31903 -0.92351
N2 0.01004 -0.00400 0.00300
N3 -0.00361 -0.00101 -0.00848
N4 -0.00355 0.00297 -0.00019
N5 0.00150 -0.00435 -0.00184
N6 -0.00188 -0.00213 0.00271
O1 0.00283 0.00013 -0.00055
O2 0.00185 0.00154 -0.00233
O3 0.00090 -0.00728 -0.00056
O4 -0.00084 0.00267 -0.00332
O5 0.00099 0.00083 -0.00617
O6 -0.00190 -0.00025 -0.00046
O7 0.00012 -0.00138 0.00675
O8 0.00623 0.00334 0.00702
O9 0.00028 0.00081 -0.00205
O10 -0.00184 0.00312 -0.00097
O11 -0.05529 -0.03004 0.18165
O12 -0.00906 0.00444 0.00096
O13 0.00024 0.00096 -0.00257
O14 0.00249 0.00279 -0.00524
O15 -0.11130 -0.26337 0.33267
O16 0.00241 0.00089 -0.00037
O17 -0.00230 -0.00121 0.00254
O18 0.00255 -0.00149 0.00346
O19 0.00352 0.00192 -0.00133
O20 -0.00121 -0.00175 -0.00217
O21 0.00126 -0.00002 0.00099
O22 -0.00207 -0.00209 0.00129
O23 -0.23804 -0.01368 0.38483
O24 -0.00034 -0.00007 -0.00095
O25 0.00367 -0.00129 -0.00095
O26 -0.00102 -0.00019 -0.00451
O27 0.00328 -0.00112 -0.01636
O28 -0.00674 -0.00327 0.01680
O29 -0.00043 0.00132 -0.00463
O30 0.00030 -0.00002 -0.00515
K1 -0.00952 0.00524 0.01233
Zn1 -0.00121 -0.00221 0.00881
Zn2 -0.00270 0.00489 0.00683
Zn3 -0.00109 -0.00041 0.00527
Zn4 0.00454 -0.00163 0.00802
Zn5 -0.00889 -0.00412 0.00782
Zn6 -0.00051 0.00275 0.00247
Cs1 -0.00320 -0.00314 -0.00428
Cs2 0.00535 0.00003 -0.00895
Au1 -0.00079 0.00198 0.00004
Au2 0.00229 -0.00225 0.00092
Au3 0.00040 -0.00024 -0.00171

N1 moved by 0.00183 0.00280 -0.01462
H1 -0.01249 0.00428 0.02289
H2 0.00072 0.00035 0.00109
H3 -0.00063 -0.00035 -0.00240
H4 0.00055 -0.00033 -0.00154
H5 -0.00178 -0.00355 0.00034
H6 -0.00187 -0.00025 -0.00044
H7 -0.00076 0.00008 -0.00098
H8 0.00141 0.00529 -0.00167
H9 0.00492 0.00191 -0.02781
H10 0.00167 -0.00127 -0.00016
H11 -0.00077 0.00063 -0.00129
H12 0.00197 -0.00066 -0.00082
N1 -0.38027 -0.35648 0.91010
N2 -0.01495 -0.00049 0.00021
N3 0.00865 0.00890 0.00255
N4 0.00327 -0.00224 0.00350
N5 -0.00255 0.00500 -0.00285
N6 0.00246 0.00314 -0.01031
O1 0.00179 0.00057 0.00348
O2 0.00069 -0.00507 0.00107
O3 0.00107 0.00366 0.00362
O4 -0.00076 0.00245 0.00139
O5 0.00004 -0.00121 0.00567
O6 0.00048 0.00152 0.00217
O7 0.00031 0.00161 -0.00357
O8 -0.00092 -0.00136 -0.00154
O9 -0.00106 -0.00328 0.00046
O10 -0.00005 -0.00230 0.00217
O11 0.05503 0.02929 -0.18060
O12 0.00585 -0.00094 0.00197
O13 -0.00294 -0.00233 0.00023
O14 -0.00288 -0.00226 0.00196
O15 0.12275 0.29457 -0.35300
O16 0.00528 0.00186 -0.00794
O17 -0.01120 -0.00696 0.00049
O18 -0.00025 0.00235 -0.00053
O19 0.00184 -0.00017 -0.00211
O20 0.00226 0.00070 0.00018
O21 0.00483 -0.00066 -0.00011
O22 -0.00016 0.00155 -0.00071
O23 0.20447 0.01741 -0.35207
O24 -0.00159 0.00031 0.00742
O25 -0.00264 0.00044 0.00489
O26 -0.00045 -0.00042 0.00023
O27 -0.00508 -0.00104 0.01707
O28 0.00489 0.00398 -0.01286
O29 -0.00143 0.00076 0.00261
O30 -0.00091 -0.00105 0.00277
K1 0.01028 -0.00687 -0.01103
Zn1 -0.00136 0.00223 -0.00617
Zn2 0.00168 -0.00454 -0.00829
Zn3 0.00068 0.00082 -0.00301
Zn4 -0.00201 0.00090 -0.00826
Zn5 0.00616 0.00332 -0.00634
Zn6 -0.00109 0.00140 0.00062
Cs1 -0.00006 0.00494 0.00425
Cs2 -0.00528 -0.00099 0.00881
Au1 0.00042 0.00029 -0.00123
Au2 0.00138 -0.00003 -0.00278
Au3 0.00035 0.00061 -0.00178

N2 moved by 0.01500 0.00000 0.00002
H1 0.00065 -0.00003 0.00063
H2 -0.00023 -0.00082 -0.00033
H3 -0.00207 -0.00032 0.00273
H4 0.00060 -0.00373 -0.00012
H5 0.00071 -0.00038 -0.00035
H6 -0.00045 0.00082 -0.00159
H7 -0.00134 0.00002 0.00135
H8 0.00208 0.00073 -0.00059
H9 0.00049 -0.00044 -0.00190
H10 0.00002 -0.00045 -0.00132
H11 -0.00107 0.00052 -0.00031
H12 0.00285 -0.00101 -0.00008
N1 -0.01014 0.00197 0.01077
N2 -0.79082 0.13670 0.39841
N3 0.00583 0.00455 -0.00709
N4 0.00207 0.00131 0.00122
N5 0.00316 0.00000 -0.00374
N6 -0.00363 -0.00800 0.00437
O1 0.00369 0.00191 0.00052
O2 0.00135 -0.00236 0.00137
O3 0.00110 -0.00189 0.00355
O4 -0.00092 0.00472 -0.00045
O5 -0.00200 -0.00424 0.00121
O6 -0.00090 0.00066 0.00181
O7 -0.00037 -0.00086 0.00232
O8 0.00224 0.00163 0.00455
O9 0.00228 0.00235 -0.00199
O10 -0.00080 0.00135 0.00089
O11 -0.00016 -0.00127 -0.00379
O12 0.33019 -0.18163 -0.15240
O13 -0.00341 -0.00207 -0.00271
O14 -0.00039 0.00489 -0.00729
O15 0.00311 -0.00191 -0.00154
O16 0.30113 0.05893 -0.21151
O17 -0.00820 -0.00514 0.00329
O18 0.00051 0.00070 0.00227
O19 0.00095 0.00013 0.00168
O20 0.15503 -0.03035 -0.03465
O21 0.00048 0.00051 0.00066
O22 -0.00237 -0.00067 0.00176
O23 0.00898 0.00034 -0.00394
O24 -0.00022 0.00068 -0.00048
O25 0.00016 -0.00054 0.00390
O26 -0.00033 0.00006 -0.00048
O27 -0.00072 -0.00134 0.00202
O28 -0.00120 0.00119 0.00346
O29 -0.00051 0.00170 -0.00351
O30 -0.00015 -0.00396 -0.00139
K1 0.01346 -0.00137 0.00336
Zn1 -0.00565 0.02375 -0.00102
Zn2 -0.00072 0.00076 -0.00180
Zn3 -0.00111 0.00020 0.00138
Zn4 0.00213 0.00022 -0.00266
Zn5 -0.00150 -0.00002 -0.00268
Zn6 -0.00079 0.00177 -0.00155
Cs1 -0.00378 0.00601 0.00096
Cs2 -0.00176 -0.00744 -0.00408
Au1 -0.00008 0.00030 -0.00096
Au2 0.00182 -0.00069 -0.00242
Au3 0.00063 0.00153 0.00029

N2 moved by -0.01500 0.00000 -0.00002
H1 0.00124 0.00134 0.00045
H2 0.00042 -0.00025 0.00141
H3 -0.00052 -0.00073 -0.00240
H4 0.00004 0.00288 0.00006
H5 0.00053 -0.00041 0.00094
H6 -0.00036 0.00049 0.00094
H7 -0.00055 -0.00094 -0.00048
H8 0.00038 0.00039 0.00153
H9 0.00035 -0.00036 0.00004
H10 0.00013 -0.00006 0.00050
H11 -0.00033 0.00115 -0.00060
H12 0.00101 0.00018 -0.00067
N1 0.00906 -0.00009 -0.01286
N2 0.78032 -0.11347 -0.40064
N3 -0.00073 0.00344 0.00136
N4 -0.00231 -0.00058 0.00203
N5 -0.00423 0.00053 -0.00090
N6 0.00434 0.00917 -0.01217
O1 0.00090 -0.00124 0.00242
O2 0.00117 -0.00119 -0.00268
O3 0.00089 -0.00167 -0.00051
O4 -0.00070 0.00038 -0.00149
O5 0.00305 0.00379 -0.00164
O6 -0.00050 0.00061 -0.00011
O7 0.00079 0.00107 0.00081
O8 0.00301 0.00034 0.00082
O9 -0.00313 -0.00487 0.00043
O10 -0.00108 -0.00045 0.00033
O11 -0.00040 0.00071 0.00473
O12 -0.31689 0.16328 0.13685
O13 0.00075 0.00077 0.00038
O14 -0.00001 -0.00449 0.00414
O15 -0.00449 -0.00298 0.00322
O16 -0.30453 -0.06296 0.22676
O17 -0.00534 -0.00308 -0.00031
O18 0.00181 0.00015 0.00065
O19 0.00444 0.00163 -0.00520
O20 -0.15373 0.03014 0.03281
O21 0.00562 -0.00114 0.00025
O22 0.00011 0.00013 -0.00116
O23 -0.00802 -0.00027 0.00355
O24 -0.00174 -0.00045 0.00703
O25 0.00086 -0.00029 -0.00003
O26 -0.00113 -0.00068 -0.00381
O27 -0.00107 -0.00082 -0.00125
O28 -0.00063 -0.00039 0.00023
O29 -0.00130 0.00046 0.00143
O30 -0.00055 0.00289 -0.00121
K1 -0.01273 -0.00017 -0.00199
Zn1 0.00267 -0.02368 0.00374
Zn2 -0.00026 -0.00049 0.00037
Zn3 0.00076 0.00020 0.00088
Zn4 0.00031 -0.00092 0.00232
Zn5 -0.00113 -0.00076 0.00431
Zn6 -0.00084 0.00233 0.00469
Cs1 0.00049 -0.00426 -0.00100
Cs2 0.00191 0.00640 0.00387
Au1 -0.00029 0.00198 -0.00023
Au2 0.00185 -0.00159 0.00059
Au3 0.00025 -0.00112 -0.00353

N2 moved by -0.00568 0.01388 0.00000
H1 0.00109 0.00294 -0.00167
H2 0.00009 -0.00038 0.00047
H3 0.00042 0.00023 0.00005
H4 -0.00018 0.00390 0.00009
H5 0.00110 -0.00056 0.00040
H6 -0.00038 0.00069 -0.00077
H7 0.00070 0.00020 -0.00035
H8 0.00122 0.00043 0.00037
H9 0.00037 -0.00029 -0.00221
H10 -0.00025 -0.00029 -0.00041
H11 -0.00054 0.00120 -0.00037
H12 -0.00004 0.00179 -0.00076
N1 0.00345 -0.00897 -0.00911
N2 0.39548 -0.92204 -0.04509
N3 0.00266 0.00417 -0.00347
N4 -0.00126 -0.00015 0.00185
N5 -0.00071 0.01523 -0.00532
N6 -0.00421 0.00900 0.00179
O1 0.00125 -0.00072 0.00101
O2 0.00088 -0.00102 -0.00005
O3 0.00012 -0.00225 0.00088
O4 0.00017 -0.00155 -0.00059
O5 -0.00469 0.00714 0.00262
O6 -0.00013 0.00035 0.00163
O7 0.00068 0.00064 0.00194
O8 0.00260 0.00054 0.00279
O9 0.00146 -0.00518 -0.00121
O10 -0.00178 -0.00983 -0.00059
O11 -0.00047 0.00567 0.00631
O12 -0.26421 0.37253 0.13221
O13 -0.00437 -0.00821 0.00110
O14 0.00077 -0.00097 -0.00163
O15 -0.00185 0.00164 0.00234
O16 -0.05311 0.17924 -0.01865
O17 -0.00695 -0.00406 0.00201
O18 0.00138 0.00011 0.00163
O19 0.00266 0.00105 -0.00160
O20 -0.09434 0.36062 -0.04985
O21 0.00327 -0.00464 0.00048
O22 -0.00015 -0.00022 0.00004
O23 -0.00265 0.00151 0.00217
O24 0.00276 -0.00441 0.00045
O25 0.00118 -0.00136 0.00316
O26 -0.00130 0.00007 -0.00250
O27 -0.00184 -0.00072 0.00179
O28 -0.00061 -0.00171 0.00256
O29 -0.00320 -0.00395 0.00621
O30 0.00316 0.00723 0.01391
K1 -0.01170 -0.00287 -0.00033
Zn1 0.03130 -0.00828 -0.04367
Zn2 0.00081 -0.00007 -0.00381
Zn3 -0.00266 0.00381 -0.00383
Zn4 0.00127 -0.00191 -0.00132
Zn5 -0.00045 -0.00153 -0.00270
Zn6 -0.00061 0.00353 0.00237
Cs1 0.00201 0.01006 -0.00540
Cs2 -0.00188 0.00571 0.01327
Au1 -0.00030 0.00242 -0.00026
Au2 0.00167 -0.00070 -0.00056
Au3 0.00077 -0.00485 0.00018

N2 moved by 0.00568 -0.01388 0.00000
H1 0.00080 -0.00160 0.00273
H2 0.00009 -0.00069 0.00061
H3 -0.00301 -0.00127 0.00030
H4 0.00084 -0.00481 -0.00018
H5 0.00014 -0.00023 0.00019
H6 -0.00043 0.00062 0.00010
H7 -0.00259 -0.00111 0.00123
H8 0.00124 0.00070 0.00058
H9 0.00047 -0.00051 0.00032
H10 0.00040 -0.00022 -0.00041
H11 -0.00086 0.00048 -0.00054
H12 0.00391 -0.00261 0.00001
N1 -0.00452 0.01120 0.00680
N2 -0.43164 0.90092 0.09029
N3 0.00245 0.00382 -0.00229
N4 0.00099 0.00083 0.00140
N5 -0.00022 -0.01454 0.00060
N6 0.00469 -0.00810 -0.00951
O1 0.00334 0.00138 0.00191
O2 0.00166 -0.00253 -0.00126
O3 0.00185 -0.00132 0.00214
O4 -0.00178 0.00666 -0.00130
O5 0.00579 -0.00752 -0.00316
O6 -0.00126 0.00093 0.00007
O7 -0.00025 -0.00039 0.00120
O8 0.00266 0.00141 0.00259
O9 -0.00220 0.00286 -0.00033
O10 -0.00013 0.01066 0.00184
O11 -0.00010 -0.00638 -0.00540
O12 0.29453 -0.39946 -0.15478
O13 0.00164 0.00677 -0.00343
O14 -0.00113 0.00153 -0.00162
O15 0.00043 -0.00667 -0.00054
O16 0.06204 -0.17576 0.00867
O17 -0.00659 -0.00417 0.00099
O18 0.00093 0.00075 0.00128
O19 0.00272 0.00070 -0.00192
O20 0.09158 -0.31585 0.03316
O21 0.00274 0.00396 0.00045
O22 -0.00209 -0.00030 0.00056
O23 0.00355 -0.00149 -0.00247
O24 -0.00468 0.00467 0.00610
O25 -0.00017 0.00052 0.00072
O26 -0.00016 -0.00070 -0.00181
O27 0.00004 -0.00143 -0.00099
O28 -0.00122 0.00247 0.00113
O29 0.00136 0.00609 -0.00826
O30 -0.00382 -0.00823 -0.01634
K1 0.01245 0.00140 0.00171
Zn1 -0.03367 0.00852 0.04599
Zn2 -0.00178 0.00034 0.00235
Zn3 0.00229 -0.00341 0.00607
Zn4 0.00117 0.00120 0.00100
Zn5 -0.00217 0.00074 0.00427
Zn6 -0.00100 0.00059 0.00078
Cs1 -0.00540 -0.00825 0.00539
Cs2 0.00202 -0.00672 -0.01332
Au1 -0.00007 -0.00014 -0.00093
Au2 0.00199 -0.00155 -0.00128
Au3 0.00005 0.00521 -0.00352

N2 moved by -0.00183 -0.00280 0.01462
H1 0.00096 -0.00137 0.00327
H2 0.00059 -0.00007 0.00196
H3 -0.00091 -0.00080 -0.00242
H4 0.00034 0.00122 0.00019
H5 0.00016 -0.00013 0.00141
H6 -0.00031 0.00034 0.00216
H7 -0.00138 -0.00132 -0.00060
H8 -0.00052 0.00036 0.00233
H9 0.00032 -0.00057 0.00256
H10 0.00035 -0.00003 0.00095
H11 -0.00025 0.00097 -0.00049
H12 0.00207 -0.00077 -0.00042
N1 0.01117 -0.00103 -0.00002
N2 0.47662 0.25226 -0.94312
N3 -0.00184 0.00337 0.00426
N4 -0.00210 0.00014 0.00192
N5 -0.00585 -0.00936 0.00183
N6 0.00851 0.00462 -0.01833
O1 0.00144 -0.00103 0.00219
O2 0.00174 -0.00117 -0.00457
O3 0.00141 -0.00148 -0.00148
O4 -0.00131 0.00211 -0.00202
O5 0.00820 0.00107 -0.00456
O6 -0.00069 0.00069 -0.00150
O7 0.00046 0.00070 -0.00007
O8 0.00293 0.00025 -0.00041
O9 -0.00457 -0.00316 0.00150
O10 0.00103 0.00651 0.00219
O11 -0.00145 0.00083 0.00068
O12 -0.14608 0.05221 0.23887
O13 0.00344 0.00598 -0.00056
O14 -0.00092 -0.00481 0.00635
O15 -0.00229 -0.00146 0.00301
O16 -0.28467 -0.15951 0.47849
O17 -0.00488 -0.00283 -0.00157
O18 0.00191 -0.00008 0.00006
O19 0.00506 0.00187 -0.00699
O20 -0.03998 -0.12103 0.18408
O21 0.00643 0.00157 0.00083
O22 -0.00022 0.00011 -0.00148
O23 -0.00695 -0.00006 -0.00055
O24 -0.00352 0.00275 0.01018
O25 0.00068 0.00016 -0.00187
O26 -0.00081 -0.00106 -0.00484
O27 -0.00050 -0.00096 -0.00402
O28 -0.00044 0.00162 -0.00212
O29 -0.00049 0.00340 -0.00299
O30 -0.00338 -0.00003 -0.00974
K1 -0.00811 -0.00010 -0.00447
Zn1 -0.01629 -0.03139 0.03704
Zn2 -0.00100 -0.00032 0.00363
Zn3 0.00224 -0.00211 0.00405
Zn4 0.00003 -0.00023 0.00510
Zn5 -0.00194 -0.00054 0.00843
Zn6 -0.00067 0.00139 0.00624
Cs1 -0.00130 -0.01189 0.00061
Cs2 0.00127 0.01083 0.00007
Au1 -0.00064 0.00189 -0.00003
Au2 0.00197 -0.00219 0.00126
Au3 0.00485 0.00364 0.00356

N2 moved by 0.00183 0.00280 -0.01462
H1 0.00094 0.00269 -0.00220
H2 -0.00041 -0.00100 -0.00087
H3 -0.00169 -0.00025 0.00281
H4 0.00030 -0.00208 -0.00020
H5 0.00108 -0.00066 -0.00082
H6 -0.00051 0.00097 -0.00280
H7 -0.00052 0.00039 0.00149
H8 0.00297 0.00076 -0.00138
H9 0.00053 -0.00023 -0.00439
H10 -0.00021 -0.00048 -0.00176
H11 -0.00116 0.00070 -0.00040
H12 0.00180 -0.00004 -0.00031
N1 -0.01180 0.00297 -0.00247
N2 -0.45058 -0.24401 0.90819
N3 0.00684 0.00456 -0.01002
N4 0.00183 0.00057 0.00133
N5 0.00480 0.00992 -0.00650
N6 -0.00788 -0.00361 0.01065
O1 0.00319 0.00174 0.00071
O2 0.00079 -0.00236 0.00324
O3 0.00056 -0.00209 0.00448
O4 -0.00031 0.00300 0.00004
O5 -0.00712 -0.00145 0.00395
O6 -0.00070 0.00058 0.00316
O7 -0.00004 -0.00047 0.00318
O8 0.00236 0.00173 0.00581
O9 0.00376 0.00070 -0.00306
O10 -0.00287 -0.00562 -0.00092
O11 0.00085 -0.00140 0.00038
O12 0.15251 -0.05697 -0.23963
O13 -0.00609 -0.00733 -0.00180
O14 0.00054 0.00533 -0.00958
O15 0.00080 -0.00350 -0.00115
O16 0.25127 0.14322 -0.44110
O17 -0.00859 -0.00534 0.00455
O18 0.00041 0.00094 0.00285
O19 0.00037 -0.00010 0.00345
O20 0.04112 0.13372 -0.18978
O21 -0.00033 -0.00222 0.00012
O22 -0.00202 -0.00064 0.00208
O23 0.00754 0.00011 0.00031
O24 0.00158 -0.00249 -0.00367
O25 0.00034 -0.00103 0.00573
O26 -0.00064 0.00043 0.00051
O27 -0.00130 -0.00120 0.00476
O28 -0.00139 -0.00084 0.00579
O29 -0.00136 -0.00125 0.00087
O30 0.00278 -0.00103 0.00742
K1 0.00865 -0.00142 0.00577
Zn1 0.01411 0.03212 -0.03454
Zn2 0.00004 0.00061 -0.00502
Zn3 -0.00268 0.00255 -0.00172
Zn4 0.00242 -0.00047 -0.00533
Zn5 -0.00066 -0.00025 -0.00681
Zn6 -0.00097 0.00271 -0.00306
Cs1 -0.00204 0.01351 -0.00074
Cs2 -0.00111 -0.01171 -0.00035
Au1 0.00027 0.00039 -0.00115
Au2 0.00171 -0.00011 -0.00306
Au3 -0.00414 -0.00330 -0.00702

N3 moved by 0.01500 0.00000 0.00002
H1 0.00534 0.00003 0.00228
H2 0.00071 -0.00987 0.00373
H3 -0.00126 -0.00052 0.00045
H4 -0.00011 -0.00034 0.00013
H5 -0.00106 0.00178 0.00016
H6 -0.00008 -0.00228 -0.00070
H7 -0.00116 -0.00032 0.00052
H8 0.00915 0.00040 -0.00363
H9 0.00220 -0.00012 -0.00138
H10 -0.00124 0.00524 0.00074
H11 -0.00054 0.00111 -0.00093
H12 0.00252 -0.00025 0.00006
N1 0.00737 -0.00690 -0.00805
N2 0.00096 -0.00075 -0.00222
N3 -0.93981 -0.34523 -0.02995
N4 -0.00829 -0.00139 0.00448
N5 -0.00234 0.00115 -0.00033
N6 0.00029 -0.00036 -0.00534
O1 0.00269 0.00022 0.00146
O2 -0.00909 0.01258 -0.01079
O3 -0.00139 -0.01132 0.00492
O4 -0.00016 0.00291 -0.00314
O5 0.00002 -0.00004 -0.00035
O6 -0.00079 0.00315 0.00200
O7 0.00374 0.00233 -0.00005
O8 0.26406 0.11514 0.14828
O9 -0.00089 -0.00024 -0.00028
O10 -0.00035 0.00031 0.00009
O11 -0.00573 0.00511 0.00023
O12 -0.00335 0.00250 0.00337
O13 -0.00060 -0.00091 -0.00149
O14 -0.00031 0.00051 -0.00099
O15 -0.00166 -0.00127 0.00227
O16 0.00202 -0.00001 -0.00164
O17 0.42915 0.19000 -0.04880
O18 0.00548 0.00071 0.00164
O19 0.20783 0.03371 -0.07752
O20 -0.00019 -0.00244 -0.00002
O21 0.00436 -0.00094 -0.00087
O22 0.00501 -0.00033 -0.00084
O23 -0.00544 0.00074 0.00421
O24 -0.00066 0.00054 0.00430
O25 0.00003 -0.01272 -0.00911
O26 -0.00254 0.00075 -0.00065
O27 -0.00586 -0.00268 -0.00149
O28 -0.01164 -0.00023 0.00320
O29 -0.00202 0.00074 -0.00247
O30 0.00196 0.00212 -0.00339
K1 0.00065 -0.00221 0.00204
Zn1 -0.00057 0.00010 0.00180
Zn2 0.00529 0.00550 -0.00102
Zn3 -0.00392 -0.00271 0.00329
Zn4 0.00419 -0.00197 -0.00043
Zn5 0.01738 0.00417 0.04761
Zn6 0.02655 0.01939 -0.02105
Cs1 0.00002 -0.00516 -0.00748
Cs2 0.00372 0.00444 0.00079
Au1 -0.00047 0.00118 -0.00052
Au2 0.00162 -0.00302 0.00397
Au3 -0.00082 -0.00202 -0.00110

N3 moved by -0.01500 0.00000 -0.00002
H1 -0.00350 0.00134 -0.00126
H2 -0.00061 0.00867 -0.00264
H3 -0.00133 -0.00053 -0.00011
H4 0.00075 -0.00055 -0.00017
H5 0.00230 -0.00252 0.00041
H6 -0.00071 0.00358 0.00003
H7 -0.00072 -0.00062 0.00034
H8 -0.00669 0.00073 0.00461
H9 -0.00136 -0.00066 -0.00048
H10 0.00138 -0.00575 -0.00161
H11 -0.00085 0.00057 0.00001
H12 0.00135 -0.00056 -0.00081
N1 -0.00832 0.00899 0.00564
N2 -0.00560 -0.00366 0.00529
N3 0.90783 0.33337 0.03169
N4 0.00799 0.00209 -0.00122
N5 0.00135 -0.00051 -0.00434
N6 0.00028 0.00130 -0.00232
O1 0.00193 0.00048 0.00148
O2 0.01160 -0.01592 0.00929
O3 0.00330 0.00762 -0.00186
O4 -0.00144 0.00220 0.00121
O5 0.00102 -0.00033 -0.00018
O6 -0.00062 -0.00186 -0.00029
O7 -0.00334 -0.00211 0.00318
O8 -0.26291 -0.12244 -0.15505
O9 0.00010 -0.00218 -0.00128
O10 -0.00154 0.00055 0.00112
O11 0.00521 -0.00579 0.00082
O12 0.00000 0.00103 -0.00040
O13 -0.00210 -0.00049 -0.00083
O14 -0.00007 0.00005 -0.00228
O15 0.00020 -0.00375 -0.00046
O16 0.00565 0.00272 -0.00657
O17 -0.39841 -0.16691 0.04602
O18 -0.00310 0.00012 0.00129
O19 -0.20588 -0.03382 0.08345
O20 0.00120 0.00128 -0.00195
O21 0.00172 0.00026 0.00178
O22 -0.00720 -0.00019 0.00144
O23 0.00624 -0.00073 -0.00448
O24 -0.00126 -0.00027 0.00222
O25 0.00102 0.01184 0.01300
O26 0.00097 -0.00138 -0.00361
O27 0.00403 0.00049 0.00225
O28 0.00987 0.00103 0.00044
O29 0.00015 0.00136 0.00045
O30 -0.00253 -0.00316 0.00101
K1 -0.00003 0.00069 -0.00070
Zn1 -0.00197 -0.00011 0.00086
Zn2 -0.00623 -0.00517 -0.00045
Zn3 0.00348 0.00308 -0.00104
Zn4 -0.00171 0.00125 0.00016
Zn5 -0.01977 -0.00471 -0.04527
Zn6 -0.02802 -0.01561 0.02466
Cs1 -0.00331 0.00684 0.00730
Cs2 -0.00358 -0.00546 -0.00095
Au1 0.00010 0.00109 -0.00067
Au2 0.00206 0.00071 -0.00575
Au3 0.00156 0.00238 -0.00244

N3 moved by -0.00568 0.01388 0.00000
H1 0.00230 0.00056 -0.00085
H2 -0.00355 -0.00060 -0.00166
H3 -0.00171 -0.00063 0.00171
H4 0.00024 -0.00048 0.00044
H5 0.00124 0.00064 -0.00092
H6 -0.00107 0.00099 0.00032
H7 -0.00102 -0.00038 0.00071
H8 0.00268 0.00062 -0.00038
H9 0.00051 -0.00022 -0.00159
H10 0.00063 0.00083 -0.00079
H11 -0.00096 0.00063 -0.00013
H12 0.00207 -0.00035 -0.00008
N1 0.00115 -0.00225 -0.00390
N2 -0.00308 -0.00238 0.00257
N3 0.03988 -0.45279 -0.14517
N4 -0.00370 0.00945 0.00147
N5 -0.00205 0.00122 -0.00141
N6 0.00025 0.00117 -0.00203
O1 0.00269 0.00093 0.00064
O2 -0.00155 0.00257 -0.00327
O3 0.00067 -0.00076 0.00356
O4 -0.00067 0.00260 -0.00184
O5 0.00048 -0.00025 -0.00106
O6 -0.00092 0.00146 0.00129
O7 0.00054 -0.00556 0.00202
O8 0.01217 0.18342 0.10631
O9 -0.00053 -0.00166 -0.00151
O10 -0.00064 0.00000 0.00023
O11 -0.00244 0.00235 0.00109
O12 -0.00163 0.00155 0.00080
O13 -0.00099 -0.00071 -0.00259
O14 0.00010 0.00036 -0.00235
O15 -0.00091 -0.00175 0.00118
O16 0.00426 0.00168 -0.00466
O17 -0.00442 0.14441 0.00521
O18 0.00448 -0.00389 0.00244
O19 -0.04046 0.12372 0.03723
O20 0.00050 -0.00039 -0.00162
O21 0.00403 -0.00077 -0.00065
O22 0.00045 -0.00211 0.00054
O23 -0.00133 0.00056 0.00221
O24 -0.00074 -0.00036 0.00199
O25 -0.00053 -0.00199 0.00190
O26 0.00088 -0.00075 -0.00335
O27 -0.00169 -0.00141 0.00048
O28 -0.00234 0.00027 0.00422
O29 -0.00114 0.00082 -0.00181
O30 -0.00068 -0.00124 -0.00216
K1 0.00064 -0.00194 0.00204
Zn1 -0.00069 0.00042 0.00272
Zn2 0.00038 0.00084 -0.00064
Zn3 -0.00106 0.00047 0.00224
Zn4 0.00148 0.00004 0.00025
Zn5 0.00290 -0.00046 0.00606
Zn6 -0.00230 -0.00075 -0.00722
Cs1 -0.00586 0.00134 0.00301
Cs2 0.00121 0.00128 0.00025
Au1 0.00000 0.00094 -0.00077
Au2 0.00165 -0.00133 0.00024
Au3 0.00014 0.00003 -0.00294

N3 moved by 0.00568 -0.01388 0.00000
H1 -0.00038 0.00076 0.00192
H2 0.00378 -0.00043 0.00279
H3 -0.00088 -0.00042 -0.00134
H4 0.00041 -0.00040 -0.00048
H5 -0.00003 -0.00144 0.00153
H6 0.00023 0.00033 -0.00092
H7 -0.00087 -0.00056 0.00015
H8 -0.00019 0.00052 0.00129
H9 0.00032 -0.00058 -0.00028
H10 -0.00045 -0.00131 -0.00001
H11 -0.00045 0.00105 -0.00078
H12 0.00179 -0.00046 -0.00067
N1 -0.00215 0.00418 0.00157
N2 -0.00162 -0.00205 0.00056
N3 -0.03270 0.46157 0.14150
N4 0.00363 -0.00871 0.00170
N5 0.00100 -0.00051 -0.00329
N6 0.00032 -0.00020 -0.00561
O1 0.00193 -0.00024 0.00228
O2 0.00413 -0.00626 0.00200
O3 0.00132 -0.00283 -0.00055
O4 -0.00094 0.00250 -0.00009
O5 0.00056 -0.00011 0.00054
O6 -0.00045 -0.00018 0.00036
O7 -0.00016 0.00578 0.00111
O8 -0.01003 -0.18025 -0.10401
O9 -0.00025 -0.00078 -0.00007
O10 -0.00124 0.00083 0.00101
O11 0.00188 -0.00292 -0.00008
O12 -0.00171 0.00197 0.00215
O13 -0.00172 -0.00069 0.00025
O14 -0.00048 0.00019 -0.00092
O15 -0.00052 -0.00316 0.00057
O16 0.00344 0.00105 -0.00359
O17 -0.00826 -0.15383 -0.00170
O18 -0.00224 0.00468 0.00047
O19 0.04605 -0.12288 -0.03992
O20 0.00052 -0.00073 -0.00037
O21 0.00208 0.00007 0.00154
O22 -0.00278 0.00155 0.00009
O23 0.00220 -0.00049 -0.00249
O24 -0.00119 0.00062 0.00451
O25 0.00149 0.00121 0.00197
O26 -0.00242 0.00010 -0.00085
O27 -0.00009 -0.00072 0.00033
O28 0.00041 0.00047 -0.00052
O29 -0.00073 0.00129 -0.00021
O30 0.00005 0.00018 -0.00021
K1 -0.00003 0.00041 -0.00068
Zn1 -0.00185 -0.00043 -0.00005
Zn2 -0.00134 -0.00059 -0.00081
Zn3 0.00067 -0.00008 0.00003
Zn4 0.00095 -0.00079 -0.00054
Zn5 -0.00570 -0.00045 -0.00479
Zn6 0.00088 0.00519 0.01029
Cs1 0.00259 0.00048 -0.00312
Cs2 -0.00109 -0.00228 -0.00043
Au1 -0.00037 0.00135 -0.00041
Au2 0.00201 -0.00093 -0.00211
Au3 0.00061 0.00035 -0.00062

N3 moved by -0.00183 -0.00280 0.01462
H1 0.00339 0.00346 -0.00685
H2 0.00385 -0.00138 -0.00416
H3 -0.00275 -0.00107 0.00546
H4 0.00036 -0.00085 0.00189
H5 0.00271 -0.00212 -0.00348
H6 -0.00269 0.00771 -0.00187
H7 -0.00097 -0.00034 0.00162
H8 0.00045 0.00097 0.00056
H9 -0.00101 -0.00006 -0.00404
H10 0.00072 -0.00116 -0.00245
H11 0.00004 -0.00006 0.00101
H12 0.00206 -0.00038 0.00041
N1 0.00301 -0.00359 -0.00539
N2 -0.00697 -0.00477 0.00828
N3 0.16627 0.00879 -0.98802
N4 0.00418 0.00584 0.00279
N5 -0.00132 0.00062 -0.00011
N6 -0.00073 0.00321 0.00556
O1 0.00301 0.00127 -0.00193
O2 0.00133 -0.00875 0.00755
O3 0.00307 0.01075 0.00456
O4 -0.00145 0.00290 -0.00240
O5 0.00130 -0.00047 -0.00405
O6 0.00152 -0.00579 -0.00229
O7 -0.00178 -0.00585 0.00557
O8 0.08841 0.10041 0.40460
O9 -0.00012 -0.00309 -0.00405
O10 -0.00116 0.00000 -0.00144
O11 -0.00430 0.00184 0.00294
O12 -0.00013 0.00087 -0.00196
O13 -0.00089 -0.00078 -0.00595
O14 0.00144 0.00112 -0.00592
O15 -0.00149 -0.00170 0.00078
O16 0.00689 0.00351 -0.00820
O17 -0.11533 -0.07762 0.20302
O18 0.00170 -0.00322 0.00425
O19 -0.11864 -0.01581 0.37607
O20 0.00113 0.00192 -0.00432
O21 0.00407 -0.00068 -0.00109
O22 -0.00381 -0.00140 0.00210
O23 -0.00077 0.00131 0.00501
O24 -0.00051 -0.00183 -0.00343
O25 -0.00252 0.00448 0.00810
O26 0.00588 0.00038 -0.01098
O27 0.00150 -0.00105 0.00327
O28 0.00593 0.00043 0.01221
O29 -0.00071 0.00089 -0.00325
O30 -0.00292 -0.00312 -0.00470
K1 0.00191 -0.00275 0.00589
Zn1 -0.00050 0.00077 0.00662
Zn2 -0.00264 -0.00278 0.00096
Zn3 0.00200 0.00456 0.00564
Zn4 -0.00446 0.00364 0.00484
Zn5 0.01464 0.00892 -0.01698
Zn6 -0.04587 -0.03616 0.00348
Cs1 -0.01119 0.00570 0.00716
Cs2 0.00188 0.00188 -0.00068
Au1 -0.00096 0.00243 0.00015
Au2 0.00233 -0.00192 -0.00233
Au3 0.00154 -0.00004 -0.00002

N3 moved by 0.00183 0.00280 -0.01462
H1 -0.00147 -0.00211 0.00790
H2 -0.00371 0.00037 0.00516
H3 0.00016 0.00002 -0.00513
H4 0.00029 -0.00004 -0.00195
H5 -0.00144 0.00134 0.00403
H6 0.00187 -0.00641 0.00117
H7 -0.00091 -0.00059 -0.00077
H8 0.00196 0.00016 0.00040
H9 0.00184 -0.00074 0.00216
H10 -0.00058 0.00061 0.00160
H11 -0.00144 0.00174 -0.00192
H12 0.00179 -0.00043 -0.00117
N1 -0.00403 0.00559 0.00308
N2 0.00230 0.00037 -0.00518
N3 -0.12844 0.01557 0.95369
N4 -0.00446 -0.00514 0.00048
N5 0.00031 -0.00011 -0.00457
N6 0.00131 -0.00224 -0.01322
O1 0.00160 -0.00056 0.00488
O2 0.00129 0.00510 -0.00870
O3 -0.00111 -0.01431 -0.00148
O4 -0.00016 0.00220 0.00051
O5 -0.00026 0.00010 0.00355
O6 -0.00293 0.00709 0.00404
O7 0.00218 0.00604 -0.00242
O8 -0.09720 -0.11542 -0.42062
O9 -0.00066 0.00064 0.00248
O10 -0.00075 0.00089 0.00264
O11 0.00376 -0.00246 -0.00194
O12 -0.00323 0.00266 0.00491
O13 -0.00178 -0.00054 0.00366
O14 -0.00183 -0.00058 0.00266
O15 0.00005 -0.00324 0.00095
O16 0.00077 -0.00080 -0.00003
O17 0.10623 0.07095 -0.19991
O18 0.00064 0.00405 -0.00133
O19 0.10124 0.01691 -0.32991
O20 -0.00012 -0.00307 0.00235
O21 0.00200 0.00002 0.00201
O22 0.00160 0.00088 -0.00151
O23 0.00166 -0.00127 -0.00532
O24 -0.00141 0.00209 0.00995
O25 0.00353 -0.00524 -0.00411
O26 -0.00737 -0.00107 0.00671
O27 -0.00329 -0.00109 -0.00245
O28 -0.00779 0.00032 -0.00851
O29 -0.00115 0.00122 0.00126
O30 0.00228 0.00204 0.00236
K1 -0.00135 0.00127 -0.00458
Zn1 -0.00203 -0.00077 -0.00397
Zn2 0.00167 0.00302 -0.00244
Zn3 -0.00242 -0.00412 -0.00342
Zn4 0.00692 -0.00433 -0.00519
Zn5 -0.01702 -0.00959 0.01842
Zn6 0.04366 0.03999 -0.00009
Cs1 0.00798 -0.00401 -0.00721
Cs2 -0.00176 -0.00290 0.00054
Au1 0.00062 -0.00018 -0.00135
Au2 0.00134 -0.00034 0.00042
Au3 -0.00082 0.00044 -0.00360

N4 moved by 0.01500 0.00000 0.00002
H1 0.00171 0.00359 -0.00195
H2 -0.02435 -0.01621 -0.00977
H3 -0.00081 -0.00024 -0.00106
H4 -0.00003 -0.00036 -0.00075
H5 0.01992 -0.00401 -0.00640
H6 0.00043 0.00629 -0.01592
H7 -0.00115 -0.00015 -0.00020
H8 -0.00045 0.00569 0.00404
H9 0.00113 0.00087 -0.00142
H10 0.01758 -0.01576 0.01778
H11 -0.00057 0.00057 -0.00079
H12 0.00211 -0.00030 -0.00016
N1 0.00201 0.01039 -0.00263
N2 -0.00014 -0.00254 -0.00026
N3 -0.00565 -0.00334 -0.00083
N4 -1.07491 -0.03641 0.14587
N5 0.00122 -0.00078 -0.00204
N6 0.00354 0.00212 -0.01123
O1 0.00206 0.00162 0.00268
O2 0.01660 0.00382 0.00641
O3 -0.01145 -0.00054 0.00528
O4 0.00017 0.00196 -0.00106
O5 -0.00021 -0.00073 0.00089
O6 -0.00062 -0.00145 0.01184
O7 0.20961 0.09247 -0.02053
O8 0.00452 0.00488 0.00469
O9 -0.00080 -0.00226 0.00076
O10 -0.00160 0.00123 0.00030
O11 0.00042 -0.00433 0.00141
O12 -0.00299 0.00244 0.00232
O13 -0.00138 -0.00057 -0.00014
O14 -0.00166 -0.00178 0.00353
O15 -0.00435 -0.00733 0.00037
O16 0.00253 0.00091 -0.00293
O17 -0.00332 -0.00001 0.00135
O18 0.30626 -0.12353 -0.01558
O19 0.00510 0.00110 -0.00440
O20 -0.00004 -0.00067 -0.00006
O21 0.00199 -0.00052 0.00074
O22 0.54199 0.07706 -0.09659
O23 -0.00140 -0.00147 0.00010
O24 -0.00152 0.00084 0.00874
O25 -0.00905 0.00970 -0.01148
O26 -0.00136 -0.00007 -0.00171
O27 -0.00404 -0.00109 0.00058
O28 -0.00418 -0.00529 -0.00018
O29 -0.00252 0.00063 -0.00168
O30 -0.00015 0.00203 -0.00275
K1 -0.00061 -0.00117 0.00079
Zn1 -0.00002 0.00027 0.00091
Zn2 0.00827 0.00397 -0.00112
Zn3 -0.00576 -0.00148 0.00353
Zn4 0.00330 0.00166 -0.00150
Zn5 0.00101 -0.00744 -0.00013
Zn6 0.00561 0.00000 0.00266
Cs1 -0.00708 0.00538 -0.00128
Cs2 0.01397 0.00024 -0.00437
Au1 0.00044 -0.00021 -0.00240
Au2 0.00123 0.00163 -0.00064
Au3 -0.00061 -0.00136 -0.00162

N4 moved by -0.01500 0.00000 -0.00002
H1 0.00019 -0.00222 0.00298
H2 0.02428 0.01503 0.01077
H3 -0.00178 -0.00081 0.00140
H4 0.00068 -0.00053 0.00070
H5 -0.01878 0.00331 0.00715
H6 -0.00122 -0.00484 0.01487
H7 -0.00073 -0.00079 0.00105
H8 0.00289 -0.00452 -0.00306
H9 -0.00027 -0.00168 -0.00043
H10 -0.01728 0.01512 -0.01843
H11 -0.00083 0.00110 -0.00011
H12 0.00175 -0.00050 -0.00059
N1 -0.00288 -0.00849 0.00014
N2 -0.00452 -0.00190 0.00335
N3 0.01063 0.01125 -0.00486
N4 1.02936 0.00420 -0.12999
N5 -0.00220 0.00143 -0.00265
N6 -0.00295 -0.00117 0.00354
O1 0.00254 -0.00089 0.00026
O2 -0.01386 -0.00720 -0.00762
O3 0.01335 -0.00308 -0.00233
O4 -0.00176 0.00314 -0.00086
O5 0.00123 0.00036 -0.00140
O6 -0.00079 0.00265 -0.00976
O7 -0.21008 -0.09764 0.02508
O8 0.00076 -0.00289 0.00070
O9 0.00003 -0.00017 -0.00232
O10 -0.00030 -0.00039 0.00093
O11 -0.00103 0.00377 -0.00038
O12 -0.00037 0.00109 0.00064
O13 -0.00133 -0.00083 -0.00218
O14 0.00127 0.00232 -0.00677
O15 0.00285 0.00238 0.00142
O16 0.00515 0.00183 -0.00529
O17 -0.01018 -0.00814 0.00164
O18 -0.32370 0.14733 0.02138
O19 0.00034 0.00064 0.00082
O20 0.00105 -0.00046 -0.00191
O21 0.00407 -0.00017 0.00018
O22 -0.47830 -0.06229 0.08016
O23 0.00221 0.00156 -0.00029
O24 -0.00041 -0.00057 -0.00219
O25 0.01011 -0.01051 0.01534
O26 -0.00009 -0.00060 -0.00261
O27 0.00218 -0.00104 0.00018
O28 0.00233 0.00600 0.00387
O29 0.00064 0.00148 -0.00036
O30 -0.00048 -0.00306 0.00033
K1 0.00121 -0.00034 0.00057
Zn1 -0.00251 -0.00028 0.00176
Zn2 -0.00917 -0.00374 -0.00025
Zn3 0.00521 0.00187 -0.00125
Zn4 -0.00078 -0.00230 0.00119
Zn5 -0.00361 0.00657 0.00173
Zn6 -0.00720 0.00422 0.00052
Cs1 0.00375 -0.00359 0.00115
Cs2 -0.01379 -0.00123 0.00412
Au1 -0.00076 0.00243 0.00114
Au2 0.00243 -0.00397 -0.00128
Au3 0.00136 0.00172 -0.00188

N4 moved by -0.00568 0.01388 0.00000
H1 0.00205 0.00395 -0.00076
H2 0.01631 0.03036 0.01584
H3 -0.00135 -0.00047 -0.00017
H4 0.00013 -0.00033 0.00022
H5 -0.02953 -0.00739 0.01370
H6 0.00103 0.01926 -0.04315
H7 -0.00080 -0.00096 0.00034
H8 0.00707 -0.00010 -0.00257
H9 0.00463 0.00145 -0.00215
H10 -0.01106 -0.00241 -0.00158
H11 -0.00095 0.00088 -0.00031
H12 0.00207 -0.00062 -0.00045
N1 0.00259 0.00190 0.00315
N2 -0.00229 -0.00221 0.00212
N3 0.00397 0.01513 0.00299
N4 0.40609 -0.97950 0.02469
N5 -0.00273 0.00296 -0.00285
N6 -0.00120 -0.00323 -0.00441
O1 0.00161 0.00134 0.00162
O2 -0.01118 -0.01584 -0.01232
O3 0.02202 0.00067 -0.00928
O4 -0.00064 0.00506 -0.00147
O5 -0.00030 0.00000 0.00032
O6 -0.00399 -0.00398 0.03193
O7 0.00359 0.39813 -0.02557
O8 0.00207 -0.00427 -0.00068
O9 0.00006 0.00137 -0.00025
O10 0.00034 -0.00080 0.00224
O11 -0.00287 0.00010 0.00001
O12 -0.00192 0.00138 0.00107
O13 -0.00090 -0.00153 -0.00088
O14 0.00001 0.00182 -0.00198
O15 -0.00302 -0.00223 0.00024
O16 0.00386 0.00080 -0.00459
O17 -0.00733 -0.00910 0.00148
O18 -0.26708 0.38766 0.00937
O19 0.00429 -0.00321 -0.00351
O20 0.00051 -0.00055 -0.00089
O21 0.00429 -0.00096 0.00020
O22 -0.13128 0.16038 0.00790
O23 -0.00068 -0.00055 -0.00331
O24 -0.00019 0.00101 0.00486
O25 0.00878 0.00092 0.00436
O26 -0.00054 -0.00368 -0.00298
O27 -0.00548 -0.00290 0.00139
O28 -0.00273 -0.00080 0.00489
O29 -0.00069 0.00198 -0.00035
O30 0.00057 -0.00303 -0.00094
K1 0.00040 0.00030 0.00323
Zn1 -0.00091 -0.00033 0.00106
Zn2 -0.00361 -0.00740 0.00114
Zn3 -0.00589 -0.00035 -0.00581
Zn4 0.00594 0.00489 -0.00356
Zn5 -0.00341 0.00995 0.00174
Zn6 -0.00538 0.01006 0.00269
Cs1 0.00267 0.00632 -0.00714
Cs2 -0.00489 -0.00227 -0.00054
Au1 0.00332 -0.00562 -0.00290
Au2 0.00376 -0.00435 0.00433
Au3 0.00072 0.00091 -0.00180

N4 moved by 0.00568 -0.01388 0.00000
H1 -0.00017 -0.00262 0.00183
H2 -0.01606 -0.03110 -0.01455
H3 -0.00125 -0.00058 0.00051
H4 0.00052 -0.00056 -0.00027
H5 0.03074 0.00658 -0.01304
H6 -0.00198 -0.01793 0.04241
H7 -0.00109 0.00003 0.00052
H8 -0.00455 0.00120 0.00348
H9 -0.00375 -0.00224 0.00029
H10 0.01122 0.00209 0.00075
H11 -0.00045 0.00080 -0.00060
H12 0.00179 -0.00019 -0.00031
N1 -0.00362 0.00008 -0.00557
N2 -0.00239 -0.00220 0.00098
N3 0.00103 -0.00724 -0.00874
N4 -0.35261 0.97540 -0.03231
N5 0.00173 -0.00232 -0.00184
N6 0.00175 0.00416 -0.00321
O1 0.00299 -0.00062 0.00133
O2 0.01371 0.01236 0.01095
O3 -0.02021 -0.00420 0.01233
O4 -0.00097 0.00004 -0.00045
O5 0.00133 -0.00037 -0.00084
O6 0.00265 0.00516 -0.02994
O7 -0.01675 -0.43886 0.03608
O8 0.00320 0.00623 0.00606
O9 -0.00084 -0.00378 -0.00133
O10 -0.00223 0.00165 -0.00101
O11 0.00235 -0.00071 0.00102
O12 -0.00142 0.00215 0.00188
O13 -0.00180 0.00015 -0.00143
O14 -0.00038 -0.00126 -0.00132
O15 0.00158 -0.00273 0.00154
O16 0.00382 0.00192 -0.00364
O17 -0.00615 0.00097 0.00148
O18 0.22877 -0.34203 -0.00312
O19 0.00111 0.00502 -0.00003
O20 0.00051 -0.00060 -0.00110
O21 0.00179 0.00029 0.00071
O22 0.12974 -0.16038 -0.00753
O23 0.00151 0.00060 0.00303
O24 -0.00173 -0.00075 0.00163
O25 -0.00776 -0.00188 -0.00046
O26 -0.00090 0.00305 -0.00134
O27 0.00364 0.00072 -0.00061
O28 0.00091 0.00162 -0.00118
O29 -0.00117 0.00012 -0.00167
O30 -0.00121 0.00196 -0.00147
K1 0.00020 -0.00180 -0.00190
Zn1 -0.00163 0.00033 0.00161
Zn2 0.00266 0.00765 -0.00258
Zn3 0.00546 0.00078 0.00809
Zn4 -0.00349 -0.00558 0.00328
Zn5 0.00082 -0.01067 -0.00007
Zn6 0.00368 -0.00596 0.00047
Cs1 -0.00591 -0.00456 0.00698
Cs2 0.00494 0.00126 0.00039
Au1 -0.00367 0.00792 0.00163
Au2 -0.00011 0.00199 -0.00613
Au3 0.00003 -0.00055 -0.00170

N4 moved by -0.00183 -0.00280 0.01462
H1 0.00013 -0.00167 0.00207
H2 0.00227 -0.00075 0.00028
H3 -0.00150 -0.00068 0.00094
H4 0.00048 -0.00060 0.00034
H5 0.00193 0.00459 -0.00005
H6 -0.00398 -0.01333 0.01326
H7 -0.00086 -0.00053 0.00083
H8 0.00018 -0.00150 -0.00010
H9 -0.00127 -0.00158 -0.00018
H10 -0.00060 0.00795 -0.00897
H11 -0.00070 0.00097 -0.00036
H12 0.00185 -0.00038 -0.00043
N1 -0.00175 -0.00021 -0.00345
N2 -0.00318 -0.00208 0.00207
N3 0.00662 0.00417 -0.00278
N4 0.26334 0.29037 -0.46524
N5 -0.00021 -0.00040 -0.00241
N6 -0.00110 0.00003 0.00010
O1 0.00257 -0.00038 0.00072
O2 0.00008 0.00080 0.00032
O3 -0.00102 -0.00356 0.00289
O4 -0.00119 0.00210 -0.00087
O5 0.00096 0.00006 -0.00102
O6 0.00059 0.00344 -0.00621
O7 -0.07085 -0.16636 0.15417
O8 0.00184 -0.00058 0.00189
O9 -0.00007 -0.00105 -0.00165
O10 -0.00129 0.00075 0.00012
O11 0.00096 0.00001 0.00061
O12 -0.00111 0.00160 0.00123
O13 -0.00147 -0.00039 -0.00174
O14 0.00093 0.00108 -0.00423
O15 0.00099 -0.00142 0.00209
O16 0.00441 0.00178 -0.00440
O17 -0.00849 -0.00434 0.00133
O18 -0.03291 -0.04225 0.13190
O19 0.00132 0.00235 -0.00109
O20 0.00073 -0.00052 -0.00135
O21 0.00284 -0.00002 0.00055
O22 -0.15544 -0.07147 0.16692
O23 0.00090 0.00060 0.00195
O24 -0.00083 -0.00030 0.00018
O25 0.00133 -0.00577 0.00764
O26 -0.00058 0.00043 -0.00212
O27 0.00166 -0.00040 -0.00003
O28 0.00138 0.00357 0.00151
O29 -0.00032 0.00100 -0.00102
O30 -0.00061 -0.00092 -0.00064
K1 0.00076 -0.00048 0.00011
Zn1 -0.00186 -0.00007 0.00165
Zn2 -0.00327 0.00088 -0.00124
Zn3 0.00345 0.00039 0.00297
Zn4 -0.00055 -0.00251 0.00137
Zn5 -0.00149 -0.00078 0.00111
Zn6 -0.00213 0.00022 0.00099
Cs1 -0.00112 -0.00508 0.00378
Cs2 -0.00463 -0.00058 0.00198
Au1 -0.00162 0.00302 0.00234
Au2 0.00271 0.00010 0.00116
Au3 0.00070 0.00066 -0.00182

N4 moved by 0.00183 0.00280 -0.01462
H1 0.00178 0.00303 -0.00101
H2 -0.00222 -0.00055 0.00063
H3 -0.00110 -0.00037 -0.00057
H4 0.00017 -0.00029 -0.00038
H5 -0.00061 -0.00535 0.00047
H6 0.00322 0.01433 -0.01360
H7 -0.00103 -0.00040 0.00004
H8 0.00229 0.00260 0.00102
H9 0.00212 0.00079 -0.00174
H10 0.00071 -0.00835 0.00799
H11 -0.00071 0.00072 -0.00055
H12 0.00202 -0.00043 -0.00033
N1 0.00078 0.00214 0.00115
N2 -0.00150 -0.00236 0.00106
N3 -0.00157 0.00377 -0.00301
N4 -0.27002 -0.28221 0.46881
N5 -0.00081 0.00104 -0.00227
N6 0.00169 0.00098 -0.00774
O1 0.00206 0.00107 0.00220
O2 0.00256 -0.00421 -0.00144
O3 0.00290 -0.00004 0.00028
O4 -0.00043 0.00300 -0.00105
O5 0.00009 -0.00042 0.00049
O6 -0.00201 -0.00212 0.00773
O7 0.06807 0.15776 -0.15317
O8 0.00344 0.00259 0.00353
O9 -0.00072 -0.00141 0.00007
O10 -0.00060 0.00010 0.00109
O11 -0.00155 -0.00058 0.00039
O12 -0.00223 0.00192 0.00171
O13 -0.00123 -0.00099 -0.00059
O14 -0.00132 -0.00054 0.00097
O15 -0.00245 -0.00353 -0.00035
O16 0.00328 0.00094 -0.00386
O17 -0.00503 -0.00388 0.00167
O18 0.03567 0.04271 -0.12886
O19 0.00409 -0.00060 -0.00243
O20 0.00028 -0.00061 -0.00065
O21 0.00325 -0.00066 0.00035
O22 0.16242 0.07300 -0.16449
O23 -0.00006 -0.00055 -0.00226
O24 -0.00111 0.00055 0.00631
O25 -0.00028 0.00484 -0.00359
O26 -0.00089 -0.00104 -0.00214
O27 -0.00343 -0.00174 0.00087
O28 -0.00321 -0.00278 0.00219
O29 -0.00155 0.00111 -0.00098
O30 -0.00005 -0.00016 -0.00171
K1 -0.00017 -0.00104 0.00126
Zn1 -0.00069 0.00007 0.00103
Zn2 0.00226 -0.00059 -0.00030
Zn3 -0.00375 0.00002 -0.00072
Zn4 0.00292 0.00175 -0.00167
Zn5 -0.00114 -0.00002 0.00041
Zn6 0.00052 0.00388 0.00206
Cs1 -0.00218 0.00694 -0.00385
Cs2 0.00478 -0.00044 -0.00209
Au1 0.00121 -0.00070 -0.00351
Au2 0.00092 -0.00241 -0.00320
Au3 0.00006 -0.00027 -0.00167

N5 moved by 0.01500 0.00000 0.00002
H1 0.00198 0.00121 -0.00132
H2 0.00009 -0.00047 0.00088
H3 0.00954 0.00576 -0.03032
H4 0.00512 0.00042 0.00298
H5 0.00005 -0.00041 -0.00031
H6 -0.00045 0.00065 -0.00099
H7 0.00251 -0.00421 -0.00178
H8 0.00252 0.00075 0.00028
H9 0.00045 -0.00048 -0.00183
H10 0.00047 -0.00036 -0.00066
H11 -0.00237 0.00147 -0.00133
H12 0.00208 0.00114 0.00971
N1 0.00151 -0.00618 -0.00024
N2 0.00134 -0.00097 -0.00318
N3 0.00068 0.00158 -0.00441
N4 0.00156 -0.00136 0.00182
N5 -1.08240 0.07790 0.07999
N6 0.00588 0.01133 -0.00243
O1 -0.00502 -0.00167 0.01929
O2 0.00050 -0.00164 -0.00049
O3 0.00217 -0.00188 0.00389
O4 -0.00432 0.00184 -0.00757
O5 -0.00080 0.00321 0.00247
O6 -0.00223 0.00150 0.00140
O7 0.00016 0.00074 0.00212
O8 0.00500 0.00187 0.00377
O9 -0.00747 -0.00533 -0.00246
O10 0.26261 -0.15438 0.01321
O11 -0.00261 0.00495 0.00163
O12 -0.00355 0.00156 0.00228
O13 0.26384 0.11473 -0.04306
O14 -0.00305 -0.00314 0.00088
O15 0.00009 0.00067 -0.00085
O16 0.00084 -0.00115 -0.00287
O17 -0.00453 -0.00311 0.00159
O18 0.00020 0.00168 0.00089
O19 0.00261 0.00141 -0.00023
O20 0.00222 -0.00090 0.00030
O21 0.53606 -0.04049 -0.04486
O22 -0.00238 0.00016 0.00006
O23 -0.00082 0.00144 0.00140
O24 -0.00137 -0.00318 0.00015
O25 0.00031 -0.00094 0.00211
O26 0.00013 -0.00012 -0.00096
O27 -0.00022 -0.00125 0.00144
O28 -0.00223 0.00012 0.00376
O29 0.00586 -0.00160 -0.00542
O30 -0.00125 -0.00327 -0.00116
K1 -0.00415 -0.01516 0.00291
Zn1 -0.00852 0.00178 -0.00057
Zn2 -0.00215 -0.00016 -0.00069
Zn3 0.00080 0.00303 0.00316
Zn4 0.00122 -0.00083 -0.00201
Zn5 -0.00120 0.00032 -0.00035
Zn6 -0.00148 0.00196 -0.00112
Cs1 0.01387 0.00221 0.01027
Cs2 0.00162 0.00861 -0.00790
Au1 0.00320 -0.00251 -0.00214
Au2 0.00256 -0.00326 0.00079
Au3 0.00285 0.00444 -0.00194

N5 moved by -0.01500 0.00000 -0.00002
H1 -0.00009 0.00013 0.00239
H2 0.00009 -0.00060 0.00020
H3 -0.01230 -0.00671 0.03085
H4 -0.00451 -0.00130 -0.00307
H5 0.00118 -0.00038 0.00090
H6 -0.00036 0.00066 0.00034
H7 -0.00447 0.00331 0.00269
H8 -0.00006 0.00038 0.00067
H9 0.00039 -0.00031 -0.00003
H10 -0.00032 -0.00015 -0.00016
H11 0.00097 0.00020 0.00044
H12 0.00183 -0.00194 -0.01052
N1 -0.00250 0.00823 -0.00213
N2 -0.00607 -0.00345 0.00632
N3 0.00436 0.00637 -0.00136
N4 -0.00186 0.00206 0.00143
N5 1.14087 -0.08976 -0.09124
N6 -0.00538 -0.01063 -0.00533
O1 0.00975 0.00235 -0.01662
O2 0.00204 -0.00190 -0.00083
O3 -0.00020 -0.00169 -0.00089
O4 0.00272 0.00329 0.00572
O5 0.00189 -0.00367 -0.00309
O6 0.00086 -0.00024 0.00029
O7 0.00027 -0.00050 0.00100
O8 0.00028 0.00011 0.00164
O9 0.00683 0.00306 0.00096
O10 -0.25891 0.14157 -0.01035
O11 0.00208 -0.00561 -0.00063
O12 0.00023 0.00195 0.00067
O13 -0.25502 -0.09998 0.03517
O14 0.00268 0.00375 -0.00416
O15 -0.00154 -0.00565 0.00264
O16 0.00685 0.00387 -0.00534
O17 -0.00896 -0.00509 0.00141
O18 0.00213 -0.00083 0.00202
O19 0.00279 0.00036 -0.00327
O20 -0.00124 -0.00024 -0.00229
O21 -0.60669 0.04955 0.05606
O22 0.00015 -0.00068 0.00053
O23 0.00165 -0.00141 -0.00169
O24 -0.00055 0.00350 0.00645
O25 0.00069 0.00010 0.00176
O26 -0.00159 -0.00051 -0.00336
O27 -0.00158 -0.00090 -0.00067
O28 0.00039 0.00065 -0.00009
O29 -0.00778 0.00369 0.00331
O30 0.00060 0.00223 -0.00123
K1 0.00477 0.01391 -0.00155
Zn1 0.00610 -0.00170 0.00330
Zn2 0.00119 0.00044 -0.00074
Zn3 -0.00120 -0.00265 -0.00095
Zn4 0.00120 0.00013 0.00175
Zn5 -0.00142 -0.00110 0.00196
Zn6 -0.00014 0.00215 0.00428
Cs1 -0.01708 -0.00041 -0.01019
Cs2 -0.00149 -0.00971 0.00786
Au1 -0.00360 0.00482 0.00096
Au2 0.00110 0.00100 -0.00266
Au3 -0.00212 -0.00409 -0.00155

N5 moved by -0.00568 0.01388 0.00000
H1 0.00053 0.00103 0.00047
H2 -0.00011 -0.00114 -0.00015
H3 0.00823 -0.00136 -0.03342
H4 -0.00196 -0.00132 -0.00073
H5 0.00112 -0.00046 -0.00046
H6 -0.00037 0.00105 -0.00112
H7 -0.00820 0.00812 0.00870
H8 0.00133 0.00058 0.00006
H9 0.00025 -0.00026 -0.00143
H10 -0.00020 -0.00018 -0.00070
H11 -0.00101 0.00215 -0.00226
H12 0.00218 -0.00370 -0.00549
N1 -0.00060 0.01040 -0.00455
N2 -0.00400 0.01202 -0.00296
N3 0.00399 0.00606 -0.00164
N4 -0.00179 0.00323 0.00117
N5 0.48467 -0.94976 0.07682
N6 -0.00491 -0.00716 0.00128
O1 -0.00523 -0.00106 0.02446
O2 0.00123 -0.00198 0.00045
O3 0.00085 -0.00136 0.00241
O4 -0.00004 0.00416 0.00161
O5 0.00473 -0.00880 -0.00907
O6 -0.00089 0.00188 0.00118
O7 0.00017 -0.00121 0.00188
O8 0.00123 0.00198 0.00096
O9 0.00315 0.00228 -0.00073
O10 -0.21385 0.46178 -0.04856
O11 0.00240 -0.00638 0.00023
O12 0.00066 -0.00212 0.00092
O13 0.00086 0.27792 -0.03355
O14 0.00531 0.00179 -0.00574
O15 -0.00159 -0.00790 0.00369
O16 0.00153 -0.00197 -0.00125
O17 -0.00822 -0.00455 0.00129
O18 0.00241 -0.00072 0.00303
O19 0.00289 -0.00010 -0.00246
O20 -0.00240 -0.01112 0.00038
O21 -0.26715 0.19527 0.01209
O22 -0.00062 -0.00062 0.00060
O23 0.00001 -0.00188 0.00108
O24 -0.00033 0.00134 0.00246
O25 -0.00002 -0.00062 0.00201
O26 0.00028 -0.00257 -0.00150
O27 -0.00099 -0.00090 -0.00001
O28 -0.00046 0.00034 0.00251
O29 -0.00467 0.00874 -0.00631
O30 -0.00297 -0.00308 -0.00245
K1 -0.00972 0.02139 0.00167
Zn1 0.01112 0.00979 0.01695
Zn2 -0.00125 -0.00063 -0.00003
Zn3 0.00000 -0.00080 0.00083
Zn4 -0.00163 0.00105 0.00464
Zn5 -0.00041 0.00029 0.00076
Zn6 -0.00128 0.00154 0.00046
Cs1 -0.00754 -0.00896 -0.00204
Cs2 0.00671 -0.00267 -0.00231
Au1 0.00226 -0.00338 -0.00217
Au2 0.00153 -0.00025 -0.00197
Au3 0.00268 0.00481 -0.00201

N5 moved by 0.00568 -0.01388 0.00000
H1 0.00136 0.00028 0.00061
H2 0.00029 0.00007 0.00123
H3 -0.01090 0.00030 0.03407
H4 0.00263 0.00044 0.00069
H5 0.00011 -0.00032 0.00105
H6 -0.00045 0.00026 0.00047
H7 0.00643 -0.00901 -0.00788
H8 0.00113 0.00055 0.00088
H9 0.00059 -0.00054 -0.00042
H10 0.00035 -0.00033 -0.00012
H11 -0.00038 -0.00049 0.00136
H12 0.00170 0.00291 0.00484
N1 -0.00044 -0.00853 0.00229
N2 -0.00072 -0.01661 0.00614
N3 0.00106 0.00189 -0.00413
N4 0.00154 -0.00251 0.00208
N5 -0.51165 1.00185 -0.09010
N6 0.00559 0.00827 -0.00904
O1 0.00992 0.00179 -0.02184
O2 0.00130 -0.00155 -0.00176
O3 0.00113 -0.00221 0.00061
O4 -0.00159 0.00095 -0.00357
O5 -0.00374 0.00833 0.00862
O6 -0.00049 -0.00064 0.00051
O7 0.00024 0.00143 0.00124
O8 0.00404 0.00001 0.00444
O9 -0.00398 -0.00479 -0.00084
O10 0.24586 -0.52753 0.06158
O11 -0.00294 0.00584 0.00076
O12 -0.00397 0.00567 0.00203
O13 0.00638 -0.26502 0.02637
O14 -0.00581 -0.00131 0.00256
O15 0.00019 0.00303 -0.00201
O16 0.00619 0.00473 -0.00701
O17 -0.00528 -0.00364 0.00171
O18 -0.00010 0.00157 -0.00012
O19 0.00251 0.00186 -0.00104
O20 0.00346 0.01012 -0.00236
O21 0.25539 -0.19528 -0.00954
O22 -0.00163 0.00009 0.00001
O23 0.00088 0.00194 -0.00142
O24 -0.00161 -0.00111 0.00406
O25 0.00104 -0.00023 0.00187
O26 -0.00176 0.00196 -0.00279
O27 -0.00080 -0.00126 0.00079
O28 -0.00137 0.00046 0.00117
O29 0.00285 -0.00672 0.00423
O30 0.00237 0.00204 0.00009
K1 0.01024 -0.02274 -0.00031
Zn1 -0.01380 -0.00980 -0.01446
Zn2 0.00030 0.00092 -0.00142
Zn3 -0.00040 0.00123 0.00143
Zn4 0.00411 -0.00175 -0.00500
Zn5 -0.00222 -0.00107 0.00083
Zn6 -0.00033 0.00256 0.00268
Cs1 0.00427 0.01081 0.00202
Cs2 -0.00667 0.00170 0.00220
Au1 -0.00267 0.00570 0.00102
Au2 0.00214 -0.00205 0.00012
Au3 -0.00196 -0.00449 -0.00148

N5 moved by -0.00183 -0.00280 0.01462
H1 0.00064 0.00045 0.00103
H2 0.00026 -0.00038 0.00073
H3 -0.01345 -0.01123 0.02161
H4 -0.00090 -0.00043 -0.00143
H5 0.00061 -0.00042 0.00086
H6 -0.00043 0.00054 0.00026
H7 0.00167 -0.00277 -0.00388
H8 0.00069 0.00048 0.00074
H9 0.00050 -0.00045 -0.00042
H10 0.00003 -0.00026 -0.00017
H11 -0.00016 -0.00013 0.00073
H12 0.00463 0.00068 0.00022
N1 -0.00110 -0.00006 -0.00032
N2 -0.00416 -0.00904 0.00672
N3 0.00459 0.00584 -0.00002
N4 0.00018 -0.00030 0.00156
N5 0.19959 0.29861 -0.47633
N6 0.00030 -0.00157 -0.00663
O1 0.00724 0.00367 -0.00845
O2 0.00144 -0.00160 -0.00138
O3 0.00078 -0.00157 0.00000
O4 -0.00045 0.00240 0.00076
O5 -0.00064 0.00286 0.00452
O6 -0.00022 -0.00009 0.00039
O7 0.00024 0.00048 0.00123
O8 0.00150 -0.00079 0.00163
O9 0.00169 -0.00037 0.00029
O10 0.00678 -0.12331 0.14985
O11 -0.00033 0.00018 0.00041
O12 -0.00152 0.00319 0.00100
O13 -0.08882 -0.12718 0.16122
O14 -0.00126 0.00155 -0.00129
O15 -0.00085 -0.00164 0.00068
O16 0.00700 0.00425 -0.00608
O17 -0.00822 -0.00507 0.00099
O18 0.00084 0.00057 0.00098
O19 0.00279 0.00093 -0.00370
O20 0.00138 0.00426 -0.00224
O21 -0.11376 -0.03844 0.14702
O22 -0.00102 -0.00029 0.00032
O23 0.00085 0.00025 -0.00099
O24 -0.00116 0.00113 0.00496
O25 0.00045 -0.00039 0.00135
O26 -0.00136 0.00078 -0.00295
O27 -0.00092 -0.00133 0.00009
O28 -0.00041 0.00042 0.00094
O29 -0.00225 -0.00251 0.00261
O30 0.00056 0.00072 -0.00110
K1 0.00594 -0.00348 -0.00133
Zn1 -0.00409 -0.00060 -0.00397
Zn2 -0.00002 0.00049 0.00081
Zn3 0.00005 -0.00022 0.00063
Zn4 0.00232 -0.00065 -0.00180
Zn5 -0.00138 -0.00061 0.00187
Zn6 -0.00087 0.00194 0.00339
Cs1 0.00066 0.00516 -0.00133
Cs2 -0.00482 -0.00471 0.00479
Au1 -0.00228 0.00373 0.00116
Au2 0.00174 -0.00079 -0.00097
Au3 -0.00119 -0.00289 -0.00160

N5 moved by 0.00183 0.00280 -0.01462
H1 0.00125 0.00090 0.00000
H2 -0.00007 -0.00069 0.00034
H3 0.01115 0.01022 -0.02162
H4 0.00156 -0.00046 0.00144
H5 0.00063 -0.00037 -0.00028
H6 -0.00039 0.00078 -0.00093
H7 -0.00357 0.00186 0.00484
H8 0.00178 0.00064 0.00019
H9 0.00034 -0.00034 -0.00147
H10 0.00012 -0.00023 -0.00066
H11 -0.00126 0.00184 -0.00164
H12 -0.00086 -0.00149 -0.00095
N1 0.00015 0.00201 -0.00207
N2 -0.00058 0.00459 -0.00357
N3 0.00054 0.00215 -0.00576
N4 -0.00041 0.00100 0.00168
N5 -0.20772 -0.30572 0.47550
N6 0.00025 0.00258 -0.00089
O1 -0.00276 -0.00294 0.01156
O2 0.00109 -0.00195 0.00009
O3 0.00119 -0.00200 0.00305
O4 -0.00114 0.00271 -0.00273
O5 0.00168 -0.00327 -0.00520
O6 -0.00119 0.00139 0.00129
O7 0.00018 -0.00025 0.00191
O8 0.00375 0.00275 0.00379
O9 -0.00250 -0.00210 -0.00190
O10 -0.00741 0.12095 -0.15067
O11 -0.00025 -0.00075 0.00065
O12 -0.00182 0.00033 0.00192
O13 0.09364 0.13663 -0.16323
O14 0.00092 -0.00101 -0.00201
O15 -0.00060 -0.00331 0.00110
O16 0.00074 -0.00149 -0.00215
O17 -0.00533 -0.00315 0.00202
O18 0.00146 0.00029 0.00194
O19 0.00259 0.00083 0.00019
O20 -0.00039 -0.00539 0.00024
O21 0.11802 0.03776 -0.14821
O22 -0.00124 -0.00024 0.00030
O23 -0.00003 -0.00020 0.00075
O24 -0.00076 -0.00090 0.00146
O25 0.00059 -0.00045 0.00256
O26 -0.00007 -0.00144 -0.00136
O27 -0.00090 -0.00080 0.00071
O28 -0.00142 0.00034 0.00278
O29 0.00042 0.00473 -0.00464
O30 -0.00120 -0.00178 -0.00131
K1 -0.00533 0.00195 0.00270
Zn1 0.00160 0.00056 0.00687
Zn2 -0.00092 -0.00024 -0.00237
Zn3 -0.00050 0.00062 0.00168
Zn4 0.00011 -0.00006 0.00158
Zn5 -0.00124 -0.00019 -0.00029
Zn6 -0.00078 0.00219 -0.00027
Cs1 -0.00395 -0.00335 0.00118
Cs2 0.00487 0.00365 -0.00499
Au1 0.00197 -0.00152 -0.00235
Au2 0.00194 -0.00149 -0.00088
Au3 0.00197 0.00332 -0.00189

N6 moved by 0.01500 0.00000 0.00002
H1 0.00109 0.00124 0.00015
H2 -0.00016 -0.00097 0.00028
H3 -0.00179 -0.00050 0.00090
H4 0.00659 0.00786 -0.01199
H5 0.00098 -0.00039 -0.00010
H6 -0.00062 0.00070 -0.00140
H7 0.00629 -0.00105 0.00625
H8 0.00149 0.00056 0.00024
H9 0.00039 -0.00029 -0.00135
H10 -0.00019 -0.00014 -0.00087
H11 -0.00082 0.00092 -0.00028
H12 0.00396 -0.00032 -0.00081
N1 0.00044 0.00284 -0.00291
N2 -0.00636 -0.00880 0.00830
N3 0.00255 0.00396 -0.00392
N4 0.00312 0.00007 0.00055
N5 0.00520 -0.00300 -0.00229
N6 -0.57854 -0.27908 0.14645
O1 0.00276 -0.00040 0.00109
O2 0.00176 -0.00252 0.00017
O3 0.00088 -0.00208 0.00208
O4 -0.00416 0.00088 0.00916
O5 -0.00174 0.00000 -0.00550
O6 -0.00145 0.00074 0.00244
O7 -0.00025 -0.00024 0.00243
O8 0.00294 0.00096 0.00322
O9 0.20073 0.14864 0.01099
O10 -0.00382 0.00345 0.00054
O11 -0.00071 -0.00140 0.00092
O12 -0.00194 0.00281 -0.00002
O13 -0.00222 -0.00105 -0.00134
O14 0.22186 0.10735 -0.13893
O15 -0.00188 -0.00363 0.00181
O16 0.00778 0.00332 -0.00738
O17 -0.00651 -0.00453 0.00188
O18 0.00018 0.00136 0.00168
O19 0.00238 0.00090 -0.00125
O20 0.00365 0.00223 -0.00268
O21 -0.00086 -0.00008 -0.00001
O22 -0.00259 -0.00020 0.00206
O23 -0.00027 -0.00014 0.00099
O24 0.14176 0.02566 -0.02036
O25 0.00027 0.00013 0.00288
O26 -0.00057 -0.00053 -0.00218
O27 -0.00081 -0.00069 0.00034
O28 -0.00108 0.00003 0.00224
O29 -0.00272 0.00206 -0.00057
O30 0.00235 -0.00186 -0.00205
K1 0.00562 0.00627 0.00086
Zn1 0.00335 -0.00157 -0.00056
Zn2 -0.00062 -0.00038 -0.00162
Zn3 -0.00116 -0.00635 -0.00143
Zn4 -0.00192 -0.00082 0.00100
Zn5 -0.00146 -0.00033 0.00101
Zn6 -0.00057 0.00242 0.00113
Cs1 -0.00381 -0.00347 -0.00023
Cs2 -0.00019 -0.00253 0.00347
Au1 -0.00031 0.00083 -0.00002
Au2 0.00076 0.00136 -0.00305
Au3 0.00087 -0.00024 -0.00242

N6 moved by -0.01500 0.00000 -0.00002
H1 0.00080 0.00009 0.00091
H2 0.00034 -0.00010 0.00080
H3 -0.00079 -0.00054 -0.00059
H4 -0.00616 -0.00869 0.01211
H5 0.00027 -0.00041 0.00069
H6 -0.00022 0.00061 0.00075
H7 -0.00827 0.00015 -0.00550
H8 0.00097 0.00057 0.00070
H9 0.00045 -0.00050 -0.00051
H10 0.00034 -0.00036 0.00004
H11 -0.00059 0.00076 -0.00063
H12 -0.00012 -0.00047 0.00003
N1 -0.00142 -0.00092 0.00057
N2 0.00160 0.00406 -0.00501
N3 0.00254 0.00402 -0.00184
N4 -0.00335 0.00061 0.00269
N5 -0.00605 0.00372 -0.00245
N6 0.58062 0.27700 -0.16751
O1 0.00184 0.00111 0.00186
O2 0.00076 -0.00101 -0.00148
O3 0.00108 -0.00148 0.00094
O4 0.00270 0.00424 -0.01119
O5 0.00279 -0.00037 0.00509
O6 0.00000 0.00057 -0.00090
O7 0.00067 0.00048 0.00068
O8 0.00232 0.00101 0.00217
O9 -0.20017 -0.13937 -0.01154
O10 0.00191 -0.00267 0.00068
O11 0.00014 0.00084 0.00010
O12 -0.00144 0.00086 0.00296
O13 -0.00058 -0.00042 -0.00093
O14 -0.22473 -0.11570 0.14771
O15 0.00043 -0.00129 -0.00007
O16 -0.00003 -0.00052 -0.00093
O17 -0.00702 -0.00368 0.00112
O18 0.00212 -0.00049 0.00124
O19 0.00302 0.00086 -0.00228
O20 -0.00254 -0.00320 0.00063
O21 0.00682 -0.00063 0.00090
O22 0.00034 -0.00032 -0.00144
O23 0.00112 0.00020 -0.00129
O24 -0.14379 -0.02519 0.02716
O25 0.00076 -0.00098 0.00101
O26 -0.00089 -0.00011 -0.00212
O27 -0.00100 -0.00147 0.00045
O28 -0.00075 0.00075 0.00145
O29 0.00086 0.00001 -0.00139
O30 -0.00291 0.00079 -0.00030
K1 -0.00500 -0.00787 0.00050
Zn1 -0.00588 0.00157 0.00313
Zn2 -0.00033 0.00066 0.00013
Zn3 0.00050 0.00671 0.00375
Zn4 0.00447 0.00014 -0.00133
Zn5 -0.00116 -0.00045 0.00057
Zn6 -0.00106 0.00169 0.00202
Cs1 0.00055 0.00525 0.00015
Cs2 0.00029 0.00150 -0.00355
Au1 -0.00002 0.00139 -0.00113
Au2 0.00291 -0.00365 0.00122
Au3 -0.00014 0.00065 -0.00104

N6 moved by -0.00568 0.01388 0.00000
H1 0.00115 0.00112 0.00101
H2 -0.00009 -0.00085 0.00087
H3 -0.00155 0.00034 -0.00220
H4 0.00875 0.01339 -0.02343
H5 0.00079 -0.00043 0.00052
H6 -0.00140 0.00021 0.00104
H7 0.00310 -0.00478 0.00020
H8 0.00102 0.00065 0.00100
H9 0.00048 -0.00027 -0.00032
H10 -0.00007 -0.00028 -0.00022
H11 -0.00077 0.00168 -0.00030
H12 0.00418 -0.00079 -0.00167
N1 -0.00085 0.00397 -0.00233
N2 -0.00876 0.00548 0.00297
N3 0.00176 0.00436 0.00007
N4 0.00018 -0.00264 0.00118
N5 0.00748 -0.00199 -0.00373
N6 -0.04405 -0.79366 -0.08514
O1 0.00171 -0.00012 0.00288
O2 0.00206 -0.00293 -0.00125
O3 0.00082 -0.00178 0.00045
O4 -0.00400 0.00403 0.01713
O5 -0.00730 0.00042 -0.00222
O6 -0.00367 0.00313 -0.00798
O7 0.00057 0.00213 0.00025
O8 0.00274 0.00017 0.00127
O9 0.07602 0.37522 0.05083
O10 -0.00256 0.00386 0.00093
O11 -0.00037 -0.00212 0.00032
O12 -0.00054 -0.00132 -0.00016
O13 -0.00393 -0.00350 0.00116
O14 0.01271 0.21289 -0.07591
O15 -0.00147 -0.00373 0.00200
O16 0.00581 -0.00035 -0.00356
O17 -0.00602 -0.00476 0.00050
O18 0.00063 0.00181 0.00094
O19 0.00328 0.00105 -0.00367
O20 0.00179 -0.00059 0.00026
O21 -0.00408 -0.00012 -0.00051
O22 -0.00077 0.00061 0.00051
O23 0.00011 -0.00029 -0.00017
O24 -0.03158 0.19261 0.10117
O25 0.00079 0.00061 0.00181
O26 -0.00079 -0.00232 -0.00365
O27 -0.00174 -0.00053 -0.00094
O28 -0.00123 0.00002 0.00054
O29 -0.00275 0.00339 0.00021
O30 0.00323 -0.00359 -0.00370
K1 0.00488 0.00666 -0.00141
Zn1 0.00025 -0.00390 0.00014
Zn2 -0.00028 -0.00092 -0.00096
Zn3 -0.01309 -0.01168 0.01335
Zn4 0.00562 0.00177 0.00598
Zn5 -0.00146 0.00014 0.00337
Zn6 -0.00072 0.00250 0.00348
Cs1 -0.00801 0.00515 0.00907
Cs2 0.00088 -0.00477 0.00327
Au1 0.00023 -0.00049 -0.00182
Au2 0.00037 0.00217 -0.00229
Au3 0.00041 0.00394 -0.00116

N6 moved by 0.00568 -0.01388 0.00000
H1 0.00075 0.00022 0.00004
H2 0.00027 -0.00023 0.00021
H3 -0.00107 -0.00139 0.00256
H4 -0.00799 -0.01418 0.02339
H5 0.00045 -0.00037 0.00006
H6 0.00057 0.00111 -0.00170
H7 -0.00485 0.00383 0.00071
H8 0.00146 0.00048 -0.00006
H9 0.00036 -0.00052 -0.00155
H10 0.00021 -0.00022 -0.00060
H11 -0.00065 0.00001 -0.00062
H12 -0.00030 -0.00003 0.00093
N1 -0.00011 -0.00196 -0.00006
N2 0.00412 -0.00999 0.00017
N3 0.00330 0.00360 -0.00584
N4 -0.00041 0.00329 0.00206
N5 -0.00858 0.00257 -0.00090
N6 0.03219 0.77046 0.07736
O1 0.00291 0.00086 0.00006
O2 0.00046 -0.00061 -0.00005
O3 0.00115 -0.00179 0.00260
O4 0.00240 0.00115 -0.01911
O5 0.00817 -0.00083 0.00166
O6 0.00221 -0.00180 0.00949
O7 -0.00015 -0.00187 0.00287
O8 0.00253 0.00182 0.00413
O9 -0.05855 -0.34977 -0.04585
O10 0.00068 -0.00298 0.00029
O11 -0.00020 0.00150 0.00071
O12 -0.00283 0.00485 0.00311
O13 0.00132 0.00219 -0.00353
O14 -0.01717 -0.21317 0.07586
O15 0.00000 -0.00126 -0.00022
O16 0.00182 0.00307 -0.00469
O17 -0.00748 -0.00345 0.00248
O18 0.00167 -0.00092 0.00197
O19 0.00214 0.00071 0.00014
O20 -0.00077 -0.00058 -0.00224
O21 0.01022 -0.00055 0.00142
O22 -0.00148 -0.00113 0.00011
O23 0.00072 0.00032 -0.00009
O24 0.02788 -0.19535 -0.10445
O25 0.00022 -0.00146 0.00210
O26 -0.00065 0.00165 -0.00067
O27 -0.00008 -0.00162 0.00171
O28 -0.00061 0.00075 0.00316
O29 0.00087 -0.00127 -0.00223
O30 -0.00383 0.00242 0.00131
K1 -0.00434 -0.00815 0.00277
Zn1 -0.00270 0.00393 0.00249
Zn2 -0.00068 0.00118 -0.00051
Zn3 0.01253 0.01199 -0.01099
Zn4 -0.00307 -0.00242 -0.00615
Zn5 -0.00114 -0.00090 -0.00178
Zn6 -0.00093 0.00161 -0.00033
Cs1 0.00467 -0.00338 -0.00904
Cs2 -0.00077 0.00378 -0.00346
Au1 -0.00054 0.00269 0.00066
Au2 0.00329 -0.00444 0.00042
Au3 0.00030 -0.00348 -0.00229

N6 moved by -0.00183 -0.00280 0.01462
H1 0.00076 -0.00102 0.00335
H2 0.00080 0.00053 0.00240
H3 0.00029 -0.00008 -0.00584
H4 -0.00083 -0.00637 -0.01257
H5 -0.00010 -0.00037 0.00243
H6 -0.00070 -0.00056 0.00515
H7 0.00194 0.00058 -0.01132
H8 -0.00088 0.00060 0.00269
H9 0.00057 -0.00051 0.00240
H10 0.00070 -0.00054 0.00169
H11 0.00012 0.00175 -0.00050
H12 -0.00034 -0.00079 -0.00133
N1 -0.00400 -0.00296 0.00491
N2 0.00790 0.00680 -0.01183
N3 0.00120 0.00519 0.00618
N4 -0.00810 -0.00257 0.00427
N5 -0.00186 0.00747 -0.00360
N6 0.29116 0.21651 -1.03121
O1 -0.00028 0.00007 0.00449
O2 0.00158 -0.00135 -0.00585
O3 0.00071 -0.00068 -0.00351
O4 0.00140 0.01273 0.00392
O5 -0.00678 -0.00210 0.01016
O6 -0.00332 0.00175 -0.00726
O7 0.00186 0.00337 -0.00233
O8 0.00172 -0.00087 -0.00191
O9 -0.04406 -0.05741 0.18459
O10 0.00191 -0.00383 0.00309
O11 0.00038 0.00152 -0.00173
O12 -0.00368 0.00172 0.00610
O13 -0.00251 -0.00273 0.00309
O14 -0.19683 -0.21757 0.45401
O15 0.00158 0.00124 -0.00202
O16 -0.00503 -0.00138 0.00279
O17 -0.00635 -0.00412 -0.00175
O18 0.00310 -0.00045 -0.00072
O19 0.00458 0.00131 -0.00712
O20 0.00039 -0.00819 0.00846
O21 0.00555 -0.00184 0.00132
O22 0.00323 0.00095 -0.00445
O23 0.00239 0.00059 -0.00558
O24 -0.04495 0.05767 0.35972
O25 0.00186 0.00019 -0.00224
O26 -0.00126 -0.00205 -0.00484
O27 -0.00155 -0.00129 -0.00306
O28 -0.00038 0.00107 -0.00291
O29 0.00053 0.00154 0.00081
O30 0.00766 -0.00390 -0.00565
K1 -0.00528 -0.00944 -0.00444
Zn1 -0.00605 0.00012 -0.00639
Zn2 0.00035 -0.00049 0.00229
Zn3 -0.01826 -0.00755 0.03558
Zn4 0.01166 0.00326 0.00581
Zn5 -0.00146 -0.00019 0.00786
Zn6 -0.00090 0.00167 0.00715
Cs1 -0.00452 0.01247 0.00574
Cs2 0.00786 0.00193 0.00658
Au1 0.00199 -0.00247 0.00091
Au2 0.00254 -0.00282 0.00311
Au3 -0.00011 0.00387 -0.00111

N6 moved by 0.00183 0.00280 -0.01462
H1 0.00113 0.00235 -0.00230
H2 -0.00062 -0.00159 -0.00132
H3 -0.00288 -0.00098 0.00622
H4 0.00145 0.00562 0.01280
H5 0.00133 -0.00042 -0.00184
H6 -0.00009 0.00188 -0.00584
H7 -0.00371 -0.00141 0.01227
H8 0.00334 0.00053 -0.00174
H9 0.00027 -0.00029 -0.00427
H10 -0.00055 0.00004 -0.00250
H11 -0.00152 -0.00007 -0.00040
H12 0.00422 -0.00003 0.00059
N1 0.00303 0.00489 -0.00728
N2 -0.01245 -0.01114 0.01480
N3 0.00386 0.00277 -0.01194
N4 0.00772 0.00328 -0.00100
N5 0.00079 -0.00681 -0.00106
N6 -0.26413 -0.16572 1.02173
O1 0.00489 0.00061 -0.00158
O2 0.00095 -0.00219 0.00452
O3 0.00126 -0.00289 0.00652
O4 -0.00298 -0.00777 -0.00598
O5 0.00777 0.00164 -0.01072
O6 0.00193 -0.00047 0.00894
O7 -0.00142 -0.00314 0.00546
O8 0.00354 0.00284 0.00729
O9 0.04293 0.05438 -0.18608
O10 -0.00379 0.00465 -0.00185
O11 -0.00094 -0.00209 0.00276
O12 0.00032 0.00178 -0.00313
O13 -0.00016 0.00138 -0.00543
O14 0.16725 0.18848 -0.41356
O15 -0.00302 -0.00617 0.00378
O16 0.01262 0.00409 -0.01094
O17 -0.00717 -0.00407 0.00474
O18 -0.00075 0.00128 0.00363
O19 0.00083 0.00045 0.00360
O20 0.00060 0.00700 -0.01039
O21 0.00058 0.00116 -0.00039
O22 -0.00542 -0.00147 0.00498
O23 -0.00156 -0.00054 0.00531
O24 0.04581 -0.07700 -0.39487
O25 -0.00087 -0.00104 0.00612
O26 -0.00021 0.00141 0.00051
O27 -0.00024 -0.00086 0.00383
O28 -0.00145 -0.00030 0.00659
O29 -0.00240 0.00057 -0.00286
O30 -0.00826 0.00286 0.00321
K1 0.00574 0.00776 0.00577
Zn1 0.00348 -0.00012 0.00909
Zn2 -0.00130 0.00077 -0.00372
Zn3 0.01814 0.00787 -0.03379
Zn4 -0.00921 -0.00398 -0.00605
Zn5 -0.00115 -0.00060 -0.00624
Zn6 -0.00074 0.00244 -0.00398
Cs1 0.00121 -0.01059 -0.00587
Cs2 -0.00763 -0.00290 -0.00676
Au1 -0.00238 0.00477 -0.00207
Au2 0.00110 0.00056 -0.00498
Au3 0.00082 -0.00349 -0.00234

O1 moved by 0.01500 0.00000 0.00002
H1 0.00101 0.00073 0.00066
H2 0.00035 -0.00050 0.00073
H3 0.04007 0.01674 -0.09597
H4 -0.00006 -0.00052 -0.00079
H5 0.00116 -0.00049 0.00093
H6 -0.00020 -0.00143 0.00104
H7 -0.00023 -0.00052 -0.00037
H8 0.00027 0.00041 0.00085
H9 0.00049 -0.00029 -0.00065
H10 0.00030 0.00006 -0.00025
H11 -0.00342 0.00955 -0.00325
H12 -0.00156 -0.00142 -0.00044
N1 -0.00096 0.00119 -0.00067
N2 -0.00094 -0.00277 0.00073
N3 0.00291 0.00455 -0.00199
N4 -0.00038 -0.00050 0.00169
N5 -0.00793 -0.01097 -0.00028
N6 0.00075 0.00002 -0.00651
O1 -0.18788 -0.03622 0.15415
O2 0.00151 -0.00135 -0.00177
O3 -0.00065 -0.00042 0.00128
O4 0.00206 0.00242 0.00052
O5 -0.00008 -0.00091 0.00039
O6 -0.01078 0.00091 -0.00327
O7 0.00035 0.00077 0.00078
O8 0.00230 0.00057 0.00192
O9 -0.00012 -0.00112 -0.00014
O10 -0.00179 0.00488 0.00053
O11 -0.00013 -0.00046 0.00030
O12 -0.00169 0.00245 0.00259
O13 0.00284 0.00577 -0.02001
O14 -0.00098 -0.00007 -0.00057
O15 -0.00056 -0.00244 0.00065
O16 0.00329 0.00126 -0.00395
O17 -0.00733 -0.00440 0.00125
O18 0.00092 0.00069 0.00121
O19 0.00252 0.00066 -0.00233
O20 0.00058 -0.00020 -0.00061
O21 0.00624 0.00046 -0.00002
O22 -0.00092 -0.00008 0.00009
O23 0.00072 -0.00002 -0.00063
O24 -0.00098 0.00039 0.00531
O25 0.00140 0.00031 0.00103
O26 0.00569 -0.01103 0.00441
O27 -0.00080 -0.00200 0.00039
O28 -0.00020 0.00046 0.00210
O29 0.00640 0.01506 -0.00033
O30 -0.00997 0.00574 -0.00141
K1 -0.00046 0.00042 0.00149
Zn1 -0.00298 -0.00379 -0.00016
Zn2 0.00084 -0.00263 -0.00360
Zn3 -0.00115 -0.00034 0.00066
Zn4 0.00188 0.00488 -0.00008
Zn5 -0.00196 -0.00060 0.00259
Zn6 0.00052 0.00178 -0.00212
Cs1 -0.00098 0.00084 0.00033
Cs2 -0.00033 -0.00088 0.00030
Au1 0.07691 -0.08383 -0.02946
Au2 0.00514 -0.00022 -0.00271
Au3 0.07890 0.08842 -0.00659

O1 moved by -0.01500 0.00000 -0.00002
H1 0.00088 0.00061 0.00040
H2 -0.00018 -0.00057 0.00034
H3 -0.03951 -0.01674 0.09109
H4 0.00071 -0.00036 0.00075
H5 0.00008 -0.00030 -0.00034
H6 -0.00064 0.00273 -0.00168
H7 -0.00166 -0.00043 0.00124
H8 0.00220 0.00072 0.00009
H9 0.00036 -0.00050 -0.00121
H10 -0.00015 -0.00057 -0.00058
H11 0.00203 -0.00790 0.00253
H12 0.00545 0.00063 -0.00032
N1 -0.00002 0.00077 -0.00169
N2 -0.00373 -0.00165 0.00238
N3 0.00215 0.00342 -0.00374
N4 0.00010 0.00119 0.00156
N5 0.00680 0.01135 -0.00440
N6 -0.00017 0.00093 -0.00115
O1 0.18622 0.03543 -0.14236
O2 0.00102 -0.00221 0.00049
O3 0.00260 -0.00315 0.00171
O4 -0.00369 0.00274 -0.00246
O5 0.00113 0.00057 -0.00091
O6 0.00927 -0.00004 0.00490
O7 0.00008 -0.00053 0.00234
O8 0.00296 0.00141 0.00345
O9 -0.00066 -0.00131 -0.00144
O10 -0.00010 -0.00398 0.00067
O11 -0.00043 -0.00013 0.00071
O12 -0.00166 0.00107 0.00036
O13 -0.00530 -0.00699 0.01732
O14 0.00060 0.00062 -0.00270
O15 -0.00089 -0.00251 0.00112
O16 0.00440 0.00146 -0.00428
O17 -0.00619 -0.00380 0.00173
O18 0.00140 0.00017 0.00170
O19 0.00290 0.00110 -0.00123
O20 0.00043 -0.00095 -0.00137
O21 -0.00009 -0.00110 0.00093
O22 -0.00132 -0.00044 0.00051
O23 0.00012 0.00007 0.00035
O24 -0.00095 -0.00014 0.00121
O25 -0.00038 -0.00114 0.00284
O26 -0.00740 0.01066 -0.00900
O27 -0.00101 -0.00013 0.00040
O28 -0.00164 0.00032 0.00158
O29 -0.00842 -0.01324 -0.00162
O30 0.00924 -0.00630 -0.00094
K1 0.00106 -0.00193 -0.00016
Zn1 0.00040 0.00379 0.00280
Zn2 -0.00178 0.00292 0.00215
Zn3 0.00074 0.00075 0.00158
Zn4 0.00061 -0.00568 -0.00024
Zn5 -0.00068 -0.00018 -0.00097
Zn6 -0.00216 0.00235 0.00530
Cs1 -0.00231 0.00092 -0.00039
Cs2 0.00044 -0.00014 -0.00046
Au1 -0.07534 0.08300 0.02609
Au2 -0.00143 -0.00206 0.00086
Au3 -0.07659 -0.08458 0.00211

O1 moved by -0.00568 0.01388 0.00000
H1 0.00089 0.00041 0.00066
H2 0.00030 -0.00005 0.00069
H3 -0.00387 0.05674 -0.05195
H4 0.00092 -0.00030 0.00065
H5 0.00057 -0.00027 -0.00043
H6 -0.00227 0.00457 -0.00300
H7 -0.00111 -0.00111 0.00171
H8 0.00126 0.00057 0.00062
H9 0.00053 -0.00040 -0.00126
H10 0.00042 0.00008 -0.00033
H11 0.00290 -0.00474 0.00165
H12 0.00266 0.00155 -0.00055
N1 -0.00021 0.00073 -0.00160
N2 -0.00141 -0.00245 0.00065
N3 0.00228 0.00430 -0.00224
N4 0.00112 0.00210 0.00133
N5 0.00035 0.00219 -0.00062
N6 -0.00058 -0.00013 -0.00333
O1 0.03369 -0.30605 0.01666
O2 0.00165 -0.00228 -0.00161
O3 0.00262 -0.00397 0.00270
O4 -0.00228 0.00126 -0.00123
O5 0.00169 0.00244 -0.00095
O6 -0.00153 -0.00617 0.01078
O7 -0.00016 -0.00130 0.00309
O8 0.00267 0.00062 0.00231
O9 -0.00017 -0.00034 -0.00080
O10 -0.00057 -0.00171 -0.00010
O11 -0.00038 -0.00004 0.00055
O12 -0.00161 0.00233 0.00239
O13 -0.00070 -0.00675 -0.00027
O14 0.00041 0.00054 -0.00200
O15 -0.00072 -0.00240 0.00109
O16 0.00343 0.00124 -0.00384
O17 -0.00654 -0.00398 0.00128
O18 0.00109 -0.00019 0.00169
O19 0.00270 0.00122 -0.00254
O20 0.00061 -0.00040 -0.00045
O21 0.00274 -0.00033 0.00054
O22 -0.00215 -0.00065 0.00028
O23 0.00031 0.00013 0.00024
O24 -0.00245 0.00146 0.00276
O25 0.00017 0.00101 0.00142
O26 -0.00954 0.00889 -0.00895
O27 0.00077 0.00151 0.00072
O28 -0.00099 0.00038 0.00110
O29 0.00715 0.00662 -0.00204
O30 0.01447 0.00254 -0.00523
K1 0.00078 -0.00119 -0.00012
Zn1 -0.00423 -0.00362 -0.00084
Zn2 -0.00223 0.00060 -0.00156
Zn3 0.00531 -0.00420 0.00235
Zn4 -0.00012 -0.00890 -0.00051
Zn5 -0.00279 -0.00127 0.00453
Zn6 -0.00227 0.00391 0.00540
Cs1 -0.00170 0.00123 0.00014
Cs2 0.00013 -0.00056 -0.00030
Au1 -0.08868 0.14747 0.03029
Au2 0.00017 -0.00245 -0.00007
Au3 0.04446 0.10956 -0.00158

O1 moved by 0.00568 -0.01388 0.00000
H1 0.00100 0.00093 0.00040
H2 -0.00011 -0.00102 0.00039
H3 0.00225 -0.05586 0.04578
H4 -0.00028 -0.00059 -0.00071
H5 0.00067 -0.00051 0.00103
H6 0.00152 -0.00339 0.00237
H7 -0.00076 0.00017 -0.00087
H8 0.00121 0.00056 0.00033
H9 0.00032 -0.00040 -0.00060
H10 -0.00028 -0.00059 -0.00050
H11 -0.00419 0.00632 -0.00236
H12 0.00115 -0.00235 -0.00021
N1 -0.00077 0.00123 -0.00075
N2 -0.00327 -0.00197 0.00246
N3 0.00280 0.00367 -0.00349
N4 -0.00139 -0.00144 0.00191
N5 -0.00153 -0.00192 -0.00402
N6 0.00117 0.00106 -0.00438
O1 -0.04171 0.31185 -0.00051
O2 0.00087 -0.00124 0.00028
O3 -0.00066 0.00039 0.00031
O4 0.00076 0.00382 -0.00065
O5 -0.00069 -0.00280 0.00047
O6 0.00056 0.00711 -0.00965
O7 0.00058 0.00157 0.00001
O8 0.00259 0.00135 0.00307
O9 -0.00061 -0.00209 -0.00076
O10 -0.00133 0.00266 0.00130
O11 -0.00018 -0.00054 0.00046
O12 -0.00174 0.00119 0.00055
O13 -0.00175 0.00559 -0.00261
O14 -0.00080 0.00001 -0.00126
O15 -0.00072 -0.00255 0.00068
O16 0.00426 0.00149 -0.00440
O17 -0.00698 -0.00422 0.00171
O18 0.00122 0.00107 0.00123
O19 0.00272 0.00053 -0.00101
O20 0.00040 -0.00074 -0.00152
O21 0.00342 -0.00030 0.00036
O22 -0.00008 0.00013 0.00032
O23 0.00053 -0.00008 -0.00053
O24 0.00054 -0.00120 0.00380
O25 0.00087 -0.00184 0.00246
O26 0.00773 -0.00925 0.00430
O27 -0.00261 -0.00364 0.00005
O28 -0.00085 0.00039 0.00257
O29 -0.00906 -0.00449 0.00004
O30 -0.01464 -0.00327 0.00275
K1 -0.00019 -0.00031 0.00146
Zn1 0.00169 0.00357 0.00348
Zn2 0.00125 -0.00036 0.00002
Zn3 -0.00582 0.00461 -0.00013
Zn4 0.00263 0.00820 0.00018
Zn5 0.00019 0.00050 -0.00294
Zn6 0.00060 0.00023 -0.00221
Cs1 -0.00158 0.00053 -0.00020
Cs2 -0.00002 -0.00046 0.00015
Au1 0.09595 -0.15552 -0.03620
Au2 0.00347 0.00016 -0.00176
Au3 -0.04042 -0.10595 -0.00243

O1 moved by -0.00183 -0.00280 0.01462
H1 0.00108 0.00129 -0.00062
H2 -0.00016 -0.00068 0.00005
H3 -0.08722 -0.11297 0.57889
H4 0.00035 -0.00048 0.00141
H5 0.00145 -0.00035 -0.00066
H6 0.00121 -0.00140 -0.00268
H7 -0.00155 0.00013 0.00150
H8 0.00193 0.00059 -0.00020
H9 0.00039 -0.00050 -0.00192
H10 -0.00009 -0.00033 -0.00085
H11 0.00088 -0.00115 0.00570
H12 0.00373 0.00014 0.00046
N1 0.00099 0.00097 -0.00304
N2 -0.00374 -0.00292 0.00237
N3 0.00251 0.00294 -0.00676
N4 0.00084 0.00079 0.00120
N5 0.01828 0.03358 -0.00487
N6 -0.00001 0.00204 -0.00014
O1 0.18384 0.14467 -0.70696
O2 0.00117 -0.00245 0.00111
O3 0.00241 -0.00203 0.00570
O4 -0.00256 0.00354 -0.00349
O5 0.00087 -0.00058 -0.00284
O6 -0.00288 0.00816 -0.01069
O7 -0.00004 -0.00032 0.00235
O8 0.00318 0.00185 0.00491
O9 -0.00072 -0.00208 -0.00198
O10 0.00064 -0.01033 0.00186
O11 -0.00068 -0.00020 0.00149
O12 -0.00145 0.00158 0.00069
O13 -0.02598 -0.02041 0.05257
O14 0.00063 0.00052 -0.00303
O15 -0.00121 -0.00300 0.00183
O16 0.00488 0.00200 -0.00439
O17 -0.00654 -0.00381 0.00254
O18 0.00073 0.00045 0.00233
O19 0.00194 0.00072 0.00069
O20 0.00034 -0.00036 -0.00199
O21 -0.00813 -0.00460 0.00090
O22 -0.00178 -0.00048 0.00090
O23 -0.00043 0.00015 0.00164
O24 -0.00052 -0.00070 0.00030
O25 0.00024 -0.00013 0.00223
O26 0.00255 -0.00303 -0.00385
O27 -0.00010 -0.00042 0.00100
O28 -0.00106 -0.00010 0.00337
O29 -0.00517 -0.00634 -0.00523
O30 -0.00470 -0.00884 -0.01684
K1 0.00165 -0.00296 0.00046
Zn1 0.00049 0.00232 0.00571
Zn2 -0.00170 -0.00031 0.00195
Zn3 0.00016 0.00160 0.00275
Zn4 0.00003 -0.00046 0.00216
Zn5 -0.00123 0.00025 -0.00129
Zn6 -0.00127 0.00419 -0.00048
Cs1 -0.00335 0.00104 -0.00227
Cs2 0.00066 0.00019 -0.00202
Au1 -0.03715 0.03801 0.05386
Au2 -0.00029 -0.00221 -0.00004
Au3 -0.03841 -0.05678 0.04224

O1 moved by 0.00183 0.00280 -0.01462
H1 0.00081 0.00005 0.00167
H2 0.00034 -0.00040 0.00102
H3 0.07182 0.10014 -0.51453
H4 0.00029 -0.00040 -0.00145
H5 -0.00022 -0.00044 0.00125
H6 -0.00204 0.00275 0.00203
H7 -0.00034 -0.00105 -0.00063
H8 0.00054 0.00054 0.00114
H9 0.00045 -0.00030 0.00005
H10 0.00024 -0.00018 0.00002
H11 -0.00235 0.00285 -0.00652
H12 0.00017 -0.00093 -0.00121
N1 -0.00196 0.00099 0.00067
N2 -0.00096 -0.00153 0.00076
N3 0.00257 0.00502 0.00098
N4 -0.00110 -0.00009 0.00205
N5 -0.01929 -0.03312 0.00017
N6 0.00058 -0.00105 -0.00747
O1 -0.16668 -0.13229 0.64425
O2 0.00136 -0.00110 -0.00239
O3 -0.00047 -0.00160 -0.00275
O4 0.00092 0.00160 0.00153
O5 0.00019 0.00022 0.00230
O6 0.00162 -0.00727 0.01244
O7 0.00047 0.00055 0.00078
O8 0.00209 0.00013 0.00048
O9 -0.00005 -0.00038 0.00040
O10 -0.00253 0.01117 -0.00065
O11 0.00012 -0.00039 -0.00046
O12 -0.00189 0.00195 0.00225
O13 0.02326 0.01918 -0.05460
O14 -0.00101 0.00003 -0.00025
O15 -0.00024 -0.00196 -0.00005
O16 0.00282 0.00074 -0.00385
O17 -0.00698 -0.00440 0.00046
O18 0.00159 0.00041 0.00059
O19 0.00347 0.00103 -0.00421
O20 0.00067 -0.00077 -0.00001
O21 0.01417 0.00396 -0.00001
O22 -0.00048 -0.00005 -0.00029
O23 0.00127 -0.00010 -0.00191
O24 -0.00141 0.00095 0.00618
O25 0.00078 -0.00073 0.00165
O26 -0.00400 0.00240 -0.00043
O27 -0.00170 -0.00173 -0.00022
O28 -0.00078 0.00087 0.00033
O29 0.00325 0.00833 0.00313
O30 0.00416 0.00807 0.01458
K1 -0.00104 0.00144 0.00086
Zn1 -0.00302 -0.00228 -0.00302
Zn2 0.00072 0.00061 -0.00339
Zn3 -0.00057 -0.00117 -0.00049
Zn4 0.00241 -0.00026 -0.00244
Zn5 -0.00140 -0.00103 0.00288
Zn6 -0.00034 -0.00011 0.00364
Cs1 0.00005 0.00072 0.00217
Cs2 -0.00054 -0.00120 0.00185
Au1 0.03677 -0.03552 -0.05442
Au2 0.00394 -0.00009 -0.00179
Au3 0.03943 0.05716 -0.04514

O2 moved by 0.01500 0.00000 0.00002
H1 0.00423 -0.00729 0.00663
H2 0.26878 0.19654 0.20488
H3 -0.00143 -0.00058 0.00048
H4 0.00164 -0.00281 -0.00019
H5 -0.00117 -0.00110 0.00109
H6 -0.00083 0.00041 0.00093
H7 -0.00102 -0.00051 0.00049
H8 -0.02385 -0.00261 0.01846
H9 0.00028 -0.00167 -0.00065
H10 0.00030 0.00025 0.00012
H11 -0.00140 0.00131 -0.00064
H12 0.00177 -0.00001 -0.00052
N1 0.00034 -0.00313 -0.00129
N2 -0.00225 -0.00260 0.00198
N3 -0.00785 -0.00332 -0.00549
N4 0.01520 -0.00692 0.00086
N5 -0.00127 -0.00003 -0.00232
N6 0.00079 0.00156 -0.00323
O1 0.00256 0.00087 0.00149
O2 -0.34884 -0.16842 -0.23183
O3 0.00325 -0.00244 0.00154
O4 -0.01228 -0.00031 0.00434
O5 0.00021 0.00009 0.00009
O6 -0.00003 0.00071 0.00006
O7 -0.00172 0.00451 0.00059
O8 0.00579 0.00514 0.00532
O9 -0.00101 -0.00206 -0.00031
O10 -0.00081 0.00048 0.00061
O11 -0.00080 0.00406 -0.00223
O12 -0.00194 0.00182 0.00125
O13 -0.00099 -0.00032 -0.00130
O14 -0.00038 -0.00001 -0.00162
O15 -0.00026 -0.00022 0.00019
O16 0.00378 0.00139 -0.00434
O17 0.00609 -0.00658 0.00990
O18 -0.00106 0.01669 0.00905
O19 0.00840 0.00081 -0.00134
O20 0.00040 -0.00035 -0.00165
O21 0.00351 -0.00030 0.00036
O22 -0.00699 -0.00162 0.00040
O23 -0.00009 0.00093 -0.00035
O24 -0.00086 -0.00059 0.00295
O25 -0.00056 -0.00148 0.00100
O26 0.00164 -0.00002 -0.00029
O27 0.00118 0.00659 0.00288
O28 0.04922 0.00485 -0.02733
O29 -0.00139 0.00046 -0.00063
O30 -0.00098 -0.00292 -0.00565
K1 -0.00012 -0.00077 0.00065
Zn1 0.00033 0.00052 0.00213
Zn2 0.00061 -0.00048 -0.00149
Zn3 -0.00124 0.00285 0.00182
Zn4 -0.00018 -0.00185 -0.00195
Zn5 0.01658 -0.01581 0.00081
Zn6 -0.01139 0.00309 -0.00348
Cs1 -0.00015 0.00080 -0.00021
Cs2 -0.00027 0.00048 0.00084
Au1 0.00055 0.00124 -0.00064
Au2 0.03550 -0.01907 0.02205
Au3 0.00239 -0.00024 -0.00530

O2 moved by -0.01500 0.00000 -0.00002
H1 -0.00221 0.00852 -0.00554
H2 -0.27485 -0.21375 -0.22064
H3 -0.00116 -0.00047 -0.00011
H4 -0.00100 0.00191 0.00017
H5 0.00238 0.00031 -0.00049
H6 0.00001 0.00090 -0.00158
H7 -0.00086 -0.00042 0.00038
H8 0.02643 0.00360 -0.01727
H9 0.00056 0.00087 -0.00123
H10 -0.00015 -0.00076 -0.00095
H11 -0.00001 0.00038 -0.00027
H12 0.00211 -0.00080 -0.00023
N1 -0.00127 0.00502 -0.00111
N2 -0.00244 -0.00184 0.00115
N3 0.01287 0.01131 -0.00015
N4 -0.01529 0.00753 0.00236
N5 0.00027 0.00067 -0.00236
N6 -0.00021 -0.00058 -0.00439
O1 0.00207 -0.00017 0.00143
O2 0.35586 0.18015 0.24889
O3 -0.00126 -0.00117 0.00151
O4 0.01065 0.00519 -0.00610
O5 0.00082 -0.00045 -0.00062
O6 -0.00136 0.00059 0.00163
O7 0.00211 -0.00423 0.00254
O8 -0.00049 -0.00319 0.00004
O9 0.00023 -0.00038 -0.00127
O10 -0.00109 0.00037 0.00061
O11 0.00022 -0.00457 0.00322
O12 -0.00140 0.00172 0.00170
O13 -0.00172 -0.00107 -0.00103
O14 0.00000 0.00056 -0.00167
O15 -0.00119 -0.00470 0.00158
O16 0.00392 0.00135 -0.00392
O17 -0.01966 -0.00149 -0.00700
O18 0.00342 -0.01568 -0.00608
O19 -0.00307 0.00102 -0.00227
O20 0.00062 -0.00077 -0.00035
O21 0.00257 -0.00039 0.00055
O22 0.00470 0.00109 0.00023
O23 0.00091 -0.00087 0.00010
O24 -0.00106 0.00083 0.00354
O25 0.00155 0.00069 0.00290
O26 -0.00309 -0.00061 -0.00397
O27 -0.00306 -0.00865 -0.00208
O28 -0.04944 -0.00397 0.02988
O29 -0.00049 0.00165 -0.00139
O30 0.00043 0.00179 0.00313
K1 0.00071 -0.00075 0.00070
Zn1 -0.00285 -0.00052 0.00057
Zn2 -0.00157 0.00078 0.00000
Zn3 0.00081 -0.00244 0.00043
Zn4 0.00262 0.00111 0.00165
Zn5 -0.01893 0.01534 0.00066
Zn6 0.00970 0.00108 0.00650
Cs1 -0.00315 0.00097 0.00014
Cs2 0.00039 -0.00148 -0.00100
Au1 -0.00091 0.00104 -0.00054
Au2 -0.03214 0.01728 -0.02441
Au3 -0.00164 0.00056 0.00183

O2 moved by -0.00568 0.01388 0.00000
H1 -0.00153 0.00383 -0.00155
H2 0.08828 0.12763 0.08702
H3 -0.00113 -0.00059 0.00073
H4 -0.00402 0.00254 0.00098
H5 -0.00063 -0.00014 0.00067
H6 -0.00052 -0.00039 0.00049
H7 -0.00100 -0.00074 0.00067
H8 0.01128 0.01692 -0.00439
H9 -0.00081 -0.00115 0.00058
H10 0.00090 -0.00211 -0.00056
H11 -0.00066 0.00059 -0.00060
H12 0.00424 -0.00123 -0.00020
N1 -0.00317 0.00160 0.00152
N2 -0.00292 -0.00153 0.00200
N3 0.01972 0.01665 -0.00493
N4 -0.00067 -0.00898 0.00260
N5 -0.00009 0.00029 -0.00220
N6 -0.00060 -0.00137 -0.00401
O1 0.00261 -0.00021 0.00080
O2 -0.02484 -0.32571 -0.05098
O3 0.00110 -0.00172 0.00150
O4 0.00585 -0.00535 -0.01413
O5 0.00112 0.00013 -0.00002
O6 -0.00001 0.00264 0.00092
O7 0.00101 0.00499 -0.00076
O8 -0.00200 -0.00588 -0.00081
O9 0.00055 0.00027 -0.00202
O10 -0.00109 0.00057 0.00053
O11 0.00024 -0.00203 0.00112
O12 -0.00116 0.00136 0.00126
O13 -0.00148 -0.00084 -0.00154
O14 0.00039 0.00093 -0.00195
O15 0.00008 -0.00195 -0.00016
O16 0.00400 0.00127 -0.00446
O17 -0.03073 -0.00115 -0.01259
O18 0.00657 0.00907 0.00778
O19 -0.00344 -0.00015 0.00089
O20 0.00060 -0.00086 -0.00030
O21 0.00278 -0.00037 0.00018
O22 0.00056 0.00371 0.00307
O23 0.00225 0.00013 -0.00207
O24 -0.00120 0.00074 0.00349
O25 -0.00030 0.00119 0.00391
O26 -0.00234 -0.00185 -0.00151
O27 0.01054 0.00990 0.00634
O28 -0.01739 -0.00919 0.01187
O29 -0.00177 0.00310 -0.00075
O30 -0.00480 0.00361 0.01068
K1 0.00037 -0.00082 0.00119
Zn1 -0.00315 -0.00129 -0.00051
Zn2 0.00018 -0.00389 -0.00225
Zn3 0.00222 -0.00591 0.00012
Zn4 -0.00177 0.00074 -0.00273
Zn5 -0.03478 0.07635 0.01296
Zn6 0.00462 0.00404 0.00130
Cs1 -0.00266 0.00249 0.00074
Cs2 0.00072 -0.00091 -0.00043
Au1 0.00007 0.00212 -0.00065
Au2 -0.02262 0.08734 -0.04765
Au3 0.00235 0.00155 -0.00122

O2 moved by 0.00568 -0.01388 0.00000
H1 0.00343 -0.00242 0.00256
H2 -0.08903 -0.12324 -0.08429
H3 -0.00147 -0.00046 -0.00037
H4 0.00472 -0.00347 -0.00099
H5 0.00185 -0.00065 -0.00008
H6 -0.00029 0.00169 -0.00114
H7 -0.00089 -0.00020 0.00019
H8 -0.00834 -0.01585 0.00516
H9 0.00163 0.00034 -0.00244
H10 -0.00075 0.00158 -0.00027
H11 -0.00074 0.00108 -0.00031
H12 -0.00040 0.00043 -0.00055
N1 0.00217 0.00038 -0.00387
N2 -0.00176 -0.00289 0.00112
N3 -0.01450 -0.00850 -0.00087
N4 0.00066 0.00959 0.00060
N5 -0.00091 0.00036 -0.00248
N6 0.00117 0.00234 -0.00363
O1 0.00200 0.00090 0.00214
O2 0.03055 0.31139 0.04155
O3 0.00087 -0.00183 0.00152
O4 -0.00737 0.01034 0.01273
O5 -0.00007 -0.00050 -0.00050
O6 -0.00137 -0.00136 0.00077
O7 -0.00063 -0.00472 0.00390
O8 0.00722 0.00774 0.00614
O9 -0.00134 -0.00273 0.00046
O10 -0.00081 0.00028 0.00069
O11 -0.00080 0.00141 -0.00008
O12 -0.00219 0.00217 0.00169
O13 -0.00122 -0.00055 -0.00079
O14 -0.00077 -0.00039 -0.00133
O15 -0.00153 -0.00301 0.00193
O16 0.00369 0.00146 -0.00378
O17 0.01679 -0.00695 0.01520
O18 -0.00432 -0.00802 -0.00483
O19 0.00874 0.00189 -0.00439
O20 0.00041 -0.00028 -0.00168
O21 0.00330 -0.00031 0.00073
O22 -0.00290 -0.00434 -0.00252
O23 -0.00139 -0.00008 0.00177
O24 -0.00073 -0.00048 0.00302
O25 0.00135 -0.00212 0.00001
O26 0.00087 0.00120 -0.00280
O27 -0.01213 -0.01182 -0.00545
O28 0.01526 0.01006 -0.00810
O29 -0.00009 -0.00099 -0.00127
O30 0.00409 -0.00457 -0.01286
K1 0.00022 -0.00070 0.00015
Zn1 0.00060 0.00128 0.00316
Zn2 -0.00113 0.00413 0.00080
Zn3 -0.00263 0.00634 0.00215
Zn4 0.00416 -0.00143 0.00242
Zn5 0.02941 -0.06896 -0.00933
Zn6 -0.00616 0.00009 0.00186
Cs1 -0.00064 -0.00071 -0.00082
Cs2 -0.00059 -0.00012 0.00025
Au1 -0.00043 0.00015 -0.00055
Au2 0.02661 -0.09279 0.04999
Au3 -0.00154 -0.00118 -0.00232

O2 moved by -0.00183 -0.00280 0.01462
H1 0.00005 0.00551 -0.00421
H2 0.14016 0.11060 0.15522
H3 -0.00123 -0.00032 -0.00215
H4 0.00225 -0.00111 -0.00306
H5 -0.00062 -0.00031 0.00150
H6 -0.00044 0.00045 0.00299
H7 -0.00083 -0.00036 -0.00020
H8 0.02870 0.00236 0.00540
H9 0.00080 0.00074 0.00102
H10 0.00063 -0.00006 0.00102
H11 0.00044 0.00098 -0.00046
H12 -0.00040 -0.00009 -0.00081
N1 -0.00060 0.00449 -0.00293
N2 -0.00026 -0.00083 -0.00199
N3 -0.00867 -0.00387 0.00362
N4 0.00393 -0.00584 0.00148
N5 -0.00026 0.00163 -0.00285
N6 0.00118 0.00036 -0.00904
O1 0.00109 -0.00108 0.00293
O2 -0.15703 -0.04172 -0.30194
O3 0.00122 0.00050 -0.00186
O4 -0.00142 0.00236 -0.00228
O5 0.00067 -0.00061 0.00052
O6 -0.00093 -0.00092 -0.00207
O7 0.00013 0.00459 -0.00071
O8 0.00418 0.00373 0.00302
O9 -0.00088 -0.00120 0.00169
O10 -0.00053 -0.00005 0.00161
O11 0.00013 -0.00349 0.00274
O12 -0.00247 0.00217 0.00304
O13 -0.00161 -0.00140 0.00056
O14 -0.00136 -0.00063 0.00103
O15 -0.00097 -0.00440 0.00267
O16 0.00262 0.00036 -0.00165
O17 0.00969 -0.00818 0.00617
O18 0.00370 0.01018 0.00277
O19 0.00378 0.00222 -0.00736
O20 0.00034 -0.00173 0.00101
O21 0.00281 -0.00053 0.00124
O22 -0.00229 0.00229 0.00050
O23 -0.00034 -0.00128 0.00011
O24 -0.00202 0.00107 0.00684
O25 0.00167 -0.00267 -0.00243
O26 0.00066 0.00070 -0.00565
O27 -0.00090 -0.00101 -0.00395
O28 -0.03814 -0.00065 0.01060
O29 0.00080 0.00080 -0.00122
O30 -0.00104 0.00393 0.00211
K1 0.00065 -0.00058 -0.00127
Zn1 -0.00265 -0.00005 -0.00150
Zn2 -0.00066 0.00010 0.00343
Zn3 0.00124 0.00214 0.00440
Zn4 0.00193 -0.00027 0.00168
Zn5 -0.00493 0.01304 0.01378
Zn6 0.00261 -0.00095 0.01176
Cs1 -0.00208 0.00048 -0.00529
Cs2 0.00027 -0.00152 -0.00208
Au1 -0.00166 0.00053 0.00029
Au2 0.02456 -0.09255 0.10714
Au3 -0.00578 0.00194 0.00307

O2 moved by 0.00183 0.00280 -0.01462
H1 0.00181 -0.00415 0.00526
H2 -0.14304 -0.11547 -0.14955
H3 -0.00137 -0.00073 0.00252
H4 -0.00159 0.00022 0.00297
H5 0.00184 -0.00048 -0.00091
H6 -0.00037 0.00086 -0.00364
H7 -0.00106 -0.00058 0.00106
H8 -0.02590 -0.00140 -0.00511
H9 0.00006 -0.00152 -0.00290
H10 -0.00048 -0.00045 -0.00185
H11 -0.00185 0.00069 -0.00044
H12 0.00420 -0.00071 0.00005
N1 -0.00037 -0.00254 0.00056
N2 -0.00443 -0.00360 0.00511
N3 0.01373 0.01189 -0.00945
N4 -0.00398 0.00646 0.00174
N5 -0.00074 -0.00099 -0.00183
N6 -0.00060 0.00064 0.00141
O1 0.00351 0.00179 0.00000
O2 0.15940 0.04908 0.28945
O3 0.00076 -0.00407 0.00489
O4 0.00007 0.00225 0.00050
O5 0.00037 0.00024 -0.00106
O6 -0.00048 0.00218 0.00374
O7 0.00026 -0.00431 0.00384
O8 0.00109 -0.00177 0.00237
O9 0.00009 -0.00127 -0.00326
O10 -0.00137 0.00090 -0.00039
O11 -0.00069 0.00291 -0.00171
O12 -0.00087 0.00136 -0.00009
O13 -0.00110 0.00002 -0.00290
O14 0.00097 0.00117 -0.00430
O15 -0.00048 -0.00055 -0.00090
O16 0.00507 0.00237 -0.00660
O17 -0.02335 0.00009 -0.00312
O18 -0.00142 -0.00915 0.00028
O19 0.00164 -0.00047 0.00390
O20 0.00067 0.00060 -0.00300
O21 0.00326 -0.00015 -0.00032
O22 -0.00002 -0.00285 0.00013
O23 0.00119 0.00135 -0.00038
O24 0.00008 -0.00083 -0.00034
O25 -0.00066 0.00185 0.00629
O26 -0.00210 -0.00132 0.00135
O27 -0.00096 -0.00117 0.00466
O28 0.03679 0.00140 -0.00676
O29 -0.00262 0.00128 -0.00081
O30 0.00036 -0.00498 -0.00448
K1 -0.00006 -0.00094 0.00261
Zn1 0.00011 0.00007 0.00419
Zn2 -0.00031 0.00019 -0.00486
Zn3 -0.00164 -0.00165 -0.00207
Zn4 0.00051 -0.00044 -0.00195
Zn5 0.00262 -0.01434 -0.01231
Zn6 -0.00425 0.00506 -0.00864
Cs1 -0.00121 0.00130 0.00524
Cs2 -0.00015 0.00051 0.00190
Au1 0.00130 0.00174 -0.00149
Au2 -0.01890 0.08400 -0.10207
Au3 0.00652 -0.00157 -0.00654

O3 moved by 0.01500 0.00000 0.00002
H1 0.00319 0.00258 -0.00209
H2 -0.00163 -0.00282 -0.00097
H3 -0.00075 0.00016 -0.00048
H4 -0.00022 -0.00064 0.00002
H5 0.61192 -0.08360 -0.19941
H6 -0.00090 0.00147 -0.00190
H7 -0.00054 -0.00019 0.00017
H8 -0.00112 0.00010 0.00189
H9 0.00085 0.00057 -0.00106
H10 -0.00313 -0.00016 -0.00234
H11 0.00050 0.00053 0.00037
H12 0.00093 -0.00021 0.00051
N1 -0.00102 0.00327 -0.00090
N2 -0.00223 -0.00310 0.00183
N3 0.00019 0.00266 -0.00130
N4 -0.01252 0.01797 0.00148
N5 0.00070 0.00066 -0.00234
N6 0.00019 0.00026 -0.00417
O1 0.00066 0.00147 0.00297
O2 0.00352 -0.00072 0.00006
O3 -0.68885 0.10101 0.25002
O4 0.00064 0.00239 -0.00138
O5 0.00004 -0.00085 -0.00069
O6 0.00084 -0.00129 0.00182
O7 0.00116 -0.00462 0.00226
O8 0.00293 0.00217 0.00302
O9 0.00001 -0.00125 -0.00078
O10 -0.00130 0.00034 0.00040
O11 -0.00011 -0.00211 0.00166
O12 -0.00179 0.00207 0.00146
O13 -0.00192 -0.00102 -0.00082
O14 -0.00022 0.00035 -0.00173
O15 -0.00127 -0.00361 0.00095
O16 0.00403 0.00179 -0.00436
O17 -0.00514 -0.00350 0.00187
O18 0.02434 -0.00761 -0.00657
O19 0.00468 0.00456 -0.00365
O20 0.00054 0.00019 -0.00107
O21 0.00231 -0.00046 0.00052
O22 0.00952 -0.00302 0.00000
O23 0.00016 -0.00104 -0.00066
O24 -0.00055 -0.00005 0.00345
O25 0.01170 0.00992 0.00006
O26 0.00070 -0.00787 -0.00813
O27 -0.00247 -0.00219 0.00024
O28 0.00436 -0.00709 0.00753
O29 -0.00150 0.00458 -0.00429
O30 0.00008 0.00108 -0.00214
K1 0.00042 -0.00066 0.00107
Zn1 -0.00118 -0.00140 0.00188
Zn2 0.02098 0.01788 -0.03146
Zn3 -0.00338 -0.00032 0.00362
Zn4 0.00145 0.00332 0.00000
Zn5 -0.00064 -0.00391 0.00038
Zn6 0.01794 -0.03529 -0.00670
Cs1 -0.00221 0.00021 0.00048
Cs2 0.00139 -0.00087 0.00053
Au1 0.00241 -0.00006 0.00184
Au2 0.00155 -0.00108 -0.00142
Au3 -0.00031 -0.00096 -0.00153

O3 moved by -0.01500 0.00000 -0.00002
H1 -0.00131 -0.00123 0.00313
H2 0.00181 0.00175 0.00206
H3 -0.00185 -0.00120 0.00082
H4 0.00086 -0.00025 -0.00007
H5 -0.55412 0.07261 0.17434
H6 0.00007 -0.00015 0.00124
H7 -0.00134 -0.00074 0.00068
H8 0.00357 0.00101 -0.00093
H9 0.00000 -0.00135 -0.00081
H10 0.00329 -0.00032 0.00151
H11 -0.00190 0.00115 -0.00125
H12 0.00292 -0.00059 -0.00127
N1 0.00004 -0.00128 -0.00146
N2 -0.00245 -0.00133 0.00128
N3 0.00487 0.00527 -0.00451
N4 0.01224 -0.01749 0.00180
N5 -0.00168 -0.00001 -0.00235
N6 0.00039 0.00070 -0.00348
O1 0.00392 -0.00075 -0.00002
O2 -0.00099 -0.00282 -0.00137
O3 0.63291 -0.09391 -0.22110
O4 -0.00224 0.00272 -0.00054
O5 0.00099 0.00047 0.00016
O6 -0.00221 0.00253 -0.00013
O7 -0.00071 0.00488 0.00086
O8 0.00234 -0.00018 0.00239
O9 -0.00078 -0.00120 -0.00079
O10 -0.00060 0.00051 0.00082
O11 -0.00045 0.00152 -0.00063
O12 -0.00156 0.00146 0.00149
O13 -0.00079 -0.00037 -0.00150
O14 -0.00017 0.00020 -0.00155
O15 -0.00018 -0.00135 0.00083
O16 0.00366 0.00094 -0.00388
O17 -0.00839 -0.00471 0.00114
O18 -0.02206 0.00857 0.00943
O19 0.00067 -0.00283 0.00015
O20 0.00047 -0.00132 -0.00091
O21 0.00376 -0.00022 0.00039
O22 -0.01178 0.00255 0.00061
O23 0.00067 0.00108 0.00038
O24 -0.00137 0.00030 0.00307
O25 -0.01075 -0.01087 0.00385
O26 -0.00209 0.00717 0.00381
O27 0.00064 0.00008 0.00055
O28 -0.00618 0.00792 -0.00389
O29 -0.00033 -0.00244 0.00229
O30 -0.00071 -0.00214 -0.00024
K1 0.00018 -0.00085 0.00028
Zn1 -0.00136 0.00138 0.00080
Zn2 -0.02130 -0.01783 0.03002
Zn3 0.00295 0.00073 -0.00136
Zn4 0.00100 -0.00397 -0.00027
Zn5 -0.00199 0.00312 0.00121
Zn6 -0.01873 0.03920 0.00970
Cs1 -0.00108 0.00155 -0.00056
Cs2 -0.00125 -0.00015 -0.00071
Au1 -0.00280 0.00234 -0.00311
Au2 0.00212 -0.00121 -0.00044
Au3 0.00105 0.00132 -0.00196

O3 moved by -0.00568 0.01388 0.00000
H1 -0.00169 -0.00308 0.00489
H2 0.00022 0.00115 0.00122
H3 -0.00143 -0.00105 0.00081
H4 0.00084 -0.00049 0.00039
H5 -0.29222 0.07868 0.08484
H6 0.00028 -0.00015 -0.00045
H7 -0.00129 -0.00060 0.00084
H8 0.00484 0.00158 -0.00306
H9 0.00129 -0.00397 -0.00287
H10 0.00030 0.00021 -0.00055
H11 -0.00182 0.00183 -0.00248
H12 0.00201 0.00011 -0.00035
N1 0.00526 -0.00257 -0.00627
N2 -0.00248 -0.00239 0.00163
N3 -0.00538 0.00192 0.00684
N4 0.00576 -0.00360 0.00074
N5 -0.00103 0.00059 -0.00208
N6 0.00004 0.00045 -0.00270
O1 0.00419 -0.00172 0.00053
O2 -0.00020 -0.00237 0.00114
O3 0.33855 -0.30249 -0.06312
O4 -0.00184 0.00185 -0.00100
O5 0.00006 0.00122 -0.00006
O6 -0.00185 0.00318 0.00069
O7 -0.00108 0.00056 0.00215
O8 0.00384 0.00235 0.00034
O9 -0.00044 -0.00107 -0.00110
O10 -0.00078 0.00024 0.00042
O11 -0.00270 0.00457 -0.00022
O12 -0.00150 0.00182 0.00152
O13 -0.00120 -0.00076 -0.00153
O14 0.00010 0.00041 -0.00211
O15 -0.00127 -0.00187 0.00197
O16 0.00397 0.00139 -0.00426
O17 -0.00041 -0.00224 -0.00002
O18 -0.00753 -0.00125 0.00477
O19 0.00876 0.01212 -0.00768
O20 0.00053 -0.00046 -0.00132
O21 0.00335 -0.00043 0.00022
O22 -0.00472 -0.00001 0.00085
O23 -0.00180 0.00313 0.00567
O24 -0.00123 0.00030 0.00250
O25 0.00542 0.00095 0.00095
O26 -0.00785 0.01296 0.00756
O27 -0.00307 0.01467 -0.00295
O28 -0.01255 0.01070 -0.00464
O29 -0.00029 0.00162 0.00113
O30 0.00008 0.00068 -0.00142
K1 0.00049 -0.00103 0.00052
Zn1 -0.00135 -0.00080 0.00218
Zn2 0.00285 0.04027 -0.03843
Zn3 0.00031 -0.00080 0.00211
Zn4 0.00491 -0.00802 0.00185
Zn5 -0.00594 -0.00409 -0.00143
Zn6 -0.02618 0.13989 0.01774
Cs1 -0.00176 0.00142 0.00061
Cs2 -0.00067 0.00178 0.00001
Au1 -0.00527 0.00272 -0.00430
Au2 0.00200 -0.00026 -0.00147
Au3 0.00054 0.00025 -0.00179

O3 moved by 0.00568 -0.01388 0.00000
H1 0.00355 0.00443 -0.00383
H2 -0.00002 -0.00220 -0.00013
H3 -0.00117 -0.00001 -0.00045
H4 -0.00020 -0.00040 -0.00043
H5 0.30253 -0.07266 -0.08817
H6 -0.00111 0.00146 -0.00020
H7 -0.00060 -0.00033 0.00002
H8 -0.00236 -0.00044 0.00398
H9 -0.00045 0.00324 0.00101
H10 -0.00016 -0.00071 -0.00028
H11 0.00042 -0.00015 0.00155
H12 0.00184 -0.00091 -0.00040
N1 -0.00630 0.00451 0.00397
N2 -0.00220 -0.00205 0.00149
N3 0.01039 0.00604 -0.01257
N4 -0.00598 0.00401 0.00255
N5 0.00004 0.00006 -0.00261
N6 0.00053 0.00051 -0.00494
O1 0.00043 0.00244 0.00239
O2 0.00269 -0.00120 -0.00243
O3 -0.34139 0.27957 0.06619
O4 0.00024 0.00325 -0.00093
O5 0.00097 -0.00158 -0.00044
O6 0.00049 -0.00190 0.00099
O7 0.00154 -0.00025 0.00096
O8 0.00144 -0.00036 0.00503
O9 -0.00033 -0.00137 -0.00048
O10 -0.00112 0.00061 0.00080
O11 0.00217 -0.00517 0.00122
O12 -0.00185 0.00172 0.00142
O13 -0.00151 -0.00063 -0.00080
O14 -0.00048 0.00014 -0.00117
O15 -0.00017 -0.00305 -0.00022
O16 0.00372 0.00134 -0.00399
O17 -0.01305 -0.00595 0.00302
O18 0.00960 0.00225 -0.00180
O19 -0.00328 -0.01015 0.00413
O20 0.00048 -0.00066 -0.00067
O21 0.00272 -0.00025 0.00069
O22 0.00240 -0.00046 -0.00024
O23 0.00266 -0.00313 -0.00605
O24 -0.00070 -0.00004 0.00401
O25 -0.00427 -0.00168 0.00290
O26 0.00628 -0.01336 -0.01169
O27 0.00127 -0.01712 0.00379
O28 0.01047 -0.00972 0.00819
O29 -0.00158 0.00054 -0.00321
O30 -0.00073 -0.00173 -0.00097
K1 0.00011 -0.00048 0.00083
Zn1 -0.00118 0.00076 0.00049
Zn2 -0.00481 -0.04090 0.03903
Zn3 -0.00075 0.00120 0.00018
Zn4 -0.00250 0.00729 -0.00216
Zn5 0.00338 0.00328 0.00301
Zn6 0.02175 -0.12291 -0.01276
Cs1 -0.00153 0.00036 -0.00068
Cs2 0.00082 -0.00280 -0.00014
Au1 0.00488 -0.00041 0.00307
Au2 0.00167 -0.00202 -0.00039
Au3 0.00021 0.00012 -0.00171

O3 moved by -0.00183 -0.00280 0.01462
H1 0.00123 0.00112 0.00038
H2 0.00143 0.00090 0.00222
H3 -0.00007 0.00049 -0.00248
H4 -0.00003 -0.00018 -0.00136
H5 -0.24218 0.01524 0.10205
H6 -0.00050 0.00006 0.00341
H7 -0.00107 -0.00022 -0.00035
H8 -0.00085 -0.00009 0.00331
H9 -0.00003 -0.00032 0.00235
H10 0.00085 -0.00101 0.00188
H11 -0.00036 -0.00023 -0.00118
H12 0.00312 -0.00130 -0.00103
N1 0.00030 -0.00019 -0.00236
N2 -0.00036 -0.00184 -0.00121
N3 0.00789 0.00815 -0.00112
N4 0.00489 -0.01236 0.00173
N5 0.00170 0.00210 -0.00326
N6 0.00092 -0.00036 -0.00908
O1 0.00205 0.00173 0.00582
O2 0.00113 -0.00187 -0.00454
O3 0.29145 0.06849 -0.21199
O4 -0.00043 0.00297 -0.00045
O5 0.00055 -0.00095 0.00143
O6 0.00078 -0.00081 -0.00138
O7 0.00023 0.00466 -0.00068
O8 0.00058 -0.00297 0.00101
O9 0.00011 -0.00105 0.00109
O10 -0.00118 0.00008 0.00192
O11 -0.00097 0.00044 0.00123
O12 -0.00271 0.00232 0.00275
O13 -0.00262 -0.00201 0.00086
O14 -0.00079 -0.00038 0.00081
O15 -0.00077 -0.00167 0.00144
O16 0.00284 0.00103 -0.00186
O17 -0.01074 -0.00553 0.00036
O18 -0.01349 0.00611 0.00271
O19 -0.00009 -0.00474 -0.00277
O20 0.00001 -0.00117 0.00123
O21 0.00168 -0.00077 0.00169
O22 -0.00648 0.00225 0.00035
O23 -0.00008 0.00178 0.00008
O24 -0.00102 0.00079 0.00669
O25 -0.00756 -0.00699 0.00012
O26 -0.00291 0.00414 0.00021
O27 -0.00008 -0.00851 -0.00072
O28 0.00482 -0.00205 -0.00035
O29 -0.00321 -0.00481 0.00342
O30 -0.00031 -0.00125 -0.00130
K1 0.00061 -0.00064 -0.00097
Zn1 -0.00056 0.00324 -0.00154
Zn2 -0.02750 -0.06574 0.08322
Zn3 0.00041 0.00138 0.00004
Zn4 0.00064 0.00004 -0.00052
Zn5 0.00055 0.00295 0.00468
Zn6 -0.00739 0.00287 0.01065
Cs1 -0.00181 0.00128 -0.00169
Cs2 0.00034 -0.00127 -0.00023
Au1 0.00546 0.00002 0.00401
Au2 0.00195 -0.00223 0.00069
Au3 -0.00044 -0.00111 -0.00142

O3 moved by 0.00183 0.00280 -0.01462
H1 0.00069 0.00023 0.00064
H2 -0.00124 -0.00195 -0.00113
H3 -0.00252 -0.00154 0.00284
H4 0.00067 -0.00070 0.00131
H5 0.24873 -0.01833 -0.09583
H6 -0.00032 0.00125 -0.00406
H7 -0.00082 -0.00072 0.00121
H8 0.00330 0.00121 -0.00234
H9 0.00087 -0.00047 -0.00423
H10 -0.00069 0.00051 -0.00269
H11 -0.00105 0.00189 0.00028
H12 0.00075 0.00048 0.00028
N1 -0.00127 0.00219 -0.00003
N2 -0.00434 -0.00257 0.00433
N3 -0.00283 -0.00023 -0.00478
N4 -0.00507 0.01287 0.00154
N5 -0.00271 -0.00147 -0.00142
N6 -0.00034 0.00134 0.00146
O1 0.00260 -0.00101 -0.00281
O2 0.00140 -0.00168 0.00321
O3 -0.29196 -0.06215 0.20392
O4 -0.00118 0.00215 -0.00149
O5 0.00050 0.00058 -0.00196
O6 -0.00217 0.00208 0.00306
O7 0.00020 -0.00439 0.00380
O8 0.00471 0.00501 0.00441
O9 -0.00090 -0.00140 -0.00268
O10 -0.00072 0.00077 -0.00070
O11 0.00041 -0.00105 -0.00018
O12 -0.00063 0.00120 0.00019
O13 -0.00008 0.00063 -0.00318
O14 0.00041 0.00093 -0.00409
O15 -0.00068 -0.00331 0.00034
O16 0.00486 0.00169 -0.00638
O17 -0.00277 -0.00267 0.00266
O18 0.01568 -0.00517 0.00030
O19 0.00548 0.00646 -0.00069
O20 0.00101 0.00002 -0.00322
O21 0.00440 0.00009 -0.00079
O22 0.00416 -0.00274 0.00026
O23 0.00092 -0.00175 -0.00034
O24 -0.00091 -0.00054 -0.00019
O25 0.00846 0.00602 0.00376
O26 0.00147 -0.00473 -0.00452
O27 -0.00172 0.00629 0.00152
O28 -0.00659 0.00275 0.00411
O29 0.00129 0.00678 -0.00530
O30 -0.00034 0.00018 -0.00111
K1 -0.00001 -0.00088 0.00231
Zn1 -0.00199 -0.00322 0.00423
Zn2 0.02384 0.05987 -0.07941
Zn3 -0.00081 -0.00096 0.00224
Zn4 0.00180 -0.00075 0.00025
Zn5 -0.00318 -0.00372 -0.00309
Zn6 0.00582 0.00018 -0.00744
Cs1 -0.00149 0.00049 0.00161
Cs2 -0.00032 0.00024 -0.00021
Au1 -0.00578 0.00226 -0.00519
Au2 0.00173 -0.00006 -0.00253
Au3 0.00118 0.00147 -0.00208

O4 moved by 0.01500 0.00000 0.00002
H1 0.00099 0.00079 0.00039
H2 -0.00039 0.00012 -0.00074
H3 -0.00248 -0.00139 0.00140
H4 0.16664 -0.02750 -0.25089
H5 0.00038 -0.00015 -0.00029
H6 0.00058 0.00158 -0.00163
H7 -0.00214 -0.00031 0.00025
H8 0.00196 0.00022 0.00058
H9 0.00029 -0.00066 -0.00097
H10 0.00056 -0.00102 -0.00022
H11 -0.00181 0.00032 -0.00035
H12 -0.00944 0.00763 -0.00014
N1 -0.00048 0.00096 -0.00123
N2 -0.00244 -0.00120 0.00122
N3 0.00317 0.00439 -0.00339
N4 0.00083 0.00092 0.00147
N5 -0.00401 -0.00029 -0.00255
N6 -0.00316 -0.00442 -0.00298
O1 0.00517 -0.00008 -0.00006
O2 -0.01017 0.00071 -0.00251
O3 0.00242 -0.00230 0.00196
O4 -0.24004 0.06436 0.23930
O5 0.00371 -0.00165 -0.00044
O6 0.00109 0.00287 0.00432
O7 -0.00008 -0.00044 0.00221
O8 0.00250 0.00081 0.00276
O9 -0.00128 0.00678 -0.00784
O10 -0.00013 0.00023 0.00102
O11 -0.00030 -0.00036 0.00059
O12 -0.00163 0.00137 0.00146
O13 -0.00021 0.00014 -0.00163
O14 0.00275 0.00229 -0.00378
O15 -0.00070 -0.00244 0.00096
O16 0.00350 0.00094 -0.00361
O17 -0.00729 -0.00442 0.00117
O18 0.00103 0.00040 0.00167
O19 0.00237 0.00080 -0.00139
O20 0.00023 -0.00158 -0.00061
O21 0.00537 -0.00038 0.00170
O22 -0.00187 -0.00031 0.00006
O23 0.00040 0.00004 -0.00014
O24 -0.00010 0.00364 0.00062
O25 0.00129 -0.00287 -0.00295
O26 -0.00017 0.00058 -0.00259
O27 0.00128 -0.00104 -0.00007
O28 -0.00147 0.00040 0.00195
O29 0.04290 -0.02251 -0.00498
O30 -0.00155 -0.00576 -0.00160
K1 -0.00012 -0.00180 0.00008
Zn1 -0.00056 0.00834 -0.00124
Zn2 -0.00654 -0.00034 0.00694
Zn3 0.00523 0.00705 -0.00096
Zn4 -0.00121 -0.00208 0.00091
Zn5 -0.00193 0.00156 0.00116
Zn6 -0.00100 0.00199 0.00179
Cs1 -0.00218 0.00132 0.00023
Cs2 0.00053 -0.00049 -0.00001
Au1 0.00670 0.00417 0.00147
Au2 0.04004 -0.03985 0.02480
Au3 0.00290 -0.00011 -0.00266

O4 moved by -0.01500 0.00000 -0.00002
H1 0.00090 0.00055 0.00066
H2 0.00056 -0.00120 0.00180
H3 -0.00012 0.00033 -0.00106
H4 -0.16157 0.02746 0.26191
H5 0.00085 -0.00064 0.00089
H6 -0.00139 -0.00029 0.00098
H7 0.00023 -0.00062 0.00060
H8 0.00050 0.00091 0.00035
H9 0.00055 -0.00013 -0.00089
H10 -0.00042 0.00051 -0.00061
H11 0.00040 0.00135 -0.00055
H12 0.01343 -0.00815 -0.00039
N1 -0.00051 0.00100 -0.00114
N2 -0.00223 -0.00323 0.00189
N3 0.00190 0.00358 -0.00238
N4 -0.00110 -0.00022 0.00179
N5 0.00304 0.00092 -0.00215
N6 0.00368 0.00525 -0.00477
O1 -0.00058 0.00085 0.00299
O2 0.01274 -0.00416 0.00095
O3 -0.00046 -0.00124 0.00103
O4 0.23106 -0.06076 -0.25220
O5 -0.00262 0.00124 -0.00007
O6 -0.00238 -0.00162 -0.00266
O7 0.00051 0.00068 0.00091
O8 0.00276 0.00117 0.00264
O9 0.00060 -0.00904 0.00617
O10 -0.00177 0.00063 0.00021
O11 -0.00026 -0.00023 0.00043
O12 -0.00172 0.00216 0.00150
O13 -0.00250 -0.00153 -0.00069
O14 -0.00309 -0.00168 0.00049
O15 -0.00074 -0.00252 0.00081
O16 0.00418 0.00179 -0.00462
O17 -0.00623 -0.00379 0.00183
O18 0.00130 0.00046 0.00124
O19 0.00304 0.00096 -0.00214
O20 0.00077 0.00044 -0.00137
O21 0.00069 -0.00030 -0.00079
O22 -0.00037 -0.00021 0.00055
O23 0.00044 0.00001 -0.00015
O24 -0.00178 -0.00337 0.00590
O25 -0.00032 0.00197 0.00679
O26 -0.00128 -0.00119 -0.00172
O27 -0.00308 -0.00116 0.00082
O28 -0.00037 0.00037 0.00175
O29 -0.04306 0.02361 0.00288
O30 0.00090 0.00466 -0.00079
K1 0.00071 0.00028 0.00126
Zn1 -0.00193 -0.00823 0.00388
Zn2 0.00564 0.00061 -0.00828
Zn3 -0.00543 -0.00603 0.00340
Zn4 0.00362 0.00139 -0.00119
Zn5 -0.00067 -0.00233 0.00044
Zn6 -0.00063 0.00209 0.00135
Cs1 -0.00113 0.00045 -0.00030
Cs2 -0.00040 -0.00053 -0.00016
Au1 -0.00718 -0.00190 -0.00262
Au2 -0.03565 0.03817 -0.02658
Au3 -0.00213 0.00044 -0.00084

O4 moved by -0.00568 0.01388 0.00000
H1 0.00089 0.00010 0.00112
H2 0.00124 0.00243 0.00004
H3 -0.00094 0.00020 -0.00088
H4 -0.08560 0.04892 0.12008
H5 0.00086 -0.00055 0.00050
H6 0.00014 0.00125 -0.00120
H7 -0.00106 -0.00027 0.00038
H8 -0.00098 0.00050 0.00164
H9 0.00035 -0.00043 -0.00102
H10 -0.00147 0.00139 -0.00021
H11 -0.00062 0.00127 -0.00044
H12 0.00801 0.00482 -0.00046
N1 -0.00035 0.00044 -0.00115
N2 -0.00029 -0.00588 0.00088
N3 0.00263 0.00402 -0.00229
N4 -0.00105 0.00243 0.00163
N5 0.00018 0.00188 -0.00225
N6 -0.00002 0.00300 0.00543
O1 0.00106 -0.00082 0.00269
O2 0.00312 -0.01158 -0.00224
O3 0.00029 -0.00235 0.00157
O4 0.14625 -0.24310 -0.05924
O5 -0.00053 0.00120 0.00036
O6 0.00575 0.00100 0.00335
O7 0.00030 -0.00098 0.00232
O8 0.00275 0.00090 0.00252
O9 0.00471 -0.00326 -0.01014
O10 -0.00077 -0.00048 0.00025
O11 -0.00037 0.00023 0.00031
O12 -0.00314 0.00374 0.00246
O13 -0.00187 -0.00142 -0.00052
O14 0.00055 0.00112 -0.00587
O15 -0.00071 -0.00218 0.00076
O16 0.00327 0.00206 -0.00387
O17 -0.00697 -0.00345 0.00133
O18 0.00159 -0.00109 0.00075
O19 0.00302 0.00121 -0.00223
O20 -0.00001 0.00184 -0.00163
O21 0.00263 -0.00076 0.00024
O22 -0.00086 -0.00085 0.00007
O23 0.00036 0.00018 -0.00016
O24 0.00557 0.00499 -0.00623
O25 -0.00247 0.00039 0.01023
O26 0.00117 0.00147 -0.00284
O27 -0.00198 -0.00005 0.00084
O28 0.00059 0.00067 0.00062
O29 -0.03272 0.00935 0.00166
O30 -0.00058 0.00933 0.00137
K1 -0.00044 -0.00168 0.00005
Zn1 0.00017 -0.00648 0.00364
Zn2 0.00407 0.00121 -0.00561
Zn3 0.00212 0.06398 0.01729
Zn4 0.00061 -0.00279 -0.00086
Zn5 0.00076 -0.00600 -0.00068
Zn6 -0.00186 0.00259 0.00263
Cs1 -0.00172 0.00139 0.00060
Cs2 0.00028 -0.00040 0.00050
Au1 -0.00443 0.00049 -0.00092
Au2 -0.04714 0.11442 -0.07678
Au3 -0.00441 0.00044 -0.00041

O4 moved by 0.00568 -0.01388 0.00000
H1 0.00100 0.00124 -0.00006
H2 -0.00104 -0.00345 0.00101
H3 -0.00166 -0.00125 0.00124
H4 0.08937 -0.05390 -0.12447
H5 0.00038 -0.00024 0.00008
H6 -0.00095 0.00007 0.00052
H7 -0.00083 -0.00067 0.00048
H8 0.00338 0.00063 -0.00070
H9 0.00049 -0.00036 -0.00085
H10 0.00162 -0.00190 -0.00062
H11 -0.00078 0.00041 -0.00046
H12 -0.00412 -0.00569 -0.00030
N1 -0.00063 0.00152 -0.00122
N2 -0.00438 0.00145 0.00223
N3 0.00247 0.00395 -0.00349
N4 0.00078 -0.00171 0.00162
N5 -0.00114 -0.00124 -0.00245
N6 0.00051 -0.00228 -0.01328
O1 0.00354 0.00151 0.00025
O2 -0.00048 0.00804 0.00038
O3 0.00169 -0.00122 0.00148
O4 -0.14810 0.25266 0.07113
O5 0.00159 -0.00157 -0.00089
O6 -0.00719 0.00022 -0.00166
O7 0.00012 0.00120 0.00081
O8 0.00251 0.00107 0.00287
O9 -0.00543 0.00114 0.00849
O10 -0.00113 0.00134 0.00098
O11 -0.00019 -0.00081 0.00071
O12 -0.00021 -0.00020 0.00049
O13 -0.00084 0.00002 -0.00180
O14 -0.00088 -0.00050 0.00261
O15 -0.00073 -0.00277 0.00101
O16 0.00441 0.00066 -0.00437
O17 -0.00658 -0.00476 0.00167
O18 0.00073 0.00193 0.00216
O19 0.00238 0.00055 -0.00129
O20 0.00102 -0.00296 -0.00035
O21 0.00342 0.00009 0.00066
O22 -0.00139 0.00032 0.00054
O23 0.00048 -0.00013 -0.00012
O24 -0.00765 -0.00478 0.01294
O25 0.00358 -0.00132 -0.00648
O26 -0.00264 -0.00213 -0.00146
O27 0.00021 -0.00209 -0.00005
O28 -0.00238 0.00009 0.00307
O29 0.03168 -0.00736 -0.00371
O30 -0.00003 -0.01055 -0.00380
K1 0.00103 0.00017 0.00130
Zn1 -0.00273 0.00650 -0.00099
Zn2 -0.00509 -0.00095 0.00417
Zn3 -0.00353 -0.06932 -0.01773
Zn4 0.00181 0.00209 0.00057
Zn5 -0.00336 0.00518 0.00228
Zn6 0.00024 0.00153 0.00048
Cs1 -0.00158 0.00039 -0.00065
Cs2 -0.00015 -0.00062 -0.00067
Au1 0.00413 0.00180 -0.00025
Au2 0.04795 -0.11099 0.06902
Au3 0.00522 -0.00006 -0.00310

O4 moved by -0.00183 -0.00280 0.01462
H1 0.00098 0.00161 -0.00092
H2 -0.00115 -0.00253 -0.00124
H3 -0.00158 -0.00092 0.00259
H4 -0.29285 0.03103 0.54907
H5 0.00047 -0.00054 0.00020
H6 -0.00066 0.00051 -0.00058
H7 -0.00009 -0.00072 0.00125
H8 0.00387 0.00094 -0.00164
H9 0.00062 -0.00022 -0.00177
H10 -0.00096 0.00033 -0.00117
H11 -0.00092 0.00055 0.00014
H12 -0.00684 -0.00105 0.01159
N1 0.00079 0.00154 -0.00329
N2 -0.00221 -0.00111 0.00090
N3 0.00030 0.00212 -0.00498
N4 -0.00024 -0.00074 0.00162
N5 -0.00646 0.00022 -0.00136
N6 0.01092 0.02399 0.00462
O1 0.00343 0.00096 -0.00076
O2 0.00815 -0.01203 -0.00326
O3 0.00043 -0.00178 0.00186
O4 0.27532 0.06346 -0.72437
O5 0.00003 -0.00009 -0.00263
O6 0.00125 0.00308 0.00000
O7 0.00030 0.00061 0.00146
O8 0.00350 0.00216 0.00434
O9 -0.01542 -0.02839 0.02024
O10 0.00038 -0.00082 0.00031
O11 -0.00049 -0.00053 0.00172
O12 -0.00181 0.00137 0.00118
O13 0.00053 0.00074 -0.00274
O14 -0.00630 -0.00886 0.00234
O15 -0.00114 -0.00332 0.00204
O16 0.00403 0.00120 -0.00350
O17 -0.00449 -0.00351 0.00333
O18 0.00125 0.00134 0.00230
O19 0.00272 0.00102 -0.00081
O20 0.00075 -0.00086 -0.00115
O21 0.00697 -0.00036 0.00197
O22 -0.00066 -0.00012 0.00173
O23 -0.00043 -0.00011 0.00163
O24 -0.00471 -0.00849 -0.00084
O25 -0.00489 0.00441 0.00926
O26 -0.00264 -0.00176 -0.00288
O27 -0.00202 -0.00200 -0.00046
O28 -0.00240 -0.00018 0.00411
O29 0.00260 0.00201 -0.01279
O30 0.00137 -0.00345 -0.00506
K1 0.00061 -0.00086 0.00018
Zn1 -0.00240 0.00193 0.00399
Zn2 0.00218 0.00086 0.00204
Zn3 -0.00241 0.02311 0.02413
Zn4 0.00144 0.00039 0.00309
Zn5 -0.00216 0.00110 0.00331
Zn6 0.00007 0.00188 0.00070
Cs1 -0.00059 -0.00018 -0.00284
Cs2 -0.00061 -0.00026 -0.00284
Au1 0.00235 0.00254 0.00018
Au2 0.02997 -0.09027 0.11670
Au3 0.00188 -0.00092 -0.00221

O4 moved by 0.00183 0.00280 -0.01462
H1 0.00091 -0.00027 0.00198
H2 0.00135 0.00150 0.00235
H3 -0.00101 -0.00012 -0.00221
H4 0.26092 -0.02617 -0.49997
H5 0.00077 -0.00025 0.00038
H6 -0.00014 0.00081 -0.00010
H7 -0.00179 -0.00022 -0.00039
H8 -0.00146 0.00019 0.00260
H9 0.00021 -0.00058 -0.00011
H10 0.00110 -0.00083 0.00034
H11 -0.00049 0.00113 -0.00104
H12 0.01101 0.00017 -0.01209
N1 -0.00176 0.00041 0.00092
N2 -0.00245 -0.00335 0.00220
N3 0.00481 0.00587 -0.00081
N4 -0.00003 0.00148 0.00162
N5 0.00536 0.00045 -0.00330
N6 -0.01037 -0.02315 -0.01250
O1 0.00117 -0.00027 0.00368
O2 -0.00585 0.00911 0.00166
O3 0.00154 -0.00180 0.00120
O4 -0.24097 -0.07104 0.67775
O5 0.00100 -0.00025 0.00209
O6 -0.00263 -0.00182 0.00173
O7 0.00012 -0.00040 0.00169
O8 0.00176 -0.00019 0.00106
O9 0.01452 0.02605 -0.02151
O10 -0.00224 0.00162 0.00090
O11 -0.00008 -0.00005 -0.00069
O12 -0.00155 0.00218 0.00178
O13 -0.00321 -0.00211 0.00039
O14 0.00595 0.00946 -0.00558
O15 -0.00031 -0.00163 -0.00026
O16 0.00365 0.00154 -0.00474
O17 -0.00907 -0.00469 -0.00034
O18 0.00107 -0.00051 0.00060
O19 0.00267 0.00073 -0.00270
O20 0.00025 -0.00024 -0.00085
O21 -0.00082 -0.00032 -0.00102
O22 -0.00159 -0.00042 -0.00113
O23 0.00127 0.00017 -0.00190
O24 0.00275 0.00868 0.00735
O25 0.00600 -0.00537 -0.00547
O26 0.00119 0.00113 -0.00142
O27 0.00023 -0.00012 0.00128
O28 0.00059 0.00095 -0.00042
O29 -0.00503 0.00032 0.01073
O30 -0.00202 0.00247 0.00272
K1 -0.00003 -0.00069 0.00116
Zn1 -0.00015 -0.00200 -0.00125
Zn2 -0.00314 -0.00059 -0.00359
Zn3 0.00184 -0.02234 -0.02139
Zn4 0.00099 -0.00111 -0.00338
Zn5 -0.00043 -0.00196 -0.00179
Zn6 -0.00171 0.00224 0.00242
Cs1 -0.00271 0.00196 0.00277
Cs2 0.00073 -0.00075 0.00267
Au1 -0.00262 -0.00024 -0.00133
Au2 -0.02906 0.09391 -0.12350
Au3 -0.00114 0.00130 -0.00127

O5 moved by 0.01500 0.00000 0.00002
H1 0.00085 0.00037 0.00088
H2 -0.00008 -0.00068 0.00050
H3 -0.00075 0.00004 -0.00045
H4 -0.00017 -0.00144 0.00094
H5 0.00080 -0.00062 0.00063
H6 0.00066 0.00107 0.00155
H7 0.13030 0.21866 0.12994
H8 0.00160 0.00058 0.00047
H9 0.00056 -0.00053 -0.00073
H10 -0.00022 -0.00010 -0.00042
H11 -0.00172 0.00271 -0.00021
H12 -0.00232 -0.00185 0.00228
N1 -0.00010 0.00008 -0.00084
N2 -0.00487 -0.00889 0.00778
N3 0.00204 0.00374 -0.00221
N4 -0.00084 -0.00082 0.00175
N5 -0.00184 0.00436 -0.00293
N6 -0.00196 -0.00886 -0.01341
O1 0.00170 0.00139 0.00193
O2 0.00096 -0.00125 -0.00043
O3 0.00051 -0.00247 0.00136
O4 0.00236 0.00271 -0.00105
O5 -0.30209 -0.18492 -0.09153
O6 0.00252 0.00380 -0.00426
O7 0.00040 0.00098 0.00058
O8 0.00273 0.00108 0.00259
O9 0.00071 0.00538 0.00110
O10 -0.00028 -0.00361 -0.00154
O11 -0.00069 0.00015 0.00050
O12 0.00114 0.00560 -0.00141
O13 -0.00189 -0.00257 -0.00020
O14 0.00210 0.00123 0.00060
O15 -0.00119 -0.00204 0.00042
O16 0.00587 0.00379 -0.00863
O17 -0.00632 -0.00380 0.00144
O18 0.00117 0.00080 0.00127
O19 0.00336 0.00097 -0.00225
O20 0.01028 0.00313 -0.00680
O21 0.00373 -0.00119 0.00014
O22 -0.00048 -0.00006 0.00046
O23 0.00026 0.00017 -0.00022
O24 0.01112 0.00449 0.00994
O25 0.00147 -0.00086 0.00329
O26 0.00007 -0.00682 -0.00875
O27 -0.00290 -0.00098 0.00107
O28 -0.00124 0.00053 0.00109
O29 0.00907 -0.01477 0.00475
O30 0.00948 0.00021 0.00308
K1 0.00345 -0.00035 0.00118
Zn1 0.10068 -0.02239 0.00203
Zn2 0.00199 0.00074 -0.00569
Zn3 -0.00687 0.00100 0.00191
Zn4 0.02688 0.00211 -0.03139
Zn5 -0.00060 -0.00094 -0.00191
Zn6 -0.00195 0.00274 0.00402
Cs1 -0.00135 -0.00030 -0.00006
Cs2 -0.00058 0.00011 0.00064
Au1 0.00113 0.00162 -0.00247
Au2 0.00212 -0.00084 -0.00116
Au3 -0.00084 -0.00236 -0.00120

O5 moved by -0.01500 0.00000 -0.00002
H1 0.00104 0.00098 0.00016
H2 0.00027 -0.00039 0.00057
H3 -0.00185 -0.00109 0.00080
H4 0.00081 0.00054 -0.00097
H5 0.00044 -0.00017 -0.00005
H6 -0.00146 0.00026 -0.00221
H7 -0.13836 -0.21484 -0.12634
H8 0.00086 0.00055 0.00047
H9 0.00030 -0.00026 -0.00115
H10 0.00036 -0.00040 -0.00041
H11 0.00034 -0.00103 -0.00069
H12 0.00616 0.00109 -0.00303
N1 -0.00086 0.00189 -0.00154
N2 0.00019 0.00450 -0.00472
N3 0.00304 0.00423 -0.00358
N4 0.00060 0.00153 0.00149
N5 0.00084 -0.00367 -0.00178
N6 0.00257 0.00971 0.00562
O1 0.00291 -0.00068 0.00100
O2 0.00157 -0.00229 -0.00087
O3 0.00146 -0.00109 0.00169
O4 -0.00396 0.00241 -0.00089
O5 0.32075 0.17659 0.08981
O6 -0.00386 -0.00246 0.00588
O7 0.00002 -0.00075 0.00254
O8 0.00254 0.00090 0.00281
O9 -0.00149 -0.00773 -0.00265
O10 -0.00159 0.00441 0.00277
O11 0.00013 -0.00074 0.00053
O12 -0.00453 -0.00214 0.00440
O13 -0.00083 0.00117 -0.00213
O14 -0.00248 -0.00067 -0.00384
O15 -0.00027 -0.00292 0.00136
O16 0.00182 -0.00107 0.00043
O17 -0.00721 -0.00440 0.00156
O18 0.00114 0.00006 0.00164
O19 0.00203 0.00079 -0.00127
O20 -0.00950 -0.00428 0.00496
O21 0.00236 0.00049 0.00077
O22 -0.00177 -0.00047 0.00015
O23 0.00058 -0.00012 -0.00004
O24 -0.01271 -0.00412 -0.00331
O25 -0.00044 0.00002 0.00059
O26 -0.00160 0.00627 0.00455
O27 0.00114 -0.00118 -0.00025
O28 -0.00059 0.00024 0.00263
O29 -0.01099 0.01709 -0.00685
O30 -0.01026 -0.00126 -0.00550
K1 -0.00288 -0.00116 0.00016
Zn1 -0.11417 0.02522 0.00017
Zn2 -0.00297 -0.00046 0.00422
Zn3 0.00642 -0.00060 0.00038
Zn4 -0.02484 -0.00284 0.02983
Zn5 -0.00203 0.00015 0.00352
Zn6 0.00033 0.00137 -0.00091
Cs1 -0.00194 0.00206 -0.00002
Cs2 0.00069 -0.00113 -0.00082
Au1 -0.00151 0.00059 0.00133
Au2 0.00155 -0.00145 -0.00068
Au3 0.00159 0.00275 -0.00229

O5 moved by -0.00568 0.01388 0.00000
H1 0.00102 0.00068 0.00052
H2 0.00007 -0.00063 0.00060
H3 -0.00158 -0.00127 0.00030
H4 0.00028 -0.00020 -0.00077
H5 0.00070 -0.00015 0.00051
H6 -0.00043 0.00050 -0.00027
H7 0.14830 0.32600 0.20079
H8 0.00070 0.00050 0.00051
H9 0.00041 -0.00094 -0.00063
H10 0.00010 -0.00053 -0.00037
H11 0.00125 -0.00125 -0.00046
H12 0.00587 0.00085 -0.00386
N1 -0.00128 0.00150 -0.00041
N2 -0.00511 0.00611 0.00105
N3 0.00286 0.00406 -0.00341
N4 -0.00036 0.00079 0.00173
N5 0.00322 -0.00849 -0.00021
N6 0.00132 0.00471 -0.00183
O1 0.00186 0.00232 0.00127
O2 0.00163 -0.00154 -0.00103
O3 0.00056 -0.00037 0.00099
O4 -0.00336 0.00334 -0.00087
O5 -0.05396 -0.38561 -0.23121
O6 -0.00049 -0.00097 0.00155
O7 0.00019 -0.00011 0.00148
O8 0.00249 0.00105 0.00278
O9 -0.00104 -0.00424 -0.00127
O10 -0.00381 0.00872 0.00399
O11 0.00025 -0.00054 0.00003
O12 0.00210 -0.00017 -0.00002
O13 -0.00088 0.00255 -0.00192
O14 -0.00157 -0.00100 -0.00197
O15 -0.00027 -0.00274 0.00055
O16 0.00419 -0.00055 -0.00359
O17 -0.00718 -0.00434 0.00159
O18 0.00132 0.00027 0.00133
O19 0.00218 0.00073 -0.00116
O20 -0.00355 -0.00514 0.00155
O21 0.00035 0.00174 0.00040
O22 -0.00111 -0.00028 0.00021
O23 0.00089 -0.00012 -0.00062
O24 -0.00495 -0.00210 0.00179
O25 -0.00020 -0.00082 0.00085
O26 -0.00590 0.01034 0.00823
O27 0.00012 -0.00300 0.00100
O28 -0.00046 0.00046 0.00249
O29 -0.01410 0.01791 -0.00693
O30 -0.00059 -0.00169 -0.00041
K1 -0.00204 0.00201 -0.00231
Zn1 -0.05943 0.02172 0.00343
Zn2 -0.00137 0.00024 0.00531
Zn3 0.00221 0.00118 0.00077
Zn4 -0.01037 0.00456 0.02345
Zn5 -0.00179 0.00039 0.00135
Zn6 0.00071 0.00074 -0.00184
Cs1 -0.00213 0.00093 -0.00027
Cs2 0.00040 -0.00048 -0.00050
Au1 0.00006 0.00379 -0.00202
Au2 0.00155 -0.00172 -0.00057
Au3 0.00007 0.00033 -0.00171

O5 moved by 0.00568 -0.01388 0.00000
H1 0.00087 0.00066 0.00053
H2 0.00011 -0.00044 0.00048
H3 -0.00102 0.00021 0.00006
H4 0.00036 -0.00068 0.00072
H5 0.00054 -0.00065 0.00007
H6 -0.00039 0.00081 -0.00040
H7 -0.13649 -0.31944 -0.18749
H8 0.00177 0.00062 0.00043
H9 0.00045 0.00014 -0.00124
H10 0.00005 0.00002 -0.00046
H11 -0.00266 0.00293 -0.00043
H12 -0.00202 -0.00162 0.00306
N1 0.00032 0.00045 -0.00197
N2 0.00040 -0.01058 0.00209
N3 0.00221 0.00390 -0.00237
N4 0.00010 -0.00007 0.00151
N5 -0.00416 0.00908 -0.00448
N6 -0.00074 -0.00372 -0.00579
O1 0.00277 -0.00158 0.00165
O2 0.00089 -0.00198 -0.00028
O3 0.00142 -0.00320 0.00203
O4 0.00171 0.00177 -0.00106
O5 0.04485 0.37730 0.21756
O6 -0.00092 0.00222 0.00015
O7 0.00023 0.00033 0.00165
O8 0.00277 0.00093 0.00262
O9 0.00025 0.00178 -0.00031
O10 0.00188 -0.00779 -0.00266
O11 -0.00082 -0.00004 0.00100
O12 -0.00545 0.00371 0.00297
O13 -0.00181 -0.00392 -0.00041
O14 0.00118 0.00155 -0.00132
O15 -0.00118 -0.00221 0.00123
O16 0.00351 0.00329 -0.00467
O17 -0.00634 -0.00386 0.00141
O18 0.00100 0.00059 0.00159
O19 0.00323 0.00103 -0.00236
O20 0.00456 0.00399 -0.00355
O21 0.00569 -0.00242 0.00051
O22 -0.00114 -0.00025 0.00040
O23 -0.00005 0.00017 0.00037
O24 0.00301 0.00236 0.00469
O25 0.00121 -0.00005 0.00303
O26 0.00450 -0.01107 -0.01266
O27 -0.00189 0.00084 -0.00013
O28 -0.00138 0.00032 0.00120
O29 0.01195 -0.01545 0.00473
O30 0.00009 0.00064 -0.00187
K1 0.00275 -0.00376 0.00401
Zn1 0.05377 -0.02174 -0.00064
Zn2 0.00039 0.00007 -0.00671
Zn3 -0.00262 -0.00072 0.00149
Zn4 0.01249 -0.00489 -0.02355
Zn5 -0.00084 -0.00118 0.00021
Zn6 -0.00234 0.00336 0.00499
Cs1 -0.00117 0.00083 0.00019
Cs2 -0.00028 -0.00053 0.00033
Au1 -0.00045 -0.00153 0.00087
Au2 0.00212 -0.00057 -0.00127
Au3 0.00067 0.00001 -0.00178

O5 moved by -0.00183 -0.00280 0.01462
H1 0.00123 0.00202 -0.00152
H2 -0.00005 -0.00056 0.00002
H3 -0.00230 -0.00075 0.00391
H4 0.00025 -0.00060 0.00177
H5 0.00091 -0.00019 -0.00041
H6 -0.00158 0.00072 -0.00311
H7 0.07029 0.15921 0.11702
H8 0.00151 0.00030 -0.00032
H9 0.00350 -0.00067 -0.00363
H10 0.00016 -0.00021 -0.00104
H11 -0.00029 0.00038 0.00105
H12 0.00144 -0.00073 0.00044
N1 0.00333 0.00331 -0.00645
N2 0.00011 0.00105 -0.00296
N3 0.00250 0.00314 -0.00690
N4 0.00117 0.00156 0.00116
N5 0.00173 -0.00689 0.00097
N6 -0.00466 -0.00269 0.00672
O1 0.00315 -0.00074 -0.00117
O2 0.00160 -0.00153 0.00030
O3 0.00075 -0.00190 0.00331
O4 -0.00109 0.00295 -0.00324
O5 -0.01870 -0.15835 -0.26297
O6 -0.00391 -0.00152 0.00530
O7 -0.00009 -0.00094 0.00314
O8 0.00322 0.00166 0.00473
O9 0.00014 0.00040 -0.00294
O10 -0.00352 0.00823 0.00270
O11 -0.00116 -0.00111 0.00271
O12 -0.00603 -0.00074 0.00197
O13 0.00071 0.00217 -0.00422
O14 0.00566 0.00314 -0.00501
O15 -0.00211 -0.00483 0.00423
O16 0.00315 0.00021 -0.00057
O17 -0.00674 -0.00395 0.00272
O18 0.00093 0.00026 0.00222
O19 0.00159 0.00078 0.00064
O20 -0.00636 -0.00343 0.00307
O21 0.00074 0.00048 -0.00008
O22 -0.00205 -0.00067 0.00106
O23 -0.00196 -0.00015 0.00489
O24 -0.00118 -0.00063 -0.00373
O25 0.00096 -0.00067 0.00226
O26 -0.00511 0.00835 0.00533
O27 0.00208 -0.00326 0.01367
O28 -0.00084 -0.00018 0.00456
O29 0.00242 -0.00053 -0.00534
O30 0.00133 -0.00016 -0.00222
K1 0.00121 -0.00239 0.00562
Zn1 0.00433 -0.00048 0.01163
Zn2 -0.00286 0.00312 -0.00037
Zn3 0.00152 -0.00001 0.00431
Zn4 -0.04588 0.00074 0.10175
Zn5 -0.00464 -0.00163 -0.00004
Zn6 0.00036 0.00186 -0.00258
Cs1 -0.00193 0.00100 -0.00162
Cs2 0.00050 -0.00093 -0.00244
Au1 -0.00219 -0.00163 0.00171
Au2 0.00172 -0.00165 -0.00038
Au3 0.00093 0.00023 -0.00165

O5 moved by 0.00183 0.00280 -0.01462
H1 0.00066 -0.00067 0.00257
H2 0.00023 -0.00051 0.00106
H3 -0.00030 -0.00030 -0.00354
H4 0.00039 -0.00028 -0.00181
H5 0.00033 -0.00060 0.00099
H6 0.00079 0.00061 0.00244
H7 -0.07195 -0.16039 -0.12303
H8 0.00095 0.00082 0.00126
H9 -0.00269 -0.00012 0.00173
H10 -0.00001 -0.00029 0.00022
H11 -0.00111 0.00131 -0.00194
H12 0.00239 -0.00009 -0.00116
N1 -0.00429 -0.00131 0.00406
N2 -0.00480 -0.00547 0.00609
N3 0.00258 0.00482 0.00111
N4 -0.00143 -0.00086 0.00208
N5 -0.00272 0.00757 -0.00565
N6 0.00521 0.00366 -0.01425
O1 0.00146 0.00143 0.00410
O2 0.00093 -0.00203 -0.00159
O3 0.00123 -0.00166 -0.00027
O4 -0.00050 0.00215 0.00131
O5 0.01370 0.16016 0.27896
O6 0.00259 0.00282 -0.00371
O7 0.00051 0.00118 -0.00001
O8 0.00204 0.00032 0.00068
O9 -0.00092 -0.00285 0.00135
O10 0.00162 -0.00736 -0.00146
O11 0.00060 0.00051 -0.00168
O12 0.00269 0.00427 0.00095
O13 -0.00340 -0.00355 0.00187
O14 -0.00600 -0.00257 0.00171
O15 0.00066 -0.00014 -0.00244
O16 0.00456 0.00252 -0.00769
O17 -0.00679 -0.00425 0.00028
O18 0.00138 0.00060 0.00070
O19 0.00381 0.00098 -0.00416
O20 0.00738 0.00228 -0.00507
O21 0.00532 -0.00117 0.00098
O22 -0.00020 0.00014 -0.00045
O23 0.00278 0.00019 -0.00516
O24 -0.00079 0.00086 0.01019
O25 0.00005 -0.00017 0.00164
O26 0.00372 -0.00909 -0.00977
O27 -0.00397 0.00115 -0.01317
O28 -0.00099 0.00095 -0.00085
O29 -0.00423 0.00253 0.00338
O30 -0.00199 -0.00091 -0.00017
K1 -0.00044 0.00053 -0.00388
Zn1 -0.00610 0.00029 -0.00909
Zn2 0.00192 -0.00288 -0.00114
Zn3 -0.00195 0.00042 -0.00207
Zn4 0.05306 -0.00273 -0.11142
Zn5 0.00205 0.00085 0.00162
Zn6 -0.00199 0.00224 0.00570
Cs1 -0.00137 0.00076 0.00155
Cs2 -0.00038 -0.00009 0.00227
Au1 0.00184 0.00392 -0.00289
Au2 0.00195 -0.00063 -0.00148
Au3 -0.00017 0.00014 -0.00184

O6 moved by 0.01500 0.00000 0.00002
H1 0.00112 0.00071 0.00018
H2 -0.00008 -0.00050 0.00024
H3 -0.00192 -0.00270 0.00205
H4 0.00177 0.00044 -0.00051
H5 0.00117 0.00024 -0.00062
H6 0.04233 0.00088 -0.00745
H7 -0.00045 -0.00044 0.00115
H8 0.00071 0.00012 0.00032
H9 -0.00015 -0.00029 -0.00408
H10 0.00038 -0.00155 0.00118
H11 -0.00006 0.00154 0.00017
H12 0.00015 -0.00008 -0.00088
N1 0.00074 0.00089 -0.00226
N2 -0.00254 -0.00168 0.00164
N3 0.00246 0.00370 -0.00067
N4 0.00003 -0.00298 0.00229
N5 -0.00204 -0.00052 -0.00220
N6 -0.00041 -0.00301 -0.00730
O1 -0.00776 -0.00466 -0.00303
O2 0.00193 -0.00078 -0.00062
O3 0.00252 -0.00241 0.00309
O4 0.00097 0.01031 0.00276
O5 0.00368 0.00134 -0.00288
O6 -0.20758 0.02429 0.01300
O7 -0.00301 0.00155 -0.00143
O8 0.00206 0.00075 0.00133
O9 -0.00034 -0.00053 0.00000
O10 -0.00076 0.00049 0.00037
O11 -0.00058 -0.00007 0.00075
O12 -0.00132 0.00165 0.00139
O13 -0.00061 0.00000 -0.00249
O14 -0.00105 0.00008 0.00100
O15 -0.00117 -0.00294 0.00127
O16 0.00386 0.00128 -0.00418
O17 -0.00685 -0.00454 0.00107
O18 0.00014 0.00221 0.00279
O19 0.00354 -0.00101 -0.00343
O20 0.00092 -0.00068 -0.00075
O21 0.00405 -0.00022 0.00056
O22 -0.00242 -0.00049 -0.00032
O23 0.00011 0.00015 0.00146
O24 -0.00207 0.00190 0.01134
O25 0.01859 0.00091 -0.00360
O26 -0.00149 0.00572 -0.00219
O27 0.01985 -0.00078 0.00659
O28 -0.00070 0.00064 0.00255
O29 0.00252 0.00089 -0.00108
O30 0.00620 -0.00493 0.00224
K1 0.00047 -0.00084 0.00112
Zn1 -0.00540 -0.00044 -0.00001
Zn2 -0.00776 0.00102 -0.00176
Zn3 0.05114 0.00132 0.01028
Zn4 0.02848 0.02594 -0.00546
Zn5 -0.00916 0.00167 0.00158
Zn6 0.00081 0.00278 -0.00075
Cs1 -0.00159 0.00070 0.00010
Cs2 -0.00031 -0.00062 -0.00014
Au1 0.06067 -0.05543 -0.01429
Au2 0.00211 -0.00295 0.00151
Au3 0.00401 0.00195 -0.00301

O6 moved by -0.01500 0.00000 -0.00002
H1 0.00077 0.00063 0.00087
H2 0.00027 -0.00055 0.00085
H3 -0.00066 0.00167 -0.00169
H4 -0.00113 -0.00132 0.00048
H5 0.00005 -0.00103 0.00122
H6 -0.04297 -0.00051 0.01498
H7 -0.00142 -0.00049 -0.00029
H8 0.00176 0.00101 0.00062
H9 0.00101 -0.00050 0.00225
H10 -0.00023 0.00103 -0.00197
H11 -0.00132 0.00014 -0.00106
H12 0.00372 -0.00072 0.00013
N1 -0.00173 0.00106 -0.00010
N2 -0.00214 -0.00274 0.00147
N3 0.00263 0.00427 -0.00510
N4 -0.00017 0.00402 0.00096
N5 0.00105 0.00117 -0.00249
N6 0.00103 0.00397 -0.00037
O1 0.01229 0.00577 0.00613
O2 0.00059 -0.00279 -0.00070
O3 -0.00053 -0.00114 -0.00007
O4 -0.00250 -0.00510 -0.00461
O5 -0.00269 -0.00174 0.00239
O6 0.20304 -0.02271 -0.02475
O7 0.00336 -0.00168 0.00496
O8 0.00320 0.00122 0.00405
O9 -0.00044 -0.00189 -0.00157
O10 -0.00114 0.00035 0.00085
O11 0.00003 -0.00052 0.00028
O12 -0.00203 0.00188 0.00156
O13 -0.00210 -0.00139 0.00017
O14 0.00064 0.00046 -0.00425
O15 -0.00027 -0.00201 0.00050
O16 0.00383 0.00145 -0.00406
O17 -0.00669 -0.00367 0.00192
O18 0.00220 -0.00144 0.00013
O19 0.00186 0.00275 -0.00011
O20 0.00009 -0.00045 -0.00123
O21 0.00202 -0.00046 0.00035
O22 0.00008 -0.00009 0.00094
O23 0.00074 -0.00010 -0.00175
O24 0.00016 -0.00168 -0.00476
O25 -0.01727 -0.00170 0.00734
O26 0.00000 -0.00628 -0.00210
O27 -0.02216 -0.00144 -0.00596
O28 -0.00113 0.00012 0.00115
O29 -0.00438 0.00121 -0.00093
O30 -0.00675 0.00382 -0.00456
K1 0.00013 -0.00067 0.00022
Zn1 0.00285 0.00043 0.00268
Zn2 0.00677 -0.00080 0.00026
Zn3 -0.04598 -0.00036 -0.00544
Zn4 -0.02789 -0.02896 0.00624
Zn5 0.00658 -0.00239 0.00002
Zn6 -0.00243 0.00132 0.00386
Cs1 -0.00171 0.00107 -0.00018
Cs2 0.00043 -0.00040 -0.00003
Au1 -0.06162 0.05982 0.01413
Au2 0.00153 0.00062 -0.00336
Au3 -0.00329 -0.00158 -0.00047

O6 moved by -0.00568 0.01388 0.00000
H1 0.00081 0.00074 0.00024
H2 0.00024 -0.00091 0.00083
H3 -0.00227 0.00331 -0.00354
H4 0.00057 -0.00004 -0.00104
H5 0.00081 -0.00059 0.00137
H6 -0.01569 0.04102 -0.04240
H7 -0.00122 0.00023 0.00012
H8 0.00032 0.00036 0.00093
H9 -0.00004 -0.00011 -0.00110
H10 -0.00030 0.00058 -0.00092
H11 0.00170 -0.00009 0.00099
H12 0.00131 -0.00048 -0.00001
N1 -0.00046 0.00170 -0.00143
N2 -0.00224 -0.00269 0.00153
N3 0.00488 0.00584 -0.00917
N4 -0.00202 -0.00350 0.00274
N5 0.00091 0.00226 -0.00270
N6 0.00064 0.00427 -0.00100
O1 0.00643 -0.00402 0.00960
O2 0.00107 -0.00013 -0.00174
O3 -0.00136 0.00027 -0.00034
O4 0.00062 0.00088 0.00045
O5 0.00219 -0.00118 -0.00103
O6 0.10213 -0.18822 0.02510
O7 0.00156 0.00057 -0.00722
O8 0.00312 0.00137 0.00548
O9 -0.00082 -0.00320 -0.00119
O10 -0.00086 -0.00036 0.00075
O11 -0.00008 -0.00060 0.00069
O12 -0.00178 0.00205 0.00157
O13 -0.00246 -0.00182 0.00105
O14 0.00011 0.00001 -0.00329
O15 -0.00088 -0.00284 0.00103
O16 0.00384 0.00146 -0.00406
O17 -0.00849 -0.00488 0.00225
O18 0.00107 0.00036 0.00053
O19 -0.00096 0.00359 0.00325
O20 0.00051 -0.00046 -0.00126
O21 0.00221 -0.00054 0.00057
O22 0.00082 0.00024 0.00071
O23 0.00036 -0.00014 -0.00006
O24 -0.00123 -0.00233 -0.00382
O25 -0.00390 -0.00317 0.00284
O26 0.00088 0.01277 -0.00253
O27 0.00030 -0.00436 0.00066
O28 0.00004 0.00081 0.00222
O29 -0.00226 -0.00009 -0.00071
O30 -0.00457 0.00372 -0.00368
K1 0.00031 -0.00113 0.00066
Zn1 -0.00103 0.00178 0.00215
Zn2 0.00317 0.00209 0.00122
Zn3 -0.01007 0.00523 0.00074
Zn4 0.00401 0.00690 -0.00216
Zn5 0.00120 -0.00211 0.00059
Zn6 -0.00067 -0.00276 -0.00084
Cs1 -0.00168 0.00069 -0.00034
Cs2 0.00011 -0.00048 -0.00008
Au1 -0.08255 0.12772 0.02718
Au2 0.00418 0.00273 -0.00140
Au3 -0.00260 -0.00237 -0.00101

O6 moved by 0.00568 -0.01388 0.00000
H1 0.00109 0.00060 0.00082
H2 -0.00006 -0.00014 0.00025
H3 -0.00039 -0.00424 0.00386
H4 0.00007 -0.00086 0.00102
H5 0.00041 -0.00020 -0.00077
H6 0.01475 -0.04094 0.04933
H7 -0.00066 -0.00118 0.00073
H8 0.00216 0.00076 0.00000
H9 0.00089 -0.00069 -0.00079
H10 0.00045 -0.00109 0.00009
H11 -0.00308 0.00175 -0.00187
H12 0.00257 -0.00033 -0.00075
N1 -0.00051 0.00025 -0.00096
N2 -0.00244 -0.00173 0.00158
N3 0.00016 0.00207 0.00347
N4 0.00183 0.00448 0.00049
N5 -0.00187 -0.00157 -0.00199
N6 -0.00006 -0.00335 -0.00669
O1 -0.00202 0.00495 -0.00614
O2 0.00146 -0.00342 0.00044
O3 0.00332 -0.00385 0.00334
O4 -0.00222 0.00423 -0.00240
O5 -0.00119 0.00081 0.00052
O6 -0.09685 0.18095 -0.03579
O7 -0.00118 -0.00067 0.01061
O8 0.00214 0.00061 -0.00013
O9 0.00005 0.00079 -0.00038
O10 -0.00103 0.00119 0.00047
O11 -0.00049 0.00002 0.00034
O12 -0.00157 0.00148 0.00138
O13 -0.00027 0.00040 -0.00334
O14 -0.00051 0.00054 0.00005
O15 -0.00057 -0.00211 0.00075
O16 0.00386 0.00127 -0.00418
O17 -0.00500 -0.00330 0.00074
O18 0.00128 0.00042 0.00238
O19 0.00644 -0.00190 -0.00689
O20 0.00050 -0.00068 -0.00072
O21 0.00385 -0.00014 0.00033
O22 -0.00311 -0.00082 -0.00008
O23 0.00048 0.00019 -0.00020
O24 -0.00066 0.00259 0.01044
O25 0.00488 0.00234 0.00105
O26 -0.00242 -0.01351 -0.00177
O27 -0.00202 0.00220 0.00015
O28 -0.00188 -0.00004 0.00148
O29 0.00037 0.00219 -0.00131
O30 0.00401 -0.00481 0.00128
K1 0.00030 -0.00038 0.00068
Zn1 -0.00152 -0.00180 0.00052
Zn2 -0.00411 -0.00177 -0.00266
Zn3 0.00966 -0.00449 0.00173
Zn4 -0.00188 -0.00744 0.00209
Zn5 -0.00387 0.00130 0.00102
Zn6 -0.00094 0.00690 0.00401
Cs1 -0.00162 0.00108 0.00026
Cs2 0.00001 -0.00053 -0.00010
Au1 0.07617 -0.11608 -0.02491
Au2 -0.00051 -0.00503 -0.00045
Au3 0.00328 0.00270 -0.00245

O6 moved by -0.00183 -0.00280 0.01462
H1 0.00064 0.00035 0.00039
H2 0.00139 0.00181 0.00205
H3 0.00074 -0.00247 -0.00190
H4 -0.00041 -0.00097 0.00016
H5 -0.00172 -0.00051 0.00161
H6 -0.01575 -0.06023 0.53849
H7 -0.00055 -0.00097 -0.00054
H8 0.00122 0.00093 0.00099
H9 -0.00107 -0.00085 -0.00080
H10 0.00193 -0.00032 0.00004
H11 -0.00013 0.00069 -0.00037
H12 0.00164 -0.00019 -0.00035
N1 -0.00071 0.00034 -0.00232
N2 -0.00139 -0.00102 -0.00043
N3 0.00318 0.00459 -0.00484
N4 0.01080 0.03883 0.00271
N5 0.00007 0.00068 -0.00257
N6 0.00202 -0.00817 -0.01324
O1 -0.00062 0.01157 -0.00953
O2 0.00041 -0.00255 -0.00347
O3 0.00212 -0.00185 -0.00047
O4 0.00195 0.00538 -0.00167
O5 -0.00546 -0.00158 0.00411
O6 0.03964 0.07102 -0.68002
O7 -0.00551 -0.03689 0.04756
O8 0.00291 0.00064 0.00339
O9 0.00029 0.00228 0.00130
O10 -0.00102 0.00056 0.00134
O11 -0.00018 -0.00001 0.00099
O12 -0.00222 0.00158 0.00212
O13 -0.00152 -0.00089 -0.00044
O14 -0.00281 0.00024 0.00410
O15 -0.00021 -0.00210 0.00165
O16 0.00337 0.00080 -0.00264
O17 -0.00708 -0.00388 0.00155
O18 0.00578 -0.01113 -0.00023
O19 0.00144 0.00277 -0.00040
O20 0.00022 -0.00140 0.00006
O21 0.00263 -0.00040 0.00086
O22 -0.01103 -0.00686 0.00128
O23 0.00038 0.00019 0.00042
O24 0.00375 0.00273 0.02775
O25 -0.00592 -0.00032 0.00047
O26 -0.00202 -0.00554 -0.00587
O27 -0.00064 -0.00019 -0.00296
O28 -0.00099 0.00041 0.00115
O29 -0.00162 0.00133 -0.00211
O30 0.00178 0.00024 -0.00358
K1 0.00061 -0.00014 -0.00099
Zn1 0.00118 -0.00063 0.00136
Zn2 0.00154 0.00069 0.00292
Zn3 0.01895 -0.00123 0.01948
Zn4 -0.01713 -0.02291 0.01788
Zn5 -0.00008 -0.00165 0.00384
Zn6 -0.00240 0.00142 0.00540
Cs1 -0.00131 0.00129 -0.00224
Cs2 0.00027 -0.00042 -0.00195
Au1 -0.02268 0.02799 0.04923
Au2 0.00238 -0.00277 0.00049
Au3 -0.00113 -0.00034 -0.00119

O6 moved by 0.00183 0.00280 -0.01462
H1 0.00125 0.00099 0.00067
H2 -0.00122 -0.00288 -0.00097
H3 -0.00333 0.00140 0.00227
H4 0.00104 0.00007 -0.00019
H5 0.00296 -0.00029 -0.00103
H6 0.01492 0.06760 -0.60525
H7 -0.00134 0.00003 0.00140
H8 0.00126 0.00020 -0.00006
H9 0.00196 0.00007 -0.00105
H10 -0.00182 -0.00021 -0.00083
H11 -0.00127 0.00100 -0.00053
H12 0.00224 -0.00061 -0.00040
N1 -0.00028 0.00161 -0.00003
N2 -0.00330 -0.00341 0.00356
N3 0.00186 0.00335 -0.00083
N4 -0.01100 -0.03796 0.00060
N5 -0.00107 -0.00004 -0.00211
N6 -0.00140 0.00905 0.00560
O1 0.00505 -0.01059 0.01246
O2 0.00212 -0.00101 0.00219
O3 -0.00013 -0.00173 0.00353
O4 -0.00360 -0.00030 -0.00030
O5 0.00638 0.00120 -0.00452
O6 -0.04040 -0.07480 0.74849
O7 0.00585 0.03691 -0.04473
O8 0.00235 0.00133 0.00197
O9 -0.00106 -0.00466 -0.00287
O10 -0.00088 0.00029 -0.00012
O11 -0.00038 -0.00058 0.00003
O12 -0.00113 0.00195 0.00082
O13 -0.00117 -0.00049 -0.00190
O14 0.00239 0.00031 -0.00733
O15 -0.00123 -0.00285 0.00012
O16 0.00433 0.00193 -0.00561
O17 -0.00642 -0.00430 0.00144
O18 -0.00348 0.01196 0.00318
O19 0.00402 -0.00107 -0.00319
O20 0.00079 0.00027 -0.00205
O21 0.00345 -0.00028 0.00004
O22 0.00879 0.00631 -0.00066
O23 0.00046 -0.00014 -0.00070
O24 -0.00544 -0.00259 -0.02058
O25 0.00703 -0.00051 0.00348
O26 0.00055 0.00492 0.00156
O27 -0.00116 -0.00197 0.00381
O28 -0.00085 0.00035 0.00256
O29 -0.00025 0.00078 0.00009
O30 -0.00246 -0.00132 0.00118
K1 -0.00001 -0.00137 0.00234
Zn1 -0.00369 0.00061 0.00133
Zn2 -0.00252 -0.00045 -0.00442
Zn3 -0.01935 0.00174 -0.01775
Zn4 0.01868 0.02146 -0.01835
Zn5 -0.00256 0.00089 -0.00228
Zn6 0.00078 0.00274 -0.00228
Cs1 -0.00199 0.00048 0.00218
Cs2 -0.00015 -0.00059 0.00178
Au1 0.02265 -0.02602 -0.05107
Au2 0.00127 0.00049 -0.00235
Au3 0.00187 0.00071 -0.00230

O7 moved by 0.01500 0.00000 0.00002
H1 0.00057 -0.00102 0.00182
H2 0.00324 0.00045 0.00184
H3 -0.00142 -0.00060 0.00052
H4 0.00042 -0.00047 0.00013
H5 -0.00040 0.00198 0.00085
H6 0.00088 0.00002 0.00793
H7 -0.00091 -0.00047 0.00055
H8 0.00111 -0.00086 -0.00031
H9 -0.00056 -0.00174 -0.00032
H10 -0.00308 0.00163 -0.00409
H11 -0.00071 0.00091 -0.00038
H12 0.00188 -0.00042 -0.00044
N1 0.00286 -0.00222 -0.00151
N2 -0.00292 -0.00195 0.00179
N3 0.00605 0.00580 -0.00409
N4 0.20964 0.09833 -0.02511
N5 -0.00055 0.00026 -0.00234
N6 -0.00017 0.00068 -0.00218
O1 0.00244 0.00002 0.00116
O2 -0.00068 -0.00169 -0.00096
O3 0.00196 -0.00280 0.00143
O4 -0.00110 0.00254 -0.00092
O5 0.00071 -0.00013 -0.00053
O6 -0.00385 0.00083 -0.00515
O7 -0.23235 -0.16383 0.04978
O8 0.00183 0.00069 0.00236
O9 -0.00038 -0.00135 -0.00123
O10 -0.00097 0.00039 0.00043
O11 -0.00066 0.00118 0.00021
O12 -0.00124 0.00160 0.00135
O13 -0.00145 -0.00064 -0.00147
O14 0.00002 0.00044 -0.00265
O15 0.00145 -0.00068 0.00196
O16 0.00423 0.00154 -0.00420
O17 -0.00774 -0.00575 0.00179
O18 -0.03989 -0.05910 0.00852
O19 0.00150 0.00124 -0.00079
O20 0.00064 -0.00066 -0.00122
O21 0.00309 -0.00020 0.00041
O22 0.06123 0.12236 -0.03573
O23 0.00173 0.00198 0.00320
O24 -0.00096 -0.00013 0.00194
O25 0.00299 -0.00176 0.00499
O26 -0.00065 -0.00010 -0.00214
O27 0.00074 -0.00055 -0.00017
O28 0.00043 0.00270 0.00194
O29 -0.00054 0.00104 -0.00086
O30 -0.00031 -0.00092 -0.00080
K1 0.00068 -0.00084 0.00023
Zn1 -0.00164 0.00002 0.00140
Zn2 -0.00300 0.00014 -0.00050
Zn3 0.00153 0.00067 0.00045
Zn4 0.00076 -0.00132 0.00078
Zn5 -0.00257 0.00038 0.00052
Zn6 -0.00182 0.00197 0.00105
Cs1 -0.00092 -0.00054 0.00090
Cs2 -0.00309 -0.00004 0.00116
Au1 -0.00057 0.00193 -0.00014
Au2 0.00187 -0.00141 -0.00142
Au3 0.00057 0.00049 -0.00178

O7 moved by -0.01500 0.00000 -0.00002
H1 0.00133 0.00238 -0.00078
H2 -0.00297 -0.00143 -0.00072
H3 -0.00117 -0.00045 -0.00017
H4 0.00022 -0.00042 -0.00018
H5 0.00155 -0.00285 -0.00023
H6 -0.00195 0.00123 -0.00926
H7 -0.00098 -0.00047 0.00030
H8 0.00139 0.00198 0.00123
H9 0.00141 0.00094 -0.00154
H10 0.00326 -0.00215 0.00329
H11 -0.00070 0.00077 -0.00052
H12 0.00198 -0.00038 -0.00031
N1 -0.00388 0.00414 -0.00096
N2 -0.00176 -0.00248 0.00133
N3 -0.00102 0.00215 -0.00163
N4 -0.21007 -0.09436 0.02744
N5 -0.00044 0.00039 -0.00235
N6 0.00075 0.00028 -0.00549
O1 0.00217 0.00070 0.00178
O2 0.00315 -0.00189 -0.00038
O3 0.00007 -0.00073 0.00157
O4 -0.00051 0.00259 -0.00101
O5 0.00032 -0.00024 0.00001
O6 0.00252 0.00049 0.00708
O7 0.23120 0.15768 -0.04388
O8 0.00344 0.00126 0.00302
O9 -0.00041 -0.00109 -0.00034
O10 -0.00092 0.00046 0.00080
O11 0.00006 -0.00177 0.00079
O12 -0.00211 0.00193 0.00160
O13 -0.00125 -0.00075 -0.00085
O14 -0.00041 0.00011 -0.00061
O15 -0.00295 -0.00429 -0.00023
O16 0.00346 0.00119 -0.00404
O17 -0.00576 -0.00244 0.00120
O18 0.04272 0.05914 -0.00548
O19 0.00395 0.00051 -0.00276
O20 0.00038 -0.00048 -0.00077
O21 0.00298 -0.00048 0.00050
O22 -0.06195 -0.11883 0.03499
O23 -0.00095 -0.00198 -0.00352
O24 -0.00097 0.00040 0.00459
O25 -0.00197 0.00093 -0.00113
O26 -0.00080 -0.00055 -0.00217
O27 -0.00258 -0.00161 0.00095
O28 -0.00228 -0.00194 0.00178
O29 -0.00133 0.00106 -0.00116
O30 -0.00033 -0.00015 -0.00160
K1 -0.00009 -0.00067 0.00112
Zn1 -0.00090 -0.00003 0.00127
Zn2 0.00206 0.00012 -0.00095
Zn3 -0.00198 -0.00026 0.00181
Zn4 0.00172 0.00065 -0.00109
Zn5 -0.00003 -0.00113 0.00109
Zn6 0.00015 0.00218 0.00209
Cs1 -0.00235 0.00233 -0.00100
Cs2 0.00321 -0.00098 -0.00134
Au1 0.00022 0.00031 -0.00105
Au2 0.00181 -0.00089 -0.00042
Au3 0.00018 -0.00012 -0.00172

O7 moved by -0.00568 0.01388 0.00000
H1 0.00012 -0.00189 0.00181
H2 -0.00705 -0.01049 -0.00652
H3 -0.00140 -0.00064 0.00078
H4 0.00046 -0.00056 0.00014
H5 0.00893 0.00177 -0.00355
H6 -0.00027 -0.00633 0.03029
H7 -0.00098 -0.00029 0.00070
H8 -0.00117 -0.00063 0.00092
H9 -0.00229 -0.00124 -0.00042
H10 0.00088 0.00484 -0.00350
H11 -0.00059 0.00091 -0.00042
H12 0.00187 -0.00033 -0.00036
N1 -0.00236 0.00106 -0.00277
N2 -0.00302 -0.00217 0.00194
N3 0.00330 -0.00157 -0.00876
N4 0.01595 0.43842 -0.04807
N5 0.00011 -0.00074 -0.00213
N6 0.00013 0.00227 -0.00105
O1 0.00285 -0.00071 0.00102
O2 0.00612 0.00476 0.00551
O3 -0.00379 -0.00281 0.00503
O4 -0.00122 0.00126 -0.00081
O5 0.00125 -0.00009 -0.00104
O6 0.00202 0.00192 -0.03125
O7 -0.06840 -0.60543 0.07906
O8 0.00282 0.00351 0.00490
O9 -0.00054 -0.00242 -0.00164
O10 -0.00140 0.00081 -0.00017
O11 0.00180 -0.00035 0.00065
O12 -0.00118 0.00177 0.00137
O13 -0.00155 -0.00028 -0.00165
O14 0.00018 0.00008 -0.00312
O15 0.00054 -0.00213 0.00090
O16 0.00423 0.00177 -0.00435
O17 -0.00723 -0.00203 0.00167
O18 -0.01482 0.17668 -0.01186
O19 0.00058 0.00420 0.00036
O20 0.00066 -0.00053 -0.00142
O21 0.00274 0.00001 0.00045
O22 0.06705 -0.00116 -0.01236
O23 0.00148 0.00007 0.00145
O24 -0.00128 -0.00061 0.00038
O25 -0.00197 -0.00354 0.00319
O26 -0.00070 0.00146 -0.00167
O27 0.00256 -0.00016 0.00015
O28 0.00140 0.00310 0.00110
O29 -0.00071 0.00072 -0.00130
O30 -0.00094 0.00022 -0.00098
K1 0.00040 -0.00115 -0.00048
Zn1 -0.00184 0.00006 0.00178
Zn2 -0.00060 0.00294 -0.00182
Zn3 0.00492 0.00097 0.00458
Zn4 -0.00256 -0.00410 0.00226
Zn5 -0.00052 -0.00454 0.00033
Zn6 -0.00033 -0.00162 0.00024
Cs1 -0.00223 -0.00182 0.00320
Cs2 -0.00124 0.00033 0.00158
Au1 -0.00268 0.00601 0.00101
Au2 0.00099 0.00022 -0.00354
Au3 0.00043 0.00017 -0.00174

O7 moved by 0.00568 -0.01388 0.00000
H1 0.00177 0.00321 -0.00073
H2 0.00698 0.00922 0.00742
H3 -0.00120 -0.00041 -0.00042
H4 0.00018 -0.00033 -0.00018
H5 -0.00762 -0.00244 0.00410
H6 -0.00048 0.00724 -0.03151
H7 -0.00091 -0.00065 0.00015
H8 0.00360 0.00177 0.00004
H9 0.00313 0.00040 -0.00143
H10 -0.00073 -0.00538 0.00268
H11 -0.00081 0.00077 -0.00049
H12 0.00199 -0.00047 -0.00040
N1 0.00145 0.00072 0.00040
N2 -0.00167 -0.00226 0.00117
N3 0.00185 0.00947 0.00292
N4 -0.00206 -0.39764 0.04367
N5 -0.00109 0.00138 -0.00255
N6 0.00045 -0.00130 -0.00660
O1 0.00176 0.00141 0.00191
O2 -0.00341 -0.00817 -0.00667
O3 0.00572 -0.00081 -0.00197
O4 -0.00040 0.00385 -0.00110
O5 -0.00021 -0.00027 0.00052
O6 -0.00348 -0.00045 0.03324
O7 0.05467 0.55910 -0.06740
O8 0.00244 -0.00149 0.00052
O9 -0.00024 -0.00003 0.00006
O10 -0.00050 0.00004 0.00139
O11 -0.00242 -0.00018 0.00035
O12 -0.00216 0.00176 0.00158
O13 -0.00116 -0.00112 -0.00068
O14 -0.00057 0.00046 -0.00015
O15 -0.00193 -0.00275 0.00089
O16 0.00346 0.00096 -0.00389
O17 -0.00630 -0.00620 0.00134
O18 0.01701 -0.16748 0.01394
O19 0.00480 -0.00246 -0.00386
O20 0.00035 -0.00061 -0.00056
O21 0.00333 -0.00069 0.00046
O22 -0.06924 -0.00087 0.01313
O23 -0.00063 0.00003 -0.00168
O24 -0.00065 0.00086 0.00613
O25 0.00302 0.00271 0.00072
O26 -0.00075 -0.00209 -0.00263
O27 -0.00433 -0.00196 0.00062
O28 -0.00322 -0.00233 0.00257
O29 -0.00116 0.00138 -0.00072
O30 0.00030 -0.00129 -0.00140
K1 0.00021 -0.00037 0.00182
Zn1 -0.00071 -0.00007 0.00089
Zn2 -0.00039 -0.00266 0.00037
Zn3 -0.00531 -0.00056 -0.00231
Zn4 0.00500 0.00338 -0.00255
Zn5 -0.00212 0.00370 0.00123
Zn6 -0.00127 0.00574 0.00289
Cs1 -0.00110 0.00357 -0.00323
Cs2 0.00137 -0.00133 -0.00177
Au1 0.00231 -0.00373 -0.00215
Au2 0.00266 -0.00248 0.00165
Au3 0.00032 0.00020 -0.00176

O7 moved by -0.00183 -0.00280 0.01462
H1 0.00109 0.00124 0.00039
H2 0.00218 0.00484 0.00308
H3 -0.00096 -0.00030 -0.00113
H4 0.00009 -0.00035 -0.00048
H5 -0.00213 -0.00233 0.00276
H6 0.00267 0.01543 -0.01817
H7 -0.00083 -0.00046 -0.00021
H8 0.00216 0.00200 0.00094
H9 0.00184 0.00054 0.00057
H10 0.00013 -0.00393 0.00357
H11 -0.00063 0.00065 -0.00059
H12 0.00185 -0.00048 -0.00047
N1 -0.00097 -0.00153 0.00371
N2 -0.00134 -0.00158 0.00002
N3 0.00009 0.00457 0.00235
N4 -0.06494 -0.14171 0.15969
N5 -0.00006 0.00112 -0.00255
N6 0.00128 -0.00096 -0.00874
O1 0.00140 0.00196 0.00257
O2 -0.00027 -0.00594 -0.00480
O3 0.00246 -0.00047 -0.00119
O4 -0.00002 0.00389 -0.00083
O5 -0.00064 -0.00070 0.00133
O6 -0.00386 -0.01062 0.05347
O7 0.10296 0.24254 -0.13326
O8 0.00234 0.00028 0.00083
O9 -0.00032 -0.00051 0.00046
O10 -0.00087 0.00023 0.00125
O11 -0.00056 -0.00039 -0.00008
O12 -0.00213 0.00184 0.00210
O13 -0.00164 -0.00114 -0.00023
O14 -0.00118 -0.00026 0.00099
O15 0.00219 0.00015 0.00147
O16 0.00329 0.00092 -0.00301
O17 -0.00571 -0.00367 0.00068
O18 0.01869 -0.03976 -0.03691
O19 0.00477 -0.00105 -0.00410
O20 0.00029 -0.00108 -0.00010
O21 0.00275 -0.00051 0.00076
O22 -0.06310 -0.06194 -0.01963
O23 0.00031 -0.00004 -0.00249
O24 -0.00066 0.00109 0.00788
O25 0.00267 0.00176 -0.00037
O26 -0.00092 -0.00217 -0.00298
O27 -0.00425 -0.00235 -0.00099
O28 -0.00272 -0.00129 0.00103
O29 -0.00136 0.00115 -0.00052
O30 0.00066 -0.00105 -0.00144
K1 0.00029 -0.00081 -0.00048
Zn1 -0.00054 0.00023 0.00013
Zn2 0.00091 -0.00131 0.00028
Zn3 -0.00783 -0.00072 -0.00248
Zn4 0.00713 0.00490 -0.00213
Zn5 -0.00134 0.00245 0.00256
Zn6 -0.00034 0.00327 0.00404
Cs1 -0.00180 0.00260 -0.00251
Cs2 0.00171 -0.00050 -0.00180
Au1 0.00335 -0.00524 -0.00324
Au2 0.00220 -0.00230 0.00069
Au3 0.00011 -0.00022 -0.00170

O7 moved by 0.00183 0.00280 -0.01462
H1 0.00081 0.00012 0.00066
H2 -0.00197 -0.00585 -0.00193
H3 -0.00163 -0.00075 0.00145
H4 0.00056 -0.00054 0.00043
H5 0.00328 0.00152 -0.00212
H6 -0.00319 -0.01374 0.01747
H7 -0.00106 -0.00047 0.00105
H8 0.00032 -0.00087 0.00000
H9 -0.00099 -0.00133 -0.00243
H10 0.00004 0.00342 -0.00432
H11 -0.00078 0.00102 -0.00032
H12 0.00201 -0.00033 -0.00029
N1 -0.00004 0.00348 -0.00612
N2 -0.00332 -0.00284 0.00307
N3 0.00495 0.00340 -0.00803
N4 0.06671 0.14825 -0.15515
N5 -0.00093 -0.00045 -0.00214
N6 -0.00069 0.00190 0.00101
O1 0.00320 -0.00122 0.00038
O2 0.00277 0.00238 0.00342
O3 -0.00045 -0.00308 0.00417
O4 -0.00157 0.00124 -0.00109
O5 0.00165 0.00032 -0.00182
O6 0.00235 0.01133 -0.04945
O7 -0.10541 -0.24776 0.13056
O8 0.00293 0.00167 0.00454
O9 -0.00046 -0.00191 -0.00202
O10 -0.00102 0.00061 -0.00002
O11 0.00000 -0.00018 0.00111
O12 -0.00123 0.00169 0.00086
O13 -0.00107 -0.00026 -0.00208
O14 0.00078 0.00080 -0.00421
O15 -0.00371 -0.00513 0.00025
O16 0.00439 0.00180 -0.00521
O17 -0.00780 -0.00452 0.00229
O18 -0.01645 0.03980 0.04066
O19 0.00067 0.00278 0.00054
O20 0.00072 -0.00006 -0.00187
O21 0.00333 -0.00017 0.00016
O22 0.06161 0.06206 0.02163
O23 0.00054 0.00010 0.00221
O24 -0.00126 -0.00082 -0.00129
O25 -0.00163 -0.00260 0.00421
O26 -0.00053 0.00150 -0.00134
O27 0.00241 0.00018 0.00176
O28 0.00086 0.00204 0.00266
O29 -0.00052 0.00095 -0.00149
O30 -0.00128 -0.00003 -0.00096
K1 0.00031 -0.00070 0.00182
Zn1 -0.00198 -0.00024 0.00253
Zn2 -0.00185 0.00156 -0.00171
Zn3 0.00728 0.00112 0.00469
Zn4 -0.00459 -0.00552 0.00184
Zn5 -0.00127 -0.00320 -0.00093
Zn6 -0.00131 0.00087 -0.00086
Cs1 -0.00149 -0.00081 0.00240
Cs2 -0.00158 -0.00052 0.00161
Au1 -0.00365 0.00740 0.00204
Au2 0.00147 -0.00001 -0.00252
Au3 0.00064 0.00059 -0.00179

O8 moved by 0.01500 0.00000 0.00002
H1 -0.00228 0.00115 0.00068
H2 0.00056 0.00071 0.00043
H3 -0.00106 -0.00046 -0.00070
H4 0.00041 -0.00041 -0.00029
H5 0.00095 -0.00067 0.00075
H6 -0.00003 0.00039 -0.00005
H7 -0.00083 -0.00052 0.00021
H8 -0.00197 0.00053 0.00257
H9 -0.00008 -0.00047 -0.00012
H10 0.00059 -0.00224 -0.00036
H11 -0.00061 0.00081 -0.00052
H12 0.00173 -0.00051 -0.00068
N1 -0.00416 0.00698 0.00317
N2 -0.00273 -0.00240 0.00177
N3 0.26767 0.12766 0.15416
N4 0.00177 0.00050 0.00107
N5 0.00182 -0.00025 -0.00330
N6 0.00060 0.00073 -0.00466
O1 0.00198 0.00026 0.00197
O2 0.00439 -0.00548 0.00063
O3 0.00129 -0.00036 -0.00028
O4 -0.00094 0.00263 -0.00007
O5 0.00061 -0.00030 0.00033
O6 -0.00126 0.00092 0.00111
O7 -0.00060 -0.00001 0.00114
O8 -0.29464 -0.20151 -0.22627
O9 -0.00020 -0.00163 -0.00070
O10 -0.00143 0.00066 0.00082
O11 0.00549 -0.00536 0.00098
O12 -0.00133 0.00176 0.00145
O13 -0.00196 -0.00072 -0.00058
O14 -0.00042 -0.00011 -0.00119
O15 -0.00042 -0.00401 0.00053
O16 0.00401 0.00163 -0.00426
O17 0.07188 0.08308 0.08541
O18 0.00063 0.00014 0.00159
O19 -0.04964 -0.00781 -0.01100
O20 0.00065 -0.00026 -0.00078
O21 0.00175 0.00020 0.00171
O22 -0.00248 -0.00009 0.00035
O23 0.00343 -0.00097 -0.00356
O24 -0.00120 0.00019 0.00377
O25 0.00088 0.00436 0.00606
O26 -0.00063 -0.00079 -0.00264
O27 0.00072 -0.00080 0.00062
O28 0.00511 0.00088 -0.00165
O29 -0.00056 0.00121 -0.00005
O30 -0.00050 -0.00108 0.00001
K1 -0.00007 0.00031 -0.00108
Zn1 -0.00172 -0.00014 0.00031
Zn2 -0.00251 -0.00141 -0.00095
Zn3 0.00078 0.00047 -0.00065
Zn4 0.00108 0.00015 -0.00070
Zn5 -0.00647 0.00090 -0.01210
Zn6 -0.00111 0.00108 0.00986
Cs1 0.00142 0.00179 0.00077
Cs2 -0.00101 -0.00219 -0.00045
Au1 0.00003 0.00083 -0.00074
Au2 0.00187 -0.00091 -0.00192
Au3 0.00067 0.00092 -0.00194

O8 moved by -0.01500 0.00000 -0.00002
H1 0.00421 0.00018 0.00039
H2 -0.00037 -0.00180 0.00065
H3 -0.00154 -0.00059 0.00107
H4 0.00023 -0.00048 0.00025
H5 0.00029 -0.00012 -0.00018
H6 -0.00079 0.00094 -0.00063
H7 -0.00106 -0.00042 0.00065
H8 0.00446 0.00059 -0.00167
H9 0.00092 -0.00033 -0.00177
H10 -0.00044 0.00172 -0.00048
H11 -0.00080 0.00087 -0.00038
H12 0.00214 -0.00030 -0.00008
N1 0.00320 -0.00507 -0.00556
N2 -0.00196 -0.00202 0.00136
N3 -0.25933 -0.11223 -0.14900
N4 -0.00200 0.00019 0.00218
N5 -0.00291 0.00085 -0.00137
N6 -0.00003 0.00025 -0.00296
O1 0.00264 0.00045 0.00096
O2 -0.00190 0.00192 -0.00191
O3 0.00069 -0.00319 0.00335
O4 -0.00068 0.00248 -0.00185
O5 0.00043 -0.00007 -0.00086
O6 -0.00012 0.00033 0.00057
O7 0.00101 0.00024 0.00201
O8 0.29515 0.19301 0.21942
O9 -0.00059 -0.00082 -0.00088
O10 -0.00046 0.00020 0.00039
O11 -0.00619 0.00484 0.00000
O12 -0.00202 0.00177 0.00149
O13 -0.00072 -0.00063 -0.00174
O14 0.00004 0.00066 -0.00210
O15 -0.00102 -0.00092 0.00123
O16 0.00368 0.00109 -0.00400
O17 -0.08349 -0.08777 -0.07953
O18 0.00169 0.00071 0.00134
O19 0.05478 0.00911 0.00615
O20 0.00036 -0.00088 -0.00121
O21 0.00436 -0.00088 -0.00084
O22 0.00022 -0.00044 0.00026
O23 -0.00260 0.00103 0.00332
O24 -0.00072 0.00005 0.00272
O25 0.00012 -0.00516 -0.00212
O26 -0.00079 0.00017 -0.00168
O27 -0.00251 -0.00135 0.00019
O28 -0.00711 -0.00012 0.00545
O29 -0.00131 0.00089 -0.00196
O30 -0.00015 -0.00001 -0.00240
K1 0.00066 -0.00184 0.00245
Zn1 -0.00081 0.00014 0.00238
Zn2 0.00154 0.00167 -0.00053
Zn3 -0.00118 -0.00003 0.00292
Zn4 0.00133 -0.00084 0.00042
Zn5 0.00389 -0.00161 0.01358
Zn6 -0.00066 0.00293 -0.00686
Cs1 -0.00450 -0.00007 -0.00092
Cs2 0.00114 0.00117 0.00028
Au1 -0.00039 0.00144 -0.00045
Au2 0.00180 -0.00138 0.00006
Au3 0.00009 -0.00054 -0.00157

O8 moved by -0.00568 0.01388 0.00000
H1 0.00150 0.00097 0.00103
H2 0.00082 0.00134 0.00194
H3 -0.00107 -0.00045 -0.00078
H4 0.00045 -0.00037 -0.00041
H5 0.00043 -0.00143 0.00162
H6 -0.00037 0.00023 0.00040
H7 -0.00091 -0.00058 0.00023
H8 0.00024 0.00037 0.00110
H9 0.00028 -0.00062 -0.00075
H10 0.00033 -0.00044 0.00010
H11 -0.00059 0.00098 -0.00051
H12 0.00180 -0.00040 -0.00054
N1 -0.00083 -0.00122 -0.00083
N2 -0.00161 -0.00234 0.00083
N3 0.01320 0.18443 0.09956
N4 0.00272 -0.00345 0.00007
N5 -0.00059 0.00185 -0.00330
N6 0.00014 -0.00043 -0.00540
O1 0.00205 -0.00014 0.00193
O2 0.00391 -0.00558 0.00096
O3 0.00195 -0.00054 -0.00107
O4 -0.00092 0.00238 -0.00024
O5 0.00056 -0.00005 0.00017
O6 -0.00069 0.00080 0.00044
O7 0.00026 0.00252 0.00150
O8 -0.06889 -0.14411 -0.16064
O9 -0.00031 -0.00053 0.00000
O10 -0.00051 -0.00026 0.00153
O11 -0.00316 0.00154 -0.00047
O12 -0.00188 0.00197 0.00196
O13 -0.00155 -0.00133 -0.00058
O14 -0.00035 0.00038 -0.00101
O15 -0.00033 -0.00123 0.00031
O16 0.00350 0.00116 -0.00368
O17 0.04222 -0.01485 0.02335
O18 -0.00261 0.00385 0.00006
O19 0.01988 -0.02830 0.03847
O20 0.00046 -0.00056 -0.00048
O21 0.00281 -0.00050 0.00081
O22 -0.00289 0.00031 0.00032
O23 0.00074 0.00050 -0.00027
O24 -0.00112 0.00065 0.00442
O25 0.00021 0.00112 0.00168
O26 -0.00102 -0.00053 -0.00193
O27 -0.00032 -0.00044 0.00052
O28 -0.00093 -0.00008 0.00087
O29 -0.00077 0.00136 -0.00067
O30 -0.00008 0.00024 -0.00037
K1 0.00047 -0.00062 0.00091
Zn1 -0.00172 -0.00047 0.00030
Zn2 -0.00105 -0.00104 -0.00013
Zn3 0.00039 -0.00028 0.00067
Zn4 0.00118 -0.00067 -0.00059
Zn5 -0.00440 -0.00279 -0.00401
Zn6 -0.00072 0.00644 0.00508
Cs1 -0.00179 0.00212 -0.00053
Cs2 -0.00067 -0.00158 -0.00061
Au1 -0.00028 0.00131 -0.00045
Au2 0.00185 -0.00071 -0.00215
Au3 0.00052 0.00009 -0.00078

O8 moved by 0.00568 -0.01388 0.00000
H1 0.00041 0.00038 0.00000
H2 -0.00067 -0.00244 -0.00090
H3 -0.00153 -0.00061 0.00116
H4 0.00019 -0.00052 0.00038
H5 0.00082 0.00067 -0.00106
H6 -0.00046 0.00111 -0.00108
H7 -0.00098 -0.00035 0.00063
H8 0.00225 0.00076 -0.00017
H9 0.00057 -0.00017 -0.00114
H10 -0.00020 -0.00004 -0.00094
H11 -0.00082 0.00070 -0.00039
H12 0.00206 -0.00040 -0.00021
N1 -0.00010 0.00311 -0.00160
N2 -0.00309 -0.00210 0.00231
N3 -0.00682 -0.17840 -0.10514
N4 -0.00304 0.00422 0.00322
N5 -0.00043 -0.00120 -0.00138
N6 0.00043 0.00142 -0.00219
O1 0.00258 0.00085 0.00098
O2 -0.00141 0.00209 -0.00225
O3 -0.00001 -0.00306 0.00417
O4 -0.00069 0.00273 -0.00170
O5 0.00047 -0.00032 -0.00071
O6 -0.00068 0.00045 0.00125
O7 0.00017 -0.00237 0.00165
O8 0.07246 0.15007 0.16626
O9 -0.00047 -0.00192 -0.00160
O10 -0.00138 0.00111 -0.00032
O11 0.00248 -0.00206 0.00148
O12 -0.00146 0.00155 0.00098
O13 -0.00115 -0.00006 -0.00177
O14 -0.00002 0.00017 -0.00229
O15 -0.00112 -0.00371 0.00147
O16 0.00421 0.00157 -0.00458
O17 -0.05566 0.00571 -0.02048
O18 0.00505 -0.00313 0.00292
O19 -0.01425 0.02920 -0.04228
O20 0.00055 -0.00057 -0.00152
O21 0.00329 -0.00019 0.00008
O22 0.00070 -0.00086 0.00029
O23 0.00007 -0.00044 0.00005
O24 -0.00080 -0.00040 0.00205
O25 0.00079 -0.00204 0.00217
O26 -0.00043 -0.00009 -0.00238
O27 -0.00150 -0.00172 0.00027
O28 -0.00090 0.00085 0.00287
O29 -0.00111 0.00074 -0.00137
O30 -0.00057 -0.00132 -0.00205
K1 0.00013 -0.00091 0.00047
Zn1 -0.00081 0.00047 0.00241
Zn2 0.00012 0.00134 -0.00134
Zn3 -0.00082 0.00070 0.00164
Zn4 0.00125 -0.00002 0.00032
Zn5 0.00190 0.00200 0.00570
Zn6 -0.00095 -0.00243 -0.00200
Cs1 -0.00146 -0.00037 0.00044
Cs2 0.00079 0.00058 0.00044
Au1 -0.00008 0.00097 -0.00074
Au2 0.00182 -0.00157 0.00031
Au3 0.00023 0.00028 -0.00274

O8 moved by -0.00183 -0.00280 0.01462
H1 -0.00072 -0.00067 0.00378
H2 0.00028 0.00068 0.00190
H3 -0.00051 -0.00025 -0.00268
H4 0.00041 -0.00025 -0.00100
H5 -0.00017 -0.00013 0.00157
H6 0.00052 -0.00149 0.00081
H7 -0.00085 -0.00058 -0.00018
H8 0.00032 0.00057 0.00075
H9 0.00047 -0.00062 0.00060
H10 0.00031 -0.00128 0.00027
H11 -0.00077 0.00118 -0.00106
H12 0.00173 -0.00050 -0.00090
N1 -0.00375 0.00539 0.00261
N2 -0.00059 -0.00130 -0.00105
N3 0.10283 0.12293 0.42074
N4 0.00087 -0.00168 0.00094
N5 0.00011 -0.00129 -0.00320
N6 0.00077 -0.00067 -0.00811
O1 0.00168 -0.00024 0.00325
O2 0.00267 -0.00284 -0.00112
O3 0.00104 -0.00465 0.00028
O4 -0.00070 0.00242 0.00032
O5 0.00038 -0.00015 0.00155
O6 -0.00192 0.00298 0.00189
O7 0.00004 0.00185 0.00018
O8 -0.14861 -0.20060 -0.52245
O9 -0.00038 -0.00053 0.00072
O10 -0.00109 0.00093 0.00123
O11 0.00360 -0.00326 -0.00061
O12 -0.00205 0.00213 0.00290
O13 -0.00146 0.00005 0.00164
O14 -0.00098 -0.00018 0.00030
O15 -0.00016 -0.00326 0.00055
O16 0.00270 0.00059 -0.00265
O17 0.01715 0.01514 -0.03993
O18 0.00011 0.00152 0.00049
O19 0.02547 0.06115 0.14166
O20 0.00035 -0.00142 0.00045
O21 0.00213 0.00014 0.00161
O22 -0.00165 0.00030 -0.00034
O23 0.00256 -0.00091 -0.00392
O24 -0.00130 0.00103 0.00628
O25 0.00163 0.00100 0.00238
O26 -0.00257 -0.00052 0.00002
O27 -0.00054 -0.00086 -0.00036
O28 -0.00257 0.00092 -0.00167
O29 -0.00073 0.00130 0.00053
O30 0.00076 0.00041 0.00095
K1 -0.00081 0.00088 -0.00242
Zn1 -0.00203 -0.00050 -0.00150
Zn2 -0.00101 0.00019 -0.00147
Zn3 -0.00012 -0.00146 -0.00170
Zn4 0.00293 -0.00142 -0.00213
Zn5 -0.00778 -0.00184 -0.00083
Zn6 0.01053 0.01163 0.00245
Cs1 0.00033 0.00026 -0.00091
Cs2 -0.00124 -0.00249 0.00043
Au1 0.00014 0.00059 -0.00091
Au2 0.00170 -0.00064 -0.00138
Au3 0.00045 0.00029 -0.00158

O8 moved by 0.00183 0.00280 -0.01462
H1 0.00257 0.00204 -0.00276
H2 -0.00009 -0.00177 -0.00081
H3 -0.00209 -0.00081 0.00304
H4 0.00023 -0.00064 0.00096
H5 0.00141 -0.00068 -0.00097
H6 -0.00132 0.00277 -0.00146
H7 -0.00103 -0.00036 0.00104
H8 0.00214 0.00056 0.00020
H9 0.00038 -0.00017 -0.00246
H10 -0.00018 0.00079 -0.00109
H11 -0.00064 0.00050 0.00015
H12 0.00214 -0.00031 0.00014
N1 0.00278 -0.00341 -0.00502
N2 -0.00409 -0.00313 0.00416
N3 -0.08337 -0.09859 -0.40568
N4 -0.00112 0.00234 0.00230
N5 -0.00106 0.00192 -0.00153
N6 -0.00020 0.00163 0.00047
O1 0.00294 0.00094 -0.00033
O2 -0.00015 -0.00064 -0.00025
O3 0.00093 0.00110 0.00272
O4 -0.00091 0.00270 -0.00226
O5 0.00065 -0.00022 -0.00208
O6 0.00050 -0.00166 -0.00018
O7 0.00038 -0.00158 0.00293
O8 0.13912 0.18357 0.50198
O9 -0.00039 -0.00191 -0.00230
O10 -0.00081 -0.00009 -0.00003
O11 -0.00416 0.00266 0.00166
O12 -0.00130 0.00140 0.00005
O13 -0.00125 -0.00145 -0.00399
O14 0.00060 0.00073 -0.00358
O15 -0.00130 -0.00171 0.00124
O16 0.00499 0.00214 -0.00559
O17 -0.03161 -0.02403 0.04149
O18 0.00219 -0.00063 0.00244
O19 -0.01886 -0.05611 -0.13893
O20 0.00066 0.00029 -0.00243
O21 0.00393 -0.00082 -0.00070
O22 -0.00060 -0.00083 0.00095
O23 -0.00175 0.00095 0.00368
O24 -0.00062 -0.00078 0.00023
O25 -0.00059 -0.00189 0.00144
O26 0.00110 -0.00012 -0.00432
O27 -0.00128 -0.00130 0.00112
O28 0.00079 -0.00015 0.00534
O29 -0.00114 0.00081 -0.00256
O30 -0.00137 -0.00146 -0.00333
K1 0.00143 -0.00240 0.00378
Zn1 -0.00051 0.00049 0.00418
Zn2 0.00006 0.00008 0.00004
Zn3 -0.00032 0.00183 0.00396
Zn4 -0.00046 0.00071 0.00185
Zn5 0.00514 0.00105 0.00264
Zn6 -0.01212 -0.00744 0.00096
Cs1 -0.00358 0.00148 0.00079
Cs2 0.00137 0.00149 -0.00064
Au1 -0.00051 0.00168 -0.00028
Au2 0.00197 -0.00165 -0.00044
Au3 0.00029 0.00008 -0.00195

O9 moved by 0.01500 0.00000 0.00002
H1 0.00098 0.00047 0.00047
H2 0.00021 -0.00042 0.00074
H3 -0.00167 -0.00065 0.00074
H4 0.00324 -0.00492 0.00667
H5 0.00033 -0.00040 0.00018
H6 -0.00023 0.00070 -0.00033
H7 -0.00187 -0.00010 -0.00022
H8 0.00137 0.00058 0.00053
H9 0.00039 -0.00044 -0.00100
H10 0.00025 -0.00027 -0.00034
H11 -0.00084 0.00061 -0.00056
H12 0.00076 -0.00062 0.00053
N1 -0.00074 0.00057 -0.00061
N2 0.00038 0.00089 -0.00179
N3 0.00205 0.00363 -0.00276
N4 -0.00054 0.00068 0.00196
N5 -0.00765 0.00125 -0.00091
N6 0.20016 0.15050 0.00601
O1 0.00258 0.00071 0.00122
O2 0.00065 -0.00100 -0.00107
O3 0.00138 -0.00168 0.00212
O4 -0.00176 0.00763 -0.01550
O5 0.00166 -0.00043 0.00037
O6 -0.00064 0.00018 0.00148
O7 0.00022 -0.00005 0.00161
O8 0.00283 0.00116 0.00277
O9 -0.19252 -0.26267 0.00457
O10 0.00095 -0.00081 0.00070
O11 -0.00014 -0.00005 0.00037
O12 -0.00136 0.00045 0.00200
O13 0.00159 0.00132 -0.00240
O14 0.01115 0.08766 -0.02897
O15 -0.00007 -0.00225 0.00061
O16 0.00200 0.00015 -0.00278
O17 -0.00638 -0.00409 0.00112
O18 0.00133 0.00029 0.00135
O19 0.00288 0.00101 -0.00186
O20 0.00043 -0.00485 0.00011
O21 0.01103 0.00075 0.00162
O22 -0.00115 -0.00033 -0.00020
O23 0.00068 -0.00015 -0.00034
O24 -0.03376 0.02525 0.02853
O25 0.00046 -0.00096 0.00167
O26 -0.00049 0.00008 -0.00192
O27 -0.00069 -0.00120 0.00056
O28 -0.00101 0.00064 0.00209
O29 0.00009 0.00064 -0.00206
O30 -0.00145 -0.00087 -0.00094
K1 -0.00211 -0.00353 0.00044
Zn1 -0.00284 0.00161 0.00298
Zn2 -0.00089 0.00044 -0.00024
Zn3 0.00271 0.00400 0.00049
Zn4 0.00051 -0.00060 -0.00095
Zn5 -0.00107 -0.00026 0.00049
Zn6 -0.00114 0.00162 0.00121
Cs1 0.00385 -0.00141 -0.00673
Cs2 0.00071 0.00064 -0.00173
Au1 -0.00020 0.00160 -0.00087
Au2 0.00313 -0.00346 0.00016
Au3 0.00019 0.00075 -0.00138

O9 moved by -0.01500 0.00000 -0.00002
H1 0.00091 0.00088 0.00058
H2 -0.00003 -0.00065 0.00034
H3 -0.00092 -0.00041 -0.00038
H4 -0.00265 0.00410 -0.00652
H5 0.00091 -0.00039 0.00040
H6 -0.00058 0.00061 -0.00034
H7 -0.00006 -0.00081 0.00108
H8 0.00110 0.00055 0.00041
H9 0.00046 -0.00036 -0.00088
H10 -0.00010 -0.00023 -0.00048
H11 -0.00056 0.00106 -0.00035
H12 0.00310 -0.00020 -0.00127
N1 -0.00023 0.00138 -0.00176
N2 -0.00503 -0.00528 0.00488
N3 0.00304 0.00434 -0.00304
N4 0.00029 0.00004 0.00129
N5 0.00665 -0.00060 -0.00378
N6 -0.20080 -0.15835 -0.01469
O1 0.00203 0.00000 0.00171
O2 0.00188 -0.00254 -0.00023
O3 0.00059 -0.00188 0.00093
O4 0.00011 -0.00254 0.01343
O5 -0.00054 0.00006 -0.00089
O6 -0.00075 0.00108 0.00025
O7 0.00020 0.00027 0.00153
O8 0.00244 0.00082 0.00264
O9 0.19116 0.27039 -0.00639
O10 -0.00284 0.00164 0.00053
O11 -0.00042 -0.00054 0.00066
O12 -0.00197 0.00305 0.00094
O13 -0.00429 -0.00270 0.00006
O14 -0.01074 -0.08908 0.02627
O15 -0.00137 -0.00270 0.00117
O16 0.00569 0.00257 -0.00545
O17 -0.00715 -0.00411 0.00189
O18 0.00098 0.00056 0.00157
O19 0.00252 0.00075 -0.00165
O20 0.00065 0.00361 -0.00207
O21 -0.00482 -0.00135 -0.00066
O22 -0.00110 -0.00021 0.00080
O23 0.00016 0.00019 0.00007
O24 0.03273 -0.02456 -0.02165
O25 0.00055 0.00011 0.00222
O26 -0.00096 -0.00070 -0.00237
O27 -0.00110 -0.00096 0.00024
O28 -0.00082 0.00014 0.00162
O29 -0.00195 0.00146 0.00003
O30 0.00080 -0.00020 -0.00145
K1 0.00268 0.00198 0.00092
Zn1 0.00023 -0.00159 -0.00026
Zn2 -0.00007 -0.00016 -0.00122
Zn3 -0.00304 -0.00355 0.00171
Zn4 0.00189 -0.00011 0.00061
Zn5 -0.00155 -0.00052 0.00108
Zn6 -0.00050 0.00248 0.00191
Cs1 -0.00721 0.00332 0.00687
Cs2 -0.00057 -0.00167 0.00157
Au1 -0.00017 0.00068 -0.00031
Au2 0.00052 0.00118 -0.00201
Au3 0.00055 -0.00037 -0.00210

O9 moved by -0.00568 0.01388 0.00000
H1 0.00073 0.00029 0.00040
H2 0.00026 -0.00025 0.00024
H3 -0.00076 -0.00099 0.00116
H4 -0.00935 -0.00535 0.01792
H5 0.00068 -0.00036 0.00035
H6 -0.00025 0.00064 -0.00108
H7 -0.00387 0.00208 -0.00012
H8 0.00104 0.00046 0.00022
H9 0.00043 -0.00049 -0.00110
H10 0.00012 -0.00029 -0.00037
H11 -0.00061 0.00009 -0.00060
H12 -0.00012 0.00034 -0.00033
N1 -0.00057 -0.00163 -0.00002
N2 -0.00002 -0.00607 0.00091
N3 0.00363 0.00404 -0.00462
N4 -0.00094 0.00241 0.00197
N5 -0.00165 0.00191 -0.00217
N6 0.04994 0.34555 0.03318
O1 0.00229 0.00113 0.00093
O2 0.00072 -0.00089 -0.00032
O3 0.00081 -0.00168 0.00148
O4 0.00697 0.00134 -0.02030
O5 0.00615 -0.00062 0.00170
O6 -0.00009 -0.00092 0.00364
O7 0.00009 -0.00107 0.00195
O8 0.00218 0.00147 0.00339
O9 -0.16462 -0.46402 -0.07915
O10 -0.00056 -0.00149 0.00026
O11 -0.00007 0.00122 0.00053
O12 -0.00253 0.00434 0.00248
O13 -0.00146 -0.00002 -0.00188
O14 0.07492 0.05757 -0.03611
O15 -0.00012 -0.00123 -0.00010
O16 0.00281 0.00270 -0.00415
O17 -0.00781 -0.00355 0.00225
O18 0.00166 -0.00076 0.00185
O19 0.00227 0.00057 -0.00054
O20 -0.00004 0.00230 -0.00214
O21 0.00492 -0.00069 0.00097
O22 -0.00090 -0.00085 0.00004
O23 0.00076 0.00049 -0.00055
O24 0.04070 0.05648 0.08134
O25 0.00064 -0.00121 0.00175
O26 -0.00064 0.00114 -0.00101
O27 -0.00044 -0.00154 0.00119
O28 -0.00047 0.00057 0.00235
O29 0.00069 -0.00087 -0.00099
O30 -0.00190 0.00048 0.00035
K1 -0.00253 -0.00565 0.00124
Zn1 -0.00262 0.00172 0.00170
Zn2 -0.00055 0.00072 -0.00047
Zn3 0.00554 0.00804 -0.00554
Zn4 -0.00144 -0.00101 -0.00488
Zn5 -0.00131 -0.00078 -0.00088
Zn6 -0.00072 0.00193 0.00053
Cs1 -0.00467 0.00392 0.00393
Cs2 -0.00029 0.00166 -0.00149
Au1 -0.00032 0.00199 -0.00021
Au2 0.00314 -0.00413 0.00065
Au3 0.00008 -0.00120 -0.00173

O9 moved by 0.00568 -0.01388 0.00000
H1 0.00117 0.00105 0.00065
H2 -0.00008 -0.00082 0.00084
H3 -0.00183 -0.00007 -0.00080
H4 0.00982 0.00467 -0.01764
H5 0.00056 -0.00043 0.00024
H6 -0.00056 0.00068 0.00043
H7 0.00201 -0.00301 0.00099
H8 0.00143 0.00066 0.00072
H9 0.00042 -0.00030 -0.00077
H10 0.00003 -0.00021 -0.00045
H11 -0.00079 0.00159 -0.00031
H12 0.00399 -0.00114 -0.00044
N1 -0.00040 0.00359 -0.00236
N2 -0.00465 0.00156 0.00223
N3 0.00145 0.00392 -0.00116
N4 0.00067 -0.00171 0.00128
N5 0.00070 -0.00128 -0.00251
N6 -0.06533 -0.37159 -0.04639
O1 0.00232 -0.00042 0.00200
O2 0.00181 -0.00266 -0.00097
O3 0.00116 -0.00188 0.00155
O4 -0.00843 0.00357 0.01825
O5 -0.00516 0.00024 -0.00223
O6 -0.00130 0.00221 -0.00198
O7 0.00034 0.00130 0.00117
O8 0.00308 0.00051 0.00201
O9 0.18396 0.48981 0.08405
O10 -0.00135 0.00235 0.00097
O11 -0.00049 -0.00181 0.00049
O12 -0.00083 -0.00078 0.00048
O13 -0.00125 -0.00136 -0.00045
O14 -0.07747 -0.05737 0.03328
O15 -0.00133 -0.00373 0.00187
O16 0.00487 0.00005 -0.00411
O17 -0.00572 -0.00465 0.00075
O18 0.00067 0.00161 0.00107
O19 0.00314 0.00118 -0.00298
O20 0.00104 -0.00345 0.00014
O21 0.00112 -0.00001 -0.00006
O22 -0.00134 0.00032 0.00056
O23 0.00007 -0.00044 0.00027
O24 -0.04445 -0.05712 -0.07668
O25 0.00038 0.00037 0.00213
O26 -0.00081 -0.00178 -0.00330
O27 -0.00137 -0.00061 -0.00041
O28 -0.00136 0.00020 0.00134
O29 -0.00257 0.00297 -0.00102
O30 0.00126 -0.00155 -0.00274
K1 0.00312 0.00413 0.00011
Zn1 0.00012 -0.00173 0.00094
Zn2 -0.00040 -0.00045 -0.00100
Zn3 -0.00597 -0.00766 0.00776
Zn4 0.00391 0.00032 0.00464
Zn5 -0.00131 0.00000 0.00247
Zn6 -0.00091 0.00219 0.00261
Cs1 0.00119 -0.00209 -0.00376
Cs2 0.00046 -0.00267 0.00140
Au1 -0.00004 0.00027 -0.00096
Au2 0.00051 0.00187 -0.00251
Au3 0.00065 0.00157 -0.00175

O9 moved by -0.00183 -0.00280 0.01462
H1 0.00095 0.00108 -0.00037
H2 -0.00023 -0.00100 -0.00022
H3 -0.00170 -0.00060 0.00180
H4 0.00329 0.00849 0.00595
H5 0.00079 -0.00042 -0.00030
H6 -0.00028 0.00077 -0.00171
H7 -0.00081 -0.00090 0.00221
H8 0.00218 0.00062 -0.00051
H9 0.00042 -0.00033 -0.00193
H10 -0.00011 -0.00016 -0.00113
H11 -0.00083 0.00074 -0.00043
H12 0.00428 -0.00089 0.00022
N1 0.00035 0.00189 -0.00263
N2 -0.00449 -0.00303 0.00428
N3 0.00291 0.00348 -0.00589
N4 0.00161 0.00107 0.00104
N5 -0.00055 -0.00079 -0.00189
N6 -0.03970 -0.04584 0.18351
O1 0.00290 0.00037 0.00055
O2 0.00195 -0.00321 0.00168
O3 0.00095 -0.00215 0.00324
O4 -0.00883 -0.01062 0.02293
O5 0.00102 0.00019 -0.00265
O6 -0.00006 0.00092 0.00234
O7 -0.00020 -0.00070 0.00246
O8 0.00277 0.00174 0.00424
O9 0.07843 0.06410 -0.21693
O10 -0.00127 0.00092 -0.00014
O11 -0.00040 -0.00073 0.00110
O12 -0.00096 0.00119 0.00024
O13 -0.00093 -0.00024 -0.00253
O14 -0.06143 -0.10691 -0.01608
O15 -0.00118 -0.00342 0.00154
O16 0.00543 0.00201 -0.00577
O17 -0.00689 -0.00380 0.00285
O18 0.00075 0.00065 0.00220
O19 0.00212 0.00065 0.00001
O20 0.00092 0.00017 -0.00252
O21 0.00300 -0.00019 0.00004
O22 -0.00204 -0.00062 0.00162
O23 0.00006 -0.00021 0.00133
O24 0.03201 0.09019 0.01514
O25 -0.00011 0.00019 0.00357
O26 -0.00091 -0.00033 -0.00139
O27 -0.00089 -0.00094 0.00132
O28 -0.00123 0.00023 0.00356
O29 -0.00257 0.00197 -0.00162
O30 -0.00126 -0.00032 -0.00109
K1 0.00137 0.00099 0.00203
Zn1 -0.00041 -0.00087 0.00355
Zn2 -0.00022 0.00021 -0.00212
Zn3 0.00196 -0.00285 -0.00467
Zn4 -0.00065 -0.00070 -0.00059
Zn5 -0.00153 -0.00030 -0.00078
Zn6 -0.00059 0.00224 -0.00026
Cs1 -0.00683 0.00246 0.00602
Cs2 -0.00078 -0.00119 0.00003
Au1 -0.00090 0.00178 -0.00082
Au2 -0.00107 0.00292 -0.00387
Au3 0.00037 0.00001 -0.00175

O9 moved by 0.00183 0.00280 -0.01462
H1 0.00094 0.00026 0.00142
H2 0.00042 -0.00007 0.00130
H3 -0.00089 -0.00046 -0.00142
H4 -0.00268 -0.00923 -0.00664
H5 0.00045 -0.00038 0.00088
H6 -0.00053 0.00055 0.00104
H7 -0.00112 -0.00001 -0.00135
H8 0.00029 0.00051 0.00144
H9 0.00043 -0.00047 0.00005
H10 0.00026 -0.00035 0.00030
H11 -0.00058 0.00093 -0.00048
H12 -0.00044 0.00010 -0.00098
N1 -0.00132 0.00004 0.00027
N2 -0.00012 -0.00146 -0.00121
N3 0.00217 0.00448 0.00009
N4 -0.00187 -0.00034 0.00220
N5 -0.00053 0.00147 -0.00278
N6 0.04159 0.04976 -0.19097
O1 0.00173 0.00034 0.00237
O2 0.00055 -0.00031 -0.00299
O3 0.00103 -0.00142 -0.00019
O4 0.00763 0.01620 -0.02582
O5 0.00008 -0.00056 0.00213
O6 -0.00132 0.00034 -0.00059
O7 0.00062 0.00091 0.00068
O8 0.00249 0.00024 0.00117
O9 -0.07929 -0.06715 0.21695
O10 -0.00058 -0.00012 0.00136
O11 -0.00016 0.00016 -0.00007
O12 -0.00241 0.00238 0.00273
O13 -0.00174 -0.00112 0.00018
O14 0.05974 0.10551 0.01204
O15 -0.00026 -0.00152 0.00023
O16 0.00224 0.00073 -0.00246
O17 -0.00664 -0.00439 0.00015
O18 0.00157 0.00019 0.00072
O19 0.00328 0.00110 -0.00351
O20 0.00007 -0.00128 0.00052
O21 0.00316 -0.00050 0.00088
O22 -0.00021 0.00009 -0.00102
O23 0.00078 0.00026 -0.00160
O24 -0.03426 -0.09118 -0.00819
O25 0.00112 -0.00105 0.00032
O26 -0.00053 -0.00028 -0.00291
O27 -0.00090 -0.00121 -0.00052
O28 -0.00060 0.00055 0.00015
O29 0.00072 0.00011 -0.00040
O30 0.00058 -0.00073 -0.00128
K1 -0.00082 -0.00259 -0.00068
Zn1 -0.00214 0.00089 -0.00085
Zn2 -0.00074 0.00007 0.00067
Zn3 -0.00227 0.00338 0.00681
Zn4 0.00304 -0.00002 0.00026
Zn5 -0.00108 -0.00049 0.00234
Zn6 -0.00105 0.00187 0.00339
Cs1 0.00335 -0.00050 -0.00596
Cs2 0.00098 0.00015 -0.00013
Au1 0.00053 0.00051 -0.00037
Au2 0.00481 -0.00526 0.00205
Au3 0.00037 0.00036 -0.00173

O10 moved by 0.01500 0.00000 0.00002
H1 0.00060 0.00054 0.00085
H2 0.00005 -0.00065 0.00021
H3 -0.00017 -0.00105 -0.00134
H4 -0.00106 -0.00100 -0.00069
H5 0.00092 -0.00041 0.00027
H6 -0.00039 0.00074 -0.00045
H7 -0.00262 0.00186 0.00223
H8 0.00099 0.00052 0.00029
H9 0.00038 -0.00037 -0.00088
H10 -0.00010 -0.00021 -0.00045
H11 -0.00059 0.00101 -0.00064
H12 0.00219 -0.00103 -0.00216
N1 -0.00110 0.00362 -0.00168
N2 -0.00219 -0.00309 0.00341
N3 0.00314 0.00455 -0.00292
N4 -0.00078 0.00148 0.00140
N5 0.25819 -0.13498 0.00996
N6 -0.00258 -0.00242 -0.00181
O1 0.00143 0.00042 0.00308
O2 0.00140 -0.00187 -0.00021
O3 0.00063 -0.00174 0.00125
O4 0.00001 0.00308 0.00058
O5 0.00117 -0.00303 -0.00342
O6 -0.00051 0.00081 0.00084
O7 0.00018 -0.00039 0.00155
O8 0.00215 0.00127 0.00255
O9 0.00151 -0.00003 -0.00068
O10 -0.30751 0.22597 -0.01861
O11 0.00075 -0.00233 0.00018
O12 -0.00153 0.00197 0.00131
O13 -0.05321 0.02662 -0.00501
O14 0.00231 0.00087 -0.00326
O15 -0.00106 -0.00407 0.00154
O16 0.00429 0.00224 -0.00518
O17 -0.00747 -0.00418 0.00167
O18 0.00160 -0.00016 0.00196
O19 0.00265 0.00058 -0.00167
O20 0.00111 0.00172 -0.00104
O21 0.09907 -0.12072 0.00808
O22 -0.00072 -0.00050 0.00051
O23 0.00064 -0.00057 -0.00019
O24 -0.00073 0.00081 0.00311
O25 0.00053 -0.00033 0.00210
O26 -0.00059 -0.00084 -0.00220
O27 -0.00108 -0.00098 0.00015
O28 -0.00047 0.00039 0.00171
O29 -0.00222 0.00174 -0.00019
O30 -0.00048 -0.00058 -0.00109
K1 0.00010 0.00483 0.00050
Zn1 0.00249 -0.00010 0.00185
Zn2 -0.00015 -0.00006 -0.00092
Zn3 -0.00064 -0.00039 0.00078
Zn4 0.00067 -0.00001 0.00122
Zn5 -0.00116 -0.00049 0.00061
Zn6 -0.00074 0.00216 0.00167
Cs1 -0.00130 0.00115 0.00071
Cs2 -0.00006 -0.00276 0.00238
Au1 -0.00010 0.00059 -0.00062
Au2 0.00165 -0.00057 -0.00151
Au3 0.00043 0.00038 -0.00167

O10 moved by -0.01500 0.00000 -0.00002
H1 0.00129 0.00081 0.00019
H2 0.00013 -0.00043 0.00086
H3 -0.00234 -0.00002 0.00147
H4 0.00171 0.00012 0.00066
H5 0.00033 -0.00039 0.00031
H6 -0.00042 0.00057 -0.00022
H7 0.00066 -0.00274 -0.00127
H8 0.00148 0.00061 0.00064
H9 0.00046 -0.00042 -0.00100
H10 0.00025 -0.00029 -0.00037
H11 -0.00083 0.00068 -0.00027
H12 0.00165 0.00023 0.00140
N1 0.00012 -0.00167 -0.00070
N2 -0.00246 -0.00141 -0.00030
N3 0.00195 0.00342 -0.00286
N4 0.00052 -0.00076 0.00184
N5 -0.26333 0.14733 -0.01628
N6 0.00315 0.00342 -0.00582
O1 0.00312 0.00029 0.00000
O2 0.00112 -0.00168 -0.00108
O3 0.00134 -0.00182 0.00179
O4 -0.00162 0.00203 -0.00252
O5 -0.00014 0.00257 0.00276
O6 -0.00089 0.00047 0.00086
O7 0.00024 0.00061 0.00159
O8 0.00311 0.00072 0.00285
O9 -0.00228 -0.00243 -0.00090
O10 0.31307 -0.24045 0.02120
O11 -0.00130 0.00176 0.00086
O12 -0.00184 0.00158 0.00164
O13 0.05052 -0.02953 0.00304
O14 -0.00268 -0.00034 -0.00002
O15 -0.00039 -0.00089 0.00023
O16 0.00338 0.00051 -0.00307
O17 -0.00607 -0.00402 0.00133
O18 0.00072 0.00101 0.00097
O19 0.00275 0.00117 -0.00185
O20 -0.00010 -0.00283 -0.00094
O21 -0.09638 0.12513 -0.00734
O22 -0.00153 -0.00003 0.00010
O23 0.00018 0.00061 -0.00006
O24 -0.00119 -0.00056 0.00339
O25 0.00049 -0.00051 0.00179
O26 -0.00085 0.00020 -0.00210
O27 -0.00073 -0.00116 0.00064
O28 -0.00136 0.00037 0.00200
O29 0.00035 0.00037 -0.00179
O30 -0.00017 -0.00050 -0.00129
K1 0.00043 -0.00628 0.00086
Zn1 -0.00496 0.00004 0.00076
Zn2 -0.00080 0.00032 -0.00056
Zn3 0.00021 0.00081 0.00149
Zn4 0.00175 -0.00069 -0.00147
Zn5 -0.00145 -0.00029 0.00097
Zn6 -0.00090 0.00195 0.00146
Cs1 -0.00180 0.00071 -0.00062
Cs2 0.00013 0.00176 -0.00252
Au1 -0.00025 0.00165 -0.00057
Au2 0.00203 -0.00171 -0.00035
Au3 0.00033 0.00002 -0.00182

O10 moved by -0.00568 0.01388 0.00000
H1 0.00116 0.00050 0.00036
H2 0.00021 -0.00021 0.00090
H3 -0.00718 0.00168 0.01621
H4 0.00206 0.00034 0.00077
H5 0.00036 -0.00036 0.00066
H6 -0.00046 0.00047 0.00000
H7 0.00427 -0.00519 -0.00508
H8 0.00123 0.00054 0.00063
H9 0.00056 -0.00047 -0.00079
H10 0.00024 -0.00024 -0.00028
H11 -0.00046 0.00016 0.00075
H12 0.00094 0.00123 0.00239
N1 -0.00012 -0.00517 0.00062
N2 -0.00156 -0.01186 0.00482
N3 0.00222 0.00332 -0.00337
N4 0.00087 -0.00100 0.00193
N5 -0.25388 0.52588 -0.06252
N6 0.00423 0.00618 -0.00739
O1 0.00678 -0.00018 -0.00902
O2 0.00126 -0.00157 -0.00124
O3 0.00104 -0.00202 0.00123
O4 -0.00130 0.00136 -0.00294
O5 -0.00345 0.00752 0.00904
O6 -0.00070 -0.00018 0.00083
O7 0.00019 0.00069 0.00146
O8 0.00303 0.00027 0.00314
O9 -0.00226 -0.00406 -0.00093
O10 0.35158 -0.73274 0.10448
O11 -0.00188 0.00413 0.00098
O12 -0.00323 0.00426 0.00169
O13 0.02306 0.13535 -0.04454
O14 -0.00483 -0.00056 0.00108
O15 -0.00010 0.00166 -0.00143
O16 0.00560 0.00373 -0.00627
O17 -0.00618 -0.00394 0.00159
O18 0.00048 0.00098 0.00070
O19 0.00259 0.00128 -0.00170
O20 0.00365 0.00731 -0.00184
O21 -0.12042 0.06855 -0.00457
O22 -0.00148 -0.00013 0.00020
O23 0.00053 0.00135 -0.00069
O24 -0.00148 -0.00072 0.00367
O25 0.00092 -0.00036 0.00200
O26 -0.00145 0.00125 -0.00225
O27 -0.00081 -0.00119 0.00101
O28 -0.00112 0.00042 0.00174
O29 0.00160 -0.00261 0.00360
O30 0.00144 0.00112 -0.00042
K1 0.00456 -0.01130 0.00004
Zn1 -0.01011 -0.00484 -0.00760
Zn2 -0.00001 0.00065 -0.00153
Zn3 -0.00033 0.00094 0.00140
Zn4 0.00339 -0.00115 -0.00404
Zn5 -0.00189 -0.00091 0.00076
Zn6 -0.00066 0.00228 0.00197
Cs1 0.00034 0.00597 -0.00026
Cs2 -0.00279 0.00188 -0.00015
Au1 -0.00156 0.00371 0.00014
Au2 0.00201 -0.00175 -0.00024
Au3 -0.00081 -0.00228 -0.00170

O10 moved by 0.00568 -0.01388 0.00000
H1 0.00074 0.00084 0.00069
H2 -0.00003 -0.00086 0.00019
H3 0.00446 -0.00266 -0.01556
H4 -0.00138 -0.00121 -0.00079
H5 0.00087 -0.00044 -0.00006
H6 -0.00035 0.00084 -0.00065
H7 -0.00612 0.00431 0.00597
H8 0.00123 0.00059 0.00032
H9 0.00028 -0.00032 -0.00108
H10 -0.00009 -0.00026 -0.00053
H11 -0.00094 0.00151 -0.00164
H12 0.00288 -0.00200 -0.00310
N1 -0.00084 0.00703 -0.00296
N2 -0.00310 0.00732 -0.00170
N3 0.00289 0.00467 -0.00234
N4 -0.00112 0.00167 0.00131
N5 0.21843 -0.45824 0.04625
N6 -0.00362 -0.00520 -0.00029
O1 -0.00208 0.00088 0.01173
O2 0.00126 -0.00197 -0.00009
O3 0.00093 -0.00155 0.00179
O4 -0.00031 0.00373 0.00097
O5 0.00449 -0.00807 -0.00975
O6 -0.00068 0.00144 0.00084
O7 0.00023 -0.00044 0.00167
O8 0.00223 0.00167 0.00223
O9 0.00145 0.00162 -0.00063
O10 -0.31577 0.65940 -0.08978
O11 0.00129 -0.00468 0.00005
O12 -0.00015 -0.00069 0.00126
O13 -0.02499 -0.13165 0.04051
O14 0.00443 0.00110 -0.00432
O15 -0.00135 -0.00660 0.00321
O16 0.00210 -0.00099 -0.00196
O17 -0.00735 -0.00427 0.00139
O18 0.00182 -0.00011 0.00220
O19 0.00282 0.00048 -0.00187
O20 -0.00266 -0.00837 -0.00014
O21 0.12236 -0.06687 0.00512
O22 -0.00077 -0.00039 0.00040
O23 0.00030 -0.00129 0.00042
O24 -0.00046 0.00097 0.00284
O25 0.00011 -0.00048 0.00188
O26 0.00000 -0.00188 -0.00209
O27 -0.00100 -0.00096 -0.00024
O28 -0.00072 0.00035 0.00195
O29 -0.00340 0.00470 -0.00547
O30 -0.00206 -0.00216 -0.00197
K1 -0.00390 0.00963 0.00127
Zn1 0.00755 0.00472 0.01021
Zn2 -0.00093 -0.00037 0.00004
Zn3 -0.00010 -0.00052 0.00088
Zn4 -0.00094 0.00043 0.00377
Zn5 -0.00073 0.00012 0.00085
Zn6 -0.00098 0.00183 0.00120
Cs1 -0.00351 -0.00415 0.00022
Cs2 0.00282 -0.00290 0.00002
Au1 0.00118 -0.00139 -0.00131
Au2 0.00166 -0.00054 -0.00159
Au3 0.00154 0.00261 -0.00179

O10 moved by -0.00183 -0.00280 0.01462
H1 0.00090 0.00080 0.00012
H2 -0.00008 -0.00078 0.00006
H3 -0.00037 0.00084 -0.00562
H4 0.00040 -0.00054 0.00032
H5 0.00087 -0.00038 -0.00032
H6 -0.00042 0.00083 -0.00120
H7 -0.00014 -0.00072 0.00281
H8 0.00159 0.00054 -0.00002
H9 0.00047 -0.00034 -0.00160
H10 0.00000 -0.00009 -0.00077
H11 -0.00088 0.00105 -0.00074
H12 0.00142 -0.00008 0.00016
N1 0.00018 0.00310 -0.00268
N2 -0.00226 -0.00126 0.00191
N3 0.00198 0.00338 -0.00502
N4 -0.00051 0.00201 0.00138
N5 0.00657 -0.12385 0.14850
N6 -0.00002 0.00019 -0.00097
O1 0.00149 -0.00032 0.00439
O2 0.00123 -0.00189 0.00037
O3 0.00084 -0.00203 0.00286
O4 -0.00047 0.00247 -0.00115
O5 -0.00088 0.00143 0.00076
O6 -0.00097 0.00082 0.00156
O7 0.00004 -0.00080 0.00204
O8 0.00286 0.00215 0.00351
O9 -0.00030 -0.00121 -0.00158
O10 -0.02623 0.18857 -0.08961
O11 0.00035 -0.00201 0.00068
O12 -0.00120 0.00153 0.00113
O13 0.00584 -0.07783 -0.02226
O14 0.00087 0.00016 -0.00294
O15 -0.00142 -0.00458 0.00224
O16 0.00342 0.00140 -0.00499
O17 -0.00651 -0.00371 0.00206
O18 0.00160 -0.00011 0.00234
O19 0.00252 0.00060 -0.00051
O20 0.00054 -0.00058 -0.00194
O21 0.01044 0.01363 -0.04303
O22 -0.00118 -0.00060 0.00066
O23 0.00019 -0.00047 0.00079
O24 -0.00100 -0.00035 0.00167
O25 0.00079 -0.00037 0.00291
O26 -0.00076 -0.00025 -0.00126
O27 -0.00088 -0.00092 0.00137
O28 -0.00091 0.00041 0.00284
O29 0.00130 0.00019 0.00326
O30 -0.00014 -0.00062 -0.00070
K1 -0.00141 0.00103 0.00132
Zn1 -0.00301 -0.00234 0.00108
Zn2 -0.00034 0.00008 -0.00281
Zn3 -0.00059 0.00017 0.00091
Zn4 0.00153 -0.00040 -0.00142
Zn5 -0.00143 -0.00059 -0.00044
Zn6 -0.00077 0.00216 0.00012
Cs1 -0.00071 -0.00018 0.00249
Cs2 0.00250 0.00014 -0.00084
Au1 0.00045 0.00060 -0.00107
Au2 0.00177 -0.00091 -0.00137
Au3 0.00074 0.00083 -0.00176

O10 moved by 0.00183 0.00280 -0.01462
H1 0.00099 0.00054 0.00094
H2 0.00026 -0.00030 0.00101
H3 -0.00219 -0.00191 0.00589
H4 0.00023 -0.00036 -0.00037
H5 0.00037 -0.00041 0.00089
H6 -0.00040 0.00049 0.00053
H7 -0.00175 -0.00029 -0.00201
H8 0.00088 0.00058 0.00095
H9 0.00038 -0.00045 -0.00027
H10 0.00014 -0.00042 -0.00006
H11 -0.00053 0.00064 -0.00018
H12 0.00244 -0.00075 -0.00094
N1 -0.00117 -0.00110 0.00031
N2 -0.00244 -0.00313 0.00123
N3 0.00308 0.00456 -0.00080
N4 0.00024 -0.00127 0.00186
N5 -0.00756 0.12457 -0.15128
N6 0.00057 0.00072 -0.00665
O1 0.00309 0.00103 -0.00138
O2 0.00129 -0.00166 -0.00166
O3 0.00113 -0.00154 0.00019
O4 -0.00113 0.00265 -0.00075
O5 0.00198 -0.00183 -0.00132
O6 -0.00042 0.00046 0.00014
O7 0.00038 0.00102 0.00110
O8 0.00241 -0.00014 0.00192
O9 -0.00046 -0.00120 0.00001
O10 0.02364 -0.18774 0.08785
O11 -0.00090 0.00140 0.00034
O12 -0.00213 0.00198 0.00181
O13 -0.00864 0.07733 0.02111
O14 -0.00123 0.00040 -0.00036
O15 -0.00004 -0.00043 -0.00044
O16 0.00428 0.00133 -0.00326
O17 -0.00700 -0.00449 0.00095
O18 0.00073 0.00096 0.00059
O19 0.00288 0.00115 -0.00298
O20 0.00047 -0.00057 -0.00005
O21 -0.00359 -0.01521 0.04398
O22 -0.00107 0.00007 -0.00005
O23 0.00066 0.00050 -0.00107
O24 -0.00092 0.00061 0.00484
O25 0.00023 -0.00047 0.00099
O26 -0.00069 -0.00039 -0.00303
O27 -0.00092 -0.00123 -0.00058
O28 -0.00092 0.00037 0.00087
O29 -0.00324 0.00197 -0.00544
O30 -0.00051 -0.00046 -0.00168
K1 0.00199 -0.00245 0.00004
Zn1 0.00051 0.00236 0.00164
Zn2 -0.00063 0.00019 0.00134
Zn3 0.00018 0.00024 0.00133
Zn4 0.00090 -0.00030 0.00115
Zn5 -0.00119 -0.00019 0.00202
Zn6 -0.00086 0.00195 0.00300
Cs1 -0.00258 0.00194 -0.00253
Cs2 -0.00239 -0.00117 0.00072
Au1 -0.00080 0.00165 -0.00013
Au2 0.00190 -0.00137 -0.00050
Au3 0.00002 -0.00044 -0.00173

O11 moved by 0.01500 0.00000 0.00002
H1 0.02149 0.00561 -0.01179
H2 -0.00009 -0.00035 0.00056
H3 -0.00149 -0.00055 0.00068
H4 0.00038 -0.00045 0.00014
H5 0.00136 0.00078 0.00087
H6 -0.00019 0.00038 -0.00068
H7 -0.00092 -0.00051 0.00050
H8 0.00280 -0.00181 0.00120
H9 0.00171 -0.00266 0.00461
H10 -0.00042 -0.00021 -0.00049
H11 -0.00081 0.00096 -0.00025
H12 0.00187 -0.00028 -0.00029
N1 0.20376 -0.11411 -0.05361
N2 -0.00221 -0.00239 0.00035
N3 -0.00294 -0.00060 -0.00861
N4 0.00059 -0.00222 0.00254
N5 -0.00286 0.00227 -0.00231
N6 -0.00014 0.00022 -0.00325
O1 0.00246 0.00030 0.00106
O2 0.00077 -0.00142 -0.00024
O3 0.00115 -0.00433 0.00034
O4 -0.00082 0.00246 -0.00119
O5 0.00011 0.00023 -0.00113
O6 -0.00100 0.00074 0.00093
O7 -0.00013 0.00229 0.00165
O8 0.00852 0.00030 0.00731
O9 -0.00025 -0.00094 -0.00084
O10 0.00008 -0.00089 0.00114
O11 -0.21225 0.20327 0.11917
O12 -0.00203 0.00201 0.00223
O13 -0.00080 -0.00129 -0.00151
O14 0.00012 0.00071 -0.00192
O15 -0.04351 -0.01278 0.00808
O16 0.00368 0.00117 -0.00372
O17 -0.00384 -0.00175 0.00208
O18 -0.00003 0.00173 0.00085
O19 0.00275 0.00097 -0.00025
O20 0.00054 -0.00070 -0.00048
O21 0.00446 -0.00133 -0.00021
O22 -0.00089 0.00015 0.00043
O23 0.03699 -0.08129 -0.06541
O24 -0.00083 0.00012 0.00289
O25 0.00151 -0.00024 0.00152
O26 -0.00085 -0.00033 -0.00221
O27 -0.00078 -0.00004 -0.00399
O28 -0.01247 -0.00010 0.00470
O29 -0.00082 0.00096 -0.00155
O30 -0.00003 -0.00029 -0.00140
K1 0.00217 -0.00081 0.00016
Zn1 -0.00102 0.00001 0.00148
Zn2 -0.00120 0.00115 0.00133
Zn3 -0.00050 0.00010 0.00153
Zn4 0.00240 -0.00093 0.00094
Zn5 -0.00376 -0.00184 0.00118
Zn6 -0.00080 0.00484 -0.00020
Cs1 -0.00133 0.00074 -0.00033
Cs2 -0.00173 0.00286 -0.00135
Au1 -0.00021 0.00119 -0.00054
Au2 0.00189 -0.00113 -0.00093
Au3 0.00031 0.00003 -0.00176

O11 moved by -0.01500 0.00000 -0.00002
H1 -0.01930 -0.00481 0.01328
H2 0.00027 -0.00072 0.00051
H3 -0.00111 -0.00050 -0.00032
H4 0.00026 -0.00043 -0.00018
H5 -0.00012 -0.00157 -0.00029
H6 -0.00062 0.00093 0.00001
H7 -0.00097 -0.00043 0.00035
H8 -0.00044 0.00297 -0.00025
H9 -0.00086 0.00191 -0.00650
H10 0.00056 -0.00030 -0.00034
H11 -0.00059 0.00072 -0.00065
H12 0.00200 -0.00052 -0.00047
N1 -0.20645 0.12438 0.05340
N2 -0.00244 -0.00210 0.00273
N3 0.00799 0.00853 0.00278
N4 -0.00086 0.00283 0.00075
N5 0.00183 -0.00159 -0.00238
N6 0.00071 0.00075 -0.00439
O1 0.00216 0.00040 0.00187
O2 0.00180 -0.00212 -0.00108
O3 0.00080 0.00079 0.00270
O4 -0.00079 0.00266 -0.00074
O5 0.00092 -0.00059 0.00061
O6 -0.00039 0.00054 0.00077
O7 0.00059 -0.00197 0.00150
O8 -0.00315 0.00163 -0.00186
O9 -0.00053 -0.00151 -0.00074
O10 -0.00196 0.00170 0.00009
O11 0.21272 -0.21368 -0.12245
O12 -0.00135 0.00154 0.00071
O13 -0.00190 -0.00012 -0.00082
O14 -0.00050 -0.00016 -0.00136
O15 0.04263 0.00682 -0.00618
O16 0.00399 0.00157 -0.00450
O17 -0.00966 -0.00643 0.00093
O18 0.00232 -0.00083 0.00206
O19 0.00263 0.00078 -0.00326
O20 0.00048 -0.00041 -0.00150
O21 0.00164 0.00063 0.00112
O22 -0.00133 -0.00066 0.00016
O23 -0.03645 0.08391 0.06731
O24 -0.00109 0.00014 0.00361
O25 -0.00049 -0.00060 0.00237
O26 -0.00061 -0.00030 -0.00211
O27 -0.00102 -0.00213 0.00480
O28 0.01068 0.00129 -0.00146
O29 -0.00104 0.00114 -0.00047
O30 -0.00061 -0.00078 -0.00099
K1 -0.00152 -0.00068 0.00106
Zn1 -0.00151 -0.00001 0.00118
Zn2 0.00024 -0.00089 -0.00280
Zn3 0.00008 0.00031 0.00073
Zn4 0.00003 0.00024 -0.00122
Zn5 0.00113 0.00107 0.00041
Zn6 -0.00073 -0.00072 0.00338
Cs1 -0.00202 0.00100 0.00023
Cs2 0.00182 -0.00384 0.00118
Au1 -0.00015 0.00108 -0.00065
Au2 0.00178 -0.00116 -0.00092
Au3 0.00043 0.00034 -0.00173

O11 moved by -0.00568 0.01388 0.00000
H1 -0.01185 -0.02296 0.03901
H2 -0.00028 -0.00169 0.00017
H3 -0.00121 -0.00051 -0.00011
H4 0.00017 -0.00053 -0.00014
H5 0.00021 -0.00187 -0.00144
H6 -0.00071 0.00129 -0.00062
H7 -0.00110 -0.00077 0.00079
H8 -0.00838 0.00528 0.00168
H9 -0.00099 0.00322 -0.01127
H10 0.00061 -0.00046 -0.00066
H11 -0.00031 0.00031 -0.00079
H12 0.00220 -0.00062 -0.00043
N1 -0.19143 0.44807 0.05626
N2 -0.00333 0.00360 0.00402
N3 0.00969 0.01041 0.00287
N4 -0.00417 0.00023 0.00086
N5 0.00531 -0.00457 -0.00209
N6 -0.00059 -0.00165 -0.00288
O1 0.00210 0.00056 0.00173
O2 0.00546 -0.00199 -0.00337
O3 -0.00076 0.00339 0.00328
O4 -0.00086 0.00309 -0.00101
O5 0.00109 -0.00043 -0.00066
O6 -0.00037 0.00038 0.00107
O7 0.00171 -0.00026 0.00170
O8 -0.00428 0.00109 -0.00248
O9 -0.00022 0.00028 -0.00086
O10 -0.00324 0.00458 -0.00076
O11 0.28855 -0.66793 -0.08986
O12 0.00016 -0.00048 0.00116
O13 -0.00157 0.00080 -0.00067
O14 0.00043 0.00115 -0.00257
O15 -0.01721 0.15529 -0.03677
O16 0.00469 0.00012 -0.00523
O17 -0.01098 -0.00808 0.00101
O18 0.00314 0.00028 0.00279
O19 0.00129 0.00038 -0.00338
O20 -0.00019 -0.00349 -0.00205
O21 -0.00080 0.00157 0.00190
O22 0.00003 0.00021 -0.00006
O23 -0.07870 0.04839 0.08482
O24 -0.00069 0.00054 0.00315
O25 -0.00077 -0.00051 0.00280
O26 -0.00101 -0.00068 -0.00466
O27 -0.00132 -0.00308 0.00752
O28 0.01168 0.03378 -0.04597
O29 -0.00120 0.00149 -0.00065
O30 -0.00086 -0.00125 -0.00140
K1 -0.00003 0.00492 -0.00130
Zn1 -0.00106 -0.00028 0.00255
Zn2 0.00032 -0.00194 -0.00308
Zn3 0.00007 0.00014 0.00074
Zn4 -0.00083 0.00171 -0.00040
Zn5 0.00187 0.00307 0.00044
Zn6 0.00691 -0.00297 0.00854
Cs1 -0.00488 -0.00092 -0.00085
Cs2 0.00612 -0.00927 0.00015
Au1 -0.00016 0.00092 -0.00071
Au2 0.00191 -0.00184 -0.00010
Au3 0.00054 0.00050 -0.00176

O11 moved by 0.00568 -0.01388 0.00000
H1 0.01398 0.02366 -0.03782
H2 0.00046 0.00061 0.00091
H3 -0.00139 -0.00054 0.00046
H4 0.00047 -0.00036 0.00009
H5 0.00102 0.00106 0.00200
H6 -0.00011 0.00003 -0.00004
H7 -0.00079 -0.00017 0.00007
H8 0.01073 -0.00418 -0.00065
H9 0.00182 -0.00395 0.00926
H10 -0.00045 -0.00005 -0.00017
H11 -0.00109 0.00136 -0.00012
H12 0.00167 -0.00019 -0.00033
N1 0.16354 -0.38804 -0.04655
N2 -0.00140 -0.00781 -0.00093
N3 -0.00453 -0.00244 -0.00859
N4 0.00387 0.00057 0.00235
N5 -0.00623 0.00511 -0.00259
N6 0.00116 0.00262 -0.00476
O1 0.00251 0.00015 0.00121
O2 -0.00292 -0.00155 0.00206
O3 0.00273 -0.00691 -0.00022
O4 -0.00075 0.00202 -0.00091
O5 -0.00004 0.00005 0.00015
O6 -0.00102 0.00090 0.00063
O7 -0.00129 0.00041 0.00143
O8 0.00956 0.00085 0.00785
O9 -0.00057 -0.00272 -0.00072
O10 0.00132 -0.00367 0.00196
O11 -0.25932 0.60224 0.07677
O12 -0.00343 0.00394 0.00182
O13 -0.00113 -0.00213 -0.00165
O14 -0.00081 -0.00060 -0.00071
O15 0.01491 -0.15342 0.03739
O16 0.00303 0.00256 -0.00299
O17 -0.00257 -0.00013 0.00197
O18 -0.00078 0.00054 0.00015
O19 0.00408 0.00138 -0.00015
O20 0.00118 0.00224 0.00007
O21 0.00683 -0.00223 -0.00100
O22 -0.00229 -0.00076 0.00066
O23 0.07740 -0.04713 -0.08265
O24 -0.00124 -0.00028 0.00336
O25 0.00177 -0.00034 0.00110
O26 -0.00044 0.00005 0.00035
O27 -0.00050 0.00090 -0.00661
O28 -0.01375 -0.03316 0.05022
O29 -0.00067 0.00062 -0.00136
O30 0.00021 0.00017 -0.00098
K1 0.00064 -0.00638 0.00260
Zn1 -0.00147 0.00029 0.00012
Zn2 -0.00127 0.00218 0.00158
Zn3 -0.00048 0.00027 0.00151
Zn4 0.00324 -0.00239 0.00009
Zn5 -0.00444 -0.00382 0.00114
Zn6 -0.00849 0.00703 -0.00534
Cs1 0.00152 0.00260 0.00078
Cs2 -0.00587 0.00815 -0.00031
Au1 -0.00020 0.00135 -0.00048
Au2 0.00176 -0.00044 -0.00175
Au3 0.00021 -0.00013 -0.00174

O11 moved by -0.00183 -0.00280 0.01462
H1 -0.00458 0.02739 0.00061
H2 0.00043 -0.00001 0.00101
H3 -0.00097 -0.00044 -0.00112
H4 0.00043 -0.00050 -0.00085
H5 -0.00007 -0.00084 0.00083
H6 -0.00057 0.00033 -0.00035
H7 -0.00093 -0.00022 -0.00007
H8 0.00894 -0.00207 -0.00112
H9 0.00047 -0.00106 -0.00348
H10 0.00047 -0.00029 -0.00032
H11 -0.00094 0.00113 -0.00066
H12 0.00182 -0.00048 -0.00066
N1 -0.06108 -0.01859 0.18107
N2 -0.00630 0.00109 0.00176
N3 0.00186 0.00404 -0.00046
N4 0.00144 0.00074 0.00179
N5 -0.00012 0.00112 -0.00235
N6 0.00095 0.00094 -0.00633
O1 0.00212 0.00028 0.00244
O2 -0.00216 -0.00225 0.00163
O3 0.00243 -0.00265 0.00218
O4 -0.00072 0.00229 0.00027
O5 0.00047 -0.00073 0.00208
O6 -0.00047 0.00095 0.00134
O7 -0.00032 -0.00020 0.00090
O8 0.00338 0.00027 0.00164
O9 -0.00060 -0.00163 -0.00020
O10 -0.00101 0.00018 0.00098
O11 0.10500 0.04819 -0.20036
O12 0.00149 0.00004 0.00273
O13 -0.00214 -0.00096 -0.00042
O14 -0.00116 -0.00060 -0.00047
O15 0.02677 -0.09569 -0.02852
O16 0.00473 0.00100 -0.00482
O17 -0.00658 -0.00387 0.00075
O18 0.00062 0.00058 0.00056
O19 0.00403 0.00107 -0.00277
O20 0.00103 -0.00256 -0.00030
O21 0.00283 -0.00006 0.00038
O22 -0.00186 -0.00041 0.00010
O23 -0.05819 0.08335 0.00814
O24 -0.00118 0.00033 0.00496
O25 -0.00014 -0.00052 0.00281
O26 -0.00033 -0.00002 0.00065
O27 -0.00121 -0.00036 0.00268
O28 -0.00654 -0.03964 0.03893
O29 -0.00097 0.00080 0.00032
O30 -0.00030 -0.00040 0.00023
K1 -0.00044 -0.00335 0.00393
Zn1 -0.00149 0.00073 -0.00122
Zn2 -0.00015 -0.00003 -0.00295
Zn3 0.00008 0.00045 -0.00037
Zn4 0.00106 -0.00115 -0.00298
Zn5 0.00000 -0.00066 -0.00085
Zn6 -0.00785 0.00336 -0.00350
Cs1 -0.00201 0.00056 0.00171
Cs2 -0.00151 0.00008 0.00291
Au1 0.00007 0.00092 -0.00083
Au2 0.00159 -0.00022 -0.00218
Au3 0.00029 0.00024 -0.00180

O11 moved by 0.00183 0.00280 -0.01462
H1 0.00589 -0.02611 0.00168
H2 -0.00025 -0.00106 0.00007
H3 -0.00163 -0.00061 0.00147
H4 0.00022 -0.00038 0.00081
H5 0.00131 0.00006 -0.00022
H6 -0.00024 0.00098 -0.00030
H7 -0.00096 -0.00071 0.00093
H8 -0.00641 0.00316 0.00203
H9 0.00039 0.00023 0.00174
H10 -0.00033 -0.00021 -0.00050
H11 -0.00047 0.00056 -0.00024
H12 0.00204 -0.00033 -0.00010
N1 0.06106 0.01790 -0.18410
N2 0.00166 -0.00561 0.00132
N3 0.00315 0.00383 -0.00540
N4 -0.00164 0.00001 0.00146
N5 -0.00092 -0.00041 -0.00234
N6 -0.00037 0.00005 -0.00131
O1 0.00250 0.00042 0.00049
O2 0.00465 -0.00129 -0.00291
O3 -0.00043 -0.00098 0.00085
O4 -0.00089 0.00282 -0.00220
O5 0.00056 0.00037 -0.00261
O6 -0.00092 0.00033 0.00035
O7 0.00071 0.00042 0.00223
O8 0.00195 0.00172 0.00383
O9 -0.00019 -0.00083 -0.00137
O10 -0.00087 0.00062 0.00025
O11 -0.10502 -0.04692 0.19979
O12 -0.00489 0.00353 0.00019
O13 -0.00056 -0.00045 -0.00191
O14 0.00078 0.00114 -0.00279
O15 -0.02814 0.09142 0.03130
O16 0.00294 0.00173 -0.00340
O17 -0.00688 -0.00428 0.00226
O18 0.00168 0.00028 0.00234
O19 0.00138 0.00070 -0.00073
O20 -0.00001 0.00147 -0.00168
O21 0.00327 -0.00064 0.00052
O22 -0.00042 -0.00013 0.00052
O23 0.05781 -0.08190 -0.00894
O24 -0.00075 -0.00008 0.00154
O25 0.00117 -0.00033 0.00107
O26 -0.00112 -0.00060 -0.00493
O27 -0.00058 -0.00177 -0.00200
O28 0.00465 0.03899 -0.03422
O29 -0.00090 0.00130 -0.00234
O30 -0.00034 -0.00067 -0.00262
K1 0.00136 0.00198 -0.00306
Zn1 -0.00105 -0.00073 0.00389
Zn2 -0.00083 0.00033 0.00152
Zn3 -0.00049 -0.00004 0.00264
Zn4 0.00141 0.00042 0.00271
Zn5 -0.00267 -0.00016 0.00245
Zn6 0.00613 0.00078 0.00656
Cs1 -0.00125 0.00122 -0.00179
Cs2 0.00156 -0.00098 -0.00309
Au1 -0.00044 0.00135 -0.00035
Au2 0.00208 -0.00206 0.00032
Au3 0.00046 0.00013 -0.00169

O12 moved by 0.01500 0.00000 0.00002
H1 0.00111 0.00170 -0.00024
H2 0.00025 -0.00045 0.00086
H3 -0.00129 -0.00050 -0.00039
H4 0.00043 0.00161 0.00018
H5 0.00065 -0.00050 0.00054
H6 -0.00039 0.00061 0.00019
H7 -0.00035 -0.00059 -0.00043
H8 0.00100 0.00050 0.00086
H9 0.00033 -0.00035 -0.00087
H10 -0.00003 -0.00019 0.00001
H11 -0.00100 0.00098 -0.00028
H12 0.00149 0.00016 -0.00051
N1 0.00676 -0.00052 -0.00823
N2 0.31298 -0.16125 -0.13513
N3 0.00087 0.00334 -0.00164
N4 -0.00144 -0.00046 0.00188
N5 -0.00239 0.00204 -0.00210
N6 0.00002 0.00160 -0.00566
O1 0.00230 0.00042 0.00170
O2 0.00099 -0.00133 -0.00141
O3 0.00087 -0.00164 0.00047
O4 -0.00076 0.00098 -0.00140
O5 0.00338 0.00509 -0.00342
O6 -0.00034 0.00067 0.00034
O7 0.00065 0.00083 0.00130
O8 0.00298 0.00091 0.00235
O9 -0.00008 -0.00201 -0.00016
O10 -0.00079 -0.00118 0.00080
O11 -0.00062 0.00149 0.00409
O12 -0.38019 0.26687 0.23764
O13 -0.00043 -0.00118 -0.00052
O14 0.00035 -0.00052 -0.00005
O15 -0.00139 -0.00189 0.00536
O16 0.06301 -0.03469 -0.10364
O17 -0.00608 -0.00340 0.00068
O18 0.00150 0.00038 0.00114
O19 0.00355 0.00114 -0.00288
O20 -0.01130 -0.07086 -0.00367
O21 0.00430 -0.00160 0.00039
O22 -0.00029 -0.00003 -0.00040
O23 -0.00505 0.00023 0.00246
O24 -0.00032 -0.00016 0.00434
O25 0.00067 -0.00071 0.00129
O26 -0.00021 -0.00070 -0.00333
O27 -0.00131 -0.00089 -0.00031
O28 -0.00075 -0.00058 0.00148
O29 -0.00134 0.00081 -0.00023
O30 -0.00050 0.00036 0.00086
K1 -0.00080 -0.00016 0.00065
Zn1 0.00754 -0.00673 -0.00311
Zn2 -0.00017 -0.00025 -0.00026
Zn3 -0.00049 0.00117 0.00067
Zn4 0.00018 -0.00064 0.00236
Zn5 -0.00051 -0.00050 0.00155
Zn6 -0.00127 0.00228 0.00292
Cs1 -0.00044 -0.00148 -0.00033
Cs2 0.00080 0.00226 0.00217
Au1 -0.00010 0.00129 -0.00058
Au2 0.00194 -0.00130 0.00003
Au3 0.00143 -0.00051 -0.00038

O12 moved by -0.01500 0.00000 -0.00002
H1 0.00079 -0.00035 0.00127
H2 -0.00007 -0.00062 0.00021
H3 -0.00132 -0.00056 0.00075
H4 0.00022 -0.00248 -0.00022
H5 0.00059 -0.00030 0.00004
H6 -0.00043 0.00070 -0.00086
H7 -0.00153 -0.00034 0.00130
H8 0.00148 0.00063 0.00007
H9 0.00051 -0.00045 -0.00101
H10 0.00017 -0.00032 -0.00084
H11 -0.00041 0.00069 -0.00062
H12 0.00237 -0.00096 -0.00025
N1 -0.00770 0.00256 0.00586
N2 -0.33414 0.17682 0.15462
N3 0.00422 0.00462 -0.00415
N4 0.00118 0.00115 0.00137
N5 0.00139 -0.00141 -0.00259
N6 0.00052 -0.00065 -0.00194
O1 0.00232 0.00029 0.00123
O2 0.00153 -0.00222 0.00012
O3 0.00110 -0.00192 0.00257
O4 -0.00085 0.00411 -0.00054
O5 -0.00229 -0.00539 0.00281
O6 -0.00105 0.00061 0.00136
O7 -0.00022 -0.00059 0.00184
O8 0.00229 0.00107 0.00306
O9 -0.00069 -0.00042 -0.00142
O10 -0.00110 0.00203 0.00042
O11 0.00006 -0.00211 -0.00306
O12 0.39242 -0.28576 -0.25467
O13 -0.00226 -0.00020 -0.00182
O14 -0.00072 0.00108 -0.00324
O15 -0.00005 -0.00308 -0.00352
O16 -0.05621 0.03905 0.09871
O17 -0.00745 -0.00481 0.00233
O18 0.00081 0.00049 0.00178
O19 0.00184 0.00062 -0.00063
O20 0.01343 0.07032 0.00183
O21 0.00178 0.00092 0.00051
O22 -0.00196 -0.00049 0.00101
O23 0.00588 -0.00019 -0.00272
O24 -0.00159 0.00040 0.00215
O25 0.00035 -0.00014 0.00260
O26 -0.00123 0.00007 -0.00097
O27 -0.00050 -0.00126 0.00111
O28 -0.00109 0.00134 0.00223
O29 -0.00053 0.00128 -0.00177
O30 -0.00014 -0.00143 -0.00322
K1 0.00190 -0.00130 0.00086
Zn1 -0.00999 0.00678 0.00574
Zn2 -0.00079 0.00052 -0.00122
Zn3 0.00007 -0.00074 0.00157
Zn4 0.00225 -0.00006 -0.00264
Zn5 -0.00210 -0.00027 0.00001
Zn6 -0.00037 0.00184 0.00021
Cs1 -0.00288 0.00324 0.00030
Cs2 -0.00067 -0.00331 -0.00234
Au1 -0.00027 0.00098 -0.00061
Au2 0.00173 -0.00098 -0.00188
Au3 -0.00072 0.00087 -0.00314

O12 moved by -0.00568 0.01388 0.00000
H1 0.00087 -0.00015 0.00122
H2 -0.00006 -0.00070 0.00027
H3 -0.00212 -0.00080 0.00088
H4 0.00066 -0.00337 -0.00022
H5 0.00047 -0.00036 0.00003
H6 -0.00042 0.00069 -0.00061
H7 -0.00111 -0.00076 0.00069
H8 0.00162 0.00069 0.00013
H9 0.00044 -0.00041 -0.00094
H10 0.00022 -0.00034 -0.00076
H11 -0.00080 0.00067 -0.00054
H12 0.00284 -0.00134 -0.00014
N1 -0.00641 0.00481 0.00431
N2 -0.30208 0.39774 0.16322
N3 0.00386 0.00429 -0.00413
N4 0.00100 0.00054 0.00142
N5 0.00002 -0.00432 -0.00186
N6 0.00133 -0.00263 -0.00355
O1 0.00296 0.00117 0.00144
O2 0.00141 -0.00232 -0.00004
O3 0.00131 -0.00167 0.00253
O4 -0.00118 0.00497 -0.00090
O5 0.00298 -0.00269 -0.00108
O6 -0.00094 0.00087 0.00090
O7 -0.00011 -0.00022 0.00171
O8 0.00250 0.00123 0.00323
O9 -0.00173 0.00114 -0.00135
O10 -0.00082 0.00359 0.00083
O11 0.00007 -0.00307 -0.00287
O12 0.41994 -0.51347 -0.24943
O13 -0.00093 0.00121 -0.00239
O14 -0.00026 0.00169 -0.00323
O15 -0.00029 -0.00366 -0.00133
O16 -0.03236 -0.02853 0.05371
O17 -0.00724 -0.00471 0.00208
O18 0.00082 0.00078 0.00163
O19 0.00203 0.00057 -0.00061
O20 -0.07578 0.14601 0.02468
O21 0.00259 0.00158 0.00051
O22 -0.00187 -0.00031 0.00086
O23 0.00477 -0.00072 -0.00182
O24 -0.00192 0.00158 0.00323
O25 0.00015 -0.00003 0.00223
O26 -0.00051 -0.00048 -0.00144
O27 -0.00058 -0.00124 0.00046
O28 -0.00123 0.00125 0.00221
O29 -0.00041 0.00270 -0.00328
O30 -0.00179 -0.00356 -0.00537
K1 0.00485 0.00018 0.00156
Zn1 -0.01259 0.00257 0.01648
Zn2 -0.00094 0.00024 -0.00033
Zn3 0.00032 -0.00124 0.00279
Zn4 0.00129 0.00054 -0.00012
Zn5 -0.00167 0.00027 0.00077
Zn6 -0.00079 0.00153 0.00024
Cs1 -0.00384 0.00046 0.00215
Cs2 -0.00019 -0.00358 -0.00464
Au1 -0.00009 0.00037 -0.00091
Au2 0.00188 -0.00115 -0.00169
Au3 -0.00020 0.00191 -0.00280

O12 moved by 0.00568 -0.01388 0.00000
H1 0.00102 0.00148 -0.00016
H2 0.00024 -0.00037 0.00080
H3 -0.00048 -0.00025 -0.00051
H4 -0.00002 0.00247 0.00019
H5 0.00077 -0.00044 0.00055
H6 -0.00040 0.00062 -0.00005
H7 -0.00079 -0.00017 0.00019
H8 0.00085 0.00043 0.00081
H9 0.00041 -0.00038 -0.00092
H10 -0.00007 -0.00017 -0.00006
H11 -0.00062 0.00100 -0.00036
H12 0.00102 0.00053 -0.00060
N1 0.00545 -0.00293 -0.00659
N2 0.26299 -0.37168 -0.13419
N3 0.00123 0.00367 -0.00167
N4 -0.00124 0.00019 0.00182
N5 -0.00105 0.00492 -0.00282
N6 -0.00066 0.00365 -0.00409
O1 0.00167 -0.00045 0.00149
O2 0.00111 -0.00122 -0.00125
O3 0.00067 -0.00190 0.00052
O4 -0.00042 0.00014 -0.00106
O5 -0.00204 0.00222 0.00061
O6 -0.00046 0.00040 0.00080
O7 0.00053 0.00044 0.00142
O8 0.00277 0.00076 0.00218
O9 0.00090 -0.00360 -0.00024
O10 -0.00106 -0.00272 0.00039
O11 -0.00064 0.00253 0.00390
O12 -0.38520 0.48019 0.22463
O13 -0.00175 -0.00257 0.00005
O14 -0.00013 -0.00116 -0.00004
O15 -0.00117 -0.00129 0.00301
O16 0.04055 0.03010 -0.06192
O17 -0.00629 -0.00349 0.00092
O18 0.00150 0.00008 0.00130
O19 0.00337 0.00119 -0.00289
O20 0.07274 -0.13993 -0.02492
O21 0.00350 -0.00224 0.00040
O22 -0.00039 -0.00023 -0.00025
O23 -0.00392 0.00078 0.00152
O24 -0.00004 -0.00133 0.00325
O25 0.00086 -0.00083 0.00166
O26 -0.00093 -0.00014 -0.00285
O27 -0.00122 -0.00092 0.00033
O28 -0.00061 -0.00046 0.00150
O29 -0.00143 -0.00060 0.00123
O30 0.00118 0.00244 0.00297
K1 -0.00411 -0.00171 -0.00018
Zn1 0.00982 -0.00212 -0.01374
Zn2 -0.00002 0.00004 -0.00112
Zn3 -0.00075 0.00166 -0.00048
Zn4 0.00117 -0.00124 -0.00020
Zn5 -0.00095 -0.00105 0.00080
Zn6 -0.00085 0.00258 0.00288
Cs1 0.00055 0.00127 -0.00222
Cs2 0.00030 0.00257 0.00437
Au1 -0.00027 0.00190 -0.00028
Au2 0.00180 -0.00113 -0.00014
Au3 0.00095 -0.00154 -0.00068

O12 moved by -0.00183 -0.00280 0.01462
H1 0.00098 0.00151 -0.00062
H2 -0.00012 -0.00076 -0.00006
H3 -0.00187 -0.00058 0.00162
H4 0.00043 -0.00191 0.00022
H5 0.00077 -0.00050 -0.00018
H6 -0.00048 0.00078 -0.00128
H7 -0.00163 -0.00045 0.00160
H8 0.00200 0.00065 -0.00029
H9 0.00048 -0.00033 -0.00224
H10 -0.00003 -0.00037 -0.00097
H11 -0.00114 0.00067 -0.00032
H12 0.00210 -0.00049 -0.00017
N1 -0.00247 -0.00015 -0.00173
N2 -0.15450 0.05007 0.24131
N3 0.00445 0.00409 -0.00607
N4 0.00072 0.00038 0.00146
N5 0.00056 0.00068 -0.00291
N6 -0.00136 -0.00144 0.00048
O1 0.00326 0.00158 0.00106
O2 0.00107 -0.00207 0.00085
O3 0.00092 -0.00179 0.00280
O4 -0.00076 0.00339 -0.00101
O5 -0.00333 -0.00342 0.00015
O6 -0.00080 0.00066 0.00159
O7 0.00007 -0.00012 0.00216
O8 0.00257 0.00146 0.00418
O9 0.00035 -0.00027 -0.00173
O10 -0.00117 0.00025 0.00020
O11 0.00046 -0.00013 0.00185
O12 0.23939 -0.10764 -0.25943
O13 -0.00194 -0.00122 -0.00222
O14 0.00014 0.00217 -0.00456
O15 -0.00033 -0.00198 0.00093
O16 -0.10505 0.05924 0.06471
O17 -0.00759 -0.00470 0.00280
O18 0.00083 0.00070 0.00203
O19 0.00166 0.00038 0.00066
O20 0.02225 -0.00663 -0.05125
O21 0.00246 -0.00027 0.00026
O22 -0.00156 -0.00037 0.00105
O23 0.00170 0.00018 0.00136
O24 -0.00102 -0.00009 0.00070
O25 0.00035 -0.00060 0.00339
O26 -0.00024 -0.00007 -0.00111
O27 -0.00098 -0.00120 0.00198
O28 -0.00116 -0.00007 0.00353
O29 -0.00096 0.00049 -0.00111
O30 0.00078 -0.00297 0.00031
K1 0.00284 -0.00075 0.00274
Zn1 -0.00234 0.00957 0.00096
Zn2 -0.00042 0.00030 -0.00197
Zn3 -0.00116 0.00080 0.00137
Zn4 0.00172 -0.00008 -0.00191
Zn5 -0.00100 -0.00011 -0.00201
Zn6 -0.00107 0.00211 -0.00060
Cs1 -0.00138 0.00458 -0.00030
Cs2 -0.00050 -0.00335 -0.00134
Au1 0.00006 0.00045 -0.00091
Au2 0.00186 -0.00078 -0.00143
Au3 0.00108 0.00050 -0.00060

O12 moved by 0.00183 0.00280 -0.01462
H1 0.00091 -0.00017 0.00168
H2 0.00030 -0.00031 0.00114
H3 -0.00072 -0.00047 -0.00128
H4 0.00022 0.00107 -0.00027
H5 0.00047 -0.00029 0.00077
H6 -0.00034 0.00053 0.00062
H7 -0.00023 -0.00049 -0.00075
H8 0.00046 0.00047 0.00124
H9 0.00037 -0.00047 0.00038
H10 0.00018 -0.00014 0.00015
H11 -0.00026 0.00101 -0.00059
H12 0.00175 -0.00031 -0.00059
N1 0.00148 0.00210 -0.00063
N2 0.14227 -0.04751 -0.23522
N3 0.00063 0.00388 0.00032
N4 -0.00098 0.00032 0.00179
N5 -0.00154 0.00003 -0.00179
N6 0.00187 0.00237 -0.00812
O1 0.00134 -0.00090 0.00188
O2 0.00146 -0.00148 -0.00216
O3 0.00105 -0.00178 0.00022
O4 -0.00085 0.00169 -0.00093
O5 0.00447 0.00313 -0.00068
O6 -0.00059 0.00062 0.00010
O7 0.00035 0.00035 0.00096
O8 0.00269 0.00051 0.00121
O9 -0.00110 -0.00215 0.00017
O10 -0.00073 0.00057 0.00103
O11 -0.00101 -0.00046 -0.00081
O12 -0.23186 0.10337 0.25802
O13 -0.00077 -0.00020 -0.00009
O14 -0.00052 -0.00161 0.00128
O15 -0.00112 -0.00296 0.00085
O16 0.10862 -0.05449 -0.07135
O17 -0.00594 -0.00351 0.00019
O18 0.00149 0.00016 0.00088
O19 0.00374 0.00138 -0.00420
O20 -0.02055 0.00432 0.04919
O21 0.00361 -0.00043 0.00065
O22 -0.00069 -0.00016 -0.00045
O23 -0.00086 -0.00012 -0.00164
O24 -0.00089 0.00034 0.00583
O25 0.00067 -0.00024 0.00049
O26 -0.00122 -0.00056 -0.00321
O27 -0.00081 -0.00095 -0.00120
O28 -0.00067 0.00084 0.00015
O29 -0.00091 0.00160 -0.00088
O30 -0.00147 0.00198 -0.00275
K1 -0.00227 -0.00078 -0.00143
Zn1 -0.00009 -0.00974 0.00153
Zn2 -0.00054 -0.00003 0.00052
Zn3 0.00076 -0.00039 0.00087
Zn4 0.00072 -0.00063 0.00164
Zn5 -0.00162 -0.00067 0.00363
Zn6 -0.00055 0.00201 0.00376
Cs1 -0.00194 -0.00282 0.00025
Cs2 0.00061 0.00233 0.00121
Au1 -0.00043 0.00183 -0.00028
Au2 0.00181 -0.00151 -0.00041
Au3 -0.00031 -0.00014 -0.00287

O13 moved by 0.01500 0.00000 0.00002
H1 0.00052 0.00004 0.00151
H2 0.00018 -0.00040 0.00045
H3 -0.00267 -0.00224 0.02026
H4 -0.00114 -0.00048 -0.00125
H5 0.00077 -0.00034 0.00078
H6 -0.00040 0.00057 0.00013
H7 0.00001 -0.00065 -0.00070
H8 0.00057 0.00044 0.00054
H9 0.00048 -0.00043 -0.00030
H10 -0.00006 -0.00022 -0.00024
H11 0.00057 0.00023 -0.00023
H12 0.00206 -0.00072 -0.00224
N1 -0.00195 0.00074 0.00024
N2 -0.00444 -0.00633 0.00543
N3 0.00330 0.00469 -0.00220
N4 -0.00014 0.00084 0.00159
N5 0.25405 0.09603 -0.04105
N6 -0.00051 -0.00264 -0.00574
O1 0.00634 0.00259 -0.02294
O2 0.00163 -0.00176 -0.00086
O3 0.00042 -0.00185 0.00014
O4 0.00034 0.00247 0.00107
O5 -0.00002 0.00010 0.00186
O6 0.00005 -0.00024 0.00059
O7 0.00011 -0.00014 0.00121
O8 0.00201 0.00052 0.00242
O9 0.00254 -0.00016 0.00020
O10 -0.05249 0.00587 0.00223
O11 0.00028 -0.00029 -0.00024
O12 -0.00074 0.00258 0.00114
O13 -0.33666 -0.19004 0.08096
O14 -0.00031 0.00118 -0.00181
O15 -0.00032 -0.00198 -0.00001
O16 0.00631 0.00360 -0.00563
O17 -0.00752 -0.00435 0.00155
O18 0.00121 0.00002 0.00138
O19 0.00265 0.00084 -0.00219
O20 0.00086 0.00229 -0.00196
O21 0.12528 0.09202 -0.04372
O22 -0.00085 -0.00061 0.00053
O23 0.00145 0.00012 -0.00166
O24 -0.00122 0.00142 0.00510
O25 0.00068 -0.00020 0.00178
O26 -0.00164 0.00032 -0.00231
O27 -0.00105 -0.00118 0.00004
O28 -0.00026 0.00071 0.00093
O29 -0.00216 0.00043 0.00117
O30 0.00088 0.00137 -0.00085
K1 0.00786 -0.00222 -0.00080
Zn1 -0.00240 -0.00192 -0.00162
Zn2 0.00044 0.00055 -0.00071
Zn3 -0.00053 -0.00066 0.00023
Zn4 0.00208 -0.00017 -0.00124
Zn5 -0.00166 -0.00092 0.00128
Zn6 -0.00028 0.00210 0.00278
Cs1 -0.00026 0.00088 0.00208
Cs2 -0.00140 -0.00300 0.00307
Au1 -0.00281 0.00437 0.00071
Au2 0.00152 -0.00048 -0.00140
Au3 -0.00161 -0.00334 -0.00148

O13 moved by -0.01500 0.00000 -0.00002
H1 0.00137 0.00129 -0.00045
H2 0.00000 -0.00067 0.00062
H3 0.00020 0.00135 -0.01942
H4 0.00178 -0.00041 0.00122
H5 0.00047 -0.00046 -0.00020
H6 -0.00041 0.00074 -0.00079
H7 -0.00186 -0.00030 0.00153
H8 0.00189 0.00069 0.00039
H9 0.00036 -0.00037 -0.00157
H10 0.00021 -0.00028 -0.00058
H11 -0.00196 0.00145 -0.00069
H12 0.00177 -0.00010 0.00148
N1 0.00095 0.00118 -0.00257
N2 -0.00027 0.00186 -0.00225
N3 0.00181 0.00329 -0.00355
N4 -0.00010 -0.00012 0.00166
N5 -0.26481 -0.11015 0.04128
N6 0.00112 0.00370 -0.00191
O1 -0.00181 -0.00189 0.02553
O2 0.00090 -0.00178 -0.00044
O3 0.00155 -0.00172 0.00290
O4 -0.00194 0.00265 -0.00301
O5 0.00104 -0.00046 -0.00232
O6 -0.00144 0.00150 0.00110
O7 0.00031 0.00036 0.00192
O8 0.00324 0.00145 0.00296
O9 -0.00334 -0.00233 -0.00178
O10 0.05127 -0.00339 -0.00140
O11 -0.00083 -0.00027 0.00125
O12 -0.00258 0.00095 0.00180
O13 0.34816 0.20590 -0.09038
O14 -0.00010 -0.00067 -0.00144
O15 -0.00111 -0.00295 0.00175
O16 0.00142 -0.00084 -0.00264
O17 -0.00602 -0.00386 0.00144
O18 0.00110 0.00083 0.00154
O19 0.00276 0.00092 -0.00134
O20 0.00017 -0.00338 -0.00003
O21 -0.12437 -0.09720 0.04677
O22 -0.00141 0.00007 0.00008
O23 -0.00059 -0.00007 0.00137
O24 -0.00071 -0.00118 0.00139
O25 0.00034 -0.00065 0.00211
O26 0.00018 -0.00095 -0.00197
O27 -0.00075 -0.00097 0.00075
O28 -0.00156 0.00008 0.00277
O29 0.00031 0.00169 -0.00314
O30 -0.00150 -0.00242 -0.00154
K1 -0.00748 0.00095 0.00222
Zn1 -0.00021 0.00188 0.00424
Zn2 -0.00139 -0.00028 -0.00078
Zn3 0.00011 0.00107 0.00204
Zn4 0.00038 -0.00052 0.00092
Zn5 -0.00096 0.00013 0.00031
Zn6 -0.00135 0.00200 0.00035
Cs1 -0.00280 0.00082 -0.00190
Cs2 0.00149 0.00201 -0.00325
Au1 0.00242 -0.00208 -0.00191
Au2 0.00215 -0.00180 -0.00045
Au3 0.00235 0.00370 -0.00199

O13 moved by -0.00568 0.01388 0.00000
H1 0.00095 0.00062 0.00087
H2 0.00012 -0.00033 0.00080
H3 -0.00542 0.00779 0.01593
H4 0.00013 -0.00023 -0.00052
H5 0.00052 -0.00035 0.00063
H6 -0.00040 0.00051 0.00008
H7 0.00096 -0.00236 -0.00195
H8 0.00095 0.00055 0.00076
H9 0.00046 -0.00043 -0.00057
H10 0.00010 -0.00031 -0.00024
H11 -0.00060 0.00043 0.00080
H12 0.00217 0.00026 -0.00054
N1 -0.00059 -0.00103 -0.00067
N2 -0.00289 -0.00870 0.00473
N3 0.00206 0.00363 -0.00330
N4 -0.00001 -0.00062 0.00178
N5 -0.00390 0.26748 -0.03753
N6 0.00028 -0.00134 -0.00565
O1 0.00668 -0.00435 -0.00795
O2 0.00147 -0.00178 -0.00120
O3 0.00090 -0.00195 0.00071
O4 -0.00046 0.00218 -0.00035
O5 -0.00101 0.00223 0.00190
O6 -0.00033 0.00012 0.00067
O7 0.00030 0.00065 0.00138
O8 0.00283 0.00051 0.00338
O9 0.00037 -0.00017 -0.00023
O10 0.04356 0.13987 -0.04182
O11 -0.00103 0.00093 0.00073
O12 -0.00247 0.00315 0.00137
O13 -0.04952 -0.36691 0.06755
O14 -0.00097 0.00136 -0.00120
O15 -0.00085 -0.00081 0.00050
O16 0.00601 0.00356 -0.00534
O17 -0.00649 -0.00420 0.00154
O18 0.00093 0.00069 0.00095
O19 0.00263 0.00117 -0.00171
O20 0.00155 0.00400 -0.00178
O21 0.01782 -0.05144 0.00445
O22 -0.00098 -0.00004 0.00011
O23 0.00070 0.00049 -0.00078
O24 -0.00099 0.00084 0.00438
O25 0.00063 -0.00024 0.00177
O26 -0.00106 0.00029 -0.00291
O27 -0.00095 -0.00107 0.00023
O28 -0.00096 0.00034 0.00109
O29 -0.00099 -0.00066 0.00053
O30 0.00056 0.00067 -0.00096
K1 -0.00278 0.00187 0.00116
Zn1 -0.00390 -0.00266 -0.00326
Zn2 -0.00017 0.00038 -0.00071
Zn3 -0.00031 -0.00010 0.00083
Zn4 0.00209 -0.00102 -0.00103
Zn5 -0.00170 -0.00070 0.00111
Zn6 -0.00050 0.00236 0.00262
Cs1 -0.00363 0.00564 -0.00235
Cs2 -0.00201 -0.00141 0.00178
Au1 -0.00130 0.00314 -0.00038
Au2 0.00183 -0.00099 -0.00087
Au3 -0.00049 -0.00154 -0.00132

O13 moved by 0.00568 -0.01388 0.00000
H1 0.00094 0.00073 0.00017
H2 0.00006 -0.00074 0.00028
H3 0.00269 -0.00827 -0.01581
H4 0.00051 -0.00065 0.00046
H5 0.00072 -0.00044 -0.00005
H6 -0.00041 0.00080 -0.00074
H7 -0.00287 0.00142 0.00284
H8 0.00152 0.00058 0.00018
H9 0.00038 -0.00036 -0.00130
H10 0.00005 -0.00020 -0.00058
H11 -0.00082 0.00126 -0.00168
H12 0.00169 -0.00106 -0.00024
N1 -0.00036 0.00305 -0.00175
N2 -0.00182 0.00426 -0.00159
N3 0.00301 0.00434 -0.00248
N4 -0.00026 0.00132 0.00146
N5 -0.00632 -0.27870 0.03709
N6 0.00025 0.00219 -0.00199
O1 -0.00208 0.00484 0.01115
O2 0.00106 -0.00177 -0.00010
O3 0.00108 -0.00162 0.00232
O4 -0.00115 0.00293 -0.00156
O5 0.00206 -0.00260 -0.00248
O6 -0.00105 0.00115 0.00102
O7 0.00012 -0.00042 0.00176
O8 0.00244 0.00146 0.00202
O9 -0.00112 -0.00221 -0.00133
O10 -0.04789 -0.14490 0.04516
O11 0.00047 -0.00156 0.00031
O12 -0.00087 0.00036 0.00156
O13 0.05792 0.38134 -0.07607
O14 0.00061 -0.00077 -0.00211
O15 -0.00062 -0.00417 0.00131
O16 0.00172 -0.00081 -0.00289
O17 -0.00703 -0.00400 0.00146
O18 0.00139 0.00017 0.00197
O19 0.00277 0.00059 -0.00181
O20 -0.00055 -0.00513 -0.00022
O21 -0.01055 0.05181 -0.00403
O22 -0.00127 -0.00048 0.00049
O23 0.00012 -0.00045 0.00053
O24 -0.00093 -0.00056 0.00215
O25 0.00039 -0.00060 0.00212
O26 -0.00039 -0.00093 -0.00141
O27 -0.00085 -0.00108 0.00055
O28 -0.00088 0.00042 0.00261
O29 -0.00088 0.00279 -0.00252
O30 -0.00121 -0.00174 -0.00143
K1 0.00282 -0.00287 0.00031
Zn1 0.00140 0.00264 0.00600
Zn2 -0.00079 -0.00012 -0.00076
Zn3 -0.00010 0.00050 0.00143
Zn4 0.00034 0.00030 0.00076
Zn5 -0.00092 -0.00008 0.00049
Zn6 -0.00114 0.00176 0.00052
Cs1 0.00036 -0.00386 0.00235
Cs2 0.00215 0.00036 -0.00195
Au1 0.00094 -0.00088 -0.00083
Au2 0.00184 -0.00128 -0.00099
Au3 0.00125 0.00194 -0.00215

O13 moved by -0.00183 -0.00280 0.01462
H1 0.00109 0.00128 -0.00078
H2 -0.00003 -0.00071 -0.00015
H3 0.01006 0.00782 -0.02959
H4 0.00121 -0.00079 0.00177
H5 0.00095 -0.00044 -0.00066
H6 -0.00037 0.00091 -0.00182
H7 -0.00255 0.00002 0.00277
H8 0.00198 0.00057 -0.00039
H9 0.00035 -0.00038 -0.00211
H10 -0.00002 -0.00028 -0.00090
H11 -0.00234 0.00261 -0.00188
H12 0.00096 -0.00113 0.00080
N1 0.00112 0.00097 -0.00287
N2 -0.00333 0.00165 0.00093
N3 0.00217 0.00229 -0.00807
N4 0.00084 0.00114 0.00128
N5 -0.09341 -0.12670 0.16207
N6 0.00024 0.00383 0.00158
O1 -0.01727 -0.00525 0.05709
O2 0.00101 -0.00222 0.00112
O3 0.00144 -0.00199 0.00395
O4 -0.00155 0.00313 -0.00301
O5 0.00188 -0.00114 -0.00411
O6 -0.00220 0.00267 0.00183
O7 -0.00009 -0.00058 0.00243
O8 0.00327 0.00202 0.00566
O9 -0.00232 -0.00287 -0.00283
O10 -0.00377 -0.07594 -0.02267
O11 -0.00058 -0.00016 0.00139
O12 -0.00106 0.00030 0.00039
O13 0.16384 0.22870 -0.14694
O14 0.00092 -0.00044 -0.00319
O15 -0.00108 -0.00325 0.00161
O16 0.00340 0.00047 -0.00399
O17 -0.00644 -0.00361 0.00281
O18 0.00092 0.00040 0.00240
O19 0.00182 0.00070 0.00131
O20 -0.00009 -0.00329 -0.00132
O21 -0.06419 -0.02948 -0.02519
O22 -0.00179 -0.00065 0.00103
O23 -0.00055 0.00010 0.00184
O24 -0.00074 -0.00144 -0.00066
O25 0.00054 -0.00038 0.00294
O26 0.00055 -0.00194 -0.00071
O27 -0.00056 -0.00064 0.00141
O28 -0.00097 -0.00001 0.00396
O29 0.00116 0.00470 -0.00348
O30 -0.00223 -0.00361 -0.00171
K1 -0.00230 -0.00056 0.00330
Zn1 0.00078 0.00178 0.00805
Zn2 -0.00193 -0.00102 -0.00221
Zn3 -0.00008 0.00077 0.00219
Zn4 -0.00020 -0.00017 0.00138
Zn5 -0.00135 -0.00022 -0.00135
Zn6 -0.00112 0.00292 -0.00168
Cs1 0.00098 -0.00200 0.00362
Cs2 0.00152 0.00130 -0.00326
Au1 0.00501 -0.00610 -0.00288
Au2 0.00191 -0.00144 -0.00110
Au3 0.00448 0.00773 -0.00139

O13 moved by 0.00183 0.00280 -0.01462
H1 0.00080 0.00005 0.00186
H2 0.00022 -0.00036 0.00124
H3 -0.01290 -0.00949 0.03040
H4 -0.00057 -0.00009 -0.00184
H5 0.00029 -0.00035 0.00126
H6 -0.00045 0.00039 0.00118
H7 0.00066 -0.00096 -0.00194
H8 0.00047 0.00055 0.00134
H9 0.00050 -0.00042 0.00027
H10 0.00016 -0.00023 0.00009
H11 0.00096 -0.00096 0.00099
H12 0.00292 0.00033 -0.00155
N1 -0.00212 0.00097 0.00054
N2 -0.00136 -0.00612 0.00219
N3 0.00290 0.00568 0.00235
N4 -0.00110 -0.00045 0.00197
N5 0.08665 0.11895 -0.16620
N6 0.00034 -0.00291 -0.00930
O1 0.02266 0.00630 -0.05666
O2 0.00152 -0.00131 -0.00244
O3 0.00052 -0.00158 -0.00096
O4 -0.00005 0.00197 0.00111
O5 -0.00084 0.00076 0.00362
O6 0.00084 -0.00145 -0.00015
O7 0.00051 0.00082 0.00069
O8 0.00198 -0.00007 -0.00027
O9 0.00155 0.00045 0.00128
O10 0.00189 0.07613 0.02262
O11 0.00002 -0.00042 -0.00038
O12 -0.00229 0.00324 0.00257
O13 -0.16106 -0.22060 0.14860
O14 -0.00132 0.00099 -0.00005
O15 -0.00036 -0.00168 0.00014
O16 0.00430 0.00227 -0.00425
O17 -0.00709 -0.00460 0.00017
O18 0.00139 0.00046 0.00050
O19 0.00359 0.00107 -0.00487
O20 0.00110 0.00218 -0.00065
O21 0.06984 0.02872 0.02477
O22 -0.00045 0.00012 -0.00044
O23 0.00141 -0.00005 -0.00216
O24 -0.00120 0.00172 0.00722
O25 0.00047 -0.00046 0.00093
O26 -0.00203 0.00134 -0.00361
O27 -0.00124 -0.00152 -0.00065
O28 -0.00085 0.00079 -0.00029
O29 -0.00306 -0.00264 0.00143
O30 0.00162 0.00259 -0.00067
K1 0.00295 -0.00095 -0.00199
Zn1 -0.00333 -0.00177 -0.00543
Zn2 0.00099 0.00130 0.00078
Zn3 -0.00033 -0.00036 0.00006
Zn4 0.00265 -0.00053 -0.00168
Zn5 -0.00127 -0.00056 0.00297
Zn6 -0.00051 0.00118 0.00487
Cs1 -0.00407 0.00373 -0.00354
Cs2 -0.00143 -0.00234 0.00313
Au1 -0.00544 0.00851 0.00170
Au2 0.00175 -0.00085 -0.00075
Au3 -0.00379 -0.00749 -0.00213

O14 moved by 0.01500 0.00000 0.00002
H1 0.00089 -0.00001 0.00125
H2 0.00027 -0.00027 0.00095
H3 -0.00073 -0.00037 -0.00126
H4 -0.00315 -0.00393 0.00679
H5 0.00034 -0.00037 0.00071
H6 -0.00080 0.00032 0.00093
H7 -0.00323 0.00135 -0.00493
H8 0.00086 0.00055 0.00087
H9 0.00053 -0.00045 -0.00026
H10 0.00030 -0.00031 -0.00003
H11 -0.00042 0.00075 -0.00059
H12 0.00050 -0.00029 -0.00048
N1 -0.00178 -0.00059 0.00109
N2 -0.00255 -0.00129 0.00100
N3 0.00242 0.00424 -0.00119
N4 -0.00158 -0.00003 0.00252
N5 -0.00333 0.00511 -0.00289
N6 0.22482 0.11129 -0.14573
O1 0.00152 0.00068 0.00226
O2 0.00108 -0.00123 -0.00175
O3 0.00096 -0.00148 0.00097
O4 0.00212 0.00448 -0.00650
O5 0.00276 -0.00075 0.00581
O6 -0.00152 0.00063 -0.00191
O7 0.00043 0.00061 0.00069
O8 0.00241 0.00072 0.00182
O9 0.01019 0.08638 -0.04543
O10 0.00151 -0.00351 0.00124
O11 0.00003 0.00050 -0.00028
O12 -0.00114 0.00192 0.00190
O13 -0.00146 -0.00158 -0.00021
O14 -0.21346 -0.20119 0.23475
O15 0.00038 -0.00126 -0.00024
O16 0.00410 0.00040 -0.00351
O17 -0.00672 -0.00413 0.00087
O18 0.00144 0.00026 0.00097
O19 0.00306 0.00097 -0.00274
O20 0.00052 -0.00050 -0.00093
O21 0.00624 -0.00119 0.00061
O22 -0.00047 -0.00012 -0.00080
O23 0.00144 0.00013 -0.00183
O24 -0.02658 0.00042 -0.04910
O25 0.00090 -0.00070 0.00109
O26 -0.00098 -0.00003 -0.00201
O27 -0.00092 -0.00142 0.00025
O28 -0.00083 0.00088 0.00110
O29 0.00024 0.00028 -0.00037
O30 0.00075 -0.00068 -0.00120
K1 0.00225 0.00004 0.00098
Zn1 -0.00444 0.00053 0.00028
Zn2 -0.00032 0.00045 -0.00036
Zn3 -0.00394 0.00082 0.00585
Zn4 0.00389 0.00060 -0.00177
Zn5 -0.00143 -0.00039 0.00163
Zn6 -0.00083 0.00164 0.00212
Cs1 0.00035 0.00255 -0.00051
Cs2 0.00009 0.00025 -0.00070
Au1 0.00020 0.00065 -0.00071
Au2 0.00243 -0.00270 0.00050
Au3 0.00029 0.00037 -0.00162

O14 moved by -0.01500 0.00000 -0.00002
H1 0.00100 0.00135 -0.00020
H2 -0.00009 -0.00081 0.00013
H3 -0.00187 -0.00068 0.00163
H4 0.00375 0.00309 -0.00678
H5 0.00090 -0.00042 -0.00013
H6 -0.00001 0.00099 -0.00160
H7 0.00142 -0.00230 0.00590
H8 0.00161 0.00058 0.00007
H9 0.00031 -0.00035 -0.00161
H10 -0.00015 -0.00019 -0.00080
H11 -0.00099 0.00093 -0.00032
H12 0.00338 -0.00052 -0.00028
N1 0.00082 0.00256 -0.00348
N2 -0.00216 -0.00318 0.00215
N3 0.00266 0.00372 -0.00461
N4 0.00134 0.00074 0.00072
N5 0.00238 -0.00455 -0.00179
N6 -0.22180 -0.10352 0.12836
O1 0.00310 0.00003 0.00065
O2 0.00145 -0.00232 0.00047
O3 0.00101 -0.00208 0.00208
O4 -0.00372 0.00056 0.00457
O5 -0.00182 0.00036 -0.00649
O6 0.00016 0.00065 0.00362
O7 -0.00001 -0.00038 0.00245
O8 0.00286 0.00127 0.00359
O9 -0.01175 -0.08713 0.04285
O10 -0.00348 0.00444 -0.00002
O11 -0.00060 -0.00109 0.00132
O12 -0.00222 0.00162 0.00104
O13 -0.00125 0.00021 -0.00213
O14 0.21254 0.19343 -0.22756
O15 -0.00183 -0.00370 0.00202
O16 0.00363 0.00233 -0.00474
O17 -0.00680 -0.00407 0.00213
O18 0.00088 0.00060 0.00194
O19 0.00235 0.00079 -0.00077
O20 0.00051 -0.00059 -0.00110
O21 -0.00023 0.00053 0.00029
O22 -0.00179 -0.00041 0.00141
O23 -0.00061 -0.00008 0.00157
O24 0.02359 -0.00019 0.05595
O25 0.00011 -0.00015 0.00281
O26 -0.00046 -0.00060 -0.00230
O27 -0.00088 -0.00073 0.00053
O28 -0.00101 -0.00011 0.00261
O29 -0.00213 0.00184 -0.00165
O30 -0.00145 -0.00036 -0.00117
K1 -0.00173 -0.00176 0.00035
Zn1 0.00197 -0.00055 0.00242
Zn2 -0.00064 -0.00017 -0.00110
Zn3 0.00359 -0.00037 -0.00374
Zn4 -0.00149 -0.00131 0.00152
Zn5 -0.00118 -0.00040 -0.00006
Zn6 -0.00081 0.00247 0.00101
Cs1 -0.00366 -0.00079 0.00042
Cs2 0.00010 -0.00126 0.00057
Au1 -0.00057 0.00162 -0.00047
Au2 0.00123 0.00043 -0.00238
Au3 0.00045 -0.00001 -0.00187

O14 moved by -0.00568 0.01388 0.00000
H1 0.00079 0.00031 0.00073
H2 0.00027 -0.00030 0.00057
H3 -0.00123 -0.00081 0.00031
H4 -0.00059 -0.00399 0.00754
H5 0.00056 -0.00037 0.00041
H6 -0.00017 0.00071 -0.00011
H7 -0.00094 0.00008 0.00092
H8 0.00097 0.00053 0.00053
H9 0.00040 -0.00046 -0.00069
H10 0.00016 -0.00028 -0.00016
H11 -0.00064 0.00069 -0.00060
H12 0.00111 -0.00038 -0.00006
N1 -0.00089 -0.00019 -0.00014
N2 0.00203 -0.00205 -0.00234
N3 0.00280 0.00405 -0.00270
N4 -0.00145 0.00126 0.00195
N5 -0.00259 -0.00128 -0.00127
N6 0.02011 0.21488 -0.08277
O1 0.00230 0.00036 0.00137
O2 0.00107 -0.00143 -0.00100
O3 0.00107 -0.00173 0.00116
O4 -0.00007 0.00335 -0.00703
O5 0.00054 -0.00089 0.00002
O6 -0.00054 0.00030 0.00181
O7 0.00028 -0.00020 0.00141
O8 0.00237 0.00106 0.00256
O9 0.07860 0.05720 -0.05783
O10 -0.00135 0.00135 0.00021
O11 0.00000 0.00044 0.00025
O12 -0.00261 0.00281 0.00320
O13 -0.00045 0.00106 -0.00184
O14 -0.10428 -0.23307 0.10642
O15 -0.00032 -0.00186 0.00020
O16 0.00018 0.00180 -0.00301
O17 -0.00720 -0.00378 0.00152
O18 0.00168 -0.00031 0.00160
O19 0.00272 0.00078 -0.00176
O20 -0.00089 -0.00175 0.00045
O21 0.00443 0.00032 0.00097
O22 -0.00056 -0.00052 -0.00041
O23 0.00069 0.00020 -0.00072
O24 0.00148 -0.04436 0.02825
O25 0.00066 -0.00056 0.00137
O26 -0.00067 -0.00013 -0.00207
O27 -0.00069 -0.00110 0.00019
O28 -0.00061 0.00053 0.00166
O29 -0.00031 0.00070 -0.00134
O30 -0.00017 -0.00067 -0.00130
K1 0.00119 0.00172 0.00109
Zn1 -0.00165 0.00107 0.00056
Zn2 -0.00070 0.00014 -0.00016
Zn3 0.00137 0.00166 0.00185
Zn4 0.00093 -0.00038 -0.00049
Zn5 -0.00126 -0.00053 0.00107
Zn6 -0.00089 0.00206 0.00172
Cs1 -0.00059 0.00179 -0.00126
Cs2 0.00066 0.00147 -0.00027
Au1 -0.00006 0.00125 -0.00032
Au2 0.00237 -0.00231 -0.00021
Au3 0.00052 -0.00024 -0.00204

O14 moved by 0.00568 -0.01388 0.00000
H1 0.00110 0.00104 0.00031
H2 -0.00009 -0.00078 0.00050
H3 -0.00138 -0.00024 0.00007
H4 0.00126 0.00312 -0.00756
H5 0.00068 -0.00042 0.00016
H6 -0.00063 0.00060 -0.00059
H7 -0.00094 -0.00102 0.00000
H8 0.00151 0.00060 0.00040
H9 0.00044 -0.00033 -0.00119
H10 -0.00001 -0.00023 -0.00068
H11 -0.00077 0.00098 -0.00030
H12 0.00277 -0.00042 -0.00069
N1 -0.00006 0.00219 -0.00228
N2 -0.00680 -0.00238 0.00554
N3 0.00229 0.00391 -0.00312
N4 0.00123 -0.00056 0.00128
N5 0.00161 0.00189 -0.00341
N6 -0.01734 -0.21434 0.07350
O1 0.00234 0.00034 0.00154
O2 0.00145 -0.00212 -0.00028
O3 0.00091 -0.00184 0.00190
O4 -0.00156 0.00170 0.00510
O5 0.00052 0.00053 -0.00061
O6 -0.00082 0.00097 -0.00005
O7 0.00014 0.00043 0.00175
O8 0.00290 0.00093 0.00286
O9 -0.07687 -0.05901 0.05507
O10 -0.00058 -0.00047 0.00101
O11 -0.00056 -0.00104 0.00079
O12 -0.00072 0.00069 -0.00030
O13 -0.00225 -0.00245 -0.00050
O14 0.09984 0.23339 -0.10810
O15 -0.00115 -0.00313 0.00160
O16 0.00760 0.00092 -0.00526
O17 -0.00633 -0.00442 0.00149
O18 0.00063 0.00118 0.00132
O19 0.00268 0.00098 -0.00174
O20 0.00195 0.00063 -0.00247
O21 0.00163 -0.00100 -0.00007
O22 -0.00170 -0.00001 0.00103
O23 0.00013 -0.00016 0.00049
O24 -0.00401 0.04455 -0.02055
O25 0.00035 -0.00029 0.00254
O26 -0.00078 -0.00049 -0.00223
O27 -0.00111 -0.00105 0.00061
O28 -0.00122 0.00024 0.00206
O29 -0.00157 0.00141 -0.00069
O30 -0.00052 -0.00037 -0.00108
K1 -0.00072 -0.00330 0.00027
Zn1 -0.00087 -0.00109 0.00217
Zn2 -0.00026 0.00013 -0.00131
Zn3 -0.00165 -0.00119 0.00023
Zn4 0.00146 -0.00034 0.00020
Zn5 -0.00135 -0.00025 0.00049
Zn6 -0.00074 0.00206 0.00139
Cs1 -0.00274 0.00015 0.00126
Cs2 -0.00056 -0.00251 0.00008
Au1 -0.00032 0.00104 -0.00086
Au2 0.00129 0.00005 -0.00167
Au3 0.00022 0.00061 -0.00144

O14 moved by -0.00183 -0.00280 0.01462
H1 0.00108 0.00166 -0.00094
H2 -0.00042 -0.00127 -0.00049
H3 -0.00202 -0.00063 0.00273
H4 0.00219 0.00365 -0.00472
H5 0.00112 -0.00043 -0.00078
H6 0.00044 0.00129 -0.00357
H7 -0.00088 -0.00061 0.00472
H8 0.00242 0.00054 -0.00071
H9 0.00034 -0.00031 -0.00273
H10 -0.00037 -0.00003 -0.00170
H11 -0.00110 0.00070 -0.00035
H12 0.00391 -0.00040 -0.00018
N1 0.00143 0.00381 -0.00480
N2 -0.00874 -0.00473 0.00928
N3 0.00315 0.00343 -0.00755
N4 0.00545 0.00195 -0.00026
N5 0.00293 -0.00365 -0.00243
N6 -0.17414 -0.18694 0.40745
O1 0.00350 0.00032 0.00008
O2 0.00136 -0.00227 0.00224
O3 0.00088 -0.00239 0.00403
O4 -0.00360 -0.00327 0.00405
O5 0.00226 0.00060 -0.00446
O6 0.00195 0.00000 0.00705
O7 -0.00084 -0.00188 0.00386
O8 0.00317 0.00188 0.00505
O9 -0.04489 -0.07733 -0.00672
O10 -0.00293 0.00320 -0.00051
O11 -0.00067 -0.00169 0.00163
O12 -0.00003 0.00048 -0.00188
O13 -0.00170 -0.00047 -0.00272
O14 0.27304 0.27661 -0.55533
O15 -0.00212 -0.00479 0.00260
O16 0.00910 0.00262 -0.00800
O17 -0.00679 -0.00425 0.00320
O18 -0.00022 0.00126 0.00248
O19 0.00174 0.00071 0.00093
O20 0.00251 0.00208 -0.00481
O21 -0.00040 0.00036 -0.00039
O22 -0.00399 -0.00088 0.00359
O23 -0.00070 -0.00036 0.00291
O24 -0.05918 -0.01412 0.16102
O25 -0.00038 -0.00053 0.00459
O26 -0.00060 0.00014 -0.00114
O27 -0.00075 -0.00093 0.00220
O28 -0.00130 -0.00002 0.00426
O29 -0.00241 0.00127 -0.00167
O30 -0.00508 0.00230 0.00076
K1 0.00205 0.00199 0.00312
Zn1 0.00135 -0.00078 0.00571
Zn2 -0.00045 0.00052 -0.00264
Zn3 0.00986 0.00409 -0.01552
Zn4 -0.00299 -0.00208 -0.00117
Zn5 -0.00124 -0.00054 -0.00303
Zn6 -0.00072 0.00227 -0.00115
Cs1 -0.00220 -0.00253 0.00030
Cs2 -0.00307 -0.00252 -0.00136
Au1 -0.00126 0.00275 -0.00082
Au2 0.00092 0.00100 -0.00366
Au3 -0.00006 -0.00085 -0.00164

O14 moved by 0.00183 0.00280 -0.01462
H1 0.00081 -0.00034 0.00202
H2 0.00061 0.00020 0.00157
H3 -0.00057 -0.00041 -0.00242
H4 -0.00154 -0.00452 0.00465
H5 0.00012 -0.00037 0.00138
H6 -0.00127 0.00002 0.00293
H7 -0.00111 -0.00028 -0.00400
H8 0.00003 0.00058 0.00166
H9 0.00050 -0.00049 0.00088
H10 0.00052 -0.00048 0.00089
H11 -0.00030 0.00098 -0.00057
H12 -0.00007 -0.00041 -0.00059
N1 -0.00243 -0.00185 0.00247
N2 0.00414 0.00030 -0.00621
N3 0.00193 0.00455 0.00182
N4 -0.00573 -0.00125 0.00352
N5 -0.00396 0.00435 -0.00226
N6 0.20369 0.21839 -0.45854
O1 0.00109 0.00038 0.00287
O2 0.00117 -0.00127 -0.00356
O3 0.00109 -0.00117 -0.00101
O4 0.00203 0.00847 -0.00596
O5 -0.00117 -0.00099 0.00408
O6 -0.00343 0.00129 -0.00548
O7 0.00127 0.00213 -0.00076
O8 0.00209 0.00009 0.00032
O9 0.04465 0.07566 0.00607
O10 0.00107 -0.00240 0.00172
O11 0.00012 0.00111 -0.00063
O12 -0.00332 0.00306 0.00485
O13 -0.00101 -0.00092 0.00042
O14 -0.30608 -0.30827 0.60178
O15 0.00069 -0.00015 -0.00085
O16 -0.00147 0.00010 -0.00023
O17 -0.00674 -0.00396 -0.00022
O18 0.00254 -0.00040 0.00043
O19 0.00368 0.00104 -0.00448
O20 -0.00152 -0.00325 0.00288
O21 0.00651 -0.00105 0.00130
O22 0.00176 0.00036 -0.00300
O23 0.00155 0.00041 -0.00321
O24 0.06059 0.01539 -0.16196
O25 0.00141 -0.00031 -0.00072
O26 -0.00086 -0.00077 -0.00316
O27 -0.00105 -0.00122 -0.00142
O28 -0.00052 0.00080 -0.00058
O29 0.00056 0.00083 -0.00032
O30 0.00457 -0.00345 -0.00319
K1 -0.00153 -0.00360 -0.00177
Zn1 -0.00399 0.00079 -0.00311
Zn2 -0.00052 -0.00025 0.00119
Zn3 -0.01051 -0.00384 0.01811
Zn4 0.00553 0.00142 0.00085
Zn5 -0.00139 -0.00024 0.00466
Zn6 -0.00091 0.00184 0.00430
Cs1 -0.00111 0.00438 -0.00030
Cs2 0.00324 0.00153 0.00125
Au1 0.00092 -0.00052 -0.00036
Au2 0.00275 -0.00328 0.00183
Au3 0.00081 0.00126 -0.00185

O15 moved by 0.01500 0.00000 0.00002
H1 0.00034 0.00115 -0.00448
H2 -0.00031 -0.00115 0.00007
H3 -0.00152 -0.00056 0.00084
H4 0.00031 -0.00052 0.00027
H5 0.00164 -0.00009 -0.00011
H6 -0.00010 0.00120 -0.00136
H7 -0.00091 -0.00058 0.00081
H8 0.00084 -0.00022 0.00071
H9 0.00159 -0.00031 0.00669
H10 -0.00055 0.00001 -0.00072
H11 -0.00075 0.00090 -0.00021
H12 0.00185 -0.00028 -0.00030
N1 0.18243 0.06901 -0.08454
N2 0.00143 -0.00190 0.00047
N3 0.00162 0.00340 -0.00390
N4 -0.00375 -0.00365 0.00220
N5 0.00035 -0.00032 -0.00249
N6 -0.00088 -0.00079 -0.00184
O1 0.00247 0.00042 0.00099
O2 0.00174 -0.00071 -0.00065
O3 0.00043 -0.00260 0.00124
O4 -0.00078 0.00258 -0.00138
O5 0.00006 0.00012 -0.00169
O6 -0.00115 0.00028 0.00125
O7 0.00244 0.00238 0.00535
O8 0.00292 0.00154 0.00342
O9 0.00026 -0.00030 -0.00100
O10 -0.00130 0.00099 -0.00004
O11 -0.04355 -0.03485 0.01624
O12 -0.00235 0.00197 0.00184
O13 -0.00096 -0.00065 -0.00148
O14 0.00092 0.00118 -0.00277
O15 -0.16870 -0.08527 0.15297
O16 0.00452 0.00215 -0.00150
O17 -0.00619 -0.00387 0.00173
O18 0.00172 0.00096 0.00222
O19 0.00278 0.00096 -0.00153
O20 0.00034 0.00003 -0.00057
O21 0.00249 -0.00069 0.00071
O22 0.00053 0.00013 -0.00040
O23 0.01251 0.05534 -0.08654
O24 -0.00065 0.00013 0.00200
O25 0.00153 -0.00080 0.00172
O26 -0.00085 -0.00015 -0.00264
O27 -0.00046 -0.00128 -0.00615
O28 -0.00061 -0.00030 0.00430
O29 -0.00082 0.00086 -0.00166
O30 0.00005 -0.00043 -0.00159
K1 0.00320 -0.00282 -0.00078
Zn1 -0.00067 0.00013 0.00179
Zn2 -0.00110 0.00175 0.00059
Zn3 -0.00068 0.00024 0.00174
Zn4 0.00265 -0.00071 0.00181
Zn5 -0.00368 -0.00142 0.00189
Zn6 -0.00044 0.00217 0.00192
Cs1 -0.00221 -0.00032 -0.00030
Cs2 0.00790 -0.00423 -0.00219
Au1 -0.00023 0.00116 -0.00060
Au2 0.00193 -0.00132 -0.00065
Au3 0.00029 -0.00005 -0.00174

O15 moved by -0.01500 0.00000 -0.00002
H1 0.00150 0.00001 0.00577
H2 0.00048 0.00006 0.00100
H3 -0.00108 -0.00049 -0.00048
H4 0.00034 -0.00036 -0.00031
H5 -0.00038 -0.00070 0.00069
H6 -0.00071 0.00012 0.00068
H7 -0.00098 -0.00036 0.00005
H8 0.00157 0.00135 0.00025
H9 -0.00073 -0.00048 -0.00859
H10 0.00069 -0.00051 -0.00011
H11 -0.00065 0.00077 -0.00069
H12 0.00201 -0.00053 -0.00045
N1 -0.18166 -0.06673 0.08251
N2 -0.00617 -0.00255 0.00255
N3 0.00347 0.00458 -0.00186
N4 0.00346 0.00427 0.00109
N5 -0.00128 0.00092 -0.00220
N6 0.00144 0.00174 -0.00578
O1 0.00214 0.00028 0.00193
O2 0.00082 -0.00282 -0.00068
O3 0.00153 -0.00097 0.00178
O4 -0.00083 0.00254 -0.00055
O5 0.00098 -0.00049 0.00114
O6 -0.00025 0.00099 0.00045
O7 -0.00196 -0.00209 -0.00211
O8 0.00233 0.00044 0.00197
O9 -0.00104 -0.00213 -0.00057
O10 -0.00063 -0.00009 0.00124
O11 0.04262 0.03528 -0.01581
O12 -0.00102 0.00157 0.00112
O13 -0.00174 -0.00072 -0.00085
O14 -0.00129 -0.00062 -0.00052
O15 0.16573 0.07996 -0.15289
O16 0.00309 0.00053 -0.00680
O17 -0.00734 -0.00435 0.00127
O18 0.00059 -0.00008 0.00071
O19 0.00262 0.00080 -0.00201
O20 0.00067 -0.00120 -0.00141
O21 0.00355 0.00002 0.00021
O22 -0.00276 -0.00065 0.00099
O23 -0.01106 -0.05632 0.08825
O24 -0.00127 0.00013 0.00449
O25 -0.00050 -0.00005 0.00216
O26 -0.00061 -0.00048 -0.00168
O27 -0.00136 -0.00088 0.00697
O28 -0.00119 0.00119 -0.00075
O29 -0.00105 0.00125 -0.00037
O30 -0.00069 -0.00064 -0.00081
K1 -0.00250 0.00120 0.00192
Zn1 -0.00186 -0.00014 0.00092
Zn2 0.00013 -0.00148 -0.00202
Zn3 0.00027 0.00017 0.00054
Zn4 -0.00021 0.00002 -0.00206
Zn5 0.00105 0.00064 -0.00026
Zn6 -0.00116 0.00192 0.00127
Cs1 -0.00112 0.00205 0.00020
Cs2 -0.00813 0.00351 0.00205
Au1 -0.00014 0.00112 -0.00059
Au2 0.00174 -0.00097 -0.00120
Au3 0.00046 0.00042 -0.00175

O15 moved by -0.00568 0.01388 0.00000
H1 -0.00318 -0.01423 0.02070
H2 -0.00036 -0.00150 0.00008
H3 -0.00136 -0.00058 0.00060
H4 0.00016 -0.00059 0.00034
H5 0.00129 -0.00029 -0.00100
H6 -0.00023 0.00125 -0.00090
H7 -0.00110 -0.00069 0.00108
H8 -0.00248 0.00100 0.00166
H9 0.00035 -0.00057 0.00204
H10 -0.00024 0.00009 -0.00080
H11 -0.00046 0.00066 -0.00046
H12 0.00199 -0.00047 -0.00031
N1 -0.01486 0.37140 -0.13896
N2 -0.00332 0.00209 0.00381
N3 0.00401 0.00535 -0.00142
N4 -0.00324 0.00033 0.00155
N5 0.00210 -0.00370 -0.00194
N6 -0.00036 -0.00070 -0.00151
O1 0.00228 0.00041 0.00117
O2 0.00315 -0.00078 -0.00195
O3 0.00015 -0.00133 0.00231
O4 -0.00077 0.00286 -0.00154
O5 0.00110 -0.00040 -0.00192
O6 -0.00096 0.00023 0.00089
O7 0.00103 0.00023 0.00304
O8 0.00111 0.00144 0.00165
O9 -0.00043 -0.00024 -0.00133
O10 -0.00229 0.00375 -0.00063
O11 0.00671 0.15995 -0.06506
O12 -0.00083 0.00072 0.00170
O13 -0.00105 0.00117 -0.00138
O14 0.00052 0.00102 -0.00306
O15 -0.00960 -0.50012 0.20880
O16 0.00358 0.00040 -0.00611
O17 -0.00734 -0.00499 0.00143
O18 0.00254 0.00037 0.00296
O19 0.00240 0.00095 -0.00251
O20 -0.00050 -0.00314 -0.00238
O21 0.00125 0.00100 0.00076
O22 -0.00040 -0.00024 0.00008
O23 0.03130 -0.03768 -0.01878
O24 -0.00070 0.00008 0.00196
O25 0.00102 -0.00089 0.00163
O26 -0.00102 -0.00033 -0.00361
O27 -0.00050 -0.00140 -0.00202
O28 0.00166 0.01183 -0.01105
O29 -0.00084 0.00127 -0.00177
O30 -0.00029 -0.00071 -0.00238
K1 -0.00361 0.00624 0.00366
Zn1 -0.00139 -0.00067 0.00423
Zn2 -0.00083 0.00116 0.00027
Zn3 -0.00041 0.00002 0.00200
Zn4 0.00171 0.00019 0.00186
Zn5 -0.00236 -0.00023 0.00254
Zn6 0.00228 -0.00021 0.00438
Cs1 -0.00364 -0.00145 -0.00132
Cs2 -0.00491 0.00094 -0.00059
Au1 -0.00028 0.00119 -0.00056
Au2 0.00195 -0.00166 -0.00020
Au3 0.00044 0.00020 -0.00174

O15 moved by 0.00568 -0.01388 0.00000
H1 0.00518 0.01581 -0.02012
H2 0.00054 0.00043 0.00100
H3 -0.00124 -0.00047 -0.00025
H4 0.00048 -0.00030 -0.00038
H5 -0.00005 -0.00049 0.00157
H6 -0.00058 0.00006 0.00024
H7 -0.00078 -0.00025 -0.00021
H8 0.00500 0.00010 -0.00074
H9 0.00051 -0.00024 -0.00377
H10 0.00038 -0.00059 -0.00002
H11 -0.00094 0.00102 -0.00045
H12 0.00187 -0.00034 -0.00044
N1 0.00476 -0.39212 0.15553
N2 -0.00143 -0.00637 -0.00071
N3 0.00102 0.00256 -0.00439
N4 0.00301 0.00051 0.00169
N5 -0.00313 0.00435 -0.00274
N6 0.00094 0.00170 -0.00612
O1 0.00233 0.00029 0.00176
O2 -0.00065 -0.00274 0.00066
O3 0.00183 -0.00227 0.00075
O4 -0.00083 0.00225 -0.00039
O5 -0.00006 0.00002 0.00140
O6 -0.00044 0.00105 0.00080
O7 -0.00064 -0.00007 0.00006
O8 0.00419 0.00055 0.00377
O9 -0.00036 -0.00222 -0.00025
O10 0.00040 -0.00289 0.00184
O11 -0.00801 -0.16795 0.06932
O12 -0.00244 0.00279 0.00127
O13 -0.00166 -0.00254 -0.00096
O14 -0.00090 -0.00049 -0.00022
O15 0.01784 0.52365 -0.22776
O16 0.00413 0.00231 -0.00213
O17 -0.00615 -0.00318 0.00157
O18 -0.00019 0.00046 -0.00002
O19 0.00302 0.00082 -0.00100
O20 0.00148 0.00194 0.00037
O21 0.00483 -0.00166 0.00013
O22 -0.00188 -0.00032 0.00054
O23 -0.03003 0.03908 0.01732
O24 -0.00123 0.00017 0.00453
O25 0.00000 0.00004 0.00225
O26 -0.00044 -0.00029 -0.00067
O27 -0.00129 -0.00074 0.00269
O28 -0.00356 -0.01130 0.01511
O29 -0.00102 0.00083 -0.00025
O30 -0.00034 -0.00036 -0.00002
K1 0.00438 -0.00788 -0.00255
Zn1 -0.00115 0.00067 -0.00155
Zn2 -0.00014 -0.00085 -0.00172
Zn3 -0.00001 0.00039 0.00026
Zn4 0.00076 -0.00090 -0.00213
Zn5 -0.00030 -0.00058 -0.00093
Zn6 -0.00396 0.00433 -0.00130
Cs1 0.00037 0.00319 0.00126
Cs2 0.00453 -0.00163 0.00048
Au1 -0.00009 0.00109 -0.00063
Au2 0.00173 -0.00062 -0.00166
Au3 0.00031 0.00017 -0.00175

O15 moved by -0.00183 -0.00280 0.01462
H1 0.00029 0.00645 -0.00474
H2 0.00044 0.00004 0.00082
H3 -0.00093 -0.00044 -0.00123
H4 0.00047 -0.00041 -0.00081
H5 -0.00028 -0.00138 0.00034
H6 -0.00080 0.00025 -0.00034
H7 -0.00074 -0.00002 -0.00052
H8 0.00313 0.00182 -0.00079
H9 -0.00107 -0.00009 -0.01201
H10 0.00065 -0.00070 -0.00020
H11 -0.00080 0.00083 -0.00088
H12 0.00186 -0.00050 -0.00062
N1 -0.11933 -0.29366 0.35335
N2 -0.00522 -0.00259 0.00315
N3 0.00378 0.00470 -0.00273
N4 0.00075 0.00031 0.00250
N5 -0.00289 0.00357 -0.00239
N6 0.00157 0.00252 -0.00718
O1 0.00205 0.00044 0.00256
O2 0.00011 -0.00358 0.00104
O3 0.00133 -0.00053 0.00219
O4 -0.00075 0.00239 0.00038
O5 0.00003 -0.00075 0.00353
O6 -0.00018 0.00110 0.00162
O7 0.00066 0.00005 0.00134
O8 0.00252 0.00003 0.00222
O9 -0.00078 -0.00276 -0.00023
O10 0.00004 -0.00253 0.00197
O11 0.01385 -0.06254 -0.02574
O12 0.00258 0.00141 0.00182
O13 -0.00235 -0.00187 -0.00058
O14 -0.00165 -0.00125 0.00024
O15 0.19251 0.42832 -0.43572
O16 0.00472 0.00186 -0.00345
O17 -0.00799 -0.00453 0.00139
O18 0.00092 0.00057 0.00069
O19 0.00237 0.00047 -0.00114
O20 0.00211 0.00144 0.00034
O21 0.00462 -0.00071 -0.00002
O22 -0.00094 -0.00006 -0.00014
O23 -0.08747 -0.08068 0.10715
O24 -0.00133 0.00002 0.00525
O25 -0.00088 0.00015 0.00342
O26 -0.00048 -0.00032 -0.00020
O27 -0.00141 -0.00072 0.00986
O28 -0.00076 -0.00406 0.00505
O29 -0.00115 0.00076 0.00101
O30 -0.00050 -0.00066 0.00127
K1 -0.00051 -0.00106 0.00338
Zn1 -0.00143 0.00154 -0.00383
Zn2 0.00048 -0.00223 -0.00425
Zn3 0.00021 0.00060 -0.00113
Zn4 -0.00039 -0.00002 -0.00476
Zn5 0.00253 0.00098 -0.00358
Zn6 -0.00237 0.00280 -0.00067
Cs1 0.00012 0.00297 0.00251
Cs2 -0.00347 0.00144 0.00445
Au1 0.00018 0.00073 -0.00094
Au2 0.00155 -0.00033 -0.00224
Au3 0.00032 0.00036 -0.00176

O15 moved by 0.00183 0.00280 -0.01462
H1 0.00154 -0.00521 0.00592
H2 -0.00025 -0.00110 0.00027
H3 -0.00166 -0.00061 0.00158
H4 0.00018 -0.00048 0.00076
H5 0.00150 0.00059 0.00027
H6 -0.00002 0.00105 -0.00028
H7 -0.00115 -0.00092 0.00138
H8 -0.00070 -0.00067 0.00174
H9 0.00187 -0.00071 0.00994
H10 -0.00049 0.00018 -0.00062
H11 -0.00061 0.00085 -0.00003
H12 0.00200 -0.00030 -0.00014
N1 0.10708 0.26063 -0.33399
N2 0.00055 -0.00189 -0.00015
N3 0.00136 0.00331 -0.00302
N4 -0.00092 0.00050 0.00073
N5 0.00190 -0.00290 -0.00232
N6 -0.00100 -0.00156 -0.00049
O1 0.00257 0.00025 0.00038
O2 0.00242 0.00000 -0.00235
O3 0.00065 -0.00302 0.00082
O4 -0.00087 0.00273 -0.00230
O5 0.00101 0.00038 -0.00404
O6 -0.00121 0.00018 0.00006
O7 -0.00027 0.00012 0.00177
O8 0.00271 0.00192 0.00315
O9 0.00001 0.00032 -0.00134
O10 -0.00191 0.00339 -0.00078
O11 -0.01426 0.06209 0.02547
O12 -0.00601 0.00210 0.00108
O13 -0.00036 0.00046 -0.00174
O14 0.00127 0.00179 -0.00351
O15 -0.17905 -0.39421 0.41386
O16 0.00296 0.00088 -0.00476
O17 -0.00558 -0.00370 0.00161
O18 0.00138 0.00025 0.00221
O19 0.00301 0.00128 -0.00237
O20 -0.00116 -0.00256 -0.00237
O21 0.00145 0.00002 0.00094
O22 -0.00135 -0.00049 0.00077
O23 0.08442 0.07681 -0.10367
O24 -0.00061 0.00024 0.00127
O25 0.00187 -0.00098 0.00047
O26 -0.00097 -0.00032 -0.00411
O27 -0.00040 -0.00143 -0.00891
O28 -0.00104 0.00488 -0.00147
O29 -0.00072 0.00135 -0.00302
O30 -0.00015 -0.00041 -0.00365
K1 0.00137 -0.00068 -0.00229
Zn1 -0.00111 -0.00156 0.00649
Zn2 -0.00143 0.00245 0.00278
Zn3 -0.00061 -0.00019 0.00338
Zn4 0.00279 -0.00067 0.00446
Zn5 -0.00508 -0.00173 0.00511
Zn6 0.00076 0.00132 0.00384
Cs1 -0.00341 -0.00117 -0.00258
Cs2 0.00362 -0.00250 -0.00465
Au1 -0.00055 0.00155 -0.00025
Au2 0.00212 -0.00195 0.00039
Au3 0.00044 0.00001 -0.00173

O16 moved by 0.01500 0.00000 0.00002
H1 0.00102 0.00081 0.00067
H2 0.00032 -0.00039 0.00107
H3 -0.00117 -0.00079 -0.00160
H4 0.00051 0.00081 -0.00047
H5 0.00044 -0.00041 0.00060
H6 -0.00039 0.00056 0.00039
H7 -0.00104 -0.00060 -0.00021
H8 0.00084 0.00054 0.00105
H9 0.00040 -0.00039 -0.00039
H10 0.00021 -0.00012 0.00013
H11 -0.00057 0.00094 -0.00058
H12 0.00191 -0.00054 -0.00055
N1 0.00310 0.00062 -0.00220
N2 0.30581 0.06296 -0.23289
N3 0.00072 0.00368 -0.00003
N4 -0.00144 -0.00017 0.00194
N5 -0.00350 -0.00339 -0.00024
N6 0.00417 0.00422 -0.01163
O1 0.00175 -0.00033 0.00232
O2 0.00119 -0.00163 -0.00189
O3 0.00117 -0.00158 0.00054
O4 -0.00114 0.00179 -0.00096
O5 0.00252 0.00102 -0.00048
O6 -0.00068 0.00063 0.00036
O7 0.00060 0.00069 0.00116
O8 0.00280 0.00067 0.00148
O9 -0.00222 -0.00307 0.00026
O10 -0.00049 0.00247 0.00062
O11 -0.00044 0.00055 0.00157
O12 0.05842 -0.01335 -0.10537
O13 0.00107 0.00259 -0.00068
O14 0.00002 -0.00361 0.00304
O15 0.00002 -0.00247 0.00187
O16 -0.33999 -0.08430 0.36215
O17 -0.00603 -0.00352 0.00024
O18 0.00154 0.00029 0.00099
O19 0.00374 0.00123 -0.00383
O20 -0.02402 0.03736 -0.02914
O21 0.00515 0.00013 0.00014
O22 -0.00049 0.00002 -0.00069
O23 -0.00087 -0.00001 0.00002
O24 -0.00217 0.00093 0.00689
O25 0.00049 -0.00014 0.00058
O26 -0.00080 -0.00048 -0.00293
O27 -0.00074 -0.00099 -0.00052
O28 -0.00081 0.00025 0.00103
O29 -0.00048 0.00213 -0.00156
O30 -0.00151 -0.00017 -0.00456
K1 -0.00495 -0.00100 -0.00118
Zn1 -0.00509 -0.00603 0.00589
Zn2 -0.00070 -0.00017 0.00048
Zn3 0.00124 -0.00041 0.00130
Zn4 0.00052 -0.00057 0.00096
Zn5 -0.00129 -0.00035 0.00351
Zn6 -0.00103 0.00189 0.00306
Cs1 -0.00109 -0.00166 0.00037
Cs2 0.00120 0.00216 0.00083
Au1 -0.00019 0.00141 -0.00050
Au2 0.00184 -0.00140 -0.00033
Au3 0.00054 0.00069 -0.00209

O16 moved by -0.01500 0.00000 -0.00002
H1 0.00088 0.00052 0.00040
H2 -0.00014 -0.00068 0.00002
H3 -0.00142 -0.00025 0.00195
H4 0.00013 -0.00169 0.00042
H5 0.00080 -0.00039 -0.00001
H6 -0.00042 0.00075 -0.00105
H7 -0.00083 -0.00033 0.00107
H8 0.00162 0.00059 -0.00010
H9 0.00044 -0.00040 -0.00147
H10 -0.00006 -0.00039 -0.00095
H11 -0.00083 0.00074 -0.00032
H12 0.00194 -0.00026 -0.00021
N1 -0.00398 0.00133 -0.00002
N2 -0.29991 -0.06059 0.21496
N3 0.00436 0.00429 -0.00573
N4 0.00119 0.00087 0.00130
N5 0.00251 0.00410 -0.00447
N6 -0.00366 -0.00330 0.00402
O1 0.00286 0.00102 0.00060
O2 0.00134 -0.00191 0.00058
O3 0.00080 -0.00199 0.00249
O4 -0.00046 0.00331 -0.00098
O5 -0.00152 -0.00137 -0.00001
O6 -0.00071 0.00064 0.00133
O7 -0.00018 -0.00046 0.00197
O8 0.00246 0.00130 0.00391
O9 0.00147 0.00066 -0.00183
O10 -0.00140 -0.00168 0.00060
O11 -0.00013 -0.00112 -0.00055
O12 -0.06082 0.01647 0.10445
O13 -0.00381 -0.00403 -0.00164
O14 -0.00043 0.00422 -0.00635
O15 -0.00141 -0.00245 -0.00011
O16 0.33718 0.08086 -0.34579
O17 -0.00750 -0.00469 0.00276
O18 0.00078 0.00057 0.00192
O19 0.00166 0.00053 0.00030
O20 0.02392 -0.03879 0.02747
O21 0.00092 -0.00082 0.00077
O22 -0.00176 -0.00055 0.00129
O23 0.00174 0.00005 -0.00034
O24 0.00025 -0.00068 -0.00040
O25 0.00053 -0.00070 0.00330
O26 -0.00066 -0.00015 -0.00137
O27 -0.00106 -0.00116 0.00130
O28 -0.00102 0.00053 0.00266
O29 -0.00139 -0.00004 -0.00044
O30 0.00089 -0.00086 0.00219
K1 0.00558 -0.00052 0.00251
Zn1 0.00258 0.00600 -0.00338
Zn2 -0.00026 0.00045 -0.00195
Zn3 -0.00167 0.00083 0.00097
Zn4 0.00193 -0.00014 -0.00125
Zn5 -0.00133 -0.00044 -0.00192
Zn6 -0.00059 0.00222 0.00009
Cs1 -0.00222 0.00351 -0.00047
Cs2 -0.00111 -0.00318 -0.00098
Au1 -0.00018 0.00087 -0.00068
Au2 0.00183 -0.00088 -0.00151
Au3 0.00023 -0.00033 -0.00136

O16 moved by -0.00568 0.01388 0.00000
H1 0.00107 0.00008 0.00116
H2 0.00010 -0.00052 0.00081
H3 -0.00156 -0.00065 -0.00012
H4 0.00036 -0.00121 -0.00005
H5 0.00032 -0.00035 0.00032
H6 -0.00041 0.00059 -0.00001
H7 -0.00131 -0.00070 0.00052
H8 0.00131 0.00065 0.00067
H9 0.00041 -0.00043 -0.00050
H10 0.00024 -0.00026 -0.00034
H11 -0.00068 0.00077 -0.00049
H12 0.00247 -0.00095 -0.00034
N1 -0.00118 0.00383 -0.00059
N2 -0.06181 0.17426 -0.00965
N3 0.00200 0.00390 -0.00215
N4 -0.00005 -0.00018 0.00170
N5 -0.00166 -0.00253 -0.00155
N6 0.00057 -0.00193 -0.00338
O1 0.00243 0.00045 0.00169
O2 0.00131 -0.00192 -0.00114
O3 0.00131 -0.00167 0.00167
O4 -0.00107 0.00339 -0.00107
O5 0.00200 -0.00165 -0.00118
O6 -0.00078 0.00071 0.00051
O7 0.00022 0.00037 0.00142
O8 0.00282 0.00101 0.00245
O9 -0.00080 0.00036 -0.00056
O10 -0.00033 0.00231 0.00125
O11 -0.00040 -0.00191 -0.00052
O12 -0.05832 -0.03540 0.08217
O13 -0.00024 0.00105 -0.00137
O14 -0.00118 0.00185 -0.00234
O15 -0.00024 -0.00312 0.00093
O16 0.05587 -0.20800 0.02126
O17 -0.00639 -0.00407 0.00114
O18 0.00111 0.00077 0.00101
O19 0.00291 0.00098 -0.00227
O20 0.06811 0.05091 -0.09727
O21 0.00371 0.00045 0.00023
O22 -0.00134 0.00000 -0.00004
O23 0.00034 -0.00051 -0.00059
O24 -0.00121 0.00056 0.00344
O25 0.00028 -0.00025 0.00149
O26 -0.00070 -0.00040 -0.00221
O27 -0.00069 -0.00120 -0.00012
O28 -0.00128 0.00098 0.00161
O29 -0.00026 0.00260 -0.00317
O30 -0.00121 -0.00211 -0.00467
K1 0.00200 -0.00020 0.00084
Zn1 -0.00789 0.00304 0.01058
Zn2 -0.00078 0.00030 0.00024
Zn3 0.00047 -0.00055 0.00212
Zn4 0.00115 -0.00006 0.00033
Zn5 -0.00152 -0.00007 0.00196
Zn6 -0.00087 0.00154 0.00158
Cs1 -0.00193 0.01122 -0.00289
Cs2 0.00104 0.00302 -0.00098
Au1 -0.00021 0.00097 -0.00059
Au2 0.00188 -0.00132 -0.00082
Au3 0.00041 0.00118 -0.00213

O16 moved by 0.00568 -0.01388 0.00000
H1 0.00082 0.00126 -0.00012
H2 0.00008 -0.00056 0.00026
H3 -0.00104 -0.00040 0.00049
H4 0.00029 0.00030 0.00000
H5 0.00093 -0.00044 0.00026
H6 -0.00040 0.00072 -0.00067
H7 -0.00057 -0.00023 0.00035
H8 0.00116 0.00048 0.00026
H9 0.00043 -0.00037 -0.00138
H10 -0.00009 -0.00025 -0.00049
H11 -0.00073 0.00090 -0.00042
H12 0.00140 0.00015 -0.00041
N1 0.00013 -0.00187 -0.00170
N2 0.05484 -0.18013 0.01608
N3 0.00315 0.00409 -0.00368
N4 -0.00020 0.00090 0.00154
N5 0.00071 0.00323 -0.00316
N6 -0.00002 0.00288 -0.00419
O1 0.00219 0.00026 0.00124
O2 0.00122 -0.00163 -0.00014
O3 0.00066 -0.00190 0.00139
O4 -0.00054 0.00173 -0.00085
O5 -0.00096 0.00126 0.00066
O6 -0.00061 0.00057 0.00120
O7 0.00020 -0.00015 0.00172
O8 0.00244 0.00097 0.00297
O9 0.00004 -0.00279 -0.00103
O10 -0.00158 -0.00149 -0.00004
O11 -0.00015 0.00131 0.00153
O12 0.05533 0.03989 -0.08014
O13 -0.00250 -0.00249 -0.00097
O14 0.00078 -0.00127 -0.00097
O15 -0.00120 -0.00183 0.00081
O16 -0.04778 0.21083 -0.03032
O17 -0.00717 -0.00417 0.00190
O18 0.00121 0.00008 0.00192
O19 0.00245 0.00076 -0.00120
O20 -0.06566 -0.05141 0.09344
O21 0.00233 -0.00113 0.00068
O22 -0.00091 -0.00054 0.00065
O23 0.00058 0.00057 0.00030
O24 -0.00070 -0.00032 0.00304
O25 0.00074 -0.00059 0.00243
O26 -0.00075 -0.00022 -0.00207
O27 -0.00111 -0.00095 0.00093
O28 -0.00056 -0.00021 0.00211
O29 -0.00161 -0.00051 0.00116
O30 0.00057 0.00103 0.00230
K1 -0.00133 -0.00132 0.00055
Zn1 0.00543 -0.00296 -0.00805
Zn2 -0.00018 -0.00003 -0.00173
Zn3 -0.00089 0.00097 0.00012
Zn4 0.00129 -0.00064 -0.00064
Zn5 -0.00110 -0.00071 -0.00042
Zn6 -0.00076 0.00257 0.00153
Cs1 -0.00147 -0.00994 0.00305
Cs2 -0.00087 -0.00381 0.00095
Au1 -0.00015 0.00129 -0.00060
Au2 0.00179 -0.00095 -0.00105
Au3 0.00034 -0.00082 -0.00136

O16 moved by -0.00183 -0.00280 0.01462
H1 0.00088 0.00197 -0.00130
H2 -0.00031 -0.00085 -0.00042
H3 -0.00140 -0.00036 0.00141
H4 0.00021 -0.00166 0.00009
H5 0.00094 -0.00058 -0.00048
H6 -0.00048 0.00087 -0.00209
H7 -0.00059 -0.00006 0.00121
H8 0.00248 0.00074 -0.00086
H9 0.00052 -0.00025 -0.00346
H10 -0.00006 -0.00037 -0.00142
H11 -0.00083 0.00080 -0.00052
H12 0.00151 0.00004 -0.00032
N1 -0.00606 0.00350 0.00270
N2 -0.24556 -0.14347 0.43890
N3 0.00540 0.00447 -0.00730
N4 0.00127 0.00053 0.00141
N5 0.00152 0.00512 -0.00405
N6 -0.00368 -0.00044 0.00393
O1 0.00256 0.00083 0.00107
O2 0.00106 -0.00221 0.00205
O3 0.00065 -0.00208 0.00386
O4 -0.00020 0.00300 -0.00018
O5 -0.00458 -0.00137 0.00272
O6 -0.00074 0.00067 0.00249
O7 0.00005 -0.00032 0.00271
O8 0.00244 0.00147 0.00452
O9 0.00135 -0.00067 -0.00243
O10 -0.00218 -0.00303 -0.00103
O11 0.00016 -0.00115 -0.00035
O12 -0.09916 0.03256 0.06492
O13 -0.00350 -0.00357 -0.00164
O14 0.00058 0.00214 -0.00593
O15 0.00160 -0.00338 0.00145
O16 0.38438 0.21827 -0.57185
O17 -0.00791 -0.00497 0.00339
O18 0.00063 0.00081 0.00243
O19 0.00112 0.00027 0.00156
O20 -0.04732 -0.10517 0.06944
O21 0.00182 -0.00104 -0.00027
O22 -0.00174 -0.00055 0.00154
O23 0.00737 0.00030 0.00079
O24 0.00035 -0.00128 -0.00084
O25 0.00045 -0.00067 0.00465
O26 -0.00090 0.00019 -0.00010
O27 -0.00118 -0.00109 0.00358
O28 -0.00127 -0.00033 0.00468
O29 -0.00183 -0.00166 0.00228
O30 0.00191 0.00030 0.00478
K1 0.00514 -0.00103 0.00460
Zn1 0.00586 0.00621 -0.01559
Zn2 0.00003 0.00031 -0.00450
Zn3 -0.00195 0.00124 -0.00093
Zn4 0.00219 -0.00034 -0.00394
Zn5 -0.00104 -0.00039 -0.00431
Zn6 -0.00080 0.00250 -0.00176
Cs1 -0.00161 -0.00082 0.00240
Cs2 -0.00056 -0.00293 0.00235
Au1 0.00006 0.00069 -0.00096
Au2 0.00165 -0.00031 -0.00245
Au3 -0.00075 -0.00139 -0.00265

O16 moved by 0.00183 0.00280 -0.01462
H1 0.00101 -0.00063 0.00236
H2 0.00049 -0.00022 0.00150
H3 -0.00120 -0.00070 -0.00106
H4 0.00044 0.00079 -0.00014
H5 0.00030 -0.00021 0.00106
H6 -0.00033 0.00044 0.00144
H7 -0.00131 -0.00087 -0.00035
H8 -0.00002 0.00039 0.00181
H9 0.00032 -0.00054 0.00160
H10 0.00021 -0.00013 0.00060
H11 -0.00058 0.00088 -0.00039
H12 0.00236 -0.00086 -0.00043
N1 0.00520 -0.00157 -0.00498
N2 0.28067 0.15732 -0.48227
N3 -0.00037 0.00347 0.00154
N4 -0.00153 0.00017 0.00183
N5 -0.00256 -0.00457 -0.00061
N6 0.00430 0.00148 -0.01167
O1 0.00206 -0.00013 0.00187
O2 0.00147 -0.00133 -0.00337
O3 0.00133 -0.00148 -0.00084
O4 -0.00143 0.00210 -0.00176
O5 0.00567 0.00100 -0.00328
O6 -0.00065 0.00061 -0.00081
O7 0.00037 0.00056 0.00041
O8 0.00284 0.00051 0.00087
O9 -0.00216 -0.00180 0.00087
O10 0.00031 0.00394 0.00227
O11 -0.00072 0.00057 0.00138
O12 0.09900 -0.02962 -0.06319
O13 0.00084 0.00224 -0.00070
O14 -0.00094 -0.00165 0.00272
O15 -0.00309 -0.00157 0.00031
O16 -0.42196 -0.23709 0.61300
O17 -0.00558 -0.00321 -0.00041
O18 0.00169 0.00005 0.00048
O19 0.00430 0.00150 -0.00510
O20 0.05051 0.10788 -0.07343
O21 0.00428 0.00037 0.00118
O22 -0.00051 0.00002 -0.00094
O23 -0.00650 -0.00025 -0.00099
O24 -0.00229 0.00154 0.00739
O25 0.00056 -0.00018 -0.00078
O26 -0.00055 -0.00082 -0.00422
O27 -0.00062 -0.00106 -0.00281
O28 -0.00056 0.00110 -0.00099
O29 -0.00002 0.00382 -0.00436
O30 -0.00258 -0.00139 -0.00722
K1 -0.00462 -0.00049 -0.00328
Zn1 -0.00848 -0.00618 0.01849
Zn2 -0.00099 -0.00004 0.00308
Zn3 0.00156 -0.00083 0.00321
Zn4 0.00023 -0.00037 0.00368
Zn5 -0.00156 -0.00039 0.00594
Zn6 -0.00084 0.00160 0.00493
Cs1 -0.00170 0.00238 -0.00247
Cs2 0.00070 0.00201 -0.00250
Au1 -0.00043 0.00158 -0.00023
Au2 0.00203 -0.00198 0.00061
Au3 0.00153 0.00178 -0.00082

O17 moved by 0.01500 0.00000 0.00002
H1 -0.00123 0.00156 -0.00020
H2 0.00153 0.00512 -0.00019
H3 -0.00127 -0.00055 -0.00012
H4 0.00077 -0.00060 -0.00025
H5 0.00210 -0.00170 0.00024
H6 -0.00058 0.00239 -0.00040
H7 -0.00075 -0.00057 0.00034
H8 -0.00494 0.00047 0.00345
H9 -0.00073 -0.00075 -0.00062
H10 0.00105 -0.00212 -0.00021
H11 -0.00009 0.00043 -0.00004
H12 0.00137 -0.00051 -0.00067
N1 -0.00474 0.00517 0.00363
N2 -0.00377 -0.00299 0.00312
N3 0.39411 0.16096 -0.02955
N4 0.00328 0.00117 0.00043
N5 0.00171 -0.00037 -0.00366
N6 0.00054 0.00138 -0.00320
O1 0.00174 0.00036 0.00162
O2 0.01413 -0.02227 0.01407
O3 0.00260 0.00567 -0.00092
O4 -0.00133 0.00212 0.00124
O5 0.00096 -0.00046 -0.00023
O6 -0.00077 -0.00127 0.00013
O7 -0.00077 -0.00082 0.00234
O8 0.07938 0.08406 0.05306
O9 -0.00001 -0.00219 -0.00105
O10 -0.00164 0.00077 0.00084
O11 0.00262 -0.00363 0.00039
O12 -0.00100 0.00154 0.00067
O13 -0.00210 -0.00070 -0.00092
O14 -0.00015 -0.00018 -0.00174
O15 -0.00015 -0.00288 -0.00034
O16 0.00458 0.00208 -0.00508
O17 -0.55307 -0.28386 0.06295
O18 -0.00107 -0.00001 0.00099
O19 0.07933 0.05448 -0.08670
O20 0.00083 0.00041 -0.00126
O21 0.00178 0.00013 0.00174
O22 -0.00409 -0.00040 0.00050
O23 0.00487 -0.00011 -0.00325
O24 -0.00131 -0.00014 0.00277
O25 -0.00153 0.01014 0.00897
O26 0.00274 -0.00066 -0.00645
O27 0.00273 0.00020 0.00218
O28 0.00701 0.00067 0.00114
O29 -0.00012 0.00137 -0.00012
O30 -0.00137 -0.00188 0.00016
K1 -0.00010 0.00021 -0.00018
Zn1 -0.00188 -0.00010 0.00057
Zn2 -0.00425 -0.00396 -0.00014
Zn3 0.00234 0.00205 -0.00042
Zn4 -0.00136 0.00204 0.00006
Zn5 -0.00241 -0.00152 -0.01705
Zn6 -0.01697 -0.00942 0.00834
Cs1 0.00067 0.00025 -0.00050
Cs2 -0.00217 -0.00380 -0.00088
Au1 0.00004 0.00115 -0.00068
Au2 0.00198 0.00066 -0.00646
Au3 0.00093 0.00142 -0.00245

O17 moved by -0.01500 0.00000 -0.00002
H1 0.00314 -0.00024 0.00126
H2 -0.00134 -0.00624 0.00127
H3 -0.00133 -0.00050 0.00048
H4 -0.00013 -0.00029 0.00021
H5 -0.00088 0.00093 0.00034
H6 -0.00024 -0.00109 -0.00025
H7 -0.00114 -0.00037 0.00052
H8 0.00743 0.00067 -0.00253
H9 0.00157 -0.00004 -0.00125
H10 -0.00089 0.00165 -0.00063
H11 -0.00132 0.00125 -0.00087
H12 0.00250 -0.00030 -0.00008
N1 0.00381 -0.00325 -0.00605
N2 -0.00090 -0.00143 -0.00003
N3 -0.43341 -0.18236 0.02845
N4 -0.00358 -0.00036 0.00282
N5 -0.00273 0.00100 -0.00100
N6 0.00003 -0.00041 -0.00444
O1 0.00288 0.00035 0.00131
O2 -0.01159 0.01859 -0.01522
O3 -0.00066 -0.00932 0.00398
O4 -0.00026 0.00298 -0.00316
O5 0.00008 0.00009 -0.00029
O6 -0.00061 0.00257 0.00156
O7 0.00121 0.00099 0.00079
O8 -0.07606 -0.08538 -0.04879
O9 -0.00078 -0.00025 -0.00052
O10 -0.00025 0.00008 0.00037
O11 -0.00320 0.00307 0.00064
O12 -0.00236 0.00200 0.00228
O13 -0.00060 -0.00068 -0.00141
O14 -0.00023 0.00072 -0.00153
O15 -0.00131 -0.00207 0.00213
O16 0.00311 0.00064 -0.00315
O17 0.58730 0.31083 -0.06705
O18 0.00344 0.00081 0.00193
O19 -0.07586 -0.05497 0.08611
O20 0.00017 -0.00156 -0.00072
O21 0.00431 -0.00081 -0.00085
O22 0.00187 -0.00015 0.00010
O23 -0.00400 0.00020 0.00299
O24 -0.00061 0.00039 0.00374
O25 0.00247 -0.01110 -0.00516
O26 -0.00425 0.00004 0.00221
O27 -0.00453 -0.00235 -0.00137
O28 -0.00889 0.00010 0.00255
O29 -0.00176 0.00073 -0.00192
O30 0.00075 0.00082 -0.00261
K1 0.00069 -0.00174 0.00153
Zn1 -0.00064 0.00010 0.00211
Zn2 0.00335 0.00427 -0.00132
Zn3 -0.00279 -0.00164 0.00271
Zn4 0.00382 -0.00277 -0.00035
Zn5 0.00017 0.00086 0.01923
Zn6 0.01554 0.01362 -0.00520
Cs1 -0.00395 0.00141 0.00031
Cs2 0.00233 0.00283 0.00073
Au1 -0.00041 0.00113 -0.00051
Au2 0.00168 -0.00294 0.00461
Au3 -0.00019 -0.00107 -0.00105

O17 moved by -0.00568 0.01388 0.00000
H1 0.00026 0.00110 0.00043
H2 -0.00059 -0.00328 0.00038
H3 -0.00124 -0.00051 -0.00016
H4 0.00024 -0.00019 -0.00014
H5 0.00042 -0.00011 0.00041
H6 -0.00001 0.00092 -0.00073
H7 -0.00095 -0.00052 0.00034
H8 0.00196 0.00080 0.00035
H9 0.00027 -0.00021 -0.00077
H10 0.00036 -0.00328 -0.00079
H11 -0.00061 0.00078 -0.00056
H12 0.00212 -0.00058 -0.00060
N1 -0.00159 0.00328 0.00013
N2 -0.00276 -0.00226 0.00198
N3 0.01187 0.15705 -0.00070
N4 0.00235 -0.00347 0.00165
N5 -0.00041 0.00050 -0.00266
N6 -0.00020 -0.00066 -0.00427
O1 0.00224 0.00035 0.00165
O2 -0.00583 0.00778 -0.00989
O3 0.00093 -0.00249 0.00155
O4 -0.00090 0.00325 -0.00117
O5 0.00063 -0.00021 -0.00012
O6 -0.00107 0.00040 0.00109
O7 -0.00096 0.00194 0.00178
O8 0.05220 -0.00860 0.01617
O9 -0.00052 -0.00030 -0.00031
O10 -0.00076 0.00043 0.00091
O11 0.00080 -0.00214 0.00044
O12 -0.00127 0.00151 0.00123
O13 -0.00130 -0.00088 -0.00085
O14 -0.00023 0.00075 -0.00168
O15 -0.00072 -0.00314 0.00083
O16 0.00412 0.00137 -0.00448
O17 -0.06736 -0.12668 -0.01464
O18 0.00018 0.00244 0.00147
O19 0.01272 -0.03749 -0.00254
O20 0.00062 -0.00046 -0.00104
O21 0.00296 -0.00029 0.00065
O22 -0.00215 0.00099 0.00035
O23 0.00144 -0.00037 -0.00111
O24 -0.00082 0.00042 0.00373
O25 0.00278 0.00620 0.00978
O26 -0.00118 -0.00019 -0.00219
O27 -0.00016 -0.00177 0.00050
O28 -0.00078 0.00049 0.00168
O29 -0.00073 0.00105 -0.00007
O30 -0.00016 -0.00134 -0.00058
K1 0.00052 -0.00047 0.00072
Zn1 -0.00149 0.00009 0.00102
Zn2 -0.00258 -0.00007 -0.00178
Zn3 0.00092 0.00040 -0.00100
Zn4 0.00109 -0.00002 -0.00019
Zn5 -0.00430 0.00515 -0.00217
Zn6 0.00167 0.00037 0.00276
Cs1 -0.00362 0.00488 0.00363
Cs2 -0.00050 -0.00183 0.00030
Au1 -0.00023 0.00098 -0.00065
Au2 0.00154 -0.00238 0.00146
Au3 0.00066 0.00050 -0.00155

O17 moved by 0.00568 -0.01388 0.00000
H1 0.00161 0.00027 0.00060
H2 0.00079 0.00226 0.00071
H3 -0.00136 -0.00054 0.00052
H4 0.00041 -0.00070 0.00009
H5 0.00084 -0.00069 0.00017
H6 -0.00080 0.00041 0.00004
H7 -0.00094 -0.00042 0.00052
H8 0.00046 0.00032 0.00062
H9 0.00056 -0.00058 -0.00110
H10 -0.00023 0.00273 -0.00004
H11 -0.00079 0.00089 -0.00034
H12 0.00174 -0.00023 -0.00016
N1 0.00058 -0.00127 -0.00246
N2 -0.00194 -0.00219 0.00116
N3 -0.00447 -0.14636 -0.00595
N4 -0.00257 0.00410 0.00158
N5 -0.00056 0.00014 -0.00204
N6 0.00077 0.00164 -0.00334
O1 0.00237 0.00035 0.00128
O2 0.00860 -0.01156 0.00889
O3 0.00105 -0.00099 0.00147
O4 -0.00072 0.00185 -0.00074
O5 0.00041 -0.00016 -0.00041
O6 -0.00033 0.00085 0.00061
O7 0.00134 -0.00166 0.00138
O8 -0.04705 0.01140 -0.01067
O9 -0.00025 -0.00215 -0.00128
O10 -0.00114 0.00042 0.00031
O11 -0.00134 0.00150 0.00059
O12 -0.00206 0.00202 0.00171
O13 -0.00142 -0.00051 -0.00148
O14 -0.00015 -0.00021 -0.00160
O15 -0.00073 -0.00182 0.00093
O16 0.00359 0.00137 -0.00378
O17 0.05053 0.11468 0.01889
O18 0.00210 -0.00156 0.00145
O19 -0.00649 0.03975 -0.00141
O20 0.00040 -0.00066 -0.00095
O21 0.00310 -0.00039 0.00027
O22 -0.00012 -0.00150 0.00026
O23 -0.00056 0.00041 0.00082
O24 -0.00110 -0.00017 0.00276
O25 -0.00168 -0.00695 -0.00575
O26 -0.00023 -0.00045 -0.00218
O27 -0.00161 -0.00037 0.00030
O28 -0.00096 0.00029 0.00203
O29 -0.00113 0.00106 -0.00194
O30 -0.00050 0.00026 -0.00180
K1 0.00008 -0.00104 0.00063
Zn1 -0.00106 -0.00010 0.00165
Zn2 0.00158 0.00031 0.00033
Zn3 -0.00132 0.00003 0.00325
Zn4 0.00133 -0.00065 -0.00009
Zn5 0.00165 -0.00591 0.00347
Zn6 -0.00348 0.00360 0.00047
Cs1 0.00044 -0.00323 -0.00391
Cs2 0.00059 0.00078 -0.00049
Au1 -0.00014 0.00129 -0.00054
Au2 0.00215 0.00012 -0.00336
Au3 0.00009 -0.00012 -0.00195

O17 moved by -0.00183 -0.00280 0.01462
H1 0.00097 -0.00037 0.00257
H2 0.00081 -0.00026 0.00270
H3 -0.00100 -0.00040 -0.00125
H4 0.00057 -0.00032 -0.00083
H5 -0.00018 -0.00007 0.00113
H6 -0.00024 -0.00050 0.00062
H7 -0.00102 -0.00049 0.00008
H8 0.00093 0.00009 0.00102
H9 0.00088 -0.00050 0.00011
H10 0.00026 0.00096 0.00168
H11 -0.00121 0.00117 -0.00087
H12 0.00182 -0.00040 -0.00071
N1 -0.00038 0.00040 -0.00132
N2 -0.00022 -0.00080 -0.00143
N3 -0.12888 -0.07648 0.19465
N4 -0.00142 0.00089 0.00165
N5 -0.00084 0.00024 -0.00256
N6 0.00071 -0.00035 -0.00721
O1 0.00220 0.00003 0.00235
O2 0.00847 -0.01101 0.00189
O3 0.00103 -0.00459 0.00061
O4 -0.00100 0.00219 0.00038
O5 0.00035 -0.00005 0.00092
O6 -0.00102 0.00169 0.00106
O7 0.00092 0.00023 0.00066
O8 0.05800 0.04232 -0.02976
O9 -0.00081 -0.00058 0.00058
O10 -0.00069 0.00053 0.00111
O11 -0.00049 0.00043 -0.00019
O12 -0.00269 0.00214 0.00294
O13 -0.00117 -0.00059 0.00007
O14 -0.00080 0.00003 -0.00003
O15 -0.00061 -0.00225 0.00105
O16 0.00242 0.00032 -0.00229
O17 0.18456 0.08878 -0.23520
O18 0.00155 0.00007 0.00066
O19 -0.12320 -0.05704 0.04000
O20 0.00011 -0.00196 0.00045
O21 0.00313 -0.00034 0.00070
O22 -0.00049 -0.00049 -0.00078
O23 -0.00037 -0.00003 -0.00058
O24 -0.00112 0.00076 0.00565
O25 0.00121 0.00681 0.00297
O26 -0.00292 -0.00040 0.00135
O27 -0.00183 -0.00121 -0.00076
O28 -0.00295 0.00051 -0.00121
O29 -0.00081 0.00095 -0.00001
O30 0.00032 -0.00016 -0.00035
K1 -0.00017 -0.00055 -0.00051
Zn1 -0.00133 0.00004 -0.00068
Zn2 -0.00122 0.00076 -0.00123
Zn3 0.00029 -0.00009 -0.00059
Zn4 0.00235 -0.00209 -0.00148
Zn5 -0.00230 -0.00247 0.02175
Zn6 0.00793 0.01172 0.00221
Cs1 -0.00148 0.00215 0.00123
Cs2 0.00036 -0.00008 0.00026
Au1 -0.00002 0.00104 -0.00074
Au2 0.00226 -0.00070 -0.00240
Au3 0.00040 0.00037 -0.00208

O17 moved by 0.00183 0.00280 -0.01462
H1 0.00090 0.00172 -0.00150
H2 -0.00061 -0.00081 -0.00164
H3 -0.00159 -0.00065 0.00160
H4 0.00007 -0.00057 0.00078
H5 0.00142 -0.00073 -0.00054
H6 -0.00058 0.00181 -0.00128
H7 -0.00086 -0.00044 0.00077
H8 0.00153 0.00105 -0.00009
H9 -0.00005 -0.00030 -0.00200
H10 -0.00010 -0.00146 -0.00254
H11 -0.00020 0.00050 -0.00003
H12 0.00204 -0.00041 -0.00005
N1 -0.00065 0.00163 -0.00096
N2 -0.00447 -0.00364 0.00456
N3 0.13111 0.08341 -0.20132
N4 0.00122 -0.00021 0.00158
N5 -0.00011 0.00041 -0.00214
N6 -0.00014 0.00132 -0.00041
O1 0.00242 0.00067 0.00059
O2 -0.00580 0.00732 -0.00312
O3 0.00094 0.00100 0.00243
O4 -0.00060 0.00292 -0.00231
O5 0.00069 -0.00031 -0.00145
O6 -0.00037 -0.00042 0.00063
O7 -0.00051 0.00001 0.00248
O8 -0.05199 -0.04011 0.03570
O9 0.00004 -0.00186 -0.00217
O10 -0.00122 0.00032 0.00011
O11 -0.00003 -0.00107 0.00120
O12 -0.00065 0.00139 0.00000
O13 -0.00155 -0.00080 -0.00239
O14 0.00043 0.00052 -0.00326
O15 -0.00083 -0.00271 0.00069
O16 0.00528 0.00242 -0.00596
O17 -0.19245 -0.09450 0.23615
O18 0.00073 0.00081 0.00225
O19 0.12415 0.05717 -0.04237
O20 0.00090 0.00084 -0.00244
O21 0.00292 -0.00033 0.00023
O22 -0.00179 -0.00004 0.00140
O23 0.00130 0.00008 0.00024
O24 -0.00081 -0.00051 0.00084
O25 -0.00021 -0.00764 0.00092
O26 0.00145 -0.00024 -0.00562
O27 0.00000 -0.00094 0.00155
O28 0.00111 0.00025 0.00489
O29 -0.00106 0.00116 -0.00200
O30 -0.00095 -0.00091 -0.00205
K1 0.00077 -0.00095 0.00186
Zn1 -0.00121 -0.00005 0.00336
Zn2 0.00027 -0.00049 -0.00024
Zn3 -0.00071 0.00051 0.00287
Zn4 0.00009 0.00138 0.00119
Zn5 0.00039 0.00182 -0.01885
Zn6 -0.00957 -0.00755 0.00097
Cs1 -0.00172 -0.00049 -0.00137
Cs2 -0.00027 -0.00097 -0.00043
Au1 -0.00034 0.00124 -0.00045
Au2 0.00141 -0.00158 0.00055
Au3 0.00034 0.00001 -0.00143

O18 moved by 0.01500 0.00000 0.00002
H1 0.00107 0.00052 0.00090
H2 0.01342 0.00088 0.00162
H3 -0.00148 -0.00063 0.00047
H4 0.00043 -0.00047 0.00019
H5 -0.01272 0.00072 0.00758
H6 -0.00003 0.00302 -0.00657
H7 -0.00083 -0.00067 0.00056
H8 0.00107 -0.00087 -0.00015
H9 0.00090 -0.00072 -0.00097
H10 -0.00473 0.00420 -0.00748
H11 -0.00074 0.00101 -0.00018
H12 0.00170 -0.00042 -0.00040
N1 0.00026 -0.00192 -0.00021
N2 -0.00299 -0.00223 0.00224
N3 0.00677 0.00935 -0.00077
N4 0.32401 -0.14941 -0.02158
N5 -0.00147 0.00128 -0.00259
N6 -0.00070 -0.00049 -0.00215
O1 0.00207 0.00018 0.00097
O2 -0.00108 0.00312 0.00255
O3 0.02373 -0.00149 -0.01028
O4 -0.00094 0.00297 -0.00082
O5 0.00054 -0.00001 -0.00046
O6 -0.00172 0.00010 0.00532
O7 -0.04163 -0.03344 0.00779
O8 0.00211 -0.00333 0.00074
O9 -0.00022 -0.00061 -0.00107
O10 -0.00050 -0.00012 0.00101
O11 -0.00145 0.00133 0.00013
O12 -0.00132 0.00153 0.00113
O13 -0.00129 -0.00092 -0.00144
O14 0.00009 0.00097 -0.00289
O15 -0.00016 -0.00078 0.00104
O16 0.00423 0.00146 -0.00460
O17 -0.00899 -0.00607 0.00126
O18 -0.45043 0.25521 0.04975
O19 0.00235 -0.00084 -0.00133
O20 0.00066 -0.00046 -0.00125
O21 0.00362 -0.00039 0.00029
O22 0.15179 -0.08190 -0.02794
O23 0.00092 0.00057 -0.00036
O24 -0.00075 0.00014 0.00233
O25 0.00518 -0.00262 0.00690
O26 -0.00009 -0.00181 -0.00296
O27 -0.00058 -0.00011 0.00054
O28 0.00082 0.00110 0.00283
O29 -0.00028 0.00174 -0.00113
O30 -0.00035 -0.00149 -0.00034
K1 0.00053 -0.00049 0.00112
Zn1 -0.00167 -0.00044 0.00137
Zn2 -0.00400 -0.00549 0.00208
Zn3 -0.00016 0.00034 -0.00063
Zn4 0.00181 0.00054 -0.00052
Zn5 -0.00130 0.00139 0.00115
Zn6 -0.00465 0.00788 0.00167
Cs1 0.00134 0.00057 -0.00086
Cs2 -0.00565 -0.00126 0.00053
Au1 0.00054 -0.00007 -0.00063
Au2 0.00207 -0.00115 -0.00174
Au3 0.00080 0.00094 -0.00178

O18 moved by -0.01500 0.00000 -0.00002
H1 0.00082 0.00081 0.00016
H2 -0.01290 -0.00139 -0.00009
H3 -0.00111 -0.00041 -0.00012
H4 0.00021 -0.00041 -0.00023
H5 0.01424 -0.00175 -0.00704
H6 -0.00080 -0.00174 0.00607
H7 -0.00106 -0.00027 0.00030
H8 0.00147 0.00199 0.00106
H9 -0.00007 -0.00007 -0.00090
H10 0.00483 -0.00460 0.00650
H11 -0.00067 0.00067 -0.00073
H12 0.00218 -0.00040 -0.00036
N1 -0.00127 0.00392 -0.00216
N2 -0.00170 -0.00218 0.00088
N3 -0.00180 -0.00143 -0.00502
N4 -0.30596 0.12770 0.02264
N5 0.00046 -0.00065 -0.00209
N6 0.00125 0.00144 -0.00548
O1 0.00255 0.00052 0.00197
O2 0.00339 -0.00683 -0.00405
O3 -0.02269 -0.00199 0.01374
O4 -0.00067 0.00216 -0.00112
O5 0.00051 -0.00036 -0.00007
O6 0.00034 0.00118 -0.00372
O7 0.04097 0.03482 -0.00474
O8 0.00316 0.00539 0.00467
O9 -0.00057 -0.00182 -0.00051
O10 -0.00139 0.00097 0.00021
O11 0.00091 -0.00194 0.00089
O12 -0.00202 0.00198 0.00181
O13 -0.00140 -0.00046 -0.00089
O14 -0.00047 -0.00041 -0.00040
O15 -0.00129 -0.00420 0.00072
O16 0.00347 0.00126 -0.00365
O17 -0.00448 -0.00215 0.00174
O18 0.42967 -0.22923 -0.04361
O19 0.00305 0.00265 -0.00221
O20 0.00035 -0.00069 -0.00074
O21 0.00247 -0.00029 0.00061
O22 -0.14757 0.07721 0.02700
O23 -0.00007 -0.00054 0.00008
O24 -0.00117 0.00011 0.00417
O25 -0.00415 0.00168 -0.00289
O26 -0.00138 0.00121 -0.00132
O27 -0.00122 -0.00208 0.00024
O28 -0.00271 -0.00030 0.00088
O29 -0.00159 0.00036 -0.00086
O30 -0.00028 0.00039 -0.00205
K1 0.00007 -0.00103 0.00022
Zn1 -0.00088 0.00044 0.00131
Zn2 0.00302 0.00585 -0.00362
Zn3 -0.00022 0.00007 0.00288
Zn4 0.00062 -0.00126 0.00024
Zn5 -0.00135 -0.00208 0.00045
Zn6 0.00306 -0.00388 0.00146
Cs1 -0.00463 0.00121 0.00074
Cs2 0.00574 0.00023 -0.00064
Au1 -0.00093 0.00237 -0.00056
Au2 0.00162 -0.00119 -0.00006
Au3 -0.00004 -0.00057 -0.00172

O18 moved by -0.00568 0.01388 0.00000
H1 0.00041 -0.00086 0.00111
H2 -0.01534 -0.01435 -0.00948
H3 -0.00121 -0.00049 0.00009
H4 0.00047 -0.00050 -0.00036
H5 0.01426 0.00899 -0.00643
H6 -0.00201 -0.00405 0.01819
H7 -0.00105 -0.00022 0.00040
H8 -0.00305 0.00172 0.00326
H9 -0.00128 -0.00113 -0.00020
H10 0.00552 -0.00318 0.00480
H11 -0.00054 0.00081 -0.00060
H12 0.00181 -0.00025 -0.00034
N1 -0.00244 0.00148 -0.00366
N2 -0.00184 -0.00242 0.00081
N3 0.00119 -0.00215 -0.00788
N4 -0.22478 0.34433 0.01241
N5 0.00102 -0.00070 -0.00210
N6 0.00151 0.00256 -0.00483
O1 0.00264 -0.00011 0.00160
O2 0.01724 0.01108 0.01207
O3 -0.01520 -0.00678 0.00951
O4 -0.00078 0.00089 -0.00043
O5 0.00086 -0.00027 -0.00030
O6 0.00137 0.00151 -0.01132
O7 -0.03765 0.15906 -0.01648
O8 0.00255 0.00603 0.00506
O9 -0.00058 -0.00268 -0.00072
O10 -0.00165 0.00095 -0.00005
O11 0.00133 -0.00052 0.00101
O12 -0.00186 0.00218 0.00191
O13 -0.00175 -0.00051 -0.00111
O14 -0.00046 -0.00079 -0.00055
O15 -0.00045 -0.00293 0.00107
O16 0.00357 0.00162 -0.00355
O17 -0.00630 -0.00152 0.00154
O18 0.36984 -0.50502 -0.02075
O19 0.00132 0.00379 -0.00085
O20 0.00041 -0.00050 -0.00074
O21 0.00219 -0.00020 0.00078
O22 -0.10810 0.00188 0.01988
O23 0.00064 0.00022 0.00087
O24 -0.00156 -0.00014 0.00336
O25 -0.00478 0.00124 -0.00259
O26 -0.00080 0.00131 -0.00169
O27 0.00091 0.00020 0.00011
O28 0.00066 0.00043 -0.00048
O29 -0.00119 0.00049 -0.00136
O30 -0.00084 0.00139 -0.00135
K1 0.00022 -0.00125 -0.00053
Zn1 -0.00134 0.00016 0.00112
Zn2 0.00225 0.00446 -0.00169
Zn3 0.00172 0.00042 0.00469
Zn4 -0.00096 -0.00275 0.00107
Zn5 0.00072 -0.00821 -0.00008
Zn6 0.00289 -0.00245 0.00108
Cs1 -0.00378 0.00093 0.00123
Cs2 0.00468 0.00082 -0.00100
Au1 -0.00163 0.00414 0.00030
Au2 0.00090 0.00221 -0.00409
Au3 0.00007 -0.00033 -0.00175

O18 moved by 0.00568 -0.01388 0.00000
H1 0.00150 0.00221 -0.00005
H2 0.01525 0.01337 0.01045
H3 -0.00139 -0.00056 0.00026
H4 0.00018 -0.00039 0.00032
H5 -0.01344 -0.00950 0.00718
H6 0.00126 0.00544 -0.01932
H7 -0.00084 -0.00072 0.00046
H8 0.00552 -0.00060 -0.00232
H9 0.00214 0.00033 -0.00167
H10 -0.00544 0.00271 -0.00567
H11 -0.00086 0.00087 -0.00031
H12 0.00205 -0.00055 -0.00041
N1 0.00151 0.00035 0.00134
N2 -0.00284 -0.00201 0.00231
N3 0.00388 0.01027 0.00216
N4 0.26530 -0.38772 -0.01270
N5 -0.00203 0.00137 -0.00259
N6 -0.00094 -0.00161 -0.00281
O1 0.00198 0.00082 0.00133
O2 -0.01439 -0.01448 -0.01315
O3 0.01736 0.00304 -0.00657
O4 -0.00083 0.00423 -0.00149
O5 0.00018 -0.00010 -0.00022
O6 -0.00282 -0.00024 0.01334
O7 0.04043 -0.16616 0.02018
O8 0.00268 -0.00402 0.00030
O9 -0.00020 0.00025 -0.00086
O10 -0.00024 -0.00011 0.00128
O11 -0.00194 0.00000 0.00000
O12 -0.00149 0.00135 0.00103
O13 -0.00095 -0.00089 -0.00122
O14 0.00008 0.00135 -0.00273
O15 -0.00098 -0.00195 0.00070
O16 0.00412 0.00111 -0.00470
O17 -0.00725 -0.00669 0.00145
O18 -0.41255 0.55622 0.02709
O19 0.00409 -0.00206 -0.00269
O20 0.00061 -0.00063 -0.00125
O21 0.00390 -0.00049 0.00012
O22 0.10796 -0.00199 -0.01970
O23 0.00021 -0.00014 -0.00116
O24 -0.00037 0.00040 0.00316
O25 0.00588 -0.00209 0.00653
O26 -0.00065 -0.00198 -0.00262
O27 -0.00273 -0.00233 0.00068
O28 -0.00248 0.00033 0.00419
O29 -0.00066 0.00163 -0.00066
O30 0.00020 -0.00247 -0.00103
K1 0.00039 -0.00027 0.00189
Zn1 -0.00121 -0.00017 0.00155
Zn2 -0.00326 -0.00427 0.00027
Zn3 -0.00217 -0.00003 -0.00248
Zn4 0.00344 0.00208 -0.00138
Zn5 -0.00336 0.00745 0.00165
Zn6 -0.00452 0.00668 0.00204
Cs1 0.00052 0.00090 -0.00136
Cs2 -0.00463 -0.00184 0.00082
Au1 0.00130 -0.00192 -0.00151
Au2 0.00277 -0.00449 0.00224
Au3 0.00068 0.00072 -0.00175

O18 moved by -0.00183 -0.00280 0.01462
H1 0.00102 0.00045 0.00123
H2 -0.00325 -0.00537 0.00423
H3 -0.00101 -0.00035 -0.00097
H4 0.00035 -0.00041 -0.00062
H5 0.00481 -0.00356 0.00421
H6 -0.00163 0.00135 -0.00110
H7 -0.00091 -0.00036 -0.00002
H8 0.00014 0.00098 0.00171
H9 0.00058 -0.00026 -0.00033
H10 0.00173 -0.00211 0.00203
H11 -0.00065 0.00075 -0.00060
H12 0.00178 -0.00038 -0.00052
N1 -0.00079 -0.00086 0.00057
N2 -0.00152 -0.00167 0.00037
N3 0.00211 0.00523 0.00072
N4 -0.03285 -0.04549 0.13142
N5 -0.00114 0.00176 -0.00262
N6 0.00046 -0.00018 -0.00618
O1 0.00205 0.00062 0.00240
O2 0.00593 0.00436 0.00014
O3 -0.00823 -0.00056 0.00257
O4 -0.00057 0.00215 -0.00035
O5 0.00027 -0.00042 0.00049
O6 0.00040 0.00012 0.00076
O7 0.02310 -0.03645 -0.03637
O8 0.00288 -0.00060 0.00138
O9 -0.00049 -0.00069 0.00005
O10 -0.00042 -0.00016 0.00148
O11 -0.00095 0.00058 -0.00025
O12 -0.00202 0.00177 0.00200
O13 -0.00136 -0.00125 -0.00029
O14 -0.00067 0.00030 -0.00065
O15 -0.00016 -0.00086 0.00051
O16 0.00337 0.00063 -0.00335
O17 -0.00686 -0.00440 0.00065
O18 0.05693 0.05118 -0.06757
O19 0.00343 0.00124 -0.00368
O20 0.00039 -0.00106 -0.00038
O21 0.00339 -0.00063 0.00047
O22 -0.04414 0.03227 -0.03371
O23 0.00090 0.00018 -0.00124
O24 -0.00085 0.00047 0.00493
O25 -0.00122 0.00045 -0.00023
O26 -0.00066 0.00018 -0.00201
O27 -0.00114 -0.00097 0.00019
O28 -0.00074 0.00045 0.00027
O29 -0.00123 0.00083 -0.00056
O30 -0.00035 0.00006 -0.00110
K1 0.00038 -0.00071 0.00042
Zn1 -0.00102 0.00015 0.00039
Zn2 0.00131 0.00184 -0.00164
Zn3 -0.00073 0.00040 0.00136
Zn4 0.00120 -0.00016 -0.00056
Zn5 -0.00014 -0.00224 0.00114
Zn6 -0.00060 -0.00001 0.00244
Cs1 -0.00251 0.00146 0.00053
Cs2 -0.00004 -0.00062 -0.00036
Au1 -0.00030 0.00116 -0.00066
Au2 0.00200 -0.00042 -0.00146
Au3 0.00018 -0.00018 -0.00172

O18 moved by 0.00183 0.00280 -0.01462
H1 0.00087 0.00089 -0.00018
H2 0.00327 0.00423 -0.00310
H3 -0.00159 -0.00070 0.00133
H4 0.00030 -0.00048 0.00058
H5 -0.00363 0.00270 -0.00361
H6 0.00079 -0.00007 0.00059
H7 -0.00098 -0.00057 0.00088
H8 0.00231 0.00016 -0.00076
H9 0.00025 -0.00054 -0.00154
H10 -0.00154 0.00159 -0.00282
H11 -0.00075 0.00092 -0.00031
H12 0.00208 -0.00042 -0.00024
N1 -0.00018 0.00286 -0.00302
N2 -0.00316 -0.00277 0.00274
N3 0.00293 0.00265 -0.00652
N4 0.02980 0.04911 -0.12830
N5 0.00018 -0.00114 -0.00207
N6 0.00013 0.00118 -0.00146
O1 0.00257 0.00008 0.00053
O2 -0.00331 -0.00783 -0.00148
O3 0.01001 -0.00299 0.00048
O4 -0.00104 0.00295 -0.00158
O5 0.00077 0.00004 -0.00101
O6 -0.00176 0.00115 0.00083
O7 -0.02280 0.03718 0.03872
O8 0.00240 0.00261 0.00404
O9 -0.00029 -0.00177 -0.00163
O10 -0.00149 0.00102 -0.00027
O11 0.00041 -0.00118 0.00129
O12 -0.00133 0.00176 0.00095
O13 -0.00135 -0.00013 -0.00204
O14 0.00029 0.00024 -0.00262
O15 -0.00131 -0.00413 0.00127
O16 0.00432 0.00211 -0.00489
O17 -0.00665 -0.00377 0.00235
O18 -0.05111 -0.05388 0.07053
O19 0.00196 0.00055 0.00016
O20 0.00062 -0.00007 -0.00161
O21 0.00267 -0.00005 0.00044
O22 0.04148 -0.03266 0.03522
O23 -0.00008 -0.00013 0.00100
O24 -0.00108 -0.00022 0.00157
O25 0.00219 -0.00129 0.00407
O26 -0.00079 -0.00080 -0.00229
O27 -0.00065 -0.00117 0.00059
O28 -0.00109 0.00031 0.00342
O29 -0.00064 0.00127 -0.00147
O30 -0.00030 -0.00111 -0.00131
K1 0.00022 -0.00081 0.00092
Zn1 -0.00152 -0.00016 0.00229
Zn2 -0.00223 -0.00154 0.00019
Zn3 0.00032 0.00001 0.00095
Zn4 0.00122 -0.00055 0.00030
Zn5 -0.00247 0.00141 0.00045
Zn6 -0.00101 0.00409 0.00069
Cs1 -0.00071 0.00040 -0.00076
Cs2 0.00021 -0.00039 0.00016
Au1 -0.00009 0.00114 -0.00050
Au2 0.00167 -0.00186 -0.00038
Au3 0.00057 0.00055 -0.00177

O19 moved by 0.01500 0.00000 0.00002
H1 0.00048 0.00283 -0.00363
H2 -0.00013 0.00114 0.00035
H3 -0.00156 -0.00067 0.00119
H4 0.00040 -0.00049 0.00035
H5 0.00199 -0.00082 -0.00060
H6 -0.00074 0.00341 -0.00060
H7 -0.00084 -0.00049 0.00065
H8 -0.00314 0.00091 0.00457
H9 -0.00052 -0.00017 -0.00153
H10 0.00061 -0.00139 -0.00080
H11 0.00101 0.00032 -0.00010
H12 0.00189 -0.00057 -0.00029
N1 -0.00207 0.00230 -0.00025
N2 -0.00408 -0.00296 0.00359
N3 0.21084 0.04244 -0.08507
N4 0.00226 0.00302 0.00101
N5 -0.00057 0.00049 -0.00223
N6 -0.00003 0.00096 -0.00187
O1 0.00211 0.00026 0.00065
O2 0.00701 -0.00601 0.00033
O3 0.00296 0.00549 0.00032
O4 -0.00114 0.00276 -0.00093
O5 0.00118 -0.00048 -0.00136
O6 0.00014 -0.00296 -0.00104
O7 -0.00101 -0.00264 0.00298
O8 -0.04973 -0.00180 0.01928
O9 -0.00021 -0.00161 -0.00142
O10 -0.00100 0.00028 0.00040
O11 -0.00022 -0.00177 0.00158
O12 -0.00082 0.00140 0.00045
O13 -0.00141 -0.00079 -0.00208
O14 0.00016 0.00044 -0.00255
O15 -0.00064 -0.00277 0.00051
O16 0.00488 0.00203 -0.00549
O17 0.07182 0.03905 -0.10962
O18 0.00080 -0.00119 0.00185
O19 -0.27570 -0.11536 0.18205
O20 0.00085 0.00033 -0.00158
O21 0.00311 -0.00040 0.00025
O22 -0.00270 -0.00063 0.00080
O23 0.00212 0.00010 0.00004
O24 -0.00112 -0.00016 0.00186
O25 0.00086 0.00373 0.00448
O26 0.00366 0.00051 -0.01041
O27 0.00190 -0.00063 0.00140
O28 0.01265 0.00197 0.00508
O29 -0.00045 0.00156 -0.00132
O30 -0.00086 -0.00102 0.00089
K1 0.00065 -0.00102 0.00170
Zn1 -0.00224 -0.00033 0.00177
Zn2 -0.00282 -0.00236 0.00029
Zn3 0.00220 0.00080 0.00143
Zn4 -0.00130 0.00252 0.00166
Zn5 -0.00942 -0.00273 -0.01117
Zn6 0.02961 0.02986 0.00341
Cs1 -0.00336 0.00309 0.00180
Cs2 -0.00014 -0.00152 -0.00083
Au1 -0.00073 0.00191 -0.00026
Au2 0.00144 -0.00076 -0.00228
Au3 0.00104 0.00056 0.00036

O19 moved by -0.01500 0.00000 -0.00002
H1 0.00143 -0.00151 0.00475
H2 0.00033 -0.00222 0.00074
H3 -0.00102 -0.00038 -0.00087
H4 0.00024 -0.00039 -0.00040
H5 -0.00076 0.00004 0.00120
H6 -0.00008 -0.00215 -0.00005
H7 -0.00105 -0.00045 0.00020
H8 0.00561 0.00022 -0.00369
H9 0.00138 -0.00064 -0.00033
H10 -0.00046 0.00089 -0.00003
H11 -0.00238 0.00136 -0.00082
H12 0.00197 -0.00024 -0.00047
N1 0.00109 -0.00034 -0.00209
N2 -0.00059 -0.00147 -0.00048
N3 -0.20291 -0.03346 0.07225
N4 -0.00250 -0.00236 0.00223
N5 -0.00040 0.00015 -0.00248
N6 0.00061 -0.00001 -0.00580
O1 0.00249 0.00044 0.00230
O2 -0.00445 0.00246 -0.00165
O3 -0.00105 -0.00913 0.00273
O4 -0.00047 0.00235 -0.00099
O5 -0.00015 0.00011 0.00085
O6 -0.00154 0.00432 0.00278
O7 0.00144 0.00291 0.00015
O8 0.05475 0.00395 -0.01237
O9 -0.00057 -0.00082 -0.00014
O10 -0.00090 0.00057 0.00083
O11 -0.00033 0.00119 -0.00058
O12 -0.00253 0.00214 0.00251
O13 -0.00130 -0.00060 -0.00022
O14 -0.00055 0.00011 -0.00072
O15 -0.00080 -0.00217 0.00126
O16 0.00280 0.00069 -0.00275
O17 -0.08343 -0.04530 0.10839
O18 0.00149 0.00208 0.00105
O19 0.27895 0.11708 -0.17655
O20 0.00016 -0.00147 -0.00040
O21 0.00295 -0.00027 0.00067
O22 0.00045 0.00011 -0.00020
O23 -0.00127 -0.00005 -0.00034
O24 -0.00081 0.00042 0.00467
O25 0.00013 -0.00460 -0.00062
O26 -0.00524 -0.00119 0.00617
O27 -0.00371 -0.00151 -0.00061
O28 -0.01482 -0.00127 -0.00149
O29 -0.00143 0.00054 -0.00069
O30 0.00022 -0.00004 -0.00327
K1 -0.00006 -0.00048 -0.00037
Zn1 -0.00030 0.00032 0.00089
Zn2 0.00188 0.00263 -0.00175
Zn3 -0.00264 -0.00039 0.00084
Zn4 0.00378 -0.00322 -0.00199
Zn5 0.00697 0.00196 0.01280
Zn6 -0.03334 -0.02872 0.00048
Cs1 0.00011 -0.00132 -0.00188
Cs2 0.00024 0.00048 0.00067
Au1 0.00037 0.00035 -0.00094
Au2 0.00223 -0.00152 0.00042
Au3 -0.00029 -0.00019 -0.00382

O19 moved by -0.00568 0.01388 0.00000
H1 0.00137 0.00081 0.00143
H2 0.00099 -0.00096 -0.00036
H3 -0.00129 -0.00053 0.00000
H4 0.00034 -0.00045 -0.00008
H5 0.00178 -0.00178 -0.00037
H6 0.00081 -0.00200 -0.00099
H7 -0.00091 -0.00050 0.00035
H8 0.00201 0.00051 -0.00030
H9 0.00094 -0.00073 -0.00090
H10 -0.00046 -0.00096 -0.00021
H11 -0.00111 0.00088 -0.00042
H12 0.00181 -0.00041 -0.00043
N1 -0.00032 0.00072 -0.00055
N2 -0.00236 -0.00203 0.00159
N3 -0.04534 0.12606 0.04282
N4 -0.00087 -0.00472 0.00251
N5 0.00003 -0.00052 -0.00244
N6 0.00043 0.00046 -0.00415
O1 0.00217 0.00065 0.00167
O2 -0.00097 -0.00121 0.00001
O3 0.00363 0.00790 -0.00051
O4 -0.00075 0.00278 -0.00078
O5 0.00035 -0.00019 0.00006
O6 -0.00278 0.00408 0.00359
O7 0.00102 0.00470 -0.00011
O8 0.01432 -0.02950 0.04544
O9 -0.00034 -0.00132 -0.00078
O10 -0.00120 0.00077 0.00046
O11 -0.00022 -0.00020 0.00019
O12 -0.00176 0.00170 0.00139
O13 -0.00137 -0.00038 -0.00092
O14 -0.00025 0.00015 -0.00144
O15 -0.00068 -0.00227 0.00067
O16 0.00376 0.00135 -0.00408
O17 0.01420 -0.03816 -0.00821
O18 -0.00032 0.00333 0.00186
O19 0.00171 -0.08794 -0.07725
O20 0.00048 -0.00061 -0.00087
O21 0.00275 -0.00013 0.00078
O22 -0.00075 0.00071 -0.00008
O23 0.00050 0.00014 -0.00051
O24 -0.00094 0.00011 0.00357
O25 0.00307 0.00134 0.00272
O26 -0.00070 -0.00110 -0.00087
O27 -0.00148 -0.00037 0.00038
O28 -0.00280 -0.00045 0.00085
O29 -0.00083 0.00121 -0.00079
O30 -0.00018 -0.00131 -0.00033
K1 -0.00003 -0.00039 0.00028
Zn1 -0.00113 -0.00005 0.00106
Zn2 -0.00173 -0.00182 0.00062
Zn3 -0.00115 -0.00034 -0.00094
Zn4 0.00238 -0.00005 -0.00133
Zn5 -0.00278 0.00182 0.00046
Zn6 0.01521 0.02183 0.00293
Cs1 -0.00087 0.00046 -0.00005
Cs2 -0.00027 -0.00070 -0.00031
Au1 0.00055 -0.00025 -0.00103
Au2 0.00213 -0.00134 -0.00061
Au3 0.00008 0.00120 -0.00472

O19 moved by 0.00568 -0.01388 0.00000
H1 0.00053 0.00053 -0.00035
H2 -0.00085 -0.00011 0.00147
H3 -0.00130 -0.00051 0.00032
H4 0.00030 -0.00044 0.00003
H5 -0.00054 0.00102 0.00097
H6 -0.00161 0.00330 0.00031
H7 -0.00097 -0.00044 0.00050
H8 0.00044 0.00061 0.00127
H9 -0.00008 -0.00007 -0.00096
H10 0.00059 0.00045 -0.00060
H11 -0.00029 0.00080 -0.00049
H12 0.00205 -0.00040 -0.00033
N1 -0.00064 0.00126 -0.00182
N2 -0.00229 -0.00238 0.00148
N3 0.04896 -0.11740 -0.04606
N4 0.00052 0.00536 0.00074
N5 -0.00101 0.00117 -0.00226
N6 0.00015 0.00048 -0.00355
O1 0.00243 0.00005 0.00129
O2 0.00356 -0.00230 -0.00136
O3 -0.00170 -0.01162 0.00356
O4 -0.00086 0.00233 -0.00113
O5 0.00069 -0.00018 -0.00057
O6 0.00135 -0.00274 -0.00184
O7 -0.00059 -0.00434 0.00319
O8 -0.00943 0.03225 -0.03981
O9 -0.00044 -0.00111 -0.00078
O10 -0.00070 0.00008 0.00077
O11 -0.00035 -0.00040 0.00082
O12 -0.00160 0.00184 0.00158
O13 -0.00134 -0.00101 -0.00137
O14 -0.00014 0.00040 -0.00182
O15 -0.00077 -0.00269 0.00110
O16 0.00391 0.00137 -0.00413
O17 -0.02830 0.02956 0.01181
O18 0.00265 -0.00244 0.00104
O19 0.00651 0.08831 0.07012
O20 0.00052 -0.00054 -0.00110
O21 0.00331 -0.00055 0.00014
O22 -0.00145 -0.00122 0.00067
O23 0.00032 -0.00010 0.00022
O24 -0.00099 0.00016 0.00298
O25 -0.00202 -0.00220 0.00115
O26 -0.00080 0.00045 -0.00342
O27 -0.00034 -0.00179 0.00039
O28 0.00101 0.00121 0.00282
O29 -0.00104 0.00089 -0.00121
O30 -0.00044 0.00027 -0.00206
K1 0.00062 -0.00112 0.00105
Zn1 -0.00141 0.00004 0.00158
Zn2 0.00079 0.00210 -0.00210
Zn3 0.00072 0.00074 0.00317
Zn4 0.00008 -0.00066 0.00102
Zn5 0.00017 -0.00262 0.00127
Zn6 -0.01726 -0.01736 0.00037
Cs1 -0.00239 0.00128 -0.00005
Cs2 0.00038 -0.00033 0.00015
Au1 -0.00091 0.00251 -0.00016
Au2 0.00154 -0.00093 -0.00125
Au3 0.00066 -0.00083 0.00123

O19 moved by -0.00183 -0.00280 0.01462
H1 -0.00025 -0.00113 0.00437
H2 -0.00132 -0.00102 0.00318
H3 -0.00029 -0.00018 -0.00348
H4 0.00026 -0.00018 -0.00124
H5 -0.00113 0.00087 0.00268
H6 0.00031 -0.00268 0.00146
H7 -0.00097 -0.00057 -0.00032
H8 0.00194 0.00028 0.00096
H9 0.00113 -0.00046 0.00116
H10 -0.00011 0.00114 0.00095
H11 -0.00210 0.00164 -0.00127
H12 0.00190 -0.00035 -0.00091
N1 -0.00109 0.00328 -0.00075
N2 0.00134 -0.00057 -0.00332
N3 -0.09745 -0.01893 0.32405
N4 -0.00298 -0.00198 0.00137
N5 0.00089 0.00032 -0.00411
N6 0.00083 -0.00140 -0.00975
O1 0.00183 -0.00071 0.00376
O2 0.00107 0.00189 -0.00594
O3 -0.00180 -0.01211 -0.00046
O4 -0.00039 0.00213 -0.00009
O5 -0.00006 0.00030 0.00230
O6 -0.00208 0.00536 0.00278
O7 0.00124 0.00233 -0.00007
O8 0.00239 0.04577 0.13494
O9 -0.00054 0.00011 0.00131
O10 -0.00080 0.00051 0.00194
O11 0.00115 -0.00112 -0.00067
O12 -0.00292 0.00259 0.00411
O13 -0.00175 -0.00086 0.00197
O14 -0.00120 -0.00013 0.00099
O15 -0.00052 -0.00316 0.00151
O16 0.00165 -0.00014 -0.00106
O17 -0.10893 -0.04031 0.04831
O18 0.00196 0.00129 -0.00033
O19 0.22149 0.03594 -0.53479
O20 -0.00004 -0.00237 0.00126
O21 0.00186 -0.00004 0.00191
O22 0.00073 0.00014 -0.00072
O23 -0.00024 -0.00094 -0.00237
O24 -0.00121 0.00141 0.00741
O25 0.00084 -0.00322 -0.00214
O26 -0.01087 -0.00096 0.01076
O27 -0.00262 -0.00126 -0.00167
O28 -0.00388 0.00031 -0.00383
O29 -0.00114 0.00121 0.00033
O30 0.00202 0.00218 0.00031
K1 -0.00047 0.00060 -0.00244
Zn1 -0.00171 -0.00066 -0.00218
Zn2 0.00145 0.00267 -0.00178
Zn3 -0.00141 -0.00234 -0.00060
Zn4 0.00480 -0.00472 -0.00283
Zn5 -0.00207 -0.00244 0.01590
Zn6 -0.00301 -0.00218 0.00864
Cs1 0.00227 -0.00180 -0.00329
Cs2 -0.00085 -0.00146 0.00045
Au1 0.00014 0.00075 -0.00088
Au2 0.00164 -0.00075 0.00027
Au3 0.00098 -0.00189 0.00193

O19 moved by 0.00183 0.00280 -0.01462
H1 0.00215 0.00253 -0.00343
H2 0.00153 -0.00003 -0.00214
H3 -0.00232 -0.00088 0.00390
H4 0.00038 -0.00071 0.00121
H5 0.00240 -0.00168 -0.00213
H6 -0.00114 0.00402 -0.00211
H7 -0.00092 -0.00036 0.00119
H8 0.00048 0.00085 0.00003
H9 -0.00031 -0.00033 -0.00306
H10 0.00027 -0.00166 -0.00180
H11 0.00073 0.00001 0.00039
H12 0.00196 -0.00046 0.00016
N1 0.00012 -0.00133 -0.00164
N2 -0.00608 -0.00388 0.00652
N3 0.12443 0.02866 -0.37881
N4 0.00278 0.00279 0.00188
N5 -0.00190 0.00032 -0.00053
N6 -0.00026 0.00239 0.00220
O1 0.00278 0.00142 -0.00085
O2 0.00150 -0.00551 0.00474
O3 0.00378 0.00869 0.00345
O4 -0.00123 0.00299 -0.00185
O5 0.00110 -0.00068 -0.00286
O6 0.00066 -0.00406 -0.00106
O7 -0.00085 -0.00219 0.00323
O8 0.00357 -0.04591 -0.13502
O9 -0.00024 -0.00257 -0.00292
O10 -0.00110 0.00034 -0.00075
O11 -0.00174 0.00053 0.00173
O12 -0.00041 0.00092 -0.00121
O13 -0.00094 -0.00053 -0.00435
O14 0.00084 0.00069 -0.00431
O15 -0.00093 -0.00179 0.00026
O16 0.00607 0.00290 -0.00722
O17 0.09904 0.03290 -0.04683
O18 0.00036 -0.00049 0.00328
O19 -0.24155 -0.03418 0.58708
O20 0.00106 0.00126 -0.00328
O21 0.00423 -0.00065 -0.00103
O22 -0.00301 -0.00069 0.00135
O23 0.00109 0.00100 0.00214
O24 -0.00072 -0.00118 -0.00098
O25 0.00016 0.00241 0.00607
O26 0.00927 0.00030 -0.01498
O27 0.00083 -0.00089 0.00247
O28 0.00227 0.00044 0.00764
O29 -0.00073 0.00090 -0.00238
O30 -0.00264 -0.00326 -0.00269
K1 0.00109 -0.00214 0.00383
Zn1 -0.00082 0.00067 0.00491
Zn2 -0.00243 -0.00244 0.00036
Zn3 0.00100 0.00276 0.00288
Zn4 -0.00238 0.00408 0.00257
Zn5 -0.00047 0.00170 -0.01452
Zn6 0.00051 0.00566 -0.00542
Cs1 -0.00567 0.00362 0.00328
Cs2 0.00099 0.00047 -0.00064
Au1 -0.00050 0.00152 -0.00031
Au2 0.00204 -0.00153 -0.00214
Au3 -0.00027 0.00228 -0.00550

O20 moved by 0.01500 0.00000 0.00002
H1 0.00099 0.00076 0.00053
H2 0.00013 -0.00052 0.00065
H3 -0.00131 -0.00058 0.00039
H4 0.00042 0.00057 -0.00024
H5 0.00058 -0.00043 0.00039
H6 -0.00033 0.00064 -0.00005
H7 -0.00167 -0.00102 -0.00006
H8 0.00121 0.00056 0.00062
H9 0.00032 -0.00039 -0.00076
H10 0.00005 -0.00027 -0.00028
H11 -0.00087 0.00091 -0.00046
H12 0.00209 -0.00036 -0.00039
N1 0.00110 0.00216 -0.00256
N2 0.15164 -0.03843 -0.02813
N3 0.00184 0.00369 -0.00239
N4 -0.00067 0.00013 0.00174
N5 0.00120 -0.00216 -0.00168
N6 0.00328 0.00312 -0.00306
O1 0.00238 0.00049 0.00133
O2 0.00115 -0.00171 -0.00083
O3 0.00102 -0.00174 0.00102
O4 -0.00108 0.00189 -0.00088
O5 0.01051 -0.00053 -0.00617
O6 -0.00028 0.00081 0.00063
O7 0.00034 0.00034 0.00140
O8 0.00278 0.00100 0.00256
O9 -0.00050 -0.00183 -0.00048
O10 -0.00033 0.00411 0.00142
O11 -0.00025 -0.00104 0.00090
O12 -0.01447 -0.08409 0.00536
O13 -0.00099 0.00060 -0.00149
O14 -0.00021 -0.00124 0.00012
O15 -0.00088 -0.00365 0.00236
O16 -0.01966 0.06372 -0.04506
O17 -0.00643 -0.00384 0.00118
O18 0.00132 0.00039 0.00135
O19 0.00305 0.00100 -0.00226
O20 -0.16507 0.05321 0.10889
O21 0.00238 -0.00005 0.00058
O22 -0.00084 -0.00019 0.00002
O23 -0.00083 -0.00018 0.00077
O24 0.00280 -0.00260 0.00348
O25 0.00045 -0.00055 0.00172
O26 -0.00039 -0.00094 -0.00296
O27 -0.00120 -0.00097 -0.00025
O28 -0.00093 0.00027 0.00157
O29 -0.00135 -0.00010 -0.00144
O30 -0.00199 -0.00016 -0.00120
K1 -0.00165 -0.00063 -0.00030
Zn1 0.03152 0.00638 -0.03920
Zn2 -0.00037 -0.00008 -0.00015
Zn3 0.00007 0.00095 -0.00018
Zn4 0.00023 -0.00038 0.00262
Zn5 -0.00095 -0.00026 0.00104
Zn6 -0.00103 0.00213 0.00225
Cs1 -0.00171 0.00036 -0.00054
Cs2 0.00087 0.00045 -0.00064
Au1 -0.00021 0.00124 -0.00060
Au2 0.00189 -0.00119 -0.00074
Au3 0.00076 0.00024 -0.00147

O20 moved by -0.01500 0.00000 -0.00002
H1 0.00090 0.00058 0.00053
H2 0.00005 -0.00055 0.00044
H3 -0.00129 -0.00047 -0.00004
H4 0.00023 -0.00148 0.00020
H5 0.00066 -0.00036 0.00020
H6 -0.00049 0.00067 -0.00060
H7 -0.00021 0.00008 0.00092
H8 0.00125 0.00056 0.00032
H9 0.00052 -0.00040 -0.00110
H10 0.00010 -0.00023 -0.00055
H11 -0.00053 0.00077 -0.00045
H12 0.00177 -0.00046 -0.00035
N1 -0.00203 -0.00012 0.00017
N2 -0.15716 0.03637 0.03020
N3 0.00322 0.00427 -0.00337
N4 0.00041 0.00057 0.00150
N5 -0.00226 0.00274 -0.00298
N6 -0.00291 -0.00218 -0.00466
O1 0.00224 0.00021 0.00160
O2 0.00137 -0.00183 -0.00049
O3 0.00095 -0.00182 0.00201
O4 -0.00054 0.00324 -0.00106
O5 -0.00927 0.00013 0.00556
O6 -0.00111 0.00047 0.00105
O7 0.00008 -0.00010 0.00173
O8 0.00249 0.00098 0.00283
O9 -0.00028 -0.00058 -0.00108
O10 -0.00154 -0.00319 -0.00020
O11 -0.00031 0.00041 0.00011
O12 0.01028 0.08640 -0.00262
O13 -0.00168 -0.00194 -0.00085
O14 -0.00022 0.00182 -0.00341
O15 -0.00055 -0.00136 -0.00052
O16 0.02823 -0.06092 0.03713
O17 -0.00709 -0.00435 0.00181
O18 0.00100 0.00047 0.00157
O19 0.00236 0.00076 -0.00128
O20 0.16669 -0.05631 -0.10765
O21 0.00373 -0.00058 0.00034
O22 -0.00141 -0.00034 0.00058
O23 0.00164 0.00022 -0.00103
O24 -0.00486 0.00296 0.00302
O25 0.00056 -0.00030 0.00215
O26 -0.00106 0.00030 -0.00135
O27 -0.00060 -0.00118 0.00102
O28 -0.00090 0.00051 0.00212
O29 -0.00049 0.00222 -0.00062
O30 0.00141 -0.00092 -0.00119
K1 0.00227 -0.00086 0.00164
Zn1 -0.03391 -0.00576 0.03973
Zn2 -0.00059 0.00036 -0.00129
Zn3 -0.00047 -0.00055 0.00249
Zn4 0.00221 -0.00031 -0.00287
Zn5 -0.00166 -0.00052 0.00057
Zn6 -0.00060 0.00198 0.00090
Cs1 -0.00159 0.00134 0.00048
Cs2 -0.00071 -0.00148 0.00036
Au1 -0.00016 0.00103 -0.00058
Au2 0.00178 -0.00110 -0.00111
Au3 -0.00001 0.00014 -0.00201

O20 moved by -0.00568 0.01388 0.00000
H1 0.00095 -0.00066 0.00196
H2 0.00017 -0.00056 0.00087
H3 -0.00201 -0.00094 -0.00033
H4 0.00056 -0.00298 -0.00040
H5 0.00019 -0.00025 0.00042
H6 -0.00042 0.00058 0.00030
H7 -0.00188 -0.00050 0.00082
H8 0.00102 0.00060 0.00085
H9 0.00045 -0.00049 0.00028
H10 0.00027 -0.00024 -0.00019
H11 -0.00061 0.00058 -0.00053
H12 0.00355 -0.00199 -0.00026
N1 0.00063 0.00630 -0.00049
N2 -0.08710 0.31638 -0.04197
N3 0.00108 0.00355 -0.00105
N4 -0.00001 0.00042 0.00160
N5 -0.00149 -0.00946 -0.00012
N6 0.00157 0.00056 -0.01079
O1 0.00263 0.00061 0.00181
O2 0.00149 -0.00200 -0.00170
O3 0.00167 -0.00142 0.00132
O4 -0.00163 0.00481 -0.00104
O5 0.00007 -0.00321 -0.00086
O6 -0.00096 0.00064 0.00014
O7 0.00008 0.00004 0.00114
O8 0.00286 0.00111 0.00201
O9 -0.00429 0.00029 -0.00048
O10 0.00096 0.00770 0.00223
O11 -0.00043 -0.00290 -0.00211
O12 -0.06103 0.14660 0.00886
O13 0.00114 0.00444 -0.00223
O14 -0.00016 -0.00031 -0.00001
O15 -0.00011 -0.00432 0.00184
O16 0.04776 0.04309 -0.07199
O17 -0.00598 -0.00372 0.00051
O18 0.00120 0.00055 0.00106
O19 0.00340 0.00114 -0.00312
O20 0.11180 -0.51968 0.09137
O21 0.00344 0.00239 0.00073
O22 -0.00142 -0.00016 0.00001
O23 -0.00071 -0.00088 -0.00120
O24 -0.00493 0.00328 0.00628
O25 -0.00001 -0.00019 0.00067
O26 -0.00066 -0.00032 -0.00226
O27 -0.00028 -0.00143 -0.00097
O28 -0.00109 0.00163 0.00091
O29 0.00160 0.00731 -0.00886
O30 -0.00109 -0.00481 -0.00880
K1 0.00456 0.00075 0.00075
Zn1 -0.01513 0.00874 0.01989
Zn2 -0.00138 0.00067 0.00251
Zn3 0.00161 -0.00177 0.00434
Zn4 0.00112 0.00035 0.00033
Zn5 -0.00168 0.00019 0.00386
Zn6 -0.00089 0.00094 0.00198
Cs1 -0.00291 -0.00514 0.00183
Cs2 0.00032 0.00247 0.00184
Au1 -0.00028 0.00074 -0.00057
Au2 0.00191 -0.00148 -0.00074
Au3 0.00044 0.00235 -0.00227

O20 moved by 0.00568 -0.01388 0.00000
H1 0.00094 0.00201 -0.00092
H2 0.00001 -0.00051 0.00020
H3 -0.00058 -0.00010 0.00070
H4 0.00008 0.00214 0.00039
H5 0.00105 -0.00054 0.00016
H6 -0.00039 0.00073 -0.00098
H7 0.00001 -0.00041 0.00005
H8 0.00145 0.00053 0.00008
H9 0.00039 -0.00031 -0.00216
H10 -0.00013 -0.00027 -0.00064
H11 -0.00079 0.00109 -0.00037
H12 0.00028 0.00119 -0.00048
N1 -0.00161 -0.00447 -0.00186
N2 0.08553 -0.36553 0.06006
N3 0.00401 0.00441 -0.00477
N4 -0.00023 0.00029 0.00164
N5 0.00044 0.01018 -0.00458
N6 -0.00112 0.00051 0.00320
O1 0.00199 0.00010 0.00111
O2 0.00102 -0.00153 0.00041
O3 0.00030 -0.00216 0.00174
O4 0.00003 0.00027 -0.00092
O5 0.00071 0.00287 0.00047
O6 -0.00044 0.00063 0.00157
O7 0.00034 0.00019 0.00200
O8 0.00240 0.00087 0.00341
O9 0.00345 -0.00273 -0.00113
O10 -0.00280 -0.00693 -0.00101
O11 -0.00014 0.00238 0.00317
O12 0.06030 -0.15045 -0.00584
O13 -0.00385 -0.00588 -0.00010
O14 -0.00023 0.00087 -0.00329
O15 -0.00137 -0.00057 -0.00013
O16 -0.04107 -0.04083 0.06501
O17 -0.00755 -0.00448 0.00251
O18 0.00111 0.00030 0.00186
O19 0.00199 0.00062 -0.00038
O20 -0.11478 0.57058 -0.11025
O21 0.00265 -0.00307 0.00018
O22 -0.00084 -0.00037 0.00061
O23 0.00156 0.00095 0.00092
O24 0.00293 -0.00305 0.00017
O25 0.00103 -0.00069 0.00324
O26 -0.00080 -0.00028 -0.00203
O27 -0.00153 -0.00073 0.00179
O28 -0.00074 -0.00086 0.00281
O29 -0.00344 -0.00518 0.00683
O30 0.00058 0.00378 0.00675
K1 -0.00403 -0.00232 0.00060
Zn1 0.01231 -0.00845 -0.01713
Zn2 0.00043 -0.00038 -0.00401
Zn3 -0.00207 0.00225 -0.00206
Zn4 0.00135 -0.00106 -0.00068
Zn5 -0.00092 -0.00098 -0.00236
Zn6 -0.00075 0.00317 0.00114
Cs1 -0.00036 0.00700 -0.00196
Cs2 -0.00022 -0.00345 -0.00185
Au1 -0.00008 0.00154 -0.00061
Au2 0.00177 -0.00081 -0.00110
Au3 0.00029 -0.00205 -0.00120

O20 moved by -0.00183 -0.00280 0.01462
H1 0.00096 0.00152 -0.00084
H2 -0.00025 -0.00078 -0.00016
H3 -0.00115 -0.00025 0.00175
H4 0.00011 0.00014 0.00053
H5 0.00081 -0.00054 -0.00025
H6 -0.00049 0.00085 -0.00166
H7 -0.00046 0.00013 0.00135
H8 0.00243 0.00066 -0.00060
H9 0.00045 -0.00031 -0.00277
H10 -0.00016 -0.00037 -0.00119
H11 -0.00088 0.00089 -0.00039
H12 0.00104 0.00080 -0.00026
N1 -0.00237 0.00072 -0.00218
N2 -0.04839 -0.12583 0.19112
N3 0.00392 0.00386 -0.00663
N4 0.00086 0.00087 0.00145
N5 0.00061 0.00471 -0.00363
N6 -0.00220 0.00062 0.00671
O1 0.00260 0.00098 0.00061
O2 0.00060 -0.00127 0.00161
O3 0.00076 -0.00224 0.00380
O4 -0.00021 0.00172 -0.00117
O5 -0.00706 0.00083 0.00440
O6 -0.00049 0.00041 0.00208
O7 -0.00001 -0.00046 0.00244
O8 0.00276 0.00160 0.00445
O9 0.00147 -0.00216 -0.00243
O10 -0.00148 -0.00267 -0.00098
O11 0.00025 -0.00054 0.00153
O12 0.01018 0.01451 -0.04670
O13 -0.00286 -0.00318 -0.00158
O14 -0.00011 0.00225 -0.00582
O15 -0.00041 -0.00315 0.00155
O16 -0.02888 -0.13385 0.06525
O17 -0.00725 -0.00438 0.00314
O18 0.00087 0.00058 0.00218
O19 0.00191 0.00068 0.00078
O20 0.11503 0.25401 -0.30408
O21 0.00240 -0.00161 -0.00012
O22 -0.00168 -0.00061 0.00129
O23 0.00198 0.00006 0.00179
O24 0.00245 -0.00297 -0.00139
O25 0.00064 -0.00201 0.00456
O26 -0.00093 0.00032 -0.00089
O27 -0.00169 -0.00118 0.00276
O28 -0.00139 0.00020 0.00422
O29 -0.00304 -0.00113 0.00339
O30 0.00573 0.00389 0.02138
K1 -0.00020 -0.00144 0.00220
Zn1 -0.04267 -0.01330 0.05516
Zn2 0.00049 0.00078 -0.00416
Zn3 -0.00316 0.00346 -0.00046
Zn4 0.00200 -0.00090 -0.00294
Zn5 0.00012 -0.00062 -0.00537
Zn6 -0.00102 0.00226 -0.00085
Cs1 -0.00122 0.00528 -0.00064
Cs2 -0.00190 0.00071 0.00975
Au1 0.00002 0.00119 -0.00074
Au2 0.00185 -0.00086 -0.00155
Au3 -0.00135 -0.00287 -0.00084

O20 moved by 0.00183 0.00280 -0.01462
H1 0.00093 -0.00020 0.00190
H2 0.00043 -0.00029 0.00124
H3 -0.00145 -0.00080 -0.00139
H4 0.00055 -0.00106 -0.00058
H5 0.00043 -0.00025 0.00084
H6 -0.00032 0.00046 0.00100
H7 -0.00144 -0.00106 -0.00049
H8 0.00003 0.00047 0.00154
H9 0.00039 -0.00049 0.00090
H10 0.00031 -0.00014 0.00037
H11 -0.00052 0.00079 -0.00052
H12 0.00281 -0.00163 -0.00048
N1 0.00135 0.00124 -0.00016
N2 0.04423 0.11078 -0.18480
N3 0.00117 0.00411 0.00086
N4 -0.00111 -0.00016 0.00179
N5 -0.00162 -0.00415 -0.00105
N6 0.00282 0.00038 -0.01450
O1 0.00201 -0.00029 0.00231
O2 0.00193 -0.00228 -0.00292
O3 0.00121 -0.00132 -0.00077
O4 -0.00140 0.00341 -0.00075
O5 0.00821 -0.00120 -0.00504
O6 -0.00091 0.00087 -0.00039
O7 0.00043 0.00069 0.00069
O8 0.00250 0.00038 0.00094
O9 -0.00227 -0.00027 0.00088
O10 -0.00039 0.00357 0.00224
O11 -0.00080 -0.00006 -0.00053
O12 -0.01399 -0.00946 0.04937
O13 0.00017 0.00182 -0.00077
O14 -0.00027 -0.00175 0.00261
O15 -0.00103 -0.00180 0.00021
O16 0.03496 0.13148 -0.07185
O17 -0.00627 -0.00382 -0.00015
O18 0.00145 0.00028 0.00074
O19 0.00349 0.00107 -0.00431
O20 -0.11704 -0.24279 0.30294
O21 0.00368 0.00097 0.00105
O22 -0.00058 0.00008 -0.00068
O23 -0.00113 -0.00001 -0.00206
O24 -0.00444 0.00325 0.00794
O25 0.00038 0.00119 -0.00069
O26 -0.00052 -0.00095 -0.00341
O27 -0.00011 -0.00097 -0.00198
O28 -0.00044 0.00059 -0.00053
O29 0.00124 0.00323 -0.00548
O30 -0.00651 -0.00504 -0.02434
K1 0.00086 -0.00006 -0.00085
Zn1 0.04472 0.01491 -0.05769
Zn2 -0.00146 -0.00051 0.00270
Zn3 0.00278 -0.00309 0.00274
Zn4 0.00045 0.00020 0.00265
Zn5 -0.00277 -0.00017 0.00699
Zn6 -0.00061 0.00185 0.00399
Cs1 -0.00211 -0.00351 0.00058
Cs2 0.00197 -0.00146 -0.00948
Au1 -0.00039 0.00109 -0.00044
Au2 0.00182 -0.00142 -0.00031
Au3 0.00212 0.00328 -0.00265

O21 moved by 0.01500 0.00000 0.00002
H1 0.00036 0.00038 0.00169
H2 0.00009 -0.00059 0.00038
H3 -0.00351 -0.00148 0.01770
H4 -0.00287 -0.00113 -0.00211
H5 0.00095 -0.00039 0.00067
H6 -0.00038 0.00065 0.00012
H7 -0.00347 0.00238 0.00343
H8 0.00046 0.00046 0.00064
H9 0.00038 -0.00033 -0.00036
H10 -0.00016 -0.00016 -0.00023
H11 0.00035 0.00046 -0.00015
H12 0.00206 -0.00127 -0.00572
N1 -0.00178 0.00584 -0.00225
N2 -0.00493 -0.00300 0.00458
N3 0.00388 0.00560 -0.00132
N4 -0.00117 0.00129 0.00146
N5 0.60954 -0.05405 -0.06438
N6 -0.00359 -0.00887 -0.00353
O1 0.00552 0.00130 -0.00953
O2 0.00173 -0.00185 -0.00084
O3 0.00026 -0.00174 0.00003
O4 0.00154 0.00308 0.00344
O5 0.00121 -0.00282 -0.00305
O6 0.00033 0.00016 0.00045
O7 0.00027 -0.00018 0.00122
O8 0.00131 0.00018 0.00144
O9 0.00749 0.00409 0.00113
O10 0.09839 -0.09227 0.00243
O11 0.00114 -0.00385 -0.00022
O12 -0.00040 0.00179 0.00105
O13 0.12601 0.06698 -0.04250
O14 0.00306 0.00312 -0.00424
O15 -0.00126 -0.00464 0.00204
O16 0.00598 0.00299 -0.00481
O17 -0.00804 -0.00470 0.00133
O18 0.00173 -0.00027 0.00177
O19 0.00279 0.00061 -0.00304
O20 -0.00018 -0.00040 -0.00171
O21 -0.83675 0.07519 0.09614
O22 -0.00038 -0.00049 0.00045
O23 0.00116 -0.00088 -0.00097
O24 -0.00079 0.00258 0.00527
O25 0.00067 -0.00007 0.00185
O26 -0.00122 -0.00056 -0.00296
O27 -0.00137 -0.00091 -0.00038
O28 -0.00018 0.00054 0.00064
O29 -0.00430 0.00345 0.00318
O30 0.00020 0.00128 -0.00135
K1 0.00334 0.00489 -0.00070
Zn1 0.00343 -0.00100 0.00292
Zn2 0.00066 0.00024 -0.00088
Zn3 -0.00087 -0.00170 -0.00010
Zn4 0.00095 -0.00001 0.00151
Zn5 -0.00133 -0.00083 0.00170
Zn6 -0.00043 0.00207 0.00333
Cs1 -0.00685 0.00016 -0.00390
Cs2 0.00094 -0.00260 0.00076
Au1 -0.00228 0.00340 0.00028
Au2 0.00134 0.00021 -0.00203
Au3 -0.00112 -0.00236 -0.00171

O21 moved by -0.01500 0.00000 -0.00002
H1 0.00152 0.00095 -0.00062
H2 0.00009 -0.00048 0.00069
H3 0.00088 0.00043 -0.01694
H4 0.00349 0.00024 0.00206
H5 0.00029 -0.00040 -0.00008
H6 -0.00044 0.00066 -0.00077
H7 0.00154 -0.00325 -0.00250
H8 0.00200 0.00066 0.00031
H9 0.00046 -0.00047 -0.00150
H10 0.00031 -0.00035 -0.00059
H11 -0.00174 0.00121 -0.00075
H12 0.00174 0.00046 0.00487
N1 0.00079 -0.00381 -0.00012
N2 0.00021 -0.00147 -0.00142
N3 0.00125 0.00242 -0.00438
N4 0.00090 -0.00057 0.00178
N5 -0.53319 0.04460 0.04973
N6 0.00409 0.00973 -0.00410
O1 -0.00084 -0.00057 0.01219
O2 0.00080 -0.00168 -0.00047
O3 0.00170 -0.00183 0.00298
O4 -0.00313 0.00203 -0.00535
O5 -0.00017 0.00239 0.00247
O6 -0.00171 0.00110 0.00123
O7 0.00015 0.00041 0.00191
O8 0.00391 0.00176 0.00391
O9 -0.00836 -0.00651 -0.00272
O10 -0.09707 0.09012 -0.00134
O11 -0.00168 0.00324 0.00124
O12 -0.00293 0.00174 0.00190
O13 -0.12360 -0.06587 0.03841
O14 -0.00341 -0.00256 0.00096
O15 -0.00019 -0.00033 -0.00026
O16 0.00175 -0.00023 -0.00344
O17 -0.00552 -0.00353 0.00166
O18 0.00059 0.00112 0.00115
O19 0.00262 0.00114 -0.00053
O20 0.00117 -0.00071 -0.00029
O21 0.75743 -0.06530 -0.08355
O22 -0.00186 -0.00004 0.00016
O23 -0.00031 0.00092 0.00068
O24 -0.00112 -0.00230 0.00124
O25 0.00035 -0.00078 0.00204
O26 -0.00023 -0.00008 -0.00136
O27 -0.00044 -0.00123 0.00115
O28 -0.00164 0.00023 0.00305
O29 0.00239 -0.00128 -0.00507
O30 -0.00083 -0.00231 -0.00104
K1 -0.00276 -0.00627 0.00203
Zn1 -0.00590 0.00095 -0.00022
Zn2 -0.00160 0.00003 -0.00060
Zn3 0.00044 0.00209 0.00236
Zn4 0.00149 -0.00068 -0.00176
Zn5 -0.00128 0.00004 -0.00008
Zn6 -0.00121 0.00203 -0.00016
Cs1 0.00351 0.00160 0.00375
Cs2 -0.00085 0.00147 -0.00083
Au1 0.00189 -0.00109 -0.00145
Au2 0.00232 -0.00248 0.00017
Au3 0.00185 0.00268 -0.00178

O21 moved by -0.00568 0.01388 0.00000
H1 0.00130 0.00100 -0.00019
H2 0.00011 -0.00039 0.00072
H3 -0.00063 -0.00010 -0.00026
H4 0.00171 0.00009 0.00074
H5 0.00048 -0.00040 0.00029
H6 -0.00042 0.00057 -0.00035
H7 0.00096 -0.00308 -0.00244
H8 0.00148 0.00060 0.00050
H9 0.00046 -0.00044 -0.00114
H10 0.00013 -0.00034 -0.00035
H11 -0.00112 0.00082 -0.00019
H12 0.00165 0.00081 0.00166
N1 0.00079 -0.00320 -0.00084
N2 -0.00058 -0.00592 0.00154
N3 0.00149 0.00273 -0.00400
N4 0.00010 -0.00069 0.00184
N5 -0.24998 0.19727 0.01130
N6 0.00197 0.00432 -0.00523
O1 0.00180 0.00028 0.00174
O2 0.00112 -0.00175 -0.00076
O3 0.00115 -0.00194 0.00163
O4 -0.00173 0.00191 -0.00276
O5 -0.00053 0.00255 0.00178
O6 -0.00098 0.00066 0.00092
O7 0.00032 0.00064 0.00163
O8 0.00363 0.00134 0.00370
O9 -0.00242 -0.00318 -0.00125
O10 -0.14859 0.05529 0.00337
O11 -0.00173 0.00259 0.00126
O12 -0.00333 0.00320 0.00184
O13 0.03811 -0.04184 -0.00539
O14 -0.00219 -0.00047 -0.00003
O15 -0.00086 -0.00046 0.00030
O16 0.00347 0.00172 -0.00429
O17 -0.00585 -0.00365 0.00166
O18 0.00089 0.00082 0.00109
O19 0.00261 0.00117 -0.00096
O20 0.00101 0.00221 -0.00137
O21 0.35905 -0.22195 -0.00756
O22 -0.00113 -0.00003 0.00007
O23 -0.00041 0.00099 0.00048
O24 -0.00099 -0.00087 0.00283
O25 0.00058 -0.00044 0.00192
O26 -0.00066 0.00009 -0.00213
O27 -0.00079 -0.00108 0.00076
O28 -0.00127 0.00003 0.00221
O29 0.00012 -0.00066 -0.00098
O30 -0.00009 -0.00067 -0.00088
K1 0.00135 0.00288 0.00100
Zn1 -0.00378 -0.00152 -0.00204
Zn2 -0.00073 0.00015 -0.00083
Zn3 -0.00011 0.00098 0.00145
Zn4 0.00172 -0.00081 -0.00125
Zn5 -0.00145 -0.00043 0.00040
Zn6 -0.00083 0.00239 0.00124
Cs1 0.00060 0.00282 0.00130
Cs2 0.00019 0.00371 -0.00302
Au1 0.00013 0.00101 -0.00063
Au2 0.00208 -0.00169 -0.00039
Au3 0.00052 0.00033 -0.00170

O21 moved by 0.00568 -0.01388 0.00000
H1 0.00059 0.00035 0.00122
H2 0.00007 -0.00068 0.00036
H3 -0.00192 -0.00095 0.00035
H4 -0.00104 -0.00097 -0.00075
H5 0.00076 -0.00040 0.00029
H6 -0.00039 0.00074 -0.00032
H7 -0.00284 0.00218 0.00335
H8 0.00099 0.00053 0.00044
H9 0.00038 -0.00036 -0.00073
H10 0.00001 -0.00017 -0.00047
H11 -0.00030 0.00087 -0.00072
H12 0.00219 -0.00159 -0.00242
N1 -0.00173 0.00514 -0.00156
N2 -0.00406 0.00147 0.00155
N3 0.00359 0.00523 -0.00179
N4 -0.00036 0.00139 0.00141
N5 0.26460 -0.19654 -0.01765
N6 -0.00145 -0.00335 -0.00236
O1 0.00276 0.00042 0.00136
O2 0.00140 -0.00179 -0.00054
O3 0.00083 -0.00163 0.00141
O4 0.00011 0.00319 0.00078
O5 0.00155 -0.00294 -0.00236
O6 -0.00042 0.00062 0.00078
O7 0.00010 -0.00040 0.00150
O8 0.00164 0.00064 0.00171
O9 0.00164 0.00072 -0.00034
O10 0.15295 -0.05612 -0.00217
O11 0.00115 -0.00315 -0.00021
O12 -0.00004 0.00035 0.00111
O13 -0.04245 0.04005 0.00344
O14 0.00184 0.00101 -0.00326
O15 -0.00061 -0.00448 0.00148
O16 0.00420 0.00100 -0.00395
O17 -0.00768 -0.00455 0.00134
O18 0.00142 0.00004 0.00183
O19 0.00279 0.00059 -0.00255
O20 0.00000 -0.00333 -0.00061
O21 -0.37320 0.22255 0.00975
O22 -0.00112 -0.00050 0.00053
O23 0.00122 -0.00093 -0.00073
O24 -0.00093 0.00110 0.00363
O25 0.00044 -0.00041 0.00197
O26 -0.00077 -0.00073 -0.00217
O27 -0.00101 -0.00106 0.00003
O28 -0.00056 0.00073 0.00150
O29 -0.00198 0.00277 -0.00101
O30 -0.00056 -0.00042 -0.00151
K1 -0.00074 -0.00363 0.00035
Zn1 0.00129 0.00149 0.00471
Zn2 -0.00024 0.00011 -0.00065
Zn3 -0.00032 -0.00055 0.00083
Zn4 0.00071 0.00011 0.00099
Zn5 -0.00116 -0.00035 0.00118
Zn6 -0.00081 0.00173 0.00189
Cs1 -0.00386 -0.00110 -0.00135
Cs2 -0.00013 -0.00474 0.00293
Au1 -0.00047 0.00122 -0.00057
Au2 0.00160 -0.00061 -0.00146
Au3 0.00025 0.00008 -0.00179

O21 moved by -0.00183 -0.00280 0.01462
H1 0.00140 0.00082 -0.00026
H2 -0.00008 -0.00064 0.00042
H3 0.00030 -0.00062 -0.00444
H4 -0.00018 -0.00063 0.00025
H5 0.00050 -0.00040 -0.00005
H6 -0.00039 0.00069 -0.00084
H7 -0.00111 -0.00009 0.00097
H8 0.00200 0.00064 0.00010
H9 0.00041 -0.00032 -0.00156
H10 0.00023 -0.00018 -0.00077
H11 -0.00068 0.00116 -0.00095
H12 0.00085 -0.00074 -0.00202
N1 0.00008 -0.00074 -0.00072
N2 -0.00199 -0.00122 0.00137
N3 0.00119 0.00222 -0.00502
N4 0.00031 0.00022 0.00171
N5 -0.11150 -0.03841 0.14682
N6 0.00027 0.00039 -0.00302
O1 0.00130 0.00008 0.00401
O2 0.00110 -0.00208 0.00012
O3 0.00117 -0.00199 0.00301
O4 0.00012 0.00286 0.00021
O5 0.00029 -0.00039 -0.00071
O6 -0.00075 0.00090 0.00137
O7 0.00013 0.00004 0.00192
O8 0.00395 0.00198 0.00426
O9 -0.00046 -0.00090 -0.00117
O10 0.01714 0.00551 -0.04335
O11 -0.00093 0.00111 0.00060
O12 -0.00165 0.00151 0.00129
O13 -0.07794 -0.01907 -0.02470
O14 -0.00029 0.00046 -0.00214
O15 -0.00035 -0.00201 0.00040
O16 0.00319 0.00060 -0.00479
O17 -0.00542 -0.00335 0.00204
O18 0.00094 0.00078 0.00152
O19 0.00250 0.00113 -0.00015
O20 0.00067 -0.00081 -0.00128
O21 0.17537 0.05714 -0.08839
O22 -0.00161 -0.00024 0.00044
O23 0.00006 0.00030 0.00069
O24 -0.00078 -0.00019 0.00275
O25 0.00050 -0.00035 0.00292
O26 -0.00078 -0.00053 -0.00125
O27 -0.00098 -0.00091 0.00124
O28 -0.00159 0.00038 0.00299
O29 -0.00172 0.00257 0.00228
O30 -0.00029 -0.00059 -0.00075
K1 -0.00147 -0.00296 0.00296
Zn1 -0.00111 -0.00154 0.00140
Zn2 -0.00034 0.00026 -0.00279
Zn3 -0.00052 -0.00021 0.00047
Zn4 0.00110 -0.00027 -0.00050
Zn5 -0.00147 -0.00034 -0.00038
Zn6 -0.00073 0.00207 -0.00019
Cs1 -0.00097 0.00032 0.00106
Cs2 -0.00168 -0.00406 0.00516
Au1 0.00028 0.00050 -0.00115
Au2 0.00168 -0.00062 -0.00163
Au3 0.00063 0.00075 -0.00177

O21 moved by 0.00183 0.00280 -0.01462
H1 0.00050 0.00052 0.00130
H2 0.00026 -0.00043 0.00066
H3 -0.00290 -0.00042 0.00464
H4 0.00084 -0.00025 -0.00028
H5 0.00074 -0.00039 0.00062
H6 -0.00042 0.00062 0.00017
H7 -0.00075 -0.00088 -0.00015
H8 0.00047 0.00048 0.00084
H9 0.00043 -0.00048 -0.00031
H10 -0.00007 -0.00032 -0.00006
H11 -0.00074 0.00052 0.00004
H12 0.00304 -0.00007 0.00130
N1 -0.00105 0.00265 -0.00163
N2 -0.00270 -0.00321 0.00176
N3 0.00386 0.00571 -0.00079
N4 -0.00055 0.00049 0.00153
N5 0.10903 0.03919 -0.14962
N6 0.00034 0.00065 -0.00463
O1 0.00329 0.00061 -0.00098
O2 0.00142 -0.00146 -0.00141
O3 0.00082 -0.00158 0.00005
O4 -0.00175 0.00225 -0.00217
O5 0.00075 0.00005 0.00023
O6 -0.00066 0.00039 0.00033
O7 0.00028 0.00018 0.00122
O8 0.00135 0.00002 0.00120
O9 -0.00036 -0.00158 -0.00041
O10 -0.02010 -0.00419 0.04443
O11 0.00035 -0.00166 0.00043
O12 -0.00169 0.00202 0.00166
O13 0.07597 0.01785 0.02366
O14 -0.00014 0.00006 -0.00111
O15 -0.00109 -0.00292 0.00136
O16 0.00449 0.00212 -0.00347
O17 -0.00807 -0.00483 0.00097
O18 0.00137 0.00009 0.00139
O19 0.00290 0.00064 -0.00332
O20 0.00036 -0.00031 -0.00071
O21 -0.16739 -0.05825 0.08603
O22 -0.00066 -0.00029 0.00017
O23 0.00078 -0.00024 -0.00096
O24 -0.00115 0.00042 0.00374
O25 0.00051 -0.00050 0.00098
O26 -0.00067 -0.00009 -0.00304
O27 -0.00081 -0.00124 -0.00044
O28 -0.00025 0.00040 0.00072
O29 -0.00009 -0.00053 -0.00442
O30 -0.00036 -0.00050 -0.00163
K1 0.00205 0.00136 -0.00157
Zn1 -0.00149 0.00154 0.00124
Zn2 -0.00063 0.00001 0.00132
Zn3 0.00011 0.00064 0.00179
Zn4 0.00135 -0.00044 0.00018
Zn5 -0.00115 -0.00044 0.00195
Zn6 -0.00089 0.00205 0.00329
Cs1 -0.00230 0.00147 -0.00109
Cs2 0.00164 0.00277 -0.00504
Au1 -0.00063 0.00175 -0.00005
Au2 0.00199 -0.00167 -0.00022
Au3 0.00013 -0.00036 -0.00173

O22 moved by 0.01500 0.00000 0.00002
H1 0.00043 -0.00157 0.00234
H2 0.00939 0.00599 0.00446
H3 -0.00162 -0.00074 0.00097
H4 0.00065 -0.00044 0.00029
H5 -0.01194 -0.00188 0.00578
H6 0.00169 -0.00421 0.01380
H7 -0.00087 -0.00059 0.00080
H8 0.00202 -0.00275 -0.00144
H9 -0.00126 -0.00159 -0.00056
H10 -0.00657 0.01054 -0.01294
H11 -0.00074 0.00103 -0.00019
H12 0.00176 -0.00048 -0.00055
N1 -0.00124 -0.00195 -0.00280
N2 -0.00358 -0.00166 0.00241
N3 0.00860 0.00818 -0.00407
N4 0.47684 0.05999 -0.07672
N5 -0.00177 0.00035 -0.00238
N6 -0.00116 0.00027 0.00034
O1 0.00250 -0.00068 0.00064
O2 -0.00452 -0.00230 -0.00266
O3 0.01152 -0.00127 -0.00246
O4 -0.00155 0.00254 -0.00058
O5 0.00116 0.00010 -0.00107
O6 -0.00194 0.00224 -0.00907
O7 0.06120 0.09774 -0.03524
O8 0.00129 -0.00148 0.00151
O9 -0.00042 -0.00099 -0.00168
O10 -0.00054 0.00020 0.00057
O11 -0.00006 0.00104 0.00006
O12 -0.00084 0.00130 0.00105
O13 -0.00106 -0.00042 -0.00175
O14 0.00046 0.00115 -0.00430
O15 0.00092 -0.00101 0.00158
O16 0.00447 0.00138 -0.00466
O17 -0.00972 -0.00640 0.00135
O18 0.14760 -0.05408 -0.03351
O19 0.00114 0.00062 -0.00011
O20 0.00079 -0.00077 -0.00155
O21 0.00378 -0.00004 0.00012
O22 -0.68826 -0.10484 0.14211
O23 0.00150 0.00084 0.00157
O24 -0.00083 -0.00044 0.00005
O25 0.00775 -0.01031 0.01518
O26 -0.00019 -0.00021 -0.00248
O27 0.00245 -0.00066 0.00014
O28 0.00246 0.00552 0.00295
O29 0.00021 0.00135 -0.00051
O30 -0.00060 -0.00238 0.00025
K1 0.00071 -0.00064 0.00035
Zn1 -0.00220 -0.00013 0.00154
Zn2 -0.00689 -0.00256 -0.00035
Zn3 0.00483 0.00152 -0.00042
Zn4 -0.00080 -0.00231 0.00139
Zn5 -0.00294 0.00370 0.00128
Zn6 -0.00552 0.00347 0.00085
Cs1 0.00131 -0.00138 0.00043
Cs2 -0.00238 -0.00004 -0.00052
Au1 -0.00092 0.00290 0.00054
Au2 0.00232 -0.00197 -0.00030
Au3 0.00110 0.00121 -0.00182

O22 moved by -0.01500 0.00000 -0.00002
H1 0.00147 0.00293 -0.00128
H2 -0.00946 -0.00711 -0.00339
H3 -0.00097 -0.00031 -0.00064
H4 -0.00001 -0.00045 -0.00034
H5 0.01348 0.00117 -0.00531
H6 -0.00253 0.00557 -0.01465
H7 -0.00102 -0.00034 0.00004
H8 0.00049 0.00391 0.00240
H9 0.00212 0.00081 -0.00131
H10 0.00682 -0.01095 0.01198
H11 -0.00066 0.00065 -0.00072
H12 0.00210 -0.00033 -0.00021
N1 0.00026 0.00393 0.00047
N2 -0.00109 -0.00275 0.00068
N3 -0.00361 -0.00030 -0.00167
N4 -0.54343 -0.07503 0.09651
N5 0.00077 0.00029 -0.00230
N6 0.00177 0.00071 -0.00807
O1 0.00211 0.00139 0.00231
O2 0.00716 -0.00127 0.00133
O3 -0.00979 -0.00231 0.00559
O4 -0.00006 0.00258 -0.00134
O5 -0.00013 -0.00047 0.00056
O6 0.00054 -0.00100 0.01094
O7 -0.06196 -0.09992 0.03944
O8 0.00399 0.00350 0.00389
O9 -0.00037 -0.00145 0.00012
O10 -0.00135 0.00065 0.00066
O11 -0.00050 -0.00164 0.00096
O12 -0.00251 0.00222 0.00191
O13 -0.00163 -0.00097 -0.00056
O14 -0.00087 -0.00062 0.00108
O15 -0.00236 -0.00395 0.00018
O16 0.00321 0.00133 -0.00357
O17 -0.00375 -0.00177 0.00164
O18 -0.15178 0.05691 0.03830
O19 0.00428 0.00115 -0.00345
O20 0.00022 -0.00038 -0.00042
O21 0.00230 -0.00064 0.00079
O22 0.75964 0.12040 -0.16082
O23 -0.00066 -0.00080 -0.00187
O24 -0.00110 0.00071 0.00653
O25 -0.00669 0.00930 -0.01104
O26 -0.00127 -0.00042 -0.00181
O27 -0.00427 -0.00151 0.00064
O28 -0.00431 -0.00472 0.00073
O29 -0.00209 0.00075 -0.00148
O30 -0.00003 0.00130 -0.00263
K1 -0.00012 -0.00089 0.00099
Zn1 -0.00034 0.00013 0.00111
Zn2 0.00595 0.00287 -0.00116
Zn3 -0.00527 -0.00112 0.00266
Zn4 0.00327 0.00163 -0.00171
Zn5 0.00031 -0.00446 0.00031
Zn6 0.00395 0.00059 0.00228
Cs1 -0.00463 0.00323 -0.00056
Cs2 0.00276 -0.00095 0.00024
Au1 0.00057 -0.00065 -0.00176
Au2 0.00136 -0.00033 -0.00156
Au3 -0.00035 -0.00084 -0.00167

O22 moved by -0.00568 0.01388 0.00000
H1 0.00073 0.00015 0.00067
H2 -0.00160 -0.00471 -0.00266
H3 -0.00124 -0.00049 0.00025
H4 0.00028 -0.00054 -0.00002
H5 0.00874 0.00177 -0.00378
H6 0.00030 0.00000 0.00349
H7 -0.00097 -0.00036 0.00042
H8 -0.00038 0.00035 0.00070
H9 -0.00021 -0.00065 -0.00090
H10 0.00570 -0.00029 0.00473
H11 -0.00066 0.00084 -0.00050
H12 0.00188 -0.00027 -0.00024
N1 -0.00019 0.00118 -0.00248
N2 -0.00225 -0.00252 0.00152
N3 0.00019 0.00054 -0.00389
N4 -0.12791 0.16140 0.00946
N5 0.00036 0.00011 -0.00234
N6 0.00089 0.00146 -0.00407
O1 0.00240 0.00041 0.00154
O2 0.00219 0.00195 0.00306
O3 -0.00565 -0.00280 0.00495
O4 -0.00057 0.00196 -0.00109
O5 0.00047 -0.00023 -0.00031
O6 -0.00040 0.00049 -0.00162
O7 0.08828 0.00856 -0.02052
O8 0.00330 0.00258 0.00383
O9 -0.00044 -0.00192 -0.00091
O10 -0.00132 0.00055 0.00029
O11 0.00002 -0.00017 0.00072
O12 -0.00177 0.00198 0.00157
O13 -0.00177 -0.00071 -0.00133
O14 -0.00031 -0.00026 -0.00124
O15 -0.00098 -0.00285 0.00091
O16 0.00387 0.00173 -0.00408
O17 -0.00576 -0.00204 0.00156
O18 -0.13089 -0.00708 0.03161
O19 0.00295 0.00181 -0.00187
O20 0.00047 -0.00036 -0.00108
O21 0.00255 -0.00030 0.00061
O22 0.16985 -0.16551 -0.01386
O23 0.00033 0.00015 0.00072
O24 -0.00112 -0.00001 0.00329
O25 -0.00559 0.00314 -0.00609
O26 -0.00088 0.00023 -0.00188
O27 -0.00105 -0.00058 0.00015
O28 -0.00023 0.00050 0.00149
O29 -0.00134 0.00077 -0.00173
O30 -0.00040 0.00093 -0.00199
K1 0.00018 -0.00097 0.00033
Zn1 -0.00109 -0.00006 0.00167
Zn2 0.00237 0.00271 -0.00092
Zn3 -0.00112 -0.00011 0.00360
Zn4 0.00107 -0.00096 0.00039
Zn5 -0.00016 -0.00469 0.00062
Zn6 0.00039 0.00027 0.00119
Cs1 -0.00320 0.00162 0.00013
Cs2 0.00078 -0.00018 0.00028
Au1 -0.00053 0.00186 -0.00045
Au2 0.00132 -0.00013 -0.00216
Au3 0.00007 -0.00027 -0.00175

O22 moved by 0.00568 -0.01388 0.00000
H1 0.00115 0.00118 0.00039
H2 0.00183 0.00374 0.00379
H3 -0.00136 -0.00056 0.00011
H4 0.00036 -0.00034 -0.00002
H5 -0.00746 -0.00256 0.00434
H6 -0.00110 0.00124 -0.00392
H7 -0.00092 -0.00058 0.00044
H8 0.00286 0.00078 0.00025
H9 0.00103 -0.00015 -0.00097
H10 -0.00567 -0.00017 -0.00562
H11 -0.00074 0.00084 -0.00040
H12 0.00198 -0.00054 -0.00052
N1 -0.00080 0.00078 0.00008
N2 -0.00245 -0.00189 0.00160
N3 0.00495 0.00745 -0.00191
N4 0.12912 -0.16099 -0.00649
N5 -0.00137 0.00053 -0.00234
N6 -0.00033 -0.00049 -0.00353
O1 0.00222 0.00028 0.00139
O2 0.00028 -0.00547 -0.00436
O3 0.00758 -0.00075 -0.00188
O4 -0.00104 0.00315 -0.00084
O5 0.00058 -0.00014 -0.00023
O6 -0.00099 0.00080 0.00317
O7 -0.08833 -0.00765 0.02358
O8 0.00196 -0.00061 0.00156
O9 -0.00035 -0.00052 -0.00067
O10 -0.00057 0.00030 0.00093
O11 -0.00057 -0.00043 0.00031
O12 -0.00156 0.00154 0.00137
O13 -0.00093 -0.00068 -0.00100
O14 -0.00007 0.00082 -0.00206
O15 -0.00045 -0.00211 0.00088
O16 0.00383 0.00099 -0.00416
O17 -0.00779 -0.00619 0.00144
O18 0.12974 0.00726 -0.02793
O19 0.00243 -0.00004 -0.00163
O20 0.00055 -0.00078 -0.00092
O21 0.00353 -0.00037 0.00030
O22 -0.16960 0.16524 0.01376
O23 0.00053 -0.00010 -0.00098
O24 -0.00080 0.00026 0.00318
O25 0.00678 -0.00414 0.01026
O26 -0.00057 -0.00085 -0.00243
O27 -0.00070 -0.00158 0.00063
O28 -0.00162 0.00029 0.00220
O29 -0.00052 0.00134 -0.00028
O30 -0.00025 -0.00202 -0.00039
K1 0.00042 -0.00054 0.00100
Zn1 -0.00146 0.00006 0.00100
Zn2 -0.00340 -0.00244 -0.00056
Zn3 0.00078 0.00053 -0.00135
Zn4 0.00134 0.00023 -0.00065
Zn5 -0.00247 0.00395 0.00098
Zn6 -0.00204 0.00380 0.00194
Cs1 -0.00011 0.00020 -0.00030
Cs2 -0.00071 -0.00082 -0.00042
Au1 0.00015 0.00045 -0.00073
Au2 0.00236 -0.00217 0.00032
Au3 0.00069 0.00065 -0.00174

O22 moved by -0.00183 -0.00280 0.01462
H1 0.00142 0.00172 0.00046
H2 -0.00167 -0.00276 0.00037
H3 -0.00114 -0.00043 -0.00082
H4 0.00064 -0.00011 -0.00095
H5 0.00212 -0.00070 -0.00151
H6 0.00047 0.00211 -0.00624
H7 -0.00112 -0.00047 0.00006
H8 0.00053 0.00118 0.00181
H9 0.00123 0.00008 -0.00086
H10 -0.00422 -0.00090 0.00198
H11 -0.00069 0.00077 -0.00062
H12 0.00190 -0.00049 -0.00063
N1 -0.00093 0.00270 0.00053
N2 -0.00070 -0.00195 -0.00013
N3 0.00070 0.00362 -0.00085
N4 -0.16425 -0.07327 0.16626
N5 -0.00065 0.00057 -0.00231
N6 0.00215 0.00124 -0.00888
O1 0.00205 0.00043 0.00216
O2 0.00229 0.00056 -0.00025
O3 -0.00004 -0.00123 0.00170
O4 -0.00095 0.00234 0.00031
O5 0.00056 -0.00026 0.00067
O6 -0.00113 0.00052 0.00420
O7 -0.06470 -0.04887 -0.01745
O8 0.00281 0.00119 0.00208
O9 -0.00086 -0.00159 0.00057
O10 -0.00076 0.00042 0.00106
O11 -0.00026 -0.00091 0.00031
O12 -0.00250 0.00211 0.00226
O13 -0.00111 -0.00086 -0.00028
O14 -0.00137 -0.00098 0.00171
O15 -0.00168 -0.00322 0.00011
O16 0.00276 0.00053 -0.00306
O17 -0.00619 -0.00393 0.00048
O18 -0.02855 0.02282 -0.03376
O19 0.00345 0.00055 -0.00307
O20 0.00018 -0.00100 0.00000
O21 0.00312 -0.00059 0.00061
O22 0.25848 0.10210 -0.11461
O23 0.00020 -0.00043 -0.00215
O24 -0.00159 0.00076 0.00700
O25 0.00583 -0.00384 0.00574
O26 -0.00072 -0.00039 -0.00203
O27 -0.00079 -0.00142 0.00081
O28 -0.00190 -0.00122 0.00041
O29 -0.00081 0.00102 0.00018
O30 -0.00044 -0.00101 0.00015
K1 -0.00022 -0.00104 0.00043
Zn1 -0.00121 0.00023 -0.00020
Zn2 -0.00138 -0.00070 -0.00154
Zn3 0.00028 0.00065 -0.00167
Zn4 0.00139 0.00027 -0.00155
Zn5 -0.00128 0.00081 0.00098
Zn6 0.00025 0.00198 0.00220
Cs1 -0.00223 0.00198 0.00062
Cs2 0.00097 -0.00094 0.00113
Au1 0.00028 0.00049 -0.00135
Au2 0.00147 -0.00071 -0.00083
Au3 0.00047 0.00041 -0.00173

O22 moved by 0.00183 0.00280 -0.01462
H1 0.00047 -0.00038 0.00059
H2 0.00192 0.00174 0.00075
H3 -0.00146 -0.00063 0.00119
H4 0.00001 -0.00078 0.00092
H5 -0.00100 -0.00011 0.00214
H6 -0.00125 -0.00084 0.00565
H7 -0.00077 -0.00047 0.00081
H8 0.00195 -0.00006 -0.00089
H9 -0.00040 -0.00089 -0.00102
H10 0.00438 0.00029 -0.00264
H11 -0.00072 0.00091 -0.00028
H12 0.00197 -0.00032 -0.00012
N1 -0.00002 -0.00075 -0.00295
N2 -0.00400 -0.00248 0.00327
N3 0.00440 0.00435 -0.00497
N4 0.15783 0.07261 -0.16440
N5 -0.00034 0.00006 -0.00237
N6 -0.00161 -0.00029 0.00133
O1 0.00258 0.00026 0.00076
O2 0.00019 -0.00410 -0.00107
O3 0.00211 -0.00234 0.00130
O4 -0.00067 0.00278 -0.00225
O5 0.00049 -0.00010 -0.00121
O6 -0.00027 0.00078 -0.00259
O7 0.06427 0.04865 0.01926
O8 0.00246 0.00078 0.00333
O9 0.00009 -0.00084 -0.00217
O10 -0.00114 0.00044 0.00016
O11 -0.00031 0.00033 0.00072
O12 -0.00083 0.00142 0.00068
O13 -0.00160 -0.00053 -0.00206
O14 0.00101 0.00156 -0.00505
O15 0.00022 -0.00175 0.00168
O16 0.00495 0.00221 -0.00520
O17 -0.00735 -0.00427 0.00252
O18 0.03163 -0.02195 0.03586
O19 0.00194 0.00120 -0.00043
O20 0.00084 -0.00013 -0.00200
O21 0.00295 -0.00009 0.00030
O22 -0.25465 -0.10081 0.11865
O23 0.00063 0.00048 0.00192
O24 -0.00032 -0.00051 -0.00056
O25 -0.00467 0.00290 -0.00179
O26 -0.00073 -0.00024 -0.00228
O27 -0.00099 -0.00072 -0.00003
O28 0.00008 0.00201 0.00331
O29 -0.00105 0.00109 -0.00220
O30 -0.00021 -0.00008 -0.00254
K1 0.00082 -0.00047 0.00093
Zn1 -0.00134 -0.00024 0.00289
Zn2 0.00039 0.00093 0.00010
Zn3 -0.00066 -0.00024 0.00395
Zn4 0.00103 -0.00099 0.00129
Zn5 -0.00134 -0.00157 0.00062
Zn6 -0.00192 0.00216 0.00093
Cs1 -0.00110 -0.00013 -0.00079
Cs2 -0.00079 -0.00007 -0.00134
Au1 -0.00066 0.00180 0.00017
Au2 0.00220 -0.00158 -0.00100
Au3 0.00029 -0.00003 -0.00176

O23 moved by 0.01500 0.00000 0.00002
H1 0.00558 0.00962 -0.01089
H2 -0.00026 -0.00100 0.00031
H3 -0.00164 -0.00061 0.00131
H4 0.00031 -0.00044 0.00052
H5 0.00165 0.00011 0.00017
H6 -0.00036 0.00080 -0.00091
H7 -0.00109 -0.00066 0.00100
H8 0.00340 -0.00115 0.00043
H9 0.00606 -0.00346 0.01189
H10 -0.00100 0.00030 -0.00031
H11 -0.00082 0.00098 -0.00010
H12 0.00194 -0.00024 -0.00014
N1 0.31329 -0.03333 -0.20772
N2 0.00614 -0.00210 -0.00477
N3 -0.00329 -0.00031 -0.00569
N4 -0.00191 -0.00152 0.00151
N5 -0.00174 -0.00065 -0.00224
N6 -0.00041 -0.00013 -0.00200
O1 0.00261 0.00035 0.00063
O2 0.00076 -0.00002 -0.00116
O3 0.00074 -0.00430 0.00049
O4 -0.00082 0.00249 -0.00185
O5 0.00037 0.00026 -0.00263
O6 -0.00101 0.00045 0.00073
O7 0.00157 0.00178 0.00193
O8 0.00564 0.00258 0.00559
O9 -0.00013 -0.00075 -0.00104
O10 -0.00072 0.00064 0.00044
O11 0.03655 -0.07038 -0.06880
O12 -0.00713 0.00422 0.00257
O13 -0.00033 0.00004 -0.00190
O14 0.00083 0.00099 -0.00253
O15 0.01073 0.03570 -0.07912
O16 0.00253 0.00070 0.00266
O17 -0.00233 -0.00120 0.00175
O18 0.00165 0.00085 0.00211
O19 0.00439 0.00167 -0.00208
O20 -0.00073 -0.00228 0.00011
O21 0.00378 -0.00092 0.00006
O22 -0.00006 0.00006 0.00029
O23 -0.37106 0.06583 0.35221
O24 -0.00074 0.00000 0.00200
O25 0.00200 -0.00092 0.00029
O26 -0.00073 -0.00024 -0.00259
O27 -0.00347 0.00005 -0.01127
O28 -0.00305 -0.00494 0.00837
O29 -0.00089 0.00100 -0.00230
O30 -0.00008 -0.00025 -0.00246
K1 -0.00294 -0.00059 0.00491
Zn1 -0.00058 -0.00038 0.00335
Zn2 -0.00082 0.00208 0.00249
Zn3 -0.00091 0.00005 0.00265
Zn4 0.00277 -0.00101 0.00227
Zn5 -0.00465 -0.00233 0.00533
Zn6 -0.00231 0.00338 0.00063
Cs1 -0.00143 -0.00132 -0.00198
Cs2 0.00215 0.00078 -0.00212
Au1 -0.00035 0.00131 -0.00046
Au2 0.00206 -0.00150 -0.00022
Au3 0.00026 -0.00016 -0.00175

O23 moved by -0.01500 0.00000 -0.00002
H1 -0.00362 -0.00829 0.01184
H2 0.00044 -0.00006 0.00077
H3 -0.00096 -0.00045 -0.00095
H4 0.00034 -0.00044 -0.00056
H5 -0.00041 -0.00089 0.00042
H6 -0.00045 0.00051 0.00027
H7 -0.00080 -0.00027 -0.00014
H8 -0.00096 0.00225 0.00052
H9 -0.00551 0.00270 -0.01345
H10 0.00115 -0.00081 -0.00052
H11 -0.00058 0.00070 -0.00081
H12 0.00192 -0.00057 -0.00061
N1 -0.29772 0.03231 0.18083
N2 -0.01087 -0.00237 0.00791
N3 0.00837 0.00827 -0.00010
N4 0.00170 0.00233 0.00171
N5 0.00073 0.00129 -0.00245
N6 0.00099 0.00111 -0.00563
O1 0.00201 0.00034 0.00230
O2 0.00177 -0.00353 -0.00014
O3 0.00125 0.00072 0.00254
O4 -0.00079 0.00263 -0.00008
O5 0.00068 -0.00063 0.00209
O6 -0.00039 0.00083 0.00095
O7 -0.00112 -0.00159 0.00119
O8 -0.00038 -0.00060 -0.00019
O9 -0.00066 -0.00170 -0.00055
O10 -0.00117 0.00021 0.00078
O11 -0.03691 0.06797 0.06756
O12 0.00380 -0.00070 0.00036
O13 -0.00237 -0.00142 -0.00043
O14 -0.00122 -0.00045 -0.00075
O15 -0.01280 -0.04019 0.07933
O16 0.00516 0.00204 -0.01099
O17 -0.01118 -0.00699 0.00125
O18 0.00067 -0.00002 0.00081
O19 0.00100 0.00009 -0.00143
O20 0.00175 0.00118 -0.00211
O21 0.00231 0.00024 0.00084
O22 -0.00223 -0.00061 0.00034
O23 0.35605 -0.06146 -0.32411
O24 -0.00119 0.00025 0.00449
O25 -0.00098 0.00008 0.00359
O26 -0.00072 -0.00038 -0.00173
O27 0.00182 -0.00223 0.01187
O28 0.00119 0.00572 -0.00463
O29 -0.00097 0.00111 0.00027
O30 -0.00056 -0.00082 0.00004
K1 0.00351 -0.00093 -0.00356
Zn1 -0.00197 0.00037 -0.00064
Zn2 -0.00015 -0.00180 -0.00395
Zn3 0.00050 0.00036 -0.00037
Zn4 -0.00032 0.00030 -0.00252
Zn5 0.00203 0.00155 -0.00375
Zn6 0.00069 0.00073 0.00252
Cs1 -0.00186 0.00311 0.00190
Cs2 -0.00206 -0.00172 0.00188
Au1 -0.00002 0.00097 -0.00072
Au2 0.00161 -0.00079 -0.00163
Au3 0.00050 0.00053 -0.00174

O23 moved by -0.00568 0.01388 0.00000
H1 0.00019 -0.00819 0.00907
H2 -0.00006 -0.00094 0.00049
H3 -0.00112 -0.00048 -0.00037
H4 0.00026 -0.00050 -0.00021
H5 -0.00038 -0.00181 -0.00085
H6 -0.00056 0.00088 -0.00041
H7 -0.00093 -0.00050 0.00036
H8 -0.00154 -0.00002 0.00203
H9 -0.00413 0.00347 -0.01089
H10 0.00043 -0.00034 -0.00057
H11 -0.00056 0.00065 -0.00069
H12 0.00199 -0.00052 -0.00050
N1 -0.14709 0.18914 0.08506
N2 -0.00532 -0.00066 0.00423
N3 0.00545 0.00641 -0.00036
N4 -0.00083 -0.00006 0.00181
N5 0.00127 -0.00066 -0.00227
N6 0.00040 0.00036 -0.00408
O1 0.00215 0.00044 0.00192
O2 0.00229 -0.00199 -0.00152
O3 0.00010 0.00193 0.00400
O4 -0.00078 0.00275 -0.00072
O5 0.00071 -0.00044 0.00049
O6 -0.00046 0.00060 0.00104
O7 0.00154 0.00024 0.00173
O8 0.00056 0.00048 0.00061
O9 -0.00065 -0.00101 -0.00086
O10 -0.00157 0.00143 0.00036
O11 -0.08918 0.04181 0.09647
O12 0.00061 0.00015 0.00110
O13 -0.00165 -0.00047 -0.00070
O14 -0.00049 0.00021 -0.00161
O15 0.04631 -0.03432 -0.04016
O16 0.00432 0.00106 -0.00656
O17 -0.00859 -0.00566 0.00125
O18 0.00148 0.00066 0.00150
O19 0.00212 0.00073 -0.00252
O20 0.00080 -0.00090 -0.00159
O21 0.00194 0.00050 0.00087
O22 -0.00078 0.00005 0.00006
O23 0.19429 -0.20004 -0.13703
O24 -0.00092 0.00017 0.00357
O25 -0.00016 -0.00038 0.00254
O26 -0.00087 -0.00025 -0.00245
O27 0.00055 -0.00400 0.00645
O28 -0.00164 0.00770 -0.00363
O29 -0.00100 0.00110 -0.00047
O30 -0.00051 -0.00081 -0.00090
K1 0.00159 0.00102 -0.00207
Zn1 -0.00140 0.00006 0.00098
Zn2 0.00011 -0.00023 -0.00268
Zn3 -0.00002 0.00024 0.00057
Zn4 0.00031 0.00037 -0.00083
Zn5 0.00058 0.00150 -0.00070
Zn6 0.00171 -0.00055 0.00368
Cs1 -0.00298 0.00001 -0.00038
Cs2 -0.00011 -0.00041 -0.00039
Au1 -0.00013 0.00100 -0.00073
Au2 0.00186 -0.00131 -0.00077
Au3 0.00044 0.00033 -0.00174

O23 moved by 0.00568 -0.01388 0.00000
H1 0.00175 0.00938 -0.00797
H2 0.00024 -0.00013 0.00059
H3 -0.00147 -0.00057 0.00071
H4 0.00039 -0.00038 0.00016
H5 0.00160 0.00100 0.00142
H6 -0.00025 0.00042 -0.00024
H7 -0.00095 -0.00044 0.00049
H8 0.00401 0.00114 -0.00108
H9 0.00476 -0.00384 0.00901
H10 -0.00027 -0.00018 -0.00025
H11 -0.00084 0.00102 -0.00022
H12 0.00188 -0.00029 -0.00026
N1 0.14916 -0.18655 -0.09171
N2 0.00057 -0.00379 -0.00110
N3 -0.00033 0.00156 -0.00541
N4 0.00060 0.00078 0.00144
N5 -0.00231 0.00134 -0.00242
N6 0.00019 0.00063 -0.00359
O1 0.00247 0.00026 0.00102
O2 0.00024 -0.00156 0.00021
O3 0.00187 -0.00544 -0.00093
O4 -0.00083 0.00237 -0.00120
O5 0.00032 0.00007 -0.00098
O6 -0.00093 0.00068 0.00066
O7 -0.00111 -0.00002 0.00139
O8 0.00468 0.00149 0.00477
O9 -0.00014 -0.00144 -0.00071
O10 -0.00030 -0.00061 0.00087
O11 0.09182 -0.04353 -0.09926
O12 -0.00392 0.00336 0.00186
O13 -0.00105 -0.00093 -0.00162
O14 0.00009 0.00032 -0.00165
O15 -0.04817 0.02886 0.04283
O16 0.00338 0.00166 -0.00170
O17 -0.00495 -0.00256 0.00175
O18 0.00083 0.00020 0.00141
O19 0.00326 0.00103 -0.00100
O20 0.00023 -0.00022 -0.00039
O21 0.00416 -0.00119 0.00003
O22 -0.00148 -0.00058 0.00055
O23 -0.19911 0.20072 0.14417
O24 -0.00101 0.00008 0.00295
O25 0.00115 -0.00044 0.00137
O26 -0.00058 -0.00038 -0.00184
O27 -0.00226 0.00170 -0.00558
O28 -0.00016 -0.00692 0.00727
O29 -0.00086 0.00100 -0.00153
O30 -0.00014 -0.00027 -0.00147
K1 -0.00096 -0.00258 0.00337
Zn1 -0.00114 -0.00006 0.00166
Zn2 -0.00107 0.00046 0.00117
Zn3 -0.00039 0.00017 0.00167
Zn4 0.00210 -0.00106 0.00052
Zn5 -0.00317 -0.00220 0.00222
Zn6 -0.00332 0.00464 -0.00054
Cs1 -0.00031 0.00176 0.00031
Cs2 0.00006 -0.00034 0.00010
Au1 -0.00023 0.00127 -0.00046
Au2 0.00181 -0.00097 -0.00108
Au3 0.00031 0.00004 -0.00175

O23 moved by -0.00183 -0.00280 0.01462
H1 -0.00419 -0.00695 0.01687
H2 0.00054 -0.00032 0.00116
H3 -0.00069 -0.00034 -0.00229
H4 0.00046 -0.00030 -0.00141
H5 -0.00099 -0.00267 0.00049
H6 -0.00153 0.00023 0.00005
H7 -0.00086 -0.00033 -0.00067
H8 0.00027 0.00380 0.00068
H9 0.00483 -0.00008 -0.01811
H10 0.00096 -0.00080 0.00013
H11 -0.00070 0.00055 -0.00119
H12 0.00217 -0.00067 -0.00070
N1 -0.19848 -0.02084 0.35080
N2 -0.00700 -0.00155 0.00150
N3 0.00733 0.00854 0.00366
N4 0.00056 -0.00243 0.00310
N5 0.00092 0.00263 -0.00269
N6 0.00151 0.00103 -0.00936
O1 0.00180 0.00054 0.00330
O2 0.00093 -0.00420 -0.00056
O3 0.00072 0.00394 0.00249
O4 -0.00081 0.00251 0.00093
O5 0.00041 -0.00078 0.00497
O6 0.00089 0.00141 0.00173
O7 0.00294 0.00274 0.00009
O8 -0.00090 -0.00077 -0.00198
O9 -0.00059 -0.00186 0.00062
O10 -0.00094 -0.00042 0.00150
O11 -0.05369 0.06614 0.00701
O12 0.00145 0.00087 0.00302
O13 -0.00298 -0.00218 0.00046
O14 -0.00199 -0.00117 0.00113
O15 -0.09564 -0.05666 0.10750
O16 0.00416 0.00114 -0.00409
O17 -0.01031 -0.00662 0.00027
O18 0.00078 0.00128 0.00036
O19 0.00267 0.00044 -0.00384
O20 0.00155 -0.00094 0.00082
O21 0.00229 -0.00009 0.00124
O22 0.00027 0.00119 -0.00117
O23 0.34443 0.01632 -0.49002
O24 -0.00136 0.00074 0.00705
O25 -0.00237 0.00023 0.00332
O26 -0.00001 -0.00100 -0.00089
O27 -0.00549 -0.00311 0.03988
O28 0.00231 0.00217 -0.00798
O29 -0.00177 0.00138 0.00216
O30 -0.00149 -0.00115 0.00166
K1 0.00424 -0.00216 -0.00558
Zn1 -0.00084 0.00130 -0.00449
Zn2 0.00258 -0.00639 -0.00633
Zn3 0.00049 0.00058 -0.00198
Zn4 -0.00442 0.00175 -0.00777
Zn5 0.00746 0.00343 -0.00194
Zn6 -0.00070 0.00041 0.00290
Cs1 -0.00211 0.00182 0.00181
Cs2 -0.00147 -0.00310 0.00534
Au1 0.00037 0.00046 -0.00110
Au2 0.00154 -0.00044 -0.00209
Au3 0.00044 0.00075 -0.00179

O23 moved by 0.00183 0.00280 -0.01462
H1 0.00610 0.00827 -0.01577
H2 -0.00036 -0.00075 -0.00008
H3 -0.00191 -0.00071 0.00264
H4 0.00019 -0.00059 0.00136
H5 0.00225 0.00190 0.00012
H6 0.00071 0.00108 -0.00070
H7 -0.00103 -0.00061 0.00154
H8 0.00218 -0.00267 0.00027
H9 -0.00344 -0.00077 0.01599
H10 -0.00081 0.00029 -0.00095
H11 -0.00071 0.00112 0.00029
H12 0.00170 -0.00014 -0.00006
N1 0.23015 0.01879 -0.38620
N2 0.00249 -0.00277 0.00147
N3 -0.00226 -0.00058 -0.00943
N4 -0.00082 0.00316 0.00013
N5 -0.00186 -0.00202 -0.00199
N6 -0.00096 -0.00010 0.00171
O1 0.00282 0.00016 -0.00037
O2 0.00159 0.00064 -0.00074
O3 0.00126 -0.00750 0.00050
O4 -0.00081 0.00260 -0.00285
O5 0.00062 0.00041 -0.00548
O6 -0.00227 -0.00012 -0.00004
O7 -0.00255 -0.00252 0.00303
O8 0.00615 0.00274 0.00736
O9 -0.00018 -0.00055 -0.00219
O10 -0.00098 0.00129 -0.00029
O11 0.05373 -0.06754 -0.00508
O12 -0.00485 0.00266 -0.00004
O13 0.00027 0.00080 -0.00278
O14 0.00163 0.00173 -0.00441
O15 0.09887 0.05359 -0.10955
O16 0.00348 0.00155 -0.00403
O17 -0.00321 -0.00157 0.00272
O18 0.00154 -0.00043 0.00255
O19 0.00273 0.00132 0.00031
O20 -0.00057 -0.00026 -0.00277
O21 0.00375 -0.00059 -0.00032
O22 -0.00253 -0.00172 0.00177
O23 -0.38161 -0.01318 0.52433
O24 -0.00057 -0.00048 -0.00054
O25 0.00337 -0.00107 0.00057
O26 -0.00143 0.00035 -0.00342
O27 0.00336 0.00086 -0.03753
O28 -0.00412 -0.00147 0.01167
O29 -0.00011 0.00074 -0.00416
O30 0.00083 0.00008 -0.00404
K1 -0.00366 0.00070 0.00696
Zn1 -0.00167 -0.00129 0.00713
Zn2 -0.00352 0.00659 0.00488
Zn3 -0.00090 -0.00017 0.00424
Zn4 0.00681 -0.00243 0.00746
Zn5 -0.01003 -0.00419 0.00353
Zn6 -0.00094 0.00372 0.00026
Cs1 -0.00123 -0.00012 -0.00189
Cs2 0.00154 0.00220 -0.00557
Au1 -0.00074 0.00181 -0.00009
Au2 0.00213 -0.00184 0.00023
Au3 0.00031 -0.00037 -0.00170

O24 moved by 0.01500 0.00000 0.00002
H1 0.00091 0.00050 0.00071
H2 0.00037 -0.00014 0.00073
H3 -0.00128 -0.00050 -0.00015
H4 0.00095 -0.00096 -0.00026
H5 0.00053 -0.00030 0.00019
H6 -0.00038 0.00099 -0.00067
H7 -0.00407 0.00170 0.00201
H8 0.00068 0.00051 0.00076
H9 0.00049 -0.00044 -0.00078
H10 0.00020 -0.00024 -0.00007
H11 -0.00044 0.00071 -0.00060
H12 0.00093 -0.00056 -0.00036
N1 -0.00083 0.00036 -0.00069
N2 -0.00156 0.00219 -0.00015
N3 0.00283 0.00435 -0.00230
N4 -0.00070 0.00095 0.00182
N5 -0.00088 0.00084 -0.00251
N6 0.14304 0.02607 -0.02869
O1 0.00228 -0.00127 0.00162
O2 0.00137 -0.00199 -0.00177
O3 0.00139 -0.00190 0.00148
O4 0.00002 0.01006 -0.00323
O5 0.01225 0.00036 0.00113
O6 -0.00181 -0.00012 0.00523
O7 0.00022 -0.00022 0.00180
O8 0.00239 0.00071 0.00225
O9 -0.03403 0.03115 0.03508
O10 -0.00072 -0.00003 0.00052
O11 -0.00015 0.00006 0.00037
O12 -0.00103 0.00099 0.00134
O13 -0.00162 -0.00084 -0.00097
O14 -0.02471 -0.00705 -0.06728
O15 -0.00041 -0.00206 0.00063
O16 0.00261 0.00058 -0.00304
O17 -0.00711 -0.00410 0.00129
O18 0.00137 -0.00013 0.00149
O19 0.00255 0.00085 -0.00205
O20 0.00441 -0.00331 0.00258
O21 0.00319 -0.00031 0.00067
O22 -0.00098 -0.00038 -0.00036
O23 0.00065 0.00017 -0.00050
O24 -0.11027 -0.05772 0.06027
O25 0.00101 -0.00007 0.00109
O26 -0.00101 0.00031 -0.00169
O27 0.00010 -0.00094 0.00057
O28 -0.00055 0.00044 0.00154
O29 0.00055 0.00071 -0.00098
O30 0.00632 -0.00489 -0.00586
K1 -0.00100 -0.00291 0.00135
Zn1 -0.00732 0.00028 0.00019
Zn2 -0.00167 -0.00018 -0.00035
Zn3 0.00875 0.00612 -0.00220
Zn4 0.00129 -0.00125 -0.00391
Zn5 -0.00201 -0.00086 0.00300
Zn6 -0.00069 0.00223 0.00162
Cs1 -0.00181 0.00216 0.00036
Cs2 0.00063 -0.00032 -0.00002
Au1 0.00007 0.00106 -0.00027
Au2 0.00252 -0.00161 0.00070
Au3 0.00207 0.00017 -0.00265

O24 moved by -0.01500 0.00000 -0.00002
H1 0.00098 0.00083 0.00036
H2 -0.00019 -0.00092 0.00036
H3 -0.00130 -0.00054 0.00046
H4 -0.00027 0.00013 0.00009
H5 0.00071 -0.00049 0.00041
H6 -0.00045 0.00031 0.00003
H7 0.00223 -0.00268 -0.00124
H8 0.00177 0.00062 0.00019
H9 0.00035 -0.00035 -0.00107
H10 -0.00005 -0.00026 -0.00074
H11 -0.00096 0.00097 -0.00031
H12 0.00294 -0.00025 -0.00040
N1 -0.00017 0.00160 -0.00165
N2 -0.00308 -0.00646 0.00320
N3 0.00223 0.00362 -0.00341
N4 0.00039 -0.00027 0.00144
N5 -0.00006 -0.00019 -0.00219
N6 -0.14257 -0.02666 0.01752
O1 0.00231 0.00197 0.00134
O2 0.00117 -0.00156 0.00043
O3 0.00057 -0.00166 0.00152
O4 -0.00166 -0.00488 0.00136
O5 -0.01159 -0.00079 -0.00165
O6 0.00042 0.00142 -0.00368
O7 0.00021 0.00048 0.00131
O8 0.00287 0.00126 0.00311
O9 0.03248 -0.03380 -0.03702
O10 -0.00118 0.00088 0.00072
O11 -0.00041 -0.00065 0.00064
O12 -0.00231 0.00249 0.00161
O13 -0.00111 -0.00057 -0.00132
O14 0.02543 0.00740 0.06411
O15 -0.00103 -0.00288 0.00113
O16 0.00502 0.00211 -0.00514
O17 -0.00641 -0.00411 0.00169
O18 0.00095 0.00099 0.00141
O19 0.00286 0.00092 -0.00151
O20 -0.00324 0.00205 -0.00441
O21 0.00285 -0.00038 0.00024
O22 -0.00125 -0.00014 0.00094
O23 0.00020 -0.00012 0.00019
O24 0.10833 0.05981 -0.04920
O25 0.00000 -0.00077 0.00279
O26 -0.00044 -0.00095 -0.00262
O27 -0.00191 -0.00121 0.00019
O28 -0.00128 0.00034 0.00213
O29 -0.00243 0.00142 -0.00102
O30 -0.00687 0.00377 0.00335
K1 0.00158 0.00138 -0.00004
Zn1 0.00479 -0.00032 0.00245
Zn2 0.00073 0.00045 -0.00109
Zn3 -0.00919 -0.00557 0.00396
Zn4 0.00112 0.00057 0.00361
Zn5 -0.00061 0.00007 -0.00135
Zn6 -0.00094 0.00187 0.00156
Cs1 -0.00152 -0.00033 -0.00039
Cs2 -0.00047 -0.00071 -0.00011
Au1 -0.00043 0.00121 -0.00091
Au2 0.00114 -0.00066 -0.00254
Au3 -0.00133 0.00018 -0.00084

O24 moved by -0.00568 0.01388 0.00000
H1 0.00092 0.00076 0.00000
H2 -0.00007 -0.00073 0.00009
H3 -0.00138 -0.00086 0.00140
H4 -0.00212 -0.00388 0.00541
H5 0.00068 -0.00046 0.00020
H6 0.00008 0.00003 -0.00051
H7 -0.00082 -0.00037 0.00060
H8 0.00183 0.00056 -0.00005
H9 0.00035 -0.00040 -0.00152
H10 -0.00005 -0.00025 -0.00084
H11 -0.00095 0.00037 -0.00066
H12 0.00116 0.00012 -0.00002
N1 0.00010 0.00071 -0.00158
N2 -0.00212 -0.00812 0.00390
N3 0.00280 0.00351 -0.00497
N4 0.00072 0.00126 0.00145
N5 -0.00343 0.00010 -0.00171
N6 -0.03002 0.19501 0.11446
O1 0.00255 0.00239 0.00094
O2 0.00057 -0.00135 0.00065
O3 0.00067 -0.00163 0.00216
O4 0.00214 0.00590 -0.00665
O5 -0.00003 -0.00101 -0.00110
O6 0.00139 -0.00083 0.00155
O7 -0.00003 -0.00059 0.00219
O8 0.00279 0.00164 0.00383
O9 0.03597 0.05311 0.08860
O10 -0.00039 0.00000 0.00017
O11 -0.00034 -0.00002 0.00083
O12 -0.00217 0.00338 0.00154
O13 -0.00005 0.00055 -0.00235
O14 0.00977 -0.04148 0.00033
O15 -0.00084 -0.00267 0.00087
O16 0.00504 0.00239 -0.00561
O17 -0.00687 -0.00391 0.00218
O18 0.00109 0.00037 0.00172
O19 0.00249 0.00076 -0.00049
O20 -0.00346 0.00254 -0.00514
O21 0.00524 -0.00042 0.00036
O22 -0.00170 -0.00057 0.00101
O23 0.00022 -0.00003 0.00055
O24 -0.01523 -0.21688 -0.19780
O25 0.00034 -0.00121 0.00278
O26 -0.00046 0.00021 -0.00149
O27 -0.00124 -0.00148 0.00115
O28 -0.00110 0.00044 0.00289
O29 -0.00083 -0.00011 -0.00138
O30 -0.00756 0.00256 0.00352
K1 -0.00063 -0.00130 0.00214
Zn1 0.00163 0.00148 0.00327
Zn2 0.00025 0.00090 -0.00111
Zn3 0.00627 0.00840 -0.00892
Zn4 -0.00061 -0.00037 -0.00117
Zn5 -0.00075 -0.00013 -0.00240
Zn6 -0.00095 0.00169 0.00032
Cs1 0.00047 -0.00098 -0.00213
Cs2 -0.00117 0.00051 -0.00160
Au1 -0.00108 0.00248 -0.00104
Au2 0.00277 -0.00234 -0.00021
Au3 -0.00193 0.00025 -0.00062

O24 moved by 0.00568 -0.01388 0.00000
H1 0.00097 0.00058 0.00106
H2 0.00025 -0.00034 0.00099
H3 -0.00121 -0.00018 -0.00106
H4 0.00276 0.00302 -0.00547
H5 0.00055 -0.00033 0.00039
H6 -0.00088 0.00130 -0.00013
H7 -0.00104 -0.00058 0.00022
H8 0.00064 0.00057 0.00099
H9 0.00049 -0.00039 -0.00034
H10 0.00020 -0.00026 0.00002
H11 -0.00046 0.00132 -0.00024
H12 0.00271 -0.00093 -0.00074
N1 -0.00108 0.00124 -0.00078
N2 -0.00257 0.00382 -0.00083
N3 0.00227 0.00445 -0.00078
N4 -0.00101 -0.00057 0.00181
N5 0.00244 0.00057 -0.00298
N6 0.03126 -0.19225 -0.11461
O1 0.00205 -0.00169 0.00200
O2 0.00196 -0.00220 -0.00196
O3 0.00131 -0.00193 0.00087
O4 -0.00372 -0.00086 0.00473
O5 0.00102 0.00063 0.00060
O6 -0.00277 0.00216 0.00011
O7 0.00046 0.00083 0.00093
O8 0.00248 0.00033 0.00156
O9 -0.03512 -0.05474 -0.08747
O10 -0.00149 0.00083 0.00106
O11 -0.00022 -0.00056 0.00019
O12 -0.00117 0.00011 0.00140
O13 -0.00266 -0.00194 0.00003
O14 -0.00975 0.04169 -0.00470
O15 -0.00060 -0.00227 0.00090
O16 0.00263 0.00032 -0.00260
O17 -0.00664 -0.00429 0.00081
O18 0.00123 0.00049 0.00119
O19 0.00292 0.00100 -0.00304
O20 0.00458 -0.00373 0.00325
O21 0.00084 -0.00027 0.00055
O22 -0.00053 0.00005 -0.00042
O23 0.00062 0.00008 -0.00084
O24 0.01038 0.21514 0.19522
O25 0.00066 0.00038 0.00110
O26 -0.00100 -0.00087 -0.00283
O27 -0.00056 -0.00067 -0.00039
O28 -0.00074 0.00033 0.00080
O29 -0.00105 0.00223 -0.00063
O30 0.00705 -0.00365 -0.00602
K1 0.00122 -0.00024 -0.00082
Zn1 -0.00417 -0.00151 -0.00059
Zn2 -0.00120 -0.00063 -0.00034
Zn3 -0.00674 -0.00834 0.01122
Zn4 0.00315 -0.00032 0.00096
Zn5 -0.00186 -0.00065 0.00402
Zn6 -0.00068 0.00242 0.00284
Cs1 -0.00376 0.00278 0.00206
Cs2 0.00130 -0.00153 0.00143
Au1 0.00068 -0.00017 -0.00018
Au2 0.00088 0.00007 -0.00166
Au3 0.00269 0.00015 -0.00287

O24 moved by -0.00183 -0.00280 0.01462
H1 0.00099 0.00163 -0.00148
H2 -0.00036 -0.00111 -0.00067
H3 -0.00213 -0.00088 0.00456
H4 -0.00209 -0.00285 0.01175
H5 0.00099 -0.00039 -0.00102
H6 0.00192 0.00178 -0.00516
H7 -0.00230 -0.00065 0.00542
H8 0.00266 0.00053 -0.00110
H9 0.00020 -0.00040 -0.00330
H10 -0.00016 -0.00008 -0.00182
H11 -0.00112 0.00034 -0.00020
H12 0.00313 -0.00047 0.00074
N1 0.00195 0.00234 -0.00486
N2 -0.00621 -0.00642 0.00707
N3 0.00345 0.00310 -0.00932
N4 0.00516 0.00392 -0.00005
N5 -0.00289 -0.00185 -0.00147
N6 -0.04641 0.06470 0.39125
O1 0.00426 0.00053 -0.00109
O2 0.00109 -0.00168 0.00289
O3 0.00115 -0.00251 0.00472
O4 -0.00408 -0.01062 -0.00593
O5 0.00483 0.00098 -0.00627
O6 0.00677 -0.00316 0.02380
O7 -0.00104 -0.00323 0.00513
O8 0.00316 0.00237 0.00593
O9 0.02353 0.07491 0.00629
O10 -0.00125 0.00099 -0.00082
O11 -0.00065 -0.00068 0.00209
O12 -0.00063 0.00203 -0.00086
O13 0.00025 0.00101 -0.00431
O14 -0.04980 0.01540 0.17077
O15 -0.00199 -0.00438 0.00242
O16 0.00741 0.00299 -0.00740
O17 -0.00715 -0.00383 0.00381
O18 0.00022 0.00030 0.00292
O19 0.00140 0.00066 0.00202
O20 0.00075 0.00269 -0.00488
O21 0.00452 0.00006 0.00026
O22 -0.00421 -0.00142 0.00345
O23 -0.00081 -0.00017 0.00341
O24 0.07890 -0.14067 -0.59595
O25 -0.00063 -0.00098 0.00448
O26 -0.00056 0.00128 -0.00045
O27 -0.00014 -0.00116 0.00293
O28 -0.00120 0.00001 0.00518
O29 -0.00158 0.00054 -0.00293
O30 -0.01175 0.00608 0.00367
K1 0.00334 0.00306 0.00327
Zn1 0.00027 0.00100 0.00795
Zn2 -0.00086 0.00100 -0.00231
Zn3 0.00068 -0.00146 -0.00192
Zn4 -0.00618 -0.00347 -0.00307
Zn5 -0.00127 -0.00075 -0.00479
Zn6 -0.00073 0.00218 -0.00218
Cs1 0.00115 -0.00405 -0.00368
Cs2 -0.00334 -0.00026 -0.00394
Au1 -0.00122 0.00364 0.00050
Au2 0.00121 -0.00074 -0.00369
Au3 -0.00066 -0.00172 -0.00175

O24 moved by 0.00183 0.00280 -0.01462
H1 0.00090 -0.00028 0.00253
H2 0.00053 0.00003 0.00174
H3 -0.00047 -0.00018 -0.00420
H4 0.00273 0.00198 -0.01180
H5 0.00026 -0.00040 0.00160
H6 -0.00273 -0.00047 0.00442
H7 0.00030 -0.00023 -0.00450
H8 -0.00019 0.00060 0.00203
H9 0.00065 -0.00040 0.00142
H10 0.00029 -0.00042 0.00099
H11 -0.00029 0.00133 -0.00072
H12 0.00073 -0.00034 -0.00149
N1 -0.00292 -0.00035 0.00247
N2 0.00152 0.00184 -0.00386
N3 0.00163 0.00486 0.00353
N4 -0.00537 -0.00323 0.00327
N5 0.00190 0.00245 -0.00321
N6 0.04526 -0.04450 -0.35834
O1 0.00035 0.00018 0.00402
O2 0.00143 -0.00186 -0.00418
O3 0.00082 -0.00106 -0.00168
O4 0.00257 0.01599 0.00398
O5 -0.00359 -0.00136 0.00580
O6 -0.00847 0.00456 -0.02278
O7 0.00145 0.00346 -0.00200
O8 0.00211 -0.00039 -0.00052
O9 -0.02420 -0.07684 -0.00903
O10 -0.00067 -0.00012 0.00202
O11 0.00009 0.00008 -0.00107
O12 -0.00272 0.00154 0.00381
O13 -0.00296 -0.00238 0.00197
O14 0.04709 -0.01355 -0.16627
O15 0.00052 -0.00059 -0.00065
O16 0.00031 -0.00023 -0.00089
O17 -0.00638 -0.00438 -0.00081
O18 0.00208 0.00058 0.00001
O19 0.00400 0.00110 -0.00553
O20 0.00019 -0.00374 0.00282
O21 0.00154 -0.00073 0.00065
O22 0.00194 0.00089 -0.00281
O23 0.00164 0.00021 -0.00367
O24 -0.07805 0.11901 0.55748
O25 0.00161 0.00013 -0.00052
O26 -0.00090 -0.00191 -0.00384
O27 -0.00167 -0.00099 -0.00213
O28 -0.00063 0.00076 -0.00147
O29 -0.00028 0.00154 0.00092
O30 0.01133 -0.00727 -0.00612
K1 -0.00274 -0.00456 -0.00184
Zn1 -0.00284 -0.00097 -0.00530
Zn2 -0.00008 -0.00072 0.00083
Zn3 0.00012 0.00245 0.00274
Zn4 0.00869 0.00278 0.00270
Zn5 -0.00134 -0.00004 0.00636
Zn6 -0.00090 0.00193 0.00530
Cs1 -0.00443 0.00574 0.00360
Cs2 0.00342 -0.00077 0.00378
Au1 0.00087 -0.00138 -0.00169
Au2 0.00247 -0.00154 0.00185
Au3 0.00139 0.00211 -0.00174

O25 moved by 0.01500 0.00000 0.00002
H1 0.00066 0.00084 0.00072
H2 0.00022 0.00003 0.00097
H3 -0.00149 -0.00080 0.00024
H4 -0.00122 -0.00190 0.00058
H5 -0.00230 0.00215 0.00085
H6 -0.00474 -0.00008 -0.00117
H7 -0.00146 -0.00047 0.00049
H8 0.00232 0.00137 0.00021
H9 -0.00069 -0.00043 0.00160
H10 0.14235 -0.10729 0.21816
H11 -0.00086 0.00032 -0.00081
H12 0.00573 -0.00192 -0.00077
N1 -0.00333 0.00094 0.00169
N2 -0.00269 -0.00163 0.00180
N3 0.00198 0.00267 -0.00625
N4 -0.00978 0.00526 0.00224
N5 -0.00068 -0.00033 -0.00256
N6 0.00004 0.00069 -0.00241
O1 0.00320 0.00035 0.00130
O2 0.00019 -0.00309 0.00016
O3 0.01228 0.00814 -0.00345
O4 0.00002 -0.00038 -0.00702
O5 0.00146 -0.00056 0.00026
O6 0.01711 0.00322 -0.00300
O7 0.00268 -0.00152 0.00372
O8 0.00303 0.00085 0.00386
O9 -0.00044 -0.00110 -0.00140
O10 -0.00093 0.00087 0.00099
O11 0.00072 -0.00126 -0.00022
O12 -0.00151 0.00145 0.00127
O13 -0.00119 -0.00050 -0.00107
O14 0.00021 0.00061 -0.00244
O15 0.00029 -0.00151 -0.00022
O16 0.00383 0.00111 -0.00423
O17 -0.00871 -0.00245 0.00233
O18 0.00584 -0.00341 -0.00045
O19 0.00309 0.00377 -0.00084
O20 0.00045 -0.00115 -0.00098
O21 0.00320 -0.00020 0.00050
O22 0.00617 -0.00400 0.00588
O23 0.00192 -0.00007 -0.00292
O24 -0.00045 0.00016 0.00217
O25 -0.25034 0.11891 -0.23557
O26 -0.00032 0.00014 -0.00102
O27 0.02203 -0.01250 0.00701
O28 -0.00176 0.00015 0.00151
O29 0.00049 0.00107 0.01296
O30 -0.00935 -0.00272 0.00143
K1 0.00011 -0.00084 0.00066
Zn1 0.00010 0.00409 0.00071
Zn2 0.03993 0.01724 0.00611
Zn3 0.01553 -0.00285 0.00226
Zn4 -0.00573 -0.00150 -0.00344
Zn5 0.01549 -0.02027 -0.00223
Zn6 -0.00066 -0.00282 0.00147
Cs1 -0.00156 0.00142 -0.00037
Cs2 0.00071 -0.00094 0.00124
Au1 -0.00278 0.00389 0.00081
Au2 0.00141 -0.00138 -0.00246
Au3 0.00014 0.00015 -0.00087

O25 moved by -0.01500 0.00000 -0.00002
H1 0.00124 0.00050 0.00034
H2 -0.00004 -0.00111 0.00011
H3 -0.00110 -0.00025 0.00011
H4 0.00186 0.00099 -0.00062
H5 0.00355 -0.00293 -0.00028
H6 0.00401 0.00140 0.00053
H7 -0.00043 -0.00047 0.00037
H8 0.00016 -0.00024 0.00073
H9 0.00153 -0.00035 -0.00345
H10 -0.13712 0.11019 -0.22467
H11 -0.00055 0.00135 -0.00010
H12 -0.00186 0.00112 0.00001
N1 0.00234 0.00103 -0.00405
N2 -0.00200 -0.00281 0.00133
N3 0.00299 0.00526 0.00056
N4 0.00942 -0.00476 0.00106
N5 -0.00030 0.00097 -0.00212
N6 0.00053 0.00028 -0.00522
O1 0.00142 0.00038 0.00164
O2 0.00231 -0.00044 -0.00145
O3 -0.01019 -0.01152 0.00642
O4 -0.00159 0.00546 0.00506
O5 -0.00044 0.00019 -0.00077
O6 -0.01875 -0.00198 0.00480
O7 -0.00227 0.00185 -0.00066
O8 0.00226 0.00116 0.00154
O9 -0.00034 -0.00134 -0.00018
O10 -0.00097 -0.00002 0.00023
O11 -0.00128 0.00066 0.00124
O12 -0.00183 0.00208 0.00168
O13 -0.00152 -0.00089 -0.00126
O14 -0.00058 -0.00005 -0.00084
O15 -0.00174 -0.00344 0.00198
O16 0.00387 0.00163 -0.00402
O17 -0.00471 -0.00566 0.00075
O18 -0.00350 0.00431 0.00337
O19 0.00235 -0.00203 -0.00272
O20 0.00056 0.00002 -0.00102
O21 0.00288 -0.00048 0.00041
O22 -0.00829 0.00348 -0.00527
O23 -0.00107 0.00012 0.00262
O24 -0.00146 0.00010 0.00432
O25 0.24233 -0.12437 0.24180
O26 -0.00112 -0.00079 -0.00327
O27 -0.02332 0.01003 -0.00610
O28 -0.00008 0.00062 0.00219
O29 -0.00231 0.00106 -0.01479
O30 0.00846 0.00184 -0.00400
K1 0.00049 -0.00068 0.00068
Zn1 -0.00259 -0.00405 0.00198
Zn2 -0.03674 -0.01517 -0.00575
Zn3 -0.01650 0.00301 0.00123
Zn4 0.00817 0.00083 0.00310
Zn5 -0.01818 0.01910 0.00392
Zn6 -0.00097 0.00692 0.00167
Cs1 -0.00173 0.00034 0.00029
Cs2 -0.00059 -0.00007 -0.00141
Au1 0.00241 -0.00166 -0.00204
Au2 0.00226 -0.00090 0.00058
Au3 0.00058 0.00019 -0.00261

O25 moved by -0.00568 0.01388 0.00000
H1 0.00072 0.00020 0.00086
H2 0.00024 -0.00203 0.00018
H3 -0.00138 -0.00044 0.00014
H4 0.00194 0.00081 -0.00112
H5 0.00108 0.00104 0.00006
H6 0.00099 0.00220 -0.00094
H7 -0.00093 -0.00019 0.00029
H8 0.00117 -0.00042 0.00053
H9 0.00095 0.00020 -0.00301
H10 -0.15554 0.16621 -0.29847
H11 -0.00090 0.00086 -0.00041
H12 -0.00001 0.00024 -0.00154
N1 0.00119 0.00145 -0.00293
N2 -0.00232 -0.00343 0.00183
N3 -0.00862 -0.00176 0.00039
N4 0.01285 0.00365 -0.00146
N5 -0.00090 0.00019 -0.00236
N6 0.00089 0.00165 -0.00346
O1 0.00263 0.00204 0.00222
O2 0.00064 0.00007 -0.00297
O3 0.00634 -0.00029 -0.00056
O4 -0.00335 0.00354 0.00569
O5 -0.00025 -0.00058 -0.00085
O6 -0.00624 -0.00260 0.00213
O7 -0.00197 -0.00287 0.00195
O8 0.00688 0.00441 0.00482
O9 -0.00086 -0.00226 -0.00022
O10 -0.00087 0.00035 0.00054
O11 -0.00049 0.00006 0.00072
O12 -0.00199 0.00218 0.00141
O13 -0.00121 -0.00051 -0.00108
O14 -0.00060 -0.00009 -0.00152
O15 -0.00145 -0.00345 0.00168
O16 0.00411 0.00174 -0.00423
O17 0.00375 0.00586 0.01121
O18 -0.00259 0.00275 0.00292
O19 0.00640 0.00312 -0.00367
O20 0.00041 -0.00014 -0.00249
O21 0.00330 -0.00028 0.00057
O22 -0.01290 0.00106 -0.00616
O23 -0.00061 -0.00010 0.00144
O24 -0.00083 -0.00054 0.00305
O25 0.20667 -0.27069 0.32430
O26 -0.00071 0.00115 -0.00271
O27 -0.02191 0.00134 -0.00554
O28 -0.00035 0.00180 0.00152
O29 -0.00055 -0.00358 -0.00172
O30 0.00127 0.01676 -0.02877
K1 0.00032 -0.00076 0.00045
Zn1 0.00123 0.00259 0.00432
Zn2 -0.01297 0.00857 -0.00580
Zn3 -0.00351 0.01052 -0.00596
Zn4 0.00531 -0.00091 0.00284
Zn5 -0.02002 0.05679 0.01154
Zn6 -0.00276 -0.00221 0.00226
Cs1 -0.00115 -0.00028 -0.00016
Cs2 -0.00062 -0.00031 0.00102
Au1 0.00107 0.00035 -0.00142
Au2 0.00155 -0.00064 0.00133
Au3 -0.00261 -0.00436 -0.00267

O25 moved by 0.00568 -0.01388 0.00000
H1 0.00117 0.00114 0.00020
H2 -0.00006 0.00097 0.00091
H3 -0.00121 -0.00060 0.00021
H4 -0.00128 -0.00173 0.00109
H5 0.00017 -0.00185 0.00052
H6 -0.00180 -0.00088 0.00027
H7 -0.00096 -0.00075 0.00057
H8 0.00130 0.00154 0.00041
H9 -0.00010 -0.00101 0.00114
H10 0.15173 -0.16918 0.28115
H11 -0.00051 0.00082 -0.00050
H12 0.00386 -0.00101 0.00083
N1 -0.00217 0.00051 0.00056
N2 -0.00235 -0.00101 0.00129
N3 0.01375 0.00977 -0.00619
N4 -0.01312 -0.00301 0.00472
N5 -0.00009 0.00047 -0.00232
N6 -0.00032 -0.00069 -0.00417
O1 0.00196 -0.00137 0.00071
O2 0.00183 -0.00343 0.00171
O3 -0.00440 -0.00335 0.00363
O4 0.00176 0.00145 -0.00758
O5 0.00128 0.00023 0.00033
O6 0.00493 0.00388 -0.00043
O7 0.00240 0.00311 0.00118
O8 -0.00163 -0.00247 0.00056
O9 0.00009 -0.00019 -0.00136
O10 -0.00102 0.00050 0.00067
O11 -0.00007 -0.00064 0.00031
O12 -0.00135 0.00135 0.00155
O13 -0.00150 -0.00089 -0.00124
O14 0.00022 0.00064 -0.00176
O15 0.00001 -0.00151 0.00009
O16 0.00358 0.00099 -0.00401
O17 -0.01741 -0.01412 -0.00844
O18 0.00492 -0.00187 0.00000
O19 -0.00104 -0.00138 0.00015
O20 0.00060 -0.00099 0.00051
O21 0.00277 -0.00041 0.00034
O22 0.01069 -0.00162 0.00675
O23 0.00145 0.00015 -0.00172
O24 -0.00110 0.00080 0.00346
O25 -0.20414 0.28012 -0.30386
O26 -0.00074 -0.00178 -0.00159
O27 0.02059 -0.00354 0.00642
O28 -0.00148 -0.00102 0.00217
O29 -0.00140 0.00574 -0.00047
O30 -0.00202 -0.01810 0.02699
K1 0.00027 -0.00075 0.00089
Zn1 -0.00377 -0.00265 -0.00164
Zn2 0.01177 -0.00850 0.00422
Zn3 0.00320 -0.01021 0.00811
Zn4 -0.00289 0.00019 -0.00315
Zn5 0.01981 -0.06463 -0.01018
Zn6 0.00110 0.00633 0.00087
Cs1 -0.00215 0.00205 0.00009
Cs2 0.00073 -0.00070 -0.00119
Au1 -0.00143 0.00195 0.00024
Au2 0.00211 -0.00163 -0.00324
Au3 0.00338 0.00473 -0.00080

O25 moved by -0.00183 -0.00280 0.01462
H1 0.00087 0.00046 0.00055
H2 0.00088 0.00062 0.00162
H3 -0.00138 -0.00080 -0.00095
H4 0.00127 0.00256 -0.00126
H5 0.00011 -0.00188 0.00074
H6 -0.00081 -0.00009 0.00386
H7 -0.00093 -0.00049 0.00001
H8 0.00030 0.00081 0.00144
H9 0.00241 -0.00141 0.00057
H10 0.20173 -0.21395 0.45737
H11 -0.00027 0.00063 -0.00015
H12 0.00201 -0.00152 -0.00165
N1 0.00088 0.00111 -0.00413
N2 -0.00036 -0.00002 -0.00170
N3 -0.00588 0.00094 0.00101
N4 -0.01395 -0.00418 0.00559
N5 -0.00021 0.00062 -0.00285
N6 0.00113 0.00045 -0.00817
O1 0.00117 -0.00091 0.00135
O2 0.00068 -0.00018 -0.00450
O3 -0.00416 -0.00584 0.00057
O4 -0.00524 0.00986 0.00708
O5 0.00181 -0.00064 0.00010
O6 -0.00850 -0.00047 -0.00104
O7 0.00314 0.00359 -0.00038
O8 0.00567 0.00171 0.00327
O9 -0.00056 -0.00135 0.00075
O10 -0.00081 0.00047 0.00155
O11 -0.00085 0.00054 0.00157
O12 -0.00227 0.00178 0.00290
O13 -0.00158 -0.00102 -0.00026
O14 -0.00103 -0.00068 0.00084
O15 -0.00099 -0.00289 0.00231
O16 0.00247 0.00030 -0.00174
O17 -0.00160 0.00451 0.00339
O18 0.00577 -0.00211 -0.00056
O19 0.00437 0.00170 -0.00498
O20 0.00032 -0.00198 0.00162
O21 0.00286 -0.00044 0.00137
O22 0.01263 -0.00318 0.00525
O23 -0.00127 0.00003 0.00126
O24 -0.00191 0.00080 0.00597
O25 -0.20950 0.25686 -0.56266
O26 -0.00054 -0.00098 -0.00421
O27 0.00039 -0.00080 -0.00652
O28 -0.00026 -0.00012 0.00104
O29 0.00541 0.00303 0.01004
O30 0.00439 -0.03207 0.02289
K1 0.00039 -0.00073 -0.00075
Zn1 -0.00444 0.00069 -0.00375
Zn2 0.01328 0.00164 0.01726
Zn3 -0.01872 -0.00335 0.02882
Zn4 0.00223 0.00084 0.00136
Zn5 0.00523 -0.02019 0.01669
Zn6 -0.00204 0.00420 0.00486
Cs1 -0.00146 0.00108 -0.00199
Cs2 0.00079 0.00052 -0.00390
Au1 -0.00044 0.00072 -0.00051
Au2 0.00263 -0.00325 0.00269
Au3 0.00466 0.00446 -0.00096

O25 moved by 0.00183 0.00280 -0.01462
H1 0.00103 0.00088 0.00050
H2 -0.00070 -0.00170 -0.00055
H3 -0.00122 -0.00025 0.00131
H4 -0.00063 -0.00340 0.00123
H5 0.00113 0.00108 -0.00014
H6 0.00001 0.00141 -0.00455
H7 -0.00095 -0.00044 0.00085
H8 0.00218 0.00031 -0.00051
H9 -0.00158 0.00063 -0.00250
H10 -0.22884 0.23541 -0.49112
H11 -0.00114 0.00106 -0.00075
H12 0.00183 0.00072 0.00089
N1 -0.00185 0.00085 0.00178
N2 -0.00433 -0.00442 0.00483
N3 0.01098 0.00700 -0.00681
N4 0.01365 0.00478 -0.00230
N5 -0.00080 0.00002 -0.00184
N6 -0.00055 0.00056 0.00058
O1 0.00343 0.00159 0.00158
O2 0.00185 -0.00337 0.00318
O3 0.00615 0.00224 0.00256
O4 0.00356 -0.00458 -0.00881
O5 -0.00076 0.00027 -0.00065
O6 0.00702 0.00173 0.00274
O7 -0.00273 -0.00333 0.00352
O8 -0.00042 0.00029 0.00212
O9 -0.00022 -0.00110 -0.00233
O10 -0.00108 0.00037 -0.00033
O11 0.00029 -0.00115 -0.00055
O12 -0.00107 0.00175 0.00004
O13 -0.00112 -0.00037 -0.00207
O14 0.00065 0.00123 -0.00415
O15 -0.00045 -0.00206 -0.00054
O16 0.00523 0.00243 -0.00652
O17 -0.01189 -0.01281 -0.00031
O18 -0.00344 0.00300 0.00347
O19 0.00103 0.00006 0.00150
O20 0.00069 0.00085 -0.00362
O21 0.00322 -0.00024 -0.00047
O22 -0.01481 0.00264 -0.00458
O23 0.00213 0.00002 -0.00154
O24 0.00000 -0.00055 0.00046
O25 0.24047 -0.27881 0.59605
O26 -0.00092 0.00037 -0.00010
O27 -0.00256 -0.00122 0.00719
O28 -0.00157 0.00090 0.00268
O29 -0.00714 -0.00088 -0.01193
O30 -0.00485 0.03017 -0.02480
K1 0.00020 -0.00079 0.00211
Zn1 0.00189 -0.00071 0.00644
Zn2 -0.01445 -0.00128 -0.01896
Zn3 0.01604 0.00320 -0.02369
Zn4 0.00026 -0.00157 -0.00158
Zn5 -0.00806 0.01975 -0.01526
Zn6 0.00040 -0.00011 -0.00174
Cs1 -0.00183 0.00069 0.00192
Cs2 -0.00069 -0.00157 0.00379
Au1 0.00008 0.00157 -0.00068
Au2 0.00106 0.00093 -0.00454
Au3 -0.00388 -0.00408 -0.00252

O26 moved by 0.01500 0.00000 0.00002
H1 0.00162 0.00168 -0.00001
H2 -0.00045 -0.00105 0.00017
H3 0.00102 -0.00140 -0.00164
H4 -0.00020 -0.00015 0.00057
H5 -0.00081 -0.00081 0.00023
H6 0.00006 0.00058 -0.00034
H7 0.00050 -0.00026 -0.00046
H8 0.00033 0.00026 -0.00082
H9 0.00085 -0.00015 -0.00225
H10 0.00035 -0.00038 -0.00065
H11 0.23974 -0.17452 0.27623
H12 0.00243 -0.00109 -0.00031
N1 -0.00023 0.00121 -0.00141
N2 -0.00192 -0.00267 0.00143
N3 0.00078 0.00506 0.00386
N4 -0.00076 0.00030 0.00169
N5 0.00037 0.00178 -0.00262
N6 0.00045 0.00047 -0.00435
O1 0.00888 -0.00639 0.00441
O2 0.00362 -0.00253 0.00088
O3 0.00235 -0.00886 -0.00192
O4 -0.00025 0.00482 -0.00241
O5 0.00137 -0.00545 -0.00569
O6 -0.00148 0.00205 -0.00028
O7 0.00029 0.00017 0.00139
O8 0.00271 0.00070 0.00077
O9 -0.00015 -0.00103 -0.00092
O10 -0.00082 -0.00031 0.00046
O11 -0.00040 -0.00066 0.00084
O12 -0.00117 0.00221 0.00213
O13 -0.00227 -0.00143 -0.00009
O14 -0.00045 0.00023 -0.00154
O15 -0.00084 -0.00284 0.00106
O16 0.00377 0.00136 -0.00430
O17 -0.00328 -0.00319 -0.00012
O18 0.00181 0.00060 0.00164
O19 0.00715 0.00278 -0.01116
O20 0.00084 -0.00035 -0.00112
O21 0.00254 -0.00048 0.00031
O22 -0.00059 -0.00021 0.00038
O23 0.00041 -0.00014 0.00056
O24 -0.00125 0.00031 0.00343
O25 0.00090 -0.00024 0.00222
O26 -0.30334 0.24364 -0.23884
O27 0.00557 -0.00868 0.00434
O28 0.00007 0.00015 0.00756
O29 -0.00094 0.00073 -0.00088
O30 0.00217 0.00210 -0.00158
K1 0.00064 -0.00097 0.00183
Zn1 -0.00474 -0.00003 0.00116
Zn2 -0.00043 0.00457 -0.00159
Zn3 -0.00018 -0.00245 0.00070
Zn4 0.01358 -0.03593 -0.00363
Zn5 -0.00568 -0.00063 0.00086
Zn6 0.02056 -0.01481 -0.03121
Cs1 -0.00199 0.00109 -0.00010
Cs2 0.00026 -0.00048 0.00026
Au1 -0.00235 0.00315 0.00191
Au2 0.00359 0.00040 -0.00101
Au3 0.00532 -0.00184 -0.00005

O26 moved by -0.01500 0.00000 -0.00002
H1 0.00029 -0.00032 0.00104
H2 0.00063 -0.00001 0.00091
H3 -0.00362 0.00035 0.00200
H4 0.00084 -0.00074 -0.00062
H5 0.00207 0.00003 0.00036
H6 -0.00088 0.00073 -0.00033
H7 -0.00237 -0.00067 0.00133
H8 0.00212 0.00087 0.00179
H9 -0.00001 -0.00065 0.00039
H10 -0.00020 -0.00012 -0.00018
H11 -0.23857 0.16478 -0.25960
H12 0.00143 0.00028 -0.00044
N1 -0.00075 0.00077 -0.00096
N2 -0.00274 -0.00177 0.00168
N3 0.00430 0.00293 -0.00967
N4 0.00051 0.00042 0.00156
N5 -0.00135 -0.00113 -0.00207
N6 0.00012 0.00050 -0.00330
O1 -0.00422 0.00694 -0.00139
O2 -0.00111 -0.00100 -0.00224
O3 -0.00043 0.00525 0.00493
O4 -0.00136 0.00025 0.00050
O5 -0.00030 0.00508 0.00517
O6 0.00001 -0.00090 0.00199
O7 0.00013 0.00005 0.00175
O8 0.00255 0.00127 0.00462
O9 -0.00063 -0.00141 -0.00066
O10 -0.00108 0.00115 0.00076
O11 -0.00016 0.00006 0.00019
O12 -0.00218 0.00133 0.00083
O13 -0.00044 0.00004 -0.00223
O14 0.00007 0.00032 -0.00173
O15 -0.00060 -0.00212 0.00072
O16 0.00391 0.00137 -0.00393
O17 -0.01027 -0.00503 0.00313
O18 0.00051 0.00025 0.00127
O19 -0.00176 -0.00099 0.00762
O20 0.00018 -0.00078 -0.00087
O21 0.00353 -0.00020 0.00060
O22 -0.00167 -0.00032 0.00022
O23 0.00043 0.00018 -0.00083
O24 -0.00068 -0.00005 0.00308
O25 0.00010 -0.00060 0.00166
O26 0.29936 -0.23248 0.21769
O27 -0.00745 0.00664 -0.00362
O28 -0.00181 0.00059 -0.00385
O29 -0.00093 0.00138 -0.00114
O30 -0.00279 -0.00313 -0.00081
K1 -0.00004 -0.00055 -0.00049
Zn1 0.00217 0.00001 0.00150
Zn2 -0.00053 -0.00433 0.00014
Zn3 -0.00022 0.00285 0.00158
Zn4 -0.01053 0.03541 0.00329
Zn5 0.00308 -0.00016 0.00076
Zn6 -0.02270 0.01856 0.03365
Cs1 -0.00131 0.00067 0.00002
Cs2 -0.00015 -0.00054 -0.00044
Au1 0.00197 -0.00083 -0.00309
Au2 0.00002 -0.00270 -0.00082
Au3 -0.00460 0.00220 -0.00346

O26 moved by -0.00568 0.01388 0.00000
H1 0.00109 0.00091 0.00036
H2 0.00033 -0.00049 0.00056
H3 -0.00329 0.00003 0.00244
H4 0.00029 -0.00044 0.00054
H5 0.00381 0.00156 0.00082
H6 -0.00062 0.00073 0.00215
H7 -0.00340 -0.00132 0.00185
H8 0.00182 0.00118 0.00136
H9 0.00004 -0.00063 0.00127
H10 -0.00043 -0.00040 -0.00021
H11 -0.24772 0.19835 -0.26945
H12 0.00143 -0.00131 0.00032
N1 -0.00100 0.00127 -0.00097
N2 -0.00215 -0.00151 0.00104
N3 0.00420 0.00355 -0.00468
N4 0.00035 -0.00289 0.00170
N5 -0.00064 -0.00242 -0.00158
N6 0.00004 -0.00158 -0.00569
O1 -0.01014 0.00782 -0.00246
O2 0.00064 -0.00290 -0.00052
O3 -0.00648 0.01111 0.00807
O4 -0.00020 0.00384 -0.00128
O5 -0.00592 0.01011 0.01100
O6 0.00522 0.01562 -0.00005
O7 0.00039 0.00196 0.00027
O8 0.00215 0.00070 0.00312
O9 -0.00012 0.00032 -0.00041
O10 -0.00148 0.00207 0.00094
O11 -0.00025 -0.00055 0.00060
O12 -0.00223 0.00128 0.00135
O13 -0.00042 0.00044 -0.00289
O14 0.00017 0.00058 -0.00115
O15 -0.00052 -0.00230 0.00085
O16 0.00372 0.00121 -0.00362
O17 -0.00843 -0.00446 0.00201
O18 -0.00048 0.00144 0.00189
O19 0.00177 -0.00029 0.00127
O20 -0.00020 -0.00091 -0.00046
O21 0.00300 0.00003 0.00033
O22 -0.00123 0.00030 0.00033
O23 0.00049 0.00017 -0.00102
O24 -0.00027 0.00084 0.00493
O25 0.00077 0.00114 0.00156
O26 0.32842 -0.39187 0.19741
O27 -0.01133 0.01040 -0.00530
O28 -0.00185 -0.00165 -0.00076
O29 -0.00156 0.00474 -0.00222
O30 -0.00202 -0.00223 -0.00096
K1 0.00004 0.00040 -0.00020
Zn1 0.00437 -0.00216 0.00166
Zn2 0.00029 -0.01080 -0.00015
Zn3 -0.00370 -0.00077 0.00003
Zn4 -0.03193 0.12859 0.02646
Zn5 0.00291 0.00088 0.00146
Zn6 -0.02294 0.02283 0.03621
Cs1 -0.00142 0.00077 -0.00016
Cs2 -0.00025 -0.00079 -0.00116
Au1 0.00329 -0.00441 -0.00482
Au2 0.00278 -0.00115 -0.00130
Au3 0.00070 0.00306 -0.00267

O26 moved by 0.00568 -0.01388 0.00000
H1 0.00083 0.00047 0.00068
H2 -0.00015 -0.00059 0.00052
H3 0.00067 -0.00107 -0.00206
H4 0.00036 -0.00044 -0.00058
H5 -0.00258 -0.00236 -0.00025
H6 -0.00020 0.00058 -0.00281
H7 0.00152 0.00040 -0.00095
H8 0.00062 -0.00004 -0.00040
H9 0.00082 -0.00016 -0.00312
H10 0.00058 -0.00011 -0.00061
H11 0.25910 -0.19760 0.28856
H12 0.00245 0.00052 -0.00110
N1 0.00000 0.00072 -0.00139
N2 -0.00254 -0.00291 0.00207
N3 0.00089 0.00440 -0.00117
N4 -0.00062 0.00359 0.00154
N5 -0.00035 0.00306 -0.00311
N6 0.00054 0.00254 -0.00196
O1 0.01487 -0.00714 0.00550
O2 0.00189 -0.00066 -0.00078
O3 0.00851 -0.01485 -0.00515
O4 -0.00142 0.00129 -0.00066
O5 0.00686 -0.01033 -0.01132
O6 -0.00646 -0.01409 0.00173
O7 0.00003 -0.00172 0.00285
O8 0.00311 0.00129 0.00230
O9 -0.00066 -0.00276 -0.00116
O10 -0.00042 -0.00122 0.00029
O11 -0.00031 -0.00007 0.00044
O12 -0.00112 0.00224 0.00159
O13 -0.00228 -0.00182 0.00056
O14 -0.00055 -0.00003 -0.00212
O15 -0.00092 -0.00266 0.00092
O16 0.00398 0.00152 -0.00462
O17 -0.00513 -0.00376 0.00101
O18 0.00281 -0.00057 0.00103
O19 0.00358 0.00204 -0.00470
O20 0.00121 -0.00024 -0.00152
O21 0.00307 -0.00071 0.00058
O22 -0.00102 -0.00082 0.00028
O23 0.00035 -0.00013 0.00073
O24 -0.00165 -0.00058 0.00159
O25 0.00022 -0.00200 0.00232
O26 -0.33978 0.37917 -0.22335
O27 0.00930 -0.01232 0.00597
O28 0.00010 0.00232 0.00460
O29 -0.00031 -0.00268 0.00024
O30 0.00135 0.00113 -0.00143
K1 0.00056 -0.00191 0.00154
Zn1 -0.00689 0.00218 0.00101
Zn2 -0.00127 0.01115 -0.00130
Zn3 0.00328 0.00120 0.00222
Zn4 0.03134 -0.11731 -0.02431
Zn5 -0.00548 -0.00163 0.00015
Zn6 0.02154 -0.01814 -0.03417
Cs1 -0.00188 0.00099 0.00008
Cs2 0.00037 -0.00023 0.00098
Au1 -0.00365 0.00665 0.00360
Au2 0.00094 -0.00111 -0.00055
Au3 -0.00007 -0.00268 -0.00084

O26 moved by -0.00183 -0.00280 0.01462
H1 0.00296 0.00518 -0.00247
H2 0.00056 -0.00076 0.00089
H3 -0.00169 -0.00022 -0.00095
H4 0.00048 -0.00032 -0.00033
H5 0.00247 0.00093 0.00060
H6 -0.00014 0.00152 0.00075
H7 -0.00292 -0.00027 0.00088
H8 -0.00415 -0.00005 0.00175
H9 0.00009 0.00025 -0.00119
H10 0.00003 -0.00015 -0.00017
H11 0.28522 -0.19695 0.35770
H12 0.00222 0.00107 -0.00070
N1 -0.00013 0.00394 -0.00294
N2 -0.00084 -0.00197 -0.00072
N3 0.00403 0.00315 -0.01266
N4 0.00035 0.00034 0.00153
N5 0.00052 0.00176 -0.00287
N6 0.00027 -0.00068 -0.00631
O1 0.01004 -0.00410 -0.00006
O2 0.00271 0.00002 -0.00397
O3 -0.00358 0.00477 0.00396
O4 -0.00148 0.00094 -0.00158
O5 -0.00487 0.00717 0.00686
O6 -0.00178 -0.00310 -0.00253
O7 0.00017 0.00024 0.00115
O8 0.00224 0.00115 0.00512
O9 -0.00027 -0.00026 0.00020
O10 -0.00091 0.00012 0.00143
O11 -0.00032 -0.00282 0.00270
O12 -0.00282 0.00205 0.00232
O13 -0.00152 -0.00164 0.00024
O14 -0.00007 0.00037 -0.00070
O15 -0.00122 -0.00418 0.00243
O16 0.00312 0.00101 -0.00229
O17 -0.01133 -0.00594 0.00433
O18 0.00056 0.00036 0.00141
O19 -0.00598 -0.00119 0.01089
O20 -0.00020 -0.00098 0.00000
O21 0.00237 -0.00069 0.00125
O22 -0.00154 -0.00023 0.00040
O23 -0.00002 -0.00047 0.00103
O24 -0.00059 0.00084 0.00480
O25 0.00147 -0.00092 0.00002
O26 -0.24506 0.17059 -0.51133
O27 0.00429 -0.00608 0.00012
O28 0.00682 -0.00226 0.01737
O29 -0.00130 0.00050 -0.00246
O30 -0.00047 0.00004 -0.00331
K1 0.00080 -0.00067 -0.00364
Zn1 0.00264 -0.00049 0.00185
Zn2 -0.00162 0.00020 0.00520
Zn3 -0.00005 0.00090 0.00382
Zn4 0.00715 -0.00769 0.00954
Zn5 -0.00162 -0.00042 0.00431
Zn6 -0.04503 0.03724 0.11041
Cs1 -0.00188 0.00059 -0.00190
Cs2 -0.00003 -0.00127 -0.00241
Au1 -0.00151 0.00328 0.00184
Au2 0.00242 -0.00223 0.00054
Au3 0.00084 -0.00154 -0.00214

O26 moved by 0.00183 0.00280 -0.01462
H1 -0.00109 -0.00387 0.00353
H2 -0.00038 -0.00031 0.00019
H3 -0.00098 -0.00079 0.00134
H4 0.00017 -0.00056 0.00029
H5 -0.00121 -0.00173 -0.00003
H6 -0.00068 -0.00022 -0.00143
H7 0.00103 -0.00065 -0.00003
H8 0.00667 0.00118 -0.00080
H9 0.00077 -0.00107 -0.00069
H10 0.00012 -0.00036 -0.00066
H11 -0.26130 0.18470 -0.34526
H12 0.00166 -0.00184 -0.00006
N1 -0.00082 -0.00200 0.00055
N2 -0.00385 -0.00247 0.00385
N3 0.00109 0.00485 0.00693
N4 -0.00059 0.00037 0.00171
N5 -0.00153 -0.00109 -0.00182
N6 0.00029 0.00164 -0.00131
O1 -0.00549 0.00488 0.00292
O2 -0.00020 -0.00358 0.00271
O3 0.00559 -0.00830 -0.00099
O4 -0.00016 0.00416 -0.00037
O5 0.00586 -0.00749 -0.00746
O6 0.00036 0.00432 0.00427
O7 0.00024 -0.00002 0.00199
O8 0.00302 0.00082 0.00027
O9 -0.00051 -0.00217 -0.00178
O10 -0.00097 0.00071 -0.00021
O11 -0.00025 0.00226 -0.00168
O12 -0.00054 0.00148 0.00061
O13 -0.00117 0.00024 -0.00257
O14 -0.00031 0.00019 -0.00258
O15 -0.00024 -0.00077 -0.00065
O16 0.00457 0.00172 -0.00595
O17 -0.00216 -0.00225 -0.00136
O18 0.00175 0.00050 0.00151
O19 0.01162 0.00303 -0.01461
O20 0.00121 -0.00015 -0.00199
O21 0.00372 0.00000 -0.00033
O22 -0.00072 -0.00030 0.00021
O23 0.00085 0.00052 -0.00128
O24 -0.00133 -0.00058 0.00170
O25 -0.00045 0.00007 0.00387
O26 0.21418 -0.15259 0.50317
O27 -0.00610 0.00394 0.00072
O28 -0.00883 0.00303 -0.01409
O29 -0.00057 0.00158 0.00043
O30 -0.00019 -0.00114 0.00092
K1 -0.00019 -0.00086 0.00490
Zn1 -0.00517 0.00049 0.00085
Zn2 0.00064 0.00008 -0.00663
Zn3 -0.00035 -0.00048 -0.00154
Zn4 -0.00429 0.00587 -0.01002
Zn5 -0.00101 -0.00037 -0.00275
Zn6 0.04718 -0.03699 -0.11574
Cs1 -0.00141 0.00118 0.00182
Cs2 0.00014 0.00025 0.00223
Au1 0.00115 -0.00101 -0.00306
Au2 0.00131 -0.00003 -0.00239
Au3 -0.00023 0.00192 -0.00138

O27 moved by 0.01500 0.00000 0.00002
H1 0.00097 0.00096 0.00151
H2 -0.00220 0.00032 -0.00077
H3 -0.00093 -0.00006 -0.00028
H4 -0.00027 -0.00070 0.00004
H5 0.00106 -0.00163 0.00066
H6 -0.00454 -0.00120 0.00314
H7 -0.00108 -0.00092 0.00025
H8 0.00529 0.00136 -0.00043
H9 0.11079 0.00923 -0.20331
H10 0.00159 -0.00024 -0.00485
H11 -0.00203 -0.00063 -0.00223
H12 0.00040 0.00034 -0.00110
N1 -0.00371 0.00072 0.00256
N2 -0.00216 -0.00315 0.00180
N3 -0.00241 0.00110 -0.00159
N4 -0.00323 -0.00587 0.00266
N5 0.00018 0.00050 -0.00224
N6 0.00038 -0.00038 -0.00467
O1 0.00241 0.00222 0.00266
O2 0.00340 0.01130 0.00215
O3 -0.00056 -0.00482 0.00161
O4 0.00137 0.00228 -0.00189
O5 -0.00148 0.00006 0.00260
O6 0.02055 0.01059 0.00571
O7 0.00188 0.00454 -0.00082
O8 0.00424 0.00228 0.00352
O9 -0.00018 -0.00064 -0.00064
O10 -0.00112 0.00046 0.00062
O11 -0.00019 -0.00065 0.00014
O12 -0.00208 0.00195 0.00138
O13 -0.00150 -0.00081 -0.00085
O14 -0.00021 0.00049 -0.00143
O15 -0.00031 -0.00189 0.00058
O16 0.00400 0.00165 -0.00432
O17 -0.00314 -0.00184 0.00146
O18 0.00147 0.00254 0.00165
O19 0.00551 0.00140 -0.00309
O20 0.00021 -0.00002 -0.00173
O21 0.00257 -0.00041 0.00029
O22 0.00224 0.00093 0.00105
O23 -0.00229 0.00048 -0.00469
O24 0.00003 0.00017 0.00419
O25 0.02293 -0.01392 0.00365
O26 0.00580 -0.00885 0.00238
O27 -0.24021 0.01373 0.17263
O28 -0.00264 -0.00193 0.00051
O29 0.00077 -0.00183 -0.00634
O30 0.00845 0.00307 -0.01064
K1 0.00019 -0.00039 0.00033
Zn1 0.00220 -0.00115 0.00481
Zn2 0.01527 -0.01488 -0.00167
Zn3 -0.01044 0.00041 0.00336
Zn4 0.03653 -0.01515 0.01660
Zn5 0.02652 0.00742 0.01043
Zn6 -0.00410 0.00530 0.00476
Cs1 -0.00137 0.00065 -0.00053
Cs2 0.00022 -0.00034 -0.00046
Au1 0.00360 0.00127 -0.00055
Au2 0.00254 -0.00174 0.00134
Au3 -0.00126 -0.00368 -0.00191

O27 moved by -0.01500 0.00000 -0.00002
H1 0.00092 0.00037 -0.00042
H2 0.00238 -0.00141 0.00183
H3 -0.00167 -0.00099 0.00063
H4 0.00092 -0.00019 -0.00009
H5 0.00021 0.00083 -0.00007
H6 0.00365 0.00247 -0.00378
H7 -0.00079 0.00001 0.00059
H8 -0.00282 -0.00024 0.00136
H9 -0.11566 -0.01034 0.19896
H10 -0.00149 -0.00024 0.00404
H11 0.00062 0.00229 0.00134
H12 0.00345 -0.00114 0.00034
N1 0.00297 0.00117 -0.00505
N2 -0.00252 -0.00127 0.00130
N3 0.00749 0.00687 -0.00417
N4 0.00299 0.00651 0.00059
N5 -0.00117 0.00015 -0.00245
N6 0.00019 0.00134 -0.00300
O1 0.00220 -0.00152 0.00027
O2 -0.00084 -0.01494 -0.00346
O3 0.00254 0.00116 0.00146
O4 -0.00299 0.00285 -0.00001
O5 0.00257 -0.00046 -0.00324
O6 -0.02147 -0.00911 -0.00385
O7 -0.00145 -0.00427 0.00391
O8 0.00102 -0.00031 0.00186
O9 -0.00060 -0.00181 -0.00093
O10 -0.00077 0.00039 0.00060
O11 -0.00042 0.00012 0.00090
O12 -0.00126 0.00158 0.00158
O13 -0.00121 -0.00058 -0.00147
O14 -0.00018 0.00005 -0.00183
O15 -0.00120 -0.00309 0.00125
O16 0.00369 0.00108 -0.00391
O17 -0.01040 -0.00638 0.00156
O18 0.00083 -0.00165 0.00127
O19 -0.00010 0.00034 -0.00045
O20 0.00081 -0.00112 -0.00025
O21 0.00350 -0.00027 0.00062
O22 -0.00448 -0.00144 -0.00045
O23 0.00301 -0.00040 0.00477
O24 -0.00197 0.00009 0.00235
O25 -0.02243 0.01346 0.00021
O26 -0.00723 0.00813 -0.00665
O27 0.24642 -0.01321 -0.17190
O28 0.00081 0.00269 0.00316
O29 -0.00264 0.00397 0.00439
O30 -0.00926 -0.00421 0.00842
K1 0.00042 -0.00113 0.00101
Zn1 -0.00476 0.00115 -0.00222
Zn2 -0.01627 0.01578 0.00044
Zn3 0.01001 0.00000 -0.00117
Zn4 -0.03191 0.01313 -0.01424
Zn5 -0.03331 -0.01003 -0.00964
Zn6 0.00245 -0.00113 -0.00162
Cs1 -0.00193 0.00111 0.00046
Cs2 -0.00012 -0.00067 0.00028
Au1 -0.00399 0.00093 -0.00069
Au2 0.00113 -0.00056 -0.00319
Au3 0.00202 0.00408 -0.00159

O27 moved by -0.00568 0.01388 0.00000
H1 0.00123 0.00160 -0.00242
H2 -0.00089 -0.00014 -0.00090
H3 -0.00128 -0.00052 -0.00020
H4 0.00005 -0.00013 -0.00038
H5 -0.00167 -0.00079 0.00152
H6 0.00082 0.00181 -0.00122
H7 -0.00072 0.00062 -0.00003
H8 -0.00005 -0.00259 -0.00182
H9 -0.03560 0.02455 0.04552
H10 -0.00137 -0.00125 0.00248
H11 0.00041 0.00193 0.00200
H12 0.00445 -0.00181 0.00121
N1 -0.00070 0.00140 -0.00286
N2 -0.00265 -0.00159 0.00159
N3 0.00292 0.00412 -0.00370
N4 0.00103 0.00089 0.00152
N5 -0.00091 0.00037 -0.00263
N6 0.00061 0.00150 -0.00354
O1 0.00141 0.00186 0.00196
O2 0.00746 0.00700 0.00186
O3 0.00053 0.01498 -0.00276
O4 -0.00158 0.00370 -0.00130
O5 0.00139 -0.00218 -0.00379
O6 -0.00836 -0.00625 -0.00069
O7 0.00007 -0.00045 0.00154
O8 0.00228 0.00125 0.00277
O9 -0.00058 -0.00195 -0.00082
O10 -0.00080 0.00033 0.00075
O11 0.00063 -0.00171 0.00115
O12 -0.00135 0.00161 0.00141
O13 -0.00140 -0.00069 -0.00088
O14 -0.00050 0.00004 -0.00165
O15 -0.00110 -0.00312 0.00128
O16 0.00387 0.00116 -0.00406
O17 -0.00694 -0.00517 0.00149
O18 0.00195 0.00127 0.00191
O19 0.00206 0.00156 -0.00123
O20 0.00072 -0.00109 -0.00085
O21 0.00336 -0.00026 0.00070
O22 -0.00201 -0.00006 -0.00014
O23 0.00242 -0.00255 -0.00040
O24 -0.00122 -0.00024 0.00278
O25 -0.01868 0.00294 -0.00018
O26 -0.01022 0.01129 -0.00784
O27 0.10610 -0.12737 -0.03068
O28 -0.00267 0.00482 0.00602
O29 -0.00561 0.00405 0.00648
O30 0.00001 -0.00368 -0.00046
K1 0.00042 -0.00111 0.00106
Zn1 -0.00343 0.00373 0.00038
Zn2 -0.01668 0.04560 0.00116
Zn3 0.00393 0.00205 -0.00180
Zn4 -0.01976 0.01573 -0.01236
Zn5 -0.01025 0.00772 -0.00021
Zn6 0.00559 -0.00664 -0.00164
Cs1 -0.00193 0.00077 -0.00051
Cs2 0.00029 -0.00082 0.00064
Au1 0.00255 0.00496 0.00284
Au2 0.00194 -0.00330 0.00145
Au3 0.00031 0.00026 -0.00152

O27 moved by 0.00568 -0.01388 0.00000
H1 0.00065 -0.00029 0.00353
H2 0.00104 -0.00094 0.00197
H3 -0.00131 -0.00053 0.00055
H4 0.00059 -0.00076 0.00034
H5 0.00290 -0.00001 -0.00091
H6 -0.00163 -0.00051 0.00054
H7 -0.00117 -0.00155 0.00089
H8 0.00256 0.00376 0.00278
H9 0.03280 -0.02395 -0.03897
H10 0.00149 0.00074 -0.00332
H11 -0.00181 -0.00029 -0.00290
H12 -0.00060 0.00100 -0.00195
N1 -0.00008 0.00047 0.00037
N2 -0.00203 -0.00283 0.00151
N3 0.00212 0.00383 -0.00205
N4 -0.00128 -0.00017 0.00172
N5 -0.00008 0.00028 -0.00205
N6 -0.00004 -0.00053 -0.00411
O1 0.00322 -0.00117 0.00098
O2 -0.00504 -0.01055 -0.00319
O3 0.00143 -0.01823 0.00568
O4 -0.00004 0.00141 -0.00063
O5 -0.00033 0.00178 0.00329
O6 0.00693 0.00752 0.00237
O7 0.00035 0.00067 0.00160
O8 0.00299 0.00073 0.00263
O9 -0.00020 -0.00049 -0.00075
O10 -0.00110 0.00052 0.00047
O11 -0.00121 0.00118 -0.00011
O12 -0.00200 0.00192 0.00155
O13 -0.00131 -0.00070 -0.00145
O14 0.00012 0.00051 -0.00163
O15 -0.00039 -0.00185 0.00054
O16 0.00382 0.00156 -0.00418
O17 -0.00656 -0.00302 0.00150
O18 0.00037 -0.00042 0.00101
O19 0.00337 0.00022 -0.00231
O20 0.00029 -0.00005 -0.00113
O21 0.00271 -0.00042 0.00021
O22 -0.00024 -0.00047 0.00074
O23 -0.00169 0.00262 0.00039
O24 -0.00071 0.00050 0.00373
O25 0.01934 -0.00377 0.00405
O26 0.00887 -0.01207 0.00362
O27 -0.10327 0.11805 0.01978
O28 0.00084 -0.00411 -0.00242
O29 0.00369 -0.00187 -0.00842
O30 -0.00068 0.00258 -0.00194
K1 0.00018 -0.00040 0.00028
Zn1 0.00092 -0.00373 0.00223
Zn2 0.01353 -0.03979 -0.00129
Zn3 -0.00433 -0.00163 0.00406
Zn4 0.02365 -0.01637 0.01375
Zn5 0.00783 -0.00842 0.00196
Zn6 -0.00727 0.01076 0.00477
Cs1 -0.00136 0.00099 0.00044
Cs2 -0.00018 -0.00018 -0.00080
Au1 -0.00292 -0.00269 -0.00403
Au2 0.00174 0.00103 -0.00329
Au3 0.00043 0.00011 -0.00197

O27 moved by -0.00183 -0.00280 0.01462
H1 0.00103 -0.00215 0.00178
H2 0.00058 0.00014 0.00046
H3 -0.00131 -0.00070 -0.00085
H4 0.00024 -0.00041 -0.00050
H5 0.00124 0.00069 0.00068
H6 0.00078 0.00049 0.00235
H7 -0.00172 -0.00258 0.00126
H8 -0.00048 -0.00098 0.00151
H9 -0.20254 -0.04342 0.55147
H10 -0.00029 -0.00010 -0.00031
H11 -0.00055 0.00016 -0.00167
H12 0.00409 -0.00069 0.00137
N1 0.02241 -0.00425 -0.01658
N2 -0.00071 -0.00003 -0.00229
N3 0.00161 0.00386 -0.00047
N4 0.00044 0.00259 0.00123
N5 0.00049 0.00027 -0.00249
N6 0.00015 -0.00097 -0.00743
O1 0.00246 0.00002 0.00181
O2 0.00202 0.00109 -0.00431
O3 0.00123 -0.00814 0.00054
O4 -0.00152 0.00267 -0.00158
O5 0.00139 0.00101 0.01369
O6 0.00280 0.00285 -0.00187
O7 -0.00063 -0.00111 0.00050
O8 0.00259 0.00090 0.00185
O9 -0.00024 -0.00028 0.00030
O10 -0.00119 0.00100 0.00163
O11 -0.00478 0.00577 0.00335
O12 -0.00235 0.00155 0.00297
O13 -0.00166 -0.00099 -0.00036
O14 -0.00026 0.00000 0.00006
O15 -0.00716 -0.00756 0.00849
O16 0.00292 0.00043 -0.00118
O17 -0.00571 -0.00351 0.00073
O18 0.00108 -0.00039 0.00110
O19 0.00327 0.00104 -0.00348
O20 -0.00010 -0.00228 0.00109
O21 0.00232 -0.00026 0.00120
O22 -0.00185 -0.00090 0.00057
O23 -0.01088 0.00221 0.03843
O24 -0.00093 0.00108 0.00589
O25 0.00631 -0.00211 -0.00467
O26 0.00381 -0.00534 -0.00254
O27 0.18092 0.06328 -0.66437
O28 -0.00072 0.00347 0.00001
O29 -0.00660 0.00616 0.00372
O30 -0.00938 -0.00239 0.00213
K1 0.00106 -0.00017 -0.00217
Zn1 0.00364 0.00039 -0.00395
Zn2 -0.00463 0.00864 0.01367
Zn3 -0.00014 -0.00146 0.00358
Zn4 0.02980 -0.01920 0.03703
Zn5 -0.01236 -0.00705 0.01377
Zn6 -0.00099 0.00323 0.00697
Cs1 -0.00223 0.00028 -0.00141
Cs2 -0.00092 0.00050 -0.00172
Au1 0.00122 0.00318 -0.00006
Au2 0.00238 -0.00176 0.00074
Au3 0.00049 0.00222 -0.00169

O27 moved by 0.00183 0.00280 -0.01462
H1 0.00086 0.00349 -0.00069
H2 -0.00042 -0.00120 0.00061
H3 -0.00129 -0.00035 0.00121
H4 0.00040 -0.00048 0.00046
H5 0.00000 -0.00151 -0.00009
H6 -0.00163 0.00081 -0.00303
H7 -0.00017 0.00163 -0.00038
H8 0.00298 0.00214 -0.00058
H9 0.22991 0.04439 -0.61374
H10 0.00048 -0.00042 -0.00056
H11 -0.00085 0.00151 0.00077
H12 -0.00023 -0.00011 -0.00212
N1 -0.02319 0.00610 0.01415
N2 -0.00396 -0.00439 0.00540
N3 0.00347 0.00411 -0.00531
N4 -0.00072 -0.00191 0.00202
N5 -0.00147 0.00036 -0.00220
N6 0.00042 0.00193 -0.00020
O1 0.00216 0.00067 0.00113
O2 0.00053 -0.00456 0.00306
O3 0.00073 0.00460 0.00253
O4 -0.00010 0.00244 -0.00035
O5 -0.00032 -0.00140 -0.01391
O6 -0.00419 -0.00157 0.00358
O7 0.00107 0.00136 0.00262
O8 0.00267 0.00108 0.00355
O9 -0.00054 -0.00215 -0.00188
O10 -0.00071 -0.00015 -0.00041
O11 0.00422 -0.00635 -0.00233
O12 -0.00100 0.00198 -0.00002
O13 -0.00104 -0.00040 -0.00197
O14 -0.00011 0.00055 -0.00334
O15 0.00569 0.00263 -0.00671
O16 0.00477 0.00230 -0.00706
O17 -0.00781 -0.00469 0.00227
O18 0.00124 0.00126 0.00181
O19 0.00215 0.00072 -0.00004
O20 0.00111 0.00114 -0.00308
O21 0.00376 -0.00042 -0.00029
O22 -0.00038 0.00037 0.00005
O23 0.01157 -0.00205 -0.03883
O24 -0.00100 -0.00083 0.00061
O25 -0.00516 0.00118 0.00868
O26 -0.00523 0.00470 -0.00177
O27 -0.21241 -0.06617 0.72463
O28 -0.00111 -0.00273 0.00367
O29 0.00469 -0.00397 -0.00573
O30 0.00861 0.00130 -0.00453
K1 -0.00046 -0.00134 0.00351
Zn1 -0.00613 -0.00042 0.00660
Zn2 0.00394 -0.00873 -0.01546
Zn3 -0.00028 0.00186 -0.00129
Zn4 -0.02502 0.01766 -0.03611
Zn5 0.01021 0.00643 -0.01237
Zn6 -0.00066 0.00090 -0.00384
Cs1 -0.00107 0.00149 0.00134
Cs2 0.00104 -0.00151 0.00155
Au1 -0.00162 -0.00093 -0.00116
Au2 0.00129 -0.00053 -0.00259
Au3 0.00026 -0.00185 -0.00181

O28 moved by 0.01500 0.00000 0.00002
H1 0.07988 0.02166 -0.03577
H2 -0.00120 -0.00409 -0.00457
H3 -0.00126 -0.00049 0.00039
H4 -0.00002 -0.00039 0.00048
H5 -0.00139 -0.00144 0.00157
H6 -0.00046 -0.00016 -0.00012
H7 -0.00109 -0.00048 0.00053
H8 0.39340 -0.05858 -0.15277
H9 0.00125 0.00047 -0.00118
H10 0.00042 -0.00084 -0.00042
H11 -0.00267 0.00175 0.00025
H12 0.00266 -0.00047 -0.00035
N1 0.00368 -0.00313 -0.00726
N2 -0.00264 -0.00200 0.00205
N3 -0.00828 -0.00194 0.00171
N4 -0.00332 -0.00294 0.00292
N5 -0.00179 0.00028 -0.00200
N6 0.00012 0.00008 -0.00337
O1 0.00303 0.00057 0.00146
O2 0.05055 0.00081 -0.03225
O3 0.00628 -0.01214 0.00609
O4 -0.00135 0.00393 -0.00230
O5 0.00019 0.00018 -0.00015
O6 -0.00049 0.00176 0.00102
O7 0.00155 0.00314 0.00049
O8 0.00880 0.00349 0.00218
O9 -0.00048 -0.00078 -0.00104
O10 -0.00051 0.00039 0.00067
O11 -0.01181 0.00824 -0.00465
O12 -0.00150 0.00150 0.00120
O13 -0.00071 -0.00048 -0.00110
O14 -0.00010 0.00064 -0.00195
O15 -0.00041 0.00033 0.00163
O16 0.00396 0.00102 -0.00453
O17 0.00123 -0.00073 0.00105
O18 0.00291 0.00286 0.00233
O19 0.01659 0.00450 -0.00251
O20 0.00049 -0.00077 -0.00152
O21 0.00376 -0.00042 -0.00015
O22 0.00221 0.00184 0.00012
O23 -0.00163 -0.00165 0.00250
O24 -0.00060 0.00009 0.00300
O25 -0.00033 -0.00016 0.00256
O26 0.00021 -0.00099 0.00590
O27 -0.00263 -0.00368 -0.00014
O28 -0.59475 0.04027 0.18139
O29 -0.00154 0.00067 -0.00076
O30 0.00032 -0.00179 -0.00267
K1 0.00019 -0.00093 0.00111
Zn1 -0.00063 0.00029 0.00221
Zn2 0.00086 0.00326 -0.00328
Zn3 -0.00088 -0.00040 0.00042
Zn4 0.00278 -0.00273 -0.00080
Zn5 -0.00542 0.00862 0.00093
Zn6 0.05856 -0.00276 0.03881
Cs1 -0.00293 0.00131 -0.00165
Cs2 0.00177 -0.00125 -0.00031
Au1 -0.00032 0.00103 -0.00056
Au2 0.00512 -0.00604 0.00520
Au3 0.00032 -0.00032 -0.00204

O28 moved by -0.01500 0.00000 -0.00002
H1 -0.07981 -0.02391 0.04112
H2 0.00143 0.00295 0.00549
H3 -0.00133 -0.00056 -0.00004
H4 0.00066 -0.00049 -0.00053
H5 0.00264 0.00066 -0.00099
H6 -0.00036 0.00147 -0.00055
H7 -0.00080 -0.00046 0.00033
H8 -0.43107 0.06371 0.18070
H9 -0.00041 -0.00127 -0.00066
H10 -0.00027 0.00034 -0.00041
H11 0.00127 -0.00007 -0.00115
H12 0.00120 -0.00034 -0.00041
N1 -0.00500 0.00550 0.00519
N2 -0.00206 -0.00242 0.00107
N3 0.01325 0.00984 -0.00744
N4 0.00320 0.00366 0.00029
N5 0.00083 0.00037 -0.00269
N6 0.00046 0.00089 -0.00427
O1 0.00159 0.00014 0.00148
O2 -0.04810 -0.00431 0.03127
O3 -0.00427 0.00844 -0.00298
O4 -0.00026 0.00118 0.00037
O5 0.00085 -0.00055 -0.00037
O6 -0.00091 -0.00049 0.00068
O7 -0.00117 -0.00296 0.00265
O8 -0.00340 -0.00146 0.00317
O9 -0.00030 -0.00167 -0.00054
O10 -0.00140 0.00046 0.00055
O11 0.01131 -0.00962 0.00618
O12 -0.00183 0.00203 0.00175
O13 -0.00201 -0.00091 -0.00123
O14 -0.00028 -0.00010 -0.00132
O15 -0.00100 -0.00550 0.00014
O16 0.00374 0.00172 -0.00371
O17 -0.01468 -0.00743 0.00195
O18 -0.00062 -0.00196 0.00061
O19 -0.01088 -0.00261 -0.00098
O20 0.00052 -0.00037 -0.00047
O21 0.00230 -0.00026 0.00107
O22 -0.00456 -0.00243 0.00049
O23 0.00260 0.00169 -0.00290
O24 -0.00133 0.00017 0.00350
O25 0.00136 -0.00069 0.00133
O26 -0.00167 0.00036 -0.01018
O27 0.00083 0.00151 0.00090
O28 0.63119 -0.03814 -0.21389
O29 -0.00033 0.00143 -0.00125
O30 -0.00095 0.00072 0.00028
K1 0.00043 -0.00058 0.00021
Zn1 -0.00191 -0.00029 0.00045
Zn2 -0.00183 -0.00297 0.00181
Zn3 0.00047 0.00081 0.00183
Zn4 -0.00032 0.00203 0.00051
Zn5 0.00276 -0.00932 0.00066
Zn6 -0.05669 0.00570 -0.03178
Cs1 -0.00038 0.00044 0.00161
Cs2 -0.00171 0.00029 0.00018
Au1 -0.00005 0.00124 -0.00063
Au2 -0.00144 0.00372 -0.00700
Au3 0.00044 0.00069 -0.00146

O28 moved by -0.00568 0.01388 0.00000
H1 -0.03325 0.25596 -0.19594
H2 -0.00049 0.00067 0.00328
H3 -0.00146 -0.00061 0.00059
H4 0.00039 -0.00038 0.00010
H5 0.00208 0.00114 -0.00183
H6 -0.00073 0.00042 -0.00041
H7 -0.00093 -0.00063 0.00058
H8 -0.18101 0.06963 0.04506
H9 0.00096 -0.00363 -0.00308
H10 -0.00028 -0.00084 -0.00020
H11 -0.00023 -0.00030 -0.00097
H12 0.00186 -0.00041 -0.00018
N1 0.00873 -0.02024 -0.00507
N2 -0.00151 -0.00407 0.00228
N3 0.00598 0.00584 -0.00471
N4 -0.00411 -0.00176 0.00284
N5 -0.00025 0.00018 -0.00250
N6 0.00002 0.00013 -0.00348
O1 0.00210 0.00029 0.00102
O2 -0.01307 -0.01072 0.00929
O3 -0.00786 0.00936 -0.00189
O4 -0.00058 0.00234 -0.00094
O5 0.00078 -0.00020 -0.00079
O6 -0.00053 0.00074 0.00094
O7 0.00184 0.00256 0.00135
O8 0.00082 -0.00021 0.00340
O9 -0.00013 -0.00111 -0.00076
O10 -0.00111 0.00048 0.00062
O11 0.00364 0.02927 -0.02842
O12 -0.00261 0.00235 0.00113
O13 -0.00131 -0.00070 -0.00151
O14 0.00024 0.00047 -0.00179
O15 -0.00148 0.00762 -0.00159
O16 0.00368 0.00204 -0.00456
O17 -0.00948 -0.00515 0.00187
O18 0.00114 -0.00015 0.00134
O19 -0.00097 -0.00067 -0.00138
O20 0.00040 0.00069 -0.00077
O21 0.00291 -0.00060 0.00064
O22 0.00232 0.00097 -0.00018
O23 -0.00367 0.00601 0.00084
O24 -0.00106 0.00022 0.00301
O25 0.00060 0.00079 0.00145
O26 -0.00129 -0.00211 -0.00812
O27 -0.00242 0.00353 0.00397
O28 0.26532 -0.35916 0.21166
O29 -0.00093 0.00173 -0.00138
O30 -0.00088 -0.00036 -0.00091
K1 -0.00089 -0.00075 0.00237
Zn1 -0.00121 -0.00039 0.00158
Zn2 -0.00073 -0.00485 0.00152
Zn3 -0.00012 0.00009 0.00153
Zn4 -0.00084 0.00141 -0.00182
Zn5 0.00233 -0.00268 -0.00024
Zn6 -0.03048 0.01099 -0.02401
Cs1 -0.00142 0.00209 -0.00005
Cs2 0.00018 0.00064 0.00035
Au1 -0.00011 0.00094 -0.00058
Au2 0.00053 0.00048 -0.00298
Au3 0.00051 0.00056 -0.00159

O28 moved by 0.00568 -0.01388 0.00000
H1 0.03944 -0.24418 0.17775
H2 0.00069 -0.00181 -0.00229
H3 -0.00113 -0.00044 -0.00025
H4 0.00025 -0.00051 -0.00014
H5 -0.00085 -0.00196 0.00243
H6 -0.00009 0.00088 -0.00025
H7 -0.00095 -0.00030 0.00027
H8 0.17989 -0.07343 -0.04304
H9 -0.00010 0.00275 0.00123
H10 0.00043 0.00034 -0.00063
H11 -0.00117 0.00196 0.00006
H12 0.00201 -0.00040 -0.00058
N1 -0.01013 0.02254 0.00313
N2 -0.00319 -0.00033 0.00083
N3 -0.00101 0.00205 -0.00110
N4 0.00387 0.00244 0.00040
N5 -0.00075 0.00046 -0.00219
N6 0.00056 0.00084 -0.00416
O1 0.00251 0.00041 0.00191
O2 0.01616 0.00712 -0.01080
O3 0.01001 -0.01316 0.00501
O4 -0.00103 0.00279 -0.00099
O5 0.00026 -0.00017 0.00028
O6 -0.00085 0.00055 0.00076
O7 -0.00143 -0.00232 0.00178
O8 0.00453 0.00223 0.00200
O9 -0.00066 -0.00133 -0.00081
O10 -0.00079 0.00037 0.00061
O11 -0.00393 -0.03036 0.02948
O12 -0.00072 0.00117 0.00182
O13 -0.00140 -0.00069 -0.00081
O14 -0.00062 0.00008 -0.00149
O15 0.00011 -0.01272 0.00331
O16 0.00401 0.00068 -0.00369
O17 -0.00398 -0.00303 0.00115
O18 0.00118 0.00105 0.00158
O19 0.00643 0.00245 -0.00211
O20 0.00061 -0.00185 -0.00123
O21 0.00317 -0.00008 0.00027
O22 -0.00459 -0.00150 0.00078
O23 0.00459 -0.00585 -0.00135
O24 -0.00087 0.00004 0.00350
O25 0.00039 -0.00165 0.00244
O26 -0.00018 0.00153 0.00381
O27 0.00056 -0.00562 -0.00315
O28 -0.26985 0.35457 -0.19072
O29 -0.00095 0.00037 -0.00062
O30 0.00024 -0.00073 -0.00149
K1 0.00150 -0.00076 -0.00105
Zn1 -0.00132 0.00039 0.00109
Zn2 -0.00021 0.00513 -0.00302
Zn3 -0.00029 0.00032 0.00072
Zn4 0.00327 -0.00211 0.00149
Zn5 -0.00493 0.00202 0.00183
Zn6 0.02994 -0.00644 0.02823
Cs1 -0.00188 -0.00032 -0.00002
Cs2 0.00000 -0.00180 -0.00067
Au1 -0.00026 0.00132 -0.00061
Au2 0.00317 -0.00283 0.00119
Au3 0.00025 -0.00019 -0.00191

O28 moved by -0.00183 -0.00280 0.01462
H1 -0.01944 -0.27434 0.25963
H2 -0.00100 0.00247 0.00568
H3 -0.00087 -0.00028 -0.00220
H4 0.00072 -0.00037 -0.00161
H5 -0.00014 -0.00143 0.00261
H6 -0.00040 0.00042 0.00104
H7 -0.00105 -0.00038 -0.00025
H8 -0.23432 -0.00270 0.16254
H9 0.00064 -0.00215 0.00417
H10 0.00023 0.00020 0.00050
H11 -0.00289 0.00382 0.00140
H12 0.00149 -0.00020 -0.00088
N1 -0.02368 0.03176 0.01815
N2 -0.00088 -0.00047 -0.00217
N3 0.00528 0.00778 0.00757
N4 -0.00063 0.00383 0.00099
N5 0.00159 0.00183 -0.00278
N6 0.00076 -0.00057 -0.00890
O1 0.00247 -0.00036 0.00297
O2 -0.03341 -0.00134 0.00853
O3 0.00731 -0.00646 -0.00111
O4 -0.00065 0.00108 0.00133
O5 -0.00022 0.00012 0.00251
O6 -0.00009 0.00107 0.00030
O7 -0.00031 -0.00172 0.00087
O8 -0.00161 -0.00170 -0.00173
O9 -0.00020 -0.00071 0.00110
O10 -0.00115 0.00025 0.00153
O11 0.00430 -0.05739 0.03473
O12 -0.00187 0.00192 0.00329
O13 -0.00239 -0.00190 0.00068
O14 -0.00103 -0.00035 0.00068
O15 0.00187 -0.01791 0.00233
O16 0.00306 0.00070 -0.00133
O17 -0.00846 -0.00500 -0.00168
O18 0.00176 -0.00199 -0.00053
O19 0.00387 0.00074 -0.00694
O20 0.00026 -0.00190 0.00119
O21 0.00174 -0.00037 0.00151
O22 -0.00141 -0.00087 -0.00086
O23 0.00805 -0.00400 -0.01054
O24 -0.00131 0.00109 0.00682
O25 0.00033 -0.00120 0.00097
O26 0.00479 -0.00036 0.01395
O27 -0.00157 0.00245 -0.00146
O28 0.26391 0.33884 -0.53514
O29 -0.00091 0.00065 0.00048
O30 -0.00040 0.00072 0.00061
K1 0.00211 -0.00038 -0.00298
Zn1 -0.00091 0.00044 -0.00229
Zn2 0.00000 0.00114 -0.00116
Zn3 0.00008 0.00079 0.00021
Zn4 0.00203 -0.00555 -0.00317
Zn5 0.00070 -0.00594 0.00207
Zn6 0.02821 -0.00869 0.04190
Cs1 -0.00403 0.00007 -0.00075
Cs2 -0.00138 0.00145 0.00238
Au1 0.00006 0.00138 -0.00067
Au2 0.00082 0.00195 -0.00430
Au3 0.00009 0.00002 -0.00182

O28 moved by 0.00183 0.00280 -0.01462
H1 0.02427 0.30793 -0.27856
H2 0.00117 -0.00359 -0.00469
H3 -0.00173 -0.00077 0.00256
H4 -0.00008 -0.00052 0.00157
H5 0.00138 0.00065 -0.00204
H6 -0.00041 0.00089 -0.00169
H7 -0.00084 -0.00055 0.00111
H8 0.22277 0.00559 -0.16123
H9 0.00021 0.00134 -0.00603
H10 -0.00008 -0.00071 -0.00133
H11 0.00148 -0.00211 -0.00225
H12 0.00237 -0.00061 0.00012
N1 0.02251 -0.02959 -0.02033
N2 -0.00382 -0.00395 0.00530
N3 -0.00024 0.00013 -0.01355
N4 0.00041 -0.00311 0.00225
N5 -0.00258 -0.00119 -0.00190
N6 -0.00019 0.00156 0.00128
O1 0.00216 0.00105 -0.00005
O2 0.03606 -0.00214 -0.01005
O3 -0.00534 0.00297 0.00408
O4 -0.00096 0.00404 -0.00327
O5 0.00126 -0.00048 -0.00303
O6 -0.00130 0.00022 0.00139
O7 0.00073 0.00195 0.00225
O8 0.00698 0.00373 0.00718
O9 -0.00058 -0.00174 -0.00269
O10 -0.00075 0.00060 -0.00032
O11 -0.00468 0.05712 -0.03404
O12 -0.00146 0.00161 -0.00034
O13 -0.00032 0.00052 -0.00302
O14 0.00065 0.00089 -0.00396
O15 -0.00326 0.01290 -0.00061
O16 0.00464 0.00202 -0.00692
O17 -0.00504 -0.00318 0.00473
O18 0.00054 0.00286 0.00347
O19 0.00141 0.00096 0.00348
O20 0.00075 0.00076 -0.00318
O21 0.00433 -0.00030 -0.00060
O22 -0.00085 0.00034 0.00147
O23 -0.00715 0.00402 0.01025
O24 -0.00061 -0.00085 -0.00033
O25 0.00069 0.00035 0.00292
O26 -0.00614 -0.00023 -0.01791
O27 -0.00027 -0.00457 0.00224
O28 -0.25709 -0.37222 0.55771
O29 -0.00096 0.00146 -0.00250
O30 -0.00024 -0.00180 -0.00302
K1 -0.00150 -0.00114 0.00430
Zn1 -0.00162 -0.00044 0.00498
Zn2 -0.00097 -0.00088 -0.00028
Zn3 -0.00050 -0.00038 0.00206
Zn4 0.00042 0.00479 0.00288
Zn5 -0.00332 0.00524 -0.00047
Zn6 -0.02775 0.01239 -0.03779
Cs1 0.00076 0.00170 0.00068
Cs2 0.00150 -0.00250 -0.00259
Au1 -0.00043 0.00090 -0.00052
Au2 0.00288 -0.00428 0.00251
Au3 0.00066 0.00035 -0.00168

O29 moved by 0.01500 0.00000 0.00002
H1 0.00088 0.00078 0.00059
H2 -0.00027 -0.00094 0.00035
H3 -0.00175 -0.00222 -0.00171
H4 0.00243 -0.00295 0.00480
H5 0.00011 -0.00051 0.00053
H6 -0.00053 0.00058 0.00017
H7 -0.00306 -0.00010 -0.00124
H8 0.00211 0.00088 0.00016
H9 0.00038 -0.00212 -0.00012
H10 -0.00042 0.00146 -0.00026
H11 -0.00031 0.00035 -0.00030
H12 0.39409 -0.25456 -0.08821
N1 -0.00104 0.00116 -0.00072
N2 -0.00195 -0.00451 0.00161
N3 0.00145 0.00331 -0.00293
N4 -0.00171 -0.00003 0.00198
N5 0.00630 -0.00094 -0.00309
N6 -0.00150 -0.00219 -0.00306
O1 0.00976 0.01228 0.00034
O2 0.00081 -0.00285 0.00082
O3 0.00039 -0.00130 -0.00079
O4 0.04191 -0.01445 0.00496
O5 0.01055 -0.01023 0.00253
O6 0.00276 0.00062 0.00057
O7 0.00061 0.00052 0.00127
O8 0.00301 0.00133 0.00303
O9 0.00063 0.00096 -0.00193
O10 -0.00224 0.00258 0.00320
O11 -0.00017 -0.00054 0.00044
O12 -0.00207 0.00215 0.00147
O13 -0.00259 -0.00126 0.00073
O14 0.00100 0.00144 -0.00278
O15 -0.00061 -0.00233 0.00071
O16 0.00430 0.00228 -0.00481
O17 -0.00594 -0.00354 0.00184
O18 0.00181 0.00041 0.00123
O19 0.00319 0.00120 -0.00185
O20 0.00007 0.00197 -0.00274
O21 -0.00030 -0.00057 -0.00083
O22 0.00003 -0.00024 0.00057
O23 0.00046 -0.00003 -0.00099
O24 0.00052 0.00086 0.00291
O25 0.00196 0.00062 0.00875
O26 -0.00073 -0.00099 -0.00266
O27 0.00080 -0.00541 -0.00601
O28 -0.00152 0.00015 0.00176
O29 -0.47715 0.26720 0.11378
O30 0.00224 0.01210 0.00124
K1 0.00043 -0.00037 0.00028
Zn1 0.00788 0.00002 -0.00310
Zn2 0.01063 0.00058 -0.02667
Zn3 -0.00991 -0.00744 -0.00284
Zn4 -0.00203 0.00114 0.00212
Zn5 0.00205 -0.00049 -0.00015
Zn6 -0.00071 0.00113 0.00217
Cs1 -0.00202 0.00084 -0.00017
Cs2 0.00039 -0.00034 0.00025
Au1 0.00576 0.00173 -0.00072
Au2 0.00196 0.00473 -0.00716
Au3 -0.00319 -0.00389 0.00066

O29 moved by -0.01500 0.00000 -0.00002
H1 0.00102 0.00056 0.00047
H2 0.00046 -0.00013 0.00073
H3 -0.00081 0.00118 0.00205
H4 -0.00176 0.00208 -0.00475
H5 0.00114 -0.00029 0.00006
H6 -0.00028 0.00073 -0.00082
H7 0.00117 -0.00083 0.00208
H8 0.00035 0.00025 0.00078
H9 0.00045 0.00133 -0.00177
H10 0.00059 -0.00196 -0.00058
H11 -0.00109 0.00133 -0.00060
H12 -0.41991 0.28452 0.09755
N1 0.00007 0.00081 -0.00166
N2 -0.00273 0.00008 0.00151
N3 0.00363 0.00465 -0.00284
N4 0.00145 0.00074 0.00126
N5 -0.00733 0.00162 -0.00157
N6 0.00208 0.00317 -0.00460
O1 -0.00507 -0.01129 0.00261
O2 0.00171 -0.00067 -0.00215
O3 0.00157 -0.00221 0.00379
O4 -0.04400 0.01999 -0.00698
O5 -0.00952 0.00973 -0.00297
O6 -0.00415 0.00064 0.00111
O7 -0.00019 -0.00029 0.00187
O8 0.00226 0.00065 0.00237
O9 -0.00142 -0.00340 0.00035
O10 0.00034 -0.00177 -0.00198
O11 -0.00039 -0.00005 0.00058
O12 -0.00127 0.00138 0.00148
O13 -0.00011 -0.00013 -0.00306
O14 -0.00138 -0.00090 -0.00048
O15 -0.00084 -0.00262 0.00106
O16 0.00339 0.00046 -0.00343
O17 -0.00759 -0.00466 0.00116
O18 0.00050 0.00045 0.00168
O19 0.00221 0.00056 -0.00168
O20 0.00092 -0.00309 0.00078
O21 0.00639 -0.00010 0.00175
O22 -0.00228 -0.00029 0.00003
O23 0.00038 0.00008 0.00071
O24 -0.00246 -0.00060 0.00360
O25 -0.00085 -0.00145 -0.00491
O26 -0.00072 0.00036 -0.00165
O27 -0.00262 0.00322 0.00678
O28 -0.00031 0.00063 0.00194
O29 0.50532 -0.29729 -0.12616
O30 -0.00270 -0.01317 -0.00360
K1 0.00017 -0.00114 0.00107
Zn1 -0.01032 0.00074 0.00549
Zn2 -0.01219 -0.00035 0.02567
Zn3 0.00964 0.00792 0.00518
Zn4 0.00448 -0.00184 -0.00241
Zn5 -0.00467 -0.00033 0.00172
Zn6 -0.00092 0.00299 0.00097
Cs1 -0.00127 0.00093 0.00010
Cs2 -0.00027 -0.00068 -0.00043
Au1 -0.00598 0.00055 -0.00050
Au2 0.00169 -0.00700 0.00534
Au3 0.00395 0.00422 -0.00413

O29 moved by -0.00568 0.01388 0.00000
H1 0.00089 0.00029 0.00074
H2 0.00012 -0.00040 0.00066
H3 -0.00416 -0.00150 -0.00109
H4 -0.00162 0.00102 -0.00511
H5 -0.00050 0.00030 -0.00043
H6 -0.00041 0.00068 -0.00059
H7 0.00139 0.00058 0.00249
H8 0.00104 0.00029 0.00051
H9 0.00034 0.00155 -0.00198
H10 0.00038 -0.00090 -0.00026
H11 -0.00161 -0.00156 -0.00019
H12 -0.42465 0.30922 0.08676
N1 0.00007 0.00031 -0.00118
N2 -0.00193 -0.00615 0.00291
N3 0.00265 0.00388 -0.00314
N4 0.00007 0.00127 0.00153
N5 -0.00555 0.00757 -0.00452
N6 0.00190 0.00420 -0.00300
O1 0.01268 0.00677 -0.00136
O2 0.00088 0.00046 -0.00116
O3 0.00447 -0.00007 -0.00234
O4 -0.03831 0.00860 -0.00517
O5 -0.01779 0.01405 -0.00249
O6 -0.00214 -0.00055 0.00096
O7 0.00005 -0.00037 0.00171
O8 0.00264 0.00123 0.00291
O9 -0.00115 -0.00411 0.00007
O10 0.00018 -0.00380 -0.00180
O11 -0.00041 0.00020 0.00038
O12 -0.00174 0.00319 0.00122
O13 -0.00146 -0.00245 0.00116
O14 -0.00135 -0.00081 -0.00121
O15 -0.00095 -0.00239 0.00068
O16 0.00469 0.00299 -0.00596
O17 -0.00677 -0.00419 0.00133
O18 0.00155 0.00013 0.00136
O19 0.00299 0.00111 -0.00145
O20 -0.00039 0.00426 -0.00144
O21 0.00650 -0.00108 0.00255
O22 -0.00128 -0.00045 0.00018
O23 0.00035 0.00007 0.00049
O24 -0.00185 -0.00144 0.00261
O25 0.00002 -0.00547 0.00038
O26 -0.00102 0.00354 -0.00184
O27 -0.00423 0.00241 0.00759
O28 -0.00105 0.00101 0.00156
O29 0.46741 -0.44378 -0.06598
O30 0.01437 0.01601 0.00694
K1 0.00090 -0.00256 0.00096
Zn1 0.00510 0.07809 -0.03420
Zn2 -0.01082 0.01087 0.01386
Zn3 -0.00026 0.01037 0.00239
Zn4 0.00617 -0.00250 -0.00516
Zn5 -0.00267 -0.00068 -0.00339
Zn6 -0.00077 -0.00012 0.00236
Cs1 -0.00178 0.00062 -0.00003
Cs2 0.00002 0.00001 0.00050
Au1 -0.00296 0.00263 0.00074
Au2 0.00256 -0.00659 0.00419
Au3 -0.00090 -0.00590 0.00177

O29 moved by 0.00568 -0.01388 0.00000
H1 0.00100 0.00105 0.00031
H2 0.00006 -0.00067 0.00042
H3 0.00150 0.00045 0.00146
H4 0.00232 -0.00193 0.00519
H5 0.00174 -0.00110 0.00101
H6 -0.00040 0.00063 -0.00007
H7 -0.00331 -0.00152 -0.00165
H8 0.00144 0.00083 0.00042
H9 0.00050 -0.00236 0.00010
H10 -0.00022 0.00043 -0.00057
H11 0.00017 0.00319 -0.00070
H12 0.38736 -0.29256 -0.07788
N1 -0.00104 0.00165 -0.00120
N2 -0.00277 0.00168 0.00023
N3 0.00241 0.00408 -0.00264
N4 -0.00034 -0.00057 0.00171
N5 0.00450 -0.00685 -0.00019
N6 -0.00135 -0.00326 -0.00462
O1 -0.00791 -0.00612 0.00426
O2 0.00164 -0.00401 -0.00013
O3 -0.00248 -0.00347 0.00539
O4 0.03688 -0.00369 0.00325
O5 0.01928 -0.01480 0.00211
O6 0.00077 0.00185 0.00073
O7 0.00037 0.00060 0.00142
O8 0.00263 0.00075 0.00250
O9 0.00038 0.00170 -0.00167
O10 -0.00207 0.00463 0.00299
O11 -0.00015 -0.00079 0.00066
O12 -0.00161 0.00035 0.00172
O13 -0.00123 0.00105 -0.00347
O14 0.00099 0.00137 -0.00208
O15 -0.00050 -0.00257 0.00110
O16 0.00301 -0.00025 -0.00229
O17 -0.00674 -0.00401 0.00167
O18 0.00077 0.00073 0.00156
O19 0.00242 0.00065 -0.00207
O20 0.00143 -0.00543 -0.00060
O21 -0.00040 0.00039 -0.00161
O22 -0.00097 -0.00009 0.00044
O23 0.00049 -0.00003 -0.00076
O24 -0.00006 0.00171 0.00388
O25 0.00106 0.00463 0.00361
O26 -0.00042 -0.00414 -0.00250
O27 0.00245 -0.00457 -0.00692
O28 -0.00079 -0.00024 0.00214
O29 -0.42707 0.43560 0.04988
O30 -0.01525 -0.01721 -0.00945
K1 -0.00030 0.00103 0.00036
Zn1 -0.00877 -0.08447 0.04009
Zn2 0.00946 -0.01062 -0.01414
Zn3 -0.00020 -0.01005 -0.00015
Zn4 -0.00378 0.00177 0.00493
Zn5 0.00007 -0.00012 0.00499
Zn6 -0.00087 0.00424 0.00082
Cs1 -0.00153 0.00115 -0.00005
Cs2 0.00010 -0.00102 -0.00068
Au1 0.00249 -0.00030 -0.00190
Au2 0.00113 0.00437 -0.00609
Au3 0.00165 0.00625 -0.00528

O29 moved by -0.00183 -0.00280 0.01462
H1 0.00113 0.00127 -0.00079
H2 0.00023 -0.00031 0.00039
H3 -0.00376 -0.00264 0.00480
H4 0.00263 -0.00108 0.00185
H5 0.00290 -0.00104 0.00085
H6 -0.00055 0.00069 -0.00061
H7 -0.00282 -0.00014 0.00072
H8 0.00115 0.00036 0.00019
H9 0.00022 0.00139 -0.00322
H10 0.00126 0.00398 -0.00126
H11 -0.00062 0.00202 0.00041
H12 -0.08654 0.04118 0.05369
N1 0.00182 0.00155 -0.00452
N2 -0.00494 0.00570 0.00034
N3 0.00131 0.00271 -0.00554
N4 -0.00050 0.00068 0.00155
N5 -0.00514 -0.00820 0.00003
N6 0.00071 0.00172 -0.00196
O1 -0.00062 -0.00411 -0.00198
O2 0.00180 -0.00159 -0.00091
O3 -0.00277 -0.00127 0.00681
O4 -0.00533 0.00594 -0.01327
O5 0.00789 -0.00493 -0.00471
O6 -0.00115 0.00117 -0.00017
O7 0.00031 -0.00012 0.00205
O8 0.00349 0.00163 0.00440
O9 -0.00146 -0.00147 -0.00156
O10 -0.00012 0.00596 0.00606
O11 -0.00081 -0.00019 0.00185
O12 -0.00082 -0.00067 0.00110
O13 0.00104 0.00225 -0.00374
O14 0.00044 0.00018 -0.00212
O15 -0.00133 -0.00359 0.00270
O16 0.00304 -0.00166 -0.00083
O17 -0.00604 -0.00285 0.00283
O18 0.00082 0.00007 0.00188
O19 0.00223 0.00086 -0.00047
O20 0.00034 -0.01055 0.00227
O21 0.00705 0.00154 0.00452
O22 -0.00085 -0.00081 0.00142
O23 -0.00083 0.00007 0.00292
O24 -0.00105 -0.00009 0.00144
O25 0.01371 0.00518 0.01443
O26 -0.00054 -0.00219 -0.00378
O27 -0.00576 0.00472 0.00529
O28 -0.00054 0.00000 0.00339
O29 0.11941 0.02366 -0.22464
O30 -0.00391 -0.00356 -0.01051
K1 0.00031 -0.00142 0.00005
Zn1 -0.01156 -0.03702 0.03294
Zn2 -0.01476 -0.02272 0.11373
Zn3 -0.00156 -0.00209 0.00958
Zn4 0.00134 -0.00111 0.00639
Zn5 -0.00281 -0.00652 0.00213
Zn6 -0.00126 0.00586 0.00074
Cs1 -0.00226 0.00107 -0.00184
Cs2 0.00058 -0.00031 -0.00351
Au1 -0.00662 0.00143 -0.00059
Au2 0.00124 -0.00249 0.00062
Au3 0.00113 0.00185 -0.00383

O29 moved by 0.00183 0.00280 -0.01462
H1 0.00076 0.00007 0.00184
H2 -0.00005 -0.00077 0.00069
H3 0.00118 0.00161 -0.00439
H4 -0.00194 0.00016 -0.00181
H5 -0.00168 0.00026 -0.00029
H6 -0.00026 0.00062 -0.00006
H7 0.00095 -0.00079 0.00015
H8 0.00133 0.00077 0.00074
H9 0.00063 -0.00222 0.00133
H10 -0.00115 -0.00449 0.00041
H11 -0.00079 -0.00034 -0.00132
H12 0.09571 -0.04495 -0.05889
N1 -0.00280 0.00042 0.00215
N2 0.00020 -0.01007 0.00281
N3 0.00377 0.00525 -0.00025
N4 0.00024 0.00003 0.00169
N5 0.00407 0.00880 -0.00455
N6 -0.00014 -0.00074 -0.00565
O1 0.00521 0.00484 0.00495
O2 0.00072 -0.00197 -0.00037
O3 0.00482 -0.00234 -0.00394
O4 0.00416 -0.00095 0.01140
O5 -0.00693 0.00460 0.00422
O6 -0.00023 0.00011 0.00188
O7 0.00011 0.00034 0.00108
O8 0.00178 0.00036 0.00101
O9 0.00067 -0.00097 -0.00003
O10 -0.00173 -0.00506 -0.00472
O11 0.00025 -0.00040 -0.00082
O12 -0.00251 0.00418 0.00183
O13 -0.00371 -0.00361 0.00138
O14 -0.00081 0.00037 -0.00117
O15 -0.00012 -0.00137 -0.00093
O16 0.00466 0.00436 -0.00740
O17 -0.00748 -0.00536 0.00017
O18 0.00150 0.00079 0.00104
O19 0.00317 0.00090 -0.00304
O20 0.00062 0.00928 -0.00414
O21 -0.00091 -0.00217 -0.00350
O22 -0.00140 0.00028 -0.00081
O23 0.00167 -0.00003 -0.00319
O24 -0.00087 0.00034 0.00504
O25 -0.01296 -0.00618 -0.01074
O26 -0.00092 0.00157 -0.00051
O27 0.00404 -0.00700 -0.00464
O28 -0.00130 0.00077 0.00031
O29 -0.12923 -0.01629 0.23886
O30 0.00335 0.00264 0.00819
K1 0.00029 -0.00011 0.00131
Zn1 0.00895 0.03426 -0.03019
Zn2 0.01625 0.02373 -0.12720
Zn3 0.00108 0.00245 -0.00737
Zn4 0.00106 0.00043 -0.00670
Zn5 0.00021 0.00577 -0.00058
Zn6 -0.00037 -0.00179 0.00239
Cs1 -0.00104 0.00070 0.00176
Cs2 -0.00045 -0.00070 0.00333
Au1 0.00624 0.00082 -0.00059
Au2 0.00243 0.00026 -0.00254
Au3 -0.00040 -0.00150 0.00038

O30 moved by 0.01500 0.00000 0.00002
H1 0.00093 0.00089 0.00049
H2 0.00156 -0.00071 0.00037
H3 -0.00261 0.00071 0.00289
H4 0.00079 0.00003 -0.00005
H5 0.00047 -0.00064 -0.00003
H6 -0.00018 0.00086 -0.00179
H7 -0.00006 -0.00238 0.00030
H8 0.00064 0.00075 0.00092
H9 0.00195 0.00056 0.00111
H10 -0.00203 0.00030 0.00009
H11 -0.00223 0.00050 -0.00053
H12 0.00608 -0.00014 -0.00040
N1 -0.00150 0.00144 -0.00061
N2 -0.00211 0.00162 -0.00084
N3 0.00477 0.00449 -0.00517
N4 0.00002 0.00137 0.00155
N5 -0.00142 -0.00294 -0.00218
N6 0.00288 0.00534 0.00558
O1 -0.00728 0.01192 -0.00202
O2 0.00053 -0.00685 -0.00243
O3 0.00137 -0.00118 0.00170
O4 -0.00203 0.00171 0.00044
O5 0.01049 0.00350 0.00342
O6 0.00570 -0.00132 0.00341
O7 0.00022 -0.00054 0.00243
O8 0.00246 0.00118 0.00381
O9 -0.00151 -0.00337 -0.00228
O10 -0.00111 0.00226 0.00113
O11 0.00001 -0.00076 0.00048
O12 -0.00186 0.00008 0.00229
O13 -0.00016 0.00075 -0.00271
O14 0.00092 0.00091 -0.00630
O15 -0.00035 -0.00230 0.00079
O16 0.00263 -0.00009 -0.00225
O17 -0.00781 -0.00434 0.00197
O18 0.00113 -0.00015 0.00132
O19 0.00216 0.00079 0.00053
O20 -0.00120 -0.00215 0.00475
O21 0.00355 0.00013 0.00065
O22 -0.00140 -0.00046 0.00012
O23 0.00066 -0.00007 -0.00132
O24 0.00559 -0.00502 -0.00866
O25 -0.00837 -0.00243 0.00537
O26 0.00177 -0.00113 -0.00214
O27 0.00803 0.00296 -0.00704
O28 -0.00029 0.00004 0.00178
O29 0.00154 0.01816 -0.00115
O30 -0.18999 -0.07025 -0.00816
K1 -0.00071 -0.00050 0.00024
Zn1 0.04002 0.01079 0.03618
Zn2 -0.00087 -0.00459 0.00344
Zn3 0.04319 -0.04046 0.00157
Zn4 -0.00729 -0.00083 0.00181
Zn5 0.01396 -0.00235 -0.01493
Zn6 -0.00219 0.00172 0.00082
Cs1 -0.00170 0.00135 0.00029
Cs2 0.00046 -0.00081 -0.00033
Au1 0.00257 0.00218 -0.00124
Au2 0.00148 -0.00040 -0.00294
Au3 0.07760 0.07984 -0.01654

O30 moved by -0.01500 0.00000 -0.00002
H1 0.00097 0.00045 0.00056
H2 -0.00139 -0.00037 0.00070
H3 0.00001 -0.00178 -0.00251
H4 -0.00015 -0.00094 0.00002
H5 0.00077 -0.00016 0.00062
H6 -0.00065 0.00044 0.00115
H7 -0.00179 0.00143 0.00057
H8 0.00183 0.00039 0.00002
H9 -0.00107 -0.00134 -0.00297
H10 0.00210 -0.00084 -0.00093
H11 0.00082 0.00118 -0.00037
H12 -0.00222 -0.00065 -0.00035
N1 0.00052 0.00052 -0.00176
N2 -0.00253 -0.00614 0.00396
N3 0.00027 0.00345 -0.00059
N4 -0.00031 -0.00068 0.00170
N5 0.00043 0.00358 -0.00250
N6 -0.00236 -0.00442 -0.01327
O1 0.01192 -0.01167 0.00499
O2 0.00195 0.00331 0.00112
O3 0.00059 -0.00238 0.00134
O4 0.00043 0.00331 -0.00243
O5 -0.00925 -0.00384 -0.00386
O6 -0.00726 0.00266 -0.00179
O7 0.00021 0.00079 0.00069
O8 0.00281 0.00080 0.00159
O9 0.00074 0.00095 0.00071
O10 -0.00079 -0.00141 0.00009
O11 -0.00057 0.00016 0.00054
O12 -0.00151 0.00346 0.00068
O13 -0.00254 -0.00213 0.00038
O14 -0.00130 -0.00037 0.00307
O15 -0.00109 -0.00265 0.00098
O16 0.00504 0.00284 -0.00600
O17 -0.00570 -0.00385 0.00103
O18 0.00119 0.00101 0.00160
O19 0.00324 0.00096 -0.00409
O20 0.00222 0.00108 -0.00682
O21 0.00252 -0.00081 0.00026
O22 -0.00083 -0.00007 0.00049
O23 0.00017 0.00012 0.00103
O24 -0.00762 0.00535 0.01534
O25 0.00944 0.00139 -0.00123
O26 -0.00320 0.00048 -0.00217
O27 -0.00968 -0.00503 0.00765
O28 -0.00155 0.00073 0.00192
O29 -0.00341 -0.01588 -0.00083
O30 0.19041 0.06773 0.00241
K1 0.00131 -0.00101 0.00110
Zn1 -0.04096 -0.00951 -0.03056
Zn2 -0.00003 0.00481 -0.00489
Zn3 -0.04543 0.04409 0.00046
Zn4 0.00967 0.00016 -0.00209
Zn5 -0.01686 0.00157 0.01637
Zn6 0.00055 0.00239 0.00232
Cs1 -0.00159 0.00041 -0.00037
Cs2 -0.00035 -0.00020 0.00015
Au1 -0.00298 0.00004 0.00004
Au2 0.00217 -0.00185 0.00110
Au3 -0.07744 -0.08208 0.01358

O30 moved by -0.00568 0.01388 0.00000
H1 0.00095 0.00111 0.00010
H2 -0.00174 -0.00118 0.00000
H3 -0.00124 0.00008 0.00440
H4 0.00033 -0.00017 -0.00021
H5 0.00052 -0.00019 0.00011
H6 -0.00046 0.00076 0.00057
H7 -0.00149 -0.00007 0.00052
H8 0.00338 0.00083 -0.00068
H9 0.00038 -0.00089 -0.00104
H10 0.00550 0.00054 -0.00120
H11 -0.00214 0.00058 -0.00051
H12 0.00288 -0.00238 -0.00138
N1 -0.00066 0.00135 -0.00089
N2 -0.00558 0.00273 0.00379
N3 0.00413 0.00407 -0.00412
N4 0.00217 -0.00157 0.00129
N5 -0.00269 -0.00203 -0.00223
N6 -0.00194 -0.00488 -0.01145
O1 0.01126 0.00095 -0.00349
O2 -0.00065 0.00334 0.00456
O3 0.00233 -0.00019 0.00130
O4 -0.00519 0.01092 -0.00341
O5 -0.00257 -0.00247 -0.00139
O6 -0.00723 0.00403 0.00059
O7 -0.00015 0.00097 0.00083
O8 0.00220 0.00149 0.00322
O9 -0.00027 0.00049 0.00011
O10 -0.00093 0.00135 0.00064
O11 -0.00016 -0.00073 0.00056
O12 -0.00078 -0.00025 -0.00158
O13 -0.00005 0.00068 -0.00292
O14 -0.00076 -0.00020 0.00284
O15 -0.00077 -0.00269 0.00080
O16 0.00462 0.00048 -0.00427
O17 -0.00761 -0.00531 0.00126
O18 0.00030 0.00222 0.00226
O19 0.00246 -0.00006 -0.00030
O20 0.00150 -0.00411 0.00028
O21 0.00450 0.00003 0.00065
O22 -0.00272 0.00059 -0.00013
O23 0.00059 -0.00010 -0.00027
O24 -0.00755 0.00356 0.01398
O25 0.00190 0.01697 -0.02620
O26 0.00075 -0.00070 -0.00143
O27 -0.00094 -0.00435 0.00155
O28 -0.00232 0.00023 0.00287
O29 0.00994 0.01605 0.00170
O30 0.01341 -0.25207 0.02274
K1 0.00044 -0.00050 0.00104
Zn1 -0.00018 0.00840 0.00292
Zn2 -0.00799 -0.00238 0.00157
Zn3 -0.05511 0.06781 -0.00156
Zn4 0.00327 0.00221 -0.00094
Zn5 -0.00888 0.00924 0.01180
Zn6 -0.00077 0.00099 0.00016
Cs1 -0.00142 0.00033 -0.00028
Cs2 -0.00030 -0.00071 0.00005
Au1 0.00203 -0.00415 -0.00304
Au2 0.00141 -0.00129 0.00322
Au3 0.05001 0.13021 -0.01935

O30 moved by 0.00568 -0.01388 0.00000
H1 0.00094 0.00022 0.00095
H2 0.00192 0.00010 0.00107
H3 -0.00138 -0.00116 -0.00408
H4 0.00031 -0.00071 0.00017
H5 0.00072 -0.00060 0.00048
H6 -0.00036 0.00056 -0.00123
H7 -0.00039 -0.00085 0.00034
H8 -0.00092 0.00029 0.00162
H9 0.00043 0.00008 -0.00085
H10 -0.00534 -0.00103 0.00027
H11 0.00074 0.00109 -0.00039
H12 0.00094 0.00154 0.00062
N1 -0.00030 0.00061 -0.00149
N2 0.00091 -0.00722 -0.00064
N3 0.00094 0.00389 -0.00167
N4 -0.00242 0.00227 0.00195
N5 0.00170 0.00271 -0.00246
N6 0.00248 0.00583 0.00376
O1 -0.00717 -0.00049 0.00655
O2 0.00319 -0.00690 -0.00592
O3 -0.00035 -0.00337 0.00173
O4 0.00351 -0.00563 0.00145
O5 0.00354 0.00208 0.00083
O6 0.00577 -0.00269 0.00110
O7 0.00057 -0.00075 0.00230
O8 0.00307 0.00049 0.00218
O9 -0.00050 -0.00292 -0.00167
O10 -0.00097 -0.00052 0.00058
O11 -0.00040 0.00015 0.00046
O12 -0.00258 0.00379 0.00454
O13 -0.00266 -0.00208 0.00062
O14 0.00038 0.00072 -0.00606
O15 -0.00069 -0.00227 0.00098
O16 0.00308 0.00227 -0.00398
O17 -0.00591 -0.00289 0.00173
O18 0.00201 -0.00136 0.00066
O19 0.00296 0.00183 -0.00322
O20 -0.00049 0.00299 -0.00235
O21 0.00157 -0.00072 0.00026
O22 0.00046 -0.00112 0.00074
O23 0.00025 0.00015 0.00000
O24 0.00549 -0.00329 -0.00734
O25 -0.00070 -0.01761 0.02952
O26 -0.00221 0.00008 -0.00288
O27 -0.00096 0.00217 -0.00069
O28 0.00048 0.00055 0.00083
O29 -0.01158 -0.01386 -0.00365
O30 -0.00283 0.24904 -0.02506
K1 0.00016 -0.00102 0.00031
Zn1 -0.00294 -0.00859 -0.00071
Zn2 0.00701 0.00270 -0.00302
Zn3 0.04860 -0.06086 0.00326
Zn4 -0.00078 -0.00292 0.00066
Zn5 0.00598 -0.00979 -0.00984
Zn6 -0.00087 0.00311 0.00300
Cs1 -0.00187 0.00143 0.00020
Cs2 0.00041 -0.00030 -0.00022
Au1 -0.00242 0.00645 0.00186
Au2 0.00227 -0.00101 -0.00503
Au3 -0.05287 -0.13465 0.01690

O30 moved by -0.00183 -0.00280 0.01462
H1 0.00086 0.00125 -0.00067
H2 -0.00199 -0.00059 0.00029
H3 0.00063 0.00139 -0.00076
H4 -0.00027 -0.00089 0.00103
H5 0.00045 -0.00068 0.00044
H6 -0.00075 0.00068 0.00027
H7 -0.00003 -0.00106 0.00025
H8 0.00355 0.00076 -0.00071
H9 -0.00084 -0.00094 -0.00344
H10 -0.00413 -0.00411 -0.00308
H11 0.00018 0.00079 0.00009
H12 0.00247 -0.00055 0.00010
N1 0.00152 0.00213 -0.00485
N2 -0.00180 0.01200 -0.00397
N3 -0.00037 0.00195 -0.00632
N4 -0.00211 0.00021 0.00198
N5 0.00016 0.00012 -0.00254
N6 -0.00063 -0.00238 -0.00925
O1 0.00202 -0.00657 -0.01351
O2 -0.00242 0.00877 0.00340
O3 -0.00028 -0.00284 0.00120
O4 -0.00006 0.00359 -0.00419
O5 0.00335 0.00204 -0.00078
O6 0.00266 -0.00091 -0.00181
O7 0.00067 0.00045 0.00143
O8 0.00393 0.00221 0.00491
O9 0.00006 0.00059 -0.00022
O10 -0.00083 0.00072 0.00116
O11 -0.00057 -0.00042 0.00185
O12 0.00018 -0.00110 0.00303
O13 -0.00151 -0.00087 -0.00091
O14 -0.00031 0.00011 0.00033
O15 -0.00117 -0.00387 0.00307
O16 0.00060 -0.00321 0.00018
O17 -0.00502 -0.00261 0.00269
O18 0.00216 0.00036 0.00157
O19 0.00485 0.00282 -0.00047
O20 0.00062 -0.00777 0.01913
O21 0.00249 -0.00024 0.00084
O22 0.00064 -0.00066 0.00189
O23 -0.00088 -0.00013 0.00278
O24 -0.00548 0.00366 0.00841
O25 0.00460 -0.03139 0.02544
O26 -0.00188 0.00002 -0.00443
O27 -0.01186 -0.00420 0.00320
O28 -0.00220 0.00020 0.00324
O29 -0.00126 0.00415 -0.00870
O30 0.02881 0.08732 -0.20040
K1 0.00008 -0.00036 -0.00028
Zn1 0.03104 0.00811 0.04042
Zn2 0.00619 0.00636 0.00556
Zn3 0.00407 -0.01061 0.01411
Zn4 0.00304 -0.00128 0.00602
Zn5 -0.02006 0.00219 0.07002
Zn6 -0.00127 0.00160 0.00375
Cs1 -0.00131 0.00127 -0.00222
Cs2 0.00021 -0.00112 -0.00300
Au1 -0.00335 0.00303 0.00156
Au2 0.00285 -0.00372 0.00252
Au3 -0.04037 -0.06578 0.03831

O30 moved by 0.00183 0.00280 -0.01462
H1 0.00104 0.00009 0.00172
H2 0.00217 -0.00048 0.00079
H3 -0.00320 -0.00239 0.00113
H4 0.00092 0.00000 -0.00106
H5 0.00079 -0.00011 0.00014
H6 -0.00005 0.00062 -0.00095
H7 -0.00184 0.00013 0.00061
H8 -0.00110 0.00036 0.00165
H9 0.00171 0.00016 0.00156
H10 0.00426 0.00369 0.00221
H11 -0.00160 0.00088 -0.00100
H12 0.00137 -0.00025 -0.00084
N1 -0.00250 -0.00016 0.00248
N2 -0.00287 -0.01625 0.00706
N3 0.00544 0.00600 0.00061
N4 0.00188 0.00051 0.00125
N5 -0.00116 0.00052 -0.00214
N6 0.00121 0.00337 0.00163
O1 0.00236 0.00697 0.01620
O2 0.00509 -0.01247 -0.00479
O3 0.00226 -0.00072 0.00185
O4 -0.00152 0.00149 0.00230
O5 -0.00233 -0.00238 0.00026
O6 -0.00403 0.00217 0.00353
O7 -0.00026 -0.00023 0.00171
O8 0.00134 -0.00024 0.00046
O9 -0.00084 -0.00303 -0.00137
O10 -0.00107 0.00012 0.00005
O11 0.00001 -0.00017 -0.00083
O12 -0.00349 0.00458 -0.00007
O13 -0.00118 -0.00051 -0.00143
O14 -0.00006 0.00043 -0.00363
O15 -0.00027 -0.00108 -0.00130
O16 0.00703 0.00589 -0.00839
O17 -0.00847 -0.00559 0.00029
O18 0.00014 0.00050 0.00135
O19 0.00048 -0.00108 -0.00313
O20 0.00041 0.00658 -0.02062
O21 0.00359 -0.00044 0.00006
O22 -0.00291 0.00013 -0.00130
O23 0.00173 0.00018 -0.00306
O24 0.00350 -0.00338 -0.00194
O25 -0.00365 0.03146 -0.02201
O26 0.00044 -0.00065 0.00015
O27 0.01025 0.00211 -0.00245
O28 0.00037 0.00057 0.00046
O29 -0.00068 -0.00226 0.00675
O30 -0.03375 -0.08760 0.20543
K1 0.00052 -0.00115 0.00164
Zn1 -0.03159 -0.00711 -0.03654
Zn2 -0.00718 -0.00612 -0.00712
Zn3 -0.00409 0.01051 -0.01173
Zn4 -0.00062 0.00058 -0.00634
Zn5 0.01976 -0.00375 -0.07624
Zn6 -0.00035 0.00252 -0.00065
Cs1 -0.00198 0.00050 0.00216
Cs2 -0.00010 0.00010 0.00283
Au1 0.00296 -0.00076 -0.00275
Au2 0.00079 0.00148 -0.00441
Au3 0.04088 0.06517 -0.04224

K1 moved by 0.01500 0.00000 0.00002
H1 0.00117 0.00271 -0.00153
H2 0.00016 -0.00060 0.00055
H3 -0.00036 -0.00118 -0.00163
H4 0.00084 0.00068 -0.00032
H5 0.00055 -0.00060 0.00012
H6 -0.00042 0.00070 -0.00051
H7 -0.00206 -0.00074 0.00043
H8 0.00176 0.00064 0.00024
H9 0.00036 -0.00028 -0.00213
H10 0.00015 -0.00020 -0.00038
H11 -0.00078 0.00065 -0.00137
H12 0.00173 -0.00043 -0.00055
N1 0.00587 0.00139 -0.01043
N2 0.01071 -0.00986 -0.00690
N3 0.00287 0.00448 -0.00107
N4 -0.00104 0.00008 0.00193
N5 -0.00501 -0.01229 0.00046
N6 0.00560 0.00766 -0.00741
O1 0.00155 0.00056 0.00279
O2 0.00085 -0.00186 -0.00036
O3 0.00111 -0.00153 0.00190
O4 -0.00123 0.00159 -0.00087
O5 0.00368 -0.00147 0.00071
O6 -0.00052 0.00072 0.00120
O7 0.00059 0.00037 0.00165
O8 0.00227 0.00103 0.00151
O9 -0.00278 -0.00524 -0.00074
O10 -0.00110 0.00491 -0.00029
O11 0.00154 0.00008 -0.00003
O12 -0.00328 0.00604 0.00470
O13 0.00646 -0.00075 -0.00291
O14 0.00187 0.00224 0.00079
O15 0.00206 -0.00557 -0.00023
O16 -0.00144 0.00099 0.00017
O17 -0.00715 -0.00403 0.00098
O18 0.00139 0.00043 0.00157
O19 0.00306 0.00068 -0.00256
O20 -0.00144 0.00325 -0.00104
O21 0.00611 0.00206 -0.00051
O22 -0.00071 -0.00023 -0.00017
O23 -0.00282 0.00008 0.00352
O24 -0.00225 -0.00141 0.00592
O25 0.00032 -0.00047 0.00201
O26 -0.00038 -0.00046 -0.00165
O27 -0.00102 -0.00099 0.00117
O28 -0.00104 -0.00096 0.00343
O29 -0.00081 0.00175 -0.00085
O30 -0.00133 -0.00080 -0.00159
K1 -0.02727 0.00602 0.00806
Zn1 -0.00010 -0.00293 0.00433
Zn2 -0.00044 -0.00025 -0.00118
Zn3 0.00069 0.00066 0.00005
Zn4 -0.00024 -0.00010 0.00010
Zn5 -0.00060 -0.00014 0.00073
Zn6 -0.00149 0.00190 0.00098
Cs1 0.00000 0.00162 0.00050
Cs2 0.00101 -0.00115 0.00008
Au1 0.00018 0.00081 -0.00091
Au2 0.00183 -0.00109 -0.00098
Au3 0.00071 0.00076 -0.00151

K1 moved by -0.01500 0.00000 -0.00002
H1 0.00072 -0.00136 0.00258
H2 0.00002 -0.00047 0.00053
H3 -0.00224 0.00011 0.00198
H4 -0.00019 -0.00157 0.00027
H5 0.00069 -0.00019 0.00047
H6 -0.00039 0.00061 -0.00015
H7 0.00017 -0.00022 0.00045
H8 0.00071 0.00049 0.00069
H9 0.00048 -0.00052 0.00027
H10 0.00000 -0.00031 -0.00044
H11 -0.00064 0.00103 0.00047
H12 0.00213 -0.00037 -0.00021
N1 -0.00682 0.00057 0.00811
N2 -0.01552 0.00550 0.00997
N3 0.00219 0.00347 -0.00471
N4 0.00078 0.00061 0.00131
N5 0.00392 0.01294 -0.00514
N6 -0.00504 -0.00666 -0.00017
O1 0.00307 0.00015 0.00014
O2 0.00168 -0.00168 -0.00094
O3 0.00087 -0.00204 0.00114
O4 -0.00039 0.00352 -0.00106
O5 -0.00265 0.00113 -0.00129
O6 -0.00087 0.00056 0.00049
O7 -0.00017 -0.00014 0.00148
O8 0.00300 0.00096 0.00390
O9 0.00201 0.00282 -0.00085
O10 -0.00077 -0.00409 0.00152
O11 -0.00216 -0.00069 0.00119
O12 -0.00056 -0.00252 -0.00185
O13 -0.00888 -0.00098 0.00050
O14 -0.00211 -0.00146 -0.00408
O15 -0.00363 0.00073 0.00219
O16 0.00911 0.00171 -0.00840
O17 -0.00636 -0.00417 0.00202
O18 0.00093 0.00043 0.00135
O19 0.00234 0.00108 -0.00096
O20 0.00247 -0.00443 -0.00093
O21 0.00002 -0.00270 0.00141
O22 -0.00154 -0.00030 0.00078
O23 0.00363 -0.00003 -0.00378
O24 0.00033 0.00165 0.00058
O25 0.00070 -0.00037 0.00188
O26 -0.00106 -0.00017 -0.00267
O27 -0.00079 -0.00116 -0.00039
O28 -0.00080 0.00172 0.00027
O29 -0.00106 0.00035 -0.00116
O30 0.00068 -0.00028 -0.00079
K1 0.02827 -0.00758 -0.00690
Zn1 -0.00240 0.00296 -0.00171
Zn2 -0.00052 0.00052 -0.00028
Zn3 -0.00110 -0.00024 0.00221
Zn4 0.00267 -0.00062 -0.00036
Zn5 -0.00201 -0.00064 0.00085
Zn6 -0.00014 0.00221 0.00217
Cs1 -0.00330 0.00012 -0.00056
Cs2 -0.00089 0.00016 -0.00024
Au1 -0.00054 0.00146 -0.00028
Au2 0.00184 -0.00119 -0.00088
Au3 0.00004 -0.00040 -0.00199

K1 moved by -0.00568 0.01388 0.00000
H1 0.00099 -0.00008 0.00095
H2 0.00008 -0.00032 0.00056
H3 -0.00300 -0.00024 0.00374
H4 0.00122 0.00035 -0.00022
H5 0.00051 -0.00023 0.00038
H6 -0.00037 0.00052 -0.00033
H7 -0.00165 0.00409 -0.00222
H8 0.00118 0.00052 0.00044
H9 0.00055 -0.00053 -0.00044
H10 0.00012 -0.00036 -0.00039
H11 -0.00092 0.00038 0.00046
H12 0.00225 0.00024 0.00060
N1 -0.00283 -0.00956 0.00607
N2 -0.00785 -0.00173 0.00484
N3 0.00107 0.00208 -0.00597
N4 -0.00016 0.00133 0.00190
N5 -0.01219 0.02153 -0.00450
N6 0.00483 0.00785 -0.00785
O1 0.00368 0.00028 -0.00097
O2 0.00141 -0.00180 -0.00061
O3 0.00103 -0.00212 0.00146
O4 -0.00161 0.00160 -0.00145
O5 -0.00036 0.00348 -0.00156
O6 -0.00084 0.00020 0.00121
O7 -0.00001 -0.00040 0.00139
O8 0.00376 0.00152 0.00493
O9 -0.00203 -0.00561 -0.00057
O10 0.00425 -0.00965 0.00165
O11 -0.00104 0.00520 -0.00071
O12 -0.00067 0.00132 0.00054
O13 -0.00551 0.00079 -0.00022
O14 -0.00004 0.00250 0.00073
O15 -0.00378 0.00507 0.00229
O16 0.00561 0.00198 -0.00593
O17 -0.00572 -0.00348 0.00212
O18 0.00132 0.00004 0.00142
O19 0.00231 0.00121 -0.00015
O20 0.00136 -0.00041 -0.00132
O21 0.00706 0.00379 0.00044
O22 -0.00117 -0.00045 0.00020
O23 0.00179 0.00187 -0.00249
O24 -0.00246 -0.00063 0.00535
O25 0.00050 -0.00044 0.00193
O26 -0.00105 0.00081 -0.00208
O27 -0.00052 -0.00132 0.00066
O28 -0.00103 0.00083 0.00158
O29 -0.00062 -0.00086 -0.00195
O30 0.00030 -0.00008 -0.00057
K1 0.01691 -0.03980 0.00080
Zn1 -0.00499 0.00337 -0.00054
Zn2 -0.00072 0.00078 -0.00026
Zn3 0.00050 0.00098 0.00040
Zn4 0.00245 -0.00090 -0.00368
Zn5 -0.00204 -0.00070 0.00019
Zn6 -0.00029 0.00236 0.00134
Cs1 -0.00301 0.00185 -0.00056
Cs2 0.00027 0.00105 -0.00038
Au1 -0.00075 0.00200 -0.00017
Au2 0.00193 -0.00134 -0.00071
Au3 -0.00008 -0.00076 -0.00177

K1 moved by 0.00568 -0.01388 0.00000
H1 0.00090 0.00144 0.00009
H2 0.00011 -0.00075 0.00052
H3 0.00043 -0.00081 -0.00344
H4 -0.00058 -0.00123 0.00017
H5 0.00072 -0.00056 0.00021
H6 -0.00044 0.00079 -0.00033
H7 -0.00023 -0.00497 0.00301
H8 0.00129 0.00060 0.00050
H9 0.00029 -0.00026 -0.00144
H10 0.00002 -0.00015 -0.00043
H11 -0.00049 0.00131 -0.00136
H12 0.00160 -0.00105 -0.00137
N1 0.00192 0.01147 -0.00850
N2 0.00319 -0.00281 -0.00174
N3 0.00402 0.00590 0.00021
N4 -0.00009 -0.00065 0.00135
N5 0.01133 -0.02114 -0.00020
N6 -0.00425 -0.00690 0.00024
O1 0.00092 0.00042 0.00394
O2 0.00112 -0.00174 -0.00069
O3 0.00095 -0.00145 0.00158
O4 0.00001 0.00351 -0.00047
O5 0.00129 -0.00358 0.00070
O6 -0.00055 0.00108 0.00049
O7 0.00044 0.00064 0.00174
O8 0.00150 0.00045 0.00046
O9 0.00127 0.00321 -0.00102
O10 -0.00614 0.01049 -0.00041
O11 0.00047 -0.00576 0.00174
O12 -0.00275 0.00224 0.00241
O13 0.00323 -0.00266 -0.00220
O14 -0.00019 -0.00179 -0.00403
O15 0.00210 -0.00991 -0.00022
O16 0.00206 0.00076 -0.00230
O17 -0.00782 -0.00473 0.00087
O18 0.00099 0.00082 0.00149
O19 0.00309 0.00054 -0.00339
O20 -0.00034 -0.00066 -0.00068
O21 -0.00096 -0.00514 0.00046
O22 -0.00109 -0.00008 0.00041
O23 -0.00098 -0.00182 0.00224
O24 0.00054 0.00090 0.00115
O25 0.00051 -0.00040 0.00195
O26 -0.00040 -0.00144 -0.00224
O27 -0.00128 -0.00083 0.00013
O28 -0.00080 -0.00007 0.00213
O29 -0.00124 0.00297 -0.00004
O30 -0.00094 -0.00099 -0.00182
K1 -0.01670 0.03907 0.00083
Zn1 0.00242 -0.00339 0.00318
Zn2 -0.00023 -0.00051 -0.00121
Zn3 -0.00092 -0.00057 0.00186
Zn4 -0.00001 0.00019 0.00339
Zn5 -0.00057 -0.00008 0.00140
Zn6 -0.00134 0.00175 0.00180
Cs1 -0.00026 -0.00007 0.00050
Cs2 -0.00016 -0.00208 0.00022
Au1 0.00039 0.00026 -0.00102
Au2 0.00174 -0.00094 -0.00114
Au3 0.00083 0.00114 -0.00172

K1 moved by -0.00183 -0.00280 0.01462
H1 0.00023 -0.00260 0.00413
H2 0.00046 -0.00023 0.00111
H3 -0.00186 0.00027 -0.00075
H4 0.00049 -0.00021 -0.00026
H5 0.00028 -0.00027 0.00092
H6 -0.00036 0.00049 0.00136
H7 -0.00029 -0.00336 0.00096
H8 0.00014 0.00052 0.00139
H9 0.00023 -0.00059 0.00143
H10 0.00024 -0.00020 0.00017
H11 -0.00221 0.00167 0.00142
H12 0.00203 0.00025 -0.00047
N1 -0.01221 0.00663 0.01023
N2 -0.00120 -0.00082 -0.00224
N3 0.00411 0.00625 0.00317
N4 0.00018 0.00297 0.00147
N5 0.00492 0.00052 -0.00385
N6 -0.00152 -0.00456 -0.00771
O1 0.00298 -0.00018 0.00150
O2 0.00129 -0.00121 -0.00256
O3 0.00134 -0.00177 -0.00014
O4 -0.00113 0.00205 -0.00162
O5 0.00046 -0.00357 0.00377
O6 -0.00026 0.00087 -0.00087
O7 -0.00026 -0.00123 0.00011
O8 0.00075 0.00041 -0.00094
O9 0.00019 0.00097 0.00056
O10 -0.00213 0.00081 0.00107
O11 -0.00110 -0.00380 0.00414
O12 -0.00172 0.00189 0.00326
O13 -0.00348 -0.00123 0.00141
O14 -0.00030 0.00003 -0.00003
O15 -0.00211 -0.00058 0.00416
O16 0.00273 0.00073 -0.00099
O17 -0.00774 -0.00454 0.00013
O18 0.00152 -0.00059 0.00104
O19 0.00372 0.00086 -0.00494
O20 -0.00023 -0.00165 0.00043
O21 0.00029 -0.00193 0.00270
O22 -0.00152 -0.00072 0.00004
O23 0.00492 -0.00153 -0.00636
O24 0.00026 0.00241 0.00527
O25 0.00054 -0.00065 0.00045
O26 0.00041 -0.00096 -0.00646
O27 -0.00127 -0.00077 -0.00265
O28 -0.00042 0.00255 -0.00161
O29 -0.00141 0.00146 -0.00150
O30 -0.00066 -0.00036 -0.00222
K1 0.01019 0.00859 -0.02598
Zn1 0.00312 -0.00158 0.00099
Zn2 -0.00040 0.00018 0.00138
Zn3 -0.00062 0.00022 0.00262
Zn4 0.00090 -0.00264 0.00605
Zn5 -0.00090 -0.00043 0.00350
Zn6 -0.00145 0.00166 0.00548
Cs1 -0.00179 0.00017 -0.00105
Cs2 -0.00064 -0.00041 -0.00065
Au1 -0.00044 0.00146 -0.00022
Au2 0.00221 -0.00173 0.00016
Au3 0.00043 0.00003 -0.00191

K1 moved by 0.00183 0.00280 -0.01462
H1 0.00165 0.00394 -0.00307
H2 -0.00028 -0.00084 -0.00003
H3 -0.00074 -0.00132 0.00115
H4 0.00016 -0.00068 0.00023
H5 0.00096 -0.00052 -0.00034
H6 -0.00046 0.00082 -0.00201
H7 -0.00162 0.00246 -0.00010
H8 0.00232 0.00060 -0.00045
H9 0.00062 -0.00021 -0.00330
H10 -0.00009 -0.00031 -0.00100
H11 0.00083 -0.00001 -0.00234
H12 0.00183 -0.00106 -0.00028
N1 0.01110 -0.00456 -0.01251
N2 -0.00345 -0.00364 0.00533
N3 0.00099 0.00174 -0.00891
N4 -0.00042 -0.00223 0.00177
N5 -0.00595 0.00026 -0.00086
N6 0.00206 0.00551 0.00020
O1 0.00163 0.00089 0.00142
O2 0.00123 -0.00233 0.00126
O3 0.00063 -0.00179 0.00317
O4 -0.00048 0.00307 -0.00032
O5 0.00040 0.00361 -0.00472
O6 -0.00114 0.00039 0.00256
O7 0.00067 0.00143 0.00301
O8 0.00450 0.00157 0.00631
O9 -0.00095 -0.00340 -0.00216
O10 0.00026 -0.00003 0.00016
O11 0.00022 0.00303 -0.00262
O12 -0.00162 0.00166 -0.00030
O13 0.00076 -0.00017 -0.00373
O14 -0.00008 0.00052 -0.00328
O15 0.00048 -0.00427 -0.00220
O16 0.00496 0.00200 -0.00723
O17 -0.00580 -0.00367 0.00287
O18 0.00080 0.00144 0.00188
O19 0.00168 0.00090 0.00141
O20 0.00124 0.00054 -0.00242
O21 0.00579 0.00123 -0.00180
O22 -0.00075 0.00018 0.00057
O23 -0.00408 0.00157 0.00609
O24 -0.00220 -0.00217 0.00118
O25 0.00048 -0.00020 0.00343
O26 -0.00187 0.00034 0.00220
O27 -0.00052 -0.00139 0.00342
O28 -0.00140 -0.00177 0.00531
O29 -0.00046 0.00065 -0.00053
O30 0.00002 -0.00071 -0.00018
K1 -0.00871 -0.01062 0.02698
Zn1 -0.00568 0.00159 0.00171
Zn2 -0.00056 0.00009 -0.00283
Zn3 0.00021 0.00019 -0.00034
Zn4 0.00153 0.00199 -0.00637
Zn5 -0.00171 -0.00035 -0.00189
Zn6 -0.00018 0.00244 -0.00235
Cs1 -0.00151 0.00160 0.00096
Cs2 0.00076 -0.00061 0.00045
Au1 0.00007 0.00082 -0.00097
Au2 0.00146 -0.00056 -0.00201
Au3 0.00031 0.00034 -0.00159

Zn1 moved by 0.01500 0.00000 0.00002
H1 0.00104 0.00058 0.00047
H2 0.00039 -0.00019 0.00068
H3 -0.00057 -0.00012 -0.00162
H4 0.00074 -0.00052 0.00004
H5 0.00073 -0.00006 0.00006
H6 -0.00063 0.00058 -0.00130
H7 0.01823 -0.00120 0.00465
H8 0.00019 0.00026 0.00063
H9 0.00175 -0.00041 -0.00182
H10 0.00088 0.00001 -0.00029
H11 0.00115 0.00023 -0.00047
H12 -0.00149 -0.00867 0.00308
N1 -0.00089 0.00056 -0.00123
N2 -0.00646 0.03115 -0.00815
N3 0.00325 0.00490 -0.00183
N4 0.00112 0.00125 0.00135
N5 -0.00782 0.01081 -0.00418
N6 0.00490 0.00399 -0.00742
O1 0.00062 -0.00355 0.00232
O2 0.00286 -0.00315 -0.00213
O3 0.00108 -0.00184 0.00225
O4 -0.00015 0.00440 -0.00168
O5 0.11329 -0.01881 0.01551
O6 -0.00482 -0.00079 0.00256
O7 -0.00016 -0.00065 0.00211
O8 0.00218 0.00031 0.00173
O9 -0.00193 -0.00334 -0.00050
O10 0.00280 -0.00761 -0.00226
O11 -0.00003 0.00003 0.00038
O12 0.00709 -0.00676 -0.00019
O13 -0.00245 -0.00401 0.00018
O14 -0.00340 -0.00146 0.00035
O15 -0.00013 -0.00236 0.00082
O16 -0.00002 -0.00742 0.00111
O17 -0.00738 -0.00459 0.00126
O18 0.00076 0.00020 0.00162
O19 0.00173 0.00063 -0.00239
O20 0.03299 -0.00222 -0.04081
O21 0.00771 -0.00117 0.00108
O22 -0.00206 -0.00045 0.00021
O23 0.00112 0.00017 0.00040
O24 -0.00700 0.00077 0.00420
O25 0.00184 0.00284 -0.00052
O26 -0.00420 0.00436 0.00232
O27 0.00259 -0.00201 0.00565
O28 -0.00028 0.00071 0.00235
O29 0.00802 0.01175 -0.00806
O30 0.03937 0.01688 0.03806
K1 0.00145 -0.00430 0.00466
Zn1 -0.23888 -0.01192 -0.00252
Zn2 -0.00447 0.00230 -0.00286
Zn3 0.01573 -0.01026 0.00979
Zn4 0.01715 -0.00315 -0.02496
Zn5 -0.00802 -0.00147 0.00905
Zn6 0.00079 0.00191 -0.00072
Cs1 -0.00085 0.00217 0.00023
Cs2 -0.00033 -0.00189 -0.00153
Au1 -0.00070 0.00219 0.00014
Au2 0.00140 -0.00121 -0.00029
Au3 0.00807 0.01162 -0.00157

Zn1 moved by -0.01500 0.00000 -0.00002
H1 0.00086 0.00077 0.00058
H2 -0.00020 -0.00088 0.00039
H3 -0.00204 -0.00094 0.00198
H4 -0.00009 -0.00035 -0.00009
H5 0.00051 -0.00073 0.00052
H6 -0.00019 0.00073 0.00063
H7 -0.01936 0.00018 -0.00368
H8 0.00227 0.00086 0.00030
H9 -0.00089 -0.00039 -0.00005
H10 -0.00074 -0.00051 -0.00053
H11 -0.00255 0.00145 -0.00043
H12 0.00540 0.00790 -0.00382
N1 -0.00009 0.00141 -0.00115
N2 0.00183 -0.03550 0.01117
N3 0.00184 0.00306 -0.00395
N4 -0.00137 -0.00054 0.00190
N5 0.00679 -0.01017 -0.00053
N6 -0.00433 -0.00298 -0.00012
O1 0.00401 0.00424 0.00062
O2 -0.00033 -0.00040 0.00083
O3 0.00090 -0.00173 0.00079
O4 -0.00151 0.00070 -0.00025
O5 -0.10153 0.01578 -0.01546
O6 0.00344 0.00207 -0.00086
O7 0.00058 0.00087 0.00102
O8 0.00309 0.00167 0.00367
O9 0.00115 0.00088 -0.00109
O10 -0.00466 0.00844 0.00348
O11 -0.00053 -0.00062 0.00065
O12 -0.01043 0.01024 0.00319
O13 -0.00025 0.00262 -0.00251
O14 0.00302 0.00201 -0.00367
O15 -0.00132 -0.00259 0.00096
O16 0.00765 0.01009 -0.00924
O17 -0.00614 -0.00362 0.00174
O18 0.00155 0.00066 0.00130
O19 0.00366 0.00112 -0.00113
O20 -0.03245 0.00058 0.04094
O21 -0.00162 0.00049 -0.00016
O22 -0.00020 -0.00008 0.00039
O23 -0.00028 -0.00012 -0.00067
O24 0.00512 -0.00055 0.00226
O25 -0.00085 -0.00368 0.00441
O26 0.00273 -0.00498 -0.00662
O27 -0.00437 -0.00015 -0.00487
O28 -0.00156 0.00007 0.00135
O29 -0.01020 -0.01050 0.00634
O30 -0.04159 -0.01923 -0.04337
K1 -0.00085 0.00276 -0.00330
Zn1 0.22718 0.01736 0.00524
Zn2 0.00345 -0.00205 0.00149
Zn3 -0.01629 0.01082 -0.00772
Zn4 -0.01452 0.00238 0.02450
Zn5 0.00541 0.00070 -0.00744
Zn6 -0.00242 0.00220 0.00385
Cs1 -0.00245 -0.00039 -0.00030
Cs2 0.00045 0.00086 0.00135
Au1 0.00032 0.00007 -0.00130
Au2 0.00226 -0.00108 -0.00157
Au3 -0.00737 -0.01131 -0.00201

Zn1 moved by -0.00568 0.01388 0.00000
H1 0.00099 0.00110 0.00008
H2 0.00020 -0.00046 0.00055
H3 0.00060 0.00106 0.00001
H4 -0.00039 -0.00035 0.00116
H5 0.00137 -0.00078 0.00038
H6 -0.00023 0.00073 -0.00014
H7 0.00262 -0.00398 -0.00065
H8 0.00135 0.00059 0.00051
H9 -0.00020 0.00055 -0.00131
H10 0.00018 0.00110 -0.00062
H11 -0.00094 0.00275 -0.00066
H12 -0.00386 0.01373 -0.00396
N1 0.00023 0.00214 -0.00300
N2 0.02102 -0.01396 -0.02197
N3 0.00237 0.00410 -0.00244
N4 -0.00035 -0.00021 0.00165
N5 0.00395 0.00680 0.00002
N6 -0.00292 -0.00538 -0.00340
O1 -0.00056 -0.00322 0.00194
O2 0.00115 -0.00235 -0.00030
O3 -0.00034 -0.00306 0.00388
O4 0.00663 -0.00151 0.00151
O5 -0.06048 0.01907 -0.00678
O6 0.00048 0.00281 -0.00013
O7 0.00037 0.00048 0.00160
O8 0.00268 0.00072 0.00247
O9 0.00169 0.00193 -0.00109
O10 -0.00243 -0.00132 -0.00145
O11 -0.00036 -0.00070 0.00120
O12 -0.01115 0.00468 0.01038
O13 -0.00271 -0.00281 -0.00085
O14 0.00153 0.00222 -0.00283
O15 -0.00083 -0.00314 0.00228
O16 -0.00023 0.00535 -0.00077
O17 -0.00662 -0.00386 0.00163
O18 0.00090 0.00052 0.00149
O19 0.00277 0.00080 -0.00223
O20 -0.00603 0.01085 0.00357
O21 0.00033 -0.00190 -0.00173
O22 -0.00089 -0.00030 0.00053
O23 -0.00019 -0.00011 0.00082
O24 0.00161 0.00151 0.00419
O25 0.00377 0.00252 0.00482
O26 0.00056 -0.00427 -0.00473
O27 -0.00327 0.00258 -0.00073
O28 -0.00089 -0.00001 0.00205
O29 -0.00430 0.08109 -0.01798
O30 -0.00599 0.00502 -0.00550
K1 -0.00284 0.00285 -0.00224
Zn1 0.07077 -0.12496 0.04913
Zn2 0.00589 -0.00180 -0.02098
Zn3 -0.01212 -0.00509 -0.00468
Zn4 -0.00732 -0.00147 0.01498
Zn5 -0.00080 -0.00327 0.00316
Zn6 -0.00141 0.00431 0.00246
Cs1 -0.00090 0.00166 -0.00011
Cs2 -0.00026 -0.00150 -0.00008
Au1 0.00061 0.00109 -0.00150
Au2 0.00129 0.00088 -0.00324
Au3 0.00382 0.00419 -0.00035

Zn1 moved by 0.00568 -0.01388 0.00000
H1 0.00090 0.00024 0.00098
H2 -0.00002 -0.00061 0.00053
H3 -0.00320 -0.00211 0.00033
H4 0.00102 -0.00055 -0.00120
H5 -0.00013 -0.00001 0.00020
H6 -0.00059 0.00058 -0.00052
H7 -0.00467 0.00306 0.00153
H8 0.00112 0.00053 0.00043
H9 0.00105 -0.00135 -0.00055
H10 -0.00004 -0.00160 -0.00021
H11 -0.00047 -0.00107 -0.00025
H12 0.00780 -0.01394 0.00291
N1 -0.00122 -0.00017 0.00064
N2 -0.02609 0.01014 0.02523
N3 0.00271 0.00386 -0.00332
N4 0.00009 0.00092 0.00160
N5 -0.00480 -0.00618 -0.00466
N6 0.00347 0.00628 -0.00429
O1 0.00517 0.00389 0.00102
O2 0.00139 -0.00121 -0.00101
O3 0.00232 -0.00049 -0.00086
O4 -0.00818 0.00660 -0.00340
O5 0.06478 -0.01948 0.00628
O6 -0.00185 -0.00152 0.00181
O7 0.00005 -0.00024 0.00153
O8 0.00259 0.00125 0.00291
O9 -0.00244 -0.00433 -0.00048
O10 0.00051 0.00223 0.00269
O11 -0.00019 0.00011 -0.00018
O12 0.00802 -0.00133 -0.00760
O13 -0.00001 0.00143 -0.00148
O14 -0.00190 -0.00166 -0.00044
O15 -0.00062 -0.00182 -0.00051
O16 0.00800 -0.00273 -0.00749
O17 -0.00690 -0.00434 0.00136
O18 0.00141 0.00034 0.00142
O19 0.00264 0.00096 -0.00130
O20 0.00754 -0.01203 -0.00628
O21 0.00566 0.00122 0.00261
O22 -0.00135 -0.00023 0.00008
O23 0.00103 0.00016 -0.00111
O24 -0.00353 -0.00122 0.00236
O25 -0.00275 -0.00334 -0.00092
O26 -0.00202 0.00362 0.00042
O27 0.00148 -0.00472 0.00149
O28 -0.00095 0.00079 0.00164
O29 0.00316 -0.07274 0.01323
O30 0.00588 -0.00600 0.00375
K1 0.00347 -0.00436 0.00360
Zn1 -0.07826 0.11771 -0.04341
Zn2 -0.00681 0.00207 0.01946
Zn3 0.01166 0.00539 0.00692
Zn4 0.00977 0.00083 -0.01523
Zn5 -0.00182 0.00250 -0.00149
Zn6 -0.00022 -0.00021 0.00069
Cs1 -0.00240 0.00010 0.00004
Cs2 0.00038 0.00048 -0.00009
Au1 -0.00100 0.00118 0.00031
Au2 0.00238 -0.00313 0.00138
Au3 -0.00306 -0.00373 -0.00316

Zn1 moved by -0.00183 -0.00280 0.01462
H1 0.00072 -0.00099 0.00320
H2 0.00073 -0.00015 0.00144
H3 -0.00124 -0.00136 -0.00506
H4 0.00060 -0.00001 -0.00324
H5 0.00011 -0.00018 0.00110
H6 -0.00046 0.00031 0.00130
H7 0.00343 -0.00058 -0.00292
H8 -0.00049 0.00066 0.00201
H9 0.00049 -0.00085 0.00320
H10 0.00048 -0.00083 0.00086
H11 -0.00035 0.00019 -0.00094
H12 0.00672 -0.00247 -0.00249
N1 -0.00389 -0.00288 0.00556
N2 -0.00892 -0.05474 0.03489
N3 0.00288 0.00542 0.00249
N4 -0.00075 -0.00016 0.00184
N5 -0.00182 0.01274 -0.00510
N6 -0.00177 -0.00101 -0.01155
O1 0.00177 -0.00103 0.00484
O2 0.00174 -0.00300 -0.00350
O3 0.00177 -0.00041 -0.00173
O4 -0.00494 0.00442 0.00126
O5 -0.00790 0.00196 0.00894
O6 -0.00143 0.00080 0.00061
O7 0.00032 0.00069 0.00035
O8 0.00171 -0.00034 -0.00033
O9 0.00107 -0.00038 0.00182
O10 -0.00086 -0.00682 -0.00036
O11 -0.00017 0.00108 -0.00188
O12 -0.00577 0.01700 0.00187
O13 -0.00373 -0.00568 0.00374
O14 -0.00095 -0.00105 0.00225
O15 -0.00039 0.00087 -0.00388
O16 0.00995 0.01389 -0.02004
O17 -0.00741 -0.00469 -0.00072
O18 0.00132 0.00024 0.00043
O19 0.00331 0.00085 -0.00506
O20 -0.04530 0.00025 0.06116
O21 0.00418 -0.00280 0.00048
O22 -0.00077 0.00022 -0.00116
O23 0.00235 0.00047 -0.00591
O24 -0.00139 0.00130 0.00968
O25 -0.00102 0.00123 -0.00277
O26 -0.00047 -0.00017 -0.00200
O27 0.00231 -0.00121 -0.00519
O28 -0.00019 0.00102 -0.00171
O29 -0.00612 -0.05619 0.02670
O30 0.02439 0.00945 0.03651
K1 0.00366 -0.00154 0.00033
Zn1 0.03033 0.07479 -0.16394
Zn2 -0.00454 -0.00938 0.01366
Zn3 0.01338 -0.00451 -0.00022
Zn4 -0.00826 0.00248 -0.00164
Zn5 0.00107 0.00341 0.01464
Zn6 -0.00061 0.00127 0.00419
Cs1 -0.00207 -0.00130 0.00225
Cs2 -0.00107 0.00201 0.00602
Au1 -0.00068 0.00078 -0.00040
Au2 0.00177 -0.00153 -0.00052
Au3 0.00308 0.00842 -0.00538

Zn1 moved by 0.00183 0.00280 -0.01462
H1 0.00117 0.00232 -0.00214
H2 -0.00055 -0.00092 -0.00036
H3 -0.00136 0.00030 0.00540
H4 0.00005 -0.00088 0.00319
H5 0.00113 -0.00061 -0.00051
H6 -0.00035 0.00100 -0.00196
H7 -0.00542 -0.00027 0.00372
H8 0.00294 0.00046 -0.00106
H9 0.00036 0.00006 -0.00511
H10 -0.00034 0.00033 -0.00169
H11 -0.00105 0.00149 0.00004
H12 -0.00286 0.00165 0.00173
N1 0.00291 0.00480 -0.00792
N2 0.00369 0.05000 -0.03101
N3 0.00219 0.00255 -0.00824
N4 0.00049 0.00088 0.00140
N5 0.00080 -0.01202 0.00039
N6 0.00234 0.00195 0.00386
O1 0.00284 0.00172 -0.00190
O2 0.00080 -0.00053 0.00218
O3 0.00021 -0.00317 0.00474
O4 0.00332 0.00069 -0.00320
O5 0.00762 -0.00211 -0.00946
O6 0.00003 0.00047 0.00107
O7 0.00010 -0.00046 0.00277
O8 0.00356 0.00232 0.00571
O9 -0.00185 -0.00204 -0.00338
O10 -0.00104 0.00761 0.00160
O11 -0.00040 -0.00165 0.00290
O12 0.00247 -0.01347 0.00105
O13 0.00102 0.00425 -0.00604
O14 0.00056 0.00159 -0.00551
O15 -0.00106 -0.00580 0.00563
O16 -0.00231 -0.01130 0.01184
O17 -0.00610 -0.00351 0.00372
O18 0.00100 0.00061 0.00248
O19 0.00209 0.00091 0.00152
O20 0.04214 -0.00309 -0.05774
O21 0.00190 0.00210 0.00043
O22 -0.00148 -0.00075 0.00176
O23 -0.00151 -0.00041 0.00565
O24 -0.00053 -0.00104 -0.00315
O25 0.00206 -0.00208 0.00665
O26 -0.00099 -0.00046 -0.00233
O27 -0.00413 -0.00095 0.00597
O28 -0.00164 -0.00024 0.00540
O29 0.00444 0.06094 -0.02890
O30 -0.02687 -0.01154 -0.04014
K1 -0.00304 0.00002 0.00100
Zn1 -0.02503 -0.07465 0.16208
Zn2 0.00361 0.00988 -0.01523
Zn3 -0.01385 0.00490 0.00254
Zn4 0.01078 -0.00323 0.00144
Zn5 -0.00381 -0.00429 -0.01316
Zn6 -0.00101 0.00284 -0.00103
Cs1 -0.00123 0.00307 -0.00232
Cs2 0.00118 -0.00303 -0.00617
Au1 0.00030 0.00150 -0.00078
Au2 0.00190 -0.00076 -0.00132
Au3 -0.00226 -0.00800 0.00189

Zn2 moved by 0.01500 0.00000 0.00002
H1 0.00125 0.00061 0.00016
H2 0.00032 -0.00001 0.00036
H3 -0.00308 -0.00191 0.00237
H4 0.00155 0.00067 -0.00039
H5 0.00407 0.00941 -0.01070
H6 0.00216 0.00095 -0.00205
H7 -0.00131 -0.00073 0.00098
H8 0.00024 -0.00047 0.00065
H9 0.00150 -0.00620 -0.00590
H10 0.00455 -0.00342 0.00404
H11 -0.00169 0.00126 -0.00029
H12 0.00532 -0.00111 -0.01516
N1 0.00203 0.00067 -0.00315
N2 -0.00259 -0.00090 0.00125
N3 0.00827 0.00725 -0.00374
N4 0.00857 0.00056 -0.00009
N5 -0.00218 -0.00122 -0.00238
N6 0.00013 0.00063 -0.00293
O1 0.00365 -0.00099 0.00012
O2 0.00235 -0.00064 -0.00045
O3 0.02194 0.01108 -0.01964
O4 -0.00693 0.00501 0.00144
O5 0.00302 -0.00012 -0.00239
O6 -0.00796 0.00162 0.00222
O7 -0.00232 -0.00105 0.00246
O8 0.00062 -0.00046 0.00162
O9 -0.00080 -0.00146 -0.00063
O10 -0.00062 0.00107 0.00092
O11 -0.00100 0.00026 0.00087
O12 -0.00136 0.00139 0.00149
O13 -0.00043 0.00002 -0.00243
O14 -0.00002 0.00011 -0.00163
O15 -0.00133 -0.00310 0.00166
O16 0.00363 0.00095 -0.00371
O17 -0.01054 -0.00789 -0.00046
O18 -0.00233 0.00195 0.00313
O19 0.00036 -0.00143 -0.00052
O20 0.00062 -0.00151 -0.00016
O21 0.00418 -0.00014 0.00078
O22 -0.00752 0.00022 -0.00131
O23 0.00010 0.00053 0.00302
O24 -0.00216 0.00043 0.00274
O25 0.03679 0.00115 0.02050
O26 -0.00068 0.00057 -0.00311
O27 0.01491 -0.01119 -0.00393
O28 0.00040 0.00065 0.00256
O29 0.01071 -0.00523 -0.01657
O30 -0.00078 -0.00881 0.00401
K1 0.00034 -0.00101 0.00072
Zn1 -0.00521 0.00530 -0.00235
Zn2 -0.10185 -0.02452 0.05047
Zn3 0.01902 0.00562 -0.01301
Zn4 0.00654 -0.00663 0.00494
Zn5 -0.01307 0.02076 0.00200
Zn6 -0.00332 0.00698 0.00188
Cs1 -0.00187 0.00099 0.00035
Cs2 -0.00077 -0.00104 0.00000
Au1 0.00831 0.00257 0.00114
Au2 0.00270 -0.00306 0.00082
Au3 0.00350 0.00498 -0.00263

Zn2 moved by -0.01500 0.00000 -0.00002
H1 0.00064 0.00073 0.00090
H2 -0.00014 -0.00106 0.00071
H3 0.00045 0.00082 -0.00197
H4 -0.00089 -0.00156 0.00038
H5 -0.00287 -0.01004 0.01107
H6 -0.00296 0.00036 0.00134
H7 -0.00060 -0.00021 -0.00012
H8 0.00226 0.00161 0.00028
H9 -0.00071 0.00531 0.00402
H10 -0.00463 0.00275 -0.00493
H11 0.00027 0.00040 -0.00063
H12 -0.00131 0.00032 0.01455
N1 -0.00304 0.00129 0.00081
N2 -0.00212 -0.00350 0.00187
N3 -0.00325 0.00068 -0.00202
N4 -0.00887 0.00019 0.00333
N5 0.00116 0.00182 -0.00231
N6 0.00043 0.00033 -0.00466
O1 0.00104 0.00170 0.00278
O2 0.00017 -0.00295 -0.00082
O3 -0.02032 -0.01433 0.02255
O4 0.00523 0.00011 -0.00344
O5 -0.00193 -0.00026 0.00186
O6 0.00658 -0.00030 -0.00051
O7 0.00274 0.00126 0.00070
O8 0.00466 0.00246 0.00378
O9 0.00001 -0.00097 -0.00096
O10 -0.00127 -0.00020 0.00031
O11 0.00045 -0.00086 0.00014
O12 -0.00198 0.00212 0.00145
O13 -0.00226 -0.00139 0.00008
O14 -0.00034 0.00045 -0.00167
O15 -0.00010 -0.00185 0.00010
O16 0.00406 0.00177 -0.00453
O17 -0.00294 -0.00029 0.00347
O18 0.00469 -0.00112 -0.00021
O19 0.00506 0.00322 -0.00302
O20 0.00039 0.00034 -0.00182
O21 0.00192 -0.00053 0.00013
O22 0.00531 -0.00076 0.00193
O23 0.00076 -0.00048 -0.00333
O24 0.00023 -0.00017 0.00373
O25 -0.03983 -0.00345 -0.01850
O26 -0.00078 -0.00117 -0.00115
O27 -0.01665 0.00848 0.00464
O28 -0.00227 0.00012 0.00113
O29 -0.01206 0.00732 0.01436
O30 0.00007 0.00773 -0.00645
K1 0.00026 -0.00051 0.00063
Zn1 0.00271 -0.00512 0.00496
Zn2 0.10418 0.02663 -0.04980
Zn3 -0.01955 -0.00534 0.01541
Zn4 -0.00419 0.00581 -0.00524
Zn5 0.01063 -0.02158 -0.00040
Zn6 0.00173 -0.00305 0.00125
Cs1 -0.00142 0.00079 -0.00041
Cs2 0.00091 0.00003 -0.00014
Au1 -0.00803 -0.00012 -0.00207
Au2 0.00098 0.00077 -0.00269
Au3 -0.00274 -0.00460 -0.00088

Zn2 moved by -0.00568 0.01388 0.00000
H1 0.00125 0.00216 0.00014
H2 0.00092 -0.00051 0.00123
H3 -0.00144 -0.00045 0.00069
H4 0.00025 -0.00050 0.00046
H5 0.00600 -0.00600 0.00249
H6 -0.00197 -0.00001 0.00120
H7 -0.00081 -0.00127 0.00025
H8 0.00032 0.00225 0.00193
H9 -0.00256 0.00396 0.00935
H10 -0.00485 -0.00214 -0.00063
H11 -0.00005 0.00269 0.00066
H12 -0.00155 -0.00186 0.01249
N1 -0.00604 0.00152 0.00354
N2 -0.00168 -0.00267 0.00132
N3 0.00530 0.00547 -0.00418
N4 0.00014 -0.00578 0.00225
N5 -0.00014 0.00001 -0.00219
N6 -0.00014 -0.00081 -0.00504
O1 -0.00077 0.00030 0.00109
O2 0.00028 -0.00645 -0.00164
O3 0.01001 0.04130 -0.03977
O4 0.00105 0.00254 -0.00108
O5 0.00013 0.00009 0.00350
O6 0.00288 0.00253 0.00141
O7 0.00117 0.00335 0.00040
O8 0.00197 -0.00023 0.00264
O9 0.00004 -0.00043 -0.00062
O10 -0.00125 0.00062 0.00050
O11 0.00094 -0.00218 0.00000
O12 -0.00214 0.00186 0.00157
O13 -0.00131 -0.00055 -0.00166
O14 0.00003 0.00046 -0.00123
O15 0.00100 -0.00062 -0.00112
O16 0.00364 0.00157 -0.00414
O17 -0.00913 -0.00442 0.00202
O18 -0.00276 0.00207 0.00220
O19 0.00128 -0.00114 -0.00065
O20 0.00026 0.00022 -0.00064
O21 0.00271 -0.00035 0.00048
O22 -0.00121 0.00110 0.00012
O23 0.00234 0.00023 -0.00717
O24 -0.00081 0.00066 0.00434
O25 0.00109 0.01346 0.00075
O26 0.00337 -0.00996 -0.00298
O27 -0.01992 0.03691 0.01480
O28 0.00145 -0.00352 0.00217
O29 -0.00472 0.01454 -0.01560
O30 -0.00449 -0.00176 0.00138
K1 -0.00007 -0.00017 0.00076
Zn1 0.00223 -0.00306 -0.00636
Zn2 0.01298 -0.13078 0.03296
Zn3 -0.00275 -0.00333 0.00140
Zn4 -0.01512 0.01053 -0.01246
Zn5 0.02274 0.01482 0.00726
Zn6 -0.00387 0.02227 -0.00210
Cs1 -0.00140 0.00120 -0.00004
Cs2 -0.00016 -0.00120 -0.00235
Au1 0.00223 -0.00228 -0.00092
Au2 0.00170 0.00032 -0.00304
Au3 0.00133 0.00343 -0.00217

Zn2 moved by 0.00568 -0.01388 0.00000
H1 0.00064 -0.00082 0.00091
H2 -0.00075 -0.00057 -0.00016
H3 -0.00117 -0.00061 -0.00034
H4 0.00039 -0.00038 -0.00050
H5 -0.00474 0.00519 -0.00181
H6 0.00118 0.00132 -0.00187
H7 -0.00107 0.00035 0.00061
H8 0.00214 -0.00112 -0.00100
H9 0.00351 -0.00504 -0.01136
H10 0.00499 0.00156 -0.00021
H11 -0.00133 -0.00099 -0.00153
H12 0.00538 0.00096 -0.01318
N1 0.00511 0.00044 -0.00593
N2 -0.00301 -0.00175 0.00180
N3 -0.00022 0.00249 -0.00161
N4 -0.00038 0.00649 0.00099
N5 -0.00086 0.00063 -0.00250
N6 0.00071 0.00179 -0.00260
O1 0.00536 0.00042 0.00182
O2 0.00227 0.00293 0.00035
O3 -0.00717 -0.04379 0.04098
O4 -0.00268 0.00260 -0.00085
O5 0.00091 -0.00048 -0.00407
O6 -0.00431 -0.00130 0.00028
O7 -0.00076 -0.00313 0.00273
O8 0.00329 0.00222 0.00276
O9 -0.00083 -0.00202 -0.00096
O10 -0.00064 0.00023 0.00072
O11 -0.00150 0.00159 0.00103
O12 -0.00120 0.00167 0.00138
O13 -0.00139 -0.00084 -0.00066
O14 -0.00042 0.00009 -0.00205
O15 -0.00246 -0.00434 0.00291
O16 0.00405 0.00116 -0.00410
O17 -0.00439 -0.00380 0.00097
O18 0.00507 -0.00120 0.00072
O19 0.00412 0.00291 -0.00286
O20 0.00075 -0.00136 -0.00135
O21 0.00337 -0.00033 0.00043
O22 -0.00106 -0.00162 0.00048
O23 -0.00151 -0.00018 0.00696
O24 -0.00112 -0.00041 0.00216
O25 0.00012 -0.01413 0.00333
O26 -0.00483 0.00927 -0.00131
O27 0.02049 -0.04429 -0.01557
O28 -0.00330 0.00430 0.00154
O29 0.00303 -0.01210 0.01230
O30 0.00390 0.00063 -0.00377
K1 0.00067 -0.00135 0.00060
Zn1 -0.00482 0.00312 0.00905
Zn2 -0.01762 0.13526 -0.02978
Zn3 0.00244 0.00379 0.00077
Zn4 0.01773 -0.01131 0.01227
Zn5 -0.02568 -0.01569 -0.00576
Zn6 0.00232 -0.01805 0.00507
Cs1 -0.00190 0.00056 -0.00003
Cs2 0.00028 0.00019 0.00220
Au1 -0.00261 0.00454 -0.00027
Au2 0.00200 -0.00263 0.00119
Au3 -0.00057 -0.00307 -0.00133

Zn2 moved by -0.00183 -0.00280 0.01462
H1 0.00044 0.00025 0.00164
H2 -0.00094 -0.00159 -0.00041
H3 0.00079 0.00157 0.00143
H4 0.00039 -0.00109 0.00129
H5 -0.00623 -0.00545 0.00797
H6 -0.00066 0.00120 -0.00296
H7 0.00053 -0.00085 0.00172
H8 0.00367 0.00085 -0.00121
H9 -0.00383 0.01095 0.00014
H10 0.00649 0.00320 0.00079
H11 -0.00098 0.00227 -0.00194
H12 -0.00930 0.00417 0.01048
N1 -0.00530 0.00040 0.00500
N2 -0.00349 -0.00606 0.00515
N3 0.00057 0.00302 -0.00079
N4 -0.00232 0.00333 0.00165
N5 -0.00021 0.00143 -0.00063
N6 -0.00045 0.00013 -0.00097
O1 -0.00015 -0.00134 0.00376
O2 0.00052 -0.00296 0.00320
O3 -0.03368 -0.06311 0.07869
O4 0.00750 -0.00006 0.00193
O5 -0.00474 0.00411 0.00002
O6 -0.00096 0.00169 0.00432
O7 0.00073 -0.00137 0.00244
O8 0.00296 0.00207 0.00224
O9 0.00008 -0.00086 -0.00209
O10 -0.00112 -0.00064 -0.00170
O11 0.00162 -0.00164 -0.00174
O12 -0.00117 0.00243 0.00038
O13 -0.00151 -0.00083 -0.00230
O14 0.00010 0.00102 -0.00345
O15 0.00032 -0.00116 -0.00191
O16 0.00512 0.00293 -0.00755
O17 -0.00496 -0.00417 0.00118
O18 0.00541 -0.00010 0.00044
O19 0.00445 0.00358 -0.00283
O20 0.00109 0.00312 -0.00388
O21 0.00275 -0.00053 -0.00171
O22 0.00055 -0.00066 -0.00012
O23 0.00323 -0.00085 -0.00468
O24 -0.00039 -0.00030 0.00156
O25 -0.00129 -0.00659 0.01668
O26 -0.00241 0.00171 0.00407
O27 -0.00114 -0.00624 0.01286
O28 -0.00414 0.00249 0.00115
O29 -0.02943 0.00372 0.12899
O30 0.00468 0.00545 0.00491
K1 -0.00007 -0.00051 0.00276
Zn1 -0.00336 -0.02269 0.01366
Zn2 0.06611 0.08206 -0.25386
Zn3 -0.00922 -0.00287 -0.00664
Zn4 0.00325 -0.00391 -0.00723
Zn5 0.00006 0.00433 -0.00896
Zn6 0.00442 -0.01725 -0.00314
Cs1 -0.00121 0.00079 0.00233
Cs2 0.00083 -0.00085 0.00663
Au1 0.00470 0.00088 -0.00311
Au2 0.00108 0.00177 -0.00451
Au3 0.00017 -0.00042 -0.00117

Zn2 moved by 0.00183 0.00280 -0.01462
H1 0.00146 0.00108 -0.00058
H2 0.00112 0.00052 0.00149
H3 -0.00336 -0.00260 -0.00108
H4 0.00025 0.00020 -0.00133
H5 0.00762 0.00501 -0.00763
H6 -0.00015 0.00010 0.00232
H7 -0.00240 -0.00009 -0.00085
H8 -0.00122 0.00028 0.00217
H9 0.00472 -0.01182 -0.00197
H10 -0.00646 -0.00373 -0.00159
H11 -0.00043 -0.00060 0.00103
H12 0.01297 -0.00494 -0.01074
N1 0.00438 0.00156 -0.00742
N2 -0.00119 0.00163 -0.00204
N3 0.00453 0.00497 -0.00497
N4 0.00210 -0.00265 0.00159
N5 -0.00078 -0.00078 -0.00405
N6 0.00103 0.00084 -0.00670
O1 0.00474 0.00206 -0.00080
O2 0.00201 -0.00059 -0.00451
O3 0.03839 0.06548 -0.08078
O4 -0.00900 0.00514 -0.00383
O5 0.00574 -0.00446 -0.00054
O6 -0.00041 -0.00043 -0.00262
O7 -0.00032 0.00161 0.00068
O8 0.00230 -0.00011 0.00314
O9 -0.00086 -0.00158 0.00053
O10 -0.00077 0.00148 0.00292
O11 -0.00221 0.00108 0.00278
O12 -0.00218 0.00111 0.00257
O13 -0.00120 -0.00057 -0.00002
O14 -0.00048 -0.00048 0.00018
O15 -0.00178 -0.00380 0.00370
O16 0.00257 -0.00020 -0.00069
O17 -0.00858 -0.00405 0.00180
O18 -0.00312 0.00096 0.00249
O19 0.00095 -0.00183 -0.00070
O20 -0.00008 -0.00426 0.00191
O21 0.00332 -0.00016 0.00263
O22 -0.00282 0.00014 0.00072
O23 -0.00242 0.00091 0.00444
O24 -0.00153 0.00055 0.00496
O25 0.00264 0.00577 -0.01265
O26 0.00096 -0.00234 -0.00838
O27 -0.00092 0.00455 -0.01192
O28 0.00231 -0.00173 0.00254
O29 0.02496 -0.00183 -0.11899
O30 -0.00528 -0.00647 -0.00724
K1 0.00067 -0.00101 -0.00142
Zn1 0.00077 0.02250 -0.01077
Zn2 -0.06723 -0.08845 0.24471
Zn3 0.00875 0.00328 0.00881
Zn4 -0.00082 0.00324 0.00686
Zn5 -0.00259 -0.00492 0.01058
Zn6 -0.00605 0.02146 0.00630
Cs1 -0.00209 0.00098 -0.00240
Cs2 -0.00072 -0.00016 -0.00683
Au1 -0.00505 0.00138 0.00187
Au2 0.00259 -0.00404 0.00264
Au3 0.00057 0.00078 -0.00231

Zn3 moved by 0.01500 0.00000 0.00002
H1 0.00096 0.00076 0.00042
H2 -0.00063 -0.00144 0.00014
H3 -0.00032 0.00072 -0.00006
H4 -0.00230 -0.00771 0.00006
H5 0.00155 -0.00117 0.00092
H6 -0.00051 -0.00009 0.01073
H7 0.00071 -0.00054 0.00007
H8 0.00230 0.00063 0.00000
H9 0.00133 -0.00008 -0.00072
H10 -0.00552 0.00167 -0.00011
H11 -0.00105 0.00126 -0.00058
H12 0.00429 0.00798 0.00522
N1 0.00037 0.00115 -0.00195
N2 -0.00327 -0.00529 0.00338
N3 -0.00116 0.00154 -0.00154
N4 -0.00559 -0.00801 0.00302
N5 0.00050 0.00095 -0.00181
N6 -0.00054 -0.01368 -0.02529
O1 0.00135 0.00596 0.00281
O2 0.00023 0.00043 0.00112
O3 -0.00217 -0.00250 0.00162
O4 0.00450 0.00741 -0.00166
O5 -0.00613 -0.00028 0.00066
O6 0.04508 0.00950 0.02695
O7 0.00197 0.00635 -0.00474
O8 0.00361 0.00203 0.00311
O9 0.00248 0.00616 0.00315
O10 -0.00137 0.00012 0.00010
O11 -0.00057 -0.00011 0.00080
O12 -0.00195 0.00223 0.00055
O13 -0.00167 -0.00094 -0.00113
O14 -0.00397 0.00035 0.00837
O15 -0.00120 -0.00289 0.00117
O16 0.00530 0.00270 -0.00549
O17 -0.00421 -0.00185 0.00276
O18 0.00118 0.00254 0.00133
O19 0.00512 0.00086 -0.00270
O20 0.00078 0.00154 -0.00361
O21 0.00238 -0.00049 0.00002
O22 0.00391 0.00077 0.00161
O23 -0.00028 -0.00006 0.00047
O24 0.00789 0.01072 0.00700
O25 0.01685 0.00262 -0.01384
O26 -0.00070 -0.00407 -0.00271
O27 -0.01112 -0.00080 -0.00074
O28 -0.00159 0.00020 0.00203
O29 -0.01071 -0.00299 -0.00437
O30 0.04491 -0.04001 0.00145
K1 0.00120 0.00037 0.00057
Zn1 0.01480 -0.00643 0.01621
Zn2 0.01886 0.00525 -0.00668
Zn3 -0.15901 0.04642 -0.00391
Zn4 0.01760 0.00897 -0.00251
Zn5 0.00997 -0.01441 -0.01446
Zn6 -0.00135 0.00370 0.00289
Cs1 -0.00105 -0.00037 -0.00083
Cs2 -0.00053 -0.00006 -0.00098
Au1 0.01431 -0.01505 -0.00703
Au2 0.00137 -0.00174 -0.00181
Au3 -0.00726 -0.01081 0.00051

Zn3 moved by -0.01500 0.00000 -0.00002
H1 0.00093 0.00058 0.00063
H2 0.00082 0.00038 0.00094
H3 -0.00227 -0.00176 0.00043
H4 0.00298 0.00674 -0.00012
H5 -0.00031 0.00038 -0.00034
H6 -0.00046 0.00137 -0.01153
H7 -0.00259 -0.00039 0.00080
H8 0.00016 0.00049 0.00094
H9 -0.00049 -0.00071 -0.00116
H10 0.00567 -0.00215 -0.00070
H11 -0.00036 0.00043 -0.00032
H12 -0.00047 -0.00862 -0.00588
N1 -0.00134 0.00081 -0.00043
N2 -0.00140 0.00084 -0.00027
N3 0.00624 0.00644 -0.00423
N4 0.00538 0.00876 0.00021
N5 -0.00151 -0.00030 -0.00286
N6 0.00107 0.01462 0.01757
O1 0.00325 -0.00529 0.00014
O2 0.00229 -0.00397 -0.00244
O3 0.00416 -0.00107 0.00144
O4 -0.00615 -0.00304 -0.00069
O5 0.00716 -0.00006 -0.00120
O6 -0.05200 -0.00883 -0.02813
O7 -0.00156 -0.00617 0.00793
O8 0.00166 -0.00006 0.00227
O9 -0.00326 -0.00860 -0.00471
O10 -0.00052 0.00072 0.00111
O11 0.00001 -0.00047 0.00022
O12 -0.00139 0.00130 0.00240
O13 -0.00103 -0.00045 -0.00121
O14 0.00357 0.00018 -0.01157
O15 -0.00025 -0.00207 0.00061
O16 0.00239 0.00003 -0.00276
O17 -0.00933 -0.00636 0.00023
O18 0.00113 -0.00169 0.00159
O19 0.00027 0.00090 -0.00082
O20 0.00024 -0.00266 0.00161
O21 0.00370 -0.00019 0.00089
O22 -0.00618 -0.00131 -0.00101
O23 0.00112 0.00011 -0.00074
O24 -0.01004 -0.01065 0.00008
O25 -0.01523 -0.00323 0.01656
O26 -0.00074 0.00346 -0.00158
O27 0.00932 -0.00134 0.00156
O28 -0.00024 0.00057 0.00167
O29 0.00884 0.00506 0.00231
O30 -0.04371 0.03570 -0.00356
K1 -0.00060 -0.00189 0.00077
Zn1 -0.01721 0.00619 -0.01331
Zn2 -0.01968 -0.00491 0.00501
Zn3 0.16213 -0.04127 0.00990
Zn4 -0.01529 -0.00974 0.00220
Zn5 -0.01258 0.01347 0.01588
Zn6 -0.00028 0.00042 0.00024
Cs1 -0.00224 0.00214 0.00076
Cs2 0.00064 -0.00096 0.00081
Au1 -0.01490 0.01747 0.00583
Au2 0.00233 -0.00063 0.00002
Au3 0.00804 0.01128 -0.00401

Zn3 moved by -0.00568 0.01388 0.00000
H1 0.00104 0.00087 0.00031
H2 0.00004 -0.00037 0.00030
H3 -0.00103 -0.00083 -0.00030
H4 0.00053 0.00325 0.00943
H5 0.00033 -0.00012 -0.00008
H6 -0.00154 -0.00030 -0.00398
H7 -0.00071 -0.00112 0.00078
H8 0.00135 0.00072 0.00008
H9 0.00052 -0.00027 -0.00100
H10 0.00309 0.00040 -0.00243
H11 0.00059 0.00159 -0.00050
H12 0.01371 -0.00347 0.00135
N1 -0.00069 0.00115 -0.00142
N2 -0.00199 0.00254 -0.00064
N3 0.00127 0.00409 0.00022
N4 0.00042 0.00230 0.00084
N5 0.00174 0.00014 -0.00260
N6 -0.00546 -0.00856 -0.00662
O1 0.00216 -0.00637 0.00132
O2 0.00409 -0.00774 -0.00020
O3 0.00171 -0.00270 0.00231
O4 0.00371 0.07252 0.03625
O5 0.00377 0.00111 -0.00048
O6 -0.01824 0.00215 -0.00989
O7 -0.00003 -0.00130 0.00331
O8 0.00249 0.00020 0.00094
O9 0.00204 0.00533 -0.00302
O10 -0.00134 0.00105 0.00079
O11 -0.00027 -0.00047 0.00061
O12 -0.00068 0.00050 0.00228
O13 -0.00202 -0.00122 -0.00087
O14 0.00178 0.00189 -0.00121
O15 -0.00051 -0.00249 0.00112
O16 0.00272 -0.00013 -0.00289
O17 -0.00603 -0.00408 0.00111
O18 0.00126 -0.00008 0.00177
O19 0.00234 0.00057 -0.00381
O20 0.00109 -0.00309 0.00284
O21 0.00154 -0.00023 0.00000
O22 -0.00183 -0.00047 0.00042
O23 0.00054 0.00003 -0.00003
O24 0.00105 0.00675 0.00282
O25 -0.00831 0.00773 0.00612
O26 -0.00318 -0.00089 -0.00197
O27 0.00316 0.00073 -0.00035
O28 -0.00123 0.00011 0.00221
O29 -0.00432 0.00988 -0.00137
O30 -0.05318 0.05881 -0.00746
K1 0.00038 -0.00024 0.00096
Zn1 -0.01700 -0.00681 -0.01166
Zn2 -0.00278 -0.00329 -0.00111
Zn3 0.09739 -0.17997 -0.02395
Zn4 -0.00220 -0.00352 0.00209
Zn5 -0.01568 0.00545 0.02273
Zn6 0.00106 0.00338 0.00119
Cs1 -0.00193 0.00157 0.00009
Cs2 0.00028 -0.00094 -0.00041
Au1 -0.01266 0.00768 0.00102
Au2 -0.00246 0.01555 -0.01256
Au3 0.00803 0.02103 -0.00484

Zn3 moved by 0.00568 -0.01388 0.00000
H1 0.00085 0.00048 0.00073
H2 0.00013 -0.00071 0.00076
H3 -0.00158 -0.00022 0.00068
H4 0.00020 -0.00389 -0.00927
H5 0.00091 -0.00067 0.00066
H6 0.00075 0.00158 0.00334
H7 -0.00116 0.00018 0.00008
H8 0.00114 0.00040 0.00085
H9 0.00032 -0.00052 -0.00088
H10 -0.00290 -0.00095 0.00158
H11 -0.00201 0.00009 -0.00041
H12 -0.00983 0.00258 -0.00213
N1 -0.00028 0.00082 -0.00095
N2 -0.00271 -0.00699 0.00378
N3 0.00384 0.00388 -0.00602
N4 -0.00064 -0.00164 0.00240
N5 -0.00275 0.00049 -0.00209
N6 0.00599 0.00931 -0.00127
O1 0.00245 0.00711 0.00160
O2 -0.00158 0.00418 -0.00111
O3 0.00028 -0.00085 0.00074
O4 -0.00432 -0.06175 -0.03536
O5 -0.00275 -0.00148 -0.00005
O6 0.01691 -0.00126 0.01155
O7 0.00045 0.00155 -0.00020
O8 0.00277 0.00179 0.00447
O9 -0.00279 -0.00764 0.00144
O10 -0.00056 -0.00019 0.00042
O11 -0.00029 -0.00012 0.00042
O12 -0.00266 0.00302 0.00065
O13 -0.00067 -0.00015 -0.00147
O14 -0.00218 -0.00134 -0.00194
O15 -0.00094 -0.00247 0.00065
O16 0.00498 0.00287 -0.00536
O17 -0.00750 -0.00414 0.00188
O18 0.00103 0.00097 0.00116
O19 0.00306 0.00118 0.00031
O20 -0.00008 0.00196 -0.00486
O21 0.00455 -0.00045 0.00090
O22 -0.00044 -0.00004 0.00019
O23 0.00030 0.00002 -0.00024
O24 -0.00297 -0.00631 0.00373
O25 0.00925 -0.00855 -0.00208
O26 0.00173 0.00024 -0.00233
O27 -0.00496 -0.00290 0.00114
O28 -0.00062 0.00066 0.00151
O29 0.00250 -0.00777 -0.00062
O30 0.05869 -0.06652 0.00577
K1 0.00023 -0.00127 0.00039
Zn1 0.01460 0.00687 0.01444
Zn2 0.00168 0.00352 -0.00037
Zn3 -0.10538 0.18158 0.02270
Zn4 0.00469 0.00286 -0.00238
Zn5 0.01324 -0.00621 -0.02142
Zn6 -0.00270 0.00073 0.00193
Cs1 -0.00136 0.00018 -0.00017
Cs2 -0.00017 -0.00008 0.00024
Au1 0.01223 -0.00545 -0.00222
Au2 0.00614 -0.01757 0.01072
Au3 -0.00716 -0.02098 0.00137

Zn3 moved by -0.00183 -0.00280 0.01462
H1 0.00103 0.00032 0.00171
H2 -0.00036 -0.00121 0.00053
H3 -0.00119 -0.00019 -0.00112
H4 0.00342 0.01303 0.00006
H5 0.00067 0.00032 0.00015
H6 0.01096 0.00133 0.00373
H7 -0.00315 0.00009 -0.00024
H8 0.00131 0.00058 0.00053
H9 -0.00001 -0.00029 0.00044
H10 0.00142 -0.00399 0.00554
H11 -0.00108 0.00037 -0.00125
H12 0.00586 0.00058 -0.00263
N1 -0.00272 0.00023 0.00276
N2 -0.00197 -0.00772 0.00357
N3 0.00561 0.00646 0.00141
N4 0.00314 -0.00474 0.00242
N5 0.00086 0.00075 -0.00258
N6 -0.00106 0.01690 0.03790
O1 0.00206 0.00172 0.00302
O2 0.00156 -0.00180 0.00204
O3 0.00389 0.00056 0.00092
O4 -0.00480 0.00535 0.01764
O5 0.00194 -0.00051 0.00289
O6 0.00080 0.00104 0.01773
O7 -0.00074 0.00252 -0.00057
O8 0.00074 -0.00028 -0.00032
O9 -0.00203 -0.01131 -0.00837
O10 -0.00113 0.00049 0.00045
O11 0.00016 -0.00054 -0.00107
O12 -0.00227 0.00349 0.00200
O13 -0.00204 -0.00122 -0.00039
O14 0.00488 0.00272 -0.01945
O15 -0.00008 -0.00123 -0.00118
O16 0.00394 0.00253 -0.00593
O17 -0.00893 -0.00740 -0.00114
O18 -0.00057 0.00318 0.00200
O19 0.00260 -0.00109 -0.00327
O20 -0.00098 0.00238 -0.00247
O21 0.00226 -0.00050 -0.00021
O22 -0.00346 0.00156 -0.00259
O23 0.00201 0.00006 -0.00321
O24 -0.00657 -0.01542 -0.00179
O25 0.00042 -0.00954 0.02765
O26 -0.00067 -0.00079 0.00029
O27 0.00248 -0.00367 0.00304
O28 -0.00140 0.00062 0.00075
O29 -0.00219 -0.00020 0.00767
O30 0.00257 -0.00782 0.01210
K1 -0.00096 -0.00230 0.00175
Zn1 0.00728 0.00002 0.00015
Zn2 -0.01762 -0.00551 -0.00992
Zn3 0.00417 0.00075 -0.07840
Zn4 0.00132 0.00254 -0.00864
Zn5 -0.01293 0.02205 -0.00102
Zn6 0.00049 0.00143 0.00024
Cs1 -0.00298 0.00214 0.00333
Cs2 0.00083 -0.00079 0.00441
Au1 0.00200 -0.00279 -0.00511
Au2 0.00069 -0.00088 -0.00666
Au3 0.00041 -0.00440 -0.00132

Zn3 moved by 0.00183 0.00280 -0.01462
H1 0.00086 0.00101 -0.00064
H2 0.00055 0.00015 0.00056
H3 -0.00141 -0.00086 0.00143
H4 -0.00279 -0.01368 -0.00019
H5 0.00057 -0.00112 0.00044
H6 -0.01200 -0.00006 -0.00436
H7 0.00124 -0.00102 0.00109
H8 0.00114 0.00054 0.00042
H9 0.00086 -0.00051 -0.00229
H10 -0.00103 0.00352 -0.00658
H11 -0.00032 0.00130 0.00035
H12 -0.00209 -0.00141 0.00181
N1 0.00174 0.00172 -0.00512
N2 -0.00268 0.00322 -0.00047
N3 -0.00058 0.00148 -0.00715
N4 -0.00348 0.00546 0.00083
N5 -0.00184 -0.00008 -0.00212
N6 0.00146 -0.01586 -0.04492
O1 0.00252 -0.00102 -0.00006
O2 0.00096 -0.00174 -0.00340
O3 -0.00194 -0.00413 0.00209
O4 0.00324 -0.00053 -0.01981
O5 -0.00086 0.00013 -0.00337
O6 -0.00225 0.00020 -0.01582
O7 0.00119 -0.00229 0.00368
O8 0.00454 0.00226 0.00570
O9 0.00125 0.00874 0.00670
O10 -0.00077 0.00036 0.00078
O11 -0.00072 -0.00004 0.00209
O12 -0.00110 0.00008 0.00099
O13 -0.00068 -0.00018 -0.00191
O14 -0.00522 -0.00215 0.01604
O15 -0.00136 -0.00371 0.00295
O16 0.00374 0.00021 -0.00230
O17 -0.00457 -0.00077 0.00414
O18 0.00291 -0.00235 0.00090
O19 0.00283 0.00287 -0.00029
O20 0.00196 -0.00348 0.00049
O21 0.00380 -0.00019 0.00112
O22 0.00126 -0.00210 0.00321
O23 -0.00117 -0.00001 0.00292
O24 0.00383 0.01515 0.00935
O25 0.00235 0.00938 -0.02660
O26 -0.00079 0.00015 -0.00460
O27 -0.00434 0.00153 -0.00231
O28 -0.00042 0.00015 0.00292
O29 0.00039 0.00231 -0.00968
O30 -0.00345 0.00707 -0.01467
K1 0.00154 0.00076 -0.00041
Zn1 -0.00983 -0.00001 0.00236
Zn2 0.01680 0.00580 0.00858
Zn3 -0.00553 -0.00040 0.08253
Zn4 0.00118 -0.00319 0.00831
Zn5 0.01043 -0.02305 0.00273
Zn6 -0.00214 0.00268 0.00294
Cs1 -0.00033 -0.00036 -0.00339
Cs2 -0.00070 -0.00022 -0.00457
Au1 -0.00226 0.00497 0.00390
Au2 0.00300 -0.00154 0.00490
Au3 0.00041 0.00484 -0.00222

Zn4 moved by 0.01500 0.00000 0.00002
H1 0.00088 0.00157 0.00032
H2 0.00090 -0.00026 0.00107
H3 -0.00179 -0.00126 0.00171
H4 0.00068 0.00009 -0.00019
H5 -0.00010 -0.00070 0.00017
H6 0.00044 0.00218 -0.00948
H7 -0.00437 -0.00103 0.00308
H8 0.00079 0.00197 0.00165
H9 -0.00380 0.00054 0.00359
H10 0.00046 -0.00025 -0.00005
H11 0.00163 -0.00795 -0.00221
H12 0.00431 -0.00086 -0.00009
N1 -0.00483 0.00213 0.00186
N2 -0.00143 -0.00179 0.00054
N3 0.00550 0.00548 -0.00807
N4 0.00191 0.00629 0.00124
N5 -0.00048 -0.00277 -0.00180
N6 -0.00294 0.00390 0.00721
O1 0.00295 -0.00086 0.00010
O2 -0.00015 -0.00555 -0.00081
O3 0.00121 0.00231 0.00173
O4 -0.00322 0.00091 -0.00134
O5 0.02658 -0.00196 -0.04726
O6 0.02844 0.01647 -0.01161
O7 -0.00028 -0.00417 0.00671
O8 0.00251 0.00090 0.00441
O9 -0.00108 -0.00442 -0.00340
O10 -0.00149 0.00255 0.00127
O11 0.00090 -0.00200 0.00015
O12 -0.00272 0.00140 0.00178
O13 -0.00050 0.00060 -0.00227
O14 0.00252 0.00110 -0.00554
O15 0.00071 -0.00137 -0.00036
O16 0.00314 0.00101 -0.00327
O17 -0.00936 -0.00530 0.00210
O18 0.00175 -0.00171 0.00111
O19 0.00016 0.00109 0.00164
O20 -0.00049 -0.00110 -0.00043
O21 0.00276 0.00010 0.00038
O22 -0.00316 -0.00125 0.00004
O23 0.00198 -0.00031 -0.00577
O24 -0.00086 -0.00188 -0.00480
O25 -0.00646 0.00117 0.00240
O26 0.01099 -0.02942 -0.00030
O27 0.03229 -0.00998 0.02971
O28 0.00062 -0.00120 0.00255
O29 -0.00419 0.00508 -0.00049
O30 -0.00878 -0.00181 -0.00061
K1 -0.00116 -0.00002 0.00030
Zn1 0.01453 -0.00272 -0.00689
Zn2 0.00489 -0.01539 -0.00099
Zn3 0.01628 0.00327 0.00381
Zn4 -0.11818 0.02945 0.03808
Zn5 0.01437 0.00315 0.00406
Zn6 -0.00033 -0.00337 -0.00648
Cs1 -0.00168 0.00146 0.00012
Cs2 0.00069 -0.00095 -0.00001
Au1 -0.00619 0.01478 0.00454
Au2 0.00121 -0.00063 -0.00274
Au3 0.00092 0.00334 -0.00217

Zn4 moved by -0.01500 0.00000 -0.00002
H1 0.00101 -0.00024 0.00075
H2 -0.00073 -0.00081 0.00000
H3 -0.00081 0.00022 -0.00135
H4 -0.00003 -0.00097 0.00014
H5 0.00133 -0.00010 0.00042
H6 -0.00119 -0.00081 0.00877
H7 0.00251 0.00010 -0.00231
H8 0.00170 -0.00084 -0.00071
H9 0.00465 -0.00137 -0.00547
H10 -0.00032 -0.00026 -0.00077
H11 -0.00311 0.00949 0.00134
H12 -0.00046 0.00006 -0.00067
N1 0.00386 -0.00017 -0.00423
N2 -0.00325 -0.00265 0.00258
N3 -0.00042 0.00249 0.00227
N4 -0.00217 -0.00556 0.00201
N5 -0.00050 0.00341 -0.00288
N6 0.00347 -0.00289 -0.01471
O1 0.00168 0.00159 0.00285
O2 0.00267 0.00202 -0.00048
O3 0.00077 -0.00589 0.00129
O4 0.00161 0.00419 -0.00057
O5 -0.02519 0.00147 0.04799
O6 -0.02795 -0.01300 0.01238
O7 0.00069 0.00439 -0.00354
O8 0.00276 0.00109 0.00101
O9 0.00030 0.00194 0.00179
O10 -0.00041 -0.00169 -0.00005
O11 -0.00147 0.00142 0.00088
O12 -0.00064 0.00213 0.00116
O13 -0.00220 -0.00199 -0.00005
O14 -0.00287 -0.00054 0.00221
O15 -0.00216 -0.00358 0.00213
O16 0.00455 0.00173 -0.00497
O17 -0.00417 -0.00291 0.00090
O18 0.00057 0.00256 0.00180
O19 0.00524 0.00068 -0.00515
O20 0.00149 -0.00003 -0.00156
O21 0.00330 -0.00078 0.00053
O22 0.00091 0.00071 0.00056
O23 -0.00114 0.00035 0.00551
O24 -0.00103 0.00210 0.01120
O25 0.00745 -0.00201 0.00150
O26 -0.01312 0.02896 -0.00389
O27 -0.03612 0.00901 -0.03157
O28 -0.00247 0.00197 0.00112
O29 0.00232 -0.00299 -0.00153
O30 0.00818 0.00075 -0.00178
K1 0.00175 -0.00149 0.00101
Zn1 -0.01710 0.00276 0.00974
Zn2 -0.00585 0.01574 -0.00052
Zn3 -0.01659 -0.00274 -0.00158
Zn4 0.12120 -0.03373 -0.03606
Zn5 -0.01704 -0.00390 -0.00258
Zn6 -0.00138 0.00749 0.00969
Cs1 -0.00162 0.00031 -0.00019
Cs2 -0.00057 -0.00006 -0.00016
Au1 0.00578 -0.01251 -0.00574
Au2 0.00247 -0.00163 0.00089
Au3 -0.00022 -0.00298 -0.00132

Zn4 moved by -0.00568 0.01388 0.00000
H1 0.00039 -0.00187 0.00234
H2 -0.00001 0.00062 0.00063
H3 -0.00171 -0.00023 0.00029
H4 0.00083 -0.00053 0.00009
H5 -0.00045 -0.00036 -0.00039
H6 0.00160 0.00136 -0.00378
H7 -0.00360 -0.00058 0.00927
H8 0.00391 0.00029 0.00068
H9 0.00081 -0.00079 -0.00564
H10 0.00036 0.00006 -0.00087
H11 -0.00670 0.01389 -0.00092
H12 0.00097 0.00095 -0.00092
N1 0.00287 -0.00134 -0.00367
N2 -0.00216 -0.00371 0.00187
N3 -0.00007 0.00322 0.00262
N4 0.00093 0.00407 0.00112
N5 -0.00095 0.00270 -0.00264
N6 0.00105 0.00109 -0.00425
O1 0.00694 -0.00573 0.00125
O2 0.00042 0.00017 -0.00057
O3 0.00428 -0.00962 0.00103
O4 -0.00150 0.00009 -0.00090
O5 -0.00683 0.00599 0.02054
O6 0.01424 0.01262 -0.00915
O7 -0.00052 -0.00236 0.00365
O8 0.00314 0.00089 0.00108
O9 -0.00035 -0.00075 -0.00030
O10 -0.00043 -0.00103 0.00022
O11 -0.00126 0.00218 0.00019
O12 -0.00155 0.00267 0.00173
O13 -0.00151 -0.00177 -0.00068
O14 -0.00032 0.00031 -0.00165
O15 -0.00160 -0.00249 0.00170
O16 0.00391 0.00171 -0.00441
O17 -0.00355 -0.00242 0.00014
O18 0.00176 -0.00082 0.00148
O19 0.00632 0.00219 -0.00661
O20 0.00085 0.00032 -0.00160
O21 0.00345 -0.00083 0.00054
O22 -0.00217 -0.00123 0.00051
O23 -0.00078 0.00061 0.00398
O24 -0.00183 0.00052 0.00316
O25 0.00206 -0.00200 0.00260
O26 -0.03676 0.11433 0.00653
O27 -0.02758 0.01328 -0.02903
O28 -0.00370 0.00184 -0.00343
O29 0.00168 -0.00204 -0.00206
O30 0.00242 0.00231 -0.00189
K1 0.00109 -0.00147 -0.00144
Zn1 -0.00981 -0.00120 0.00647
Zn2 -0.00833 0.01462 -0.00316
Zn3 0.00218 -0.00060 0.00396
Zn4 0.07447 -0.18012 -0.01392
Zn5 -0.01015 -0.00592 -0.00093
Zn6 -0.00963 0.01250 0.02426
Cs1 -0.00167 0.00107 0.00034
Cs2 -0.00004 0.00016 0.00042
Au1 -0.00010 0.01457 0.00275
Au2 0.00405 0.00021 -0.00048
Au3 0.00057 -0.00161 -0.00216

Zn4 moved by 0.00568 -0.01388 0.00000
H1 0.00151 0.00322 -0.00129
H2 0.00020 -0.00170 0.00044
H3 -0.00089 -0.00082 0.00009
H4 -0.00018 -0.00036 -0.00012
H5 0.00169 -0.00043 0.00096
H6 -0.00241 -0.00007 0.00316
H7 0.00177 -0.00042 -0.00830
H8 -0.00144 0.00085 0.00026
H9 0.00002 -0.00001 0.00378
H10 -0.00021 -0.00057 0.00005
H11 0.00542 -0.01290 -0.00017
H12 0.00289 -0.00175 0.00016
N1 -0.00386 0.00331 0.00131
N2 -0.00253 -0.00071 0.00124
N3 0.00516 0.00475 -0.00842
N4 -0.00119 -0.00341 0.00212
N5 -0.00005 -0.00209 -0.00203
N6 -0.00048 -0.00018 -0.00345
O1 -0.00235 0.00644 0.00169
O2 0.00210 -0.00374 -0.00072
O3 -0.00229 0.00603 0.00201
O4 -0.00011 0.00505 -0.00103
O5 0.00824 -0.00665 -0.02167
O6 -0.01522 -0.01136 0.01078
O7 0.00094 0.00263 -0.00055
O8 0.00212 0.00109 0.00432
O9 -0.00043 -0.00165 -0.00127
O10 -0.00147 0.00190 0.00100
O11 0.00071 -0.00277 0.00084
O12 -0.00180 0.00085 0.00122
O13 -0.00118 0.00040 -0.00167
O14 -0.00005 0.00025 -0.00161
O15 0.00016 -0.00247 0.00007
O16 0.00378 0.00102 -0.00383
O17 -0.00998 -0.00579 0.00286
O18 0.00054 0.00170 0.00144
O19 -0.00093 -0.00044 0.00312
O20 0.00016 -0.00146 -0.00038
O21 0.00262 0.00016 0.00037
O22 -0.00007 0.00070 0.00010
O23 0.00162 -0.00057 -0.00427
O24 -0.00008 -0.00025 0.00340
O25 -0.00105 0.00118 0.00130
O26 0.03846 -0.12669 -0.01297
O27 0.02439 -0.01532 0.02827
O28 0.00187 -0.00109 0.00715
O29 -0.00354 0.00417 0.00004
O30 -0.00309 -0.00341 -0.00049
K1 -0.00050 -0.00002 0.00279
Zn1 0.00731 0.00111 -0.00376
Zn2 0.00724 -0.01428 0.00161
Zn3 -0.00268 0.00097 -0.00173
Zn4 -0.07474 0.19201 0.01820
Zn5 0.00759 0.00517 0.00252
Zn6 0.00804 -0.00850 -0.02128
Cs1 -0.00162 0.00069 -0.00041
Cs2 0.00015 -0.00118 -0.00059
Au1 -0.00014 -0.01211 -0.00395
Au2 -0.00038 -0.00249 -0.00137
Au3 0.00016 0.00201 -0.00135

Zn4 moved by -0.00183 -0.00280 0.01462
H1 0.00096 0.00000 0.00328
H2 0.00002 -0.00101 0.00075
H3 -0.00051 0.00017 -0.00209
H4 0.00066 0.00007 -0.00183
H5 0.00064 -0.00087 0.00063
H6 -0.00928 -0.00760 0.00481
H7 -0.00407 0.00172 0.01018
H8 0.00261 0.00211 0.00114
H9 0.00942 -0.00474 0.01095
H10 -0.00049 -0.00052 0.00041
H11 0.00086 -0.00855 -0.00416
H12 0.00069 -0.00113 0.00030
N1 -0.00562 -0.00076 0.00580
N2 -0.00499 -0.00421 0.00619
N3 0.00220 0.00414 0.00205
N4 -0.00206 -0.00569 0.00236
N5 -0.00223 0.00479 -0.00348
N6 0.00191 0.00656 0.00148
O1 0.00131 0.00150 0.00404
O2 -0.00004 -0.00484 0.00030
O3 0.00041 0.00115 0.00161
O4 0.00083 0.00304 0.00241
O5 -0.03528 0.01211 0.11480
O6 -0.01453 -0.00894 0.02171
O7 0.00136 0.00436 -0.00119
O8 0.00201 0.00032 0.00049
O9 -0.00102 -0.00602 -0.00191
O10 0.00036 -0.00328 -0.00125
O11 0.00075 -0.00028 -0.00203
O12 0.00095 0.00269 0.00009
O13 -0.00255 -0.00211 0.00010
O14 -0.00231 -0.00092 -0.00227
O15 0.00106 0.00018 -0.00286
O16 0.00505 0.00232 -0.00772
O17 -0.00670 -0.00418 0.00035
O18 0.00055 0.00224 0.00127
O19 0.00426 0.00007 -0.00403
O20 0.00331 0.00098 -0.00312
O21 0.00460 -0.00086 0.00021
O22 0.00100 0.00128 -0.00070
O23 0.00270 0.00021 -0.00713
O24 -0.00449 -0.00218 0.00102
O25 -0.00162 0.00144 0.00315
O26 0.00085 0.00718 0.00980
O27 0.01154 -0.00936 0.03635
O28 -0.00129 -0.00158 -0.00072
O29 0.00139 -0.00355 0.00508
O30 0.00270 -0.00092 0.00524
K1 0.00064 -0.00440 0.00673
Zn1 -0.02685 0.00685 -0.00145
Zn2 0.00500 -0.01069 -0.00873
Zn3 -0.00626 0.00119 -0.00849
Zn4 0.04949 0.02660 -0.19360
Zn5 0.00948 0.00449 -0.00179
Zn6 -0.00274 0.00807 0.00040
Cs1 -0.00156 0.00116 0.00246
Cs2 0.00011 -0.00033 0.00284
Au1 0.00361 -0.00937 -0.00601
Au2 0.00143 0.00036 -0.00296
Au3 -0.00034 -0.00044 -0.00132

Zn4 moved by 0.00183 0.00280 -0.01462
H1 0.00093 0.00133 -0.00224
H2 0.00016 -0.00006 0.00033
H3 -0.00208 -0.00122 0.00242
H4 -0.00002 -0.00095 0.00177
H5 0.00059 0.00008 -0.00005
H6 0.00873 0.00916 -0.00550
H7 0.00192 -0.00257 -0.00888
H8 -0.00017 -0.00099 -0.00019
H9 -0.00895 0.00410 -0.01308
H10 0.00064 0.00002 -0.00123
H11 -0.00215 0.01028 0.00321
H12 0.00317 0.00032 -0.00105
N1 0.00464 0.00274 -0.00818
N2 0.00031 -0.00021 -0.00307
N3 0.00290 0.00384 -0.00784
N4 0.00180 0.00644 0.00088
N5 0.00125 -0.00413 -0.00121
N6 -0.00131 -0.00554 -0.00910
O1 0.00330 -0.00078 -0.00109
O2 0.00257 0.00130 -0.00162
O3 0.00157 -0.00472 0.00140
O4 -0.00244 0.00207 -0.00431
O5 0.03204 -0.01102 -0.10610
O6 0.01404 0.01090 -0.02013
O7 -0.00096 -0.00416 0.00432
O8 0.00325 0.00165 0.00490
O9 0.00024 0.00355 0.00033
O10 -0.00226 0.00413 0.00247
O11 -0.00130 -0.00031 0.00305
O12 -0.00428 0.00083 0.00286
O13 -0.00016 0.00072 -0.00241
O14 0.00190 0.00145 -0.00100
O15 -0.00251 -0.00513 0.00463
O16 0.00264 0.00041 -0.00052
O17 -0.00683 -0.00403 0.00264
O18 0.00177 -0.00140 0.00165
O19 0.00114 0.00170 0.00050
O20 -0.00230 -0.00213 0.00115
O21 0.00147 0.00018 0.00070
O22 -0.00326 -0.00183 0.00130
O23 -0.00185 -0.00017 0.00685
O24 0.00252 0.00242 0.00549
O25 0.00263 -0.00228 0.00073
O26 -0.00276 -0.00644 -0.01399
O27 -0.01532 0.00793 -0.03705
O28 -0.00054 0.00238 0.00441
O29 -0.00324 0.00563 -0.00708
O30 -0.00333 -0.00014 -0.00762
K1 -0.00005 0.00286 -0.00534
Zn1 0.02417 -0.00681 0.00411
Zn2 -0.00596 0.01095 0.00728
Zn3 0.00582 -0.00078 0.01071
Zn4 -0.04082 -0.03199 0.18528
Zn5 -0.01207 -0.00526 0.00339
Zn6 0.00111 -0.00400 0.00281
Cs1 -0.00174 0.00061 -0.00253
Cs2 0.00001 -0.00069 -0.00301
Au1 -0.00397 0.01157 0.00487
Au2 0.00225 -0.00263 0.00111
Au3 0.00108 0.00080 -0.00216

Zn5 moved by 0.01500 0.00000 0.00002
H1 0.00213 0.00033 -0.00081
H2 -0.00484 0.00444 -0.00062
H3 -0.00114 -0.00068 0.00024
H4 0.00016 -0.00018 0.00041
H5 0.00115 0.00134 -0.00015
H6 0.00240 0.00009 -0.00132
H7 -0.00058 0.00003 0.00045
H8 0.00435 -0.00407 -0.00307
H9 0.01118 0.00522 -0.00835
H10 0.00284 -0.00466 -0.00078
H11 -0.00005 0.00128 0.00016
H12 0.00138 -0.00070 -0.00125
N1 0.00716 -0.00125 -0.00840
N2 -0.00253 -0.00135 0.00104
N3 0.02124 0.01625 0.01765
N4 0.00221 -0.00094 0.00146
N5 -0.00038 0.00135 -0.00220
N6 0.00014 0.00026 -0.00404
O1 0.00166 -0.00153 0.00111
O2 0.01890 -0.02944 -0.00757
O3 0.00167 -0.00654 0.00260
O4 -0.00144 0.00452 -0.00153
O5 0.00124 -0.00041 -0.00366
O6 -0.00856 0.00014 0.00104
O7 -0.00107 0.00043 0.00145
O8 -0.00259 -0.00455 -0.00559
O9 -0.00016 -0.00113 -0.00097
O10 -0.00080 -0.00014 0.00040
O11 -0.00273 0.00212 0.00204
O12 -0.00087 0.00170 0.00188
O13 -0.00170 -0.00126 -0.00135
O14 -0.00032 0.00027 -0.00158
O15 -0.00310 -0.00457 0.00410
O16 0.00386 0.00114 -0.00389
O17 -0.00820 -0.00792 -0.00078
O18 0.00117 0.00263 0.00307
O19 -0.00551 -0.00404 -0.00443
O20 0.00086 -0.00084 0.00049
O21 0.00301 -0.00051 0.00026
O22 -0.00277 0.00031 0.00023
O23 -0.00294 0.00068 0.00858
O24 -0.00167 0.00044 0.00326
O25 0.01736 -0.01472 0.00808
O26 -0.00511 0.00244 -0.00251
O27 0.03105 0.00224 -0.00673
O28 -0.00497 0.00266 0.00383
O29 0.00245 0.00094 -0.00215
O30 0.01524 -0.00227 -0.01975
K1 0.00101 -0.00126 0.00108
Zn1 -0.00801 -0.00219 0.00257
Zn2 -0.01244 0.02149 0.00323
Zn3 0.01111 -0.01071 -0.01152
Zn4 0.01698 -0.00350 0.01233
Zn5 -0.11038 0.02650 0.02525
Zn6 0.00825 0.00618 -0.00124
Cs1 -0.00320 0.00156 0.00029
Cs2 -0.00028 -0.00018 -0.00031
Au1 -0.00119 0.00161 -0.00031
Au2 0.00314 -0.00494 0.00399
Au3 0.00419 0.00594 -0.00573

Zn5 moved by -0.01500 0.00000 -0.00002
H1 -0.00024 0.00101 0.00185
H2 0.00506 -0.00547 0.00172
H3 -0.00145 -0.00037 0.00010
H4 0.00049 -0.00070 -0.00047
H5 0.00010 -0.00213 0.00073
H6 -0.00322 0.00124 0.00065
H7 -0.00130 -0.00096 0.00040
H8 -0.00198 0.00511 0.00402
H9 -0.00994 -0.00580 0.00643
H10 -0.00265 0.00427 0.00002
H11 -0.00135 0.00040 -0.00106
H12 0.00247 -0.00011 0.00048
N1 -0.00806 0.00322 0.00597
N2 -0.00215 -0.00305 0.00206
N3 -0.01598 -0.00828 -0.02414
N4 -0.00241 0.00174 0.00176
N5 -0.00061 -0.00070 -0.00249
N6 0.00043 0.00071 -0.00363
O1 0.00294 0.00221 0.00182
O2 -0.01663 0.02529 0.00620
O3 0.00032 0.00299 0.00042
O4 -0.00018 0.00058 -0.00035
O5 -0.00019 0.00003 0.00312
O6 0.00718 0.00109 0.00064
O7 0.00147 -0.00026 0.00170
O8 0.00778 0.00651 0.01109
O9 -0.00063 -0.00132 -0.00059
O10 -0.00109 0.00099 0.00083
O11 0.00216 -0.00270 -0.00101
O12 -0.00247 0.00182 0.00108
O13 -0.00100 -0.00013 -0.00097
O14 -0.00007 0.00027 -0.00169
O15 0.00163 -0.00041 -0.00230
O16 0.00382 0.00158 -0.00433
O17 -0.00558 -0.00041 0.00371
O18 0.00112 -0.00180 -0.00017
O19 0.01091 0.00586 0.00112
O20 0.00016 -0.00031 -0.00244
O21 0.00306 -0.00017 0.00066
O22 0.00047 -0.00086 0.00035
O23 0.00375 -0.00063 -0.00876
O24 -0.00028 -0.00018 0.00326
O25 -0.01629 0.01447 -0.00422
O26 0.00365 -0.00304 -0.00184
O27 -0.02883 -0.00273 0.00795
O28 0.00321 -0.00184 -0.00014
O29 -0.00428 0.00116 0.00015
O30 -0.01560 0.00113 0.01761
K1 -0.00040 -0.00025 0.00026
Zn1 0.00540 0.00218 0.00004
Zn2 0.01125 -0.02114 -0.00467
Zn3 -0.01144 0.01124 0.01385
Zn4 -0.01440 0.00283 -0.01249
Zn5 0.10348 -0.02930 -0.02394
Zn6 -0.00995 -0.00216 0.00442
Cs1 -0.00009 0.00021 -0.00035
Cs2 0.00039 -0.00084 0.00013
Au1 0.00081 0.00068 -0.00087
Au2 0.00050 0.00271 -0.00594
Au3 -0.00337 -0.00550 0.00224

Zn5 moved by -0.00568 0.01388 0.00000
H1 0.00066 -0.00159 0.00296
H2 0.00229 0.00777 0.00648
H3 -0.00119 -0.00024 -0.00009
H4 0.00080 -0.00144 -0.00046
H5 0.00176 -0.00114 0.00018
H6 -0.00219 0.00103 -0.00108
H7 -0.00086 -0.00048 0.00053
H8 -0.01338 0.00199 0.00859
H9 0.00010 -0.00343 -0.00078
H10 -0.00450 0.00722 -0.00370
H11 -0.00046 0.00155 -0.00038
H12 0.00028 0.00083 0.00066
N1 0.00014 -0.00024 -0.00193
N2 -0.00193 -0.00353 0.00147
N3 -0.00026 0.00110 -0.00117
N4 -0.00750 0.00849 0.00198
N5 0.00012 0.00088 -0.00233
N6 0.00039 0.00111 -0.00343
O1 0.00235 0.00008 0.00199
O2 -0.01870 0.07127 0.02485
O3 -0.00254 -0.00501 0.00291
O4 0.00124 -0.00305 0.00002
O5 -0.00025 0.00048 -0.00010
O6 0.00420 -0.00010 -0.00038
O7 0.00140 -0.00384 0.00365
O8 0.00572 0.00111 0.00423
O9 -0.00036 -0.00160 -0.00068
O10 -0.00110 0.00009 0.00038
O11 -0.00070 0.00168 0.00009
O12 -0.00208 0.00240 0.00169
O13 -0.00171 -0.00099 -0.00109
O14 -0.00014 0.00014 -0.00184
O15 -0.00078 -0.00190 0.00079
O16 0.00387 0.00178 -0.00414
O17 -0.00742 0.00237 0.00117
O18 0.00277 -0.00756 -0.00205
O19 0.00359 0.00407 -0.00267
O20 0.00049 0.00017 -0.00162
O21 0.00264 -0.00048 0.00049
O22 0.00328 -0.00327 0.00141
O23 -0.00010 0.00088 0.00017
O24 -0.00113 0.00010 0.00287
O25 -0.02533 0.06185 -0.01155
O26 0.00071 -0.00019 -0.00185
O27 -0.00425 0.00934 0.00000
O28 0.00890 0.00058 -0.00295
O29 -0.00229 0.00080 -0.00650
O30 -0.00789 0.00881 0.00999
K1 0.00026 -0.00078 0.00047
Zn1 0.00025 -0.00250 0.00373
Zn2 0.02376 0.01539 0.00914
Zn3 -0.01753 0.00490 0.02600
Zn4 -0.00150 -0.00335 -0.00064
Zn5 0.06499 -0.19370 -0.04558
Zn6 -0.00487 0.00464 0.00096
Cs1 -0.00119 0.00090 0.00160
Cs2 0.00016 0.00055 -0.00107
Au1 -0.00002 0.00299 -0.00002
Au2 -0.00376 0.01296 -0.01690
Au3 0.00067 -0.00189 -0.00447

Zn5 moved by 0.00568 -0.01388 0.00000
H1 0.00124 0.00296 -0.00193
H2 -0.00196 -0.00919 -0.00549
H3 -0.00141 -0.00081 0.00045
H4 -0.00016 0.00054 0.00043
H5 -0.00053 0.00034 0.00040
H6 0.00136 0.00027 0.00043
H7 -0.00103 -0.00046 0.00033
H8 0.01599 -0.00093 -0.00774
H9 0.00067 0.00262 -0.00106
H10 0.00454 -0.00734 0.00300
H11 -0.00095 0.00013 -0.00052
H12 0.00359 -0.00163 -0.00140
N1 -0.00115 0.00222 -0.00041
N2 -0.00275 -0.00089 0.00164
N3 0.00557 0.00701 -0.00458
N4 0.00722 -0.00783 0.00127
N5 -0.00110 -0.00023 -0.00235
N6 0.00017 -0.00015 -0.00421
O1 0.00226 0.00059 0.00094
O2 0.02369 -0.08296 -0.02839
O3 0.00448 0.00142 0.00014
O4 -0.00284 0.00816 -0.00193
O5 0.00130 -0.00084 -0.00041
O6 -0.00552 0.00140 0.00206
O7 -0.00096 0.00410 -0.00052
O8 -0.00052 0.00078 0.00111
O9 -0.00042 -0.00084 -0.00090
O10 -0.00080 0.00076 0.00084
O11 0.00014 -0.00229 0.00094
O12 -0.00126 0.00112 0.00126
O13 -0.00100 -0.00040 -0.00124
O14 -0.00024 0.00041 -0.00144
O15 -0.00066 -0.00304 0.00097
O16 0.00381 0.00094 -0.00410
O17 -0.00619 -0.01062 0.00186
O18 -0.00043 0.00846 0.00499
O19 0.00173 -0.00234 -0.00082
O20 0.00052 -0.00131 -0.00035
O21 0.00343 -0.00020 0.00042
O22 -0.00549 0.00273 -0.00078
O23 0.00096 -0.00085 -0.00048
O24 -0.00080 0.00017 0.00364
O25 0.02387 -0.05577 0.01517
O26 -0.00217 -0.00046 -0.00245
O27 0.00225 -0.01154 0.00084
O28 -0.01082 0.00018 0.00669
O29 0.00039 0.00134 0.00443
O30 0.00745 -0.01003 -0.01279
K1 0.00034 -0.00074 0.00088
Zn1 -0.00282 0.00243 -0.00112
Zn2 -0.02438 -0.01500 -0.01047
Zn3 0.01689 -0.00451 -0.02340
Zn4 0.00387 0.00269 0.00031
Zn5 -0.06785 0.19436 0.04961
Zn6 0.00330 -0.00048 0.00217
Cs1 -0.00211 0.00089 -0.00168
Cs2 -0.00004 -0.00156 0.00088
Au1 -0.00035 -0.00070 -0.00116
Au2 0.00752 -0.01548 0.01508
Au3 0.00012 0.00237 0.00092

Zn5 moved by -0.00183 -0.00280 0.01462
H1 0.00094 0.00142 0.00050
H2 -0.00288 0.00323 0.00005
H3 -0.00181 -0.00034 0.00277
H4 0.00071 -0.00062 0.00057
H5 0.00076 -0.00015 -0.00058
H6 0.00008 0.00051 -0.00304
H7 -0.00143 -0.00003 0.00094
H8 0.00138 0.00303 -0.00083
H9 -0.01065 -0.00488 -0.00410
H10 0.00165 -0.00816 -0.00182
H11 -0.00224 0.00076 -0.00079
H12 0.00119 0.00022 -0.00022
N1 -0.00536 0.00055 0.00680
N2 -0.00580 -0.00717 0.00789
N3 0.04454 0.02630 -0.01463
N4 0.00000 -0.00043 0.00192
N5 -0.00177 -0.00049 -0.00153
N6 0.00050 0.00320 0.00374
O1 0.00417 0.00543 0.00044
O2 0.00202 0.00012 0.01071
O3 0.00116 -0.00267 0.00436
O4 -0.00074 0.00188 0.00131
O5 -0.00212 -0.00076 -0.00087
O6 0.00064 0.00097 0.00424
O7 -0.00006 0.00025 0.00277
O8 -0.00943 -0.00816 -0.00124
O9 -0.00073 -0.00304 -0.00272
O10 -0.00112 0.00048 -0.00057
O11 0.00065 -0.00137 -0.00134
O12 -0.00100 0.00194 -0.00132
O13 -0.00074 0.00000 -0.00314
O14 0.00065 0.00094 -0.00522
O15 0.00080 0.00007 -0.00349
O16 0.00648 0.00366 -0.00849
O17 -0.02426 -0.01490 0.01751
O18 0.00116 0.00082 0.00208
O19 -0.00752 -0.00398 0.01166
O20 0.00068 0.00270 -0.00665
O21 0.00399 -0.00033 -0.00058
O22 -0.00122 0.00022 0.00032
O23 0.00557 0.00000 -0.00403
O24 0.00133 -0.00244 -0.00246
O25 -0.00083 0.00072 0.02098
O26 -0.00009 -0.00018 0.00153
O27 0.00343 -0.00087 0.01674
O28 -0.00193 -0.00113 0.00348
O29 -0.00224 -0.00368 0.00067
O30 -0.01846 0.00333 0.07633
K1 0.00011 -0.00131 0.00319
Zn1 0.00778 0.00670 0.01668
Zn2 -0.00187 0.00008 -0.01176
Zn3 -0.01380 0.01873 -0.00181
Zn4 0.00187 0.00040 -0.00484
Zn5 0.03259 -0.00737 -0.13228
Zn6 0.00205 0.00509 -0.00473
Cs1 -0.00279 0.00252 0.00402
Cs2 0.00042 -0.00068 0.00246
Au1 0.00148 -0.00067 -0.00182
Au2 0.00308 -0.00281 -0.00593
Au3 -0.01107 -0.01765 0.00614

Zn5 moved by 0.00183 0.00280 -0.01462
H1 0.00096 -0.00011 0.00059
H2 0.00306 -0.00430 0.00110
H3 -0.00078 -0.00070 -0.00241
H4 -0.00006 -0.00026 -0.00062
H5 0.00048 -0.00064 0.00117
H6 -0.00089 0.00080 0.00238
H7 -0.00046 -0.00089 -0.00009
H8 0.00100 -0.00192 0.00185
H9 0.01157 0.00408 0.00231
H10 -0.00157 0.00778 0.00109
H11 0.00083 0.00092 -0.00012
H12 0.00266 -0.00103 -0.00054
N1 0.00446 0.00138 -0.00929
N2 0.00113 0.00278 -0.00479
N3 -0.03984 -0.01853 0.00912
N4 -0.00024 0.00117 0.00131
N5 0.00078 0.00113 -0.00316
N6 0.00008 -0.00222 -0.01141
O1 0.00045 -0.00471 0.00247
O2 0.00041 -0.00310 -0.01189
O3 0.00083 -0.00086 -0.00136
O4 -0.00087 0.00323 -0.00318
O5 0.00313 0.00037 0.00036
O6 -0.00203 0.00030 -0.00252
O7 0.00047 -0.00005 0.00036
O8 0.01480 0.01019 0.00662
O9 -0.00005 0.00060 0.00116
O10 -0.00077 0.00036 0.00180
O11 -0.00124 0.00082 0.00238
O12 -0.00235 0.00159 0.00426
O13 -0.00197 -0.00139 0.00081
O14 -0.00104 -0.00040 0.00196
O15 -0.00227 -0.00504 0.00531
O16 0.00120 -0.00094 0.00027
O17 0.01038 0.00667 -0.01579
O18 0.00114 0.00001 0.00082
O19 0.01301 0.00578 -0.01531
O20 0.00034 -0.00386 0.00469
O21 0.00208 -0.00035 0.00149
O22 -0.00105 -0.00076 0.00026
O23 -0.00483 0.00006 0.00380
O24 -0.00326 0.00269 0.00898
O25 0.00197 -0.00176 -0.01708
O26 -0.00133 -0.00045 -0.00582
O27 -0.00554 -0.00137 -0.01603
O28 0.00017 0.00193 0.00015
O29 0.00037 0.00575 -0.00264
O30 0.01536 -0.00377 -0.07090
K1 0.00050 -0.00020 -0.00186
Zn1 -0.01030 -0.00662 -0.01385
Zn2 0.00079 -0.00002 0.01019
Zn3 0.01330 -0.01814 0.00399
Zn4 0.00053 -0.00109 0.00446
Zn5 -0.03144 0.00585 0.12681
Zn6 -0.00372 -0.00101 0.00788
Cs1 -0.00049 -0.00078 -0.00411
Cs2 -0.00031 -0.00032 -0.00262
Au1 -0.00183 0.00292 0.00062
Au2 0.00059 0.00058 0.00396
Au3 0.01163 0.01785 -0.00940

Zn6 moved by 0.01500 0.00000 0.00002
H1 -0.00486 -0.01128 0.01490
H2 0.00277 -0.00016 0.00151
H3 -0.00215 -0.00048 0.00067
H4 0.00067 -0.00061 -0.00038
H5 0.00371 -0.01599 -0.00202
H6 -0.00126 0.00138 0.00052
H7 -0.00120 -0.00066 0.00052
H8 0.02250 0.00013 0.00136
H9 0.00113 -0.00319 -0.00114
H10 0.00022 0.00120 -0.00012
H11 -0.00579 0.00365 0.00453
H12 0.00157 0.00018 -0.00050
N1 0.00209 -0.00601 -0.00189
N2 -0.00232 -0.00199 0.00177
N3 0.03000 0.01357 -0.04363
N4 0.00629 -0.00195 0.00063
N5 -0.00117 -0.00047 -0.00262
N6 0.00053 0.00070 -0.00382
O1 0.00366 -0.00065 0.00097
O2 -0.00928 -0.00027 0.00186
O3 0.01898 -0.01993 -0.00635
O4 -0.00099 0.00136 -0.00031
O5 -0.00062 0.00100 0.00103
O6 0.00093 0.00146 -0.00042
O7 -0.00077 0.00023 0.00195
O8 0.00241 0.00102 0.01430
O9 -0.00071 -0.00125 -0.00060
O10 -0.00087 0.00063 0.00071
O11 -0.00031 0.00801 -0.00506
O12 -0.00212 0.00161 0.00111
O13 -0.00082 -0.00013 -0.00130
O14 -0.00020 0.00019 -0.00156
O15 -0.00036 0.00104 0.00000
O16 0.00363 0.00122 -0.00416
O17 -0.02298 -0.00794 0.00767
O18 -0.00270 0.00288 0.00166
O19 0.03532 0.03266 0.00586
O20 0.00029 -0.00073 -0.00126
O21 0.00343 -0.00019 0.00061
O22 -0.00586 -0.00088 0.00071
O23 -0.00108 0.00213 0.00020
O24 -0.00084 0.00003 0.00333
O25 0.00066 -0.00244 0.00033
O26 0.02123 -0.01537 -0.04906
O27 -0.00418 0.00451 0.00089
O28 0.05488 -0.00822 0.03431
O29 -0.00083 0.00114 -0.00143
O30 -0.00169 -0.00105 -0.00193
K1 -0.00038 -0.00047 -0.00001
Zn1 0.00034 0.00002 0.00175
Zn2 -0.00300 -0.00420 0.00345
Zn3 -0.00075 0.00201 0.00275
Zn4 0.00177 -0.00969 -0.00384
Zn5 0.00778 -0.00107 0.00474
Zn6 -0.15020 0.03068 0.01965
Cs1 0.00124 0.00034 0.00004
Cs2 -0.00169 0.00119 0.00127
Au1 0.00097 0.00049 -0.00053
Au2 0.00253 0.00001 -0.00151
Au3 0.00040 0.00059 -0.00210

Zn6 moved by -0.01500 0.00000 -0.00002
H1 0.00672 0.01266 -0.01397
H2 -0.00257 -0.00093 -0.00046
H3 -0.00045 -0.00057 -0.00030
H4 -0.00003 -0.00028 0.00034
H5 -0.00248 0.01499 0.00253
H6 0.00044 -0.00008 -0.00117
H7 -0.00069 -0.00028 0.00034
H8 -0.02039 0.00113 -0.00081
H9 -0.00029 0.00241 -0.00073
H10 -0.00006 -0.00171 -0.00070
H11 0.00437 -0.00201 -0.00550
H12 0.00231 -0.00099 -0.00026
N1 -0.00308 0.00798 -0.00046
N2 -0.00237 -0.00243 0.00136
N3 -0.02461 -0.00532 0.03771
N4 -0.00653 0.00259 0.00263
N5 0.00018 0.00111 -0.00206
N6 0.00004 0.00027 -0.00382
O1 0.00098 0.00135 0.00197
O2 0.01183 -0.00327 -0.00314
O3 -0.01769 0.01676 0.00962
O4 -0.00062 0.00377 -0.00163
O5 0.00165 -0.00136 -0.00153
O6 -0.00231 -0.00015 0.00212
O7 0.00120 0.00003 0.00116
O8 0.00287 0.00095 -0.00890
O9 -0.00007 -0.00119 -0.00098
O10 -0.00103 0.00022 0.00051
O11 -0.00025 -0.00862 0.00611
O12 -0.00122 0.00192 0.00183
O13 -0.00189 -0.00126 -0.00102
O14 -0.00018 0.00036 -0.00172
O15 -0.00108 -0.00600 0.00177
O16 0.00407 0.00151 -0.00408
O17 0.00952 -0.00021 -0.00473
O18 0.00501 -0.00197 0.00126
O19 -0.02762 -0.02821 -0.01006
O20 0.00072 -0.00041 -0.00073
O21 0.00265 -0.00049 0.00030
O22 0.00361 0.00036 -0.00010
O23 0.00193 -0.00209 -0.00048
O24 -0.00108 0.00022 0.00318
O25 0.00034 0.00159 0.00356
O26 -0.02207 0.01487 0.04550
O27 0.00237 -0.00670 -0.00012
O28 -0.06038 0.01004 -0.03418
O29 -0.00105 0.00095 -0.00057
O30 0.00105 -0.00004 -0.00046
K1 0.00098 -0.00105 0.00135
Zn1 -0.00286 -0.00001 0.00093
Zn2 0.00207 0.00458 -0.00497
Zn3 0.00033 -0.00160 -0.00050
Zn4 0.00074 0.00891 0.00355
Zn5 -0.01040 0.00033 -0.00316
Zn6 0.14987 -0.03114 -0.01236
Cs1 -0.00454 0.00143 -0.00011
Cs2 0.00182 -0.00218 -0.00141
Au1 -0.00133 0.00178 -0.00066
Au2 0.00118 -0.00229 -0.00035
Au3 0.00033 -0.00024 -0.00142

Zn6 moved by -0.00568 0.01388 0.00000
H1 -0.00295 0.00706 -0.01089
H2 -0.00103 -0.00257 -0.00018
H3 -0.00013 -0.00020 -0.00094
H4 -0.00004 -0.00038 -0.00027
H5 -0.00861 0.01052 0.00590
H6 -0.00026 0.00313 -0.00077
H7 -0.00080 -0.00014 0.00013
H8 -0.01155 -0.00043 0.00195
H9 -0.00114 0.00345 -0.00060
H10 0.00151 0.00046 -0.00015
H11 0.00384 -0.00407 -0.00526
H12 0.00282 -0.00111 -0.00081
N1 -0.00442 0.00920 0.00041
N2 -0.00261 -0.00093 0.00109
N3 0.00834 0.00404 -0.02088
N4 -0.00448 0.00841 0.00140
N5 -0.00033 0.00008 -0.00247
N6 0.00053 0.00099 -0.00402
O1 0.00154 0.00245 0.00399
O2 0.00619 0.00002 -0.00387
O3 -0.03891 0.11624 0.02313
O4 -0.00078 0.00352 -0.00129
O5 0.00158 -0.00168 -0.00106
O6 -0.00064 -0.00424 -0.00010
O7 0.00048 -0.00365 0.00183
O8 0.00188 0.00507 0.00802
O9 -0.00067 -0.00151 -0.00079
O10 -0.00088 0.00061 0.00073
O11 0.00231 -0.00737 0.00342
O12 -0.00130 0.00138 0.00160
O13 -0.00151 -0.00059 -0.00022
O14 -0.00057 0.00015 -0.00155
O15 -0.00075 -0.00603 0.00152
O16 0.00378 0.00084 -0.00381
O17 -0.01123 -0.00861 0.00582
O18 0.00803 -0.00282 -0.00032
O19 0.01798 0.01994 0.00079
O20 0.00066 -0.00159 -0.00090
O21 0.00291 -0.00006 0.00047
O22 0.00198 -0.00125 0.00000
O23 0.00222 -0.00286 -0.00208
O24 -0.00085 -0.00014 0.00330
O25 -0.00405 -0.00576 0.00286
O26 -0.02452 0.01934 0.05228
O27 0.00333 -0.01071 0.00024
O28 -0.02702 0.01088 -0.02065
O29 -0.00183 -0.00152 0.00218
O30 -0.00011 -0.00152 -0.00162
K1 0.00041 -0.00062 0.00059
Zn1 -0.00202 0.00219 0.00084
Zn2 0.00513 0.02376 -0.01584
Zn3 0.00153 0.00147 0.00049
Zn4 -0.00403 0.01164 0.00804
Zn5 -0.00092 0.00399 0.00346
Zn6 0.08355 -0.19660 -0.03740
Cs1 -0.00218 0.00002 -0.00123
Cs2 0.00177 -0.00077 0.00451
Au1 -0.00188 0.00275 -0.00072
Au2 0.00094 -0.00290 0.00086
Au3 -0.00031 -0.00098 -0.00117

Zn6 moved by 0.00568 -0.01388 0.00000
H1 0.00469 -0.00579 0.01181
H2 0.00122 0.00152 0.00126
H3 -0.00247 -0.00085 0.00130
H4 0.00069 -0.00051 0.00023
H5 0.01002 -0.01198 -0.00544
H6 -0.00054 -0.00180 0.00011
H7 -0.00109 -0.00079 0.00073
H8 0.01393 0.00152 -0.00111
H9 0.00196 -0.00421 -0.00129
H10 -0.00136 -0.00097 -0.00068
H11 -0.00514 0.00576 0.00423
H12 0.00103 0.00031 0.00005
N1 0.00346 -0.00725 -0.00281
N2 -0.00207 -0.00350 0.00203
N3 -0.00342 0.00386 0.01513
N4 0.00427 -0.00773 0.00184
N5 -0.00066 0.00057 -0.00221
N6 0.00004 -0.00002 -0.00361
O1 0.00309 -0.00177 -0.00107
O2 -0.00366 -0.00356 0.00258
O3 0.04402 -0.13225 -0.02181
O4 -0.00083 0.00158 -0.00063
O5 -0.00055 0.00132 0.00053
O6 -0.00076 0.00549 0.00177
O7 -0.00007 0.00387 0.00130
O8 0.00343 -0.00307 -0.00266
O9 -0.00011 -0.00094 -0.00078
O10 -0.00101 0.00024 0.00049
O11 -0.00285 0.00681 -0.00239
O12 -0.00205 0.00215 0.00135
O13 -0.00119 -0.00080 -0.00211
O14 0.00019 0.00040 -0.00173
O15 -0.00070 0.00108 0.00026
O16 0.00392 0.00189 -0.00443
O17 -0.00221 0.00042 -0.00283
O18 -0.00578 0.00370 0.00326
O19 -0.01235 -0.01837 -0.00427
O20 0.00036 0.00046 -0.00109
O21 0.00316 -0.00063 0.00044
O22 -0.00427 0.00072 0.00061
O23 -0.00138 0.00291 0.00182
O24 -0.00109 0.00039 0.00320
O25 0.00508 0.00494 0.00102
O26 0.02291 -0.02043 -0.05561
O27 -0.00509 0.00851 0.00054
O28 0.02433 -0.01026 0.02345
O29 -0.00003 0.00363 -0.00422
O30 -0.00052 0.00047 -0.00077
K1 0.00019 -0.00090 0.00075
Zn1 -0.00053 -0.00221 0.00183
Zn2 -0.00612 -0.02370 0.01447
Zn3 -0.00192 -0.00106 0.00178
Zn4 0.00644 -0.01231 -0.00819
Zn5 -0.00174 -0.00481 -0.00188
Zn6 -0.08743 0.21492 0.04248
Cs1 -0.00112 0.00175 0.00117
Cs2 -0.00166 -0.00023 -0.00469
Au1 0.00150 -0.00046 -0.00047
Au2 0.00273 0.00063 -0.00271
Au3 0.00105 0.00135 -0.00233

Zn6 moved by -0.00183 -0.00280 0.01462
H1 0.00646 -0.00506 0.01137
H2 -0.00068 -0.00018 -0.00043
H3 -0.00251 -0.00075 0.00358
H4 0.00026 -0.00060 0.00122
H5 0.00167 0.00566 -0.00202
H6 -0.00011 0.00027 -0.00425
H7 -0.00030 -0.00045 0.00089
H8 0.01057 0.00327 -0.01257
H9 0.00104 -0.00154 -0.00395
H10 -0.00020 -0.00062 -0.00172
H11 -0.00381 0.00280 0.01753
H12 0.00145 -0.00129 0.00043
N1 0.00257 -0.00690 -0.00154
N2 -0.00534 -0.00293 0.00581
N3 -0.02609 -0.01599 0.00461
N4 0.00053 0.00077 0.00176
N5 -0.00303 -0.00173 -0.00119
N6 -0.00025 0.00216 0.00208
O1 -0.00144 0.00266 -0.00097
O2 -0.00251 -0.00473 0.00866
O3 -0.00245 -0.00967 0.00900
O4 -0.00056 0.00382 -0.00162
O5 0.00293 -0.00272 -0.00468
O6 -0.00328 -0.00201 0.00419
O7 -0.00016 -0.00076 0.00351
O8 0.01088 0.00713 0.00233
O9 -0.00061 -0.00239 -0.00293
O10 -0.00087 0.00080 -0.00078
O11 -0.00252 0.00609 -0.00296
O12 -0.00034 0.00103 -0.00065
O13 -0.00023 0.00077 -0.00416
O14 0.00044 0.00072 -0.00425
O15 -0.00047 0.00067 -0.00069
O16 0.00535 0.00212 -0.00722
O17 0.00399 0.00147 0.00150
O18 0.00064 0.00014 0.00258
O19 -0.00497 -0.00702 0.00365
O20 0.00118 0.00038 -0.00316
O21 0.00468 -0.00007 -0.00104
O22 -0.00152 -0.00062 0.00070
O23 -0.00057 0.00203 0.00174
O24 -0.00098 -0.00111 -0.00076
O25 0.00129 0.00174 0.00550
O26 -0.03377 0.02448 0.11420
O27 0.00200 -0.00235 0.00572
O28 0.02621 -0.01320 0.04053
O29 -0.00019 0.00261 -0.00212
O30 -0.00083 -0.00204 0.00081
K1 -0.00018 -0.00133 0.00457
Zn1 -0.00367 -0.00044 0.00368
Zn2 -0.00080 -0.00744 -0.00392
Zn3 0.00085 -0.00027 -0.00023
Zn4 -0.00572 0.01986 0.00074
Zn5 -0.00594 -0.00290 -0.00752
Zn6 0.03033 -0.00120 -0.18578
Cs1 -0.00157 0.00158 0.00316
Cs2 0.00060 0.00361 0.00502
Au1 0.00108 -0.00083 -0.00158
Au2 -0.00035 -0.00017 -0.00451
Au3 0.00173 0.00265 -0.00187

Zn6 moved by 0.00183 0.00280 -0.01462
H1 -0.00488 0.00641 -0.01036
H2 0.00085 -0.00090 0.00151
H3 -0.00010 -0.00030 -0.00321
H4 0.00038 -0.00028 -0.00127
H5 -0.00041 -0.00640 0.00268
H6 -0.00070 0.00103 0.00358
H7 -0.00158 -0.00048 -0.00003
H8 -0.00807 -0.00218 0.01357
H9 -0.00019 0.00073 0.00208
H10 0.00035 0.00012 0.00090
H11 0.00220 -0.00089 -0.01771
H12 0.00240 0.00048 -0.00118
N1 -0.00357 0.00887 -0.00080
N2 0.00066 -0.00150 -0.00269
N3 0.03169 0.02448 -0.00976
N4 -0.00078 -0.00005 0.00147
N5 0.00204 0.00236 -0.00350
N6 0.00082 -0.00120 -0.00973
O1 0.00601 -0.00195 0.00390
O2 0.00504 0.00118 -0.00995
O3 0.00412 0.00763 -0.00610
O4 -0.00105 0.00129 -0.00030
O5 -0.00191 0.00237 0.00418
O6 0.00189 0.00330 -0.00248
O7 0.00058 0.00098 -0.00038
O8 -0.00582 -0.00535 0.00285
O9 -0.00017 -0.00005 0.00136
O10 -0.00103 0.00006 0.00200
O11 0.00200 -0.00667 0.00396
O12 -0.00301 0.00250 0.00360
O13 -0.00247 -0.00215 0.00182
O14 -0.00082 -0.00017 0.00098
O15 -0.00098 -0.00562 0.00245
O16 0.00234 0.00061 -0.00102
O17 -0.01748 -0.00970 0.00132
O18 0.00169 0.00071 0.00033
O19 0.01078 0.00893 -0.00734
O20 -0.00017 -0.00152 0.00118
O21 0.00138 -0.00061 0.00195
O22 -0.00073 0.00009 -0.00009
O23 0.00142 -0.00199 -0.00203
O24 -0.00095 0.00137 0.00727
O25 -0.00028 -0.00260 -0.00161
O26 0.02888 -0.02169 -0.11027
O27 -0.00381 0.00021 -0.00492
O28 -0.02995 0.01443 -0.03795
O29 -0.00168 -0.00048 0.00011
O30 0.00018 0.00096 -0.00319
K1 0.00077 -0.00018 -0.00324
Zn1 0.00114 0.00042 -0.00102
Zn2 -0.00016 0.00770 0.00239
Zn3 -0.00126 0.00068 0.00248
Zn4 0.00813 -0.02052 -0.00103
Zn5 0.00333 0.00212 0.00910
Zn6 -0.02655 -0.00082 0.18117
Cs1 -0.00171 0.00018 -0.00323
Cs2 -0.00050 -0.00467 -0.00522
Au1 -0.00143 0.00308 0.00037
Au2 0.00403 -0.00210 0.00264
Au3 -0.00098 -0.00225 -0.00163

Cs1 moved by 0.01500 0.00000 0.00002
H1 0.00303 0.00164 0.00258
H2 -0.00092 -0.00039 -0.00008
H3 -0.00196 -0.00086 0.00291
H4 0.00090 -0.00006 -0.00142
H5 0.00095 -0.00004 0.00011
H6 -0.00022 0.00055 -0.00045
H7 -0.00157 0.00007 0.00085
H8 0.00008 0.00074 0.00252
H9 0.00041 -0.00029 -0.00018
H10 -0.00001 -0.00056 -0.00036
H11 -0.00062 0.00066 -0.00038
H12 0.00246 -0.00039 -0.00016
N1 -0.00136 0.00776 -0.00159
N2 -0.00450 0.00088 0.00230
N3 0.00422 0.00015 -0.01319
N4 -0.00553 0.00279 0.00194
N5 0.01493 0.00026 0.00184
N6 -0.00190 -0.00725 -0.00851
O1 0.00297 0.00056 -0.00015
O2 0.00277 -0.00225 -0.00100
O3 0.00042 -0.00214 0.00121
O4 -0.00133 0.00226 0.00000
O5 0.00081 -0.00058 -0.00059
O6 -0.00064 0.00063 0.00120
O7 0.00092 -0.00022 0.00143
O8 0.00547 0.00204 0.00531
O9 0.00519 -0.00219 -0.00560
O10 -0.00080 0.00257 0.00194
O11 0.00010 -0.00360 -0.00046
O12 -0.00044 -0.00010 0.00154
O13 -0.00019 -0.00233 0.00118
O14 0.00182 0.00226 -0.00158
O15 -0.00127 -0.00487 0.00217
O16 0.00442 0.00132 -0.00401
O17 -0.00449 -0.00534 0.00168
O18 0.00414 -0.00069 0.00072
O19 0.00096 0.00098 0.00211
O20 0.00045 -0.00195 -0.00082
O21 -0.00218 -0.00004 0.00057
O22 0.00183 -0.00073 0.00002
O23 0.00065 -0.00134 -0.00083
O24 -0.00112 0.00235 0.00651
O25 0.00059 0.00015 0.00225
O26 -0.00107 -0.00021 -0.00242
O27 -0.00062 -0.00127 -0.00021
O28 -0.00217 0.00011 -0.00082
O29 -0.00131 0.00076 -0.00173
O30 -0.00037 -0.00031 -0.00082
K1 0.00195 -0.00156 0.00057
Zn1 -0.00047 0.00113 0.00122
Zn2 -0.00071 0.00032 -0.00027
Zn3 0.00039 0.00014 -0.00016
Zn4 0.00119 -0.00039 -0.00006
Zn5 -0.00286 -0.00053 -0.00060
Zn6 0.00207 0.00266 0.00213
Cs1 -0.03169 0.00918 0.00257
Cs2 0.00479 -0.00277 0.00036
Au1 -0.00056 0.00153 -0.00049
Au2 0.00180 -0.00096 -0.00111
Au3 0.00012 -0.00025 -0.00179

Cs1 moved by -0.01500 0.00000 -0.00002
H1 -0.00112 -0.00029 -0.00149
H2 0.00111 -0.00068 0.00113
H3 -0.00063 -0.00019 -0.00259
H4 -0.00025 -0.00083 0.00137
H5 0.00030 -0.00076 0.00047
H6 -0.00059 0.00077 -0.00022
H7 -0.00031 -0.00101 0.00000
H8 0.00236 0.00038 -0.00157
H9 0.00043 -0.00050 -0.00168
H10 0.00015 0.00005 -0.00046
H11 -0.00079 0.00102 -0.00052
H12 0.00140 -0.00042 -0.00060
N1 0.00036 -0.00575 -0.00074
N2 -0.00023 -0.00537 0.00088
N3 0.00089 0.00791 0.00752
N4 0.00531 -0.00202 0.00128
N5 -0.01603 0.00035 -0.00675
N6 0.00245 0.00819 0.00087
O1 0.00164 0.00014 0.00310
O2 -0.00023 -0.00129 -0.00028
O3 0.00155 -0.00142 0.00182
O4 -0.00028 0.00285 -0.00192
O5 0.00023 0.00022 0.00007
O6 -0.00076 0.00064 0.00050
O7 -0.00051 0.00042 0.00170
O8 -0.00044 -0.00001 0.00017
O9 -0.00587 -0.00039 0.00380
O10 -0.00129 -0.00178 -0.00088
O11 -0.00059 0.00304 0.00150
O12 -0.00288 0.00364 0.00138
O13 -0.00273 0.00094 -0.00370
O14 -0.00218 -0.00170 -0.00172
O15 -0.00018 -0.00009 -0.00041
O16 0.00329 0.00136 -0.00424
O17 -0.00911 -0.00286 0.00134
O18 -0.00184 0.00150 0.00225
O19 0.00444 0.00075 -0.00564
O20 0.00057 0.00085 -0.00118
O21 0.00819 -0.00062 0.00039
O22 -0.00410 0.00018 0.00061
O23 0.00022 0.00138 0.00053
O24 -0.00082 -0.00209 -0.00002
O25 0.00043 -0.00099 0.00163
O26 -0.00039 -0.00042 -0.00189
O27 -0.00117 -0.00088 0.00099
O28 0.00038 0.00067 0.00452
O29 -0.00056 0.00134 -0.00028
O30 -0.00027 -0.00076 -0.00157
K1 -0.00136 0.00006 0.00076
Zn1 -0.00208 -0.00114 0.00145
Zn2 -0.00026 -0.00005 -0.00119
Zn3 -0.00080 0.00026 0.00242
Zn4 0.00125 -0.00031 -0.00023
Zn5 0.00024 -0.00026 0.00219
Zn6 -0.00370 0.00145 0.00102
Cs1 0.02896 -0.00726 -0.00223
Cs2 -0.00460 0.00167 -0.00052
Au1 0.00020 0.00074 -0.00070
Au2 0.00186 -0.00132 -0.00075
Au3 0.00063 0.00063 -0.00171

Cs1 moved by -0.00568 0.01388 0.00000
H1 0.00075 -0.00080 0.00111
H2 0.00029 -0.00218 -0.00021
H3 -0.00125 -0.00054 -0.00115
H4 -0.00027 -0.00156 0.00145
H5 0.00153 -0.00045 -0.00006
H6 -0.00053 0.00125 -0.00122
H7 -0.00022 -0.00047 0.00090
H8 0.00146 -0.00022 -0.00008
H9 0.00064 -0.00032 -0.00048
H10 -0.00053 0.00050 -0.00098
H11 -0.00076 0.00088 -0.00046
H12 0.00152 -0.00037 -0.00043
N1 0.00236 0.00436 -0.00341
N2 0.00328 0.00776 -0.00811
N3 -0.00368 0.00360 0.00461
N4 0.00603 0.00659 -0.00229
N5 -0.00509 -0.00908 -0.00157
N6 -0.00289 0.00603 0.00881
O1 0.00202 0.00061 0.00229
O2 0.00061 -0.00003 -0.00060
O3 0.00058 -0.00137 0.00198
O4 -0.00020 0.00333 -0.00217
O5 -0.00068 -0.00043 -0.00024
O6 -0.00089 0.00037 0.00103
O7 -0.00139 -0.00302 0.00244
O8 0.00235 0.00222 0.00159
O9 -0.00462 0.00116 0.00244
O10 -0.00085 0.00476 0.00007
O11 -0.00053 -0.00082 0.00022
O12 -0.00435 0.00119 0.00446
O13 -0.00187 0.00470 -0.00395
O14 0.00062 0.00088 -0.00450
O15 -0.00162 -0.00433 0.00169
O16 0.00127 0.01131 -0.00425
O17 -0.00825 0.00028 0.00346
O18 -0.00025 0.00071 0.00221
O19 0.00541 0.00126 -0.00546
O20 0.00007 -0.00631 0.00186
O21 0.00431 0.00124 0.00012
O22 -0.00436 -0.00031 0.00117
O23 -0.00172 -0.00116 0.00046
O24 0.00023 -0.00212 -0.00274
O25 0.00097 -0.00160 0.00188
O26 -0.00040 -0.00039 -0.00231
O27 -0.00121 -0.00120 -0.00002
O28 -0.00002 0.00186 0.00241
O29 -0.00084 0.00088 -0.00062
O30 0.00013 -0.00099 -0.00099
K1 0.00036 0.00079 0.00035
Zn1 -0.00038 0.00085 -0.00031
Zn2 -0.00030 0.00042 -0.00091
Zn3 -0.00159 0.00045 0.00270
Zn4 0.00176 0.00007 0.00023
Zn5 -0.00010 -0.00009 0.00302
Zn6 -0.00242 0.00076 0.00175
Cs1 0.01739 -0.03281 -0.00365
Cs2 -0.00453 0.00255 -0.00030
Au1 0.00022 0.00059 -0.00085
Au2 0.00200 -0.00147 -0.00064
Au3 0.00032 0.00022 -0.00176

Cs1 moved by 0.00568 -0.01388 0.00000
H1 0.00112 0.00213 -0.00007
H2 -0.00010 0.00112 0.00126
H3 -0.00135 -0.00051 0.00151
H4 0.00092 0.00068 -0.00150
H5 -0.00029 -0.00034 0.00065
H6 -0.00028 0.00006 0.00056
H7 -0.00168 -0.00046 -0.00004
H8 0.00100 0.00135 0.00100
H9 0.00021 -0.00048 -0.00139
H10 0.00068 -0.00100 0.00016
H11 -0.00065 0.00079 -0.00044
H12 0.00235 -0.00044 -0.00032
N1 -0.00329 -0.00247 0.00103
N2 -0.00787 -0.01207 0.01110
N3 0.00871 0.00435 -0.01036
N4 -0.00638 -0.00585 0.00560
N5 0.00420 0.00966 -0.00311
N6 0.00356 -0.00504 -0.01662
O1 0.00260 0.00009 0.00064
O2 0.00191 -0.00352 -0.00067
O3 0.00139 -0.00220 0.00105
O4 -0.00141 0.00178 0.00025
O5 0.00172 0.00006 -0.00028
O6 -0.00050 0.00090 0.00067
O7 0.00181 0.00322 0.00068
O8 0.00286 -0.00020 0.00386
O9 0.00396 -0.00374 -0.00420
O10 -0.00107 -0.00387 0.00113
O11 -0.00003 0.00028 0.00082
O12 0.00095 0.00237 -0.00146
O13 -0.00097 -0.00607 0.00150
O14 -0.00096 -0.00053 0.00117
O15 0.00017 -0.00060 0.00007
O16 0.00647 -0.00792 -0.00421
O17 -0.00541 -0.00833 -0.00025
O18 0.00261 0.00010 0.00074
O19 0.00001 0.00049 0.00194
O20 0.00094 0.00515 -0.00384
O21 0.00172 -0.00191 0.00080
O22 0.00216 -0.00033 -0.00046
O23 0.00254 0.00123 -0.00073
O24 -0.00219 0.00238 0.00928
O25 0.00004 0.00076 0.00200
O26 -0.00105 -0.00024 -0.00199
O27 -0.00058 -0.00095 0.00080
O28 -0.00179 -0.00109 0.00131
O29 -0.00104 0.00122 -0.00140
O30 -0.00077 -0.00007 -0.00139
K1 0.00022 -0.00232 0.00099
Zn1 -0.00215 -0.00083 0.00297
Zn2 -0.00066 -0.00015 -0.00055
Zn3 0.00118 -0.00003 -0.00045
Zn4 0.00068 -0.00078 -0.00052
Zn5 -0.00251 -0.00071 -0.00143
Zn6 0.00078 0.00336 0.00138
Cs1 -0.02079 0.03408 0.00392
Cs2 0.00475 -0.00358 0.00015
Au1 -0.00059 0.00169 -0.00034
Au2 0.00166 -0.00081 -0.00122
Au3 0.00043 0.00014 -0.00173

Cs1 moved by -0.00183 -0.00280 0.01462
H1 0.00213 0.00242 -0.00060
H2 -0.00040 -0.00077 0.00505
H3 -0.00088 -0.00093 0.00308
H4 -0.00070 -0.00060 0.00226
H5 -0.00083 -0.00066 0.00120
H6 -0.00057 0.00020 0.00195
H7 -0.00066 -0.00008 0.00105
H8 0.00241 0.00115 0.00277
H9 0.00036 -0.00017 -0.00068
H10 0.00077 -0.00055 0.00043
H11 -0.00042 0.00061 -0.00009
H12 0.00203 -0.00033 0.00004
N1 0.00100 0.00132 -0.00423
N2 -0.00212 -0.01011 0.00318
N3 -0.00379 0.00513 0.00399
N4 -0.00150 -0.00937 0.00454
N5 0.00736 0.00415 -0.00298
N6 0.00119 0.01032 0.00217
O1 0.00259 0.00058 -0.00050
O2 0.00093 -0.00128 -0.00574
O3 0.00169 -0.00091 0.00007
O4 -0.00057 0.00323 -0.00354
O5 0.00068 -0.00030 -0.00185
O6 -0.00053 0.00044 -0.00151
O7 0.00132 0.00459 -0.00022
O8 0.00292 0.00038 0.00166
O9 -0.00713 -0.00033 0.00476
O10 -0.00040 -0.00086 0.00302
O11 -0.00057 -0.00048 0.00231
O12 -0.00167 0.00442 0.00094
O13 0.00031 -0.00312 0.00231
O14 -0.00118 -0.00176 -0.00114
O15 -0.00068 -0.00308 0.00270
O16 0.00468 -0.00344 -0.00224
O17 -0.00738 -0.00085 0.00313
O18 0.00004 0.00158 0.00229
O19 0.00430 0.00151 -0.00469
O20 0.00012 0.00267 -0.00195
O21 0.00007 -0.00084 0.00110
O22 -0.00057 0.00020 0.00109
O23 -0.00109 -0.00060 0.00129
O24 -0.00082 -0.00191 -0.00020
O25 0.00008 -0.00056 -0.00015
O26 -0.00078 -0.00048 -0.00396
O27 -0.00138 -0.00171 -0.00097
O28 -0.00243 -0.00053 0.00125
O29 -0.00101 0.00110 -0.00277
O30 -0.00008 -0.00061 -0.00349
K1 0.00048 -0.00125 -0.00025
Zn1 -0.00135 -0.00037 0.00403
Zn2 -0.00010 0.00019 0.00166
Zn3 -0.00083 -0.00002 0.00431
Zn4 0.00127 0.00003 0.00238
Zn5 -0.00094 0.00144 0.00509
Zn6 -0.00100 0.00096 0.00439
Cs1 0.00301 0.00306 -0.03427
Cs2 0.00076 -0.00122 -0.00343
Au1 -0.00087 0.00183 0.00008
Au2 0.00243 -0.00312 0.00163
Au3 0.00022 -0.00030 -0.00174

Cs1 moved by 0.00183 0.00280 -0.01462
H1 -0.00024 -0.00106 0.00162
H2 0.00056 -0.00031 -0.00387
H3 -0.00174 -0.00012 -0.00272
H4 0.00135 -0.00029 -0.00230
H5 0.00205 -0.00014 -0.00061
H6 -0.00024 0.00110 -0.00260
H7 -0.00123 -0.00086 -0.00018
H8 0.00011 -0.00001 -0.00181
H9 0.00048 -0.00062 -0.00120
H10 -0.00062 0.00004 -0.00125
H11 -0.00099 0.00107 -0.00081
H12 0.00184 -0.00048 -0.00080
N1 -0.00196 0.00060 0.00185
N2 -0.00263 0.00572 0.00002
N3 0.00879 0.00288 -0.00977
N4 0.00124 0.00994 -0.00123
N5 -0.00833 -0.00354 -0.00170
N6 -0.00059 -0.00943 -0.00975
O1 0.00203 0.00012 0.00342
O2 0.00159 -0.00228 0.00441
O3 0.00029 -0.00266 0.00297
O4 -0.00105 0.00189 0.00160
O5 0.00035 -0.00007 0.00131
O6 -0.00087 0.00084 0.00319
O7 -0.00090 -0.00433 0.00332
O8 0.00233 0.00162 0.00377
O9 0.00662 -0.00235 -0.00660
O10 -0.00155 0.00173 -0.00183
O11 0.00001 -0.00008 -0.00126
O12 -0.00164 -0.00091 0.00196
O13 -0.00324 0.00178 -0.00482
O14 0.00084 0.00233 -0.00217
O15 -0.00077 -0.00187 -0.00093
O16 0.00304 0.00635 -0.00604
O17 -0.00624 -0.00722 -0.00002
O18 0.00221 -0.00082 0.00079
O19 0.00111 0.00024 0.00120
O20 0.00091 -0.00379 -0.00007
O21 0.00599 0.00017 -0.00017
O22 -0.00167 -0.00081 -0.00038
O23 0.00193 0.00065 -0.00153
O24 -0.00113 0.00216 0.00664
O25 0.00093 -0.00028 0.00403
O26 -0.00067 -0.00016 -0.00034
O27 -0.00043 -0.00045 0.00176
O28 0.00060 0.00129 0.00249
O29 -0.00086 0.00100 0.00074
O30 -0.00056 -0.00047 0.00109
K1 0.00012 -0.00026 0.00160
Zn1 -0.00119 0.00037 -0.00133
Zn2 -0.00086 0.00008 -0.00312
Zn3 0.00041 0.00042 -0.00203
Zn4 0.00117 -0.00073 -0.00265
Zn5 -0.00168 -0.00219 -0.00348
Zn6 -0.00064 0.00315 -0.00125
Cs1 -0.00610 -0.00117 0.03406
Cs2 -0.00065 0.00022 0.00324
Au1 0.00050 0.00044 -0.00126
Au2 0.00124 0.00083 -0.00347
Au3 0.00053 0.00068 -0.00175

Cs2 moved by 0.01500 0.00000 0.00002
H1 0.00030 -0.00208 0.00207
H2 0.00036 -0.00082 0.00032
H3 -0.00096 -0.00042 -0.00081
H4 -0.00010 -0.00104 0.00082
H5 0.00242 -0.00009 0.00260
H6 -0.00035 0.00095 -0.00087
H7 -0.00027 -0.00070 0.00022
H8 0.00151 -0.00033 -0.00022
H9 0.00055 -0.00074 0.00040
H10 0.00013 0.00037 -0.00174
H11 -0.00069 0.00095 -0.00041
H12 0.00148 -0.00038 -0.00060
N1 0.00212 -0.01162 0.00221
N2 -0.00421 -0.00502 0.00202
N3 0.00618 0.00672 -0.00004
N4 0.01369 0.00070 -0.00136
N5 0.00099 0.00821 -0.00562
N6 0.00005 0.00130 0.00420
O1 0.00193 0.00028 0.00202
O2 0.00093 -0.00120 -0.00037
O3 0.00231 -0.00205 0.00200
O4 -0.00034 0.00298 -0.00151
O5 -0.00011 -0.00007 0.00013
O6 -0.00107 0.00054 0.00099
O7 -0.00293 -0.00257 0.00233
O8 0.00157 -0.00022 0.00100
O9 0.00022 -0.00138 -0.00165
O10 -0.00100 -0.00266 0.00251
O11 -0.00206 0.00547 -0.00019
O12 -0.00092 0.00178 0.00099
O13 -0.00278 -0.00353 -0.00038
O14 -0.00023 0.00092 -0.00475
O15 0.00750 -0.00446 -0.00212
O16 0.00501 0.00287 -0.00433
O17 -0.00901 -0.00560 0.00125
O18 -0.00453 0.00312 0.00112
O19 0.00251 0.00046 -0.00281
O20 0.00129 0.00005 -0.00273
O21 0.00396 0.00019 -0.00105
O22 -0.00381 -0.00052 0.00091
O23 0.00255 0.00077 -0.00127
O24 -0.00041 -0.00098 -0.00035
O25 0.00115 -0.00089 0.00269
O26 -0.00052 -0.00056 -0.00226
O27 -0.00073 -0.00075 -0.00053
O28 0.00082 0.00121 0.00076
O29 -0.00060 0.00115 -0.00042
O30 0.00008 -0.00075 -0.00104
K1 0.00125 -0.00015 0.00019
Zn1 -0.00167 -0.00050 0.00005
Zn2 -0.00132 -0.00045 -0.00015
Zn3 -0.00079 0.00021 0.00185
Zn4 0.00185 -0.00020 0.00002
Zn5 -0.00164 -0.00042 0.00113
Zn6 -0.00258 0.00318 0.00213
Cs1 0.00301 -0.00217 0.00066
Cs2 -0.02464 0.01093 0.00334
Au1 0.00009 0.00082 -0.00069
Au2 0.00188 -0.00122 -0.00091
Au3 0.00049 0.00040 -0.00176

Cs2 moved by -0.01500 0.00000 -0.00002
H1 0.00160 0.00339 -0.00101
H2 -0.00017 -0.00024 0.00077
H3 -0.00164 -0.00063 0.00116
H4 0.00075 0.00016 -0.00087
H5 -0.00121 -0.00070 -0.00198
H6 -0.00047 0.00035 0.00024
H7 -0.00161 -0.00024 0.00064
H8 0.00097 0.00146 0.00116
H9 0.00029 -0.00006 -0.00226
H10 0.00003 -0.00088 0.00093
H11 -0.00072 0.00072 -0.00049
H12 0.00239 -0.00043 -0.00016
N1 -0.00308 0.01345 -0.00452
N2 -0.00053 0.00066 0.00113
N3 -0.00110 0.00125 -0.00573
N4 -0.01406 -0.00003 0.00467
N5 -0.00210 -0.00750 0.00091
N6 0.00054 -0.00029 -0.01194
O1 0.00269 0.00042 0.00091
O2 0.00158 -0.00235 -0.00094
O3 -0.00032 -0.00152 0.00111
O4 -0.00128 0.00213 -0.00041
O5 0.00115 -0.00030 -0.00065
O6 -0.00032 0.00074 0.00069
O7 0.00337 0.00283 0.00078
O8 0.00372 0.00223 0.00441
O9 -0.00106 -0.00108 0.00005
O10 -0.00081 0.00348 -0.00131
O11 0.00148 -0.00603 0.00119
O12 -0.00239 0.00172 0.00194
O13 0.00011 0.00214 -0.00194
O14 -0.00023 -0.00039 0.00147
O15 -0.00853 -0.00082 0.00382
O16 0.00269 -0.00014 -0.00391
O17 -0.00451 -0.00259 0.00174
O18 0.00686 -0.00227 0.00176
O19 0.00289 0.00131 -0.00072
O20 -0.00029 -0.00118 0.00078
O21 0.00217 -0.00087 0.00191
O22 0.00134 -0.00004 -0.00016
O23 -0.00166 -0.00075 0.00098
O24 -0.00152 0.00123 0.00688
O25 -0.00015 0.00004 0.00119
O26 -0.00093 -0.00006 -0.00204
O27 -0.00107 -0.00140 0.00131
O28 -0.00266 -0.00041 0.00296
O29 -0.00127 0.00096 -0.00159
O30 -0.00073 -0.00032 -0.00136
K1 -0.00065 -0.00138 0.00115
Zn1 -0.00089 0.00049 0.00264
Zn2 0.00036 0.00073 -0.00133
Zn3 0.00039 0.00020 0.00041
Zn4 0.00059 -0.00051 -0.00031
Zn5 -0.00097 -0.00036 0.00046
Zn6 0.00093 0.00090 0.00098
Cs1 -0.00638 0.00402 -0.00076
Cs2 0.02475 -0.01163 -0.00358
Au1 -0.00046 0.00146 -0.00050
Au2 0.00179 -0.00106 -0.00094
Au3 0.00026 -0.00002 -0.00174

Cs2 moved by -0.00568 0.01388 0.00000
H1 0.00076 0.00657 -0.00089
H2 -0.00011 -0.00066 0.00065
H3 -0.00109 -0.00044 -0.00045
H4 0.00035 -0.00003 -0.00058
H5 0.00005 -0.00119 -0.00085
H6 -0.00045 0.00067 -0.00025
H7 -0.00106 -0.00069 0.00034
H8 -0.00084 0.00135 0.00227
H9 0.00016 0.00020 -0.00278
H10 0.00082 -0.00078 -0.00066
H11 -0.00058 0.00076 -0.00053
H12 0.00207 -0.00054 -0.00058
N1 -0.01023 0.01908 -0.00050
N2 -0.00807 0.00247 0.01188
N3 0.00573 0.00660 -0.00042
N4 -0.00467 -0.00125 0.00250
N5 0.00738 -0.00140 -0.00376
N6 -0.00148 -0.00486 -0.00575
O1 0.00211 0.00019 0.00184
O2 0.00230 -0.00201 -0.00162
O3 0.00015 0.00047 0.00102
O4 -0.00096 0.00251 -0.00050
O5 0.00133 0.00003 -0.00069
O6 -0.00066 0.00066 0.00085
O7 0.00182 0.00213 0.00153
O8 0.00149 -0.00025 0.00094
O9 0.00041 0.00144 -0.00050
O10 -0.00300 0.00313 0.00053
O11 0.00347 -0.00993 0.00022
O12 0.00065 -0.00028 -0.00110
O13 -0.00312 -0.00144 -0.00037
O14 0.00051 0.00231 -0.00187
O15 -0.00712 -0.00212 0.00339
O16 0.00586 0.00508 -0.00530
O17 -0.00898 -0.00609 0.00114
O18 0.00262 0.00046 0.00159
O19 0.00185 0.00048 -0.00251
O20 0.00109 0.00248 0.00142
O21 0.00086 0.00294 -0.00185
O22 0.00025 0.00031 -0.00016
O23 0.00087 0.00006 -0.00194
O24 -0.00099 0.00164 0.00508
O25 -0.00014 -0.00022 0.00260
O26 -0.00077 -0.00049 -0.00288
O27 -0.00081 -0.00146 0.00165
O28 -0.00233 0.00111 0.00432
O29 -0.00090 0.00160 -0.00091
O30 -0.00075 -0.00077 -0.00194
K1 -0.00066 0.00033 0.00112
Zn1 -0.00240 -0.00132 0.00377
Zn2 -0.00066 -0.00053 -0.00152
Zn3 0.00043 -0.00006 0.00059
Zn4 0.00057 0.00009 0.00001
Zn5 -0.00088 0.00080 0.00078
Zn6 0.00142 0.00197 0.00556
Cs1 -0.00552 0.00428 -0.00084
Cs2 0.01956 -0.03582 -0.01010
Au1 -0.00022 0.00114 -0.00061
Au2 0.00181 -0.00126 -0.00068
Au3 0.00062 0.00054 -0.00172

Cs2 moved by 0.00568 -0.01388 0.00000
H1 0.00111 -0.00520 0.00199
H2 0.00029 -0.00042 0.00043
H3 -0.00151 -0.00061 0.00080
H4 0.00029 -0.00086 0.00054
H5 0.00118 0.00042 0.00143
H6 -0.00036 0.00064 -0.00041
H7 -0.00082 -0.00024 0.00052
H8 0.00329 -0.00021 -0.00130
H9 0.00069 -0.00100 0.00095
H10 -0.00066 0.00029 -0.00018
H11 -0.00082 0.00092 -0.00038
H12 0.00179 -0.00026 -0.00018
N1 0.00942 -0.01726 -0.00185
N2 0.00337 -0.00689 -0.00895
N3 -0.00066 0.00137 -0.00535
N4 0.00448 0.00200 0.00074
N5 -0.00840 0.00199 -0.00092
N6 0.00206 0.00583 -0.00183
O1 0.00251 0.00051 0.00110
O2 0.00023 -0.00153 0.00030
O3 0.00182 -0.00403 0.00204
O4 -0.00065 0.00260 -0.00143
O5 -0.00030 -0.00041 0.00016
O6 -0.00074 0.00061 0.00084
O7 -0.00143 -0.00194 0.00160
O8 0.00379 0.00226 0.00447
O9 -0.00124 -0.00387 -0.00113
O10 0.00111 -0.00226 0.00067
O11 -0.00406 0.00931 0.00076
O12 -0.00396 0.00379 0.00407
O13 0.00043 0.00008 -0.00195
O14 -0.00090 -0.00175 -0.00143
O15 0.00611 -0.00313 -0.00164
O16 0.00180 -0.00264 -0.00309
O17 -0.00454 -0.00211 0.00186
O18 -0.00032 0.00040 0.00133
O19 0.00356 0.00128 -0.00103
O20 -0.00009 -0.00370 -0.00347
O21 0.00529 -0.00357 0.00264
O22 -0.00254 -0.00086 0.00078
O23 0.00015 -0.00025 0.00177
O24 -0.00093 -0.00139 0.00141
O25 0.00116 -0.00064 0.00129
O26 -0.00068 -0.00014 -0.00143
O27 -0.00098 -0.00070 -0.00090
O28 0.00042 -0.00013 -0.00045
O29 -0.00096 0.00050 -0.00110
O30 0.00011 -0.00030 -0.00045
K1 0.00127 -0.00184 0.00021
Zn1 -0.00014 0.00132 -0.00110
Zn2 -0.00030 0.00083 0.00005
Zn3 -0.00084 0.00047 0.00167
Zn4 0.00188 -0.00079 -0.00029
Zn5 -0.00174 -0.00158 0.00083
Zn6 -0.00302 0.00210 -0.00240
Cs1 0.00213 -0.00251 0.00074
Cs2 -0.02004 0.03556 0.01013
Au1 -0.00014 0.00113 -0.00058
Au2 0.00186 -0.00103 -0.00117
Au3 0.00013 -0.00017 -0.00177

Cs2 moved by -0.00183 -0.00280 0.01462
H1 0.00133 0.00264 -0.00190
H2 0.00033 0.00016 0.00091
H3 -0.00199 -0.00084 0.00283
H4 0.00009 -0.00106 0.00194
H5 0.00289 -0.00015 0.00197
H6 -0.00047 0.00028 0.00118
H7 -0.00096 -0.00033 0.00114
H8 -0.00062 0.00113 0.00198
H9 0.00054 -0.00072 -0.00060
H10 -0.00172 -0.00116 0.00142
H11 -0.00050 0.00075 0.00006
H12 0.00206 -0.00038 0.00048
N1 0.00610 0.00136 -0.00996
N2 -0.00473 0.00975 0.00151
N3 0.00201 0.00361 -0.00435
N4 -0.00612 -0.00157 0.00316
N5 -0.01004 -0.00637 0.00143
N6 0.00406 0.00631 0.00303
O1 0.00280 0.00032 -0.00062
O2 0.00201 -0.00183 -0.00239
O3 0.00156 -0.00185 0.00183
O4 -0.00079 0.00313 -0.00356
O5 0.00119 -0.00039 -0.00254
O6 -0.00068 0.00065 -0.00106
O7 0.00173 0.00251 0.00031
O8 0.00273 0.00079 0.00376
O9 -0.00231 -0.00388 -0.00129
O10 0.00187 0.00138 -0.00009
O11 -0.00192 0.00023 0.00350
O12 -0.00007 -0.00167 0.00034
O13 0.00237 0.00324 -0.00366
O14 -0.00095 -0.00068 -0.00247
O15 -0.00306 -0.00364 0.00500
O16 0.00410 -0.00035 -0.00148
O17 -0.00665 -0.00330 0.00189
O18 0.00256 -0.00084 0.00117
O19 0.00217 0.00050 -0.00104
O20 -0.00023 0.00029 0.00848
O21 0.00414 -0.00378 0.00569
O22 -0.00134 -0.00013 0.00155
O23 -0.00200 -0.00127 0.00550
O24 -0.00101 -0.00154 -0.00057
O25 0.00182 0.00134 -0.00171
O26 -0.00041 -0.00122 -0.00445
O27 -0.00131 -0.00045 -0.00124
O28 -0.00125 0.00058 0.00418
O29 -0.00067 0.00168 -0.00437
O30 -0.00055 -0.00039 -0.00402
K1 0.00046 -0.00134 0.00011
Zn1 -0.00237 -0.00022 0.00690
Zn2 -0.00021 -0.00199 0.00561
Zn3 -0.00110 -0.00044 0.00535
Zn4 0.00130 0.00009 0.00284
Zn5 -0.00155 -0.00176 0.00303
Zn6 0.00038 0.00725 0.00697
Cs1 -0.00136 0.00075 -0.00330
Cs2 0.00428 -0.00485 -0.03905
Au1 -0.00062 0.00161 0.00002
Au2 0.00216 -0.00212 0.00038
Au3 0.00042 0.00020 -0.00175

Cs2 moved by 0.00183 0.00280 -0.01462
H1 0.00058 -0.00131 0.00292
H2 -0.00015 -0.00123 0.00017
H3 -0.00060 -0.00021 -0.00248
H4 0.00055 0.00018 -0.00199
H5 -0.00161 -0.00064 -0.00138
H6 -0.00035 0.00103 -0.00185
H7 -0.00093 -0.00061 -0.00028
H8 0.00310 0.00001 -0.00104
H9 0.00031 -0.00008 -0.00129
H10 0.00183 0.00064 -0.00223
H11 -0.00091 0.00092 -0.00097
H12 0.00180 -0.00043 -0.00125
N1 -0.00708 0.00071 0.00754
N2 -0.00001 -0.01432 0.00169
N3 0.00305 0.00434 -0.00149
N4 0.00582 0.00228 0.00011
N5 0.00914 0.00710 -0.00619
N6 -0.00358 -0.00541 -0.01066
O1 0.00182 0.00039 0.00356
O2 0.00051 -0.00172 0.00110
O3 0.00053 -0.00170 0.00154
O4 -0.00082 0.00198 0.00164
O5 -0.00016 0.00003 0.00202
O6 -0.00071 0.00063 0.00276
O7 -0.00131 -0.00228 0.00283
O8 0.00255 0.00120 0.00167
O9 0.00148 0.00150 -0.00041
O10 -0.00378 -0.00053 0.00126
O11 0.00136 -0.00085 -0.00247
O12 -0.00324 0.00521 0.00259
O13 -0.00509 -0.00465 0.00136
O14 0.00058 0.00127 -0.00086
O15 0.00159 -0.00133 -0.00320
O16 0.00362 0.00312 -0.00684
O17 -0.00686 -0.00489 0.00112
O18 -0.00025 0.00169 0.00175
O19 0.00322 0.00125 -0.00245
O20 0.00132 -0.00170 -0.01101
O21 0.00208 0.00339 -0.00513
O22 -0.00104 -0.00042 -0.00088
O23 0.00290 0.00121 -0.00571
O24 -0.00090 0.00179 0.00705
O25 -0.00078 -0.00216 0.00557
O26 -0.00104 0.00059 0.00015
O27 -0.00050 -0.00169 0.00204
O28 -0.00062 0.00028 -0.00037
O29 -0.00120 0.00043 0.00237
O30 -0.00009 -0.00067 0.00162
K1 0.00013 -0.00016 0.00126
Zn1 -0.00016 0.00020 -0.00425
Zn2 -0.00073 0.00225 -0.00704
Zn3 0.00068 0.00085 -0.00308
Zn4 0.00114 -0.00079 -0.00313
Zn5 -0.00107 0.00095 -0.00145
Zn6 -0.00201 -0.00307 -0.00382
Cs1 -0.00191 0.00100 0.00325
Cs2 -0.00438 0.00371 0.03945
Au1 0.00025 0.00066 -0.00121
Au2 0.00151 -0.00016 -0.00225
Au3 0.00033 0.00017 -0.00174

Au1 moved by 0.01500 0.00000 0.00002
H1 0.00090 0.00074 0.00023
H2 0.00011 -0.00022 0.00060
H3 0.00585 -0.00358 -0.00688
H4 0.00107 -0.00032 0.00172
H5 0.00037 -0.00031 0.00126
H6 0.00223 -0.00119 -0.00705
H7 -0.00124 0.00006 0.00032
H8 0.00132 0.00065 0.00021
H9 0.00014 -0.00023 -0.00114
H10 0.00049 -0.00034 -0.00068
H11 0.00185 -0.00052 0.00034
H12 0.00484 -0.00077 -0.00106
N1 -0.00020 0.00099 -0.00177
N2 -0.00224 -0.00230 0.00109
N3 0.00224 0.00405 -0.00370
N4 0.00045 0.00435 0.00102
N5 0.00292 0.00441 -0.00332
N6 0.00014 0.00082 -0.00153
O1 0.07733 -0.06597 -0.03878
O2 0.00201 -0.00119 -0.00196
O3 0.00356 -0.00617 0.00667
O4 0.00632 0.00081 0.00220
O5 0.00185 0.00065 -0.00202
O6 0.06081 -0.06182 -0.02706
O7 -0.00019 -0.00273 0.00454
O8 0.00284 0.00097 0.00305
O9 -0.00040 -0.00137 -0.00156
O10 -0.00087 -0.00104 0.00098
O11 -0.00031 -0.00028 0.00078
O12 -0.00159 0.00190 0.00177
O13 -0.00399 -0.00300 0.00345
O14 0.00020 0.00058 -0.00265
O15 -0.00078 -0.00261 0.00123
O16 0.00384 0.00133 -0.00388
O17 -0.00653 -0.00405 0.00170
O18 0.00189 -0.00084 0.00120
O19 0.00216 0.00143 -0.00141
O20 0.00048 -0.00069 -0.00081
O21 0.00094 -0.00087 0.00056
O22 -0.00186 -0.00093 0.00056
O23 0.00026 0.00001 0.00041
O24 -0.00071 -0.00074 0.00207
O25 -0.00207 -0.00012 0.00142
O26 -0.00291 0.00255 -0.00326
O27 0.00291 0.00342 0.00318
O28 -0.00106 0.00041 0.00209
O29 0.00478 0.00047 -0.00686
O30 0.00248 0.00304 -0.00340
K1 0.00066 -0.00123 0.00036
Zn1 -0.00180 0.00065 0.00090
Zn2 0.00730 0.00603 0.00624
Zn3 0.01444 -0.00736 0.00370
Zn4 -0.00468 -0.00279 0.00251
Zn5 -0.00233 -0.00063 0.00232
Zn6 0.00034 0.00070 0.00274
Cs1 -0.00203 0.00117 -0.00073
Cs2 0.00034 -0.00043 -0.00048
Au1 -0.18200 0.13492 0.05963
Au2 0.00562 0.00483 -0.00352
Au3 -0.00857 -0.00530 0.00246

Au1 moved by -0.01500 0.00000 -0.00002
H1 0.00099 0.00060 0.00082
H2 0.00006 -0.00086 0.00047
H3 -0.00850 0.00281 0.00729
H4 -0.00037 -0.00056 -0.00171
H5 0.00086 -0.00047 -0.00070
H6 -0.00305 0.00237 0.00641
H7 -0.00064 -0.00100 0.00056
H8 0.00115 0.00048 0.00072
H9 0.00072 -0.00057 -0.00074
H10 -0.00035 -0.00016 -0.00015
H11 -0.00319 0.00216 -0.00119
H12 -0.00100 -0.00001 0.00033
N1 -0.00076 0.00097 -0.00061
N2 -0.00245 -0.00214 0.00203
N3 0.00281 0.00389 -0.00204
N4 -0.00074 -0.00369 0.00223
N5 -0.00388 -0.00370 -0.00137
N6 0.00043 0.00011 -0.00612
O1 -0.07496 0.07101 0.04413
O2 0.00054 -0.00233 0.00066
O3 -0.00164 0.00268 -0.00383
O4 -0.00756 0.00438 -0.00396
O5 -0.00079 -0.00097 0.00146
O6 -0.06150 0.05945 0.02726
O7 0.00062 0.00299 -0.00144
O8 0.00242 0.00101 0.00234
O9 -0.00037 -0.00105 -0.00002
O10 -0.00102 0.00186 0.00024
O11 -0.00025 -0.00030 0.00025
O12 -0.00175 0.00163 0.00118
O13 0.00126 0.00157 -0.00573
O14 -0.00058 -0.00002 -0.00063
O15 -0.00068 -0.00235 0.00055
O16 0.00386 0.00140 -0.00437
O17 -0.00698 -0.00414 0.00130
O18 0.00042 0.00171 0.00172
O19 0.00326 0.00032 -0.00214
O20 0.00053 -0.00044 -0.00118
O21 0.00511 0.00018 0.00035
O22 -0.00037 0.00041 0.00005
O23 0.00058 0.00003 -0.00067
O24 -0.00120 0.00097 0.00448
O25 0.00311 -0.00070 0.00249
O26 0.00139 -0.00318 -0.00109
O27 -0.00468 -0.00560 -0.00241
O28 -0.00079 0.00036 0.00161
O29 -0.00697 0.00155 0.00507
O30 -0.00308 -0.00403 0.00102
K1 -0.00006 -0.00029 0.00098
Zn1 -0.00079 -0.00068 0.00179
Zn2 -0.00903 -0.00587 -0.00809
Zn3 -0.01475 0.00759 -0.00145
Zn4 0.00728 0.00205 -0.00283
Zn5 -0.00033 -0.00017 -0.00073
Zn6 -0.00195 0.00342 0.00041
Cs1 -0.00127 0.00060 0.00066
Cs2 -0.00022 -0.00058 0.00031
Au1 0.18323 -0.13348 -0.06152
Au2 -0.00157 -0.00672 0.00155
Au3 0.00934 0.00548 -0.00602

Au1 moved by -0.00568 0.01388 0.00000
H1 0.00104 0.00079 0.00076
H2 -0.00008 -0.00106 0.00012
H3 -0.00707 -0.00176 0.01237
H4 -0.00003 -0.00092 -0.00073
H5 0.00115 -0.00065 -0.00064
H6 -0.00332 0.00072 0.01231
H7 -0.00040 -0.00056 0.00002
H8 0.00143 0.00063 0.00034
H9 0.00137 -0.00018 0.00026
H10 -0.00056 -0.00062 -0.00007
H11 -0.00467 0.00405 -0.00206
H12 -0.00020 -0.00129 -0.00032
N1 -0.00098 0.00110 -0.00019
N2 -0.00316 -0.00122 0.00253
N3 0.00269 0.00376 -0.00136
N4 -0.00156 -0.00843 0.00206
N5 -0.00519 -0.00715 -0.00103
N6 0.00010 -0.00136 -0.00848
O1 -0.10793 0.15112 0.06851
O2 0.00107 -0.00097 -0.00053
O3 -0.00113 0.00099 -0.00151
O4 -0.00059 0.00374 -0.00035
O5 0.00045 0.00232 -0.00155
O6 -0.07409 0.11897 0.04685
O7 0.00112 0.00636 -0.00446
O8 0.00227 0.00105 0.00202
O9 0.00004 -0.00012 0.00036
O10 -0.00146 0.00332 0.00036
O11 -0.00022 -0.00049 0.00018
O12 -0.00156 0.00100 0.00059
O13 0.00265 0.00341 -0.00887
O14 -0.00080 0.00008 0.00023
O15 -0.00069 -0.00237 0.00038
O16 0.00409 0.00132 -0.00462
O17 -0.00684 -0.00427 0.00130
O18 -0.00025 0.00348 0.00193
O19 0.00363 -0.00042 -0.00239
O20 0.00061 -0.00088 -0.00107
O21 0.00591 0.00060 0.00023
O22 0.00079 0.00136 0.00005
O23 0.00064 -0.00004 -0.00098
O24 -0.00110 0.00171 0.00637
O25 0.00405 -0.00028 0.00211
O26 0.00192 -0.00617 -0.00040
O27 -0.00223 0.00110 0.00201
O28 -0.00096 0.00015 0.00193
O29 -0.00261 0.00294 0.00194
O30 -0.00036 -0.00674 0.00062
K1 -0.00014 0.00017 0.00120
Zn1 -0.00009 0.00010 0.00136
Zn2 -0.00237 -0.00504 -0.00409
Zn3 -0.02066 0.00342 -0.00533
Zn4 0.01602 0.01888 -0.00594
Zn5 -0.00049 0.00172 -0.00105
Zn6 -0.00185 0.00393 -0.00055
Cs1 -0.00114 0.00038 0.00086
Cs2 -0.00035 -0.00065 0.00046
Au1 0.19430 -0.31212 -0.11105
Au2 0.00401 -0.00255 -0.00102
Au3 0.00565 0.02365 -0.00197

Au1 moved by 0.00568 -0.01388 0.00000
H1 0.00085 0.00054 0.00030
H2 0.00026 -0.00001 0.00096
H3 0.00422 0.00091 -0.01175
H4 0.00068 0.00004 0.00067
H5 0.00007 -0.00013 0.00121
H6 0.00272 0.00031 -0.01322
H7 -0.00150 -0.00042 0.00083
H8 0.00103 0.00050 0.00061
H9 -0.00054 -0.00062 -0.00213
H10 0.00071 0.00011 -0.00075
H11 0.00328 -0.00237 0.00120
H12 0.00404 0.00048 -0.00044
N1 0.00000 0.00086 -0.00218
N2 -0.00152 -0.00320 0.00058
N3 0.00239 0.00420 -0.00440
N4 0.00134 0.00916 0.00116
N5 0.00417 0.00777 -0.00364
N6 0.00050 0.00230 0.00084
O1 0.10440 -0.14051 -0.05952
O2 0.00145 -0.00258 -0.00080
O3 0.00306 -0.00457 0.00445
O4 -0.00095 0.00140 -0.00156
O5 0.00049 -0.00277 0.00118
O6 0.07911 -0.12707 -0.05018
O7 -0.00071 -0.00617 0.00764
O8 0.00299 0.00093 0.00337
O9 -0.00082 -0.00231 -0.00194
O10 -0.00042 -0.00247 0.00086
O11 -0.00034 -0.00010 0.00085
O12 -0.00179 0.00252 0.00236
O13 -0.00532 -0.00479 0.00649
O14 0.00040 0.00047 -0.00350
O15 -0.00076 -0.00258 0.00139
O16 0.00359 0.00141 -0.00362
O17 -0.00669 -0.00393 0.00170
O18 0.00256 -0.00263 0.00101
O19 0.00178 0.00217 -0.00114
O20 0.00040 -0.00026 -0.00091
O21 0.00017 -0.00128 0.00068
O22 -0.00306 -0.00190 0.00055
O23 0.00020 0.00009 0.00070
O24 -0.00076 -0.00153 0.00022
O25 -0.00304 -0.00056 0.00177
O26 -0.00339 0.00557 -0.00393
O27 0.00033 -0.00326 -0.00130
O28 -0.00087 0.00063 0.00177
O29 0.00075 -0.00085 -0.00394
O30 -0.00023 0.00573 -0.00302
K1 0.00073 -0.00168 0.00014
Zn1 -0.00244 -0.00012 0.00132
Zn2 0.00132 0.00527 0.00260
Zn3 0.02048 -0.00307 0.00760
Zn4 -0.01381 -0.01999 0.00572
Zn5 -0.00211 -0.00250 0.00264
Zn6 0.00021 0.00019 0.00367
Cs1 -0.00216 0.00139 -0.00093
Cs2 0.00046 -0.00036 -0.00063
Au1 -0.19286 0.31411 0.10866
Au2 -0.00023 0.00027 -0.00084
Au3 -0.00491 -0.02275 -0.00141

Au1 moved by -0.00183 -0.00280 0.01462
H1 0.00098 0.00062 0.00073
H2 -0.00013 -0.00098 0.00040
H3 -0.01674 0.01902 0.00848
H4 0.00111 -0.00023 -0.00007
H5 0.00127 -0.00029 0.00127
H6 -0.01249 0.02044 0.00874
H7 -0.00065 -0.00014 0.00049
H8 0.00116 0.00044 0.00061
H9 0.00069 -0.00031 -0.00062
H10 -0.00022 -0.00023 -0.00026
H11 -0.00384 0.00317 -0.00188
H12 0.00054 -0.00010 -0.00033
N1 -0.00072 0.00105 -0.00066
N2 -0.00255 -0.00220 0.00200
N3 0.00263 0.00385 -0.00228
N4 -0.00166 -0.00180 0.00373
N5 -0.00172 -0.00124 -0.00129
N6 0.00090 -0.00029 -0.00194
O1 -0.01900 0.00903 0.05217
O2 0.00111 -0.00213 0.00046
O3 0.00330 -0.00437 0.00544
O4 -0.00024 0.00315 -0.00062
O5 -0.00159 -0.00315 0.00198
O6 -0.01098 0.00878 0.04914
O7 0.00056 0.00128 -0.00006
O8 0.00252 0.00107 0.00244
O9 -0.00075 -0.00114 -0.00107
O10 -0.00088 0.00086 0.00026
O11 -0.00024 -0.00035 0.00028
O12 -0.00170 0.00157 0.00122
O13 -0.00037 -0.00032 -0.00248
O14 -0.00026 0.00049 -0.00203
O15 -0.00073 -0.00243 0.00059
O16 0.00388 0.00143 -0.00441
O17 -0.00687 -0.00416 0.00132
O18 0.00125 0.00102 0.00152
O19 0.00297 0.00070 -0.00203
O20 0.00048 -0.00046 -0.00116
O21 0.00371 -0.00011 0.00010
O22 -0.00024 0.00015 -0.00019
O23 0.00054 -0.00005 -0.00058
O24 -0.00069 -0.00035 0.00393
O25 0.00172 -0.00081 0.00220
O26 0.00157 -0.00315 -0.00022
O27 -0.00133 0.00127 0.00079
O28 -0.00084 0.00046 0.00172
O29 -0.00185 0.00211 -0.00021
O30 -0.00146 -0.00279 0.00040
K1 0.00001 -0.00054 0.00102
Zn1 -0.00073 -0.00083 0.00156
Zn2 -0.00021 0.00028 -0.00369
Zn3 -0.00529 0.00017 -0.00359
Zn4 0.00450 0.00181 -0.00330
Zn5 -0.00102 -0.00005 -0.00017
Zn6 -0.00078 0.00189 0.00080
Cs1 -0.00157 0.00070 0.00056
Cs2 -0.00001 -0.00055 0.00047
Au1 0.05649 -0.05356 -0.11683
Au2 0.00043 -0.00152 -0.00090
Au3 0.00595 0.00382 -0.00395

Au1 moved by 0.00183 0.00280 -0.01462
H1 0.00092 0.00072 0.00033
H2 0.00031 -0.00008 0.00068
H3 0.01389 -0.01972 -0.00802
H4 -0.00047 -0.00064 0.00002
H5 -0.00003 -0.00051 -0.00077
H6 0.01174 -0.01935 -0.00945
H7 -0.00124 -0.00078 0.00042
H8 0.00130 0.00068 0.00033
H9 0.00017 -0.00048 -0.00124
H10 0.00036 -0.00028 -0.00056
H11 0.00249 -0.00154 0.00103
H12 0.00333 -0.00069 -0.00044
N1 -0.00025 0.00091 -0.00172
N2 -0.00212 -0.00224 0.00111
N3 0.00244 0.00411 -0.00345
N4 0.00145 0.00242 -0.00057
N5 0.00077 0.00195 -0.00341
N6 -0.00031 0.00128 -0.00561
O1 0.02266 -0.00696 -0.04910
O2 0.00142 -0.00143 -0.00176
O3 -0.00132 0.00079 -0.00237
O4 -0.00140 0.00200 -0.00134
O5 0.00263 0.00277 -0.00253
O6 0.01022 -0.00897 -0.04721
O7 -0.00012 -0.00102 0.00314
O8 0.00274 0.00090 0.00293
O9 -0.00003 -0.00132 -0.00050
O10 -0.00101 -0.00005 0.00096
O11 -0.00033 -0.00023 0.00075
O12 -0.00165 0.00197 0.00173
O13 -0.00236 -0.00110 0.00020
O14 -0.00011 0.00006 -0.00127
O15 -0.00072 -0.00252 0.00119
O16 0.00381 0.00131 -0.00383
O17 -0.00664 -0.00403 0.00167
O18 0.00104 -0.00014 0.00141
O19 0.00246 0.00104 -0.00153
O20 0.00053 -0.00067 -0.00082
O21 0.00234 -0.00058 0.00081
O22 -0.00201 -0.00067 0.00081
O23 0.00030 0.00010 0.00031
O24 -0.00128 0.00062 0.00255
O25 -0.00065 -0.00002 0.00166
O26 -0.00308 0.00250 -0.00413
O27 -0.00047 -0.00336 0.00005
O28 -0.00099 0.00031 0.00198
O29 0.00001 -0.00004 -0.00187
O30 0.00087 0.00177 -0.00281
K1 0.00059 -0.00099 0.00032
Zn1 -0.00186 0.00081 0.00110
Zn2 -0.00085 -0.00004 0.00227
Zn3 0.00472 0.00022 0.00574
Zn4 -0.00189 -0.00248 0.00289
Zn5 -0.00164 -0.00073 0.00179
Zn6 -0.00087 0.00231 0.00238
Cs1 -0.00173 0.00107 -0.00064
Cs2 0.00012 -0.00047 -0.00065
Au1 -0.05626 0.05599 0.11543
Au2 0.00328 -0.00079 -0.00092
Au3 -0.00524 -0.00371 0.00050

Au2 moved by 0.01500 0.00000 0.00002
H1 0.00091 0.00055 0.00075
H2 0.00348 -0.00932 0.01561
H3 -0.00074 -0.00052 0.00006
H4 -0.00393 0.00924 -0.00050
H5 0.00095 -0.00036 0.00029
H6 -0.00040 0.00078 -0.00083
H7 -0.00093 -0.00044 0.00038
H8 -0.00307 0.00233 -0.00084
H9 0.00032 -0.00057 -0.00103
H10 -0.00004 0.00000 -0.00066
H11 0.00073 0.00042 0.00030
H12 0.00259 -0.00262 0.00118
N1 -0.00075 0.00087 -0.00076
N2 -0.00236 -0.00239 0.00166
N3 0.00238 0.00373 -0.00249
N4 -0.00073 0.00223 0.00282
N5 0.00021 0.00028 -0.00236
N6 -0.00078 -0.00151 -0.00359
O1 0.00555 -0.00008 -0.00038
O2 0.03536 -0.01419 0.02316
O3 0.00070 -0.00172 0.00162
O4 0.03702 -0.03414 0.02765
O5 0.00081 -0.00038 -0.00039
O6 -0.00043 0.00329 0.00197
O7 0.00024 -0.00079 0.00178
O8 0.00266 0.00101 0.00257
O9 0.00090 0.00072 -0.00326
O10 -0.00114 0.00054 0.00054
O11 -0.00022 -0.00019 0.00028
O12 -0.00156 0.00185 0.00153
O13 -0.00166 -0.00082 -0.00116
O14 0.00041 0.00110 -0.00234
O15 -0.00063 -0.00232 0.00064
O16 0.00385 0.00142 -0.00431
O17 -0.00668 -0.00437 0.00189
O18 0.00137 -0.00052 0.00146
O19 0.00228 0.00103 -0.00196
O20 0.00056 -0.00047 -0.00096
O21 0.00256 -0.00028 0.00025
O22 -0.00064 -0.00064 -0.00008
O23 0.00065 0.00015 -0.00039
O24 -0.00028 0.00142 0.00293
O25 0.00008 -0.00090 0.00260
O26 0.00110 0.00145 -0.00102
O27 -0.00016 -0.00065 0.00114
O28 0.00241 0.00030 0.00118
O29 -0.00075 0.00188 -0.00145
O30 -0.00068 -0.00116 -0.00028
K1 0.00029 -0.00066 0.00108
Zn1 -0.00171 -0.00076 0.00107
Zn2 0.00034 0.00032 -0.00137
Zn3 -0.00066 -0.00455 -0.00100
Zn4 0.00058 0.00182 -0.00023
Zn5 0.00005 -0.00605 0.00110
Zn6 -0.00012 0.00136 -0.00078
Cs1 -0.00168 0.00105 0.00062
Cs2 0.00010 -0.00051 0.00025
Au1 0.00327 0.00475 -0.00082
Au2 -0.08609 0.05032 -0.06149
Au3 0.00400 -0.00234 -0.00362

Au2 moved by -0.01500 0.00000 -0.00002
H1 0.00098 0.00079 0.00030
H2 -0.00308 0.00821 -0.01462
H3 -0.00186 -0.00054 0.00034
H4 0.00475 -0.01000 0.00045
H5 0.00030 -0.00043 0.00028
H6 -0.00041 0.00053 0.00015
H7 -0.00095 -0.00050 0.00049
H8 0.00542 -0.00120 0.00179
H9 0.00052 -0.00024 -0.00084
H10 0.00019 -0.00052 -0.00017
H11 -0.00214 0.00123 -0.00118
H12 0.00117 0.00179 -0.00190
N1 -0.00023 0.00109 -0.00160
N2 -0.00233 -0.00204 0.00147
N3 0.00280 0.00429 -0.00334
N4 0.00048 -0.00147 0.00042
N5 -0.00125 0.00034 -0.00232
N6 0.00138 0.00254 -0.00403
O1 -0.00101 0.00080 0.00330
O2 -0.03226 0.01150 -0.02522
O3 0.00128 -0.00184 0.00144
O4 -0.03866 0.03787 -0.02888
O5 0.00024 0.00001 -0.00016
O6 -0.00101 -0.00201 -0.00026
O7 0.00018 0.00099 0.00137
O8 0.00259 0.00095 0.00283
O9 -0.00172 -0.00321 0.00170
O10 -0.00075 0.00031 0.00067
O11 -0.00034 -0.00040 0.00074
O12 -0.00178 0.00168 0.00141
O13 -0.00103 -0.00055 -0.00120
O14 -0.00080 -0.00057 -0.00093
O15 -0.00082 -0.00264 0.00113
O16 0.00385 0.00131 -0.00394
O17 -0.00695 -0.00384 0.00109
O18 0.00093 0.00133 0.00142
O19 0.00308 0.00071 -0.00151
O20 0.00045 -0.00066 -0.00104
O21 0.00354 -0.00040 0.00067
O22 -0.00161 0.00010 0.00069
O23 0.00020 -0.00009 0.00011
O24 -0.00167 -0.00120 0.00356
O25 0.00094 0.00004 0.00127
O26 -0.00246 -0.00199 -0.00326
O27 -0.00158 -0.00146 -0.00031
O28 -0.00417 0.00047 0.00252
O29 -0.00100 0.00021 -0.00059
O30 0.00002 0.00004 -0.00208
K1 0.00030 -0.00086 0.00027
Zn1 -0.00086 0.00078 0.00161
Zn2 -0.00138 -0.00005 -0.00010
Zn3 0.00029 0.00518 0.00337
Zn4 0.00183 -0.00246 -0.00005
Zn5 -0.00259 0.00511 0.00037
Zn6 -0.00147 0.00274 0.00381
Cs1 -0.00161 0.00071 -0.00067
Cs2 0.00001 -0.00050 -0.00042
Au1 -0.00391 -0.00277 -0.00024
Au2 0.08944 -0.05219 0.05957
Au3 -0.00354 0.00293 0.00025

Au2 moved by -0.00568 0.01388 0.00000
H1 0.00089 0.00189 -0.00084
H2 -0.00314 -0.00427 -0.00432
H3 -0.00164 -0.00092 0.00055
H4 0.00805 -0.00474 -0.00422
H5 0.00006 -0.00044 0.00061
H6 -0.00067 0.00027 0.00083
H7 -0.00078 -0.00043 0.00049
H8 0.01009 0.00067 -0.00391
H9 0.00058 0.00011 -0.00100
H10 0.00066 -0.00068 0.00012
H11 -0.00098 0.00039 -0.00003
H12 -0.00587 0.00293 -0.00135
N1 -0.00006 0.00184 -0.00219
N2 -0.00193 -0.00154 0.00071
N3 0.00092 0.00321 -0.00420
N4 0.00266 -0.00247 0.00229
N5 -0.00274 0.00043 -0.00223
N6 0.00301 0.00550 -0.00442
O1 0.00191 -0.00045 0.00107
O2 -0.02857 0.08781 -0.08250
O3 0.00116 -0.00090 0.00063
O4 -0.04990 0.11118 -0.08125
O5 0.00069 -0.00057 -0.00076
O6 -0.00248 0.00281 -0.00071
O7 -0.00003 0.00172 0.00060
O8 0.00283 0.00149 0.00335
O9 -0.00304 -0.00583 0.00302
O10 -0.00035 -0.00001 0.00085
O11 -0.00029 -0.00103 0.00134
O12 -0.00186 0.00165 0.00176
O13 -0.00062 -0.00025 -0.00130
O14 -0.00187 -0.00182 0.00015
O15 -0.00092 -0.00313 0.00161
O16 0.00361 0.00106 -0.00335
O17 -0.00518 -0.00457 0.00186
O18 0.00109 0.00413 0.00279
O19 0.00320 0.00075 -0.00126
O20 0.00045 -0.00096 -0.00081
O21 0.00447 -0.00039 0.00118
O22 -0.00205 0.00059 0.00091
O23 0.00001 -0.00032 0.00052
O24 -0.00167 -0.00175 0.00344
O25 0.00049 0.00010 -0.00027
O26 0.00004 -0.00041 -0.00333
O27 -0.00170 -0.00360 -0.00099
O28 -0.00667 0.00022 0.00445
O29 0.00447 -0.00252 -0.00210
O30 0.00046 -0.00011 -0.00389
K1 0.00035 -0.00097 -0.00006
Zn1 -0.00117 0.00228 0.00144
Zn2 -0.00258 0.00082 0.00219
Zn3 -0.00053 0.01828 0.00537
Zn4 0.00191 0.00036 0.00165
Zn5 -0.00534 0.01454 0.00099
Zn6 -0.00001 0.00099 0.00323
Cs1 -0.00147 0.00056 -0.00218
Cs2 -0.00003 -0.00065 -0.00119
Au1 0.00377 0.00051 0.00001
Au2 0.08166 -0.22484 0.16357
Au3 -0.00345 0.00147 0.00106

Au2 moved by 0.00568 -0.01388 0.00000
H1 0.00100 -0.00055 0.00189
H2 0.00328 0.00325 0.00526
H3 -0.00096 -0.00014 -0.00019
H4 -0.00748 0.00377 0.00426
H5 0.00117 -0.00035 -0.00003
H6 -0.00014 0.00103 -0.00147
H7 -0.00110 -0.00051 0.00038
H8 -0.00767 0.00048 0.00485
H9 0.00026 -0.00091 -0.00086
H10 -0.00051 0.00015 -0.00095
H11 -0.00042 0.00129 -0.00088
H12 0.00970 -0.00376 0.00063
N1 -0.00092 0.00012 -0.00017
N2 -0.00277 -0.00286 0.00242
N3 0.00420 0.00479 -0.00160
N4 -0.00298 0.00313 0.00097
N5 0.00174 0.00022 -0.00245
N6 -0.00244 -0.00453 -0.00326
O1 0.00270 0.00112 0.00185
O2 0.03043 -0.08832 0.07551
O3 0.00082 -0.00267 0.00240
O4 0.05074 -0.11196 0.08635
O5 0.00035 0.00021 0.00023
O6 0.00103 -0.00160 0.00240
O7 0.00046 -0.00147 0.00251
O8 0.00242 0.00048 0.00204
O9 0.00226 0.00341 -0.00459
O10 -0.00155 0.00086 0.00037
O11 -0.00027 0.00044 -0.00032
O12 -0.00148 0.00186 0.00118
O13 -0.00208 -0.00114 -0.00103
O14 0.00149 0.00236 -0.00341
O15 -0.00053 -0.00183 0.00015
O16 0.00409 0.00167 -0.00490
O17 -0.00840 -0.00363 0.00113
O18 0.00123 -0.00328 0.00014
O19 0.00220 0.00099 -0.00224
O20 0.00057 -0.00019 -0.00117
O21 0.00161 -0.00029 -0.00027
O22 -0.00016 -0.00110 -0.00029
O23 0.00084 0.00037 -0.00080
O24 -0.00028 0.00200 0.00309
O25 0.00062 -0.00107 0.00410
O26 -0.00149 -0.00024 -0.00097
O27 -0.00008 0.00147 0.00177
O28 0.00486 0.00054 -0.00076
O29 -0.00629 0.00461 0.00007
O30 -0.00114 -0.00085 0.00150
K1 0.00025 -0.00054 0.00141
Zn1 -0.00138 -0.00227 0.00122
Zn2 0.00162 -0.00055 -0.00365
Zn3 0.00013 -0.01807 -0.00304
Zn4 0.00052 -0.00109 -0.00195
Zn5 0.00273 -0.01521 0.00049
Zn6 -0.00162 0.00313 -0.00009
Cs1 -0.00183 0.00121 0.00211
Cs2 0.00015 -0.00036 0.00101
Au1 -0.00419 0.00180 -0.00115
Au2 -0.07919 0.22550 -0.16689
Au3 0.00379 -0.00096 -0.00435

Au2 moved by -0.00183 -0.00280 0.01462
H1 0.00113 -0.00111 0.00258
H2 0.00802 -0.00610 0.01864
H3 -0.00122 -0.00030 0.00019
H4 0.00673 -0.01479 0.01337
H5 0.00137 -0.00028 -0.00027
H6 -0.00027 0.00079 -0.00223
H7 -0.00109 -0.00050 0.00058
H8 -0.01021 -0.00213 0.00943
H9 -0.00001 -0.00123 -0.00089
H10 -0.00050 -0.00001 -0.00085
H11 -0.00092 0.00119 -0.00089
H12 0.01083 -0.00281 0.00057
N1 -0.00120 -0.00026 0.00050
N2 -0.00389 -0.00254 0.00365
N3 0.00767 0.00739 -0.00289
N4 -0.00029 0.00618 0.00448
N5 0.00149 -0.00011 -0.00228
N6 -0.00214 -0.00240 -0.00039
O1 -0.00002 0.00081 0.00259
O2 0.02187 -0.05596 0.10614
O3 0.00053 -0.00274 0.00308
O4 0.02833 -0.08294 0.12346
O5 0.00019 0.00020 0.00043
O6 0.00198 0.00013 0.00274
O7 -0.00023 -0.00298 0.00272
O8 0.00162 -0.00081 0.00167
O9 0.00094 0.00142 -0.00349
O10 -0.00159 0.00097 0.00016
O11 -0.00029 0.00071 -0.00070
O12 -0.00072 0.00134 0.00094
O13 -0.00190 -0.00088 -0.00140
O14 0.00144 0.00187 -0.00417
O15 -0.00043 -0.00150 -0.00033
O16 0.00447 0.00177 -0.00563
O17 -0.01252 -0.00362 -0.00074
O18 0.00032 -0.00381 -0.00017
O19 0.00136 0.00067 -0.00080
O20 0.00069 -0.00024 -0.00159
O21 0.00178 -0.00021 -0.00046
O22 -0.00043 -0.00143 0.00020
O23 0.00115 0.00051 -0.00122
O24 0.00062 0.00165 0.00097
O25 -0.00090 0.00138 0.00604
O26 -0.00131 -0.00108 -0.00075
O27 0.00133 0.00275 0.00313
O28 0.00555 0.00069 -0.00118
O29 -0.00813 0.00452 0.00067
O30 -0.00239 0.00300 0.00307
K1 0.00024 -0.00053 0.00186
Zn1 -0.00058 -0.00248 0.00144
Zn2 0.00151 -0.00157 -0.00484
Zn3 -0.00093 -0.01515 -0.00758
Zn4 -0.00057 -0.00118 -0.00280
Zn5 0.00410 -0.01713 -0.00655
Zn6 -0.00168 0.00406 -0.00164
Cs1 -0.00186 0.00115 0.00285
Cs2 0.00008 -0.00021 0.00144
Au1 -0.00422 -0.00063 -0.00115
Au2 -0.05601 0.18454 -0.25973
Au3 0.00108 0.00193 -0.00197

Au2 moved by 0.00183 0.00280 -0.01462
H1 0.00077 0.00245 -0.00153
H2 -0.00822 0.00545 -0.01815
H3 -0.00137 -0.00075 0.00017
H4 -0.00582 0.01331 -0.01304
H5 -0.00013 -0.00052 0.00086
H6 -0.00055 0.00051 0.00156
H7 -0.00080 -0.00044 0.00028
H8 0.01278 0.00335 -0.00862
H9 0.00084 0.00043 -0.00098
H10 0.00065 -0.00051 0.00001
H11 -0.00050 0.00048 -0.00002
H12 -0.00700 0.00199 -0.00130
N1 0.00022 0.00222 -0.00286
N2 -0.00079 -0.00190 -0.00052
N3 -0.00256 0.00060 -0.00290
N4 -0.00001 -0.00548 -0.00137
N5 -0.00249 0.00075 -0.00241
N6 0.00272 0.00339 -0.00723
O1 0.00461 -0.00004 0.00033
O2 -0.02172 0.05904 -0.11488
O3 0.00144 -0.00083 -0.00004
O4 -0.02682 0.08108 -0.12012
O5 0.00085 -0.00057 -0.00096
O6 -0.00336 0.00113 -0.00107
O7 0.00066 0.00319 0.00046
O8 0.00364 0.00278 0.00372
O9 -0.00174 -0.00387 0.00191
O10 -0.00030 -0.00012 0.00105
O11 -0.00027 -0.00129 0.00172
O12 -0.00262 0.00220 0.00202
O13 -0.00080 -0.00050 -0.00093
O14 -0.00182 -0.00133 0.00089
O15 -0.00102 -0.00345 0.00210
O16 0.00322 0.00096 -0.00261
O17 -0.00103 -0.00458 0.00374
O18 0.00202 0.00466 0.00306
O19 0.00404 0.00109 -0.00270
O20 0.00032 -0.00089 -0.00041
O21 0.00430 -0.00047 0.00137
O22 -0.00185 0.00087 0.00037
O23 -0.00030 -0.00046 0.00094
O24 -0.00255 -0.00141 0.00553
O25 0.00188 -0.00217 -0.00213
O26 -0.00010 0.00045 -0.00352
O27 -0.00313 -0.00491 -0.00234
O28 -0.00738 0.00011 0.00484
O29 0.00629 -0.00243 -0.00270
O30 0.00175 -0.00416 -0.00546
K1 0.00036 -0.00099 -0.00051
Zn1 -0.00195 0.00249 0.00125
Zn2 -0.00242 0.00183 0.00339
Zn3 0.00052 0.01551 0.00988
Zn4 0.00300 0.00047 0.00251
Zn5 -0.00671 0.01639 0.00807
Zn6 0.00003 0.00005 0.00478
Cs1 -0.00144 0.00062 -0.00291
Cs2 0.00004 -0.00080 -0.00161
Au1 0.00375 0.00281 -0.00002
Au2 0.05912 -0.18634 0.26060
Au3 -0.00034 -0.00150 -0.00155

Au3 moved by 0.01500 0.00000 0.00002
H1 0.00087 0.00051 0.00067
H2 -0.00025 -0.00035 0.00032
H3 0.00486 0.00221 -0.00426
H4 0.00012 -0.00054 -0.00026
H5 0.00042 -0.00044 0.00074
H6 -0.00027 0.00027 0.00025
H7 -0.00116 -0.00002 0.00028
H8 0.00120 0.00064 0.00031
H9 0.00047 -0.00046 -0.00101
H10 -0.00086 -0.00049 -0.00021
H11 0.00510 -0.00196 0.00002
H12 0.00192 0.00002 0.00004
N1 -0.00036 0.00080 -0.00117
N2 -0.00216 -0.00171 0.00631
N3 0.00136 0.00324 -0.00197
N4 -0.00111 0.00033 0.00182
N5 0.00200 0.00386 -0.00298
N6 0.00080 0.00075 -0.00416
O1 0.07915 0.07565 -0.01342
O2 0.00331 0.00114 -0.00619
O3 0.00031 -0.00188 0.00058
O4 0.00171 -0.00162 0.00010
O5 -0.00069 -0.00101 -0.00001
O6 0.00295 -0.00107 -0.00056
O7 0.00041 0.00025 0.00135
O8 0.00292 0.00127 0.00288
O9 -0.00058 -0.00161 -0.00089
O10 -0.00090 -0.00083 0.00074
O11 -0.00034 -0.00014 0.00044
O12 -0.00058 0.00157 0.00232
O13 -0.00334 -0.00245 0.00251
O14 -0.00027 0.00040 -0.00208
O15 -0.00081 -0.00244 0.00082
O16 0.00399 0.00146 -0.00525
O17 -0.00621 -0.00357 0.00170
O18 0.00158 0.00027 0.00128
O19 0.00336 0.00082 -0.00103
O20 0.00090 -0.00033 -0.00267
O21 0.00155 -0.00080 0.00044
O22 -0.00040 -0.00030 0.00048
O23 0.00030 0.00004 -0.00008
O24 0.00074 -0.00167 0.00205
O25 0.00028 -0.00374 0.00564
O26 0.00407 0.00212 -0.00059
O27 -0.00253 -0.00181 0.00016
O28 -0.00098 0.00050 0.00157
O29 -0.00450 -0.00177 -0.00121
O30 0.07745 0.08882 -0.01680
K1 0.00064 -0.00111 0.00071
Zn1 0.00643 0.00691 0.00635
Zn2 0.00263 0.00243 -0.00008
Zn3 -0.00781 0.00527 0.00114
Zn4 0.00178 0.00011 -0.00071
Zn5 0.00246 0.00149 -0.01000
Zn6 -0.00078 0.00132 0.00281
Cs1 -0.00191 0.00072 -0.00026
Cs2 0.00018 -0.00019 0.00004
Au1 -0.00914 0.00325 0.00440
Au2 0.00580 -0.00363 -0.00025
Au3 -0.17617 -0.17050 0.02681

Au3 moved by -0.01500 0.00000 -0.00002
H1 0.00103 0.00083 0.00038
H2 0.00043 -0.00072 0.00074
H3 -0.00754 -0.00349 0.00457
H4 0.00052 -0.00034 0.00021
H5 0.00081 -0.00036 -0.00016
H6 -0.00055 0.00104 -0.00091
H7 -0.00073 -0.00091 0.00058
H8 0.00127 0.00049 0.00063
H9 0.00037 -0.00034 -0.00086
H10 0.00100 -0.00002 -0.00062
H11 -0.00660 0.00367 -0.00089
H12 0.00197 -0.00083 -0.00079
N1 -0.00062 0.00116 -0.00120
N2 -0.00253 -0.00266 -0.00315
N3 0.00375 0.00473 -0.00382
N4 0.00086 0.00038 0.00142
N5 -0.00297 -0.00319 -0.00171
N6 -0.00021 0.00022 -0.00342
O1 -0.07635 -0.07964 0.01710
O2 -0.00074 -0.00471 0.00478
O3 0.00167 -0.00168 0.00244
O4 -0.00332 0.00672 -0.00203
O5 0.00173 0.00063 -0.00052
O6 -0.00434 0.00230 0.00225
O7 0.00001 -0.00002 0.00179
O8 0.00234 0.00072 0.00253
O9 -0.00022 -0.00085 -0.00070
O10 -0.00100 0.00167 0.00048
O11 -0.00022 -0.00045 0.00058
O12 -0.00273 0.00193 0.00069
O13 0.00062 0.00105 -0.00481
O14 -0.00011 0.00015 -0.00121
O15 -0.00064 -0.00251 0.00095
O16 0.00368 0.00125 -0.00298
O17 -0.00733 -0.00464 0.00129
O18 0.00074 0.00059 0.00164
O19 0.00203 0.00092 -0.00248
O20 0.00013 -0.00081 0.00069
O21 0.00452 0.00012 0.00047
O22 -0.00186 -0.00023 0.00013
O23 0.00054 0.00001 -0.00020
O24 -0.00266 0.00193 0.00443
O25 0.00072 0.00292 -0.00178
O26 -0.00585 -0.00276 -0.00387
O27 0.00075 -0.00034 0.00062
O28 -0.00086 0.00027 0.00213
O29 0.00263 0.00389 -0.00079
O30 -0.07757 -0.08561 0.01359
K1 -0.00003 -0.00041 0.00063
Zn1 -0.00900 -0.00683 -0.00368
Zn2 -0.00360 -0.00217 -0.00133
Zn3 0.00748 -0.00487 0.00111
Zn4 0.00064 -0.00080 0.00043
Zn5 -0.00512 -0.00221 0.01160
Zn6 -0.00085 0.00277 0.00031
Cs1 -0.00139 0.00105 0.00019
Cs2 -0.00006 -0.00083 -0.00021
Au1 0.00878 -0.00081 -0.00561
Au2 -0.00174 0.00110 -0.00173
Au3 0.17823 0.17152 -0.02993

Au3 moved by -0.00568 0.01388 0.00000
H1 0.00092 0.00059 0.00049
H2 -0.00034 -0.00073 0.00062
H3 0.00276 0.00405 -0.00915
H4 -0.00006 -0.00036 0.00009
H5 0.00048 -0.00043 0.00082
H6 -0.00061 0.00071 -0.00002
H7 -0.00127 0.00019 0.00039
H8 0.00176 0.00050 0.00030
H9 0.00011 -0.00047 -0.00136
H10 -0.00020 -0.00052 -0.00083
H11 0.00106 -0.00206 0.00069
H12 0.00242 0.00016 -0.00022
N1 0.00001 0.00082 -0.00157
N2 -0.00121 -0.00689 0.00235
N3 0.00095 0.00326 -0.00392
N4 -0.00118 0.00050 0.00184
N5 0.00252 0.00526 -0.00336
N6 -0.00035 0.00396 0.00048
O1 0.05069 0.10947 -0.00944
O2 0.00011 -0.00168 0.00330
O3 0.00019 -0.00210 0.00044
O4 -0.00200 0.00429 -0.00241
O5 -0.00137 -0.00069 -0.00076
O6 -0.00046 -0.00058 0.00072
O7 0.00042 0.00017 0.00132
O8 0.00320 0.00108 0.00285
O9 0.00021 -0.00225 -0.00108
O10 -0.00080 -0.00148 0.00073
O11 -0.00040 -0.00010 0.00062
O12 -0.00272 0.00329 0.00166
O13 -0.00387 -0.00311 0.00368
O14 0.00002 -0.00014 -0.00251
O15 -0.00091 -0.00257 0.00104
O16 0.00427 0.00251 -0.00491
O17 -0.00583 -0.00352 0.00189
O18 0.00169 0.00025 0.00122
O19 0.00280 0.00204 -0.00377
O20 0.00041 0.00155 -0.00282
O21 0.00126 -0.00099 0.00054
O22 -0.00045 -0.00032 0.00055
O23 0.00015 0.00003 0.00033
O24 -0.00166 0.00092 0.00192
O25 0.00056 -0.00370 0.00370
O26 -0.00444 0.00087 -0.00425
O27 -0.00387 -0.00220 0.00169
O28 -0.00137 0.00053 0.00178
O29 -0.00333 -0.00547 -0.00126
O30 0.04773 0.13238 -0.01760
K1 0.00071 -0.00135 0.00044
Zn1 0.00641 0.00571 0.01012
Zn2 0.00277 0.00432 0.00001
Zn3 -0.00754 0.01519 -0.00135
Zn4 0.00393 -0.00111 -0.00026
Zn5 0.00257 -0.00103 -0.01128
Zn6 -0.00045 0.00131 0.00326
Cs1 -0.00196 0.00082 -0.00050
Cs2 0.00021 -0.00020 -0.00001
Au1 -0.00179 0.02134 0.00445
Au2 -0.00181 -0.00009 0.00004
Au3 -0.09108 -0.28195 0.02826

Au3 moved by 0.00568 -0.01388 0.00000
H1 0.00097 0.00076 0.00055
H2 0.00052 -0.00035 0.00045
H3 -0.00551 -0.00528 0.00949
H4 0.00070 -0.00052 -0.00013
H5 0.00075 -0.00036 -0.00024
H6 -0.00021 0.00060 -0.00063
H7 -0.00062 -0.00113 0.00047
H8 0.00073 0.00063 0.00063
H9 0.00074 -0.00033 -0.00051
H10 0.00035 0.00001 0.00000
H11 -0.00247 0.00366 -0.00157
H12 0.00145 -0.00098 -0.00054
N1 -0.00098 0.00115 -0.00080
N2 -0.00351 0.00252 0.00076
N3 0.00412 0.00468 -0.00187
N4 0.00093 0.00019 0.00141
N5 -0.00350 -0.00460 -0.00133
N6 0.00086 -0.00292 -0.00804
O1 -0.05066 -0.11276 0.01324
O2 0.00239 -0.00188 -0.00456
O3 0.00178 -0.00145 0.00258
O4 0.00041 0.00083 0.00051
O5 0.00243 0.00030 0.00024
O6 -0.00096 0.00187 0.00095
O7 0.00000 0.00007 0.00181
O8 0.00207 0.00091 0.00254
O9 -0.00096 -0.00019 -0.00049
O10 -0.00110 0.00232 0.00050
O11 -0.00016 -0.00049 0.00041
O12 -0.00063 0.00021 0.00125
O13 0.00116 0.00172 -0.00599
O14 -0.00039 0.00066 -0.00075
O15 -0.00053 -0.00239 0.00074
O16 0.00343 0.00021 -0.00333
O17 -0.00771 -0.00468 0.00111
O18 0.00062 0.00061 0.00170
O19 0.00260 -0.00031 0.00021
O20 0.00061 -0.00270 0.00088
O21 0.00480 0.00031 0.00037
O22 -0.00180 -0.00021 0.00006
O23 0.00069 0.00002 -0.00061
O24 -0.00036 -0.00054 0.00464
O25 0.00043 0.00289 0.00015
O26 0.00304 -0.00149 -0.00006
O27 0.00207 0.00003 -0.00092
O28 -0.00048 0.00024 0.00193
O29 0.00147 0.00760 -0.00074
O30 -0.04358 -0.12774 0.01390
K1 -0.00011 -0.00016 0.00091
Zn1 -0.00894 -0.00567 -0.00750
Zn2 -0.00374 -0.00406 -0.00142
Zn3 0.00711 -0.01460 0.00354
Zn4 -0.00149 0.00045 -0.00002
Zn5 -0.00518 0.00029 0.01290
Zn6 -0.00119 0.00279 -0.00015
Cs1 -0.00134 0.00095 0.00042
Cs2 -0.00009 -0.00082 -0.00017
Au1 0.00140 -0.01943 -0.00577
Au2 0.00592 -0.00232 -0.00213
Au3 0.09154 0.28088 -0.03099

Au3 moved by -0.00183 -0.00280 0.01462
H1 0.00097 0.00068 0.00055
H2 0.00055 -0.00058 0.00068
H3 -0.01660 -0.02068 0.00148
H4 0.00048 -0.00036 -0.00004
H5 0.00071 -0.00043 0.00002
H6 -0.00044 0.00076 -0.00059
H7 -0.00082 -0.00082 0.00057
H8 0.00134 0.00052 0.00061
H9 0.00035 -0.00041 -0.00080
H10 0.00030 -0.00064 -0.00029
H11 -0.00150 0.00286 -0.00117
H12 0.00220 -0.00072 -0.00062
N1 -0.00060 0.00110 -0.00107
N2 -0.00076 0.00137 0.00659
N3 0.00374 0.00333 -0.00120
N4 0.00041 0.00032 0.00149
N5 -0.00179 -0.00174 -0.00196
N6 -0.00036 0.00006 -0.00401
O1 -0.02813 -0.03955 0.04936
O2 -0.00230 -0.00326 0.00380
O3 0.00149 -0.00164 0.00228
O4 -0.00196 0.00412 -0.00127
O5 0.00168 0.00033 0.00000
O6 -0.00270 0.00146 0.00158
O7 0.00010 0.00008 0.00170
O8 0.00228 0.00186 0.00298
O9 -0.00013 -0.00079 -0.00065
O10 -0.00092 0.00113 0.00057
O11 -0.00026 -0.00038 0.00044
O12 -0.00029 0.00091 0.00247
O13 -0.00020 0.00068 -0.00236
O14 -0.00009 0.00007 -0.00130
O15 -0.00066 -0.00246 0.00085
O16 0.00339 0.00056 -0.00481
O17 -0.00775 -0.00439 0.00096
O18 0.00094 0.00048 0.00156
O19 0.00451 -0.00162 0.00194
O20 0.00071 -0.00149 0.00058
O21 0.00372 -0.00006 0.00044
O22 -0.00148 -0.00028 0.00022
O23 0.00049 0.00002 -0.00029
O24 -0.00204 0.00115 0.00380
O25 0.00139 0.00027 0.00158
O26 0.00073 -0.00132 -0.00228
O27 -0.00013 -0.00054 0.00023
O28 -0.00109 0.00038 0.00183
O29 0.00258 0.00760 -0.00182
O30 -0.03904 -0.06790 0.03898
K1 0.00039 -0.00050 0.00059
Zn1 -0.00414 -0.00094 -0.00480
Zn2 -0.00261 -0.00197 -0.00066
Zn3 0.00504 -0.00621 0.00190
Zn4 0.00014 -0.00086 0.00025
Zn5 -0.00670 -0.00500 0.01178
Zn6 -0.00124 0.00281 0.00090
Cs1 -0.00157 0.00090 0.00009
Cs2 -0.00001 -0.00061 -0.00012
Au1 0.00602 -0.00192 -0.00401
Au2 0.00000 0.00116 -0.00134
Au3 0.08163 0.13306 -0.10818

Au3 moved by 0.00183 0.00280 -0.01462
H1 0.00093 0.00066 0.00050
H2 -0.00037 -0.00050 0.00039
H3 0.01376 0.01931 -0.00111
H4 0.00016 -0.00052 -0.00001
H5 0.00053 -0.00037 0.00056
H6 -0.00037 0.00054 -0.00005
H7 -0.00107 -0.00011 0.00028
H8 0.00112 0.00061 0.00033
H9 0.00050 -0.00039 -0.00106
H10 -0.00015 0.00012 -0.00054
H11 0.00013 -0.00123 0.00030
H12 0.00168 -0.00009 -0.00014
N1 -0.00038 0.00087 -0.00130
N2 -0.00394 -0.00575 -0.00331
N3 0.00133 0.00465 -0.00463
N4 -0.00067 0.00037 0.00176
N5 0.00080 0.00237 -0.00272
N6 0.00094 0.00091 -0.00362
O1 0.03176 0.03874 -0.04708
O2 0.00501 -0.00037 -0.00521
O3 0.00048 -0.00190 0.00074
O4 0.00032 0.00106 -0.00067
O5 -0.00063 -0.00071 -0.00052
O6 0.00132 -0.00021 0.00008
O7 0.00032 0.00016 0.00142
O8 0.00299 0.00009 0.00241
O9 -0.00066 -0.00166 -0.00093
O10 -0.00098 -0.00028 0.00065
O11 -0.00030 -0.00021 0.00058
O12 -0.00299 0.00259 0.00048
O13 -0.00251 -0.00208 0.00004
O14 -0.00029 0.00048 -0.00198
O15 -0.00079 -0.00249 0.00092
O16 0.00433 0.00217 -0.00344
O17 -0.00577 -0.00381 0.00205
O18 0.00138 0.00038 0.00136
O19 0.00075 0.00344 -0.00563
O20 0.00030 0.00038 -0.00254
O21 0.00235 -0.00062 0.00047
O22 -0.00077 -0.00025 0.00039
O23 0.00035 0.00003 0.00001
O24 0.00013 -0.00092 0.00270
O25 -0.00038 -0.00111 0.00225
O26 -0.00213 0.00070 -0.00203
O27 -0.00166 -0.00162 0.00053
O28 -0.00073 0.00039 0.00187
O29 -0.00447 -0.00551 -0.00017
O30 0.03961 0.06948 -0.04065
K1 0.00022 -0.00102 0.00075
Zn1 0.00159 0.00095 0.00736
Zn2 0.00165 0.00222 -0.00074
Zn3 -0.00536 0.00656 0.00037
Zn4 0.00228 0.00020 -0.00053
Zn5 0.00416 0.00434 -0.01026
Zn6 -0.00042 0.00127 0.00222
Cs1 -0.00173 0.00086 -0.00017
Cs2 0.00012 -0.00040 -0.00005
Au1 -0.00645 0.00433 0.00292
Au2 0.00371 -0.00348 -0.00051
Au3 -0.08114 -0.13361 0.10488
```

### The modes' shifts

Each relaxed mode's eigenvector was applied to the two cells' dynamical matrices, which gives its frequency in each to first order and keeps the modes paired. The bulk modulus from the two cells is 0.5574/0.02400 = 23.2 GPa. For the highest mode the slope is (3735.59 − 3734.67)/0.5574 = 1.66 cm⁻¹ per GPa, and its Grüneisen parameter, the modulus times the slope over the frequency, is 23.2 × 1.66/3735.5 = 0.01. An error bar is half the difference between the slopes from squeezing and from stretching, so it holds both the noise and the curvature.

| cm⁻¹ | Symmetry | Squeezed | Stretched | Slope (cm⁻¹ per GPa) | Grüneisen parameter | Kinetic energy and motion |
| --- | --- | --- | --- | --- | --- | --- |
| 30.59 | A | 31.07 | 30.26 | 1.47 ± 0.25 | 1.11 | Cs 42%, O 22%, Au 21% |
| 32.07 | A | 32.90 | 31.44 | 2.62 ± 0.33 | 1.90 | Cs 52%, O 19%, Au 17% |
| 39.50 | A | 40.37 | 38.92 | 2.60 ± 0.47 | 1.53 | O 28%, Cs 26%, Zn 24% |
| 40.21 | A | 41.10 | 39.54 | 2.79 ± 0.36 | 1.61 | Cs 48%, O 22% |
| 42.93 | A | 43.35 | 42.70 | 1.16 ± 0.32 | 0.63 | Au 47%, O 21%, Cs 17% |
| 45.97 | A | 46.31 | 45.80 | 0.91 ± 0.31 | 0.46 | Zn 26%, Au 26%, O 23% |
| 47.85 | A | 49.00 | 46.91 | 3.75 ± 0.33 | 1.82 | O 36%, Au 24%, Cs 15% |
| 49.34 | A | 50.37 | 48.46 | 3.44 ± 0.23 | 1.62 | Au 35%, Cs 28%, O 19% |
| 52.43 | A | 52.96 | 52.05 | 1.65 ± 0.26 | 0.73 | Au 43%, Zn 22%, O 21% |
| 56.38 | A | 57.39 | 55.59 | 3.23 ± 0.35 | 1.33 | O 34%, Cs 32% |
| 56.92 | A | 57.88 | 56.14 | 3.12 ± 0.27 | 1.27 | O 29%, Cs 25%, Zn 22% |
| 58.06 | A | 58.41 | 57.87 | 0.97 ± 0.28 | 0.39 | O 29%, Au 27%, Cs 18% |
| 59.48 | A | 60.29 | 58.93 | 2.44 ± 0.42 | 0.95 | O 33%, Cs 24%, Au 18% |
| 60.20 | A | 60.79 | 59.80 | 1.76 ± 0.30 | 0.68 | Au 44%, O 25%, Zn 21% |
| 62.72 | A | 63.76 | 61.85 | 3.42 ± 0.27 | 1.27 | O 40%, Zn 20% |
| 67.93 | A | 69.19 | 66.85 | 4.20 ± 0.28 | 1.43 | O 33%, Au 30%, Zn 16% |
| 69.12 | A | 69.61 | 68.82 | 1.40 ± 0.31 | 0.47 | Zn 36%, O 32%, Au 21% |
| 73.03 | A | 73.90 | 72.54 | 2.44 ± 0.65 | 0.78 | O 50%, Zn 17% |
| 75.52 | A | 77.13 | 74.15 | 5.35 ± 0.33 | 1.65 | O 30%, Cs 25%, Zn 18% |
| 76.25 | A | 77.04 | 75.62 | 2.56 ± 0.24 | 0.78 | Zn 35%, O 30%, Au 18% |
| 78.85 | A | 79.91 | 77.93 | 3.55 ± 0.18 | 1.05 | Zn 30%, O 28%, Au 22% |
| 79.54 | A | 81.41 | 77.90 | 6.30 ± 0.32 | 1.84 | O 46%, Zn 19%, Au 17% |
| 83.30 | A | 84.23 | 82.51 | 3.08 ± 0.21 | 0.86 | Au 37%, Zn 28%, O 26% |
| 84.39 | A | 86.15 | 82.81 | 5.98 ± 0.23 | 1.65 | O 39%, Au 21%, Zn 17% |
| 87.47 | A | 89.23 | 86.03 | 5.74 ± 0.49 | 1.52 | O 61% |
| 90.21 | A | 91.70 | 89.00 | 4.86 ± 0.42 | 1.25 | O 58% |
| 91.79 | A | 93.24 | 90.52 | 4.88 ± 0.25 | 1.23 | O 55%, Zn 20% |
| 94.52 | A | 96.21 | 93.03 | 5.71 ± 0.25 | 1.40 | O 63% |
| 96.17 | A | 97.79 | 94.78 | 5.40 ± 0.32 | 1.30 | O 60%, Zn 22% |
| 99.62 | A | 100.92 | 98.51 | 4.32 ± 0.28 | 1.01 | O 54% |
| 101.56 | A | 103.44 | 99.99 | 6.19 ± 0.47 | 1.42 | O 54%, Zn 29% |
| 103.13 | A | 104.51 | 101.96 | 4.57 ± 0.30 | 1.03 | O 45%, Zn 25%, Au 19% |
| 104.72 | A | 107.28 | 102.45 | 8.66 ± 0.40 | 1.92 | O 59%, Zn 22% |
| 106.64 | A | 109.36 | 104.15 | 9.35 ± 0.29 | 2.04 | O 51%, Zn 18% |
| 110.38 | A | 113.82 | 107.22 | 11.84 ± 0.32 | 2.49 | O 58%, Zn 27% |
| 113.19 | A | 115.38 | 111.23 | 7.44 ± 0.29 | 1.53 | O 59% |
| 113.77 | A | 116.02 | 111.77 | 7.63 ± 0.35 | 1.56 | O 69% |
| 115.78 | A | 117.11 | 114.69 | 4.35 ± 0.38 | 0.87 | O 52%, Zn 31% |
| 116.92 | A | 118.93 | 115.16 | 6.77 ± 0.35 | 1.35 | O 56%, Zn 22% |
| 117.67 | A | 119.63 | 115.95 | 6.62 ± 0.33 | 1.31 | O 46%, Zn 32% |
| 120.38 | A | 123.27 | 117.96 | 9.51 ± 0.72 | 1.83 | O 82%; turns NO₃ groups |
| 121.49 | A | 124.65 | 118.51 | 11.01 ± 0.13 | 2.10 | O 67%, Zn 16% |
| 123.62 | A | 125.16 | 122.40 | 4.96 ± 0.52 | 0.93 | O 61%, Zn 24% |
| 123.83 | A | 125.90 | 122.19 | 6.65 ± 0.68 | 1.25 | O 69%, Zn 22% |
| 128.68 | A | 130.68 | 126.93 | 6.72 ± 0.37 | 1.21 | O 49%, Zn 32% |
| 131.16 | A | 133.30 | 129.39 | 7.01 ± 0.54 | 1.24 | O 79% |
| 133.68 | A | 135.12 | 132.44 | 4.81 ± 0.29 | 0.84 | O 50%, Zn 38% |
| 134.90 | A | 136.51 | 133.45 | 5.50 ± 0.20 | 0.95 | O 54%, Zn 31% |
| 136.48 | A | 138.62 | 134.54 | 7.32 ± 0.26 | 1.25 | O 58%, Zn 26% |
| 138.59 | A | 139.91 | 137.53 | 4.27 ± 0.38 | 0.71 | O 50%, Zn 38% |
| 139.90 | A | 142.94 | 137.28 | 10.15 ± 0.59 | 1.69 | O 83%; turns NO₃ groups |
| 142.90 | A | 144.75 | 141.34 | 6.11 ± 0.43 | 0.99 | O 66%, Zn 21% |
| 146.47 | A | 148.54 | 144.60 | 7.06 ± 0.27 | 1.12 | O 67%, Zn 15% |
| 148.91 | A | 151.72 | 146.32 | 9.68 ± 0.25 | 1.51 | O 58%, Zn 18% |
| 150.58 | A | 153.13 | 148.32 | 8.63 ± 0.41 | 1.33 | O 75% |
| 152.34 | A | 154.69 | 150.25 | 7.96 ± 0.37 | 1.21 | O 65%, Zn 19% |
| 155.15 | A | 156.86 | 153.63 | 5.78 ± 0.26 | 0.87 | O 47%, Zn 44% |
| 159.14 | A | 161.77 | 156.68 | 9.14 ± 0.17 | 1.33 | O 52%, K 30% |
| 159.55 | A | 162.04 | 157.26 | 8.57 ± 0.25 | 1.25 | O 64%, K 17% |
| 164.13 | A | 166.01 | 162.45 | 6.37 ± 0.28 | 0.90 | O 61%, Zn 22% |
| 173.94 | A | 176.15 | 172.35 | 6.82 ± 1.01 | 0.91 | O 77%, Zn 17%; turns NO₃ groups |
| 176.24 | A | 178.21 | 174.53 | 6.60 ± 0.38 | 0.87 | O 66%, Zn 26% |
| 180.40 | A | 183.00 | 178.03 | 8.92 ± 0.30 | 1.15 | O 81%; turns NO₃ groups |
| 182.28 | A | 184.84 | 180.00 | 8.69 ± 0.36 | 1.11 | O 81% |
| 189.54 | A | 190.85 | 188.39 | 4.40 ± 0.23 | 0.54 | O 58%, Zn 34% |
| 192.55 | A | 194.46 | 190.80 | 6.58 ± 0.21 | 0.79 | O 76%, Zn 18% |
| 199.73 | A | 202.38 | 197.34 | 9.03 ± 0.31 | 1.05 | O 73%, Zn 17% |
| 201.45 | A | 204.65 | 198.47 | 11.09 ± 0.22 | 1.28 | O 87% |
| 209.63 | A | 211.56 | 207.86 | 6.64 ± 0.17 | 0.74 | O 78%; shifts OH groups |
| 211.61 | A | 213.74 | 209.60 | 7.42 ± 0.10 | 0.81 | O 78% |
| 220.42 | A | 222.19 | 218.75 | 6.16 ± 0.08 | 0.65 | O 61%, Zn 26% |
| 230.87 | A | 232.10 | 229.70 | 4.31 ± 0.03 | 0.43 | O 52%, Zn 39% |
| 247.46 | A | 249.54 | 245.45 | 7.33 ± 0.02 | 0.69 | O 86% |
| 273.34 | A | 276.93 | 269.91 | 12.58 ± 0.08 | 1.07 | O 85%; shifts OH groups |
| 277.65 | A | 279.63 | 275.75 | 6.95 ± 0.04 | 0.58 | O 71%, Zn 20%; stretches Zn–O |
| 290.34 | A | 292.77 | 287.89 | 8.75 ± 0.17 | 0.70 | O 86%; shifts OH groups, stretching Zn–O |
| 297.62 | A | 299.86 | 295.39 | 8.03 ± 0.10 | 0.63 | O 88%; shifts OH groups |
| 301.74 | A | 304.50 | 298.98 | 9.90 ± 0.16 | 0.76 | O 87%; shifts OH groups, stretching Zn–O |
| 311.38 | A | 314.13 | 308.59 | 9.93 ± 0.23 | 0.74 | O 76%, Zn 16% |
| 322.41 | A | 324.44 | 320.37 | 7.31 ± 0.16 | 0.53 | O 83%; shifts OH groups |
| 335.03 | A | 337.42 | 332.58 | 8.69 ± 0.24 | 0.60 | O 82%; shifts OH groups, stretching Zn–O |
| 364.25 | A | 365.22 | 363.28 | 3.49 ± 0.05 | 0.22 | O 82%; shifts OH groups, stretching Zn–O |
| 374.11 | A | 375.85 | 372.35 | 6.28 ± 0.13 | 0.39 | O 87%; shifts OH groups, stretching Zn–O |
| 383.11 | A | 385.43 | 380.82 | 8.27 ± 0.08 | 0.50 | O 83%; shifts OH groups, stretching Zn–O |
| 397.71 | A | 400.75 | 394.73 | 10.79 ± 0.06 | 0.63 | O 81%; shifts OH groups, stretching Zn–O |
| 400.71 | A | 403.07 | 398.39 | 8.40 ± 0.05 | 0.49 | O 79%; shifts OH groups, stretching Zn–O |
| 406.76 | A | 409.14 | 404.38 | 8.55 ± 0.12 | 0.49 | O 77%, Zn 17%; shifts OH groups, stretching Zn–O |
| 421.32 | A | 424.28 | 418.36 | 10.62 ± 0.17 | 0.59 | O 83%; shifts OH groups, stretching Zn–O |
| 424.36 | A | 425.78 | 422.97 | 5.03 ± 0.02 | 0.28 | O 88%; shifts OH groups, stretching Zn–O |
| 433.03 | A | 435.76 | 430.32 | 9.76 ± 0.13 | 0.52 | O 77%, Zn 20%; shifts OH groups, stretching Zn–O |
| 437.86 | A | 440.59 | 435.17 | 9.71 ± 0.09 | 0.52 | O 83%; shifts OH groups, stretching Zn–O |
| 441.38 | A | 444.07 | 438.75 | 9.54 ± 0.06 | 0.50 | O 75%, Zn 20%; shifts OH groups, stretching Zn–O |
| 458.07 | A | 460.78 | 455.41 | 9.63 ± 0.07 | 0.49 | O 82%; shifts H₂O groups, stretching Zn–O |
| 462.39 | A | 464.67 | 460.09 | 8.21 ± 0.18 | 0.41 | O 86%; shifts OH groups, stretching Zn–O |
| 475.57 | A | 478.19 | 473.00 | 9.31 ± 0.06 | 0.45 | O 90%; shifts OH groups, stretching Au–O |
| 494.35 | A | 496.08 | 492.63 | 6.18 ± 0.07 | 0.29 | O 83%; shifts OH groups, stretching Zn–O |
| 508.65 | A | 511.52 | 505.80 | 10.28 ± 0.12 | 0.47 | O 82%; shifts OH groups, stretching Zn–O and Au–O |
| 513.27 | A | 516.25 | 510.37 | 10.54 ± 0.01 | 0.48 | O 74%, H 17%; shifts OH groups, stretching Zn–O and Au–O |
| 521.40 | A | 521.92 | 520.78 | 2.03 ± 0.23 | 0.09 | O 87%; shifts OH groups, stretching Zn–O and Au–O |
| 526.99 | A | 528.70 | 525.31 | 6.08 ± 0.06 | 0.27 | O 79%; shifts OH groups, stretching Zn–O and Au–O |
| 535.27 | A | 538.65 | 532.02 | 11.90 ± 0.05 | 0.52 | O 69%, H 24%; shifts OH groups, stretching Zn–O and Au–O |
| 541.70 | A | 546.08 | 537.49 | 15.41 ± 0.08 | 0.66 | O 60%, H 33%; shifts OH groups, stretching Au–O |
| 558.47 | A | 560.77 | 556.15 | 8.29 ± 0.19 | 0.34 | O 75%; shifts OH groups, stretching Zn–O |
| 572.15 | A | 573.24 | 570.79 | 4.39 ± 0.55 | 0.18 | O 78%; shifts OH groups, stretching Zn–O |
| 590.79 | A | 592.91 | 588.63 | 7.69 ± 0.20 | 0.30 | O 87%; shifts OH groups, stretching Au–O |
| 641.86 | A | 644.67 | 638.98 | 10.21 ± 0.27 | 0.37 | O 93%; stretches Au–O |
| 644.38 | A | 647.29 | 642.37 | 8.83 ± 1.48 | 0.32 | H 89%; turns OH groups |
| 671.06 | A | 674.23 | 668.76 | 9.82 ± 1.43 | 0.34 | H 90%; turns OH groups |
| 706.07 | A | 706.62 | 705.58 | 1.87 ± 0.07 | 0.06 | O 86%; bends NO₃ groups |
| 707.75 | A | 708.54 | 707.06 | 2.66 ± 0.15 | 0.09 | O 77%, H 17%; bends NO₃ groups |
| 712.24 | A | 712.62 | 711.89 | 1.29 ± 0.05 | 0.04 | O 88%; bends NO₃ groups |
| 713.50 | A | 714.24 | 712.96 | 2.31 ± 0.35 | 0.08 | O 71%, H 24%; bends NO₃ groups |
| 714.54 | A | 715.34 | 713.92 | 2.56 ± 0.29 | 0.08 | O 72%, H 23%; bends NO₃ groups |
| 718.14 | A | 717.93 | 718.26 | -0.60 ± 0.15 | -0.02 | O 94%; bends NO₃ groups |
| 722.03 | A | 721.55 | 722.41 | -1.54 ± 0.18 | -0.05 | O 94%; bends NO₃ groups |
| 725.14 | A | 725.72 | 724.50 | 2.20 ± 0.15 | 0.07 | O 94%; bends NO₃ groups |
| 734.54 | A | 734.72 | 734.57 | 0.28 ± 0.39 | 0.01 | O 69%, H 26%; bends NO₃ groups |
| 739.84 | A | 740.82 | 738.98 | 3.31 ± 0.18 | 0.10 | O 71%, H 24%; bends NO₃ groups |
| 746.87 | A | 748.01 | 746.02 | 3.57 ± 0.46 | 0.11 | O 60%, H 36%; bends NO₃ groups |
| 749.27 | A | 750.56 | 748.37 | 3.92 ± 0.65 | 0.12 | H 52%, O 45% |
| 753.78 | A | 755.51 | 752.12 | 6.08 ± 0.03 | 0.19 | H 61%, O 37%; turns OH groups |
| 758.41 | A | 759.72 | 756.97 | 4.93 ± 0.31 | 0.15 | O 74%, H 21%; bends NO₃ groups |
| 765.82 | A | 767.08 | 764.47 | 4.68 ± 0.24 | 0.14 | O 93%; bends NO₃ groups |
| 798.37 | A | 797.36 | 799.58 | -3.99 ± 0.41 | -0.12 | N 57%, H 24%, O 19%; bends NO₃ groups |
| 798.71 | A | 797.77 | 799.81 | -3.66 ± 0.36 | -0.11 | N 64%, O 21%; bends NO₃ groups |
| 803.59 | A | 802.93 | 804.60 | -3.00 ± 0.70 | -0.09 | H 51%, N 34% |
| 807.92 | A | 807.41 | 808.49 | -1.94 ± 0.14 | -0.06 | N 68%, O 21%; bends NO₃ groups |
| 811.66 | A | 811.50 | 812.42 | -1.65 ± 1.10 | -0.05 | H 80%; turns OH groups |
| 814.48 | A | 814.26 | 814.74 | -0.87 ± 0.10 | -0.02 | N 65%, O 20%; bends NO₃ groups |
| 818.31 | A | 818.29 | 818.43 | -0.25 ± 0.17 | -0.01 | N 72%, O 22%; bends NO₃ groups |
| 822.62 | A | 822.44 | 822.99 | -0.99 ± 0.35 | -0.03 | N 67%, O 21%; bends NO₃ groups |
| 846.91 | A | 850.38 | 843.58 | 12.21 ± 0.05 | 0.33 | H 82%; turns OH groups |
| 859.55 | A | 859.68 | 859.95 | -0.49 ± 0.95 | -0.01 | H 85%; turns OH groups |
| 865.27 | A | 867.85 | 863.04 | 8.62 ± 0.49 | 0.23 | H 87%; turns H₂O groups |
| 899.33 | A | 901.46 | 897.95 | 6.30 ± 1.28 | 0.16 | H 88%; turns OH groups |
| 923.21 | A | 923.14 | 923.71 | -1.02 ± 0.78 | -0.03 | H 94% |
| 939.34 | A | 940.30 | 938.79 | 2.71 ± 0.71 | 0.07 | H 91%; turns OH groups |
| 948.16 | A | 941.97 | 954.54 | -22.56 ± 0.71 | -0.55 | H 89%; turns OH groups |
| 966.62 | A | 965.69 | 967.81 | -3.81 ± 0.53 | -0.09 | H 92%; turns OH groups |
| 987.71 | A | 986.44 | 989.20 | -4.96 ± 0.50 | -0.12 | H 91%; turns OH groups |
| 1020.44 | A | 1020.38 | 1020.73 | -0.62 ± 0.45 | -0.01 | H 91%; turns OH groups |
| 1035.75 | A | 1037.17 | 1034.56 | 4.69 ± 0.33 | 0.11 | H 95%; turns H₂O groups |
| 1040.07 | A | 1041.00 | 1039.39 | 2.88 ± 0.40 | 0.06 | H 93%; turns OH groups |
| 1053.60 | A | 1053.04 | 1053.61 | -1.01 ± 0.98 | -0.02 | O 93%; stretches N–O |
| 1055.63 | A | 1056.06 | 1054.93 | 2.03 ± 0.51 | 0.04 | O 92%; stretches N–O |
| 1061.29 | A | 1061.29 | 1061.16 | 0.24 ± 0.25 | 0.01 | O 82%, H 16%; stretches N–O symmetrically |
| 1068.80 | A | 1068.73 | 1069.37 | -1.14 ± 0.93 | -0.02 | H 71%, O 28%; turns OH groups |
| 1070.43 | A | 1070.13 | 1071.10 | -1.73 ± 0.71 | -0.04 | H 64%, O 35%; turns OH groups |
| 1074.15 | A | 1074.69 | 1073.60 | 1.94 ± 0.06 | 0.04 | O 91%; stretches N–O symmetrically |
| 1076.09 | A | 1076.77 | 1075.47 | 2.32 ± 0.09 | 0.05 | O 80%, H 19%; stretches N–O symmetrically |
| 1076.88 | A | 1077.32 | 1076.40 | 1.64 ± 0.11 | 0.04 | O 89%; stretches N–O symmetrically |
| 1136.07 | A | 1136.10 | 1136.13 | -0.05 ± 0.16 | 0.00 | H 92%; turns OH groups |
| 1317.39 | A | 1317.38 | 1316.99 | 0.69 ± 0.77 | 0.01 | N 67%, O 33%; stretches N–O out of phase |
| 1319.44 | A | 1319.24 | 1319.05 | 0.34 ± 1.08 | 0.01 | N 68%, O 31%; stretches N–O out of phase |
| 1344.21 | A | 1344.62 | 1343.59 | 1.84 ± 0.41 | 0.03 | N 68%, O 31%; stretches N–O out of phase |
| 1352.05 | A | 1352.42 | 1351.48 | 1.68 ± 0.39 | 0.03 | N 69%, O 29%; stretches N–O out of phase |
| 1355.65 | A | 1356.61 | 1354.54 | 3.72 ± 0.33 | 0.06 | N 70%, O 28%; stretches N–O out of phase |
| 1357.46 | A | 1359.08 | 1355.76 | 5.95 ± 0.24 | 0.10 | N 70%, O 29%; stretches N–O out of phase |
| 1411.77 | A | 1413.14 | 1410.25 | 5.19 ± 0.33 | 0.09 | N 70%, O 28%; stretches N–O out of phase |
| 1430.37 | A | 1431.02 | 1429.62 | 2.50 ± 0.20 | 0.04 | N 70%, O 29%; stretches N–O out of phase |
| 1443.08 | A | 1444.41 | 1441.41 | 5.37 ± 0.69 | 0.09 | N 70%, O 29%; stretches N–O out of phase |
| 1458.73 | A | 1460.21 | 1456.96 | 5.82 ± 0.61 | 0.09 | N 70%, O 29%; stretches N–O out of phase |
| 1491.77 | A | 1493.08 | 1489.81 | 5.87 ± 1.24 | 0.09 | N 68%, O 31%; stretches N–O out of phase |
| 1496.05 | A | 1496.51 | 1495.03 | 2.66 ± 1.06 | 0.04 | N 70%, O 30%; stretches N–O out of phase |
| 1638.15 | A | 1637.62 | 1638.72 | -1.99 ± 0.09 | -0.03 | H 92%; bends H₂O groups |
| 3016.19 | A | 3012.49 | 3019.30 | -12.23 ± 0.86 | -0.09 | H 92%; stretches O–H |
| 3063.41 | A | 3057.70 | 3068.93 | -20.15 ± 0.04 | -0.15 | H 95%; stretches O–H |
| 3268.82 | A | 3260.34 | 3276.45 | -28.91 ± 1.09 | -0.21 | H 94%; stretches O–H |
| 3341.98 | A | 3343.14 | 3340.41 | 4.90 ± 0.81 | 0.03 | H 94%; stretches O–H |
| 3453.41 | A | 3453.50 | 3452.47 | 1.84 ± 1.57 | 0.01 | H 94%; stretches O–H |
| 3507.71 | A | 3503.86 | 3510.05 | -11.10 ± 2.54 | -0.07 | H 94%; stretches O–H |
| 3540.57 | A | 3543.26 | 3537.72 | 9.94 ± 0.44 | 0.07 | H 94%; stretches O–H |
| 3557.94 | A | 3554.21 | 3560.85 | -11.92 ± 1.31 | -0.08 | H 94%; stretches O–H |
| 3577.74 | A | 3583.88 | 3571.30 | 22.57 ± 0.89 | 0.15 | H 94%; stretches O–H |
| 3643.69 | A | 3638.87 | 3648.27 | -16.86 ± 0.17 | -0.11 | H 94%; stretches O–H |
| 3672.26 | A | 3666.71 | 3677.22 | -18.86 ± 0.78 | -0.12 | H 94%; stretches O–H |
| 3735.48 | A | 3735.59 | 3734.67 | 1.66 ± 1.30 | 0.01 | H 94%; stretches O–H |

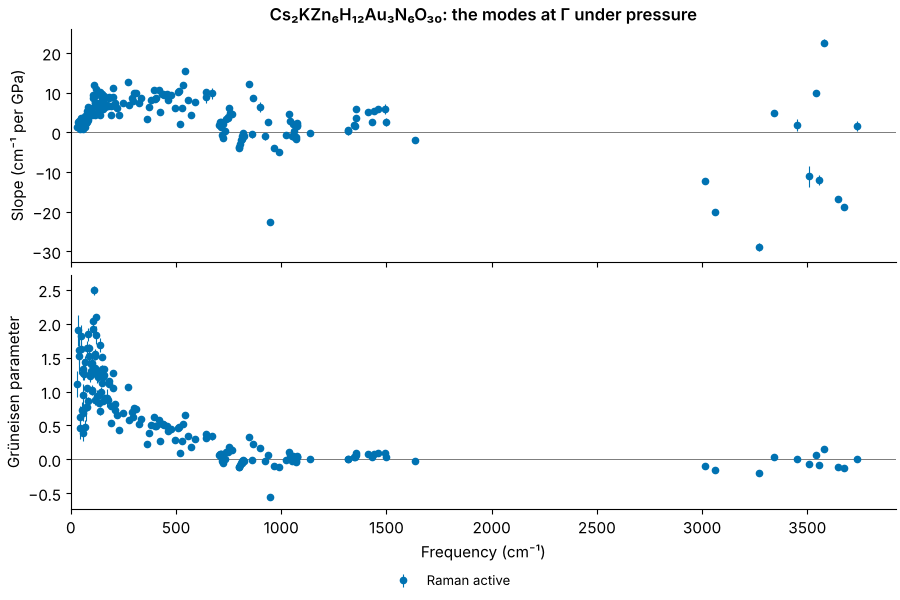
The slope with pressure (top) and the Grüneisen parameter (bottom) of each mode at Γ of ordering F1-1 (P1). An error bar is half the difference between the slopes from squeezing and from stretching.

The error bars are numerical, and rounded up. They leave out the functional's own error, which is usually the larger, and all effects of temperature.

```
Our DFT code, r²SCAN+rVV10, the forces in the squeezed cell: 60 atoms (P1 at rest), 3×3×2 k-points, 500 eV, 4 s (median of 361 runs) on one NVIDIA H100 GPU
Our DFT code, r²SCAN+rVV10, the forces in the stretched cell: 60 atoms (P1 at rest), 3×3×2 k-points, 500 eV, 4 s (median of 361 runs) on one NVIDIA H100 GPU
```

## Local structure and the atoms' vibrations of polymorph F1

The phonons here are calculated in the learned interatomic potential that was used for the structure search.

Total scattering and X-ray absorption fine structure see distances between atoms, blurred by vibration. Neighbours tend to move together, so the blur is less than their separate motions would give. For two atoms joined by the unit vector d, the mean square relative displacement is σ² = d·U₁·d + d·U₂·d − 2⟨(d·u₁)(d·u₂)⟩, where U is an atom's own mean square displacement and the last term is summed over all the phonons with their phases.

Polymorph F1 is an ensemble of orderings. This covers ordering F1-1 (P1, 60 atoms) and ordering F1-2 (P1, 60 atoms), which stand for 94% and 6% of its weight at 300 K, each for itself and for any uncalculated orderings that are assigned to it.

### Ordering F1-1

The phonons are the learned potential's, from a supercell of 3360 atoms and a mesh of 8×8×6 wave vectors. Distances are those of its static structure, with no thermal expansion.

#### Near contacts

Each row is a set of contacts that symmetry makes equal, in the first shell of its two elements. Two elements are listed if their shortest distance is within 1.25 times the larger of their nearest-neighbour distances. A shell ends at the widest gap in their distances that begins within 1.35 times the shortest. σ² is in Å². The last column is the share of the two atoms' separate motion at 300 K that their moving together removes.

| Pair | Length (Å) | In the primitive cell | σ² at 20 K | σ² at 100 K | σ² at 200 K | σ² at 300 K | σ² at 450 K | σ² at 600 K | Correlation |
| --- | --- | --- | --- | --- | --- | --- | --- | --- | --- |
| H–O | 0.964 | 1 | 0.0047 | 0.0047 | 0.0047 | 0.0047 | 0.0047 | 0.0047 | 92% |
| H–O | 0.966 | 1 | 0.0048 | 0.0048 | 0.0048 | 0.0048 | 0.0048 | 0.0048 | 90% |
| H–O | 0.967 | 1 | 0.0048 | 0.0048 | 0.0048 | 0.0048 | 0.0048 | 0.0048 | 87% |
| H–O | 0.970 | 1 | 0.0049 | 0.0049 | 0.0049 | 0.0049 | 0.0049 | 0.0049 | 90% |
| H–O | 0.970 | 1 | 0.0049 | 0.0049 | 0.0049 | 0.0049 | 0.0049 | 0.0049 | 89% |
| H–O | 0.973 | 1 | 0.0050 | 0.0050 | 0.0050 | 0.0050 | 0.0050 | 0.0050 | 90% |
| H–O | 0.973 | 1 | 0.0050 | 0.0050 | 0.0050 | 0.0050 | 0.0050 | 0.0050 | 88% |
| H–O | 0.973 | 1 | 0.0050 | 0.0050 | 0.0050 | 0.0050 | 0.0050 | 0.0050 | 90% |
| H–O | 0.981 | 1 | 0.0052 | 0.0052 | 0.0052 | 0.0052 | 0.0052 | 0.0052 | 92% |
| H–O | 0.981 | 1 | 0.0052 | 0.0052 | 0.0052 | 0.0052 | 0.0052 | 0.0052 | 88% |
| H–O | 0.990 | 1 | 0.0055 | 0.0055 | 0.0055 | 0.0055 | 0.0056 | 0.0056 | 90% |
| H–O | 0.993 | 1 | 0.0056 | 0.0056 | 0.0056 | 0.0057 | 0.0057 | 0.0057 | 88% |
| K–H | 2.943 | 1 | 0.0326 | 0.0364 | 0.0453 | 0.0565 | 0.0759 | 0.0966 | 55% |
| Zn–H | 2.366 | 1 | 0.0168 | 0.0173 | 0.0183 | 0.0200 | 0.0236 | 0.0279 | 67% |
| Zn–H | 2.388 | 1 | 0.0139 | 0.0140 | 0.0144 | 0.0152 | 0.0171 | 0.0196 | 77% |
| Zn–H | 2.395 | 1 | 0.0134 | 0.0136 | 0.0141 | 0.0150 | 0.0169 | 0.0194 | 72% |
| Zn–H | 2.430 | 1 | 0.0155 | 0.0157 | 0.0163 | 0.0175 | 0.0203 | 0.0238 | 74% |
| Zn–H | 2.445 | 1 | 0.0128 | 0.0129 | 0.0134 | 0.0141 | 0.0159 | 0.0182 | 70% |
| Zn–H | 2.477 | 1 | 0.0143 | 0.0145 | 0.0151 | 0.0162 | 0.0186 | 0.0217 | 72% |
| Zn–H | 2.483 | 1 | 0.0131 | 0.0132 | 0.0137 | 0.0146 | 0.0167 | 0.0192 | 68% |
| Zn–H | 2.490 | 1 | 0.0155 | 0.0157 | 0.0165 | 0.0179 | 0.0207 | 0.0242 | 66% |
| Zn–H | 2.492 | 1 | 0.0139 | 0.0139 | 0.0144 | 0.0154 | 0.0176 | 0.0204 | 72% |
| Zn–H | 2.500 | 1 | 0.0162 | 0.0165 | 0.0176 | 0.0193 | 0.0227 | 0.0267 | 62% |
| Zn–H | 2.500 | 1 | 0.0131 | 0.0134 | 0.0143 | 0.0155 | 0.0180 | 0.0209 | 68% |
| Zn–H | 2.537 | 1 | 0.0138 | 0.0140 | 0.0148 | 0.0161 | 0.0187 | 0.0218 | 62% |
| Zn–H | 2.537 | 1 | 0.0143 | 0.0146 | 0.0156 | 0.0171 | 0.0200 | 0.0235 | 67% |
| Zn–H | 2.543 | 1 | 0.0142 | 0.0144 | 0.0152 | 0.0166 | 0.0192 | 0.0225 | 70% |
| Zn–H | 2.553 | 1 | 0.0127 | 0.0132 | 0.0143 | 0.0158 | 0.0187 | 0.0219 | 75% |
| Zn–H | 2.569 | 1 | 0.0142 | 0.0147 | 0.0159 | 0.0175 | 0.0206 | 0.0243 | 60% |
| Zn–H | 2.610 | 1 | 0.0126 | 0.0135 | 0.0152 | 0.0173 | 0.0210 | 0.0251 | 69% |
| Zn–H | 2.626 | 1 | 0.0247 | 0.0258 | 0.0287 | 0.0329 | 0.0408 | 0.0500 | 44% |
| Zn–H | 2.645 | 1 | 0.0146 | 0.0150 | 0.0162 | 0.0180 | 0.0216 | 0.0257 | 66% |
| Zn–H | 2.668 | 1 | 0.0152 | 0.0157 | 0.0171 | 0.0193 | 0.0235 | 0.0283 | 59% |
| Zn–H | 2.750 | 1 | 0.0152 | 0.0162 | 0.0186 | 0.0218 | 0.0275 | 0.0337 | 61% |
| Zn–H | 3.049 | 1 | 0.0145 | 0.0165 | 0.0208 | 0.0259 | 0.0342 | 0.0429 | 48% |
| Cs–H | 3.399 | 1 | 0.0204 | 0.0277 | 0.0385 | 0.0500 | 0.0683 | 0.0873 | 26% |
| Cs–H | 3.427 | 1 | 0.0282 | 0.0326 | 0.0409 | 0.0508 | 0.0677 | 0.0858 | 36% |
| Cs–H | 3.496 | 1 | 0.0208 | 0.0272 | 0.0374 | 0.0483 | 0.0655 | 0.0835 | 33% |
| Cs–H | 3.532 | 1 | 0.0235 | 0.0379 | 0.0584 | 0.0794 | 0.1118 | 0.1450 | 12% |
| Cs–H | 3.586 | 1 | 0.0221 | 0.0317 | 0.0458 | 0.0605 | 0.0836 | 0.1074 | 21% |
| Cs–H | 3.685 | 1 | 0.0200 | 0.0296 | 0.0435 | 0.0582 | 0.0812 | 0.1050 | 21% |
| Cs–H | 3.863 | 1 | 0.0181 | 0.0218 | 0.0288 | 0.0366 | 0.0493 | 0.0625 | 38% |
| Cs–H | 4.071 | 1 | 0.0189 | 0.0269 | 0.0402 | 0.0544 | 0.0766 | 0.0993 | 32% |
| Cs–H | 4.301 | 1 | 0.0107 | 0.0173 | 0.0273 | 0.0378 | 0.0539 | 0.0701 | 31% |
| Cs–H | 4.465 | 1 | 0.0135 | 0.0246 | 0.0408 | 0.0576 | 0.0831 | 0.1088 | 16% |
| Cs–H | 4.563 | 1 | 0.0200 | 0.0278 | 0.0398 | 0.0524 | 0.0722 | 0.0928 | 20% |
| H–Au | 2.422 | 1 | 0.0131 | 0.0132 | 0.0135 | 0.0141 | 0.0154 | 0.0173 | 75% |
| H–Au | 2.497 | 1 | 0.0132 | 0.0133 | 0.0137 | 0.0144 | 0.0160 | 0.0181 | 77% |
| H–Au | 2.501 | 1 | 0.0123 | 0.0124 | 0.0128 | 0.0134 | 0.0148 | 0.0166 | 79% |
| H–Au | 2.518 | 1 | 0.0122 | 0.0125 | 0.0130 | 0.0137 | 0.0153 | 0.0174 | 64% |
| H–Au | 2.582 | 1 | 0.0129 | 0.0130 | 0.0133 | 0.0140 | 0.0156 | 0.0178 | 76% |
| H–Au | 2.708 | 1 | 0.0279 | 0.0298 | 0.0356 | 0.0437 | 0.0580 | 0.0734 | 40% |
| N–O | 1.223 | 1 | 0.0016 | 0.0016 | 0.0016 | 0.0016 | 0.0016 | 0.0017 | 96% |
| N–O | 1.231 | 1 | 0.0016 | 0.0016 | 0.0016 | 0.0016 | 0.0017 | 0.0018 | 97% |
| N–O | 1.236 | 1 | 0.0016 | 0.0016 | 0.0016 | 0.0016 | 0.0017 | 0.0018 | 97% |
| N–O | 1.236 | 1 | 0.0016 | 0.0016 | 0.0016 | 0.0017 | 0.0017 | 0.0018 | 98% |
| N–O | 1.240 | 1 | 0.0016 | 0.0016 | 0.0017 | 0.0017 | 0.0017 | 0.0018 | 98% |
| N–O | 1.241 | 1 | 0.0017 | 0.0017 | 0.0017 | 0.0017 | 0.0017 | 0.0019 | 96% |
| N–O | 1.243 | 1 | 0.0017 | 0.0017 | 0.0017 | 0.0017 | 0.0018 | 0.0019 | 98% |
| N–O | 1.246 | 1 | 0.0017 | 0.0017 | 0.0017 | 0.0017 | 0.0018 | 0.0019 | 97% |
| N–O | 1.248 | 1 | 0.0017 | 0.0017 | 0.0017 | 0.0018 | 0.0019 | 0.0020 | 96% |
| N–O | 1.249 | 1 | 0.0017 | 0.0017 | 0.0017 | 0.0017 | 0.0018 | 0.0019 | 97% |
| N–O | 1.249 | 1 | 0.0017 | 0.0017 | 0.0017 | 0.0017 | 0.0018 | 0.0019 | 97% |
| N–O | 1.250 | 1 | 0.0017 | 0.0017 | 0.0017 | 0.0017 | 0.0018 | 0.0019 | 96% |
| N–O | 1.262 | 1 | 0.0018 | 0.0018 | 0.0018 | 0.0018 | 0.0019 | 0.0020 | 97% |
| N–O | 1.263 | 1 | 0.0018 | 0.0018 | 0.0018 | 0.0018 | 0.0019 | 0.0021 | 97% |
| N–O | 1.265 | 1 | 0.0018 | 0.0018 | 0.0018 | 0.0018 | 0.0019 | 0.0020 | 97% |
| N–O | 1.275 | 1 | 0.0018 | 0.0018 | 0.0018 | 0.0019 | 0.0020 | 0.0021 | 96% |
| N–O | 1.286 | 1 | 0.0019 | 0.0019 | 0.0019 | 0.0020 | 0.0021 | 0.0023 | 96% |
| N–O | 1.288 | 1 | 0.0019 | 0.0019 | 0.0019 | 0.0019 | 0.0020 | 0.0022 | 96% |
| K–N | 3.215 | 1 | 0.0056 | 0.0076 | 0.0121 | 0.0172 | 0.0249 | 0.0328 | 81% |
| K–N | 3.224 | 1 | 0.0054 | 0.0069 | 0.0108 | 0.0151 | 0.0219 | 0.0288 | 71% |
| K–N | 3.636 | 1 | 0.0080 | 0.0142 | 0.0252 | 0.0367 | 0.0542 | 0.0718 | 51% |
| K–N | 3.675 | 1 | 0.0072 | 0.0126 | 0.0222 | 0.0322 | 0.0475 | 0.0630 | 62% |
| Cs–N | 3.401 | 1 | 0.0048 | 0.0080 | 0.0137 | 0.0198 | 0.0291 | 0.0385 | 75% |
| Cs–N | 3.448 | 1 | 0.0044 | 0.0067 | 0.0113 | 0.0162 | 0.0237 | 0.0312 | 72% |
| Cs–N | 3.518 | 1 | 0.0045 | 0.0073 | 0.0126 | 0.0181 | 0.0265 | 0.0351 | 67% |
| Cs–N | 3.529 | 1 | 0.0049 | 0.0088 | 0.0154 | 0.0223 | 0.0328 | 0.0434 | 60% |
| Cs–N | 3.540 | 1 | 0.0050 | 0.0088 | 0.0153 | 0.0222 | 0.0327 | 0.0432 | 57% |
| Cs–N | 3.667 | 1 | 0.0076 | 0.0205 | 0.0389 | 0.0575 | 0.0856 | 0.1138 | 28% |
| Cs–N | 3.680 | 1 | 0.0062 | 0.0136 | 0.0249 | 0.0366 | 0.0543 | 0.0721 | 38% |
| Cs–N | 3.701 | 1 | 0.0072 | 0.0177 | 0.0331 | 0.0488 | 0.0725 | 0.0963 | 26% |
| Cs–N | 3.776 | 1 | 0.0056 | 0.0122 | 0.0224 | 0.0328 | 0.0486 | 0.0645 | 48% |
| Cs–N | 4.105 | 1 | 0.0120 | 0.0385 | 0.0746 | 0.1111 | 0.1660 | 0.2210 | −3% |
| Cs–N | 4.364 | 1 | 0.0067 | 0.0156 | 0.0291 | 0.0428 | 0.0637 | 0.0846 | 43% |
| K–O | 2.787 | 1 | 0.0076 | 0.0101 | 0.0161 | 0.0229 | 0.0335 | 0.0442 | 68% |
| K–O | 2.794 | 1 | 0.0070 | 0.0096 | 0.0152 | 0.0215 | 0.0313 | 0.0414 | 58% |
| K–O | 2.804 | 1 | 0.0080 | 0.0120 | 0.0202 | 0.0292 | 0.0429 | 0.0567 | 75% |
| K–O | 2.808 | 1 | 0.0073 | 0.0100 | 0.0162 | 0.0230 | 0.0337 | 0.0445 | 57% |
| K–O | 2.811 | 1 | 0.0075 | 0.0101 | 0.0162 | 0.0230 | 0.0335 | 0.0443 | 67% |
| K–O | 2.823 | 1 | 0.0089 | 0.0137 | 0.0234 | 0.0338 | 0.0498 | 0.0660 | 74% |
| K–O | 2.891 | 1 | 0.0112 | 0.0184 | 0.0324 | 0.0473 | 0.0700 | 0.0929 | 52% |
| Zn–O | 1.909 | 1 | 0.0025 | 0.0025 | 0.0027 | 0.0032 | 0.0040 | 0.0049 | 90% |
| Zn–O | 1.910 | 1 | 0.0025 | 0.0025 | 0.0027 | 0.0032 | 0.0040 | 0.0050 | 94% |
| Zn–O | 1.912 | 1 | 0.0025 | 0.0026 | 0.0028 | 0.0032 | 0.0041 | 0.0051 | 93% |
| Zn–O | 1.927 | 1 | 0.0026 | 0.0027 | 0.0029 | 0.0034 | 0.0044 | 0.0054 | 89% |
| Zn–O | 1.929 | 1 | 0.0027 | 0.0027 | 0.0030 | 0.0035 | 0.0045 | 0.0056 | 92% |
| Zn–O | 1.931 | 1 | 0.0027 | 0.0027 | 0.0029 | 0.0034 | 0.0043 | 0.0054 | 92% |
| Zn–O | 1.943 | 1 | 0.0027 | 0.0028 | 0.0030 | 0.0035 | 0.0045 | 0.0057 | 91% |
| Zn–O | 1.962 | 1 | 0.0029 | 0.0030 | 0.0033 | 0.0040 | 0.0052 | 0.0066 | 89% |
| Zn–O | 1.976 | 1 | 0.0030 | 0.0031 | 0.0036 | 0.0043 | 0.0057 | 0.0072 | 87% |
| Zn–O | 1.978 | 1 | 0.0029 | 0.0031 | 0.0037 | 0.0046 | 0.0061 | 0.0078 | 89% |
| Zn–O | 1.981 | 1 | 0.0031 | 0.0031 | 0.0036 | 0.0044 | 0.0058 | 0.0073 | 89% |
| Zn–O | 1.981 | 1 | 0.0030 | 0.0031 | 0.0036 | 0.0044 | 0.0058 | 0.0074 | 92% |
| Zn–O | 1.982 | 1 | 0.0030 | 0.0032 | 0.0038 | 0.0047 | 0.0063 | 0.0080 | 85% |
| Zn–O | 1.985 | 1 | 0.0029 | 0.0030 | 0.0035 | 0.0042 | 0.0056 | 0.0071 | 88% |
| Zn–O | 1.995 | 1 | 0.0030 | 0.0032 | 0.0037 | 0.0045 | 0.0060 | 0.0077 | 89% |
| Zn–O | 2.012 | 1 | 0.0032 | 0.0035 | 0.0042 | 0.0053 | 0.0072 | 0.0092 | 86% |
| Zn–O | 2.015 | 1 | 0.0032 | 0.0033 | 0.0040 | 0.0051 | 0.0069 | 0.0088 | 90% |
| Zn–O | 2.036 | 1 | 0.0033 | 0.0035 | 0.0042 | 0.0053 | 0.0072 | 0.0092 | 85% |
| Zn–O | 2.044 | 1 | 0.0037 | 0.0041 | 0.0053 | 0.0068 | 0.0094 | 0.0121 | 79% |
| Zn–O | 2.044 | 1 | 0.0037 | 0.0039 | 0.0049 | 0.0062 | 0.0085 | 0.0110 | 84% |
| Zn–O | 2.049 | 1 | 0.0035 | 0.0037 | 0.0045 | 0.0056 | 0.0076 | 0.0098 | 84% |
| Zn–O | 2.055 | 1 | 0.0036 | 0.0038 | 0.0046 | 0.0059 | 0.0080 | 0.0103 | 84% |
| Zn–O | 2.101 | 1 | 0.0040 | 0.0045 | 0.0058 | 0.0076 | 0.0106 | 0.0137 | 79% |
| Zn–O | 2.126 | 1 | 0.0046 | 0.0053 | 0.0074 | 0.0099 | 0.0141 | 0.0184 | 77% |
| Zn–O | 2.241 | 1 | 0.0056 | 0.0078 | 0.0125 | 0.0178 | 0.0260 | 0.0342 | 63% |
| Zn–O | 2.289 | 1 | 0.0072 | 0.0114 | 0.0194 | 0.0280 | 0.0413 | 0.0546 | 46% |
| Cs–O | 3.020 | 1 | 0.0050 | 0.0069 | 0.0109 | 0.0154 | 0.0223 | 0.0294 | 67% |
| Cs–O | 3.025 | 1 | 0.0060 | 0.0084 | 0.0136 | 0.0194 | 0.0284 | 0.0375 | 67% |
| Cs–O | 3.029 | 1 | 0.0055 | 0.0084 | 0.0140 | 0.0201 | 0.0295 | 0.0389 | 73% |
| Cs–O | 3.063 | 1 | 0.0062 | 0.0089 | 0.0148 | 0.0212 | 0.0311 | 0.0411 | 67% |
| Cs–O | 3.082 | 1 | 0.0073 | 0.0107 | 0.0181 | 0.0261 | 0.0385 | 0.0509 | 67% |
| Cs–O | 3.118 | 1 | 0.0076 | 0.0119 | 0.0206 | 0.0299 | 0.0442 | 0.0586 | 69% |
| Cs–O | 3.140 | 1 | 0.0085 | 0.0139 | 0.0244 | 0.0355 | 0.0525 | 0.0696 | 62% |
| Cs–O | 3.158 | 1 | 0.0068 | 0.0103 | 0.0175 | 0.0252 | 0.0371 | 0.0491 | 57% |
| Cs–O | 3.163 | 1 | 0.0069 | 0.0153 | 0.0283 | 0.0416 | 0.0618 | 0.0821 | 43% |
| Cs–O | 3.165 | 1 | 0.0077 | 0.0127 | 0.0222 | 0.0322 | 0.0476 | 0.0632 | 64% |
| Cs–O | 3.227 | 1 | 0.0078 | 0.0132 | 0.0232 | 0.0338 | 0.0500 | 0.0663 | 49% |
| Cs–O | 3.240 | 1 | 0.0076 | 0.0114 | 0.0191 | 0.0276 | 0.0406 | 0.0538 | 52% |
| Cs–O | 3.274 | 1 | 0.0074 | 0.0122 | 0.0208 | 0.0302 | 0.0445 | 0.0589 | 43% |
| Cs–O | 3.300 | 1 | 0.0089 | 0.0161 | 0.0289 | 0.0424 | 0.0628 | 0.0834 | 40% |
| Cs–O | 3.321 | 1 | 0.0101 | 0.0205 | 0.0377 | 0.0556 | 0.0826 | 0.1098 | 34% |
| Cs–O | 3.351 | 1 | 0.0106 | 0.0208 | 0.0380 | 0.0559 | 0.0831 | 0.1105 | 28% |
| Cs–O | 3.352 | 1 | 0.0110 | 0.0223 | 0.0412 | 0.0608 | 0.0904 | 0.1202 | 27% |
| Cs–O | 3.356 | 1 | 0.0108 | 0.0218 | 0.0402 | 0.0593 | 0.0882 | 0.1173 | 29% |
| Cs–O | 3.503 | 1 | 0.0214 | 0.0695 | 0.1357 | 0.2024 | 0.3029 | 0.4036 | −17% |
| Cs–O | 3.568 | 1 | 0.0178 | 0.0511 | 0.0986 | 0.1469 | 0.2196 | 0.2924 | 3% |
| Cs–O | 3.693 | 1 | 0.0120 | 0.0346 | 0.0666 | 0.0990 | 0.1479 | 0.1969 | 0% |
| Cs–O | 3.708 | 1 | 0.0223 | 0.0683 | 0.1329 | 0.1983 | 0.2966 | 0.3951 | −10% |
| Cs–O | 3.738 | 1 | 0.0131 | 0.0337 | 0.0643 | 0.0954 | 0.1423 | 0.1894 | −5% |
| Cs–O | 3.770 | 1 | 0.0087 | 0.0216 | 0.0402 | 0.0594 | 0.0883 | 0.1175 | 18% |
| Au–O | 1.987 | 1 | 0.0019 | 0.0019 | 0.0020 | 0.0023 | 0.0028 | 0.0034 | 91% |
| Au–O | 2.002 | 1 | 0.0021 | 0.0021 | 0.0022 | 0.0025 | 0.0032 | 0.0039 | 95% |
| Au–O | 2.003 | 1 | 0.0020 | 0.0020 | 0.0021 | 0.0024 | 0.0030 | 0.0036 | 91% |
| Au–O | 2.007 | 1 | 0.0020 | 0.0021 | 0.0022 | 0.0025 | 0.0031 | 0.0038 | 94% |
| Au–O | 2.036 | 1 | 0.0022 | 0.0022 | 0.0024 | 0.0028 | 0.0035 | 0.0044 | 93% |
| Au–O | 2.050 | 1 | 0.0023 | 0.0023 | 0.0025 | 0.0029 | 0.0037 | 0.0046 | 94% |

Where a shell is narrow, a measurement sees its thermal σ² and the static variance of its lengths added together. By kind, and split at any gap of over 0.2 Å, these are:

| Pair | Contacts in the primitive cell | Mean length (Å) | Static variance (Å²) | Thermal σ² at 20 K (Å²) | At 300 K | Range of lengths (Å) | Range of σ² at 300 K |
| --- | --- | --- | --- | --- | --- | --- | --- |
| H–O | 12 | 0.975 | 0.0001 | 0.0050 | 0.0050 | 0.964 to 0.993 | 0.0047 to 0.0057 |
| K–H | 1 | 2.943 | 0.0000 | 0.0326 | 0.0565 | 2.943 to 2.943 | 0.0565 to 0.0565 |
| Zn–H from 2.37 Å | 21 | 2.524 | 0.0091 | 0.0147 | 0.0178 | 2.366 to 2.750 | 0.0141 to 0.0329 |
| Zn–H from 3.05 Å | 1 | 3.049 | 0.0000 | 0.0145 | 0.0259 | 3.049 to 3.049 | 0.0259 to 0.0259 |
| Cs–H from 3.40 Å | 7 | 3.570 | 0.0223 | 0.0219 | 0.0548 | 3.399 to 3.863 | 0.0366 to 0.0794 |
| Cs–H from 4.07 Å | 1 | 4.071 | 0.0000 | 0.0189 | 0.0544 | 4.071 to 4.071 | 0.0544 to 0.0544 |
| Cs–H from 4.30 Å | 3 | 4.443 | 0.0117 | 0.0147 | 0.0493 | 4.301 to 4.563 | 0.0378 to 0.0576 |
| H–Au | 6 | 2.538 | 0.0080 | 0.0153 | 0.0189 | 2.422 to 2.708 | 0.0134 to 0.0437 |
| N–O | 18 | 1.252 | 0.0003 | 0.0017 | 0.0017 | 1.223 to 1.288 | 0.0016 to 0.0020 |
| K–N from 3.21 Å | 2 | 3.220 | 0.0000 | 0.0055 | 0.0161 | 3.215 to 3.224 | 0.0151 to 0.0172 |
| K–N from 3.64 Å | 2 | 3.655 | 0.0004 | 0.0076 | 0.0344 | 3.636 to 3.675 | 0.0322 to 0.0367 |
| Cs–N from 3.40 Å | 9 | 3.584 | 0.0142 | 0.0056 | 0.0305 | 3.401 to 3.776 | 0.0162 to 0.0575 |
| Cs–N from 4.11 Å | 1 | 4.105 | 0.0000 | 0.0120 | 0.1111 | 4.105 to 4.105 | 0.1111 to 0.1111 |
| Cs–N from 4.36 Å | 1 | 4.364 | 0.0000 | 0.0067 | 0.0428 | 4.364 to 4.364 | 0.0428 to 0.0428 |
| K–O | 7 | 2.817 | 0.0010 | 0.0082 | 0.0287 | 2.787 to 2.891 | 0.0215 to 0.0473 |
| Zn–O | 26 | 2.012 | 0.0085 | 0.0034 | 0.0062 | 1.909 to 2.289 | 0.0032 to 0.0280 |
| Cs–O | 24 | 3.307 | 0.0546 | 0.0099 | 0.0597 | 3.020 to 3.770 | 0.0154 to 0.2024 |
| Au–O | 6 | 2.014 | 0.0005 | 0.0021 | 0.0026 | 1.987 to 2.050 | 0.0023 to 0.0029 |

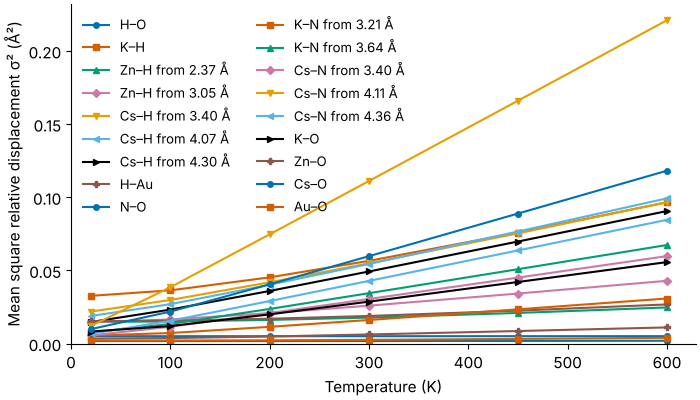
The mean σ² of each kind of near contact in ordering F1-1. A stiff bond has a small value that rises slowly.

#### Pair distribution

Every pair within 13.5 Å adds a Gaussian of variance σ² at its distance. With ρᵢⱼ(r) the pairs of two elements per Å and per atom, each counted from both of its atoms, ρ the atoms per Å³ and w an element's weight, G(r) = Σ wᵢ·wⱼ·ρᵢⱼ(r)/(⟨w⟩²·r) − 4πr·ρ. Here ρ = 1/12.909. For X-rays w is taken as the atomic number, and for neutrons it is the natural element's scattering length in pymatgen's table. That length is negative for H, whose pairs with the other elements give negative peaks. At 300 K, in 1/Å²:

| r (Å) | X-rays | neutrons |
| --- | --- | --- |
| 1.20 | −0.49 | 5.81 |
| 1.30 | −0.63 | 5.32 |
| 1.40 | −1.35 | −1.33 |
| 1.50 | −1.45 | −1.60 |
| 1.60 | −1.55 | −1.85 |
| 1.70 | −1.64 | −2.07 |
| 1.80 | −1.58 | −1.94 |
| 1.90 | 0.06 | 0.40 |
| 2.00 | 2.48 | 2.65 |
| 2.10 | −0.17 | 1.26 |
| 2.20 | −1.26 | 1.16 |
| 2.30 | −2.01 | −2.68 |
| 2.40 | −2.07 | −3.53 |
| 2.50 | −2.07 | −3.73 |
| 2.60 | −2.01 | −3.01 |
| 2.70 | −1.84 | −2.02 |
| 2.80 | −1.33 | −1.16 |
| 2.90 | −0.12 | −0.28 |
| 3.00 | 1.69 | 0.60 |
| 3.10 | 3.58 | 1.34 |
| 3.20 | 5.03 | 1.88 |
| 3.30 | 4.77 | 1.94 |
| 3.40 | 2.82 | 1.35 |
| 3.50 | 0.96 | 0.58 |
| 3.60 | −0.02 | 0.05 |
| 3.70 | −0.34 | −0.33 |
| 3.80 | −0.41 | −0.71 |
| 3.90 | −0.32 | −0.81 |
| 4.00 | −0.17 | −0.54 |
| 4.10 | −0.16 | −0.37 |
| 4.20 | −0.25 | −0.13 |
| 4.30 | −0.48 | 0.15 |
| 4.40 | −0.76 | 0.36 |
| 4.50 | −0.88 | 0.56 |
| 4.60 | −0.88 | 0.66 |
| 4.70 | −0.86 | 0.62 |
| 4.80 | −0.85 | 0.59 |
| 4.90 | −0.82 | 0.62 |
| 5.00 | −0.72 | 0.60 |
| 5.10 | −0.53 | 0.38 |
| 5.20 | −0.24 | 0.04 |
| 5.30 | 0.08 | −0.22 |
| 5.40 | 0.34 | −0.34 |
| 5.50 | 0.51 | −0.40 |
| 5.60 | 0.62 | −0.39 |
| 5.70 | 0.68 | −0.30 |
| 5.80 | 0.63 | −0.17 |
| 5.90 | 0.42 | −0.06 |
| 6.00 | 0.26 | −0.02 |
| 6.10 | 0.34 | −0.03 |
| 6.20 | 0.54 | −0.06 |
| 6.30 | 0.47 | −0.10 |
| 6.40 | 0.07 | −0.18 |
| 6.50 | −0.32 | −0.24 |
| 6.60 | −0.47 | −0.18 |
| 6.70 | −0.42 | 0.01 |
| 6.80 | −0.24 | 0.16 |
| 6.90 | −0.15 | 0.10 |
| 7.00 | −0.25 | −0.13 |
| 7.10 | −0.35 | −0.38 |
| 7.20 | −0.40 | −0.54 |
| 7.30 | −0.44 | −0.61 |
| 7.40 | −0.43 | −0.56 |
| 7.50 | −0.38 | −0.43 |
| 7.60 | −0.36 | −0.27 |
| 7.70 | −0.44 | −0.17 |
| 7.80 | −0.60 | −0.13 |
| 7.90 | −0.77 | −0.10 |
| 8.00 | −0.83 | −0.07 |

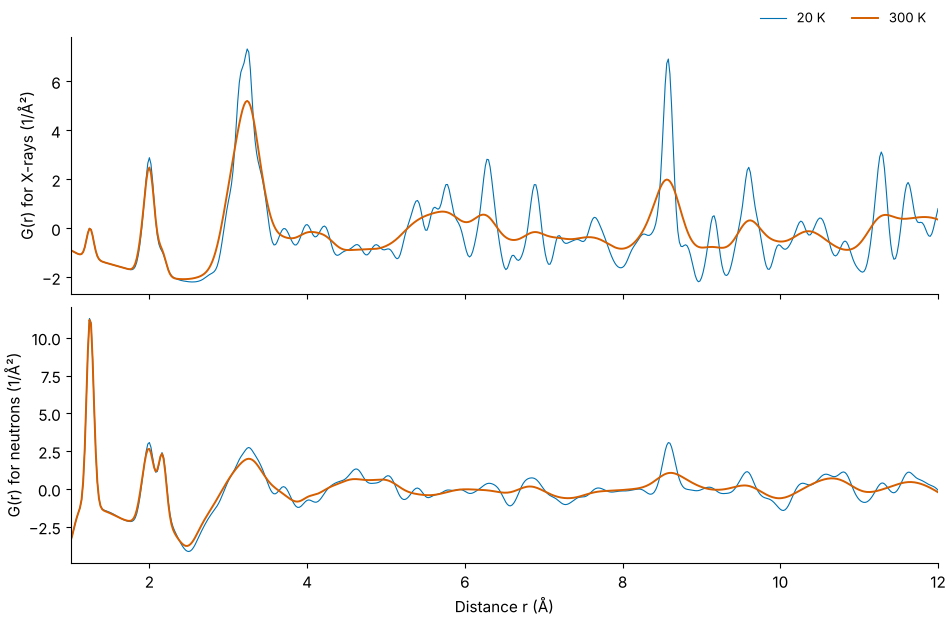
The reduced pair distribution function of ordering F1-1 at 20 and 300 K, weighted for X-rays and for neutrons. The peaks' widths come from harmonic vibration alone, with no instrument's blur.

#### Kinetic energies and isotopes

An atom's kinetic energy K is half of its share of every mode's energy, and its mean force constant is its mass times its mean square angular frequency. K exceeds the classical 3kT/2 by an amount that, when hot, goes as the force constant over the mass, so among one element's sites the stiffest draws the heavy isotopes most. Modes too soft to count elsewhere are given their classical energy here. For a nominal isotope one unit heavier than the element's mean mass m, whether or not it has one, ln β = (K/kT − 3/2)/(m + 1), to first order in the mass. For the first site below at 300 K that is (161.810/25.852 − 1.5)/(1.01 + 1) = 2370.06×10⁻³. Between two phases at equilibrium the difference of their 1000 ln β is the vibrational part of the fractionation, per thousand. In the heaviest elements the nucleus's size matters more.

| Element | Atoms | Nearest neighbour (Å) | K at 20 K (meV) | K at 300 K | K at 600 K | Force constant (N/m) | 1000 ln β at 300 K | At 600 K |
| --- | --- | --- | --- | --- | --- | --- | --- | --- |
| H | 1 | 0.993 | 159.836 | 161.810 | 173.606 | 239 | 2370.06 | 925.14 |
| H | 1 | 0.973 | 162.363 | 164.700 | 178.331 | 276 | 2425.73 | 970.65 |
| H | 1 | 0.981 | 161.141 | 163.103 | 175.688 | 258 | 2394.98 | 945.20 |
| H | 1 | 0.970 | 159.666 | 162.359 | 177.263 | 280 | 2380.64 | 960.37 |
| H | 1 | 0.970 | 158.412 | 161.495 | 176.774 | 278 | 2364.00 | 955.66 |
| H | 1 | 0.981 | 162.536 | 164.260 | 176.573 | 261 | 2417.27 | 953.72 |
| H | 1 | 0.964 | 155.511 | 159.544 | 176.660 | 289 | 2326.42 | 954.56 |
| H | 1 | 0.990 | 160.093 | 162.323 | 174.540 | 245 | 2379.95 | 934.14 |
| H | 1 | 0.973 | 161.258 | 163.511 | 177.392 | 274 | 2402.82 | 961.61 |
| H | 1 | 0.967 | 157.381 | 160.473 | 176.375 | 282 | 2344.32 | 951.82 |
| H | 1 | 0.966 | 154.795 | 158.960 | 175.925 | 283 | 2315.17 | 947.48 |
| H | 1 | 0.973 | 160.221 | 162.680 | 176.668 | 271 | 2386.82 | 954.63 |
| N | 1 | 1.236 | 88.275 | 96.000 | 115.272 | 972 | 147.49 | 48.61 |
| N | 1 | 1.231 | 88.013 | 95.590 | 114.995 | 965 | 146.44 | 48.25 |
| N | 1 | 1.223 | 87.858 | 95.480 | 114.927 | 963 | 146.15 | 48.16 |
| N | 1 | 1.246 | 87.027 | 94.895 | 114.349 | 944 | 144.65 | 47.42 |
| N | 1 | 1.240 | 87.528 | 95.406 | 114.774 | 957 | 145.96 | 47.97 |
| N | 1 | 1.241 | 87.591 | 95.260 | 114.667 | 953 | 145.59 | 47.83 |
| O | 1 | 0.981 | 47.489 | 60.260 | 91.142 | 453 | 48.88 | 15.46 |
| O | 1 | 0.973 | 43.200 | 57.370 | 89.571 | 423 | 42.31 | 13.67 |
| O | 1 | 0.970 | 40.565 | 56.369 | 89.089 | 416 | 40.03 | 13.12 |
| O | 1 | 0.970 | 44.032 | 57.975 | 89.948 | 438 | 43.68 | 14.10 |
| O | 1 | 0.964 | 40.823 | 56.212 | 88.976 | 420 | 39.67 | 12.99 |
| O | 1 | 0.981 | 45.962 | 58.419 | 90.006 | 422 | 44.69 | 14.16 |
| O | 1 | 1.249 | 42.772 | 60.438 | 90.835 | 373 | 49.29 | 15.11 |
| O | 1 | 1.223 | 42.929 | 61.692 | 91.996 | 414 | 52.14 | 16.43 |
| O | 1 | 1.249 | 43.278 | 60.920 | 91.161 | 382 | 50.38 | 15.48 |
| O | 1 | 1.243 | 41.204 | 60.405 | 90.951 | 378 | 49.21 | 15.24 |
| O | 1 | 1.265 | 42.298 | 60.475 | 90.775 | 369 | 49.37 | 15.04 |
| O | 1 | 1.236 | 42.253 | 60.823 | 91.284 | 389 | 50.16 | 15.62 |
| O | 1 | 1.275 | 42.594 | 59.471 | 90.004 | 345 | 47.09 | 14.16 |
| O | 1 | 1.241 | 41.562 | 60.682 | 91.168 | 385 | 49.84 | 15.49 |
| O | 1 | 1.236 | 44.172 | 61.568 | 91.714 | 401 | 51.86 | 16.11 |
| O | 1 | 1.231 | 43.834 | 61.700 | 91.875 | 408 | 52.16 | 16.29 |
| O | 1 | 1.248 | 44.746 | 61.244 | 91.341 | 387 | 51.12 | 15.68 |
| O | 1 | 1.262 | 41.478 | 59.727 | 90.310 | 356 | 47.67 | 14.51 |
| O | 1 | 1.286 | 44.023 | 60.487 | 90.551 | 358 | 49.40 | 14.78 |
| O | 1 | 1.288 | 46.243 | 61.273 | 90.965 | 369 | 51.19 | 15.26 |
| O | 1 | 1.240 | 42.038 | 60.953 | 91.335 | 390 | 50.46 | 15.68 |
| O | 1 | 1.246 | 41.206 | 60.277 | 90.845 | 375 | 48.92 | 15.12 |
| O | 1 | 1.250 | 42.415 | 60.424 | 90.866 | 374 | 49.26 | 15.14 |
| O | 1 | 1.263 | 43.337 | 60.239 | 90.578 | 363 | 48.83 | 14.82 |
| O | 1 | 0.967 | 40.092 | 55.156 | 88.361 | 401 | 37.27 | 12.29 |
| O | 1 | 0.966 | 40.589 | 56.630 | 89.273 | 426 | 40.62 | 13.33 |
| O | 1 | 0.973 | 41.207 | 55.662 | 88.534 | 394 | 38.42 | 12.49 |
| O | 1 | 0.990 | 40.611 | 58.983 | 92.222 | 557 | 45.98 | 16.69 |
| O | 1 | 0.973 | 41.302 | 56.190 | 88.846 | 400 | 39.62 | 12.85 |
| O | 1 | 1.976 | 46.965 | 57.240 | 87.589 | 263 | 42.01 | 11.42 |
| K | 1 | 2.787 | 10.568 | 39.914 | 78.131 | 36 | 1.10 | 0.28 |
| Zn | 1 | 1.943 | 17.035 | 42.412 | 79.458 | 201 | 2.12 | 0.55 |
| Zn | 1 | 1.927 | 16.205 | 42.237 | 79.372 | 192 | 2.02 | 0.53 |
| Zn | 1 | 1.976 | 15.710 | 41.759 | 79.105 | 163 | 1.74 | 0.45 |
| Zn | 1 | 1.912 | 16.246 | 42.287 | 79.398 | 195 | 2.05 | 0.54 |
| Zn | 1 | 1.982 | 16.134 | 41.815 | 79.132 | 166 | 1.77 | 0.46 |
| Zn | 1 | 1.909 | 16.479 | 42.574 | 79.560 | 212 | 2.21 | 0.58 |
| Cs | 1 | 3.025 | 5.723 | 39.106 | 77.722 | 35 | 0.09 | 0.02 |
| Cs | 1 | 3.020 | 5.805 | 39.117 | 77.727 | 36 | 0.10 | 0.02 |
| Au | 1 | 2.002 | 8.632 | 40.093 | 78.251 | 222 | 0.26 | 0.07 |
| Au | 1 | 2.007 | 8.314 | 40.044 | 78.227 | 214 | 0.25 | 0.07 |
| Au | 1 | 1.987 | 9.271 | 40.192 | 78.306 | 240 | 0.28 | 0.07 |

### Ordering F1-2

The phonons are the learned potential's, from a supercell of 3180 atoms and a mesh of 8×8×4 wave vectors. Distances are those of its static structure, with no thermal expansion.

#### Near contacts

Each row is a set of contacts that symmetry makes equal, in the first shell of its two elements. Two elements are listed if their shortest distance is within 1.25 times the larger of their nearest-neighbour distances. A shell ends at the widest gap in their distances that begins within 1.35 times the shortest. σ² is in Å². The last column is the share of the two atoms' separate motion at 300 K that their moving together removes.

| Pair | Length (Å) | In the primitive cell | σ² at 20 K | σ² at 100 K | σ² at 200 K | σ² at 300 K | σ² at 450 K | σ² at 600 K | Correlation |
| --- | --- | --- | --- | --- | --- | --- | --- | --- | --- |
| H–O | 0.963 | 1 | 0.0047 | 0.0047 | 0.0047 | 0.0047 | 0.0047 | 0.0047 | 91% |
| H–O | 0.964 | 1 | 0.0047 | 0.0047 | 0.0047 | 0.0047 | 0.0047 | 0.0047 | 92% |
| H–O | 0.964 | 1 | 0.0047 | 0.0047 | 0.0047 | 0.0047 | 0.0047 | 0.0047 | 89% |
| H–O | 0.965 | 1 | 0.0047 | 0.0047 | 0.0047 | 0.0047 | 0.0047 | 0.0048 | 93% |
| H–O | 0.969 | 1 | 0.0049 | 0.0049 | 0.0049 | 0.0049 | 0.0049 | 0.0049 | 87% |
| H–O | 0.972 | 1 | 0.0050 | 0.0050 | 0.0050 | 0.0050 | 0.0050 | 0.0050 | 90% |
| H–O | 0.972 | 1 | 0.0049 | 0.0049 | 0.0049 | 0.0049 | 0.0049 | 0.0049 | 89% |
| H–O | 0.972 | 1 | 0.0049 | 0.0049 | 0.0049 | 0.0049 | 0.0049 | 0.0049 | 90% |
| H–O | 0.977 | 1 | 0.0050 | 0.0050 | 0.0051 | 0.0051 | 0.0051 | 0.0051 | 90% |
| H–O | 0.988 | 1 | 0.0055 | 0.0055 | 0.0055 | 0.0055 | 0.0055 | 0.0056 | 88% |
| H–O | 0.988 | 1 | 0.0055 | 0.0055 | 0.0055 | 0.0055 | 0.0055 | 0.0055 | 92% |
| H–O | 0.991 | 1 | 0.0056 | 0.0056 | 0.0056 | 0.0056 | 0.0056 | 0.0056 | 89% |
| K–H | 3.164 | 1 | 0.0230 | 0.0302 | 0.0419 | 0.0543 | 0.0741 | 0.0946 | 35% |
| K–H | 3.269 | 1 | 0.0225 | 0.0303 | 0.0424 | 0.0555 | 0.0762 | 0.0977 | 30% |
| K–H | 3.437 | 1 | 0.0236 | 0.0335 | 0.0489 | 0.0650 | 0.0903 | 0.1163 | 17% |
| Cs–H | 3.153 | 1 | 0.0169 | 0.0234 | 0.0328 | 0.0425 | 0.0576 | 0.0732 | 43% |
| Cs–H | 3.199 | 1 | 0.0339 | 0.0372 | 0.0454 | 0.0561 | 0.0748 | 0.0951 | 50% |
| Cs–H | 3.423 | 1 | 0.0214 | 0.0281 | 0.0386 | 0.0497 | 0.0675 | 0.0861 | 36% |
| Cs–H | 3.424 | 1 | 0.0278 | 0.0332 | 0.0426 | 0.0535 | 0.0718 | 0.0912 | 39% |
| Cs–H | 3.670 | 1 | 0.0186 | 0.0330 | 0.0532 | 0.0739 | 0.1055 | 0.1377 | 19% |
| Cs–H | 3.821 | 1 | 0.0212 | 0.0312 | 0.0456 | 0.0607 | 0.0846 | 0.1092 | 21% |
| Cs–H | 3.900 | 1 | 0.0171 | 0.0211 | 0.0283 | 0.0364 | 0.0493 | 0.0627 | 42% |
| H–Au | 2.435 | 1 | 0.0123 | 0.0126 | 0.0131 | 0.0138 | 0.0153 | 0.0173 | 77% |
| H–Au | 2.457 | 1 | 0.0128 | 0.0130 | 0.0134 | 0.0141 | 0.0156 | 0.0176 | 79% |
| H–Au | 2.462 | 1 | 0.0134 | 0.0135 | 0.0138 | 0.0143 | 0.0157 | 0.0177 | 77% |
| H–Au | 2.491 | 1 | 0.0122 | 0.0125 | 0.0132 | 0.0140 | 0.0157 | 0.0178 | 66% |
| H–Au | 2.544 | 1 | 0.0129 | 0.0130 | 0.0133 | 0.0140 | 0.0156 | 0.0178 | 80% |
| H–Au | 2.631 | 1 | 0.0355 | 0.0368 | 0.0426 | 0.0520 | 0.0691 | 0.0877 | 41% |
| N–O | 1.223 | 1 | 0.0016 | 0.0016 | 0.0016 | 0.0016 | 0.0017 | 0.0018 | 98% |
| N–O | 1.233 | 1 | 0.0016 | 0.0016 | 0.0016 | 0.0016 | 0.0017 | 0.0018 | 97% |
| N–O | 1.233 | 1 | 0.0016 | 0.0016 | 0.0017 | 0.0017 | 0.0018 | 0.0020 | 97% |
| N–O | 1.234 | 1 | 0.0016 | 0.0016 | 0.0017 | 0.0017 | 0.0017 | 0.0018 | 98% |
| N–O | 1.234 | 1 | 0.0016 | 0.0016 | 0.0016 | 0.0016 | 0.0017 | 0.0018 | 97% |
| N–O | 1.235 | 1 | 0.0016 | 0.0016 | 0.0016 | 0.0016 | 0.0017 | 0.0018 | 97% |
| N–O | 1.241 | 1 | 0.0017 | 0.0017 | 0.0017 | 0.0017 | 0.0018 | 0.0019 | 98% |
| N–O | 1.242 | 1 | 0.0017 | 0.0017 | 0.0017 | 0.0017 | 0.0017 | 0.0018 | 97% |
| N–O | 1.242 | 1 | 0.0017 | 0.0017 | 0.0017 | 0.0017 | 0.0018 | 0.0019 | 97% |
| N–O | 1.247 | 1 | 0.0017 | 0.0017 | 0.0017 | 0.0017 | 0.0018 | 0.0019 | 98% |
| N–O | 1.248 | 1 | 0.0017 | 0.0017 | 0.0017 | 0.0017 | 0.0018 | 0.0019 | 97% |
| N–O | 1.256 | 1 | 0.0017 | 0.0017 | 0.0018 | 0.0018 | 0.0019 | 0.0020 | 97% |
| N–O | 1.256 | 1 | 0.0017 | 0.0018 | 0.0018 | 0.0018 | 0.0019 | 0.0020 | 96% |
| N–O | 1.270 | 1 | 0.0018 | 0.0018 | 0.0018 | 0.0018 | 0.0019 | 0.0021 | 98% |
| N–O | 1.273 | 1 | 0.0018 | 0.0018 | 0.0018 | 0.0019 | 0.0020 | 0.0021 | 97% |
| N–O | 1.278 | 1 | 0.0018 | 0.0019 | 0.0019 | 0.0019 | 0.0020 | 0.0021 | 97% |
| N–O | 1.291 | 1 | 0.0019 | 0.0019 | 0.0019 | 0.0019 | 0.0020 | 0.0022 | 96% |
| N–O | 1.306 | 1 | 0.0020 | 0.0020 | 0.0021 | 0.0021 | 0.0023 | 0.0026 | 96% |
| K–N | 3.188 | 1 | 0.0059 | 0.0084 | 0.0137 | 0.0195 | 0.0285 | 0.0376 | 76% |
| K–N | 3.201 | 1 | 0.0062 | 0.0096 | 0.0160 | 0.0230 | 0.0337 | 0.0445 | 67% |
| K–N | 3.429 | 1 | 0.0074 | 0.0126 | 0.0220 | 0.0318 | 0.0469 | 0.0621 | 49% |
| K–N | 3.517 | 1 | 0.0093 | 0.0183 | 0.0334 | 0.0490 | 0.0726 | 0.0964 | 45% |
| K–N | 3.590 | 1 | 0.0076 | 0.0135 | 0.0240 | 0.0350 | 0.0517 | 0.0685 | 44% |
| K–N | 3.744 | 1 | 0.0080 | 0.0148 | 0.0264 | 0.0386 | 0.0571 | 0.0757 | 35% |
| Cs–N | 3.519 | 1 | 0.0048 | 0.0084 | 0.0147 | 0.0213 | 0.0313 | 0.0414 | 71% |
| Cs–N | 3.521 | 1 | 0.0049 | 0.0082 | 0.0143 | 0.0207 | 0.0304 | 0.0402 | 66% |
| Cs–N | 3.523 | 1 | 0.0054 | 0.0101 | 0.0181 | 0.0263 | 0.0389 | 0.0515 | 65% |
| Cs–N | 3.543 | 1 | 0.0042 | 0.0066 | 0.0111 | 0.0159 | 0.0232 | 0.0307 | 73% |
| Cs–N | 3.630 | 1 | 0.0056 | 0.0112 | 0.0202 | 0.0295 | 0.0436 | 0.0578 | 62% |
| Cs–N | 3.655 | 1 | 0.0062 | 0.0138 | 0.0253 | 0.0371 | 0.0551 | 0.0731 | 42% |
| Cs–N | 3.782 | 1 | 0.0054 | 0.0105 | 0.0190 | 0.0277 | 0.0409 | 0.0543 | 77% |
| Cs–N | 4.050 | 1 | 0.0091 | 0.0254 | 0.0485 | 0.0720 | 0.1073 | 0.1427 | 28% |
| Cs–N | 4.238 | 1 | 0.0111 | 0.0357 | 0.0690 | 0.1027 | 0.1534 | 0.2042 | 4% |
| Cs–N | 4.324 | 1 | 0.0067 | 0.0158 | 0.0295 | 0.0436 | 0.0648 | 0.0860 | 35% |
| Cs–N | 4.462 | 1 | 0.0091 | 0.0265 | 0.0507 | 0.0753 | 0.1123 | 0.1494 | −1% |
| Cs–N | 4.548 | 1 | 0.0096 | 0.0299 | 0.0577 | 0.0858 | 0.1281 | 0.1705 | −1% |
| Cs–N | 4.708 | 1 | 0.0076 | 0.0194 | 0.0367 | 0.0542 | 0.0807 | 0.1073 | 17% |
| K–O | 2.680 | 1 | 0.0062 | 0.0076 | 0.0115 | 0.0159 | 0.0230 | 0.0303 | 80% |
| K–O | 2.773 | 1 | 0.0081 | 0.0117 | 0.0193 | 0.0276 | 0.0405 | 0.0535 | 66% |
| K–O | 2.806 | 1 | 0.0078 | 0.0114 | 0.0190 | 0.0273 | 0.0401 | 0.0530 | 65% |
| K–O | 2.886 | 1 | 0.0102 | 0.0176 | 0.0314 | 0.0458 | 0.0679 | 0.0901 | 52% |
| K–O | 2.896 | 1 | 0.0101 | 0.0163 | 0.0283 | 0.0411 | 0.0607 | 0.0805 | 57% |
| K–O | 2.937 | 1 | 0.0123 | 0.0236 | 0.0430 | 0.0632 | 0.0938 | 0.1247 | 51% |
| K–O | 2.973 | 1 | 0.0114 | 0.0215 | 0.0388 | 0.0568 | 0.0843 | 0.1120 | 45% |
| K–O | 2.994 | 1 | 0.0147 | 0.0295 | 0.0543 | 0.0800 | 0.1191 | 0.1584 | 42% |
| Zn–O | 1.906 | 1 | 0.0024 | 0.0025 | 0.0027 | 0.0031 | 0.0040 | 0.0049 | 91% |
| Zn–O | 1.909 | 1 | 0.0025 | 0.0025 | 0.0027 | 0.0032 | 0.0040 | 0.0049 | 94% |
| Zn–O | 1.909 | 1 | 0.0025 | 0.0025 | 0.0028 | 0.0032 | 0.0040 | 0.0050 | 93% |
| Zn–O | 1.922 | 1 | 0.0026 | 0.0026 | 0.0029 | 0.0034 | 0.0043 | 0.0054 | 89% |
| Zn–O | 1.936 | 1 | 0.0027 | 0.0028 | 0.0030 | 0.0035 | 0.0045 | 0.0057 | 91% |
| Zn–O | 1.942 | 1 | 0.0027 | 0.0028 | 0.0030 | 0.0036 | 0.0046 | 0.0057 | 93% |
| Zn–O | 1.957 | 1 | 0.0028 | 0.0029 | 0.0034 | 0.0041 | 0.0054 | 0.0068 | 90% |
| Zn–O | 1.959 | 1 | 0.0028 | 0.0030 | 0.0035 | 0.0042 | 0.0055 | 0.0070 | 88% |
| Zn–O | 1.962 | 1 | 0.0030 | 0.0031 | 0.0035 | 0.0043 | 0.0057 | 0.0072 | 92% |
| Zn–O | 1.983 | 1 | 0.0030 | 0.0031 | 0.0037 | 0.0045 | 0.0060 | 0.0076 | 90% |
| Zn–O | 1.990 | 1 | 0.0031 | 0.0032 | 0.0038 | 0.0047 | 0.0062 | 0.0079 | 88% |
| Zn–O | 1.991 | 1 | 0.0029 | 0.0030 | 0.0036 | 0.0044 | 0.0058 | 0.0074 | 88% |
| Zn–O | 1.992 | 1 | 0.0031 | 0.0032 | 0.0038 | 0.0046 | 0.0062 | 0.0079 | 91% |
| Zn–O | 1.994 | 1 | 0.0032 | 0.0033 | 0.0040 | 0.0050 | 0.0067 | 0.0085 | 88% |
| Zn–O | 1.999 | 1 | 0.0033 | 0.0035 | 0.0042 | 0.0053 | 0.0072 | 0.0092 | 85% |
| Zn–O | 2.001 | 1 | 0.0032 | 0.0034 | 0.0040 | 0.0050 | 0.0068 | 0.0086 | 87% |
| Zn–O | 2.014 | 1 | 0.0032 | 0.0034 | 0.0040 | 0.0049 | 0.0066 | 0.0084 | 87% |
| Zn–O | 2.019 | 1 | 0.0033 | 0.0034 | 0.0042 | 0.0053 | 0.0072 | 0.0092 | 88% |
| Zn–O | 2.031 | 1 | 0.0034 | 0.0036 | 0.0044 | 0.0055 | 0.0074 | 0.0095 | 86% |
| Zn–O | 2.032 | 1 | 0.0035 | 0.0037 | 0.0045 | 0.0057 | 0.0078 | 0.0100 | 86% |
| Zn–O | 2.076 | 1 | 0.0038 | 0.0045 | 0.0060 | 0.0080 | 0.0112 | 0.0145 | 77% |
| Zn–O | 2.133 | 1 | 0.0041 | 0.0046 | 0.0062 | 0.0081 | 0.0114 | 0.0148 | 77% |
| Zn–O | 2.154 | 1 | 0.0049 | 0.0058 | 0.0082 | 0.0111 | 0.0159 | 0.0208 | 76% |
| Zn–O | 2.176 | 1 | 0.0050 | 0.0062 | 0.0090 | 0.0124 | 0.0177 | 0.0232 | 70% |
| Zn–O | 2.187 | 1 | 0.0051 | 0.0065 | 0.0100 | 0.0140 | 0.0203 | 0.0266 | 72% |
| Zn–O | 2.221 | 1 | 0.0058 | 0.0075 | 0.0115 | 0.0161 | 0.0232 | 0.0306 | 57% |
| Cs–O | 3.031 | 1 | 0.0061 | 0.0084 | 0.0138 | 0.0197 | 0.0289 | 0.0381 | 74% |
| Cs–O | 3.050 | 1 | 0.0052 | 0.0076 | 0.0125 | 0.0178 | 0.0259 | 0.0342 | 65% |
| Cs–O | 3.054 | 1 | 0.0060 | 0.0088 | 0.0146 | 0.0209 | 0.0306 | 0.0405 | 69% |
| Cs–O | 3.095 | 1 | 0.0067 | 0.0107 | 0.0186 | 0.0269 | 0.0397 | 0.0526 | 84% |
| Cs–O | 3.145 | 1 | 0.0064 | 0.0122 | 0.0212 | 0.0308 | 0.0455 | 0.0603 | 53% |
| Cs–O | 3.145 | 1 | 0.0088 | 0.0144 | 0.0254 | 0.0370 | 0.0548 | 0.0728 | 64% |
| Cs–O | 3.162 | 1 | 0.0089 | 0.0167 | 0.0302 | 0.0442 | 0.0656 | 0.0872 | 64% |
| Cs–O | 3.164 | 1 | 0.0071 | 0.0123 | 0.0216 | 0.0314 | 0.0465 | 0.0616 | 58% |
| Cs–O | 3.205 | 1 | 0.0070 | 0.0149 | 0.0274 | 0.0402 | 0.0597 | 0.0793 | 38% |
| Cs–O | 3.216 | 1 | 0.0103 | 0.0199 | 0.0363 | 0.0533 | 0.0792 | 0.1053 | 54% |
| Cs–O | 3.217 | 1 | 0.0075 | 0.0111 | 0.0187 | 0.0270 | 0.0397 | 0.0526 | 56% |
| Cs–O | 3.243 | 1 | 0.0101 | 0.0190 | 0.0345 | 0.0507 | 0.0754 | 0.1001 | 56% |
| Cs–O | 3.262 | 1 | 0.0089 | 0.0165 | 0.0298 | 0.0436 | 0.0647 | 0.0860 | 51% |
| Cs–O | 3.295 | 1 | 0.0090 | 0.0168 | 0.0303 | 0.0445 | 0.0660 | 0.0876 | 53% |
| Cs–O | 3.320 | 1 | 0.0083 | 0.0149 | 0.0262 | 0.0382 | 0.0565 | 0.0750 | 42% |
| Cs–O | 3.363 | 1 | 0.0104 | 0.0219 | 0.0406 | 0.0598 | 0.0890 | 0.1183 | 33% |
| Cs–O | 3.406 | 1 | 0.0151 | 0.0397 | 0.0757 | 0.1125 | 0.1680 | 0.2237 | 19% |
| Cs–O | 3.502 | 1 | 0.0155 | 0.0503 | 0.0979 | 0.1460 | 0.2183 | 0.2908 | −8% |
| Cs–O | 3.571 | 1 | 0.0081 | 0.0172 | 0.0315 | 0.0463 | 0.0687 | 0.0912 | 45% |
| Cs–O | 3.654 | 1 | 0.0071 | 0.0184 | 0.0343 | 0.0505 | 0.0751 | 0.0998 | 26% |
| Cs–O | 3.659 | 1 | 0.0188 | 0.0584 | 0.1134 | 0.1690 | 0.2528 | 0.3368 | −16% |
| Cs–O | 3.706 | 1 | 0.0178 | 0.0530 | 0.1023 | 0.1524 | 0.2279 | 0.3035 | −5% |
| Cs–O | 3.837 | 1 | 0.0145 | 0.0395 | 0.0757 | 0.1126 | 0.1681 | 0.2238 | −7% |
| Au–O | 1.980 | 1 | 0.0018 | 0.0019 | 0.0020 | 0.0022 | 0.0027 | 0.0033 | 92% |
| Au–O | 1.983 | 1 | 0.0019 | 0.0019 | 0.0020 | 0.0023 | 0.0028 | 0.0034 | 95% |
| Au–O | 2.024 | 1 | 0.0021 | 0.0022 | 0.0023 | 0.0026 | 0.0033 | 0.0040 | 91% |
| Au–O | 2.025 | 1 | 0.0022 | 0.0022 | 0.0024 | 0.0028 | 0.0035 | 0.0043 | 94% |
| Au–O | 2.029 | 1 | 0.0021 | 0.0022 | 0.0023 | 0.0027 | 0.0034 | 0.0042 | 95% |
| Au–O | 2.057 | 1 | 0.0023 | 0.0024 | 0.0026 | 0.0030 | 0.0038 | 0.0047 | 93% |

Where a shell is narrow, a measurement sees its thermal σ² and the static variance of its lengths added together. By kind, and split at any gap of over 0.2 Å, these are:

| Pair | Contacts in the primitive cell | Mean length (Å) | Static variance (Å²) | Thermal σ² at 20 K (Å²) | At 300 K | Range of lengths (Å) | Range of σ² at 300 K |
| --- | --- | --- | --- | --- | --- | --- | --- |
| H–O | 12 | 0.974 | 0.0001 | 0.0050 | 0.0050 | 0.963 to 0.991 | 0.0047 to 0.0056 |
| K–H | 3 | 3.290 | 0.0126 | 0.0230 | 0.0583 | 3.164 to 3.437 | 0.0543 to 0.0650 |
| Cs–H from 3.15 Å | 2 | 3.176 | 0.0005 | 0.0254 | 0.0493 | 3.153 to 3.199 | 0.0425 to 0.0561 |
| Cs–H from 3.42 Å | 2 | 3.423 | 0.0000 | 0.0246 | 0.0516 | 3.423 to 3.424 | 0.0497 to 0.0535 |
| Cs–H from 3.67 Å | 3 | 3.797 | 0.0091 | 0.0190 | 0.0570 | 3.670 to 3.900 | 0.0364 to 0.0739 |
| H–Au | 6 | 2.503 | 0.0044 | 0.0165 | 0.0204 | 2.435 to 2.631 | 0.0138 to 0.0520 |
| N–O | 18 | 1.252 | 0.0005 | 0.0017 | 0.0018 | 1.223 to 1.306 | 0.0016 to 0.0021 |
| K–N from 3.19 Å | 2 | 3.195 | 0.0000 | 0.0061 | 0.0213 | 3.188 to 3.201 | 0.0195 to 0.0230 |
| K–N from 3.43 Å | 4 | 3.570 | 0.0133 | 0.0081 | 0.0386 | 3.429 to 3.744 | 0.0318 to 0.0490 |
| Cs–N from 3.52 Å | 7 | 3.596 | 0.0084 | 0.0052 | 0.0255 | 3.519 to 3.782 | 0.0159 to 0.0371 |
| Cs–N from 4.05 Å | 6 | 4.388 | 0.0457 | 0.0089 | 0.0723 | 4.050 to 4.708 | 0.0436 to 0.1027 |
| K–O | 8 | 2.868 | 0.0101 | 0.0101 | 0.0447 | 2.680 to 2.994 | 0.0159 to 0.0800 |
| Zn–O | 26 | 2.015 | 0.0078 | 0.0034 | 0.0060 | 1.906 to 2.221 | 0.0031 to 0.0161 |
| Cs–O | 23 | 3.317 | 0.0513 | 0.0097 | 0.0598 | 3.031 to 3.837 | 0.0178 to 0.1690 |
| Au–O | 6 | 2.016 | 0.0007 | 0.0021 | 0.0026 | 1.980 to 2.057 | 0.0022 to 0.0030 |

#### Pair distribution

Every pair within 13.5 Å adds a Gaussian of variance σ² at its distance. With ρᵢⱼ(r) the pairs of two elements per Å and per atom, each counted from both of its atoms, ρ the atoms per Å³ and w an element's weight, G(r) = Σ wᵢ·wⱼ·ρᵢⱼ(r)/(⟨w⟩²·r) − 4πr·ρ. Here ρ = 1/12.785. For X-rays w is taken as the atomic number, and for neutrons it is the natural element's scattering length in pymatgen's table. That length is negative for H, whose pairs with the other elements give negative peaks. At 300 K, in 1/Å²:

| r (Å) | X-rays | neutrons |
| --- | --- | --- |
| 1.20 | −0.49 | 5.93 |
| 1.30 | −0.65 | 5.20 |
| 1.40 | −1.36 | −1.27 |
| 1.50 | −1.47 | −1.59 |
| 1.60 | −1.56 | −1.83 |
| 1.70 | −1.66 | −2.04 |
| 1.80 | −1.59 | −1.91 |
| 1.90 | 0.02 | 0.36 |
| 2.00 | 2.27 | 2.45 |
| 2.10 | −0.11 | 1.23 |
| 2.20 | −1.13 | 1.31 |
| 2.30 | −1.93 | −2.62 |
| 2.40 | −2.04 | −3.52 |
| 2.50 | −2.02 | −3.68 |
| 2.60 | −1.93 | −2.90 |
| 2.70 | −1.74 | −1.89 |
| 2.80 | −1.34 | −1.21 |
| 2.90 | −0.33 | −0.56 |
| 3.00 | 1.53 | 0.38 |
| 3.10 | 3.66 | 1.24 |
| 3.20 | 4.55 | 1.56 |
| 3.30 | 3.72 | 1.42 |
| 3.40 | 2.56 | 1.14 |
| 3.50 | 1.44 | 0.72 |
| 3.60 | 0.48 | 0.29 |
| 3.70 | 0.00 | −0.04 |
| 3.80 | −0.06 | −0.19 |
| 3.90 | 0.09 | −0.08 |
| 4.00 | 0.20 | 0.15 |
| 4.10 | 0.11 | 0.09 |
| 4.20 | −0.13 | 0.02 |
| 4.30 | −0.44 | 0.02 |
| 4.40 | −0.70 | 0.07 |
| 4.50 | −0.84 | 0.21 |
| 4.60 | −0.85 | 0.37 |
| 4.70 | −0.81 | 0.48 |
| 4.80 | −0.84 | 0.48 |
| 4.90 | −0.99 | 0.41 |
| 5.00 | −1.10 | 0.32 |
| 5.10 | −0.95 | 0.28 |
| 5.20 | −0.41 | 0.31 |
| 5.30 | 0.25 | 0.28 |
| 5.40 | 0.65 | 0.09 |
| 5.50 | 0.81 | −0.19 |
| 5.60 | 0.82 | −0.48 |
| 5.70 | 0.68 | −0.70 |
| 5.80 | 0.56 | −0.80 |
| 5.90 | 0.48 | −0.78 |
| 6.00 | 0.32 | −0.66 |
| 6.10 | 0.16 | −0.47 |
| 6.20 | 0.05 | −0.28 |
| 6.30 | −0.14 | −0.16 |
| 6.40 | −0.38 | −0.10 |
| 6.50 | −0.49 | −0.04 |
| 6.60 | −0.36 | 0.00 |
| 6.70 | −0.09 | 0.04 |
| 6.80 | 0.13 | 0.03 |
| 6.90 | 0.20 | −0.02 |
| 7.00 | 0.15 | −0.06 |
| 7.10 | −0.01 | −0.09 |
| 7.20 | −0.24 | −0.09 |
| 7.30 | −0.47 | −0.08 |
| 7.40 | −0.59 | −0.07 |
| 7.50 | −0.64 | −0.03 |
| 7.60 | −0.69 | 0.04 |
| 7.70 | −0.75 | 0.12 |
| 7.80 | −0.75 | 0.21 |
| 7.90 | −0.56 | 0.30 |
| 8.00 | −0.13 | 0.40 |

#### Kinetic energies and isotopes

An atom's kinetic energy K is half of its share of every mode's energy, and its mean force constant is its mass times its mean square angular frequency. K exceeds the classical 3kT/2 by an amount that, when hot, goes as the force constant over the mass, so among one element's sites the stiffest draws the heavy isotopes most. Modes too soft to count elsewhere are given their classical energy here. For a nominal isotope one unit heavier than the element's mean mass m, whether or not it has one, ln β = (K/kT − 3/2)/(m + 1), to first order in the mass. For the first site below at 300 K that is (163.010/25.852 − 1.5)/(1.01 + 1) = 2393.17×10⁻³. Between two phases at equilibrium the difference of their 1000 ln β is the vibrational part of the fractionation, per thousand. In the heaviest elements the nucleus's size matters more.

| Element | Atoms | Nearest neighbour (Å) | K at 20 K (meV) | K at 300 K | K at 600 K | Force constant (N/m) | 1000 ln β at 300 K | At 600 K |
| --- | --- | --- | --- | --- | --- | --- | --- | --- |
| H | 1 | 0.988 | 160.934 | 163.010 | 175.262 | 249 | 2393.17 | 941.09 |
| H | 1 | 0.972 | 162.626 | 164.937 | 178.494 | 276 | 2430.31 | 972.22 |
| H | 1 | 0.988 | 163.130 | 164.640 | 175.624 | 248 | 2424.58 | 944.59 |
| H | 1 | 0.965 | 156.473 | 160.204 | 176.875 | 287 | 2339.13 | 956.63 |
| H | 1 | 0.972 | 158.661 | 161.530 | 176.428 | 274 | 2364.68 | 952.33 |
| H | 1 | 0.977 | 163.927 | 165.766 | 178.372 | 271 | 2446.28 | 971.05 |
| H | 1 | 0.964 | 153.652 | 158.000 | 175.694 | 288 | 2296.68 | 945.25 |
| H | 1 | 0.991 | 160.093 | 162.309 | 174.431 | 243 | 2379.67 | 933.09 |
| H | 1 | 0.972 | 160.670 | 163.126 | 177.462 | 277 | 2395.41 | 962.28 |
| H | 1 | 0.969 | 158.588 | 161.277 | 176.424 | 278 | 2359.79 | 952.29 |
| H | 1 | 0.963 | 153.433 | 158.443 | 176.193 | 288 | 2305.20 | 950.06 |
| H | 1 | 0.964 | 156.385 | 160.056 | 176.930 | 289 | 2336.28 | 957.16 |
| N | 1 | 1.235 | 87.948 | 95.689 | 115.019 | 965 | 146.69 | 48.28 |
| N | 1 | 1.233 | 87.659 | 95.379 | 114.836 | 960 | 145.89 | 48.05 |
| N | 1 | 1.223 | 87.538 | 95.272 | 114.825 | 962 | 145.62 | 48.03 |
| N | 1 | 1.242 | 87.295 | 95.105 | 114.535 | 950 | 145.19 | 47.66 |
| N | 1 | 1.234 | 87.319 | 95.221 | 114.668 | 955 | 145.49 | 47.83 |
| N | 1 | 1.241 | 87.559 | 95.248 | 114.671 | 954 | 145.56 | 47.83 |
| O | 1 | 0.988 | 46.022 | 58.936 | 90.250 | 418 | 45.87 | 14.44 |
| O | 1 | 0.972 | 44.773 | 58.247 | 90.037 | 434 | 44.30 | 14.20 |
| O | 1 | 0.972 | 40.327 | 56.398 | 89.103 | 414 | 40.09 | 13.14 |
| O | 1 | 0.965 | 41.704 | 57.404 | 89.770 | 442 | 42.38 | 13.90 |
| O | 1 | 0.964 | 40.099 | 55.791 | 88.752 | 415 | 38.71 | 12.74 |
| O | 1 | 0.977 | 44.471 | 57.563 | 89.567 | 416 | 42.75 | 13.67 |
| O | 1 | 1.256 | 42.437 | 60.290 | 90.706 | 368 | 48.95 | 14.96 |
| O | 1 | 1.223 | 42.852 | 61.770 | 92.058 | 416 | 52.32 | 16.50 |
| O | 1 | 1.241 | 42.902 | 61.181 | 91.442 | 393 | 50.98 | 15.80 |
| O | 1 | 1.234 | 41.618 | 61.179 | 91.562 | 399 | 50.97 | 15.94 |
| O | 1 | 1.270 | 42.082 | 59.925 | 90.369 | 357 | 48.12 | 14.58 |
| O | 1 | 1.234 | 41.618 | 60.818 | 91.319 | 391 | 50.15 | 15.66 |
| O | 1 | 1.278 | 42.558 | 59.774 | 90.182 | 350 | 47.78 | 14.37 |
| O | 1 | 1.242 | 42.685 | 60.846 | 91.230 | 386 | 50.22 | 15.56 |
| O | 1 | 1.235 | 43.766 | 61.607 | 91.762 | 403 | 51.95 | 16.16 |
| O | 1 | 1.233 | 43.671 | 61.505 | 91.722 | 403 | 51.72 | 16.12 |
| O | 1 | 1.233 | 43.334 | 61.440 | 91.690 | 402 | 51.57 | 16.08 |
| O | 1 | 1.256 | 42.346 | 60.151 | 90.614 | 366 | 48.63 | 14.86 |
| O | 1 | 1.306 | 43.988 | 59.783 | 89.964 | 339 | 47.80 | 14.12 |
| O | 1 | 1.291 | 45.532 | 60.966 | 90.762 | 363 | 50.49 | 15.03 |
| O | 1 | 1.247 | 41.530 | 60.338 | 90.866 | 375 | 49.06 | 15.14 |
| O | 1 | 1.242 | 41.259 | 60.529 | 91.041 | 381 | 49.50 | 15.34 |
| O | 1 | 1.248 | 42.297 | 60.430 | 90.900 | 376 | 49.27 | 15.18 |
| O | 1 | 1.273 | 42.615 | 59.706 | 90.172 | 350 | 47.62 | 14.35 |
| O | 1 | 0.969 | 40.983 | 55.656 | 88.618 | 404 | 38.41 | 12.59 |
| O | 1 | 0.963 | 40.268 | 56.579 | 89.304 | 432 | 40.51 | 13.37 |
| O | 1 | 0.972 | 41.035 | 55.712 | 88.589 | 398 | 38.53 | 12.55 |
| O | 1 | 0.988 | 40.613 | 58.991 | 92.259 | 561 | 45.99 | 16.73 |
| O | 1 | 0.964 | 41.695 | 56.324 | 89.037 | 423 | 39.93 | 13.06 |
| O | 1 | 1.957 | 45.962 | 56.803 | 87.381 | 258 | 41.02 | 11.18 |
| K | 1 | 2.680 | 10.493 | 39.872 | 78.110 | 35 | 1.06 | 0.27 |
| Zn | 1 | 1.936 | 16.880 | 42.367 | 79.433 | 198 | 2.09 | 0.55 |
| Zn | 1 | 1.922 | 16.332 | 42.247 | 79.373 | 192 | 2.02 | 0.53 |
| Zn | 1 | 1.994 | 15.444 | 41.427 | 78.921 | 143 | 1.54 | 0.40 |
| Zn | 1 | 1.909 | 16.623 | 42.441 | 79.480 | 203 | 2.13 | 0.56 |
| Zn | 1 | 1.959 | 15.785 | 41.851 | 79.159 | 169 | 1.79 | 0.47 |
| Zn | 1 | 1.906 | 16.481 | 42.516 | 79.527 | 209 | 2.18 | 0.57 |
| Cs | 1 | 3.054 | 5.243 | 39.058 | 77.697 | 30 | 0.08 | 0.02 |
| Cs | 1 | 3.031 | 5.771 | 39.111 | 77.724 | 36 | 0.10 | 0.02 |
| Au | 1 | 2.025 | 8.599 | 40.056 | 78.230 | 215 | 0.25 | 0.07 |
| Au | 1 | 1.983 | 8.442 | 40.127 | 78.274 | 230 | 0.26 | 0.07 |
| Au | 1 | 1.980 | 9.206 | 40.166 | 78.290 | 234 | 0.27 | 0.07 |

### Limits

As a test, six supercells were drawn from the harmonic phonons' own distribution of displacements, with zero-point motion. This is the rms force that the harmonic constants miss in them, as a share of the whole, at the first of 100, 300 and 600 K where it passes 40%. The test's supercell is smaller than the phonons', and has harmonic constants of its own. A large share need not shift an element's mean frequency much.

| T (K) | All atoms of ordering F1-1 | H | N | O | K | Zn | Cs | Au |
| --- | --- | --- | --- | --- | --- | --- | --- | --- |
| 100 | 40% | 47% | 22% | 42% | 32% | 24% | 32% | 17% |

| T (K) | All atoms of ordering F1-2 | H | N | O | K | Zn | Cs | Au |
| --- | --- | --- | --- | --- | --- | --- | --- | --- |
| 100 | 42% | 47% | 24% | 44% | 37% | 26% | 34% | 19% |

The motion is harmonic, so the peaks are symmetric. These values have no error bar of their own. For these phonons DFT's structure of ordering F1-2 was relaxed afresh in the learned potential, which changed it by 2.7% in volume and up to 0.63 Å in an atom's place. The phonons are those of the result, which can differ from the search's structure too. In ordering F1-1 40% of the rms force at 100 K isn't harmonic, so its values at that temperature and above are rough. In ordering F1-2 42% of the rms force at 100 K isn't harmonic, so its values at that temperature and above are rough. No separate long-range electric term is added to the phonons, so the splitting of longitudinal from transverse optical modes is missing at Γ and rough near it. The Cs–O shell has no clear end, as the next distance after 3.770 Å is 3.948 Å. A shell ends at the widest gap in its distances that begins within 1.35 times the shortest. For loose contacts a small change of structure can move that end far, so their counts and means can't be compared between polymorphs. The Zn–H contacts stop at 3.049 Å, and the next is at 3.504 Å. The H–Au contacts stop at 2.708 Å, and the next is at 2.927 Å. Hydrogen's ln β is rough, since it is first order in a mass that doubles.
